# Simulated properties of Ba4Ti3Si3, polymorph S13 (part 2 of 3)

Ba4Ti3Si3 is treated as an alloy, with no charges. A structure search gave the polymorphs and their orderings their names. “The learned potential” is the interatomic potential of that search. Our DFT code, like VASP, is a plane-wave DFT code. These logs supplement a report on the compound, whose other calculations supply the inputs that aren't derived here.

S13, an ordered state, as relaxed in r²SCAN+rVV10 with no U, in fractional coordinates:
P1; a 7.533, b 12.701, c 20.108, α 76.2, β 84.4, γ 89.5
Ba 0.146 0.092 0.025
Ba 0.292 0.693 0.875
Ba 0.658 0.751 0.285
Ba 0.560 0.598 0.665
Ba 0.800 0.842 0.084
Ba 0.820 0.864 0.892
Ba 0.366 0.564 0.241
Ba 0.051 0.767 0.664
Ba 0.831 0.537 0.882
Ba 0.295 0.793 0.058
Ba 0.415 0.005 0.215
Ba 0.049 0.429 0.677
Ba 0.558 0.520 0.061
Ba 0.825 0.192 0.869
Ba 0.171 0.260 0.276
Ba 0.057 0.098 0.662
Ba 0.065 0.390 0.070
Ba 0.340 0.361 0.870
Ba 0.886 0.062 0.235
Ba 0.548 0.264 0.661
Ba 0.360 0.031 0.850
Ba 0.607 0.220 0.062
Ba 0.907 0.554 0.198
Ba 0.559 0.925 0.673
Ti 0.589 0.667 0.470
Ti 0.972 0.596 0.529
Ti 0.237 0.649 0.420
Ti 0.122 0.865 0.335
Ti 0.107 0.830 0.476
Ti 0.235 0.407 0.412
Ti 0.471 0.861 0.520
Ti 0.348 0.477 0.524
Ti 0.362 0.030 0.402
Ti 0.097 0.168 0.466
Ti 0.476 0.097 0.523
Ti 0.744 0.152 0.415
Ti 0.640 0.370 0.332
Ti 0.608 0.332 0.474
Ti 0.734 0.907 0.412
Ti 0.976 0.362 0.520
Ti 0.848 0.979 0.523
Ti 0.857 0.526 0.407
Si 0.558 0.021 0.986
Si 0.282 0.667 0.547
Si 0.905 0.726 0.414
Si 0.103 0.816 0.214
Si 0.783 0.775 0.535
Si 0.416 0.835 0.395
Si 0.050 0.671 0.316
Si 0.197 0.978 0.537
Si 0.516 0.526 0.395
Si 0.970 0.644 0.008
Si 0.787 0.169 0.542
Si 0.413 0.230 0.407
Si 0.645 0.328 0.209
Si 0.286 0.274 0.533
Si 0.922 0.334 0.395
Si 0.564 0.177 0.308
Si 0.696 0.476 0.540
Si 0.017 0.026 0.394
Ba has 7 to 16 neighbours at 3.11–5.03 Å (uncounted ones from 3.29); Ti has 10 to 14 neighbours at 2.54–3.93 Å (uncounted ones from 3.34); Si has 7 to 9 neighbours at 2.40–3.80 Å (uncounted ones from 2.73).

A calculation below may use another cell or other axes, or relax the structure again.

## The vibrations under pressure: polymorph S13 of Ba4Ti3Si3

The modes are from r²SCAN+rVV10, in our DFT code. The log of the vibrations tells of the occupations.

Pressure shortens bonds and usually raises their frequencies, and a mode that falls instead may point to a coming distortion. The elastic constants and the atoms' shifts under strain, from strained cells, gave the cell and the atoms for a small pressure of each sign. Each of those cells then had its force constants calculated as the relaxed one had, by displacements of 0.015 Å in r²SCAN+rVV10, in our DFT code.

The relaxed cell was strained in each of the six ways, in both senses, with the atoms held at their fractional places. The stress in GPa, positive in tension, and the forces in eV/Å are from r²SCAN+rVV10 on a mesh of 6×4×2 k-points. Shears are engineering strains, and tensors are listed as xx, yy, zz, yz, xz and xy. Our DFT code returned:

```
strain xx +1%
stress 0.9506 0.2567 0.2324 0.0025 0.0184 0.0153
Si1 0.01122 0.00146 -0.00593
Si2 -0.01374 -0.00280 -0.02967
Si3 0.01873 0.02483 0.01319
Si4 -0.02161 -0.00561 0.00920
Si5 -0.00486 0.01950 -0.03808
Si6 -0.03624 -0.00819 0.00846
Si7 -0.03524 -0.00365 0.00978
Si8 0.04950 0.00170 -0.04219
Si9 -0.00250 -0.01396 0.03698
Si10 0.01823 -0.00043 0.00185
Si11 -0.01316 -0.00174 -0.02935
Si12 0.01601 0.02727 0.01418
Si13 -0.02531 -0.01074 0.01163
Si14 -0.00232 0.01834 -0.03644
Si15 -0.03494 -0.00742 0.01123
Si16 -0.03225 -0.00161 0.01194
Si17 0.04819 0.00390 -0.04471
Si18 -0.00241 -0.01311 0.03920
Ti1 0.03060 0.01874 -0.01139
Ti2 0.00973 -0.02624 -0.02775
Ti3 -0.02488 0.01441 0.00089
Ti4 0.01735 -0.03183 0.06799
Ti5 -0.03978 -0.01641 0.00185
Ti6 -0.02637 0.00919 0.01995
Ti7 0.01355 0.01411 -0.03663
Ti8 0.07754 -0.00775 -0.00938
Ti9 -0.07197 0.00853 -0.01279
Ti10 0.03089 0.02191 -0.01345
Ti11 0.01234 -0.02471 -0.02916
Ti12 -0.02604 0.01503 -0.00114
Ti13 0.01670 -0.03025 0.06820
Ti14 -0.04596 -0.01937 0.00201
Ti15 -0.02754 0.01235 0.02043
Ti16 0.01568 0.01239 -0.03859
Ti17 0.07900 -0.01092 -0.01176
Ti18 -0.07000 0.00829 -0.00888
Ba1 0.03155 0.00522 -0.01309
Ba2 -0.01651 0.00989 0.01813
Ba3 0.06610 -0.01643 0.05249
Ba4 0.00614 0.00036 -0.02380
Ba5 -0.01684 0.00038 -0.02386
Ba6 -0.00051 0.00264 0.01689
Ba7 -0.01644 0.00889 0.02439
Ba8 0.01014 0.00409 -0.02146
Ba9 0.01006 0.01228 -0.00027
Ba10 -0.01828 0.00626 -0.02696
Ba11 -0.00409 0.00338 0.01920
Ba12 0.00615 0.00110 -0.00300
Ba13 0.03128 0.00355 -0.01348
Ba14 -0.01678 -0.01181 0.01833
Ba15 0.06723 -0.01437 0.05338
Ba16 0.00283 0.00419 -0.02930
Ba17 -0.02176 0.00990 0.00015
Ba18 0.01044 -0.01258 -0.00165
Ba19 -0.01408 0.00757 0.01779
Ba20 0.00894 -0.00132 -0.02311
Ba21 -0.00037 -0.00650 0.01266
Ba22 -0.02822 -0.01465 0.00436
Ba23 -0.00611 0.00219 0.02617
Ba24 0.00109 0.00049 -0.00558

strain xx -1%
stress -1.0225 -0.2632 -0.2302 -0.0003 -0.0184 -0.0246
Si1 -0.00882 -0.00155 0.00126
Si2 0.01544 0.00416 0.03358
Si3 -0.01483 -0.02879 -0.01619
Si4 0.02299 0.00487 -0.00902
Si5 0.00127 -0.01797 0.03562
Si6 0.03434 0.00766 -0.00878
Si7 0.03546 0.00729 -0.00458
Si8 -0.05112 -0.00776 0.04406
Si9 0.00066 0.01768 -0.03863
Si10 -0.01629 0.00520 -0.00476
Si11 0.01454 0.00230 0.03979
Si12 -0.01455 -0.02860 -0.01649
Si13 0.02331 0.01153 -0.00979
Si14 0.00016 -0.01845 0.03813
Si15 0.03329 0.00820 -0.00996
Si16 0.03389 0.00335 -0.00884
Si17 -0.04680 -0.00946 0.04708
Si18 -0.00031 0.01716 -0.03942
Ti1 -0.03731 -0.00952 0.00790
Ti2 -0.00450 0.03231 0.02763
Ti3 0.03730 -0.00831 0.00190
Ti4 -0.02486 0.02918 -0.07166
Ti5 0.04363 0.01446 0.00241
Ti6 0.03109 -0.02137 -0.01135
Ti7 -0.02364 -0.02071 0.02807
Ti8 -0.08699 0.00360 0.01195
Ti9 0.08531 -0.00661 0.01323
Ti10 -0.03270 -0.00993 0.00550
Ti11 -0.00717 0.02782 0.02434
Ti12 0.03627 -0.00872 0.00074
Ti13 -0.02168 0.03176 -0.07206
Ti14 0.05152 0.01828 0.00452
Ti15 0.03152 -0.01872 -0.01319
Ti16 -0.02991 -0.02147 0.02973
Ti17 -0.09161 0.00157 0.01274
Ti18 0.08524 -0.00944 0.01015
Ba1 -0.03495 -0.00415 0.01453
Ba2 0.01588 -0.00945 -0.02056
Ba3 -0.07258 0.01697 -0.05227
Ba4 -0.00632 0.00035 0.02343
Ba5 0.02206 0.00227 0.02561
Ba6 0.00011 -0.00505 -0.01400
Ba7 0.01623 -0.01082 -0.02281
Ba8 -0.00975 -0.00178 0.01661
Ba9 -0.01087 -0.01598 0.00365
Ba10 0.02210 -0.00748 0.02488
Ba11 0.00476 -0.00277 -0.01962
Ba12 -0.00599 -0.00309 0.00206
Ba13 -0.03213 -0.00499 0.01419
Ba14 0.01689 0.01452 -0.02065
Ba15 -0.07098 0.01665 -0.05222
Ba16 -0.00355 -0.00447 0.02636
Ba17 0.02103 -0.01433 -0.00185
Ba18 -0.00981 0.01483 0.00772
Ba19 0.01970 -0.00588 -0.01615
Ba20 -0.01116 0.00396 0.01481
Ba21 -0.00609 0.00415 -0.01094
Ba22 0.02773 0.01634 -0.00470
Ba23 0.00580 0.00058 -0.02803
Ba24 -0.00232 -0.00144 0.00441

strain yy +1%
stress 0.2490 0.9794 0.2174 0.0445 0.0062 0.0040
Si1 -0.00304 -0.00524 -0.01085
Si2 0.00156 -0.02922 -0.04896
Si3 0.01365 -0.02472 0.01450
Si4 0.02179 0.00584 0.03557
Si5 0.00231 0.04968 -0.02902
Si6 -0.02625 0.03628 0.02715
Si7 0.00186 0.07873 -0.01151
Si8 0.01588 -0.00221 -0.02785
Si9 -0.00975 -0.03151 0.01056
Si10 -0.01113 0.00806 -0.00514
Si11 -0.00236 -0.03250 -0.04653
Si12 0.01264 -0.01817 0.01667
Si13 0.01807 -0.00499 0.04116
Si14 0.00257 0.05171 -0.02757
Si15 -0.02560 0.03600 0.02940
Si16 0.00176 0.07624 -0.01658
Si17 0.01742 -0.00054 -0.02422
Si18 -0.00861 -0.03136 0.01115
Ti1 -0.00393 -0.00151 0.00862
Ti2 -0.02159 0.02537 -0.03188
Ti3 0.05578 0.06332 0.00471
Ti4 -0.07234 -0.09045 0.03169
Ti5 0.01355 0.00003 0.00980
Ti6 0.05529 -0.06662 0.04008
Ti7 -0.02622 -0.01792 -0.02076
Ti8 -0.04900 0.00430 -0.04108
Ti9 0.04912 0.00101 0.02106
Ti10 -0.00115 -0.00109 0.00500
Ti11 -0.01968 0.02548 -0.04080
Ti12 0.05321 0.06216 0.00380
Ti13 -0.06978 -0.08825 0.03285
Ti14 0.01698 -0.00442 0.01245
Ti15 0.05435 -0.06300 0.03808
Ti16 -0.02606 -0.01101 -0.02013
Ti17 -0.05031 0.00274 -0.03932
Ti18 0.05021 0.00016 0.02308
Ba1 0.00473 -0.02383 0.00063
Ba2 -0.00681 0.03053 0.01593
Ba3 -0.02178 -0.00299 0.00774
Ba4 0.00475 -0.00062 -0.02879
Ba5 -0.00353 0.00753 -0.01207
Ba6 0.00854 -0.01074 0.01311
Ba7 -0.00608 -0.00576 0.02174
Ba8 0.00916 0.00576 -0.02724
Ba9 0.00581 0.00205 0.00512
Ba10 -0.00113 0.00227 -0.01940
Ba11 -0.00519 0.00035 0.02652
Ba12 -0.00401 0.00840 -0.00776
Ba13 0.00418 0.02971 0.00208
Ba14 -0.00584 -0.03731 0.01200
Ba15 -0.02081 -0.00057 0.00676
Ba16 0.00218 0.00225 -0.02684
Ba17 0.00695 0.00377 -0.00015
Ba18 0.00566 -0.00642 0.00885
Ba19 -0.00083 -0.00397 0.01666
Ba20 0.00665 0.00259 -0.03130
Ba21 0.00431 0.00584 0.01414
Ba22 -0.00226 -0.00720 -0.00135
Ba23 -0.00902 -0.01032 0.02981
Ba24 -0.00680 0.00632 -0.00130

strain yy -1%
stress -0.2710 -1.0357 -0.2140 -0.0466 -0.0047 -0.0116
Si1 0.00715 0.00547 0.00637
Si2 -0.00404 0.03347 0.05352
Si3 -0.00765 0.02410 -0.01299
Si4 -0.02367 -0.00705 -0.03600
Si5 -0.00926 -0.05085 0.02309
Si6 0.02627 -0.04004 -0.03056
Si7 -0.00637 -0.08276 0.01473
Si8 -0.01626 -0.00413 0.03071
Si9 0.00939 0.03803 -0.01047
Si10 0.01472 -0.00361 0.00257
Si11 -0.00001 0.03622 0.05736
Si12 -0.00884 0.01991 -0.01443
Si13 -0.02345 0.00507 -0.03993
Si14 -0.00763 -0.05458 0.02561
Si15 0.02586 -0.03839 -0.03114
Si16 -0.00479 -0.08145 0.01788
Si17 -0.01507 -0.00564 0.02751
Si18 0.00752 0.03825 -0.00965
Ti1 -0.00007 0.01100 -0.01413
Ti2 0.03389 -0.02287 0.03331
Ti3 -0.05316 -0.06167 -0.00120
Ti4 0.07280 0.09397 -0.03324
Ti5 -0.01402 -0.00048 -0.00590
Ti6 -0.05724 0.05891 -0.03311
Ti7 0.02423 0.01140 0.01191
Ti8 0.05231 -0.00883 0.04564
Ti9 -0.05030 0.00168 -0.02465
Ti10 0.00159 0.01319 -0.01514
Ti11 0.03233 -0.02505 0.03747
Ti12 -0.05313 -0.06055 -0.00317
Ti13 0.07265 0.09597 -0.03465
Ti14 -0.01693 0.00440 -0.00654
Ti15 -0.05723 0.06066 -0.03231
Ti16 0.02012 0.00222 0.01084
Ti17 0.05086 -0.01261 0.04176
Ti18 -0.04894 -0.00037 -0.02565
Ba1 -0.00627 0.02529 -0.00002
Ba2 0.00613 -0.03002 -0.01703
Ba3 0.02271 0.00362 -0.00565
Ba4 -0.00502 0.00067 0.02865
Ba5 0.00667 -0.00381 0.01347
Ba6 -0.00804 0.00847 -0.01039
Ba7 0.00493 0.00420 -0.01969
Ba8 -0.00906 -0.00314 0.02228
Ba9 -0.00683 -0.00582 -0.00173
Ba10 0.00229 -0.00509 0.01663
Ba11 0.00524 0.00063 -0.02589
Ba12 0.00309 -0.01037 0.00712
Ba13 -0.00300 -0.03159 -0.00209
Ba14 0.00585 0.04020 -0.01345
Ba15 0.02433 0.00275 -0.00326
Ba16 -0.00302 -0.00225 0.02379
Ba17 -0.00884 -0.00889 -0.00134
Ba18 -0.00538 0.00917 -0.00294
Ba19 0.00513 0.00617 -0.01439
Ba20 -0.00889 -0.00001 0.02293
Ba21 -0.00951 -0.00766 -0.01261
Ba22 0.00113 0.00855 0.00124
Ba23 0.00835 0.01350 -0.03077
Ba24 0.00445 -0.00762 -0.00026

strain zz +1%
stress 0.2203 0.2132 0.8782 0.0011 -0.0028 0.0010
Si1 -0.00465 0.00087 0.01293
Si2 -0.00320 -0.00569 -0.08159
Si3 0.03970 -0.02920 0.00261
Si4 -0.02453 0.01016 0.11336
Si5 -0.00732 0.00316 -0.06507
Si6 0.00051 0.00293 0.05345
Si7 0.01197 0.02791 0.10126
Si8 -0.01446 -0.01168 -0.06687
Si9 -0.00667 -0.00300 0.04784
Si10 0.00097 -0.00038 0.00630
Si11 -0.00390 -0.00855 -0.07471
Si12 0.03839 -0.02939 0.00184
Si13 -0.02591 -0.00090 0.11257
Si14 -0.00672 0.00214 -0.06670
Si15 0.00026 0.00221 0.04941
Si16 0.01498 0.02565 0.10460
Si17 -0.01692 -0.00964 -0.07062
Si18 -0.00987 -0.00365 0.05165
Ti1 -0.02010 0.00421 -0.01254
Ti2 0.00772 0.05449 -0.10280
Ti3 -0.03089 -0.00508 0.03454
Ti4 0.00153 -0.02099 0.06851
Ti5 0.01101 -0.00907 -0.04239
Ti6 0.01095 -0.02946 0.09397
Ti7 -0.00827 -0.01329 -0.09798
Ti8 0.01363 0.01525 -0.07328
Ti9 -0.00111 -0.00069 0.05094
Ti10 -0.01784 0.00592 -0.01228
Ti11 0.00743 0.05540 -0.10897
Ti12 -0.03212 -0.00436 0.03782
Ti13 0.00056 -0.02473 0.06493
Ti14 0.01361 -0.00177 -0.04108
Ti15 0.01336 -0.02791 0.09109
Ti16 -0.01319 -0.01749 -0.09717
Ti17 0.00960 0.01405 -0.08202
Ti18 -0.00150 -0.00387 0.04511
Ba1 0.01643 -0.00216 -0.00493
Ba2 -0.01948 0.00903 0.01370
Ba3 0.00373 0.00219 0.09718
Ba4 -0.00353 -0.00062 -0.08397
Ba5 0.00333 -0.01513 -0.03437
Ba6 0.00855 0.00087 0.02917
Ba7 0.00571 -0.00366 0.04135
Ba8 0.01156 0.00527 -0.08271
Ba9 0.00521 0.00205 0.02239
Ba10 -0.00202 0.01449 -0.03082
Ba11 -0.01477 0.01969 0.03013
Ba12 0.00761 0.00113 -0.04644
Ba13 0.01465 0.00356 0.00204
Ba14 -0.01333 -0.00497 0.01035
Ba15 0.00511 -0.00040 0.09806
Ba16 -0.00759 -0.00127 -0.08226
Ba17 -0.00345 -0.01284 -0.00343
Ba18 0.00573 -0.00302 0.01899
Ba19 0.01022 -0.00447 0.04543
Ba20 0.01228 0.00456 -0.08543
Ba21 0.00624 -0.00457 0.02716
Ba22 0.00247 0.00958 -0.00424
Ba23 -0.00934 0.02242 0.01547
Ba24 0.00764 -0.00535 -0.04149

strain zz -1%
stress -0.2426 -0.2183 -0.9144 0.0000 0.0034 -0.0078
Si1 0.00822 -0.00086 -0.01906
Si2 0.00536 0.00855 0.08853
Si3 -0.03959 0.02778 -0.00358
Si4 0.02554 -0.01242 -0.12029
Si5 0.00493 0.00021 0.06279
Si6 -0.00616 -0.00347 -0.05775
Si7 -0.01730 -0.02745 -0.10292
Si8 0.01095 0.00603 0.07016
Si9 0.00970 0.00677 -0.04865
Si10 0.00227 0.00498 -0.00985
Si11 0.00577 0.01069 0.08777
Si12 -0.04075 0.03080 -0.00183
Si13 0.02357 0.00151 -0.11694
Si14 0.00581 -0.00037 0.06907
Si15 -0.00554 -0.00123 -0.05170
Si16 -0.01900 -0.02678 -0.10849
Si17 0.01659 0.00397 0.07432
Si18 0.01231 0.00790 -0.05135
Ti1 0.01754 0.00723 0.00876
Ti2 0.00174 -0.05190 0.11216
Ti3 0.04195 0.01131 -0.03524
Ti4 -0.00714 0.01816 -0.06860
Ti5 -0.01105 0.00588 0.05166
Ti6 -0.01036 0.02000 -0.09354
Ti7 0.00309 0.00508 0.09917
Ti8 -0.01568 -0.02003 0.08554
Ti9 0.00635 0.00216 -0.06203
Ti10 0.02004 0.00816 0.00378
Ti11 0.00242 -0.05564 0.11327
Ti12 0.04092 0.01089 -0.04209
Ti13 -0.00350 0.02648 -0.06474
Ti14 -0.01295 -0.00120 0.05225
Ti15 -0.01401 0.02424 -0.09168
Ti16 0.00349 0.00687 0.09764
Ti17 -0.01515 -0.02447 0.09283
Ti18 0.00918 0.00273 -0.05538
Ba1 -0.01962 0.00451 0.00703
Ba2 0.01996 -0.00878 -0.01654
Ba3 -0.00401 -0.00315 -0.10134
Ba4 0.00359 0.00123 0.08889
Ba5 -0.00036 0.01915 0.03462
Ba6 -0.00841 -0.00281 -0.02613
Ba7 -0.00738 0.00202 -0.04465
Ba8 -0.01073 -0.00336 0.08311
Ba9 -0.00656 -0.00528 -0.01905
Ba10 0.00377 -0.01628 0.02641
Ba11 0.01546 -0.01870 -0.03296
Ba12 -0.00872 -0.00236 0.04653
Ba13 -0.01447 -0.00595 -0.00144
Ba14 0.01356 0.00765 -0.01253
Ba15 -0.00317 0.00127 -0.10120
Ba16 0.00747 0.00186 0.08452
Ba17 0.00240 0.00833 0.00017
Ba18 -0.00497 0.00441 -0.01248
Ba19 -0.00668 0.00658 -0.04942
Ba20 -0.01398 -0.00258 0.08254
Ba21 -0.01233 0.00192 -0.02591
Ba22 -0.00314 -0.00766 0.00313
Ba23 0.00895 -0.01983 -0.01820
Ba24 -0.01016 0.00525 0.04088

strain yz +2%
stress -0.0092 0.0802 -0.0100 0.5607 0.0033 0.0236
Si1 -0.04030 -0.01275 0.01278
Si2 0.01810 -0.11943 -0.01193
Si3 -0.00460 0.04044 -0.06416
Si4 0.02000 0.07219 -0.01554
Si5 -0.00814 -0.09624 -0.01233
Si6 0.01575 0.09816 -0.00245
Si7 -0.01334 0.01409 0.08017
Si8 0.01634 -0.11189 -0.01073
Si9 -0.01139 0.04688 0.00120
Si10 0.04448 0.00055 -0.01408
Si11 0.02126 -0.12491 -0.00911
Si12 -0.00857 0.04239 -0.05934
Si13 0.02784 0.08007 -0.02514
Si14 -0.00303 -0.09843 -0.01546
Si15 0.01223 0.09809 -0.00160
Si16 -0.01238 0.01188 0.07296
Si17 0.01310 -0.11381 -0.00422
Si18 -0.00726 0.04336 -0.00043
Ti1 -0.00773 0.02355 0.00431
Ti2 0.00052 -0.08540 0.11222
Ti3 -0.01175 -0.00521 -0.00715
Ti4 0.01826 0.11155 -0.06854
Ti5 -0.01266 0.01107 -0.01804
Ti6 -0.01006 0.05910 -0.08050
Ti7 0.00862 -0.01550 0.01271
Ti8 -0.00278 -0.05641 0.01497
Ti9 0.00193 0.00998 0.03038
Ti10 0.00164 0.02112 0.00875
Ti11 0.00044 -0.08564 0.11183
Ti12 -0.01364 0.00630 -0.00989
Ti13 0.02676 0.10538 -0.07160
Ti14 -0.01412 0.01718 -0.02088
Ti15 -0.00985 0.05836 -0.07987
Ti16 0.01063 -0.01669 -0.00496
Ti17 -0.00796 -0.05684 0.01668
Ti18 0.00065 0.00662 0.03460
Ba1 0.00038 -0.00355 -0.01852
Ba2 -0.01284 0.03544 0.02213
Ba3 -0.03812 0.06090 -0.00501
Ba4 0.00546 -0.06519 0.00433
Ba5 0.03141 -0.02275 -0.02384
Ba6 -0.01133 0.01415 -0.00007
Ba7 -0.00644 0.02568 0.00330
Ba8 -0.00581 -0.06611 0.00009
Ba9 0.00488 0.01306 0.01506
Ba10 -0.02796 -0.03457 0.02398
Ba11 0.00926 0.03876 0.03941
Ba12 0.00081 -0.01507 0.00902
Ba13 -0.02136 -0.00095 0.01788
Ba14 0.01970 0.03029 -0.01477
Ba15 -0.03869 0.05480 -0.01269
Ba16 0.00460 -0.06382 -0.00214
Ba17 0.00118 0.00223 -0.01522
Ba18 -0.00577 0.01899 -0.01628
Ba19 0.00826 0.01231 0.00659
Ba20 -0.00672 -0.06339 -0.00120
Ba21 0.00798 0.01680 -0.00632
Ba22 0.00282 0.00116 0.01225
Ba23 0.02396 0.04527 0.04187
Ba24 -0.00465 -0.01368 0.01462

strain yz -2%
stress -0.0149 -0.1017 -0.0121 -0.5571 0.0006 -0.0337
Si1 0.04186 0.01254 -0.01604
Si2 -0.01298 0.11854 0.01142
Si3 -0.00370 -0.04222 0.05628
Si4 -0.01826 -0.06785 0.00346
Si5 0.00817 0.10347 0.01596
Si6 -0.02541 -0.09579 0.00378
Si7 0.01253 -0.01976 -0.07525
Si8 -0.00915 0.10830 0.00997
Si9 0.00845 -0.04119 -0.00317
Si10 -0.03922 0.00386 0.01109
Si11 -0.01676 0.12243 0.01607
Si12 -0.00152 -0.04175 0.05222
Si13 -0.02972 -0.07346 0.01422
Si14 0.00434 0.10391 0.02423
Si15 -0.02176 -0.09430 0.00418
Si16 0.01305 -0.01853 -0.07117
Si17 -0.00354 0.11019 0.00391
Si18 0.00387 -0.03693 -0.00057
Ti1 0.00366 -0.00762 -0.00275
Ti2 0.00821 0.09007 -0.10359
Ti3 0.01919 0.01159 0.00476
Ti4 -0.01755 -0.11905 0.06818
Ti5 0.01573 -0.01691 0.02834
Ti6 0.00874 -0.06771 0.08280
Ti7 -0.01189 0.00594 -0.01832
Ti8 0.00126 0.05009 -0.00734
Ti9 0.00023 -0.01031 -0.03571
Ti10 0.00000 -0.00395 -0.01209
Ti11 0.00893 0.08725 -0.10834
Ti12 0.01932 0.00150 0.00456
Ti13 -0.02331 -0.10834 0.07110
Ti14 0.01733 -0.02233 0.03288
Ti15 0.00848 -0.06244 0.08059
Ti16 -0.01734 0.00428 -0.00208
Ti17 0.00226 0.04537 -0.01121
Ti18 0.00335 -0.01045 -0.03922
Ba1 -0.00118 0.00629 0.01984
Ba2 0.01311 -0.03633 -0.02445
Ba3 0.04178 -0.05602 -0.00049
Ba4 -0.00892 0.06630 0.00341
Ba5 -0.02838 0.02599 0.02658
Ba6 0.01146 -0.01602 0.00157
Ba7 0.00449 -0.02726 -0.00253
Ba8 0.00383 0.06663 0.00189
Ba9 -0.00653 -0.01622 -0.01290
Ba10 0.02859 0.03173 -0.02442
Ba11 -0.01161 -0.04262 -0.04378
Ba12 -0.00230 0.01216 -0.00894
Ba13 0.02292 -0.00264 -0.01654
Ba14 -0.01901 -0.02675 0.01332
Ba15 0.04556 -0.04798 0.00826
Ba16 -0.00869 0.06470 0.00697
Ba17 -0.00239 -0.00625 0.01309
Ba18 0.00609 -0.01669 0.02017
Ba19 -0.00595 -0.01030 -0.00518
Ba20 0.00232 0.06389 0.00015
Ba21 -0.01409 -0.01974 0.00643
Ba22 -0.00271 0.00197 -0.01291
Ba23 -0.02743 -0.04599 -0.04738
Ba24 0.00217 0.01268 -0.01523

strain xz +2%
stress 0.0183 0.0069 -0.0178 0.0024 0.5440 0.0089
Si1 -0.00099 -0.05489 -0.01524
Si2 -0.09824 -0.00163 -0.01819
Si3 0.03201 0.01467 0.08535
Si4 0.03229 0.00576 -0.02927
Si5 -0.12603 -0.00254 0.00178
Si6 0.04214 0.00987 0.00796
Si7 0.06762 0.02625 -0.00279
Si8 -0.09426 0.01152 -0.00934
Si9 0.08821 0.00037 -0.05168
Si10 -0.00691 0.05627 0.00423
Si11 -0.09885 0.00622 -0.01428
Si12 0.03084 0.01391 0.08695
Si13 0.02554 0.02479 -0.03121
Si14 -0.12386 0.00292 -0.00211
Si15 0.04290 0.00895 0.01129
Si16 0.07764 0.02276 0.00169
Si17 -0.09478 0.01258 -0.01165
Si18 0.09232 0.00378 -0.05680
Ti1 -0.03198 0.05460 0.01632
Ti2 -0.02186 0.00735 -0.00663
Ti3 -0.03146 -0.01815 -0.08568
Ti4 0.11960 0.00321 -0.02388
Ti5 0.00225 -0.07538 0.00867
Ti6 0.01321 -0.02944 0.02715
Ti7 -0.03213 0.00516 -0.01145
Ti8 0.00946 0.00620 0.01178
Ti9 -0.02254 -0.00521 0.01961
Ti10 -0.02967 0.05545 0.01475
Ti11 -0.01530 0.00612 -0.00724
Ti12 -0.03566 -0.01893 -0.09330
Ti13 0.12637 0.01165 -0.02404
Ti14 0.00269 -0.07227 0.00349
Ti15 0.01223 -0.02553 0.02556
Ti16 -0.03063 0.00425 -0.00892
Ti17 0.00416 0.00777 0.02289
Ti18 -0.02276 -0.00539 0.02346
Ba1 -0.03534 0.00809 0.03697
Ba2 0.04503 -0.01909 -0.03341
Ba3 0.10087 -0.03635 0.01016
Ba4 -0.06427 -0.00332 -0.00489
Ba5 -0.02619 0.03757 -0.00705
Ba6 0.02896 -0.01580 0.01618
Ba7 0.04772 -0.02157 0.00320
Ba8 -0.05594 0.00427 0.03095
Ba9 -0.00011 0.00781 0.00925
Ba10 -0.02850 -0.02954 -0.01684
Ba11 0.03046 0.01190 -0.00591
Ba12 -0.01781 0.00694 0.00652
Ba13 -0.02126 -0.01584 0.03038
Ba14 0.04440 0.02356 -0.02235
Ba15 0.09845 -0.03703 0.00965
Ba16 -0.07258 -0.00589 -0.00802
Ba17 0.00766 -0.00777 -0.00682
Ba18 -0.00621 -0.00559 0.01081
Ba19 0.04845 -0.00673 0.00162
Ba20 -0.05537 0.00268 0.03258
Ba21 0.02067 0.01042 0.02412
Ba22 0.00136 0.00735 0.00416
Ba23 0.02230 0.01587 0.01161
Ba24 -0.01636 -0.00503 -0.00205

strain xz -2%
stress -0.0551 -0.0147 -0.0052 -0.0002 -0.5410 -0.0165
Si1 0.00493 0.05444 0.00964
Si2 0.09619 0.00170 0.01462
Si3 -0.03184 -0.02033 -0.07859
Si4 -0.03033 -0.00635 0.03335
Si5 0.11951 0.01044 -0.00602
Si6 -0.03972 -0.01014 -0.00550
Si7 -0.06956 -0.02265 -0.00618
Si8 0.09157 -0.01543 0.01036
Si9 -0.08679 0.00544 0.05103
Si10 0.00795 -0.05112 -0.00671
Si11 0.09628 -0.00656 0.01702
Si12 -0.03309 -0.01691 -0.07913
Si13 -0.02652 -0.02336 0.03757
Si14 0.11935 0.00393 0.00116
Si15 -0.04039 -0.00723 -0.00711
Si16 -0.07808 -0.02037 -0.01408
Si17 0.09558 -0.01615 0.01437
Si18 -0.09148 0.00287 0.05622
Ti1 0.03097 -0.04861 -0.01996
Ti2 0.02560 -0.00321 0.01278
Ti3 0.04599 0.02766 0.09016
Ti4 -0.12838 -0.00653 0.01326
Ti5 -0.00607 0.07874 -0.00019
Ti6 -0.00868 0.01817 -0.02402
Ti7 0.02752 -0.01471 0.00777
Ti8 -0.01382 -0.01385 -0.00401
Ti9 0.03057 0.00505 -0.02500
Ti10 0.03451 -0.04693 -0.02275
Ti11 0.02026 -0.00531 0.00863
Ti12 0.04777 0.02825 0.09516
Ti13 -0.13206 -0.00937 0.01342
Ti14 -0.00556 0.07715 0.00646
Ti15 -0.00908 0.02005 -0.02357
Ti16 0.02005 -0.01812 0.00422
Ti17 -0.01197 -0.02056 -0.01542
Ti18 0.03328 0.00249 -0.02806
Ba1 0.02958 -0.00370 -0.03502
Ba2 -0.04385 0.01738 0.03018
Ba3 -0.10534 0.03466 -0.02214
Ba4 0.06559 0.00209 0.01340
Ba5 0.03078 -0.03592 0.00962
Ba6 -0.02893 0.01534 -0.01462
Ba7 -0.04569 0.01834 -0.00483
Ba8 0.05666 -0.00047 -0.02770
Ba9 -0.00041 -0.01175 -0.00650
Ba10 0.03192 0.02929 0.01656
Ba11 -0.03210 -0.01124 0.00727
Ba12 0.01717 -0.00925 -0.00553
Ba13 0.01798 0.01182 -0.03109
Ba14 -0.04380 -0.01924 0.02113
Ba15 -0.10026 0.03728 -0.02066
Ba16 0.07317 0.00348 0.01497
Ba17 -0.00859 0.00364 0.00435
Ba18 0.00791 0.00762 -0.00564
Ba19 -0.04125 0.00759 -0.00365
Ba20 0.05400 0.00084 -0.03272
Ba21 -0.02802 -0.01443 -0.02503
Ba22 -0.00176 -0.00562 -0.00445
Ba23 -0.02482 -0.01380 -0.01085
Ba24 0.01564 0.00343 0.00213

strain xy +2%
stress 0.0115 0.0001 0.0103 0.0296 0.0130 0.7152
Si1 0.01097 -0.00460 -0.05192
Si2 -0.00617 -0.00141 -0.01174
Si3 0.02037 0.01696 0.01358
Si4 0.00568 0.02595 0.01046
Si5 0.03334 0.01807 0.02094
Si6 -0.01169 -0.05578 0.02528
Si7 0.02424 -0.04314 0.02288
Si8 0.00944 0.03215 -0.00588
Si9 -0.02965 -0.03167 0.01049
Si10 -0.00377 -0.02773 0.04629
Si11 -0.00741 -0.00769 -0.00718
Si12 0.01823 0.01564 0.01486
Si13 -0.00162 0.02733 0.02138
Si14 0.03109 0.01115 0.02403
Si15 -0.01218 -0.05422 0.02562
Si16 0.02335 -0.04892 0.01698
Si17 0.00869 0.03245 -0.00829
Si18 -0.02723 -0.03621 0.01076
Ti1 0.02961 0.01723 0.00717
Ti2 0.04133 -0.10409 -0.01024
Ti3 0.03892 0.10078 -0.00467
Ti4 -0.08783 -0.11538 -0.00300
Ti5 -0.04823 -0.00433 -0.01289
Ti6 -0.02274 0.15835 -0.01358
Ti7 -0.03418 -0.08300 -0.00018
Ti8 -0.00212 -0.00938 -0.00495
Ti9 0.05666 0.09187 -0.01192
Ti10 0.03133 0.02287 0.01002
Ti11 0.04684 -0.10255 -0.01666
Ti12 0.03326 0.10030 -0.00133
Ti13 -0.09186 -0.10714 -0.00212
Ti14 -0.04304 -0.00081 -0.01524
Ti15 -0.02166 0.15978 -0.00344
Ti16 -0.03233 -0.07739 0.00532
Ti17 -0.01144 -0.01502 -0.00799
Ti18 0.05471 0.08818 -0.00282
Ba1 -0.00058 0.00619 0.00771
Ba2 0.02025 -0.00670 -0.01575
Ba3 -0.04154 -0.01945 -0.03478
Ba4 0.00731 0.01397 0.00019
Ba5 0.00350 -0.01538 0.04006
Ba6 -0.00772 0.01197 -0.01944
Ba7 0.03451 0.00053 -0.02774
Ba8 0.00152 0.01135 -0.00455
Ba9 0.01860 0.00843 0.01093
Ba10 0.00044 -0.00614 -0.03517
Ba11 -0.00919 -0.00570 0.01396
Ba12 0.00058 -0.01000 0.00144
Ba13 0.01772 0.00486 -0.01600
Ba14 -0.02391 -0.00629 0.01368
Ba15 -0.04549 -0.01411 -0.03827
Ba16 0.01440 0.01697 -0.00013
Ba17 0.02754 0.01237 0.00529
Ba18 -0.02170 0.00914 -0.00498
Ba19 0.03446 0.00702 -0.01636
Ba20 -0.00595 0.00367 0.00734
Ba21 -0.00017 0.01004 0.01862
Ba22 -0.03228 0.00488 -0.00325
Ba23 -0.01347 -0.01968 0.01408
Ba24 -0.00168 -0.00656 -0.00677

strain xy -2%
stress -0.0684 -0.0309 -0.0072 -0.0278 -0.0124 -0.7237
Si1 -0.00932 0.00493 0.04894
Si2 0.00819 -0.00426 0.01450
Si3 -0.02219 -0.03000 -0.01520
Si4 -0.01095 -0.02914 -0.01140
Si5 -0.03542 -0.00861 -0.02288
Si6 0.00341 0.06544 -0.02563
Si7 -0.02453 0.04656 -0.01968
Si8 -0.02603 -0.03645 0.00828
Si9 0.04406 0.03548 -0.01021
Si10 0.00727 0.03120 -0.04767
Si11 0.01061 0.00170 0.01647
Si12 -0.02253 -0.02583 -0.01589
Si13 -0.00735 -0.02940 -0.02049
Si14 -0.03142 -0.00310 -0.02179
Si15 0.00434 0.06534 -0.02447
Si16 -0.02155 0.05053 -0.01640
Si17 -0.02321 -0.03726 0.01148
Si18 0.04086 0.04033 -0.00916
Ti1 -0.03500 -0.00860 -0.01219
Ti2 -0.02515 0.10704 0.01049
Ti3 -0.03617 -0.09854 0.01217
Ti4 0.08812 0.11635 -0.00050
Ti5 0.05403 0.00360 0.01665
Ti6 0.01842 -0.16366 0.02236
Ti7 0.03557 0.07485 -0.01150
Ti8 -0.00609 0.00508 0.01059
Ti9 -0.05273 -0.09247 0.00780
Ti10 -0.03212 -0.01182 -0.01913
Ti11 -0.03141 0.10231 0.01127
Ti12 -0.03299 -0.09771 0.00692
Ti13 0.09475 0.11208 -0.00120
Ti14 0.04999 0.00104 0.02072
Ti15 0.01611 -0.15971 0.01068
Ti16 0.02867 0.06596 -0.01682
Ti17 0.00122 0.00462 0.01127
Ti18 -0.04865 -0.09112 -0.00124
Ba1 -0.00059 -0.00409 -0.00691
Ba2 -0.02008 0.00600 0.01260
Ba3 0.04075 0.02225 0.03640
Ba4 -0.00810 -0.01321 0.00032
Ba5 0.00055 0.01773 -0.03789
Ba6 0.00797 -0.01297 0.02196
Ba7 -0.03525 -0.00592 0.02715
Ba8 0.00031 -0.01005 0.00051
Ba9 -0.02123 -0.01168 -0.00812
Ba10 0.00040 0.00512 0.03294
Ba11 0.01190 0.00852 -0.01351
Ba12 -0.00166 0.00774 -0.00167
Ba13 -0.01660 -0.00835 0.01703
Ba14 0.02576 0.01080 -0.01685
Ba15 0.04742 0.01860 0.04098
Ba16 -0.01588 -0.01617 -0.00214
Ba17 -0.02692 -0.01569 -0.00707
Ba18 0.02049 -0.00662 0.01030
Ba19 -0.02960 -0.00875 0.01607
Ba20 0.00524 -0.00279 -0.01526
Ba21 -0.00497 -0.01285 -0.01705
Ba22 0.03398 -0.00426 0.00294
Ba23 0.01516 0.02507 -0.01549
Ba24 0.00018 0.00473 0.00569
```

### The squeezed cell

Its vectors, as rows in Å, are:

```
 7.5399   0.0086   0.7065
 0.1322  12.4802   1.0489
 3.8132   6.2848  20.6519
```

It returned this stress in GPa, positive in tension:

```
-0.2814   0.0007   0.0003
 0.0007  -0.2806   0.0000
 0.0003   0.0000  -0.2801
```

So its pressure is +0.2806 GPa from the relaxed cell's 0.0001, at a volume -1.20% from it. The largest force left on an atom is 3.6 meV/Å. Its displaced cells returned these forces in eV/Å, with the shifts in Å:

```
at rest
Si1 0.00123 0.00155 -0.00071
Si2 -0.00012 0.00006 -0.00017
Si3 0.00061 -0.00008 -0.00087
Si4 -0.00015 -0.00274 0.00135
Si5 -0.00007 0.00025 -0.00021
Si6 0.00016 -0.00022 0.00000
Si7 -0.00010 0.00086 0.00019
Si8 -0.00011 0.00004 -0.00016
Si9 -0.00029 -0.00078 -0.00021
Si10 0.00131 -0.00141 -0.00182
Si11 0.00040 0.00066 0.00071
Si12 -0.00016 0.00075 -0.00055
Si13 -0.00077 0.00035 0.00119
Si14 -0.00010 -0.00006 0.00020
Si15 0.00002 -0.00005 0.00066
Si16 -0.00023 -0.00034 -0.00023
Si17 -0.00004 -0.00020 -0.00064
Si18 0.00064 -0.00011 0.00035
Ti1 0.00040 -0.00026 0.00033
Ti2 -0.00010 0.00024 0.00036
Ti3 -0.00024 0.00031 0.00117
Ti4 -0.00073 0.00046 -0.00130
Ti5 -0.00077 -0.00002 0.00084
Ti6 0.00032 -0.00005 -0.00013
Ti7 0.00029 -0.00066 0.00089
Ti8 0.00130 0.00042 -0.00042
Ti9 0.00096 -0.00090 -0.00099
Ti10 -0.00018 -0.00006 -0.00015
Ti11 -0.00009 -0.00076 -0.00019
Ti12 -0.00003 0.00016 -0.00089
Ti13 0.00182 0.00094 0.00021
Ti14 -0.00053 0.00054 -0.00037
Ti15 -0.00011 0.00015 0.00042
Ti16 -0.00090 0.00064 -0.00009
Ti17 -0.00047 -0.00029 0.00065
Ti18 -0.00074 0.00001 0.00257
Ba1 -0.00231 -0.00030 0.00069
Ba2 0.00002 0.00031 0.00068
Ba3 0.00028 0.00026 -0.00027
Ba4 -0.00005 0.00096 -0.00208
Ba5 0.00107 0.00342 -0.00055
Ba6 0.00061 -0.00094 -0.00010
Ba7 -0.00232 0.00051 0.00145
Ba8 0.00012 0.00024 -0.00061
Ba9 0.00012 -0.00001 0.00159
Ba10 -0.00028 -0.00338 -0.00098
Ba11 0.00026 -0.00069 0.00027
Ba12 -0.00019 -0.00049 -0.00078
Ba13 -0.00193 0.00023 0.00047
Ba14 -0.00024 0.00019 0.00058
Ba15 0.00032 -0.00021 -0.00045
Ba16 0.00016 0.00037 -0.00107
Ba17 0.00029 -0.00101 -0.00119
Ba18 0.00034 -0.00040 0.00208
Ba19 -0.00001 -0.00032 0.00072
Ba20 0.00006 -0.00034 -0.00077
Ba21 -0.00067 0.00170 0.00015
Ba22 0.00113 0.00159 -0.00191
Ba23 0.00058 -0.00034 0.00100
Ba24 0.00016 -0.00073 -0.00094

Si1 moved by 0.01493 0.00002 0.00140
Si1 -0.05026 0.00248 -0.00211
Si2 -0.00022 0.00010 -0.00007
Si3 0.00066 -0.00008 -0.00077
Si4 -0.00119 -0.00254 0.00181
Si5 -0.00006 0.00028 -0.00007
Si6 0.00027 -0.00013 0.00003
Si7 -0.00017 0.00096 0.00015
Si8 -0.00015 0.00006 -0.00011
Si9 -0.00037 -0.00078 -0.00027
Si10 0.00369 -0.00165 -0.00304
Si11 0.00048 0.00060 0.00082
Si12 -0.00014 0.00082 -0.00051
Si13 -0.00091 0.00048 0.00129
Si14 0.00005 -0.00003 0.00019
Si15 -0.00007 0.00000 0.00075
Si16 -0.00037 -0.00031 -0.00031
Si17 -0.00013 -0.00018 -0.00072
Si18 0.00069 -0.00018 0.00040
Ti1 0.00052 -0.00021 0.00023
Ti2 -0.00001 0.00039 0.00009
Ti3 -0.00027 0.00030 0.00103
Ti4 -0.00083 0.00045 -0.00082
Ti5 -0.00072 -0.00028 0.00082
Ti6 0.00023 0.00009 -0.00009
Ti7 0.00024 -0.00062 0.00084
Ti8 0.00130 0.00033 -0.00055
Ti9 0.00081 -0.00080 -0.00094
Ti10 -0.00013 -0.00014 -0.00015
Ti11 -0.00012 -0.00068 -0.00016
Ti12 0.00006 0.00022 -0.00085
Ti13 0.00200 0.00100 0.00031
Ti14 -0.00059 0.00043 -0.00047
Ti15 -0.00019 0.00003 0.00038
Ti16 -0.00096 0.00052 -0.00020
Ti17 -0.00037 -0.00025 0.00065
Ti18 -0.00056 -0.00003 0.00252
Ba1 0.00743 -0.00503 -0.00830
Ba2 0.00005 0.00082 0.00063
Ba3 0.00042 0.00037 0.00022
Ba4 -0.00035 0.00107 -0.00213
Ba5 0.01125 -0.00216 0.01059
Ba6 0.00175 -0.00191 -0.00122
Ba7 -0.00208 0.00064 0.00068
Ba8 0.00023 0.00046 -0.00040
Ba9 0.00027 0.00004 0.00167
Ba10 0.00084 -0.00005 -0.00190
Ba11 0.00020 -0.00049 0.00009
Ba12 -0.00008 -0.00068 -0.00032
Ba13 -0.00169 0.00027 0.00017
Ba14 0.01079 0.00771 -0.00629
Ba15 0.00030 -0.00002 -0.00059
Ba16 0.00064 0.00020 -0.00146
Ba17 0.00022 -0.00161 -0.00136
Ba18 0.00490 -0.00288 0.00304
Ba19 -0.00010 -0.00025 0.00068
Ba20 -0.00035 -0.00069 -0.00106
Ba21 0.00804 0.00418 0.00891
Ba22 0.00427 0.00029 -0.00243
Ba23 0.00069 -0.00024 0.00150
Ba24 0.00010 -0.00072 -0.00084

Si1 moved by -0.01493 -0.00002 -0.00140
Si1 0.05264 0.00069 0.00069
Si2 -0.00002 0.00002 -0.00027
Si3 0.00055 -0.00009 -0.00098
Si4 0.00091 -0.00295 0.00091
Si5 -0.00007 0.00021 -0.00035
Si6 0.00004 -0.00031 -0.00004
Si7 -0.00002 0.00076 0.00023
Si8 -0.00007 0.00003 -0.00021
Si9 -0.00021 -0.00079 -0.00015
Si10 -0.00106 -0.00119 -0.00060
Si11 0.00033 0.00073 0.00059
Si12 -0.00017 0.00068 -0.00059
Si13 -0.00064 0.00021 0.00110
Si14 -0.00024 -0.00010 0.00020
Si15 0.00010 -0.00010 0.00057
Si16 -0.00009 -0.00037 -0.00016
Si17 0.00004 -0.00021 -0.00055
Si18 0.00060 -0.00005 0.00030
Ti1 0.00028 -0.00031 0.00042
Ti2 -0.00018 0.00009 0.00064
Ti3 -0.00021 0.00032 0.00131
Ti4 -0.00064 0.00048 -0.00178
Ti5 -0.00082 0.00025 0.00087
Ti6 0.00041 -0.00018 -0.00017
Ti7 0.00034 -0.00070 0.00092
Ti8 0.00130 0.00051 -0.00029
Ti9 0.00111 -0.00101 -0.00103
Ti10 -0.00023 0.00002 -0.00015
Ti11 -0.00005 -0.00085 -0.00022
Ti12 -0.00011 0.00010 -0.00093
Ti13 0.00164 0.00087 0.00012
Ti14 -0.00046 0.00065 -0.00027
Ti15 -0.00003 0.00028 0.00047
Ti16 -0.00085 0.00077 0.00003
Ti17 -0.00057 -0.00033 0.00066
Ti18 -0.00091 0.00006 0.00262
Ba1 -0.01214 0.00452 0.00994
Ba2 0.00000 -0.00021 0.00073
Ba3 0.00015 0.00014 -0.00075
Ba4 0.00025 0.00084 -0.00204
Ba5 -0.00863 0.00873 -0.01131
Ba6 -0.00053 -0.00005 0.00097
Ba7 -0.00257 0.00038 0.00219
Ba8 0.00002 0.00002 -0.00082
Ba9 -0.00003 -0.00008 0.00152
Ba10 -0.00144 -0.00681 -0.00004
Ba11 0.00032 -0.00088 0.00046
Ba12 -0.00030 -0.00029 -0.00122
Ba13 -0.00217 0.00019 0.00078
Ba14 -0.01116 -0.00713 0.00722
Ba15 0.00033 -0.00040 -0.00031
Ba16 -0.00031 0.00054 -0.00068
Ba17 0.00037 -0.00042 -0.00102
Ba18 -0.00431 0.00234 0.00102
Ba19 0.00006 -0.00041 0.00075
Ba20 0.00047 0.00002 -0.00046
Ba21 -0.00973 -0.00100 -0.00899
Ba22 -0.00198 0.00297 -0.00131
Ba23 0.00046 -0.00045 0.00050
Ba24 0.00021 -0.00075 -0.00104

Si1 moved by 0.00016 0.01495 0.00126
Si1 0.00176 -0.04744 -0.00251
Si2 -0.00012 0.00006 -0.00022
Si3 0.00058 -0.00001 -0.00099
Si4 0.00004 -0.00295 0.00211
Si5 0.00006 0.00020 -0.00027
Si6 0.00017 -0.00023 -0.00001
Si7 -0.00006 0.00105 0.00035
Si8 -0.00017 0.00017 -0.00014
Si9 -0.00028 -0.00077 -0.00025
Si10 0.00180 0.00105 -0.00092
Si11 0.00036 0.00066 0.00069
Si12 -0.00011 0.00053 -0.00058
Si13 -0.00040 0.00110 0.00048
Si14 -0.00005 -0.00010 0.00025
Si15 -0.00001 -0.00002 0.00068
Si16 -0.00041 -0.00058 0.00022
Si17 0.00006 -0.00022 -0.00050
Si18 0.00058 -0.00005 0.00039
Ti1 0.00045 -0.00020 0.00039
Ti2 -0.00022 0.00014 0.00047
Ti3 -0.00016 0.00036 0.00125
Ti4 -0.00077 0.00030 -0.00126
Ti5 -0.00077 0.00006 0.00086
Ti6 0.00040 0.00005 -0.00026
Ti7 0.00035 -0.00078 0.00086
Ti8 0.00114 0.00037 -0.00038
Ti9 0.00111 -0.00092 -0.00110
Ti10 -0.00029 -0.00017 0.00001
Ti11 -0.00004 -0.00058 0.00000
Ti12 -0.00005 -0.00001 -0.00093
Ti13 0.00194 0.00099 0.00022
Ti14 -0.00048 0.00054 -0.00051
Ti15 -0.00008 0.00015 0.00048
Ti16 -0.00091 0.00070 -0.00011
Ti17 -0.00056 -0.00027 0.00035
Ti18 -0.00076 0.00003 0.00273
Ba1 -0.00764 0.00526 0.00950
Ba2 0.00116 0.00151 0.00057
Ba3 0.00051 0.00007 -0.00097
Ba4 0.00018 0.00107 -0.00231
Ba5 -0.00467 0.00684 -0.00420
Ba6 -0.00032 0.00313 0.00301
Ba7 -0.00225 0.00000 0.00133
Ba8 -0.00005 0.00046 -0.00019
Ba9 -0.00036 0.00195 0.00172
Ba10 0.00113 0.00627 -0.00546
Ba11 0.00027 -0.00068 -0.00024
Ba12 -0.00049 -0.00051 -0.00105
Ba13 -0.00223 0.00053 0.00042
Ba14 0.00720 0.00806 -0.00695
Ba15 0.00025 -0.00016 -0.00052
Ba16 0.00012 0.00022 -0.00087
Ba17 -0.00010 -0.00025 -0.00093
Ba18 -0.00271 0.00676 -0.00065
Ba19 -0.00008 -0.00021 0.00063
Ba20 0.00010 -0.00059 -0.00096
Ba21 0.00469 0.00520 0.00597
Ba22 0.00094 0.00335 -0.00024
Ba23 0.00014 -0.00075 0.00083
Ba24 0.00007 -0.00073 -0.00029

Si1 moved by -0.00016 -0.01495 -0.00126
Si1 0.00082 0.05059 0.00123
Si2 -0.00013 0.00007 -0.00013
Si3 0.00064 -0.00016 -0.00076
Si4 -0.00033 -0.00253 0.00058
Si5 -0.00020 0.00029 -0.00015
Si6 0.00013 -0.00021 0.00001
Si7 -0.00014 0.00066 0.00004
Si8 -0.00005 -0.00008 -0.00018
Si9 -0.00030 -0.00080 -0.00017
Si10 0.00080 -0.00390 -0.00273
Si11 0.00045 0.00066 0.00072
Si12 -0.00021 0.00097 -0.00052
Si13 -0.00116 -0.00041 0.00191
Si14 -0.00015 -0.00003 0.00015
Si15 0.00005 -0.00008 0.00065
Si16 -0.00005 -0.00010 -0.00068
Si17 -0.00014 -0.00017 -0.00077
Si18 0.00070 -0.00018 0.00030
Ti1 0.00035 -0.00032 0.00026
Ti2 0.00003 0.00034 0.00026
Ti3 -0.00032 0.00025 0.00109
Ti4 -0.00069 0.00062 -0.00134
Ti5 -0.00077 -0.00009 0.00083
Ti6 0.00025 -0.00015 0.00000
Ti7 0.00025 -0.00054 0.00092
Ti8 0.00146 0.00047 -0.00046
Ti9 0.00081 -0.00088 -0.00087
Ti10 -0.00007 0.00005 -0.00031
Ti11 -0.00014 -0.00094 -0.00038
Ti12 -0.00001 0.00033 -0.00085
Ti13 0.00169 0.00088 0.00020
Ti14 -0.00057 0.00054 -0.00024
Ti15 -0.00014 0.00015 0.00036
Ti16 -0.00090 0.00059 -0.00006
Ti17 -0.00039 -0.00032 0.00095
Ti18 -0.00071 -0.00001 0.00241
Ba1 0.00288 -0.00587 -0.00797
Ba2 -0.00111 -0.00089 0.00079
Ba3 0.00005 0.00044 0.00044
Ba4 -0.00028 0.00085 -0.00186
Ba5 0.00694 -0.00002 0.00316
Ba6 0.00170 -0.00517 -0.00337
Ba7 -0.00239 0.00102 0.00158
Ba8 0.00029 0.00002 -0.00102
Ba9 0.00061 -0.00198 0.00147
Ba10 -0.00191 -0.01343 0.00370
Ba11 0.00024 -0.00070 0.00078
Ba12 0.00012 -0.00047 -0.00050
Ba13 -0.00162 -0.00006 0.00053
Ba14 -0.00743 -0.00755 0.00788
Ba15 0.00039 -0.00025 -0.00038
Ba16 0.00020 0.00052 -0.00126
Ba17 0.00069 -0.00178 -0.00145
Ba18 0.00313 -0.00724 0.00464
Ba19 0.00006 -0.00044 0.00081
Ba20 0.00004 -0.00008 -0.00057
Ba21 -0.00620 -0.00182 -0.00583
Ba22 0.00143 -0.00002 -0.00344
Ba23 0.00100 0.00006 0.00116
Ba24 0.00025 -0.00074 -0.00159

Si1 moved by 0.00261 0.00430 0.01413
Si1 -0.00393 -0.00997 -0.05016
Si2 -0.00006 0.00011 -0.00024
Si3 0.00074 -0.00006 -0.00071
Si4 -0.00023 -0.00278 0.00411
Si5 -0.00005 0.00027 -0.00016
Si6 0.00024 -0.00016 0.00001
Si7 0.00012 0.00137 -0.00012
Si8 -0.00009 0.00009 -0.00008
Si9 -0.00021 -0.00068 -0.00025
Si10 0.00084 -0.00081 -0.00408
Si11 0.00044 0.00068 0.00076
Si12 -0.00012 0.00074 -0.00051
Si13 -0.00081 0.00037 0.00105
Si14 -0.00005 -0.00013 0.00021
Si15 -0.00011 0.00002 0.00055
Si16 -0.00029 -0.00055 -0.00033
Si17 -0.00011 -0.00016 -0.00078
Si18 0.00058 -0.00011 0.00051
Ti1 0.00047 -0.00019 0.00038
Ti2 -0.00008 0.00028 0.00030
Ti3 -0.00023 0.00043 0.00145
Ti4 -0.00094 0.00027 -0.00165
Ti5 -0.00075 0.00016 0.00118
Ti6 0.00049 -0.00016 -0.00020
Ti7 0.00027 -0.00071 0.00083
Ti8 0.00113 0.00036 -0.00045
Ti9 0.00101 -0.00104 -0.00119
Ti10 -0.00025 -0.00011 -0.00007
Ti11 0.00002 -0.00062 -0.00025
Ti12 0.00003 0.00010 -0.00086
Ti13 0.00162 0.00102 0.00030
Ti14 -0.00056 0.00043 -0.00042
Ti15 -0.00013 0.00013 0.00038
Ti16 -0.00083 0.00051 0.00018
Ti17 -0.00049 -0.00013 0.00052
Ti18 -0.00088 0.00007 0.00241
Ba1 -0.01162 0.00561 0.01607
Ba2 0.00047 0.00083 0.00041
Ba3 0.00048 0.00032 -0.00041
Ba4 0.00005 0.00091 -0.00220
Ba5 0.00757 0.00083 0.00733
Ba6 0.00024 0.00167 0.00390
Ba7 -0.00233 -0.00010 0.00138
Ba8 0.00007 0.00038 -0.00025
Ba9 0.00004 0.00007 0.00127
Ba10 0.00041 -0.00119 0.00104
Ba11 0.00043 -0.00068 0.00020
Ba12 0.00012 -0.00047 -0.00114
Ba13 -0.00163 0.00034 0.00035
Ba14 -0.00405 -0.00285 0.00440
Ba15 0.00033 0.00004 -0.00052
Ba16 0.00011 0.00044 -0.00048
Ba17 0.00017 -0.00003 -0.00161
Ba18 0.00128 -0.00081 0.00367
Ba19 -0.00002 -0.00047 0.00095
Ba20 -0.00022 -0.00061 -0.00095
Ba21 0.00903 0.00609 0.01241
Ba22 0.00094 0.00086 -0.00009
Ba23 0.00115 0.00010 0.00135
Ba24 0.00012 -0.00033 0.00024

Si1 moved by -0.00261 -0.00430 -0.01413
Si1 0.00689 0.01321 0.04859
Si2 -0.00018 0.00002 -0.00011
Si3 0.00047 -0.00011 -0.00104
Si4 -0.00006 -0.00271 -0.00137
Si5 -0.00009 0.00022 -0.00026
Si6 0.00007 -0.00027 -0.00002
Si7 -0.00031 0.00035 0.00050
Si8 -0.00013 0.00000 -0.00024
Si9 -0.00037 -0.00089 -0.00017
Si10 0.00178 -0.00203 0.00048
Si11 0.00036 0.00064 0.00065
Si12 -0.00019 0.00076 -0.00059
Si13 -0.00074 0.00033 0.00133
Si14 -0.00015 0.00000 0.00019
Si15 0.00014 -0.00013 0.00078
Si16 -0.00017 -0.00014 -0.00014
Si17 0.00003 -0.00023 -0.00049
Si18 0.00071 -0.00011 0.00018
Ti1 0.00033 -0.00033 0.00028
Ti2 -0.00011 0.00020 0.00043
Ti3 -0.00025 0.00019 0.00089
Ti4 -0.00053 0.00066 -0.00095
Ti5 -0.00079 -0.00019 0.00051
Ti6 0.00015 0.00006 -0.00006
Ti7 0.00031 -0.00061 0.00094
Ti8 0.00147 0.00048 -0.00039
Ti9 0.00091 -0.00076 -0.00078
Ti10 -0.00011 0.00000 -0.00023
Ti11 -0.00019 -0.00090 -0.00013
Ti12 -0.00008 0.00022 -0.00092
Ti13 0.00201 0.00086 0.00012
Ti14 -0.00049 0.00065 -0.00032
Ti15 -0.00009 0.00017 0.00047
Ti16 -0.00098 0.00077 -0.00035
Ti17 -0.00046 -0.00045 0.00078
Ti18 -0.00059 -0.00005 0.00271
Ba1 0.00657 -0.00601 -0.01426
Ba2 -0.00042 -0.00021 0.00095
Ba3 0.00008 0.00019 -0.00014
Ba4 -0.00014 0.00101 -0.00196
Ba5 -0.00522 0.00589 -0.00832
Ba6 0.00112 -0.00374 -0.00424
Ba7 -0.00232 0.00111 0.00151
Ba8 0.00017 0.00010 -0.00097
Ba9 0.00019 -0.00010 0.00191
Ba10 -0.00100 -0.00552 -0.00307
Ba11 0.00008 -0.00070 0.00034
Ba12 -0.00050 -0.00049 -0.00041
Ba13 -0.00222 0.00012 0.00060
Ba14 0.00361 0.00326 -0.00319
Ba15 0.00030 -0.00046 -0.00037
Ba16 0.00022 0.00030 -0.00166
Ba17 0.00041 -0.00200 -0.00076
Ba18 -0.00062 0.00003 0.00051
Ba19 -0.00001 -0.00019 0.00048
Ba20 0.00035 -0.00007 -0.00055
Ba21 -0.01097 -0.00299 -0.01263
Ba22 0.00146 0.00253 -0.00355
Ba23 0.00001 -0.00078 0.00064
Ba24 0.00021 -0.00114 -0.00213

Si2 moved by 0.01493 0.00002 0.00140
Si1 0.00113 0.00155 -0.00064
Si2 -0.12219 0.00619 -0.01667
Si3 0.00296 0.00073 0.00099
Si4 -0.00004 -0.00234 0.00097
Si5 0.00559 -0.00081 0.00031
Si6 0.00284 0.00009 -0.00044
Si7 -0.00030 0.00005 0.00119
Si8 -0.00050 0.00066 0.00045
Si9 -0.00036 -0.00269 -0.00174
Si10 0.00139 -0.00150 -0.00169
Si11 0.00081 0.00107 0.00050
Si12 -0.00035 0.00068 -0.00054
Si13 -0.00087 0.00016 0.00118
Si14 0.00004 -0.00110 0.00052
Si15 0.00018 -0.00032 0.00084
Si16 -0.00012 -0.00024 -0.00037
Si17 0.00450 0.00014 -0.00097
Si18 0.00095 -0.00121 0.00062
Ti1 0.02876 0.00001 -0.01637
Ti2 0.03529 0.01297 0.01092
Ti3 -0.00100 0.00224 0.00651
Ti4 -0.00021 -0.00015 0.00084
Ti5 0.01107 -0.01618 0.01164
Ti6 0.00000 0.00046 -0.00056
Ti7 0.00947 0.00949 0.00247
Ti8 0.00597 -0.00817 -0.00094
Ti9 -0.00005 -0.00098 -0.00189
Ti10 -0.00005 0.00096 -0.00013
Ti11 -0.00019 0.00012 0.00004
Ti12 0.00040 0.00044 -0.00043
Ti13 0.00162 0.00127 0.00017
Ti14 -0.00083 0.00083 -0.00054
Ti15 0.00153 -0.00022 -0.00091
Ti16 0.00132 0.00217 -0.00056
Ti17 -0.00049 -0.00116 0.00144
Ti18 0.00059 -0.00097 0.00330
Ba1 -0.00222 -0.00028 0.00086
Ba2 -0.00018 0.00050 0.00113
Ba3 0.00007 0.00007 -0.00031
Ba4 0.00869 -0.00118 0.00644
Ba5 0.00107 0.00349 -0.00049
Ba6 0.00069 -0.00107 -0.00022
Ba7 -0.00244 0.00037 0.00123
Ba8 0.00564 -0.00381 -0.00574
Ba9 0.00015 0.00011 0.00156
Ba10 -0.00030 -0.00343 -0.00100
Ba11 0.00018 -0.00066 0.00018
Ba12 0.00065 0.00076 -0.00225
Ba13 -0.00190 0.00025 0.00043
Ba14 -0.00021 0.00024 0.00051
Ba15 0.00040 -0.00004 -0.00033
Ba16 0.00028 0.00045 -0.00100
Ba17 0.00031 -0.00093 -0.00121
Ba18 0.00015 -0.00039 0.00190
Ba19 -0.00005 -0.00035 0.00057
Ba20 -0.00016 -0.00077 -0.00067
Ba21 -0.00080 0.00162 0.00009
Ba22 0.00115 0.00154 -0.00186
Ba23 0.00034 -0.00037 0.00143
Ba24 -0.00038 -0.00036 -0.00078

Si2 moved by -0.01493 -0.00002 -0.00140
Si1 0.00133 0.00156 -0.00079
Si2 0.12296 -0.00604 0.01805
Si3 -0.00178 -0.00089 -0.00278
Si4 -0.00025 -0.00313 0.00172
Si5 -0.00571 0.00130 -0.00075
Si6 -0.00254 -0.00053 0.00043
Si7 0.00012 0.00168 -0.00077
Si8 0.00025 -0.00060 -0.00074
Si9 -0.00022 0.00111 0.00133
Si10 0.00123 -0.00132 -0.00194
Si11 0.00001 0.00025 0.00091
Si12 0.00003 0.00083 -0.00057
Si13 -0.00067 0.00053 0.00121
Si14 -0.00021 0.00100 -0.00012
Si15 -0.00014 0.00022 0.00048
Si16 -0.00033 -0.00043 -0.00009
Si17 -0.00457 -0.00052 -0.00030
Si18 0.00033 0.00095 0.00007
Ti1 -0.02655 -0.00062 0.01589
Ti2 -0.03793 -0.01359 -0.01101
Ti3 0.00060 -0.00168 -0.00406
Ti4 -0.00124 0.00106 -0.00342
Ti5 -0.01283 0.01686 -0.01044
Ti6 0.00068 -0.00054 0.00030
Ti7 -0.00876 -0.01049 -0.00077
Ti8 -0.00370 0.00936 0.00019
Ti9 0.00200 -0.00085 -0.00007
Ti10 -0.00030 -0.00107 -0.00018
Ti11 0.00001 -0.00164 -0.00041
Ti12 -0.00045 -0.00013 -0.00134
Ti13 0.00201 0.00060 0.00025
Ti14 -0.00022 0.00028 -0.00020
Ti15 -0.00175 0.00056 0.00176
Ti16 -0.00311 -0.00094 0.00037
Ti17 -0.00049 0.00054 -0.00016
Ti18 -0.00204 0.00095 0.00179
Ba1 -0.00240 -0.00031 0.00052
Ba2 0.00023 0.00011 0.00023
Ba3 0.00049 0.00044 -0.00023
Ba4 -0.00845 0.00299 -0.01016
Ba5 0.00107 0.00334 -0.00061
Ba6 0.00053 -0.00082 0.00002
Ba7 -0.00220 0.00064 0.00167
Ba8 -0.00538 0.00433 0.00460
Ba9 0.00009 -0.00014 0.00162
Ba10 -0.00026 -0.00333 -0.00096
Ba11 0.00033 -0.00071 0.00038
Ba12 -0.00102 -0.00175 0.00074
Ba13 -0.00195 0.00020 0.00052
Ba14 -0.00027 0.00014 0.00066
Ba15 0.00024 -0.00037 -0.00057
Ba16 0.00005 0.00029 -0.00115
Ba17 0.00028 -0.00110 -0.00116
Ba18 0.00052 -0.00041 0.00227
Ba19 0.00002 -0.00030 0.00086
Ba20 0.00028 0.00010 -0.00087
Ba21 -0.00055 0.00176 0.00021
Ba22 0.00111 0.00163 -0.00196
Ba23 0.00081 -0.00032 0.00057
Ba24 0.00069 -0.00108 -0.00109

Si2 moved by 0.00016 0.01495 0.00126
Si1 0.00127 0.00154 -0.00067
Si2 0.00490 -0.13585 -0.01813
Si3 -0.00058 -0.00023 -0.00027
Si4 -0.00010 -0.00247 0.00128
Si5 0.00208 0.00124 -0.00039
Si6 0.00055 0.00318 0.00005
Si7 0.00002 0.00078 0.00110
Si8 -0.00190 0.00444 -0.00186
Si9 0.00019 -0.00001 0.00265
Si10 0.00128 -0.00148 -0.00178
Si11 0.00088 0.00064 0.00046
Si12 0.00006 0.00060 -0.00070
Si13 -0.00082 0.00045 0.00136
Si14 0.00119 0.00204 0.00035
Si15 -0.00011 0.00013 0.00067
Si16 -0.00028 -0.00027 -0.00012
Si17 -0.00387 0.00231 -0.00010
Si18 0.00048 0.00019 0.00013
Ti1 0.00050 0.00054 0.00089
Ti2 0.02121 0.01123 0.00501
Ti3 -0.00127 -0.00026 0.01236
Ti4 -0.00017 0.00002 -0.00189
Ti5 -0.01632 0.02317 -0.01849
Ti6 0.00146 0.00112 0.00219
Ti7 0.01062 0.01782 0.00392
Ti8 -0.01336 0.05446 0.01259
Ti9 -0.00067 0.00086 -0.00260
Ti10 -0.00024 0.00138 -0.00043
Ti11 -0.00060 -0.00057 0.00061
Ti12 0.00004 -0.00006 -0.00101
Ti13 0.00226 0.00018 0.00013
Ti14 -0.00165 0.00262 -0.00068
Ti15 0.00162 -0.00003 -0.00184
Ti16 -0.00076 0.00306 0.00123
Ti17 0.00082 0.00096 0.00139
Ti18 -0.00116 -0.00049 0.00213
Ba1 -0.00236 -0.00039 0.00079
Ba2 0.00029 0.00053 0.00065
Ba3 0.00043 0.00059 -0.00040
Ba4 -0.00193 0.00125 -0.00352
Ba5 0.00114 0.00344 -0.00049
Ba6 0.00058 -0.00106 -0.00002
Ba7 -0.00235 0.00043 0.00160
Ba8 -0.00474 0.00457 0.00503
Ba9 0.00000 0.00004 0.00149
Ba10 -0.00034 -0.00337 -0.00106
Ba11 0.00049 -0.00079 0.00024
Ba12 0.00108 0.00102 -0.00184
Ba13 -0.00195 0.00030 0.00047
Ba14 -0.00017 0.00031 0.00046
Ba15 0.00027 -0.00020 -0.00067
Ba16 0.00031 0.00005 -0.00138
Ba17 0.00036 -0.00099 -0.00120
Ba18 0.00021 -0.00050 0.00205
Ba19 0.00001 -0.00058 0.00059
Ba20 -0.00028 -0.00010 -0.00120
Ba21 -0.00064 0.00154 0.00013
Ba22 0.00113 0.00153 -0.00182
Ba23 0.00063 -0.00009 0.00111
Ba24 0.00026 -0.00080 -0.00058

Si2 moved by -0.00016 -0.01495 -0.00126
Si1 0.00119 0.00157 -0.00075
Si2 -0.00570 0.13718 0.01963
Si3 0.00180 0.00005 -0.00148
Si4 -0.00019 -0.00301 0.00141
Si5 -0.00221 -0.00074 -0.00002
Si6 -0.00025 -0.00363 0.00001
Si7 -0.00020 0.00093 -0.00071
Si8 0.00165 -0.00430 0.00156
Si9 -0.00077 -0.00154 -0.00308
Si10 0.00134 -0.00134 -0.00185
Si11 -0.00008 0.00068 0.00096
Si12 -0.00038 0.00091 -0.00039
Si13 -0.00073 0.00024 0.00103
Si14 -0.00141 -0.00222 0.00006
Si15 0.00015 -0.00023 0.00066
Si16 -0.00018 -0.00042 -0.00034
Si17 0.00387 -0.00270 -0.00118
Si18 0.00081 -0.00043 0.00056
Ti1 0.00021 -0.00100 -0.00015
Ti2 -0.02174 -0.01071 -0.00436
Ti3 0.00076 0.00091 -0.01012
Ti4 -0.00130 0.00095 -0.00070
Ti5 0.01414 -0.02264 0.01940
Ti6 -0.00085 -0.00124 -0.00251
Ti7 -0.00898 -0.01774 -0.00227
Ti8 0.01693 -0.05715 -0.01442
Ti9 0.00257 -0.00259 0.00059
Ti10 -0.00012 -0.00147 0.00011
Ti11 0.00040 -0.00093 -0.00101
Ti12 -0.00009 0.00037 -0.00077
Ti13 0.00137 0.00170 0.00029
Ti14 0.00061 -0.00159 -0.00006
Ti15 -0.00183 0.00035 0.00265
Ti16 -0.00106 -0.00179 -0.00141
Ti17 -0.00170 -0.00154 -0.00010
Ti18 -0.00031 0.00056 0.00302
Ba1 -0.00226 -0.00021 0.00059
Ba2 -0.00024 0.00009 0.00069
Ba3 0.00014 -0.00007 -0.00015
Ba4 0.00176 0.00069 -0.00074
Ba5 0.00100 0.00340 -0.00062
Ba6 0.00064 -0.00083 -0.00017
Ba7 -0.00230 0.00060 0.00129
Ba8 0.00477 -0.00397 -0.00602
Ba9 0.00023 -0.00006 0.00170
Ba10 -0.00023 -0.00339 -0.00090
Ba11 0.00002 -0.00059 0.00032
Ba12 -0.00150 -0.00206 0.00036
Ba13 -0.00190 0.00016 0.00047
Ba14 -0.00031 0.00008 0.00070
Ba15 0.00037 -0.00022 -0.00023
Ba16 0.00002 0.00069 -0.00076
Ba17 0.00023 -0.00104 -0.00118
Ba18 0.00046 -0.00029 0.00211
Ba19 -0.00004 -0.00007 0.00085
Ba20 0.00040 -0.00055 -0.00034
Ba21 -0.00070 0.00185 0.00017
Ba22 0.00113 0.00165 -0.00199
Ba23 0.00052 -0.00060 0.00088
Ba24 0.00004 -0.00070 -0.00134

Si2 moved by 0.00261 0.00430 0.01413
Si1 0.00132 0.00151 -0.00075
Si2 -0.02630 -0.04672 -0.10002
Si3 0.00109 -0.00106 0.00223
Si4 -0.00001 -0.00265 0.00103
Si5 0.00141 0.00133 -0.00127
Si6 0.00163 0.00103 0.00306
Si7 0.00028 0.00083 0.00165
Si8 -0.00043 0.00183 -0.00039
Si9 -0.00141 0.00108 0.00355
Si10 0.00141 -0.00158 -0.00162
Si11 0.00047 0.00063 0.00063
Si12 -0.00011 0.00066 -0.00070
Si13 -0.00093 0.00038 0.00120
Si14 0.00113 0.00097 0.00055
Si15 0.00008 -0.00004 0.00133
Si16 -0.00012 -0.00039 -0.00012
Si17 0.00001 0.00050 -0.00028
Si18 0.00062 -0.00078 0.00029
Ti1 -0.00850 0.00232 0.00445
Ti2 0.01633 0.01026 0.00662
Ti3 0.00538 0.00836 0.04774
Ti4 -0.00157 0.00000 -0.00030
Ti5 0.00700 -0.01203 0.00468
Ti6 0.00023 0.00006 0.00040
Ti7 0.00058 0.00086 0.00358
Ti8 -0.00428 0.02291 0.00480
Ti9 -0.00022 0.00073 -0.00156
Ti10 -0.00019 0.00060 -0.00029
Ti11 -0.00058 -0.00050 0.00078
Ti12 0.00010 -0.00004 -0.00098
Ti13 0.00202 0.00083 0.00045
Ti14 -0.00095 0.00078 -0.00114
Ti15 0.00255 0.00065 -0.00092
Ti16 0.00077 0.00151 -0.00055
Ti17 0.00042 -0.00088 0.00112
Ti18 -0.00070 0.00076 0.00210
Ba1 -0.00247 -0.00030 0.00095
Ba2 -0.00027 0.00048 0.00062
Ba3 0.00117 0.00002 -0.00117
Ba4 0.01047 -0.00193 0.00915
Ba5 0.00116 0.00340 -0.00046
Ba6 0.00055 -0.00096 -0.00013
Ba7 -0.00264 0.00035 0.00158
Ba8 -0.00773 0.00707 0.00859
Ba9 0.00000 0.00002 0.00201
Ba10 -0.00027 -0.00345 -0.00103
Ba11 0.00031 -0.00092 0.00055
Ba12 0.00135 0.00174 -0.00057
Ba13 -0.00193 0.00024 0.00048
Ba14 -0.00023 0.00014 0.00109
Ba15 0.00039 -0.00018 -0.00057
Ba16 0.00056 0.00007 -0.00120
Ba17 0.00028 -0.00101 -0.00110
Ba18 0.00022 -0.00056 0.00227
Ba19 -0.00005 -0.00040 0.00060
Ba20 -0.00009 -0.00081 -0.00114
Ba21 -0.00065 0.00161 -0.00012
Ba22 0.00117 0.00163 -0.00190
Ba23 0.00045 -0.00011 0.00127
Ba24 -0.00031 -0.00088 -0.00114

Si2 moved by -0.00261 -0.00430 -0.01413
Si1 0.00114 0.00160 -0.00067
Si2 0.02678 0.04811 0.10231
Si3 0.00011 0.00087 -0.00400
Si4 -0.00029 -0.00285 0.00167
Si5 -0.00151 -0.00083 0.00088
Si6 -0.00136 -0.00153 -0.00303
Si7 -0.00047 0.00090 -0.00128
Si8 0.00023 -0.00180 0.00013
Si9 0.00086 -0.00269 -0.00394
Si10 0.00120 -0.00124 -0.00200
Si11 0.00034 0.00071 0.00079
Si12 -0.00021 0.00086 -0.00041
Si13 -0.00063 0.00031 0.00119
Si14 -0.00131 -0.00108 -0.00015
Si15 -0.00004 -0.00006 0.00001
Si16 -0.00033 -0.00029 -0.00034
Si17 -0.00008 -0.00080 -0.00100
Si18 0.00065 0.00055 0.00039
Ti1 0.00946 -0.00283 -0.00378
Ti2 -0.01715 -0.01007 -0.00607
Ti3 -0.00624 -0.00839 -0.04830
Ti4 0.00007 0.00101 -0.00232
Ti5 -0.00864 0.01205 -0.00299
Ti6 0.00042 -0.00018 -0.00064
Ti7 0.00006 -0.00211 -0.00191
Ti8 0.00695 -0.02264 -0.00572
Ti9 0.00214 -0.00255 -0.00040
Ti10 -0.00016 -0.00071 -0.00001
Ti11 0.00039 -0.00110 -0.00117
Ti12 -0.00013 0.00036 -0.00080
Ti13 0.00161 0.00104 -0.00003
Ti14 -0.00014 0.00033 0.00043
Ti15 -0.00278 -0.00031 0.00175
Ti16 -0.00260 -0.00024 0.00038
Ti17 -0.00135 0.00029 0.00014
Ti18 -0.00081 -0.00072 0.00302
Ba1 -0.00215 -0.00030 0.00043
Ba2 0.00030 0.00014 0.00071
Ba3 -0.00059 0.00050 0.00063
Ba4 -0.01014 0.00370 -0.01299
Ba5 0.00099 0.00344 -0.00065
Ba6 0.00067 -0.00094 -0.00007
Ba7 -0.00200 0.00067 0.00131
Ba8 0.00769 -0.00641 -0.00960
Ba9 0.00024 -0.00005 0.00118
Ba10 -0.00029 -0.00330 -0.00093
Ba11 0.00019 -0.00046 0.00001
Ba12 -0.00168 -0.00263 -0.00100
Ba13 -0.00192 0.00022 0.00047
Ba14 -0.00026 0.00024 0.00009
Ba15 0.00026 -0.00023 -0.00032
Ba16 -0.00023 0.00067 -0.00094
Ba17 0.00031 -0.00102 -0.00127
Ba18 0.00045 -0.00025 0.00190
Ba19 0.00002 -0.00026 0.00083
Ba20 0.00022 0.00014 -0.00041
Ba21 -0.00070 0.00178 0.00041
Ba22 0.00110 0.00155 -0.00192
Ba23 0.00070 -0.00057 0.00073
Ba24 0.00061 -0.00059 -0.00075

Si3 moved by 0.01493 0.00002 0.00140
Si1 0.00128 0.00150 -0.00054
Si2 0.00237 -0.00116 0.00060
Si3 -0.18107 -0.01953 0.00460
Si4 -0.00037 -0.00177 0.00096
Si5 0.00393 0.00203 0.00041
Si6 0.00645 0.00038 -0.00025
Si7 0.00985 -0.01257 -0.01823
Si8 0.00050 0.00135 0.00041
Si9 0.00248 -0.00011 0.00010
Si10 0.00125 -0.00138 -0.00190
Si11 0.00031 0.00086 0.00070
Si12 -0.00030 0.00049 -0.00030
Si13 -0.00054 0.00063 0.00121
Si14 -0.00012 -0.00017 -0.00009
Si15 0.00012 0.00120 0.00098
Si16 -0.00016 -0.00036 0.00011
Si17 0.00129 0.00158 -0.00202
Si18 0.00118 -0.00044 -0.00072
Ti1 0.04272 0.00950 -0.01446
Ti2 0.00218 -0.00605 0.00683
Ti3 0.03862 -0.01259 0.00743
Ti4 0.02592 0.02712 -0.01890
Ti5 0.01602 0.01727 0.01973
Ti6 0.00119 0.00025 -0.00011
Ti7 0.00358 -0.00284 -0.00176
Ti8 0.00154 0.00153 0.00159
Ti9 0.00185 -0.00080 -0.00116
Ti10 -0.00014 -0.00098 -0.00002
Ti11 -0.00018 -0.00128 -0.00052
Ti12 -0.00039 -0.00076 -0.00155
Ti13 0.00164 -0.00006 -0.00051
Ti14 -0.00044 0.00088 0.00008
Ti15 0.01030 -0.01590 0.00204
Ti16 -0.00118 -0.00002 -0.00001
Ti17 -0.00074 -0.00057 0.00085
Ti18 0.00177 0.01004 0.00466
Ba1 -0.00227 -0.00027 0.00074
Ba2 0.00004 0.00030 0.00066
Ba3 0.00751 0.00118 0.01120
Ba4 0.00081 0.00085 -0.00226
Ba5 0.00104 0.00346 -0.00043
Ba6 0.00057 -0.00094 -0.00004
Ba7 -0.00166 0.00039 0.00127
Ba8 0.00008 0.00079 -0.00030
Ba9 0.00012 -0.00006 0.00160
Ba10 -0.00032 -0.00339 -0.00118
Ba11 0.00136 -0.00040 -0.00037
Ba12 -0.00006 -0.00090 0.00013
Ba13 -0.00192 0.00023 0.00048
Ba14 -0.00012 0.00030 0.00053
Ba15 0.00016 -0.00056 -0.00040
Ba16 0.00029 0.00058 -0.00113
Ba17 0.00029 -0.00119 -0.00097
Ba18 0.00022 -0.00040 0.00203
Ba19 -0.00023 0.00089 -0.00037
Ba20 0.00022 -0.00017 -0.00087
Ba21 -0.00068 0.00170 0.00026
Ba22 0.00132 0.00155 -0.00177
Ba23 0.00019 -0.00011 0.00216
Ba24 0.00031 -0.00108 -0.00124

Si3 moved by -0.01493 -0.00002 -0.00140
Si1 0.00118 0.00161 -0.00088
Si2 -0.00259 0.00128 -0.00088
Si3 0.18194 0.01881 -0.00714
Si4 0.00006 -0.00379 0.00174
Si5 -0.00406 -0.00153 -0.00076
Si6 -0.00610 -0.00078 0.00023
Si7 -0.01007 0.01415 0.01822
Si8 -0.00072 -0.00127 -0.00073
Si9 -0.00309 -0.00152 -0.00055
Si10 0.00136 -0.00143 -0.00174
Si11 0.00050 0.00045 0.00071
Si12 -0.00001 0.00101 -0.00080
Si13 -0.00101 0.00006 0.00118
Si14 -0.00006 0.00004 0.00048
Si15 -0.00009 -0.00129 0.00033
Si16 -0.00030 -0.00033 -0.00057
Si17 -0.00138 -0.00200 0.00077
Si18 0.00011 0.00022 0.00143
Ti1 -0.04454 -0.01088 0.01632
Ti2 -0.00257 0.00678 -0.00634
Ti3 -0.03672 0.01221 -0.00482
Ti4 -0.02704 -0.02557 0.01577
Ti5 -0.01707 -0.01646 -0.01727
Ti6 -0.00052 -0.00037 -0.00013
Ti7 -0.00295 0.00152 0.00353
Ti8 0.00106 -0.00074 -0.00243
Ti9 0.00012 -0.00101 -0.00084
Ti10 -0.00023 0.00087 -0.00028
Ti11 -0.00001 -0.00024 0.00013
Ti12 0.00034 0.00110 -0.00022
Ti13 0.00200 0.00196 0.00097
Ti14 -0.00063 0.00021 -0.00082
Ti15 -0.01066 0.01684 -0.00112
Ti16 -0.00061 0.00132 -0.00015
Ti17 -0.00025 -0.00004 0.00042
Ti18 -0.00307 -0.00962 0.00047
Ba1 -0.00235 -0.00033 0.00065
Ba2 0.00001 0.00032 0.00069
Ba3 -0.00713 -0.00071 -0.01219
Ba4 -0.00089 0.00107 -0.00192
Ba5 0.00111 0.00338 -0.00068
Ba6 0.00065 -0.00095 -0.00016
Ba7 -0.00294 0.00062 0.00159
Ba8 0.00016 -0.00032 -0.00093
Ba9 0.00012 0.00003 0.00159
Ba10 -0.00024 -0.00337 -0.00079
Ba11 -0.00084 -0.00098 0.00092
Ba12 -0.00031 -0.00007 -0.00168
Ba13 -0.00194 0.00023 0.00047
Ba14 -0.00037 0.00009 0.00064
Ba15 0.00048 0.00015 -0.00050
Ba16 0.00004 0.00017 -0.00101
Ba17 0.00030 -0.00083 -0.00140
Ba18 0.00045 -0.00040 0.00213
Ba19 0.00021 -0.00154 0.00181
Ba20 -0.00010 -0.00049 -0.00066
Ba21 -0.00067 0.00169 0.00004
Ba22 0.00095 0.00164 -0.00205
Ba23 0.00096 -0.00056 -0.00016
Ba24 0.00000 -0.00038 -0.00064

Si3 moved by 0.00016 0.01495 0.00126
Si1 0.00124 0.00162 -0.00069
Si2 0.00098 0.00003 -0.00110
Si3 -0.01901 -0.19793 -0.01045
Si4 0.00138 -0.00527 -0.00035
Si5 0.00258 0.00392 -0.00154
Si6 0.00034 -0.00035 0.00167
Si7 -0.01689 0.01990 0.02313
Si8 -0.00094 0.00078 0.00046
Si9 0.00193 0.00049 0.00095
Si10 0.00131 -0.00141 -0.00167
Si11 0.00031 0.00057 0.00063
Si12 -0.00039 0.00079 -0.00049
Si13 -0.00071 0.00004 0.00126
Si14 0.00011 0.00000 0.00034
Si15 -0.00077 0.00131 0.00076
Si16 -0.00016 -0.00014 -0.00056
Si17 0.00041 0.00168 -0.00197
Si18 0.00249 0.00333 0.00084
Ti1 0.01158 0.00275 -0.00532
Ti2 -0.00557 0.01322 -0.02012
Ti3 -0.01292 0.00712 -0.00016
Ti4 0.02152 0.01999 -0.01923
Ti5 0.02193 0.02175 0.02695
Ti6 0.00066 0.00144 0.00008
Ti7 -0.00028 0.00232 0.00124
Ti8 0.00085 0.00015 -0.00105
Ti9 0.00060 0.00014 -0.00102
Ti10 0.00032 -0.00041 -0.00038
Ti11 -0.00104 -0.00100 -0.00041
Ti12 0.00017 0.00031 -0.00073
Ti13 0.00144 0.00144 0.00055
Ti14 -0.00021 0.00092 -0.00038
Ti15 -0.02136 0.03745 0.00147
Ti16 -0.00174 0.00275 -0.00217
Ti17 0.00005 0.00310 0.00408
Ti18 0.00855 0.05463 0.00830
Ba1 -0.00230 -0.00031 0.00093
Ba2 0.00002 0.00019 0.00072
Ba3 0.00222 0.00011 0.00053
Ba4 0.00050 0.00092 -0.00277
Ba5 0.00108 0.00336 -0.00047
Ba6 0.00062 -0.00099 -0.00022
Ba7 -0.00073 0.00014 0.00019
Ba8 0.00006 0.00033 -0.00071
Ba9 0.00008 0.00007 0.00158
Ba10 -0.00028 -0.00336 -0.00114
Ba11 0.00097 -0.00019 -0.00032
Ba12 -0.00034 -0.00019 -0.00127
Ba13 -0.00186 0.00023 0.00039
Ba14 -0.00035 0.00018 0.00072
Ba15 0.00046 -0.00030 -0.00028
Ba16 0.00022 -0.00004 -0.00122
Ba17 0.00019 -0.00092 -0.00145
Ba18 0.00036 -0.00041 0.00204
Ba19 -0.00067 -0.00047 0.00069
Ba20 0.00026 -0.00012 -0.00088
Ba21 -0.00066 0.00160 0.00018
Ba22 0.00115 0.00170 -0.00184
Ba23 0.00028 0.00111 0.00231
Ba24 -0.00005 -0.00005 -0.00066

Si3 moved by -0.00016 -0.01495 -0.00126
Si1 0.00122 0.00149 -0.00074
Si2 -0.00118 0.00009 0.00075
Si3 0.01994 0.19852 0.00893
Si4 -0.00171 -0.00025 0.00303
Si5 -0.00277 -0.00336 0.00127
Si6 -0.00001 -0.00010 -0.00165
Si7 0.01725 -0.01838 -0.02348
Si8 0.00072 -0.00068 -0.00078
Si9 -0.00253 -0.00205 -0.00137
Si10 0.00131 -0.00141 -0.00196
Si11 0.00049 0.00077 0.00079
Si12 0.00008 0.00072 -0.00061
Si13 -0.00083 0.00065 0.00114
Si14 -0.00029 -0.00013 0.00005
Si15 0.00082 -0.00143 0.00055
Si16 -0.00030 -0.00053 0.00008
Si17 -0.00048 -0.00208 0.00070
Si18 -0.00115 -0.00353 -0.00013
Ti1 -0.01068 -0.00303 0.00595
Ti2 0.00544 -0.01279 0.02148
Ti3 0.01249 -0.00651 0.00240
Ti4 -0.02220 -0.01874 0.01601
Ti5 -0.02271 -0.02137 -0.02449
Ti6 -0.00002 -0.00154 -0.00034
Ti7 0.00095 -0.00365 0.00052
Ti8 0.00178 0.00068 0.00022
Ti9 0.00133 -0.00190 -0.00095
Ti10 -0.00068 0.00030 0.00009
Ti11 0.00086 -0.00052 0.00001
Ti12 -0.00023 -0.00001 -0.00105
Ti13 0.00217 0.00041 -0.00014
Ti14 -0.00083 0.00016 -0.00035
Ti15 0.01966 -0.03514 -0.00060
Ti16 -0.00002 -0.00154 0.00204
Ti17 -0.00102 -0.00366 -0.00274
Ti18 -0.01073 -0.05810 -0.00360
Ba1 -0.00231 -0.00028 0.00045
Ba2 0.00003 0.00043 0.00064
Ba3 -0.00160 0.00044 -0.00094
Ba4 -0.00061 0.00099 -0.00140
Ba5 0.00106 0.00348 -0.00064
Ba6 0.00060 -0.00090 0.00003
Ba7 -0.00391 0.00088 0.00268
Ba8 0.00019 0.00014 -0.00053
Ba9 0.00016 -0.00011 0.00160
Ba10 -0.00029 -0.00340 -0.00082
Ba11 -0.00047 -0.00119 0.00087
Ba12 -0.00004 -0.00078 -0.00031
Ba13 -0.00199 0.00023 0.00055
Ba14 -0.00014 0.00020 0.00046
Ba15 0.00017 -0.00011 -0.00061
Ba16 0.00011 0.00079 -0.00092
Ba17 0.00040 -0.00111 -0.00093
Ba18 0.00031 -0.00039 0.00212
Ba19 0.00063 -0.00020 0.00073
Ba20 -0.00014 -0.00055 -0.00065
Ba21 -0.00069 0.00180 0.00012
Ba22 0.00112 0.00149 -0.00198
Ba23 0.00089 -0.00180 -0.00033
Ba24 0.00037 -0.00141 -0.00123

Si3 moved by 0.00261 0.00430 0.01413
Si1 0.00132 0.00144 -0.00050
Si2 0.00210 0.00017 0.00231
Si3 -0.02017 -0.05791 -0.13080
Si4 -0.00141 -0.00510 0.00480
Si5 0.00216 0.00168 0.00347
Si6 0.00171 0.00032 -0.00111
Si7 -0.02124 0.01943 0.03180
Si8 -0.00046 0.00085 0.00072
Si9 0.00321 -0.00029 0.00075
Si10 0.00117 -0.00144 -0.00172
Si11 0.00047 0.00068 0.00058
Si12 -0.00005 0.00093 -0.00039
Si13 -0.00090 0.00027 0.00139
Si14 0.00025 -0.00006 0.00030
Si15 -0.00006 -0.00001 0.00093
Si16 -0.00020 -0.00012 -0.00007
Si17 -0.00007 -0.00051 0.00110
Si18 0.00167 0.00117 0.00134
Ti1 -0.00750 -0.00333 0.00107
Ti2 0.00698 -0.02266 0.03257
Ti3 -0.00075 -0.00053 0.00059
Ti4 -0.00483 -0.00534 0.00700
Ti5 0.02501 0.02788 0.02622
Ti6 0.00055 0.00017 -0.00007
Ti7 0.00129 0.00192 0.00042
Ti8 0.00133 0.00042 0.00016
Ti9 0.00062 -0.00053 -0.00170
Ti10 -0.00051 -0.00012 -0.00058
Ti11 -0.00032 -0.00105 -0.00039
Ti12 0.00041 0.00039 -0.00068
Ti13 0.00130 0.00060 0.00108
Ti14 -0.00080 -0.00077 -0.00060
Ti15 -0.00461 0.00769 0.00111
Ti16 -0.00187 0.00049 -0.00063
Ti17 -0.00117 0.00207 0.00308
Ti18 0.00538 0.02704 0.00257
Ba1 -0.00247 -0.00014 0.00077
Ba2 0.00006 0.00028 0.00067
Ba3 0.01025 0.00059 0.01363
Ba4 0.00030 0.00112 -0.00265
Ba5 0.00124 0.00345 -0.00054
Ba6 0.00062 -0.00091 -0.00016
Ba7 -0.00099 0.00043 0.00055
Ba8 0.00007 0.00045 -0.00052
Ba9 0.00007 0.00003 0.00162
Ba10 -0.00034 -0.00331 -0.00132
Ba11 0.00104 -0.00094 0.00017
Ba12 -0.00029 -0.00060 -0.00003
Ba13 -0.00173 0.00031 0.00027
Ba14 -0.00032 0.00026 0.00066
Ba15 0.00029 -0.00025 -0.00017
Ba16 0.00026 0.00014 -0.00114
Ba17 0.00023 -0.00117 -0.00118
Ba18 0.00029 -0.00040 0.00204
Ba19 -0.00002 -0.00022 0.00080
Ba20 0.00027 -0.00038 -0.00088
Ba21 -0.00064 0.00166 0.00006
Ba22 0.00133 0.00162 -0.00175
Ba23 0.00079 0.00233 0.00298
Ba24 -0.00034 -0.00018 -0.00003

Si3 moved by -0.00261 -0.00430 -0.01413
Si1 0.00114 0.00167 -0.00093
Si2 -0.00229 -0.00002 -0.00265
Si3 0.01868 0.05902 0.12926
Si4 0.00118 -0.00040 -0.00222
Si5 -0.00251 -0.00086 -0.00303
Si6 -0.00141 -0.00078 0.00109
Si7 0.02280 -0.01898 -0.03352
Si8 0.00025 -0.00076 -0.00103
Si9 -0.00378 -0.00129 -0.00117
Si10 0.00144 -0.00138 -0.00192
Si11 0.00034 0.00063 0.00084
Si12 -0.00026 0.00057 -0.00073
Si13 -0.00065 0.00042 0.00100
Si14 -0.00043 -0.00007 0.00011
Si15 0.00010 -0.00010 0.00038
Si16 -0.00028 -0.00056 -0.00039
Si17 -0.00005 0.00013 -0.00241
Si18 -0.00038 -0.00138 -0.00063
Ti1 0.00862 0.00285 -0.00055
Ti2 -0.00701 0.02228 -0.03085
Ti3 0.00014 0.00101 0.00159
Ti4 0.00311 0.00595 -0.00938
Ti5 -0.02527 -0.02661 -0.02356
Ti6 0.00010 -0.00029 -0.00018
Ti7 -0.00073 -0.00324 0.00130
Ti8 0.00131 0.00039 -0.00096
Ti9 0.00132 -0.00123 -0.00030
Ti10 0.00015 0.00002 0.00029
Ti11 0.00013 -0.00047 0.00001
Ti12 -0.00045 -0.00009 -0.00111
Ti13 0.00233 0.00130 -0.00064
Ti14 -0.00028 0.00184 -0.00014
Ti15 0.00453 -0.00765 -0.00031
Ti16 0.00007 0.00077 0.00042
Ti17 0.00023 -0.00260 -0.00177
Ti18 -0.00679 -0.02716 0.00274
Ba1 -0.00215 -0.00046 0.00062
Ba2 -0.00001 0.00034 0.00068
Ba3 -0.01023 -0.00006 -0.01492
Ba4 -0.00040 0.00078 -0.00150
Ba5 0.00091 0.00339 -0.00056
Ba6 0.00059 -0.00098 -0.00004
Ba7 -0.00366 0.00062 0.00231
Ba8 0.00018 0.00005 -0.00066
Ba9 0.00017 -0.00006 0.00156
Ba10 -0.00023 -0.00345 -0.00064
Ba11 -0.00050 -0.00044 0.00037
Ba12 -0.00009 -0.00037 -0.00151
Ba13 -0.00211 0.00014 0.00068
Ba14 -0.00017 0.00012 0.00051
Ba15 0.00035 -0.00016 -0.00072
Ba16 0.00007 0.00061 -0.00100
Ba17 0.00036 -0.00086 -0.00119
Ba18 0.00038 -0.00040 0.00212
Ba19 0.00000 -0.00043 0.00062
Ba20 -0.00014 -0.00029 -0.00065
Ba21 -0.00070 0.00173 0.00024
Ba22 0.00093 0.00156 -0.00207
Ba23 0.00037 -0.00304 -0.00103
Ba24 0.00065 -0.00128 -0.00186

Si4 moved by 0.01493 0.00002 0.00140
Si1 0.00020 0.00179 -0.00042
Si2 -0.00006 0.00010 -0.00007
Si3 0.00050 0.00142 -0.00234
Si4 -0.03083 -0.01292 -0.00033
Si5 -0.00008 0.00013 -0.00034
Si6 0.00039 -0.00025 0.00097
Si7 0.00311 0.00323 -0.00641
Si8 0.00006 -0.00014 -0.00020
Si9 -0.00084 -0.00036 -0.00065
Si10 0.00119 -0.00141 -0.00167
Si11 0.00040 0.00068 0.00064
Si12 -0.00004 0.00084 -0.00081
Si13 -0.00033 -0.00016 0.00133
Si14 -0.00020 -0.00011 0.00026
Si15 0.00000 -0.00010 0.00042
Si16 -0.00034 -0.00010 0.00009
Si17 0.00009 -0.00006 -0.00067
Si18 0.00041 0.00070 0.00048
Ti1 0.00077 -0.00049 -0.00028
Ti2 0.00061 0.00017 -0.00032
Ti3 0.00021 -0.00062 0.00453
Ti4 0.00838 0.00180 0.00239
Ti5 -0.00200 -0.00015 0.00092
Ti6 0.00043 0.00028 -0.00010
Ti7 0.00000 -0.00095 0.00095
Ti8 0.00110 0.00072 -0.00066
Ti9 0.00100 -0.00086 -0.00049
Ti10 -0.00032 -0.00017 0.00008
Ti11 -0.00011 -0.00084 -0.00036
Ti12 -0.00011 0.00030 -0.00099
Ti13 0.00204 0.00061 0.00015
Ti14 -0.00005 0.00100 -0.00027
Ti15 -0.00044 -0.00005 -0.00140
Ti16 -0.00110 0.00070 -0.00015
Ti17 -0.00012 -0.00022 0.00059
Ti18 0.00000 -0.00050 0.00204
Ba1 0.00221 -0.00105 0.00382
Ba2 0.00007 0.00032 0.00058
Ba3 0.00359 0.00344 -0.00021
Ba4 -0.00020 0.00100 -0.00206
Ba5 0.00116 0.00466 0.00112
Ba6 0.00064 -0.00085 -0.00021
Ba7 0.00129 -0.00333 0.00246
Ba8 0.00023 0.00029 -0.00073
Ba9 0.00010 -0.00003 0.00150
Ba10 0.00004 -0.00362 -0.00083
Ba11 0.00439 0.00489 -0.00027
Ba12 -0.00030 -0.00049 -0.00071
Ba13 -0.00215 0.00043 0.00059
Ba14 -0.00001 0.00024 0.00041
Ba15 0.00027 -0.00014 -0.00034
Ba16 0.00015 0.00035 -0.00107
Ba17 0.00036 -0.00108 -0.00131
Ba18 0.00043 -0.00039 0.00228
Ba19 0.00093 0.00005 0.00119
Ba20 0.00011 -0.00037 -0.00074
Ba21 -0.00084 0.00178 0.00027
Ba22 0.00263 0.00275 -0.00277
Ba23 0.00081 -0.00219 0.00088
Ba24 0.00014 -0.00068 -0.00081

Si4 moved by -0.01493 -0.00002 -0.00140
Si1 0.00228 0.00131 -0.00102
Si2 -0.00018 0.00004 -0.00027
Si3 0.00073 -0.00160 0.00059
Si4 0.03073 0.00723 0.00340
Si5 -0.00005 0.00036 -0.00007
Si6 -0.00008 -0.00017 -0.00096
Si7 -0.00319 -0.00130 0.00663
Si8 -0.00028 0.00023 -0.00012
Si9 0.00025 -0.00122 0.00024
Si10 0.00142 -0.00140 -0.00197
Si11 0.00040 0.00064 0.00078
Si12 -0.00027 0.00066 -0.00029
Si13 -0.00122 0.00085 0.00106
Si14 0.00001 -0.00002 0.00014
Si15 0.00003 0.00000 0.00091
Si16 -0.00012 -0.00058 -0.00055
Si17 -0.00018 -0.00032 -0.00060
Si18 0.00088 -0.00096 0.00021
Ti1 0.00004 -0.00002 0.00091
Ti2 -0.00080 0.00030 0.00106
Ti3 -0.00068 0.00124 -0.00221
Ti4 -0.00986 -0.00088 -0.00510
Ti5 0.00044 0.00009 0.00077
Ti6 0.00022 -0.00037 -0.00016
Ti7 0.00058 -0.00037 0.00082
Ti8 0.00150 0.00011 -0.00018
Ti9 0.00091 -0.00096 -0.00149
Ti10 -0.00004 0.00006 -0.00038
Ti11 -0.00006 -0.00068 -0.00002
Ti12 0.00006 0.00001 -0.00079
Ti13 0.00160 0.00126 0.00026
Ti14 -0.00100 0.00008 -0.00047
Ti15 0.00023 0.00035 0.00226
Ti16 -0.00070 0.00059 -0.00003
Ti17 -0.00083 -0.00036 0.00070
Ti18 -0.00150 0.00049 0.00312
Ba1 -0.00697 0.00047 -0.00262
Ba2 -0.00002 0.00030 0.00077
Ba3 -0.00346 -0.00302 -0.00021
Ba4 0.00010 0.00091 -0.00210
Ba5 0.00100 0.00218 -0.00224
Ba6 0.00058 -0.00104 0.00001
Ba7 -0.00587 0.00420 0.00044
Ba8 0.00002 0.00019 -0.00049
Ba9 0.00014 0.00000 0.00169
Ba10 -0.00060 -0.00313 -0.00113
Ba11 -0.00375 -0.00603 0.00083
Ba12 -0.00007 -0.00049 -0.00084
Ba13 -0.00169 0.00003 0.00035
Ba14 -0.00049 0.00015 0.00078
Ba15 0.00038 -0.00027 -0.00055
Ba16 0.00018 0.00040 -0.00107
Ba17 0.00023 -0.00095 -0.00106
Ba18 0.00024 -0.00042 0.00189
Ba19 -0.00094 -0.00065 0.00023
Ba20 0.00001 -0.00030 -0.00079
Ba21 -0.00051 0.00161 0.00002
Ba22 -0.00034 0.00046 -0.00113
Ba23 0.00035 0.00151 0.00111
Ba24 0.00018 -0.00078 -0.00108

Si4 moved by 0.00016 0.01495 0.00126
Si1 0.00144 0.00139 -0.00051
Si2 0.00026 0.00033 -0.00024
Si3 0.00173 -0.00260 -0.00251
Si4 -0.01192 -0.04961 0.01278
Si5 -0.00033 0.00049 0.00090
Si6 0.00151 -0.00058 0.00145
Si7 0.00572 0.02119 -0.01917
Si8 -0.00014 0.00006 -0.00013
Si9 -0.00035 -0.00059 -0.00102
Si10 0.00122 -0.00131 -0.00173
Si11 0.00020 0.00065 0.00069
Si12 0.00010 0.00039 -0.00052
Si13 -0.00070 0.00202 0.00161
Si14 -0.00019 0.00001 0.00021
Si15 0.00047 0.00032 0.00028
Si16 -0.00084 0.00010 0.00036
Si17 -0.00014 -0.00014 -0.00045
Si18 0.00040 0.00072 0.00105
Ti1 -0.00025 -0.00042 0.00055
Ti2 -0.00100 -0.00007 0.00172
Ti3 -0.00027 -0.00087 -0.00160
Ti4 -0.00053 0.00725 0.01071
Ti5 -0.00011 0.00060 0.00182
Ti6 0.00003 0.00026 0.00008
Ti7 -0.00021 -0.00134 0.00072
Ti8 0.00203 0.00030 -0.00031
Ti9 0.00088 -0.00012 -0.00052
Ti10 -0.00040 0.00031 0.00021
Ti11 0.00004 -0.00033 -0.00038
Ti12 0.00017 0.00048 -0.00038
Ti13 0.00269 0.00152 -0.00033
Ti14 -0.00051 0.00097 0.00009
Ti15 -0.00025 0.00057 0.00150
Ti16 -0.00112 -0.00007 -0.00029
Ti17 -0.00012 -0.00059 0.00051
Ti18 -0.00112 -0.00086 0.00390
Ba1 -0.00079 0.00097 0.00200
Ba2 0.00001 0.00038 0.00078
Ba3 0.00186 0.00112 -0.00047
Ba4 -0.00005 0.00098 -0.00209
Ba5 0.00220 0.00258 -0.00274
Ba6 0.00063 -0.00090 0.00007
Ba7 -0.00688 0.00709 0.00063
Ba8 0.00012 0.00031 -0.00057
Ba9 0.00023 -0.00007 0.00169
Ba10 -0.00033 -0.00393 -0.00092
Ba11 0.00628 0.00653 -0.00068
Ba12 -0.00036 -0.00046 -0.00083
Ba13 -0.00193 0.00127 0.00039
Ba14 -0.00037 0.00015 0.00061
Ba15 0.00030 0.00015 0.00000
Ba16 0.00010 0.00045 -0.00100
Ba17 0.00027 -0.00059 -0.00140
Ba18 0.00080 -0.00044 0.00181
Ba19 -0.00090 0.00289 -0.00023
Ba20 -0.00001 -0.00039 -0.00074
Ba21 -0.00072 0.00157 0.00005
Ba22 0.00237 0.00451 -0.00612
Ba23 -0.00149 -0.00373 -0.00040
Ba24 0.00029 -0.00089 -0.00089

Si4 moved by -0.00016 -0.01495 -0.00126
Si1 0.00102 0.00172 -0.00093
Si2 -0.00048 -0.00019 -0.00011
Si3 -0.00054 0.00241 0.00076
Si4 0.01141 0.04453 -0.01183
Si5 0.00019 0.00000 -0.00131
Si6 -0.00119 0.00015 -0.00145
Si7 -0.00607 -0.02020 0.02070
Si8 -0.00007 0.00002 -0.00019
Si9 -0.00025 -0.00098 0.00060
Si10 0.00139 -0.00151 -0.00191
Si11 0.00061 0.00067 0.00071
Si12 -0.00040 0.00112 -0.00059
Si13 -0.00087 -0.00135 0.00077
Si14 0.00000 -0.00013 0.00018
Si15 -0.00043 -0.00042 0.00105
Si16 0.00038 -0.00078 -0.00081
Si17 0.00006 -0.00025 -0.00081
Si18 0.00089 -0.00097 -0.00034
Ti1 0.00103 -0.00009 0.00013
Ti2 0.00077 0.00056 -0.00093
Ti3 -0.00022 0.00140 0.00387
Ti4 -0.00099 -0.00616 -0.01290
Ti5 -0.00141 -0.00063 -0.00014
Ti6 0.00060 -0.00032 -0.00034
Ti7 0.00080 0.00001 0.00105
Ti8 0.00057 0.00054 -0.00053
Ti9 0.00104 -0.00168 -0.00144
Ti10 0.00003 -0.00043 -0.00050
Ti11 -0.00021 -0.00119 0.00001
Ti12 -0.00023 -0.00017 -0.00140
Ti13 0.00094 0.00036 0.00074
Ti14 -0.00055 0.00010 -0.00083
Ti15 0.00006 -0.00027 -0.00065
Ti16 -0.00070 0.00136 0.00012
Ti17 -0.00083 0.00001 0.00080
Ti18 -0.00027 0.00086 0.00126
Ba1 -0.00375 -0.00153 -0.00057
Ba2 0.00004 0.00024 0.00057
Ba3 -0.00130 -0.00057 -0.00006
Ba4 -0.00004 0.00094 -0.00208
Ba5 -0.00006 0.00424 0.00163
Ba6 0.00059 -0.00099 -0.00027
Ba7 0.00237 -0.00630 0.00235
Ba8 0.00012 0.00017 -0.00065
Ba9 0.00001 0.00005 0.00150
Ba10 -0.00023 -0.00281 -0.00103
Ba11 -0.00545 -0.00769 0.00128
Ba12 -0.00001 -0.00051 -0.00072
Ba13 -0.00191 -0.00082 0.00054
Ba14 -0.00012 0.00023 0.00057
Ba15 0.00034 -0.00056 -0.00088
Ba16 0.00023 0.00029 -0.00114
Ba17 0.00032 -0.00143 -0.00096
Ba18 -0.00013 -0.00036 0.00236
Ba19 0.00072 -0.00331 0.00168
Ba20 0.00013 -0.00028 -0.00079
Ba21 -0.00062 0.00182 0.00024
Ba22 -0.00004 -0.00133 0.00221
Ba23 0.00266 0.00301 0.00242
Ba24 0.00003 -0.00057 -0.00099

Si4 moved by 0.00261 0.00430 0.01413
Si1 0.00129 0.00203 0.00182
Si2 -0.00032 0.00012 -0.00041
Si3 0.00016 -0.00243 0.00249
Si4 -0.00221 0.00007 -0.08282
Si5 0.00016 -0.00012 -0.00075
Si6 0.00243 -0.00031 0.00212
Si7 -0.00887 -0.01901 0.02523
Si8 0.00004 -0.00007 -0.00015
Si9 -0.00012 -0.00121 -0.00036
Si10 0.00111 -0.00067 -0.00148
Si11 0.00032 0.00073 0.00055
Si12 -0.00018 0.00076 -0.00036
Si13 -0.00061 0.00124 0.00135
Si14 0.00001 -0.00021 0.00018
Si15 0.00021 0.00003 0.00078
Si16 -0.00004 -0.00054 -0.00037
Si17 -0.00005 -0.00036 -0.00070
Si18 -0.00056 0.00279 0.00165
Ti1 0.00140 0.00024 0.00022
Ti2 0.00013 0.00025 0.00102
Ti3 -0.00037 -0.00074 0.00573
Ti4 0.00172 0.00825 0.03141
Ti5 -0.00093 0.00156 0.00465
Ti6 0.00059 0.00019 -0.00026
Ti7 -0.00027 -0.00069 0.00034
Ti8 0.00063 0.00098 -0.00059
Ti9 0.00146 -0.00029 -0.00005
Ti10 -0.00046 0.00056 -0.00009
Ti11 -0.00002 -0.00072 -0.00033
Ti12 0.00006 0.00024 -0.00105
Ti13 0.00208 0.00085 0.00009
Ti14 -0.00040 0.00035 -0.00019
Ti15 -0.00110 0.00060 0.00180
Ti16 -0.00120 0.00052 -0.00032
Ti17 0.00021 -0.00062 0.00038
Ti18 0.00033 0.00204 0.00235
Ba1 0.00149 0.00008 0.00498
Ba2 -0.00001 0.00032 0.00085
Ba3 -0.00007 0.00189 0.00068
Ba4 -0.00003 0.00083 -0.00222
Ba5 0.00326 0.00170 -0.00282
Ba6 0.00065 -0.00093 0.00010
Ba7 -0.00268 0.00123 0.00207
Ba8 0.00019 0.00029 -0.00070
Ba9 0.00003 -0.00013 0.00149
Ba10 -0.00052 -0.00389 -0.00142
Ba11 0.00279 0.00285 0.00092
Ba12 -0.00020 -0.00041 -0.00069
Ba13 -0.00242 0.00030 0.00036
Ba14 -0.00008 0.00045 0.00055
Ba15 0.00014 -0.00010 -0.00009
Ba16 0.00013 0.00035 -0.00109
Ba17 0.00072 -0.00155 -0.00147
Ba18 0.00019 -0.00016 0.00215
Ba19 -0.00112 0.00181 0.00199
Ba20 0.00011 -0.00038 -0.00079
Ba21 -0.00082 0.00166 0.00028
Ba22 0.00138 -0.00033 0.00064
Ba23 0.00004 -0.00158 0.00108
Ba24 0.00019 -0.00073 -0.00074

Si4 moved by -0.00261 -0.00430 -0.01413
Si1 0.00117 0.00108 -0.00330
Si2 0.00008 0.00002 0.00007
Si3 0.00101 0.00222 -0.00419
Si4 0.00237 -0.00596 0.08266
Si5 -0.00030 0.00061 0.00034
Si6 -0.00205 -0.00011 -0.00209
Si7 0.00833 0.01984 -0.02414
Si8 -0.00026 0.00016 -0.00017
Si9 -0.00046 -0.00036 -0.00007
Si10 0.00150 -0.00216 -0.00217
Si11 0.00049 0.00060 0.00086
Si12 -0.00013 0.00074 -0.00074
Si13 -0.00094 -0.00053 0.00104
Si14 -0.00021 0.00008 0.00022
Si15 -0.00018 -0.00013 0.00054
Si16 -0.00043 -0.00015 -0.00009
Si17 -0.00003 -0.00003 -0.00057
Si18 0.00182 -0.00297 -0.00092
Ti1 -0.00060 -0.00075 0.00041
Ti2 -0.00032 0.00023 -0.00026
Ti3 -0.00007 0.00129 -0.00338
Ti4 -0.00315 -0.00633 -0.03145
Ti5 -0.00062 -0.00159 -0.00297
Ti6 0.00005 -0.00027 0.00000
Ti7 0.00086 -0.00064 0.00144
Ti8 0.00197 -0.00013 -0.00026
Ti9 0.00048 -0.00149 -0.00191
Ti10 0.00010 -0.00066 -0.00020
Ti11 -0.00015 -0.00081 -0.00005
Ti12 -0.00011 0.00007 -0.00073
Ti13 0.00157 0.00103 0.00032
Ti14 -0.00064 0.00074 -0.00055
Ti15 0.00088 -0.00030 -0.00096
Ti16 -0.00061 0.00076 0.00015
Ti17 -0.00115 0.00004 0.00091
Ti18 -0.00178 -0.00199 0.00279
Ba1 -0.00637 -0.00065 -0.00388
Ba2 0.00006 0.00029 0.00049
Ba3 0.00070 -0.00135 -0.00118
Ba4 -0.00007 0.00109 -0.00194
Ba5 -0.00113 0.00516 0.00170
Ba6 0.00057 -0.00096 -0.00030
Ba7 -0.00203 -0.00019 0.00079
Ba8 0.00005 0.00018 -0.00052
Ba9 0.00021 0.00010 0.00170
Ba10 -0.00003 -0.00285 -0.00052
Ba11 -0.00226 -0.00419 -0.00041
Ba12 -0.00017 -0.00056 -0.00087
Ba13 -0.00142 0.00016 0.00059
Ba14 -0.00042 -0.00006 0.00064
Ba15 0.00049 -0.00032 -0.00080
Ba16 0.00020 0.00040 -0.00105
Ba17 -0.00014 -0.00048 -0.00089
Ba18 0.00048 -0.00065 0.00202
Ba19 0.00108 -0.00242 -0.00058
Ba20 0.00001 -0.00029 -0.00074
Ba21 -0.00053 0.00173 0.00001
Ba22 0.00096 0.00363 -0.00463
Ba23 0.00110 0.00084 0.00092
Ba24 0.00013 -0.00074 -0.00115

Si5 moved by 0.01493 0.00002 0.00140
Si1 0.00125 0.00168 -0.00073
Si2 0.00559 0.00215 -0.00042
Si3 0.00453 0.00230 0.00042
Si4 -0.00020 -0.00292 0.00160
Si5 -0.15029 -0.00780 -0.01710
Si6 0.00127 -0.00152 0.00211
Si7 0.00066 0.00097 -0.00037
Si8 0.00390 -0.00091 -0.00013
Si9 0.00025 0.00013 0.00028
Si10 0.00134 -0.00146 -0.00174
Si11 0.00034 0.00174 0.00165
Si12 -0.00019 0.00091 -0.00020
Si13 -0.00084 0.00035 0.00128
Si14 0.00034 -0.00004 -0.00008
Si15 0.00004 -0.00012 0.00055
Si16 -0.00004 -0.00060 -0.00023
Si17 -0.00018 -0.00079 -0.00067
Si18 0.00140 0.00024 -0.00157
Ti1 0.01463 0.01440 0.01555
Ti2 0.00754 -0.01019 0.00230
Ti3 0.00376 -0.00230 -0.00251
Ti4 0.00012 0.00015 -0.00336
Ti5 0.04320 0.00912 -0.01467
Ti6 0.00052 -0.00057 0.00018
Ti7 0.04521 -0.01508 0.00663
Ti8 0.00177 -0.00046 -0.00085
Ti9 0.00202 -0.00121 0.00039
Ti10 -0.00013 0.00060 0.00010
Ti11 0.00140 -0.00186 -0.00058
Ti12 -0.00124 0.00074 -0.00182
Ti13 0.00215 0.00131 0.00081
Ti14 -0.00060 0.00032 -0.00017
Ti15 0.00192 -0.00418 0.00752
Ti16 -0.00110 -0.00088 -0.00051
Ti17 0.00411 0.00923 0.00169
Ti18 -0.00031 0.00197 0.00302
Ba1 -0.00244 -0.00030 0.00070
Ba2 -0.00006 0.00028 0.00071
Ba3 0.00058 0.00074 -0.00019
Ba4 0.00366 0.00341 -0.00581
Ba5 0.00112 0.00346 -0.00052
Ba6 0.00041 -0.00089 -0.00003
Ba7 -0.00258 0.00050 0.00129
Ba8 0.00473 0.00139 0.00612
Ba9 0.00008 -0.00003 0.00161
Ba10 -0.00030 -0.00346 -0.00106
Ba11 0.00014 -0.00074 0.00052
Ba12 -0.00028 -0.00061 -0.00031
Ba13 -0.00195 0.00019 0.00045
Ba14 -0.00027 0.00026 0.00062
Ba15 0.00020 -0.00022 -0.00072
Ba16 0.00042 0.00046 -0.00096
Ba17 0.00029 -0.00100 -0.00114
Ba18 0.00036 -0.00042 0.00206
Ba19 -0.00017 -0.00031 0.00049
Ba20 0.00000 -0.00049 -0.00079
Ba21 -0.00058 0.00154 -0.00006
Ba22 0.00113 0.00154 -0.00181
Ba23 0.00073 -0.00025 0.00120
Ba24 0.00062 -0.00046 -0.00077

Si5 moved by -0.01493 -0.00002 -0.00140
Si1 0.00121 0.00143 -0.00069
Si2 -0.00585 -0.00202 0.00009
Si3 -0.00333 -0.00248 -0.00227
Si4 -0.00010 -0.00257 0.00110
Si5 0.15092 0.00775 0.01877
Si6 -0.00097 0.00109 -0.00215
Si7 -0.00085 0.00076 0.00077
Si8 -0.00412 0.00105 -0.00016
Si9 -0.00082 -0.00169 -0.00071
Si10 0.00127 -0.00135 -0.00190
Si11 0.00049 -0.00044 -0.00022
Si12 -0.00012 0.00060 -0.00090
Si13 -0.00071 0.00034 0.00111
Si14 -0.00053 -0.00008 0.00047
Si15 0.00000 0.00001 0.00077
Si16 -0.00043 -0.00009 -0.00023
Si17 0.00007 0.00044 -0.00058
Si18 -0.00012 -0.00047 0.00225
Ti1 -0.01430 -0.01569 -0.01569
Ti2 -0.00764 0.01029 -0.00163
Ti3 -0.00416 0.00288 0.00482
Ti4 -0.00157 0.00082 0.00075
Ti5 -0.04245 -0.00848 0.01525
Ti6 0.00013 0.00048 -0.00043
Ti7 -0.04739 0.01498 -0.00538
Ti8 0.00077 0.00131 0.00005
Ti9 -0.00010 -0.00055 -0.00241
Ti10 -0.00023 -0.00073 -0.00041
Ti11 -0.00157 0.00038 0.00020
Ti12 0.00122 -0.00047 0.00003
Ti13 0.00149 0.00059 -0.00038
Ti14 -0.00047 0.00076 -0.00061
Ti15 -0.00204 0.00444 -0.00659
Ti16 -0.00070 0.00214 0.00034
Ti17 -0.00532 -0.01008 -0.00037
Ti18 -0.00115 -0.00191 0.00215
Ba1 -0.00218 -0.00030 0.00067
Ba2 0.00011 0.00034 0.00064
Ba3 -0.00002 -0.00024 -0.00038
Ba4 -0.00374 -0.00156 0.00170
Ba5 0.00103 0.00337 -0.00059
Ba6 0.00081 -0.00100 -0.00017
Ba7 -0.00207 0.00052 0.00160
Ba8 -0.00427 -0.00088 -0.00699
Ba9 0.00016 0.00001 0.00157
Ba10 -0.00026 -0.00329 -0.00091
Ba11 0.00038 -0.00064 0.00003
Ba12 -0.00010 -0.00037 -0.00124
Ba13 -0.00191 0.00027 0.00050
Ba14 -0.00022 0.00013 0.00055
Ba15 0.00044 -0.00019 -0.00018
Ba16 -0.00009 0.00028 -0.00119
Ba17 0.00030 -0.00103 -0.00123
Ba18 0.00031 -0.00038 0.00210
Ba19 0.00014 -0.00034 0.00094
Ba20 0.00013 -0.00018 -0.00075
Ba21 -0.00076 0.00185 0.00035
Ba22 0.00113 0.00163 -0.00200
Ba23 0.00042 -0.00044 0.00079
Ba24 -0.00032 -0.00100 -0.00110

Si5 moved by 0.00016 0.01495 0.00126
Si1 0.00127 0.00150 -0.00067
Si2 -0.00117 0.00098 0.00080
Si3 0.00249 0.00338 -0.00072
Si4 -0.00022 -0.00236 0.00081
Si5 -0.01072 -0.14884 -0.00515
Si6 0.00117 0.00015 -0.00041
Si7 -0.00085 0.00184 0.00182
Si8 0.00399 0.00254 0.00010
Si9 -0.00070 0.00001 0.00043
Si10 0.00143 -0.00143 -0.00186
Si11 -0.00061 0.00282 0.00137
Si12 -0.00036 0.00080 -0.00042
Si13 -0.00068 0.00035 0.00098
Si14 -0.00012 -0.00032 0.00043
Si15 0.00010 0.00006 0.00058
Si16 0.00006 -0.00051 -0.00025
Si17 0.00136 0.00337 0.00133
Si18 0.00085 0.00054 -0.00214
Ti1 0.01772 0.02098 0.02255
Ti2 -0.01093 0.02146 -0.00130
Ti3 0.00133 0.00003 0.00188
Ti4 0.00010 0.00089 -0.00269
Ti5 0.00079 0.00097 -0.00078
Ti6 -0.00003 -0.00003 -0.00026
Ti7 -0.02144 0.00615 -0.00108
Ti8 -0.00006 0.00216 -0.00056
Ti9 0.00027 -0.00080 -0.00127
Ti10 0.00077 0.00180 0.00038
Ti11 -0.00047 0.00171 -0.00001
Ti12 -0.00119 0.00184 -0.00271
Ti13 0.00189 0.00068 0.00024
Ti14 0.00011 0.00178 -0.00026
Ti15 -0.00164 0.00740 -0.01284
Ti16 -0.00093 0.00124 -0.00006
Ti17 0.01561 0.05960 0.00096
Ti18 -0.00093 0.00244 0.00631
Ba1 -0.00224 -0.00029 0.00078
Ba2 0.00003 0.00020 0.00077
Ba3 0.00009 -0.00008 -0.00083
Ba4 0.00324 0.00483 -0.00689
Ba5 0.00092 0.00345 -0.00067
Ba6 0.00066 -0.00092 0.00013
Ba7 -0.00227 0.00049 0.00177
Ba8 0.00161 0.00139 0.00165
Ba9 0.00003 -0.00003 0.00153
Ba10 -0.00028 -0.00341 -0.00098
Ba11 0.00018 -0.00059 0.00038
Ba12 0.00009 -0.00100 -0.00156
Ba13 -0.00202 0.00022 0.00045
Ba14 -0.00025 0.00014 0.00040
Ba15 0.00034 -0.00022 -0.00059
Ba16 0.00034 0.00042 -0.00091
Ba17 0.00033 -0.00088 -0.00114
Ba18 0.00033 -0.00042 0.00217
Ba19 0.00000 -0.00031 0.00045
Ba20 -0.00008 -0.00035 -0.00058
Ba21 -0.00081 0.00175 0.00030
Ba22 0.00112 0.00155 -0.00188
Ba23 0.00040 -0.00048 0.00115
Ba24 -0.00005 -0.00064 -0.00144

Si5 moved by -0.00016 -0.01495 -0.00126
Si1 0.00119 0.00161 -0.00075
Si2 0.00093 -0.00087 -0.00114
Si3 -0.00120 -0.00364 -0.00121
Si4 -0.00006 -0.00312 0.00188
Si5 0.00969 0.14804 0.00605
Si6 -0.00087 -0.00060 0.00043
Si7 0.00065 -0.00011 -0.00142
Si8 -0.00414 -0.00246 -0.00041
Si9 0.00012 -0.00158 -0.00085
Si10 0.00119 -0.00138 -0.00177
Si11 0.00139 -0.00145 0.00006
Si12 0.00004 0.00070 -0.00069
Si13 -0.00087 0.00034 0.00141
Si14 -0.00007 0.00019 -0.00003
Si15 -0.00006 -0.00017 0.00075
Si16 -0.00051 -0.00017 -0.00021
Si17 -0.00147 -0.00383 -0.00261
Si18 0.00042 -0.00076 0.00281
Ti1 -0.01768 -0.02197 -0.02270
Ti2 0.01185 -0.02248 0.00192
Ti3 -0.00182 0.00059 0.00046
Ti4 -0.00157 0.00005 0.00011
Ti5 -0.00244 -0.00111 0.00249
Ti6 0.00068 -0.00006 0.00000
Ti7 0.02185 -0.00755 0.00282
Ti8 0.00269 -0.00135 -0.00029
Ti9 0.00166 -0.00102 -0.00068
Ti10 -0.00112 -0.00190 -0.00068
Ti11 0.00031 -0.00322 -0.00039
Ti12 0.00111 -0.00148 0.00088
Ti13 0.00173 0.00119 0.00020
Ti14 -0.00115 -0.00071 -0.00049
Ti15 0.00138 -0.00712 0.01345
Ti16 -0.00092 0.00004 -0.00012
Ti17 -0.01551 -0.05645 0.00030
Ti18 -0.00054 -0.00249 -0.00125
Ba1 -0.00238 -0.00030 0.00060
Ba2 0.00001 0.00041 0.00058
Ba3 0.00047 0.00060 0.00029
Ba4 -0.00349 -0.00302 0.00290
Ba5 0.00122 0.00338 -0.00044
Ba6 0.00056 -0.00097 -0.00033
Ba7 -0.00238 0.00052 0.00112
Ba8 -0.00141 -0.00095 -0.00295
Ba9 0.00021 0.00001 0.00166
Ba10 -0.00028 -0.00335 -0.00099
Ba11 0.00034 -0.00078 0.00016
Ba12 -0.00048 0.00006 0.00002
Ba13 -0.00184 0.00024 0.00050
Ba14 -0.00024 0.00024 0.00077
Ba15 0.00030 -0.00019 -0.00031
Ba16 -0.00002 0.00032 -0.00122
Ba17 0.00025 -0.00115 -0.00124
Ba18 0.00035 -0.00038 0.00200
Ba19 -0.00002 -0.00034 0.00098
Ba20 0.00021 -0.00031 -0.00096
Ba21 -0.00053 0.00164 -0.00001
Ba22 0.00114 0.00163 -0.00193
Ba23 0.00076 -0.00020 0.00086
Ba24 0.00035 -0.00081 -0.00042

Si5 moved by 0.00261 0.00430 0.01413
Si1 0.00137 0.00150 -0.00066
Si2 0.00115 0.00062 -0.00105
Si3 0.00215 -0.00039 0.00258
Si4 -0.00022 -0.00160 0.00040
Si5 -0.03700 -0.04165 -0.08482
Si6 0.00067 -0.00020 0.00348
Si7 -0.00144 0.00184 0.00394
Si8 0.00319 0.00117 -0.00036
Si9 0.00020 0.00004 0.00057
Si10 0.00153 -0.00148 -0.00187
Si11 0.00048 0.00146 0.00135
Si12 -0.00050 0.00092 -0.00034
Si13 -0.00071 0.00038 0.00117
Si14 -0.00022 0.00010 0.00017
Si15 -0.00002 0.00000 0.00059
Si16 -0.00017 -0.00059 -0.00046
Si17 0.00073 -0.00016 -0.00129
Si18 -0.00134 -0.00083 0.00112
Ti1 0.01903 0.02233 0.02328
Ti2 -0.00408 0.00801 0.00328
Ti3 0.00274 0.00018 0.00202
Ti4 -0.00157 0.00202 -0.00071
Ti5 -0.00587 -0.00061 0.00188
Ti6 0.00015 0.00007 -0.00004
Ti7 0.00487 -0.00390 0.00108
Ti8 0.00143 0.00155 -0.00085
Ti9 0.00099 -0.00224 -0.00046
Ti10 0.00031 0.00093 -0.00033
Ti11 0.00058 -0.00067 -0.00067
Ti12 -0.00091 0.00007 -0.00202
Ti13 0.00199 0.00114 0.00027
Ti14 -0.00062 0.00163 0.00013
Ti15 0.00448 -0.01253 0.02667
Ti16 -0.00117 0.00090 0.00047
Ti17 0.00797 0.02330 0.00097
Ti18 -0.00161 0.00078 0.00479
Ba1 -0.00226 -0.00025 0.00076
Ba2 -0.00022 0.00020 0.00111
Ba3 0.00014 0.00027 -0.00063
Ba4 -0.00408 -0.00429 0.00369
Ba5 0.00099 0.00339 -0.00054
Ba6 0.00044 -0.00080 0.00042
Ba7 -0.00248 0.00066 0.00168
Ba8 0.00772 0.00171 0.01109
Ba9 0.00010 -0.00013 0.00196
Ba10 -0.00031 -0.00334 -0.00085
Ba11 0.00019 -0.00067 0.00031
Ba12 -0.00044 -0.00015 -0.00098
Ba13 -0.00196 0.00013 0.00046
Ba14 -0.00025 0.00021 0.00049
Ba15 0.00035 0.00003 -0.00067
Ba16 0.00037 0.00082 -0.00089
Ba17 0.00029 -0.00098 -0.00108
Ba18 0.00029 -0.00062 0.00211
Ba19 0.00015 -0.00044 0.00057
Ba20 0.00010 -0.00033 -0.00058
Ba21 -0.00070 0.00179 0.00064
Ba22 0.00107 0.00160 -0.00175
Ba23 0.00040 -0.00056 0.00092
Ba24 0.00152 -0.00237 -0.00255

Si5 moved by -0.00261 -0.00430 -0.01413
Si1 0.00109 0.00161 -0.00077
Si2 -0.00138 -0.00046 0.00070
Si3 -0.00065 -0.00010 -0.00514
Si4 -0.00007 -0.00390 0.00230
Si5 0.03791 0.04271 0.08647
Si6 -0.00040 -0.00026 -0.00342
Si7 0.00124 -0.00011 -0.00358
Si8 -0.00340 -0.00109 0.00005
Si9 -0.00078 -0.00162 -0.00101
Si10 0.00109 -0.00134 -0.00176
Si11 0.00035 -0.00014 0.00007
Si12 0.00018 0.00059 -0.00076
Si13 -0.00083 0.00031 0.00122
Si14 0.00003 -0.00022 0.00025
Si15 0.00005 -0.00011 0.00074
Si16 -0.00029 -0.00008 -0.00001
Si17 -0.00080 -0.00022 0.00004
Si18 0.00264 0.00061 -0.00037
Ti1 -0.01934 -0.02401 -0.02365
Ti2 0.00371 -0.00741 -0.00245
Ti3 -0.00318 0.00045 0.00032
Ti4 0.00013 -0.00112 -0.00188
Ti5 0.00415 0.00059 -0.00023
Ti6 0.00050 -0.00015 -0.00020
Ti7 -0.00441 0.00268 0.00066
Ti8 0.00112 -0.00077 0.00003
Ti9 0.00094 0.00041 -0.00154
Ti10 -0.00064 -0.00104 0.00002
Ti11 -0.00075 -0.00086 0.00029
Ti12 0.00087 0.00026 0.00023
Ti13 0.00163 0.00073 0.00016
Ti14 -0.00044 -0.00054 -0.00088
Ti15 -0.00485 0.01343 -0.02659
Ti16 -0.00063 0.00042 -0.00063
Ti17 -0.00900 -0.02375 0.00009
Ti18 0.00015 -0.00079 0.00029
Ba1 -0.00236 -0.00034 0.00062
Ba2 0.00026 0.00042 0.00025
Ba3 0.00042 0.00022 0.00005
Ba4 0.00389 0.00610 -0.00782
Ba5 0.00115 0.00345 -0.00057
Ba6 0.00077 -0.00109 -0.00061
Ba7 -0.00216 0.00035 0.00121
Ba8 -0.00698 -0.00116 -0.01175
Ba9 0.00014 0.00010 0.00124
Ba10 -0.00025 -0.00342 -0.00112
Ba11 0.00033 -0.00070 0.00024
Ba12 0.00008 -0.00084 -0.00058
Ba13 -0.00189 0.00032 0.00049
Ba14 -0.00024 0.00017 0.00068
Ba15 0.00029 -0.00044 -0.00023
Ba16 -0.00004 -0.00008 -0.00125
Ba17 0.00030 -0.00105 -0.00130
Ba18 0.00038 -0.00018 0.00206
Ba19 -0.00019 -0.00021 0.00086
Ba20 0.00002 -0.00035 -0.00095
Ba21 -0.00063 0.00160 -0.00034
Ba22 0.00120 0.00158 -0.00207
Ba23 0.00076 -0.00012 0.00109
Ba24 -0.00122 0.00093 0.00071

Si6 moved by 0.01493 0.00002 0.00140
Si1 0.00134 0.00156 -0.00064
Si2 0.00240 0.00033 0.00114
Si3 0.00684 0.00014 -0.00054
Si4 -0.00003 -0.00145 0.00349
Si5 0.00122 0.00118 0.00019
Si6 -0.15446 -0.00414 -0.02694
Si7 0.00056 0.00134 0.00073
Si8 0.00059 -0.00041 -0.00112
Si9 0.00050 -0.00117 -0.00031
Si10 0.00134 -0.00129 -0.00201
Si11 0.00064 0.00053 0.00068
Si12 -0.00005 0.00013 -0.00044
Si13 -0.00079 0.00060 0.00135
Si14 -0.00013 0.00003 0.00009
Si15 0.00016 -0.00008 0.00077
Si16 0.00005 0.00056 -0.00038
Si17 0.00008 -0.00128 -0.00027
Si18 0.00543 -0.00180 0.00034
Ti1 0.01066 -0.01201 0.01081
Ti2 0.00220 0.00105 -0.00131
Ti3 0.01260 0.02468 0.00035
Ti4 0.03720 -0.00475 0.02108
Ti5 0.02344 -0.00227 -0.01677
Ti6 0.00029 0.00042 -0.00030
Ti7 0.00219 0.00021 0.01302
Ti8 0.00053 0.00011 -0.00175
Ti9 0.00238 -0.00940 -0.00109
Ti10 0.00022 -0.00022 0.00035
Ti11 -0.00028 -0.00069 -0.00111
Ti12 -0.00046 0.00139 -0.00061
Ti13 0.00185 0.00127 -0.00050
Ti14 -0.00049 0.00149 0.00016
Ti15 0.03506 0.01054 0.01021
Ti16 -0.00129 0.00082 -0.00008
Ti17 0.00207 0.00099 0.00157
Ti18 -0.00033 0.00021 0.00264
Ba1 -0.00242 -0.00015 0.00068
Ba2 0.00006 0.00030 0.00070
Ba3 0.00999 -0.00892 -0.01209
Ba4 -0.00014 0.00074 -0.00164
Ba5 0.00111 0.00327 -0.00074
Ba6 0.00057 -0.00094 -0.00006
Ba7 -0.00318 0.00073 0.00174
Ba8 -0.00013 0.00032 -0.00051
Ba9 0.00012 -0.00006 0.00159
Ba10 -0.00035 -0.00334 -0.00098
Ba11 0.00013 -0.00137 0.00154
Ba12 -0.00022 -0.00019 -0.00086
Ba13 -0.00194 -0.00004 0.00066
Ba14 -0.00033 0.00021 0.00066
Ba15 0.00059 0.00014 -0.00086
Ba16 0.00039 -0.00010 -0.00130
Ba17 0.00019 -0.00137 -0.00082
Ba18 0.00035 -0.00033 0.00193
Ba19 -0.00009 0.00056 0.00032
Ba20 0.00021 -0.00032 -0.00092
Ba21 -0.00066 0.00169 0.00019
Ba22 0.00133 0.00154 -0.00225
Ba23 0.00066 -0.00047 0.00083
Ba24 0.00021 -0.00056 -0.00061

Si6 moved by -0.01493 -0.00002 -0.00140
Si1 0.00112 0.00154 -0.00078
Si2 -0.00265 -0.00020 -0.00153
Si3 -0.00561 -0.00034 -0.00119
Si4 -0.00028 -0.00406 -0.00082
Si5 -0.00134 -0.00068 -0.00059
Si6 0.15587 0.00386 0.02676
Si7 -0.00076 0.00038 -0.00035
Si8 -0.00081 0.00051 0.00078
Si9 -0.00104 -0.00041 -0.00012
Si10 0.00128 -0.00152 -0.00163
Si11 0.00017 0.00079 0.00073
Si12 -0.00029 0.00135 -0.00066
Si13 -0.00075 0.00009 0.00103
Si14 -0.00006 -0.00016 0.00030
Si15 -0.00013 -0.00003 0.00055
Si16 -0.00049 -0.00125 -0.00009
Si17 -0.00018 0.00091 -0.00100
Si18 -0.00418 0.00160 0.00034
Ti1 -0.00968 0.01094 -0.00969
Ti2 -0.00241 -0.00060 0.00205
Ti3 -0.01317 -0.02460 0.00209
Ti4 -0.04095 0.00596 -0.02535
Ti5 -0.02634 0.00233 0.01954
Ti6 0.00035 -0.00047 0.00005
Ti7 -0.00168 -0.00162 -0.01145
Ti8 0.00206 0.00074 0.00090
Ti9 -0.00026 0.00722 -0.00096
Ti10 -0.00058 0.00008 -0.00065
Ti11 0.00010 -0.00085 0.00071
Ti12 0.00040 -0.00103 -0.00116
Ti13 0.00177 0.00060 0.00093
Ti14 -0.00056 -0.00040 -0.00090
Ti15 -0.03296 -0.00911 -0.00862
Ti16 -0.00052 0.00048 -0.00010
Ti17 -0.00300 -0.00154 -0.00023
Ti18 -0.00113 -0.00020 0.00249
Ba1 -0.00220 -0.00044 0.00070
Ba2 -0.00001 0.00031 0.00065
Ba3 -0.00936 0.00929 0.01133
Ba4 0.00005 0.00117 -0.00251
Ba5 0.00104 0.00356 -0.00037
Ba6 0.00065 -0.00095 -0.00014
Ba7 -0.00147 0.00028 0.00114
Ba8 0.00038 0.00015 -0.00068
Ba9 0.00012 0.00003 0.00159
Ba10 -0.00022 -0.00342 -0.00099
Ba11 0.00040 0.00000 -0.00098
Ba12 -0.00015 -0.00078 -0.00070
Ba13 -0.00191 0.00049 0.00029
Ba14 -0.00015 0.00018 0.00051
Ba15 0.00005 -0.00055 -0.00003
Ba16 -0.00006 0.00085 -0.00084
Ba17 0.00040 -0.00066 -0.00155
Ba18 0.00032 -0.00046 0.00223
Ba19 0.00003 -0.00122 0.00112
Ba20 -0.00008 -0.00035 -0.00061
Ba21 -0.00068 0.00170 0.00010
Ba22 0.00093 0.00163 -0.00157
Ba23 0.00050 -0.00021 0.00116
Ba24 0.00011 -0.00090 -0.00128

Si6 moved by 0.00016 0.01495 0.00126
Si1 0.00132 0.00153 -0.00066
Si2 0.00014 0.00345 0.00038
Si3 0.00121 -0.00010 -0.00049
Si4 -0.00013 -0.00298 0.00153
Si5 -0.00122 0.00058 0.00026
Si6 -0.00465 -0.17638 -0.02684
Si7 0.00187 0.00131 0.00052
Si8 0.00037 0.00116 0.00280
Si9 -0.00172 0.00379 -0.00115
Si10 0.00131 -0.00139 -0.00183
Si11 0.00015 0.00098 0.00081
Si12 0.00103 0.00212 -0.00126
Si13 -0.00077 0.00064 0.00116
Si14 -0.00018 0.00002 0.00036
Si15 0.00007 -0.00005 0.00064
Si16 0.00034 0.00199 -0.00065
Si17 0.00037 0.00095 -0.00105
Si18 -0.00088 0.00250 -0.00021
Ti1 -0.00815 0.01597 -0.01129
Ti2 0.00027 0.00036 -0.00205
Ti3 0.02077 0.03947 -0.00009
Ti4 -0.00411 0.00555 -0.00091
Ti5 -0.00033 -0.00175 0.00109
Ti6 -0.00010 -0.00055 0.00012
Ti7 0.00028 -0.00072 0.00985
Ti8 0.00093 0.00229 -0.00208
Ti9 -0.01649 0.07570 0.00851
Ti10 -0.00138 0.00091 0.00008
Ti11 0.00106 0.00032 0.00235
Ti12 -0.00055 0.00024 -0.00086
Ti13 0.00214 0.00169 -0.00042
Ti14 -0.00138 0.00166 -0.00046
Ti15 0.01933 0.01045 0.00529
Ti16 -0.00046 0.00043 0.00037
Ti17 -0.00078 -0.00036 0.00219
Ti18 -0.00023 0.00037 0.00346
Ba1 -0.00208 -0.00021 0.00052
Ba2 0.00006 0.00029 0.00072
Ba3 -0.00767 0.00619 0.01003
Ba4 0.00003 0.00112 -0.00194
Ba5 0.00114 0.00349 -0.00060
Ba6 0.00061 -0.00090 -0.00009
Ba7 -0.00241 0.00021 0.00174
Ba8 0.00013 0.00051 -0.00039
Ba9 0.00009 -0.00005 0.00166
Ba10 -0.00039 -0.00327 -0.00096
Ba11 0.00018 0.00021 0.00103
Ba12 0.00008 -0.00069 -0.00058
Ba13 -0.00198 0.00041 0.00045
Ba14 -0.00020 0.00020 0.00052
Ba15 0.00065 -0.00059 -0.00073
Ba16 -0.00001 0.00031 -0.00068
Ba17 0.00040 -0.00091 -0.00117
Ba18 0.00032 -0.00045 0.00210
Ba19 0.00067 -0.00001 0.00100
Ba20 0.00003 -0.00031 -0.00087
Ba21 -0.00070 0.00173 0.00020
Ba22 0.00106 0.00142 -0.00222
Ba23 0.00041 -0.00041 0.00104
Ba24 0.00006 -0.00044 -0.00030

Si6 moved by -0.00016 -0.01495 -0.00126
Si1 0.00114 0.00157 -0.00076
Si2 -0.00035 -0.00327 -0.00077
Si3 0.00003 -0.00004 -0.00129
Si4 -0.00018 -0.00249 0.00118
Si5 0.00110 -0.00007 -0.00067
Si6 0.00588 0.17463 0.02506
Si7 -0.00211 0.00041 -0.00014
Si8 -0.00060 -0.00106 -0.00308
Si9 0.00116 -0.00543 0.00072
Si10 0.00130 -0.00142 -0.00180
Si11 0.00066 0.00035 0.00060
Si12 -0.00131 -0.00059 0.00015
Si13 -0.00077 0.00005 0.00123
Si14 -0.00001 -0.00016 0.00003
Si15 -0.00004 -0.00006 0.00070
Si16 -0.00077 -0.00263 0.00015
Si17 -0.00046 -0.00132 -0.00023
Si18 0.00212 -0.00273 0.00092
Ti1 0.00943 -0.01699 0.01261
Ti2 -0.00045 0.00009 0.00278
Ti3 -0.02279 -0.04091 0.00266
Ti4 0.00295 -0.00470 -0.00153
Ti5 -0.00099 0.00166 0.00050
Ti6 0.00075 0.00043 -0.00039
Ti7 0.00036 -0.00071 -0.00771
Ti8 0.00166 -0.00148 0.00125
Ti9 0.01735 -0.07336 -0.00972
Ti10 0.00102 -0.00103 -0.00038
Ti11 -0.00121 -0.00180 -0.00269
Ti12 0.00048 0.00008 -0.00092
Ti13 0.00150 0.00020 0.00085
Ti14 0.00034 -0.00057 -0.00027
Ti15 -0.01925 -0.01021 -0.00442
Ti16 -0.00136 0.00084 -0.00056
Ti17 -0.00016 -0.00024 -0.00088
Ti18 -0.00125 -0.00037 0.00167
Ba1 -0.00255 -0.00038 0.00087
Ba2 -0.00001 0.00032 0.00063
Ba3 0.00849 -0.00572 -0.01085
Ba4 -0.00012 0.00079 -0.00224
Ba5 0.00100 0.00334 -0.00051
Ba6 0.00061 -0.00099 -0.00011
Ba7 -0.00223 0.00081 0.00115
Ba8 0.00012 -0.00003 -0.00084
Ba9 0.00015 0.00002 0.00152
Ba10 -0.00017 -0.00348 -0.00101
Ba11 0.00034 -0.00157 -0.00051
Ba12 -0.00045 -0.00028 -0.00098
Ba13 -0.00188 0.00005 0.00050
Ba14 -0.00029 0.00018 0.00065
Ba15 -0.00001 0.00018 -0.00017
Ba16 0.00034 0.00044 -0.00146
Ba17 0.00019 -0.00112 -0.00121
Ba18 0.00035 -0.00035 0.00206
Ba19 -0.00069 -0.00064 0.00043
Ba20 0.00009 -0.00036 -0.00066
Ba21 -0.00064 0.00166 0.00010
Ba22 0.00120 0.00176 -0.00159
Ba23 0.00074 -0.00027 0.00097
Ba24 0.00026 -0.00103 -0.00160

Si6 moved by 0.00261 0.00430 0.01413
Si1 0.00131 0.00154 -0.00067
Si2 -0.00029 0.00087 0.00333
Si3 0.00175 0.00159 -0.00225
Si4 0.00062 -0.00140 0.00328
Si5 0.00147 -0.00017 0.00324
Si6 -0.04299 -0.06683 -0.11299
Si7 0.00187 0.00163 0.00122
Si8 -0.00130 0.00278 0.00459
Si9 -0.00036 0.00047 -0.00018
Si10 0.00134 -0.00142 -0.00191
Si11 0.00034 0.00069 0.00124
Si12 0.00044 0.00109 -0.00059
Si13 -0.00097 0.00004 0.00156
Si14 -0.00026 -0.00009 0.00033
Si15 0.00009 -0.00019 0.00065
Si16 0.00015 -0.00010 -0.00095
Si17 -0.00012 -0.00095 -0.00054
Si18 0.00145 0.00063 0.00078
Ti1 0.00987 -0.00896 0.00737
Ti2 0.00260 0.00084 -0.00048
Ti3 0.00299 0.01102 0.00045
Ti4 0.02067 -0.00174 0.02006
Ti5 -0.01017 0.00166 0.00178
Ti6 0.00024 -0.00019 0.00028
Ti7 0.00557 0.00864 0.04362
Ti8 0.00051 0.00164 -0.00069
Ti9 -0.00549 0.02466 0.00179
Ti10 -0.00039 -0.00001 -0.00090
Ti11 -0.00005 -0.00062 0.00059
Ti12 -0.00005 0.00078 -0.00082
Ti13 0.00215 0.00118 -0.00010
Ti14 -0.00154 0.00097 -0.00035
Ti15 0.02057 0.00917 0.00603
Ti16 -0.00071 0.00102 0.00011
Ti17 0.00102 0.00016 0.00114
Ti18 -0.00096 -0.00027 0.00248
Ba1 -0.00208 0.00037 0.00017
Ba2 0.00011 0.00028 0.00063
Ba3 -0.01018 0.01023 0.01627
Ba4 -0.00027 0.00077 -0.00203
Ba5 0.00118 0.00343 -0.00050
Ba6 0.00061 -0.00088 -0.00008
Ba7 -0.00280 0.00010 0.00125
Ba8 0.00032 0.00018 -0.00107
Ba9 0.00007 0.00003 0.00154
Ba10 -0.00036 -0.00324 -0.00076
Ba11 0.00043 -0.00062 0.00412
Ba12 -0.00034 -0.00085 -0.00045
Ba13 -0.00188 -0.00002 0.00049
Ba14 -0.00025 0.00020 0.00057
Ba15 0.00058 -0.00080 -0.00065
Ba16 0.00022 0.00010 -0.00086
Ba17 0.00010 -0.00116 -0.00098
Ba18 0.00038 -0.00044 0.00213
Ba19 0.00074 -0.00001 0.00017
Ba20 0.00001 -0.00031 -0.00075
Ba21 -0.00068 0.00167 0.00011
Ba22 0.00134 0.00175 -0.00221
Ba23 0.00090 -0.00066 0.00065
Ba24 0.00049 -0.00023 -0.00027

Si6 moved by -0.00261 -0.00430 -0.01413
Si1 0.00115 0.00157 -0.00076
Si2 0.00008 -0.00067 -0.00369
Si3 -0.00058 -0.00174 0.00047
Si4 -0.00089 -0.00407 -0.00060
Si5 -0.00156 0.00066 -0.00358
Si6 0.04313 0.06526 0.11161
Si7 -0.00208 0.00004 -0.00082
Si8 0.00105 -0.00265 -0.00484
Si9 -0.00021 -0.00199 -0.00027
Si10 0.00128 -0.00139 -0.00172
Si11 0.00046 0.00064 0.00018
Si12 -0.00075 0.00040 -0.00051
Si13 -0.00058 0.00064 0.00083
Si14 0.00007 -0.00004 0.00007
Si15 -0.00006 0.00007 0.00067
Si16 -0.00061 -0.00059 0.00047
Si17 0.00003 0.00057 -0.00073
Si18 -0.00016 -0.00087 -0.00006
Ti1 -0.00897 0.00833 -0.00677
Ti2 -0.00277 -0.00033 0.00115
Ti3 -0.00356 -0.01062 0.00203
Ti4 -0.02333 0.00284 -0.02321
Ti5 0.00875 -0.00169 -0.00036
Ti6 0.00041 0.00010 -0.00052
Ti7 -0.00454 -0.00929 -0.03902
Ti8 0.00213 -0.00077 -0.00017
Ti9 0.00723 -0.02608 -0.00393
Ti10 0.00005 -0.00009 0.00057
Ti11 -0.00013 -0.00083 -0.00097
Ti12 0.00003 -0.00046 -0.00093
Ti13 0.00146 0.00071 0.00053
Ti14 0.00049 0.00007 -0.00039
Ti15 -0.02039 -0.00864 -0.00528
Ti16 -0.00111 0.00027 -0.00030
Ti17 -0.00190 -0.00073 0.00021
Ti18 -0.00052 0.00029 0.00266
Ba1 -0.00255 -0.00097 0.00122
Ba2 -0.00007 0.00033 0.00072
Ba3 0.01119 -0.01002 -0.01718
Ba4 0.00017 0.00114 -0.00214
Ba5 0.00096 0.00341 -0.00061
Ba6 0.00061 -0.00100 -0.00012
Ba7 -0.00184 0.00091 0.00164
Ba8 -0.00007 0.00030 -0.00015
Ba9 0.00018 -0.00006 0.00165
Ba10 -0.00021 -0.00352 -0.00121
Ba11 0.00010 -0.00065 -0.00375
Ba12 -0.00003 -0.00013 -0.00110
Ba13 -0.00197 0.00047 0.00045
Ba14 -0.00023 0.00018 0.00060
Ba15 0.00006 0.00038 -0.00023
Ba16 0.00011 0.00064 -0.00128
Ba17 0.00049 -0.00087 -0.00140
Ba18 0.00029 -0.00036 0.00203
Ba19 -0.00077 -0.00064 0.00124
Ba20 0.00012 -0.00037 -0.00079
Ba21 -0.00067 0.00173 0.00018
Ba22 0.00093 0.00143 -0.00160
Ba23 0.00026 -0.00001 0.00136
Ba24 -0.00016 -0.00123 -0.00162

Si7 moved by 0.01493 0.00002 0.00140
Si1 0.00113 0.00159 -0.00051
Si2 -0.00028 0.00022 0.00035
Si3 0.01055 -0.01345 -0.01833
Si4 0.00314 0.00184 -0.00723
Si5 0.00072 -0.00029 -0.00125
Si6 0.00074 0.00168 0.00154
Si7 -0.10956 -0.00633 -0.00331
Si8 -0.00011 0.00001 -0.00017
Si9 0.00289 -0.00152 0.00023
Si10 0.00104 -0.00148 -0.00165
Si11 0.00046 0.00063 0.00079
Si12 0.00010 0.00084 -0.00069
Si13 -0.00074 -0.00028 0.00134
Si14 0.00011 0.00019 0.00000
Si15 0.00038 0.00047 0.00062
Si16 -0.00031 -0.00017 -0.00047
Si17 0.00062 -0.00008 -0.00109
Si18 0.00080 0.00020 0.00093
Ti1 0.00230 -0.00207 -0.00276
Ti2 -0.00119 -0.00034 0.00079
Ti3 0.02530 0.00493 0.03326
Ti4 0.00705 0.01041 0.00093
Ti5 -0.00114 0.00087 0.00219
Ti6 0.00143 0.00064 0.00029
Ti7 0.00025 -0.00012 0.00114
Ti8 0.00253 -0.00116 0.00047
Ti9 0.00094 -0.00073 -0.00126
Ti10 0.00002 0.00017 -0.00014
Ti11 0.00006 -0.00055 -0.00020
Ti12 -0.00045 0.00030 -0.00073
Ti13 0.00227 0.00267 0.00133
Ti14 -0.00103 -0.00073 -0.00068
Ti15 0.00203 -0.00031 -0.00066
Ti16 -0.00043 0.00143 -0.00073
Ti17 -0.00060 0.00030 0.00066
Ti18 0.00698 0.00812 -0.00454
Ba1 -0.00256 -0.00013 0.00050
Ba2 0.00007 0.00021 0.00062
Ba3 0.02546 -0.00902 0.00775
Ba4 -0.00012 0.00102 -0.00220
Ba5 0.00138 0.00341 -0.00045
Ba6 0.00059 -0.00090 -0.00016
Ba7 0.01185 -0.00890 -0.00873
Ba8 0.00007 0.00014 -0.00059
Ba9 0.00011 0.00002 0.00151
Ba10 -0.00031 -0.00314 -0.00117
Ba11 0.00165 0.00180 -0.00071
Ba12 -0.00013 -0.00049 -0.00068
Ba13 -0.00202 0.00021 0.00048
Ba14 -0.00025 0.00014 0.00062
Ba15 0.00049 0.00017 -0.00020
Ba16 0.00009 0.00025 -0.00091
Ba17 0.00037 -0.00100 -0.00114
Ba18 0.00023 -0.00049 0.00214
Ba19 -0.00021 -0.00111 0.00032
Ba20 0.00013 -0.00032 -0.00097
Ba21 -0.00070 0.00174 0.00020
Ba22 0.00160 0.00171 -0.00153
Ba23 0.00404 0.00738 0.00565
Ba24 0.00012 -0.00061 -0.00082

Si7 moved by -0.01493 -0.00002 -0.00140
Si1 0.00133 0.00152 -0.00092
Si2 0.00005 -0.00008 -0.00070
Si3 -0.00928 0.01348 0.01713
Si4 -0.00357 -0.00765 0.01023
Si5 -0.00087 0.00076 0.00081
Si6 -0.00040 -0.00209 -0.00149
Si7 0.11039 0.00848 0.00188
Si8 -0.00011 0.00008 -0.00015
Si9 -0.00348 -0.00006 -0.00066
Si10 0.00157 -0.00134 -0.00199
Si11 0.00034 0.00070 0.00063
Si12 -0.00040 0.00067 -0.00042
Si13 -0.00080 0.00098 0.00105
Si14 -0.00029 -0.00031 0.00040
Si15 -0.00034 -0.00057 0.00069
Si16 -0.00016 -0.00051 0.00002
Si17 -0.00070 -0.00029 -0.00018
Si18 0.00049 -0.00045 -0.00024
Ti1 -0.00153 0.00156 0.00342
Ti2 0.00094 0.00083 0.00005
Ti3 -0.02538 -0.00425 -0.02978
Ti4 -0.00872 -0.00944 -0.00354
Ti5 -0.00042 -0.00091 -0.00054
Ti6 -0.00079 -0.00087 -0.00051
Ti7 0.00032 -0.00119 0.00064
Ti8 0.00007 0.00199 -0.00135
Ti9 0.00099 -0.00108 -0.00071
Ti10 -0.00038 -0.00029 -0.00017
Ti11 -0.00023 -0.00098 -0.00019
Ti12 0.00039 0.00001 -0.00105
Ti13 0.00137 -0.00079 -0.00089
Ti14 -0.00001 0.00183 -0.00009
Ti15 -0.00224 0.00063 0.00154
Ti16 -0.00139 -0.00011 0.00051
Ti17 -0.00035 -0.00088 0.00064
Ti18 -0.00875 -0.00859 0.01033
Ba1 -0.00205 -0.00047 0.00089
Ba2 -0.00002 0.00041 0.00073
Ba3 -0.02616 0.01005 -0.00868
Ba4 0.00002 0.00089 -0.00196
Ba5 0.00076 0.00342 -0.00065
Ba6 0.00062 -0.00099 -0.00004
Ba7 -0.01611 0.00958 0.01124
Ba8 0.00018 0.00033 -0.00063
Ba9 0.00013 -0.00005 0.00167
Ba10 -0.00026 -0.00361 -0.00079
Ba11 -0.00111 -0.00318 0.00126
Ba12 -0.00024 -0.00048 -0.00087
Ba13 -0.00183 0.00024 0.00047
Ba14 -0.00024 0.00025 0.00055
Ba15 0.00014 -0.00058 -0.00069
Ba16 0.00024 0.00049 -0.00123
Ba17 0.00022 -0.00102 -0.00123
Ba18 0.00044 -0.00031 0.00203
Ba19 0.00018 0.00047 0.00111
Ba20 0.00000 -0.00035 -0.00057
Ba21 -0.00064 0.00165 0.00010
Ba22 0.00068 0.00148 -0.00232
Ba23 -0.00283 -0.00817 -0.00374
Ba24 0.00020 -0.00085 -0.00107

Si7 moved by 0.00016 0.01495 0.00126
Si1 0.00129 0.00172 -0.00026
Si2 -0.00089 0.00006 0.00006
Si3 -0.01642 0.01940 0.01975
Si4 0.00410 0.01878 -0.02490
Si5 -0.00008 0.00126 0.00081
Si6 0.00064 0.00021 0.00076
Si7 -0.00603 -0.11862 -0.02674
Si8 0.00007 0.00019 -0.00040
Si9 -0.00105 0.00012 -0.00115
Si10 0.00127 -0.00127 -0.00168
Si11 0.00047 0.00078 0.00063
Si12 -0.00012 0.00092 -0.00034
Si13 -0.00075 0.00108 0.00085
Si14 -0.00045 -0.00023 0.00008
Si15 0.00100 0.00232 0.00013
Si16 -0.00011 -0.00008 0.00007
Si17 -0.00013 0.00009 -0.00165
Si18 0.00053 0.00007 0.00155
Ti1 -0.00133 -0.00031 0.00022
Ti2 0.00051 0.00091 -0.00269
Ti3 0.00528 -0.00055 0.00869
Ti4 0.00837 0.04026 0.01233
Ti5 -0.00183 0.00005 0.00279
Ti6 0.00331 -0.00484 0.00252
Ti7 0.00096 -0.00115 0.00166
Ti8 0.00154 0.00000 -0.00015
Ti9 0.00035 -0.00085 -0.00130
Ti10 0.00013 0.00009 0.00050
Ti11 0.00016 -0.00060 -0.00024
Ti12 0.00016 0.00061 -0.00091
Ti13 0.00236 0.00216 -0.00044
Ti14 -0.00043 0.00047 -0.00050
Ti15 -0.00006 0.00200 0.00167
Ti16 -0.00046 0.00094 -0.00044
Ti17 -0.00083 -0.00012 0.00037
Ti18 0.01392 0.01490 -0.00973
Ba1 -0.00330 -0.00041 0.00064
Ba2 0.00009 0.00032 0.00058
Ba3 -0.00553 0.00378 -0.00082
Ba4 -0.00021 0.00093 -0.00173
Ba5 0.00114 0.00290 -0.00077
Ba6 0.00068 -0.00096 -0.00011
Ba7 -0.01268 0.00415 0.00972
Ba8 0.00030 0.00010 -0.00043
Ba9 0.00000 0.00001 0.00155
Ba10 -0.00008 -0.00362 -0.00175
Ba11 0.00014 -0.00044 -0.00065
Ba12 -0.00010 -0.00058 -0.00089
Ba13 -0.00216 0.00038 0.00070
Ba14 -0.00016 0.00022 0.00052
Ba15 0.00030 0.00086 -0.00081
Ba16 0.00009 0.00046 -0.00096
Ba17 0.00024 -0.00085 -0.00114
Ba18 0.00039 -0.00038 0.00220
Ba19 0.00027 0.00076 0.00002
Ba20 -0.00001 -0.00044 -0.00069
Ba21 -0.00068 0.00168 0.00019
Ba22 0.00053 0.00193 -0.00082
Ba23 0.00520 0.00924 0.01446
Ba24 0.00006 -0.00083 -0.00096

Si7 moved by -0.00016 -0.01495 -0.00126
Si1 0.00118 0.00138 -0.00116
Si2 0.00063 0.00008 -0.00043
Si3 0.01700 -0.01941 -0.02053
Si4 -0.00417 -0.02361 0.02643
Si5 -0.00001 -0.00078 -0.00129
Si6 -0.00029 -0.00066 -0.00071
Si7 0.00629 0.11753 0.02690
Si8 -0.00027 -0.00011 0.00008
Si9 0.00043 -0.00169 0.00070
Si10 0.00135 -0.00154 -0.00196
Si11 0.00035 0.00054 0.00078
Si12 -0.00020 0.00059 -0.00077
Si13 -0.00080 -0.00039 0.00154
Si14 0.00026 0.00010 0.00033
Si15 -0.00098 -0.00242 0.00123
Si16 -0.00035 -0.00060 -0.00054
Si17 0.00006 -0.00047 0.00038
Si18 0.00072 -0.00028 -0.00083
Ti1 0.00216 -0.00019 0.00038
Ti2 -0.00071 -0.00042 0.00344
Ti3 -0.00599 0.00094 -0.00656
Ti4 -0.00922 -0.03681 -0.01442
Ti5 0.00028 -0.00011 -0.00106
Ti6 -0.00268 0.00480 -0.00282
Ti7 -0.00037 -0.00016 0.00014
Ti8 0.00111 0.00087 -0.00065
Ti9 0.00157 -0.00095 -0.00067
Ti10 -0.00050 -0.00020 -0.00080
Ti11 -0.00033 -0.00091 -0.00015
Ti12 -0.00023 -0.00031 -0.00085
Ti13 0.00130 -0.00028 0.00089
Ti14 -0.00064 0.00057 -0.00025
Ti15 -0.00014 -0.00169 -0.00079
Ti16 -0.00136 0.00031 0.00028
Ti17 -0.00012 -0.00044 0.00092
Ti18 -0.01582 -0.01505 0.01541
Ba1 -0.00130 -0.00018 0.00076
Ba2 -0.00004 0.00030 0.00077
Ba3 0.00607 -0.00332 0.00029
Ba4 0.00011 0.00098 -0.00244
Ba5 0.00100 0.00393 -0.00033
Ba6 0.00053 -0.00092 -0.00009
Ba7 0.00819 -0.00307 -0.00698
Ba8 -0.00006 0.00038 -0.00079
Ba9 0.00023 -0.00004 0.00164
Ba10 -0.00049 -0.00315 -0.00020
Ba11 0.00035 -0.00094 0.00119
Ba12 -0.00027 -0.00040 -0.00065
Ba13 -0.00168 0.00008 0.00025
Ba14 -0.00033 0.00016 0.00065
Ba15 0.00034 -0.00124 -0.00007
Ba16 0.00023 0.00028 -0.00118
Ba17 0.00035 -0.00117 -0.00124
Ba18 0.00028 -0.00041 0.00197
Ba19 -0.00031 -0.00140 0.00139
Ba20 0.00013 -0.00023 -0.00084
Ba21 -0.00067 0.00171 0.00010
Ba22 0.00175 0.00125 -0.00301
Ba23 -0.00420 -0.01018 -0.01291
Ba24 0.00026 -0.00063 -0.00092

Si7 moved by 0.00261 0.00430 0.01413
Si1 0.00122 0.00178 -0.00090
Si2 0.00041 0.00084 0.00103
Si3 -0.02262 0.02275 0.03200
Si4 -0.00703 -0.01596 0.02363
Si5 -0.00076 0.00163 0.00330
Si6 0.00079 0.00047 0.00130
Si7 -0.00939 -0.04751 -0.15880
Si8 0.00024 0.00019 -0.00029
Si9 -0.00025 0.00016 -0.00046
Si10 0.00139 -0.00149 -0.00195
Si11 0.00029 0.00067 0.00084
Si12 0.00028 0.00034 -0.00038
Si13 -0.00037 0.00123 0.00073
Si14 -0.00014 -0.00006 0.00005
Si15 0.00023 0.00034 0.00015
Si16 -0.00059 0.00003 -0.00024
Si17 -0.00081 -0.00040 -0.00023
Si18 0.00074 -0.00050 0.00105
Ti1 -0.00108 -0.00056 0.00192
Ti2 -0.00232 0.00085 0.00680
Ti3 0.03128 0.00356 0.04755
Ti4 0.00413 0.01545 0.00569
Ti5 -0.00115 0.00288 0.00385
Ti6 -0.00069 0.00214 0.00013
Ti7 0.00027 -0.00152 0.00096
Ti8 0.00280 -0.00114 0.00076
Ti9 0.00083 -0.00024 -0.00118
Ti10 -0.00001 -0.00010 0.00014
Ti11 0.00006 -0.00054 -0.00014
Ti12 -0.00011 0.00072 -0.00058
Ti13 0.00223 0.00238 -0.00044
Ti14 -0.00114 0.00027 -0.00069
Ti15 0.00019 0.00118 -0.00004
Ti16 -0.00025 -0.00059 0.00112
Ti17 -0.00064 -0.00081 0.00059
Ti18 -0.00422 -0.00334 0.01118
Ba1 -0.00144 -0.00097 0.00196
Ba2 0.00005 0.00040 0.00062
Ba3 0.01469 -0.00419 0.00399
Ba4 0.00000 0.00081 -0.00202
Ba5 0.00060 0.00300 -0.00012
Ba6 0.00060 -0.00094 -0.00006
Ba7 -0.01295 0.00605 0.00780
Ba8 0.00023 0.00024 -0.00054
Ba9 0.00010 -0.00019 0.00162
Ba10 -0.00020 -0.00346 -0.00126
Ba11 -0.00008 0.00083 -0.00076
Ba12 -0.00037 -0.00045 -0.00137
Ba13 -0.00209 0.00064 0.00058
Ba14 -0.00011 0.00014 0.00062
Ba15 0.00056 0.00026 -0.00060
Ba16 0.00011 0.00057 -0.00085
Ba17 0.00033 -0.00077 -0.00107
Ba18 0.00026 -0.00044 0.00207
Ba19 0.00056 -0.00018 -0.00018
Ba20 -0.00005 -0.00030 -0.00076
Ba21 -0.00071 0.00167 0.00018
Ba22 0.00100 0.00203 -0.00154
Ba23 0.00484 0.01112 0.01432
Ba24 0.00022 -0.00095 -0.00111

Si7 moved by -0.00261 -0.00430 -0.01413
Si1 0.00124 0.00132 -0.00053
Si2 -0.00067 -0.00066 -0.00136
Si3 0.02213 -0.02153 -0.03166
Si4 0.00713 0.01143 -0.02169
Si5 0.00066 -0.00115 -0.00373
Si6 -0.00049 -0.00088 -0.00130
Si7 0.00865 0.04669 0.15555
Si8 -0.00045 -0.00011 -0.00004
Si9 -0.00037 -0.00171 0.00001
Si10 0.00123 -0.00133 -0.00168
Si11 0.00052 0.00065 0.00056
Si12 -0.00061 0.00118 -0.00072
Si13 -0.00120 -0.00055 0.00167
Si14 -0.00005 -0.00007 0.00035
Si15 -0.00018 -0.00043 0.00119
Si16 0.00012 -0.00071 -0.00022
Si17 0.00072 0.00002 -0.00108
Si18 0.00056 0.00024 -0.00036
Ti1 0.00187 0.00003 -0.00127
Ti2 0.00215 -0.00036 -0.00589
Ti3 -0.02998 -0.00291 -0.04264
Ti4 -0.00569 -0.01407 -0.00830
Ti5 -0.00034 -0.00280 -0.00205
Ti6 0.00140 -0.00237 -0.00036
Ti7 0.00036 0.00020 0.00081
Ti8 -0.00020 0.00194 -0.00158
Ti9 0.00110 -0.00156 -0.00080
Ti10 -0.00034 -0.00001 -0.00044
Ti11 -0.00024 -0.00098 -0.00024
Ti12 0.00004 -0.00040 -0.00121
Ti13 0.00140 -0.00054 0.00088
Ti14 0.00011 0.00081 -0.00009
Ti15 -0.00039 -0.00089 0.00088
Ti16 -0.00154 0.00193 -0.00130
Ti17 -0.00034 0.00023 0.00071
Ti18 0.00288 0.00359 -0.00609
Ba1 -0.00315 0.00038 -0.00055
Ba2 0.00000 0.00021 0.00074
Ba3 -0.01418 0.00479 -0.00445
Ba4 -0.00009 0.00110 -0.00216
Ba5 0.00154 0.00385 -0.00099
Ba6 0.00062 -0.00095 -0.00014
Ba7 0.00847 -0.00508 -0.00492
Ba8 0.00000 0.00023 -0.00070
Ba9 0.00014 0.00016 0.00157
Ba10 -0.00036 -0.00330 -0.00070
Ba11 0.00058 -0.00225 0.00130
Ba12 0.00000 -0.00053 -0.00018
Ba13 -0.00175 -0.00018 0.00036
Ba14 -0.00038 0.00025 0.00055
Ba15 0.00008 -0.00066 -0.00028
Ba16 0.00022 0.00017 -0.00128
Ba17 0.00025 -0.00125 -0.00131
Ba18 0.00041 -0.00036 0.00210
Ba19 -0.00057 -0.00045 0.00160
Ba20 0.00017 -0.00037 -0.00077
Ba21 -0.00064 0.00172 0.00011
Ba22 0.00126 0.00115 -0.00228
Ba23 -0.00393 -0.01239 -0.01287
Ba24 0.00009 -0.00051 -0.00077

Si8 moved by 0.01493 0.00002 0.00140
Si1 0.00119 0.00149 -0.00066
Si2 -0.00048 -0.00189 0.00011
Si3 0.00129 -0.00083 -0.00105
Si4 0.00001 -0.00279 0.00149
Si5 0.00379 0.00416 0.00135
Si6 0.00088 0.00065 -0.00116
Si7 -0.00012 0.00098 0.00051
Si8 -0.15253 -0.00648 -0.00827
Si9 -0.00041 -0.00029 -0.00014
Si10 0.00134 -0.00132 -0.00188
Si11 0.00540 -0.00330 0.00110
Si12 0.00100 0.00124 -0.00063
Si13 -0.00077 0.00027 0.00133
Si14 -0.00007 0.00167 0.00041
Si15 0.00008 0.00025 0.00043
Si16 0.00062 -0.00040 -0.00126
Si17 -0.00044 -0.00015 -0.00058
Si18 0.00211 -0.00063 0.00112
Ti1 0.00185 -0.00285 -0.00022
Ti2 0.00085 0.00163 0.00070
Ti3 -0.00018 0.00037 0.00120
Ti4 -0.00109 -0.00029 -0.00113
Ti5 0.00460 0.01740 0.01466
Ti6 0.00003 -0.00057 -0.00100
Ti7 0.03789 -0.03160 -0.00735
Ti8 0.00213 0.00041 -0.00077
Ti9 0.00150 -0.00013 -0.00839
Ti10 0.00537 -0.01344 0.01083
Ti11 0.04567 0.03174 -0.00028
Ti12 0.00169 -0.00144 0.00037
Ti13 0.00140 0.00036 0.00021
Ti14 0.00165 0.00148 -0.00088
Ti15 0.00155 0.00150 0.00175
Ti16 -0.00026 0.00057 0.00064
Ti17 0.03196 -0.00005 0.00138
Ti18 -0.00079 0.00025 0.00217
Ba1 -0.00236 -0.00028 0.00067
Ba2 -0.00024 0.00014 0.00065
Ba3 0.00024 0.00009 -0.00042
Ba4 -0.00046 0.00106 -0.00175
Ba5 0.00108 0.00342 -0.00062
Ba6 0.00090 -0.00103 0.00018
Ba7 -0.00242 0.00042 0.00157
Ba8 0.00190 0.00254 -0.00457
Ba9 0.00027 0.00007 0.00151
Ba10 -0.00027 -0.00343 -0.00095
Ba11 0.00027 -0.00057 0.00031
Ba12 -0.00003 -0.00050 -0.00068
Ba13 -0.00187 0.00012 0.00049
Ba14 -0.00028 0.00016 0.00043
Ba15 0.00019 0.00019 -0.00059
Ba16 0.00190 -0.00090 -0.00413
Ba17 0.00020 -0.00105 -0.00121
Ba18 0.00030 -0.00033 0.00205
Ba19 0.00000 -0.00031 0.00102
Ba20 -0.00041 0.00030 -0.00005
Ba21 -0.00110 0.00180 0.00015
Ba22 0.00100 0.00163 -0.00177
Ba23 0.00084 -0.00051 0.00100
Ba24 0.00158 -0.00097 0.00059

Si8 moved by -0.01493 -0.00002 -0.00140
Si1 0.00127 0.00161 -0.00076
Si2 0.00020 0.00201 -0.00046
Si3 -0.00008 0.00069 -0.00069
Si4 -0.00030 -0.00270 0.00120
Si5 -0.00393 -0.00368 -0.00176
Si6 -0.00056 -0.00105 0.00117
Si7 -0.00007 0.00074 -0.00013
Si8 0.15117 0.00630 0.00938
Si9 -0.00017 -0.00129 -0.00027
Si10 0.00128 -0.00149 -0.00175
Si11 -0.00460 0.00465 0.00035
Si12 -0.00135 0.00025 -0.00045
Si13 -0.00079 0.00043 0.00105
Si14 -0.00013 -0.00180 -0.00005
Si15 -0.00005 -0.00036 0.00091
Si16 -0.00108 -0.00029 0.00080
Si17 0.00035 -0.00023 -0.00068
Si18 -0.00080 0.00045 -0.00036
Ti1 -0.00101 0.00234 0.00086
Ti2 -0.00106 -0.00116 0.00002
Ti3 -0.00029 0.00022 0.00114
Ti4 -0.00038 0.00123 -0.00142
Ti5 -0.00597 -0.01744 -0.01304
Ti6 0.00062 0.00047 0.00074
Ti7 -0.03579 0.02865 0.00872
Ti8 0.00048 0.00043 -0.00006
Ti9 0.00044 -0.00165 0.00619
Ti10 -0.00563 0.01346 -0.01128
Ti11 -0.04384 -0.03144 -0.00017
Ti12 -0.00178 0.00176 -0.00218
Ti13 0.00225 0.00152 0.00021
Ti14 -0.00273 -0.00036 0.00011
Ti15 -0.00178 -0.00124 -0.00097
Ti16 -0.00157 0.00067 -0.00081
Ti17 -0.03572 -0.00055 -0.00078
Ti18 -0.00067 -0.00023 0.00296
Ba1 -0.00226 -0.00031 0.00071
Ba2 0.00028 0.00048 0.00071
Ba3 0.00033 0.00043 -0.00011
Ba4 0.00037 0.00086 -0.00243
Ba5 0.00107 0.00342 -0.00049
Ba6 0.00032 -0.00086 -0.00038
Ba7 -0.00223 0.00060 0.00132
Ba8 -0.00161 -0.00208 0.00340
Ba9 -0.00004 -0.00010 0.00168
Ba10 -0.00030 -0.00332 -0.00102
Ba11 0.00026 -0.00081 0.00024
Ba12 -0.00035 -0.00046 -0.00087
Ba13 -0.00199 0.00034 0.00046
Ba14 -0.00021 0.00022 0.00074
Ba15 0.00044 -0.00061 -0.00030
Ba16 -0.00155 0.00161 0.00198
Ba17 0.00039 -0.00098 -0.00117
Ba18 0.00037 -0.00047 0.00211
Ba19 -0.00002 -0.00034 0.00041
Ba20 0.00055 -0.00098 -0.00148
Ba21 -0.00024 0.00159 0.00015
Ba22 0.00126 0.00155 -0.00204
Ba23 0.00031 -0.00017 0.00101
Ba24 -0.00109 -0.00052 -0.00240

Si8 moved by 0.00016 0.01495 0.00126
Si1 0.00125 0.00168 -0.00069
Si2 0.00049 0.00420 0.00033
Si3 0.00192 0.00064 -0.00041
Si4 -0.00032 -0.00271 0.00126
Si5 -0.00105 0.00275 0.00043
Si6 -0.00067 0.00088 0.00309
Si7 -0.00014 0.00098 0.00032
Si8 -0.00766 -0.14176 -0.01475
Si9 0.00002 -0.00102 -0.00028
Si10 0.00122 -0.00148 -0.00182
Si11 0.00032 0.00325 0.00024
Si12 0.00153 0.00281 -0.00151
Si13 -0.00071 0.00041 0.00099
Si14 -0.00085 0.00385 -0.00110
Si15 -0.00096 0.00108 -0.00032
Si16 -0.00005 -0.00020 -0.00064
Si17 -0.00013 -0.00044 -0.00053
Si18 0.00043 0.00257 0.00058
Ti1 0.00026 0.00087 0.00025
Ti2 -0.00018 -0.00111 -0.00063
Ti3 -0.00111 0.00124 0.00109
Ti4 -0.00105 0.00062 0.00096
Ti5 0.01198 0.03060 0.02385
Ti6 0.00057 0.00069 0.00003
Ti7 -0.02340 0.01949 0.00521
Ti8 0.00135 0.00331 0.00007
Ti9 0.00000 -0.00103 -0.00027
Ti10 -0.01051 0.02638 -0.01925
Ti11 0.02927 0.01970 -0.00091
Ti12 -0.00083 0.00052 -0.00062
Ti13 0.00167 0.00014 0.00044
Ti14 -0.00020 0.00127 -0.00009
Ti15 -0.00173 -0.00025 0.00077
Ti16 -0.00128 0.00021 0.00095
Ti17 0.00290 0.00331 0.00120
Ti18 -0.00017 0.00001 0.00276
Ba1 -0.00228 -0.00037 0.00069
Ba2 0.00009 0.00024 0.00053
Ba3 0.00018 0.00034 -0.00023
Ba4 -0.00042 0.00108 -0.00203
Ba5 0.00108 0.00346 -0.00058
Ba6 0.00057 -0.00103 -0.00009
Ba7 -0.00234 0.00047 0.00132
Ba8 0.00406 0.00794 -0.00784
Ba9 0.00009 0.00002 0.00162
Ba10 -0.00025 -0.00345 -0.00096
Ba11 0.00059 -0.00061 0.00014
Ba12 -0.00024 -0.00098 -0.00107
Ba13 -0.00199 0.00032 0.00044
Ba14 -0.00026 0.00018 0.00051
Ba15 0.00019 0.00000 -0.00080
Ba16 -0.00359 0.00854 0.00766
Ba17 0.00035 -0.00097 -0.00118
Ba18 0.00037 -0.00046 0.00213
Ba19 -0.00019 -0.00029 0.00075
Ba20 0.00080 -0.00002 -0.00047
Ba21 -0.00052 0.00167 0.00000
Ba22 0.00109 0.00161 -0.00182
Ba23 0.00072 -0.00048 0.00076
Ba24 -0.00029 -0.00064 -0.00053

Si8 moved by -0.00016 -0.01495 -0.00126
Si1 0.00121 0.00143 -0.00073
Si2 -0.00076 -0.00412 -0.00070
Si3 -0.00073 -0.00081 -0.00133
Si4 0.00003 -0.00278 0.00145
Si5 0.00094 -0.00229 -0.00083
Si6 0.00098 -0.00133 -0.00309
Si7 -0.00005 0.00073 0.00007
Si8 0.00659 0.14215 0.01636
Si9 -0.00061 -0.00054 -0.00014
Si10 0.00140 -0.00134 -0.00182
Si11 0.00050 -0.00188 0.00120
Si12 -0.00184 -0.00129 0.00040
Si13 -0.00084 0.00029 0.00140
Si14 0.00063 -0.00394 0.00150
Si15 0.00099 -0.00120 0.00165
Si16 -0.00041 -0.00050 0.00020
Si17 0.00004 0.00006 -0.00074
Si18 0.00086 -0.00281 0.00012
Ti1 0.00051 -0.00140 0.00038
Ti2 0.00000 0.00160 0.00137
Ti3 0.00068 -0.00066 0.00126
Ti4 -0.00043 0.00032 -0.00357
Ti5 -0.01420 -0.03206 -0.02369
Ti6 0.00010 -0.00077 -0.00027
Ti7 0.02503 -0.02125 -0.00359
Ti8 0.00127 -0.00248 -0.00094
Ti9 0.00190 -0.00078 -0.00154
Ti10 0.00954 -0.02520 0.01784
Ti11 -0.02842 -0.02088 0.00043
Ti12 0.00077 -0.00026 -0.00112
Ti13 0.00196 0.00174 -0.00001
Ti14 -0.00089 -0.00020 -0.00066
Ti15 0.00153 0.00056 0.00007
Ti16 -0.00049 0.00108 -0.00111
Ti17 -0.00338 -0.00390 0.00022
Ti18 -0.00131 0.00002 0.00237
Ba1 -0.00235 -0.00022 0.00068
Ba2 -0.00004 0.00038 0.00081
Ba3 0.00038 0.00017 -0.00030
Ba4 0.00033 0.00084 -0.00213
Ba5 0.00107 0.00338 -0.00053
Ba6 0.00065 -0.00085 -0.00011
Ba7 -0.00230 0.00055 0.00157
Ba8 -0.00397 -0.00765 0.00691
Ba9 0.00015 -0.00005 0.00156
Ba10 -0.00032 -0.00331 -0.00101
Ba11 -0.00009 -0.00077 0.00041
Ba12 -0.00013 0.00002 -0.00048
Ba13 -0.00186 0.00014 0.00051
Ba14 -0.00023 0.00020 0.00066
Ba15 0.00044 -0.00041 -0.00011
Ba16 0.00375 -0.00761 -0.00946
Ba17 0.00024 -0.00106 -0.00119
Ba18 0.00030 -0.00034 0.00204
Ba19 0.00016 -0.00036 0.00068
Ba20 -0.00066 -0.00065 -0.00107
Ba21 -0.00083 0.00172 0.00029
Ba22 0.00118 0.00157 -0.00199
Ba23 0.00044 -0.00020 0.00123
Ba24 0.00056 -0.00082 -0.00138

Si8 moved by 0.00261 0.00430 0.01413
Si1 0.00127 0.00159 -0.00063
Si2 0.00053 -0.00061 0.00014
Si3 0.00156 0.00050 -0.00017
Si4 -0.00021 -0.00272 0.00136
Si5 0.00035 0.00190 -0.00003
Si6 -0.00120 0.00257 0.00470
Si7 -0.00012 0.00070 0.00023
Si8 -0.02780 -0.04803 -0.09352
Si9 -0.00035 -0.00083 -0.00002
Si10 0.00127 -0.00140 -0.00195
Si11 0.00075 0.00131 0.00079
Si12 -0.00107 0.00015 0.00156
Si13 -0.00076 0.00055 0.00108
Si14 -0.00025 0.00309 -0.00130
Si15 -0.00002 -0.00002 0.00046
Si16 -0.00058 -0.00144 0.00016
Si17 -0.00005 0.00002 -0.00037
Si18 -0.00059 0.00130 0.00347
Ti1 0.00133 -0.00015 0.00039
Ti2 -0.00051 -0.00038 -0.00020
Ti3 -0.00077 0.00074 0.00145
Ti4 -0.00087 -0.00048 0.00093
Ti5 0.01273 0.03736 0.02151
Ti6 0.00086 -0.00016 -0.00020
Ti7 -0.00230 0.00047 -0.00065
Ti8 0.00167 0.00187 0.00003
Ti9 -0.01261 -0.00577 0.03017
Ti10 0.00184 -0.01114 0.00443
Ti11 0.01947 0.01187 0.00049
Ti12 -0.00017 0.00062 -0.00034
Ti13 0.00134 0.00054 0.00046
Ti14 -0.00035 0.00028 -0.00043
Ti15 -0.00139 -0.00047 -0.00016
Ti16 0.00036 -0.00026 0.00070
Ti17 0.01945 0.00138 0.00395
Ti18 -0.00031 0.00003 0.00244
Ba1 -0.00223 -0.00034 0.00071
Ba2 0.00008 0.00010 0.00103
Ba3 0.00030 0.00037 -0.00017
Ba4 0.00015 0.00052 -0.00183
Ba5 0.00104 0.00348 -0.00054
Ba6 0.00036 -0.00116 0.00091
Ba7 -0.00240 0.00048 0.00145
Ba8 -0.00357 -0.00746 0.00535
Ba9 -0.00002 0.00006 0.00164
Ba10 -0.00032 -0.00338 -0.00085
Ba11 0.00006 -0.00061 0.00012
Ba12 -0.00014 -0.00054 -0.00087
Ba13 -0.00191 0.00011 0.00043
Ba14 -0.00032 0.00004 0.00051
Ba15 -0.00005 0.00054 -0.00087
Ba16 -0.00558 0.01245 0.01115
Ba17 0.00035 -0.00092 -0.00117
Ba18 0.00043 -0.00042 0.00206
Ba19 0.00026 -0.00056 0.00118
Ba20 0.00060 0.00021 -0.00050
Ba21 -0.00059 0.00184 0.00052
Ba22 0.00112 0.00159 -0.00192
Ba23 0.00095 -0.00030 0.00051
Ba24 -0.00111 -0.00105 0.00020

Si8 moved by -0.00261 -0.00430 -0.01413
Si1 0.00119 0.00151 -0.00079
Si2 -0.00077 0.00079 -0.00050
Si3 -0.00036 -0.00066 -0.00158
Si4 -0.00009 -0.00277 0.00134
Si5 -0.00048 -0.00140 -0.00037
Si6 0.00151 -0.00302 -0.00475
Si7 -0.00007 0.00101 0.00016
Si8 0.02784 0.04915 0.09486
Si9 -0.00023 -0.00074 -0.00039
Si10 0.00135 -0.00141 -0.00168
Si11 0.00007 0.00002 0.00066
Si12 0.00072 0.00135 -0.00266
Si13 -0.00079 0.00013 0.00131
Si14 0.00005 -0.00325 0.00168
Si15 0.00004 -0.00012 0.00089
Si16 0.00013 0.00076 -0.00065
Si17 -0.00003 -0.00041 -0.00089
Si18 0.00201 -0.00156 -0.00259
Ti1 -0.00052 -0.00033 0.00028
Ti2 0.00031 0.00080 0.00092
Ti3 0.00029 -0.00012 0.00092
Ti4 -0.00063 0.00141 -0.00358
Ti5 -0.01482 -0.03925 -0.02093
Ti6 -0.00022 0.00009 -0.00004
Ti7 0.00278 -0.00170 0.00246
Ti8 0.00091 -0.00105 -0.00085
Ti9 0.01527 0.00416 -0.03350
Ti10 -0.00217 0.01123 -0.00467
Ti11 -0.01948 -0.01339 -0.00111
Ti12 0.00015 -0.00033 -0.00140
Ti13 0.00228 0.00135 -0.00003
Ti14 -0.00071 0.00079 -0.00032
Ti15 0.00116 0.00079 0.00104
Ti16 -0.00214 0.00155 -0.00090
Ti17 -0.02082 -0.00197 -0.00255
Ti18 -0.00116 0.00001 0.00269
Ba1 -0.00239 -0.00025 0.00066
Ba2 -0.00003 0.00052 0.00032
Ba3 0.00026 0.00015 -0.00036
Ba4 -0.00024 0.00139 -0.00235
Ba5 0.00110 0.00336 -0.00057
Ba6 0.00085 -0.00073 -0.00111
Ba7 -0.00225 0.00054 0.00144
Ba8 0.00381 0.00785 -0.00656
Ba9 0.00026 -0.00010 0.00155
Ba10 -0.00025 -0.00337 -0.00111
Ba11 0.00046 -0.00076 0.00044
Ba12 -0.00023 -0.00043 -0.00069
Ba13 -0.00194 0.00034 0.00051
Ba14 -0.00017 0.00034 0.00066
Ba15 0.00068 -0.00094 -0.00003
Ba16 0.00563 -0.01121 -0.01283
Ba17 0.00024 -0.00111 -0.00121
Ba18 0.00024 -0.00037 0.00211
Ba19 -0.00030 -0.00009 0.00025
Ba20 -0.00045 -0.00088 -0.00104
Ba21 -0.00075 0.00155 -0.00023
Ba22 0.00114 0.00159 -0.00189
Ba23 0.00020 -0.00039 0.00149
Ba24 0.00150 -0.00041 -0.00197

Si9 moved by 0.01493 0.00002 0.00140
Si1 0.00114 0.00155 -0.00061
Si2 -0.00024 0.00089 -0.00122
Si3 0.00318 0.00201 0.00181
Si4 -0.00077 -0.00288 0.00168
Si5 0.00045 -0.00017 0.00041
Si6 0.00089 -0.00177 0.00025
Si7 0.00315 0.00005 -0.00014
Si8 -0.00020 0.00037 -0.00028
Si9 -0.15875 -0.00790 -0.01077
Si10 0.00130 -0.00132 -0.00183
Si11 0.00081 0.00070 0.00079
Si12 0.00031 0.00254 -0.00010
Si13 -0.00079 0.00012 0.00023
Si14 0.00070 0.00010 -0.00225
Si15 0.00489 -0.00181 0.00117
Si16 -0.00012 -0.00055 0.00000
Si17 0.00160 -0.00007 -0.00249
Si18 0.00060 -0.00064 0.00053
Ti1 0.00658 0.00517 0.00511
Ti2 0.00114 0.00150 0.00030
Ti3 0.02211 -0.01515 -0.00001
Ti4 -0.00082 0.00114 -0.00070
Ti5 0.00006 -0.00156 0.00051
Ti6 0.04433 0.02842 0.00126
Ti7 -0.00096 0.00039 0.00051
Ti8 0.00008 0.00045 -0.00808
Ti9 0.00099 -0.00098 -0.00111
Ti10 0.00137 0.00081 0.00016
Ti11 0.00007 -0.00157 -0.00110
Ti12 0.00024 0.00017 0.00028
Ti13 0.00664 -0.00422 -0.00276
Ti14 0.00216 -0.00944 0.00914
Ti15 0.00018 -0.00002 0.00005
Ti16 0.00133 -0.00115 0.00120
Ti17 -0.00011 0.00010 -0.00032
Ti18 0.05353 0.00006 0.01240
Ba1 -0.00235 -0.00041 0.00077
Ba2 -0.00003 0.00023 0.00076
Ba3 0.00248 0.00389 -0.00375
Ba4 0.00023 0.00095 -0.00193
Ba5 0.00122 0.00332 -0.00061
Ba6 0.00059 -0.00092 -0.00006
Ba7 -0.00013 -0.00044 0.00322
Ba8 0.00035 0.00011 -0.00091
Ba9 0.00018 -0.00004 0.00168
Ba10 -0.00027 -0.00350 -0.00094
Ba11 0.00046 -0.00041 0.00054
Ba12 0.00057 -0.00063 -0.00116
Ba13 -0.00196 0.00021 0.00037
Ba14 -0.00035 0.00023 0.00050
Ba15 0.00035 0.00013 -0.00003
Ba16 -0.00024 0.00049 -0.00134
Ba17 0.00027 -0.00099 -0.00113
Ba18 0.00034 -0.00039 0.00206
Ba19 0.00014 -0.00037 0.00059
Ba20 0.00031 0.00004 -0.00104
Ba21 -0.00064 0.00168 0.00015
Ba22 0.00119 0.00163 -0.00183
Ba23 -0.00002 0.00066 0.00099
Ba24 0.00021 -0.00078 -0.00096

Si9 moved by -0.01493 -0.00002 -0.00140
Si1 0.00132 0.00156 -0.00081
Si2 -0.00001 -0.00079 0.00090
Si3 -0.00194 -0.00216 -0.00355
Si4 0.00047 -0.00259 0.00103
Si5 -0.00059 0.00065 -0.00084
Si6 -0.00058 0.00133 -0.00027
Si7 -0.00336 0.00172 0.00047
Si8 -0.00001 -0.00027 -0.00004
Si9 0.15815 0.00695 0.00892
Si10 0.00132 -0.00150 -0.00180
Si11 -0.00001 0.00064 0.00061
Si12 -0.00062 -0.00104 -0.00100
Si13 -0.00076 0.00057 0.00218
Si14 -0.00089 -0.00023 0.00266
Si15 -0.00489 0.00169 0.00016
Si16 -0.00034 -0.00014 -0.00044
Si17 -0.00173 -0.00032 0.00110
Si18 0.00068 0.00041 0.00016
Ti1 -0.00592 -0.00567 -0.00441
Ti2 -0.00132 -0.00101 0.00048
Ti3 -0.02363 0.01685 0.00265
Ti4 -0.00064 -0.00021 -0.00193
Ti5 -0.00161 0.00154 0.00118
Ti6 -0.04570 -0.03018 -0.00142
Ti7 0.00156 -0.00170 0.00122
Ti8 0.00256 0.00042 0.00757
Ti9 0.00092 -0.00082 -0.00084
Ti10 -0.00173 -0.00096 -0.00043
Ti11 -0.00022 0.00003 0.00071
Ti12 -0.00030 0.00013 -0.00206
Ti13 -0.00310 0.00608 0.00309
Ti14 -0.00323 0.01043 -0.00982
Ti15 -0.00039 0.00034 0.00080
Ti16 -0.00312 0.00239 -0.00134
Ti17 -0.00084 -0.00069 0.00162
Ti18 -0.05163 -0.00005 -0.00643
Ba1 -0.00227 -0.00018 0.00060
Ba2 0.00008 0.00039 0.00059
Ba3 -0.00194 -0.00331 0.00316
Ba4 -0.00033 0.00096 -0.00225
Ba5 0.00092 0.00352 -0.00050
Ba6 0.00063 -0.00097 -0.00014
Ba7 -0.00450 0.00145 -0.00038
Ba8 -0.00011 0.00037 -0.00031
Ba9 0.00005 0.00001 0.00151
Ba10 -0.00030 -0.00326 -0.00103
Ba11 0.00005 -0.00096 0.00001
Ba12 -0.00093 -0.00035 -0.00040
Ba13 -0.00189 0.00025 0.00057
Ba14 -0.00013 0.00015 0.00067
Ba15 0.00030 -0.00055 -0.00088
Ba16 0.00057 0.00026 -0.00081
Ba17 0.00032 -0.00104 -0.00124
Ba18 0.00033 -0.00041 0.00211
Ba19 -0.00017 -0.00028 0.00084
Ba20 -0.00019 -0.00070 -0.00050
Ba21 -0.00070 0.00171 0.00014
Ba22 0.00107 0.00155 -0.00199
Ba23 0.00115 -0.00132 0.00105
Ba24 0.00010 -0.00068 -0.00092

Si9 moved by 0.00016 0.01495 0.00126
Si1 0.00122 0.00155 -0.00060
Si2 -0.00240 0.00090 0.00232
Si3 0.00136 0.00131 -0.00078
Si4 0.00030 -0.00257 0.00076
Si5 0.00085 0.00103 0.00033
Si6 -0.00023 0.00432 -0.00001
Si7 -0.00084 0.00160 0.00107
Si8 0.00040 -0.00020 -0.00021
Si9 -0.00824 -0.13547 -0.01812
Si10 0.00136 -0.00158 -0.00178
Si11 -0.00064 0.00108 0.00002
Si12 -0.00064 0.00413 0.00001
Si13 -0.00047 0.00084 0.00379
Si14 0.00027 0.00061 -0.00057
Si15 -0.00149 0.00259 0.00106
Si16 0.00019 0.00006 -0.00064
Si17 -0.00074 0.00255 0.00057
Si18 0.00027 -0.00020 0.00027
Ti1 0.00883 0.01734 0.01619
Ti2 -0.00069 0.00057 0.00218
Ti3 -0.01564 0.01418 0.00045
Ti4 -0.00138 0.00028 -0.00068
Ti5 -0.00096 0.00194 0.00129
Ti6 0.02487 0.01917 -0.00105
Ti7 -0.00048 0.00125 0.00077
Ti8 0.00057 0.00305 0.00391
Ti9 0.00079 0.00020 -0.00008
Ti10 0.00106 -0.00022 0.00010
Ti11 0.00018 -0.00027 -0.00060
Ti12 -0.00060 0.00145 -0.00141
Ti13 -0.00614 0.02934 0.01098
Ti14 -0.00513 0.01577 -0.01527
Ti15 -0.00081 -0.00034 -0.00025
Ti16 0.00145 0.00093 -0.00109
Ti17 -0.00047 -0.00047 0.00118
Ti18 0.00306 0.00209 0.00316
Ba1 -0.00227 -0.00024 0.00073
Ba2 0.00000 0.00028 0.00073
Ba3 0.00312 0.01069 -0.00794
Ba4 -0.00053 0.00057 -0.00214
Ba5 0.00105 0.00345 -0.00081
Ba6 0.00057 -0.00090 -0.00003
Ba7 -0.00075 0.00123 0.00377
Ba8 0.00006 0.00047 -0.00068
Ba9 0.00014 -0.00001 0.00152
Ba10 -0.00034 -0.00334 -0.00130
Ba11 0.00049 -0.00116 0.00081
Ba12 0.00014 -0.00095 -0.00131
Ba13 -0.00191 0.00029 0.00050
Ba14 -0.00013 0.00012 0.00063
Ba15 0.00046 0.00017 -0.00009
Ba16 0.00022 0.00046 -0.00111
Ba17 0.00041 -0.00092 -0.00123
Ba18 0.00027 -0.00044 0.00209
Ba19 0.00005 -0.00011 0.00036
Ba20 -0.00039 0.00025 -0.00146
Ba21 -0.00068 0.00175 0.00010
Ba22 0.00113 0.00156 -0.00189
Ba23 -0.00037 -0.00120 0.00242
Ba24 0.00021 -0.00081 -0.00094

Si9 moved by -0.00016 -0.01495 -0.00126
Si1 0.00124 0.00155 -0.00082
Si2 0.00213 -0.00075 -0.00264
Si3 -0.00014 -0.00144 -0.00098
Si4 -0.00059 -0.00291 0.00194
Si5 -0.00096 -0.00055 -0.00076
Si6 0.00054 -0.00472 0.00000
Si7 0.00065 0.00009 -0.00068
Si8 -0.00062 0.00028 -0.00011
Si9 0.00800 0.13499 0.01721
Si10 0.00125 -0.00123 -0.00185
Si11 0.00143 0.00024 0.00140
Si12 0.00036 -0.00265 -0.00111
Si13 -0.00109 -0.00018 -0.00145
Si14 -0.00045 -0.00076 0.00096
Si15 0.00157 -0.00271 0.00029
Si16 -0.00067 -0.00076 0.00018
Si17 0.00065 -0.00294 -0.00188
Si18 0.00102 -0.00002 0.00043
Ti1 -0.00754 -0.01678 -0.01431
Ti2 0.00046 -0.00013 -0.00146
Ti3 0.01439 -0.01316 0.00200
Ti4 -0.00010 0.00065 -0.00191
Ti5 -0.00055 -0.00195 0.00042
Ti6 -0.02530 -0.01966 0.00087
Ti7 0.00106 -0.00254 0.00100
Ti8 0.00221 -0.00218 -0.00516
Ti9 0.00112 -0.00199 -0.00187
Ti10 -0.00142 0.00013 -0.00040
Ti11 -0.00035 -0.00126 0.00020
Ti12 0.00054 -0.00118 -0.00036
Ti13 0.01042 -0.02904 -0.01158
Ti14 0.00444 -0.01564 0.01539
Ti15 0.00058 0.00063 0.00109
Ti16 -0.00324 0.00039 0.00087
Ti17 -0.00049 -0.00013 0.00011
Ti18 -0.00495 -0.00204 0.00186
Ba1 -0.00236 -0.00035 0.00066
Ba2 0.00005 0.00033 0.00062
Ba3 -0.00239 -0.00987 0.00710
Ba4 0.00043 0.00133 -0.00203
Ba5 0.00110 0.00339 -0.00031
Ba6 0.00065 -0.00099 -0.00017
Ba7 -0.00384 -0.00021 -0.00076
Ba8 0.00019 0.00001 -0.00054
Ba9 0.00010 -0.00002 0.00167
Ba10 -0.00023 -0.00341 -0.00067
Ba11 0.00004 -0.00022 -0.00026
Ba12 -0.00051 -0.00001 -0.00024
Ba13 -0.00195 0.00017 0.00045
Ba14 -0.00035 0.00027 0.00054
Ba15 0.00019 -0.00058 -0.00080
Ba16 0.00010 0.00028 -0.00104
Ba17 0.00018 -0.00111 -0.00114
Ba18 0.00040 -0.00036 0.00208
Ba19 -0.00007 -0.00055 0.00107
Ba20 0.00052 -0.00091 -0.00007
Ba21 -0.00067 0.00164 0.00019
Ba22 0.00114 0.00162 -0.00193
Ba23 0.00154 0.00055 -0.00041
Ba24 0.00011 -0.00065 -0.00094

Si9 moved by 0.00261 0.00430 0.01413
Si1 0.00116 0.00152 -0.00068
Si2 -0.00250 0.00280 0.00358
Si3 0.00151 0.00168 0.00020
Si4 -0.00054 -0.00346 0.00141
Si5 0.00070 0.00093 0.00059
Si6 0.00006 -0.00008 0.00037
Si7 0.00065 0.00010 0.00034
Si8 0.00007 -0.00005 0.00000
Si9 -0.03010 -0.04925 -0.09981
Si10 0.00150 -0.00143 -0.00169
Si11 0.00042 0.00063 0.00036
Si12 -0.00121 0.00234 0.00070
Si13 -0.00060 0.00085 0.00263
Si14 -0.00183 -0.00236 0.00124
Si15 0.00053 -0.00024 0.00140
Si16 0.00024 0.00080 -0.00003
Si17 -0.00010 0.00046 0.00181
Si18 0.00056 -0.00037 0.00088
Ti1 0.00998 0.02301 0.01915
Ti2 -0.00039 -0.00042 0.00083
Ti3 -0.00561 0.00446 0.00545
Ti4 -0.00038 0.00086 -0.00069
Ti5 -0.00026 -0.00046 0.00037
Ti6 0.01554 0.01127 0.00127
Ti7 -0.00081 0.00062 0.00025
Ti8 -0.01491 -0.00272 0.03043
Ti9 0.00107 0.00003 -0.00070
Ti10 0.00029 -0.00010 -0.00096
Ti11 0.00033 -0.00155 -0.00079
Ti12 0.00003 0.00101 -0.00124
Ti13 -0.00401 0.02349 0.01013
Ti14 0.00288 -0.01075 0.00559
Ti15 0.00018 -0.00035 -0.00044
Ti16 0.00068 0.00105 0.00032
Ti17 -0.00007 0.00000 0.00105
Ti18 0.02111 0.00190 0.00062
Ba1 -0.00246 -0.00032 0.00059
Ba2 0.00003 0.00025 0.00071
Ba3 -0.00014 -0.00406 0.00360
Ba4 0.00011 0.00064 -0.00239
Ba5 0.00140 0.00384 -0.00135
Ba6 0.00060 -0.00085 -0.00007
Ba7 0.00360 -0.00163 0.01692
Ba8 0.00026 0.00001 -0.00055
Ba9 0.00008 -0.00003 0.00159
Ba10 -0.00035 -0.00356 -0.00084
Ba11 0.00029 -0.00077 0.00041
Ba12 -0.00031 -0.00068 -0.00060
Ba13 -0.00207 0.00050 0.00050
Ba14 -0.00030 0.00016 0.00060
Ba15 -0.00001 0.00057 -0.00012
Ba16 0.00027 0.00045 -0.00083
Ba17 0.00031 -0.00107 -0.00114
Ba18 0.00024 -0.00037 0.00215
Ba19 0.00012 -0.00011 0.00041
Ba20 0.00009 0.00025 -0.00166
Ba21 -0.00074 0.00171 0.00013
Ba22 0.00116 0.00146 -0.00199
Ba23 0.00137 -0.00186 0.00076
Ba24 0.00024 -0.00075 -0.00078

Si9 moved by -0.00261 -0.00430 -0.01413
Si1 0.00131 0.00159 -0.00075
Si2 0.00222 -0.00264 -0.00386
Si3 -0.00028 -0.00183 -0.00192
Si4 0.00025 -0.00202 0.00131
Si5 -0.00080 -0.00045 -0.00099
Si6 0.00025 -0.00041 -0.00037
Si7 -0.00086 0.00162 0.00003
Si8 -0.00027 0.00014 -0.00032
Si9 0.02944 0.04751 0.09853
Si10 0.00112 -0.00138 -0.00194
Si11 0.00039 0.00070 0.00105
Si12 0.00091 -0.00078 -0.00177
Si13 -0.00094 -0.00019 -0.00025
Si14 0.00165 0.00221 -0.00083
Si15 -0.00049 0.00015 -0.00005
Si16 -0.00072 -0.00151 -0.00045
Si17 -0.00014 -0.00080 -0.00326
Si18 0.00073 0.00012 -0.00017
Ti1 -0.00867 -0.02196 -0.01739
Ti2 0.00019 0.00086 -0.00013
Ti3 0.00536 -0.00409 -0.00335
Ti4 -0.00109 0.00005 -0.00189
Ti5 -0.00128 0.00045 0.00133
Ti6 -0.01515 -0.01139 -0.00126
Ti7 0.00139 -0.00191 0.00150
Ti8 0.01662 0.00337 -0.02996
Ti9 0.00086 -0.00185 -0.00127
Ti10 -0.00062 -0.00003 0.00068
Ti11 -0.00051 0.00000 0.00038
Ti12 -0.00008 -0.00067 -0.00054
Ti13 0.00800 -0.02253 -0.01004
Ti14 -0.00392 0.01174 -0.00647
Ti15 -0.00040 0.00069 0.00130
Ti16 -0.00250 0.00021 -0.00055
Ti17 -0.00089 -0.00061 0.00023
Ti18 -0.02203 -0.00191 0.00433
Ba1 -0.00216 -0.00027 0.00078
Ba2 0.00002 0.00036 0.00064
Ba3 0.00067 0.00461 -0.00414
Ba4 -0.00021 0.00126 -0.00177
Ba5 0.00075 0.00299 0.00026
Ba6 0.00062 -0.00104 -0.00013
Ba7 -0.00858 0.00272 -0.01486
Ba8 -0.00001 0.00047 -0.00066
Ba9 0.00015 0.00000 0.00159
Ba10 -0.00022 -0.00320 -0.00114
Ba11 0.00022 -0.00059 0.00013
Ba12 -0.00004 -0.00029 -0.00094
Ba13 -0.00178 -0.00005 0.00045
Ba14 -0.00019 0.00022 0.00057
Ba15 0.00066 -0.00098 -0.00077
Ba16 0.00006 0.00030 -0.00132
Ba17 0.00029 -0.00096 -0.00124
Ba18 0.00042 -0.00043 0.00202
Ba19 -0.00015 -0.00056 0.00102
Ba20 0.00005 -0.00090 0.00012
Ba21 -0.00061 0.00168 0.00016
Ba22 0.00110 0.00172 -0.00183
Ba23 -0.00020 0.00119 0.00124
Ba24 0.00008 -0.00070 -0.00110

Si10 moved by 0.01493 0.00002 0.00140
Si1 0.00362 0.00225 -0.00208
Si2 -0.00003 0.00003 -0.00005
Si3 0.00056 -0.00006 -0.00100
Si4 -0.00024 -0.00281 0.00122
Si5 -0.00004 0.00034 -0.00001
Si6 0.00016 -0.00022 0.00002
Si7 -0.00035 0.00082 0.00032
Si8 -0.00008 -0.00004 -0.00019
Si9 -0.00032 -0.00074 -0.00001
Si10 -0.05085 -0.00282 -0.00502
Si11 0.00041 0.00051 0.00086
Si12 -0.00015 0.00067 -0.00062
Si13 -0.00184 -0.00004 0.00163
Si14 -0.00013 -0.00004 0.00028
Si15 -0.00004 0.00010 0.00060
Si16 -0.00011 -0.00016 -0.00028
Si17 -0.00003 -0.00014 -0.00052
Si18 0.00074 -0.00018 0.00028
Ti1 0.00049 -0.00024 0.00029
Ti2 -0.00013 0.00023 0.00050
Ti3 -0.00024 0.00031 0.00114
Ti4 -0.00046 0.00043 -0.00132
Ti5 -0.00086 -0.00011 0.00096
Ti6 0.00039 -0.00001 -0.00005
Ti7 0.00019 -0.00065 0.00077
Ti8 0.00130 0.00035 -0.00043
Ti9 0.00092 -0.00086 -0.00086
Ti10 0.00003 -0.00008 -0.00038
Ti11 -0.00010 -0.00063 -0.00018
Ti12 -0.00019 0.00013 -0.00070
Ti13 0.00165 0.00087 0.00031
Ti14 -0.00046 0.00049 -0.00049
Ti15 -0.00008 0.00015 0.00050
Ti16 -0.00094 0.00066 -0.00035
Ti17 -0.00030 -0.00034 0.00075
Ti18 -0.00099 0.00007 0.00252
Ba1 -0.00232 -0.00047 0.00036
Ba2 0.01141 -0.00564 -0.00703
Ba3 0.00005 0.00034 -0.00038
Ba4 -0.00002 0.00115 -0.00185
Ba5 0.00210 0.00037 -0.00198
Ba6 0.00943 -0.00526 0.00838
Ba7 -0.00212 0.00049 0.00199
Ba8 -0.00015 0.00041 -0.00094
Ba9 0.00425 0.00189 0.00263
Ba10 0.01098 0.00070 0.01177
Ba11 0.00026 -0.00090 -0.00003
Ba12 -0.00053 -0.00035 -0.00111
Ba13 0.00636 0.00611 -0.00676
Ba14 -0.00014 -0.00019 0.00050
Ba15 0.00031 -0.00043 -0.00011
Ba16 -0.00018 0.00013 -0.00097
Ba17 0.00356 0.00046 -0.00157
Ba18 0.00047 -0.00038 0.00226
Ba19 0.00011 -0.00030 0.00071
Ba20 0.00038 -0.00046 -0.00080
Ba21 0.00060 0.00280 -0.00034
Ba22 0.00128 0.00218 -0.00185
Ba23 0.00176 -0.00030 0.00010
Ba24 0.00065 -0.00056 -0.00139

Si10 moved by -0.01493 -0.00002 -0.00140
Si1 -0.00115 0.00089 0.00065
Si2 -0.00020 0.00010 -0.00030
Si3 0.00066 -0.00011 -0.00075
Si4 -0.00006 -0.00268 0.00149
Si5 -0.00009 0.00015 -0.00040
Si6 0.00015 -0.00022 -0.00002
Si7 0.00016 0.00089 0.00006
Si8 -0.00013 0.00013 -0.00013
Si9 -0.00026 -0.00083 -0.00041
Si10 0.05325 -0.00010 0.00135
Si11 0.00040 0.00081 0.00055
Si12 -0.00017 0.00083 -0.00047
Si13 0.00029 0.00073 0.00077
Si14 -0.00006 -0.00010 0.00012
Si15 0.00008 -0.00020 0.00073
Si16 -0.00036 -0.00053 -0.00018
Si17 -0.00005 -0.00025 -0.00075
Si18 0.00054 -0.00005 0.00042
Ti1 0.00031 -0.00028 0.00036
Ti2 -0.00006 0.00025 0.00023
Ti3 -0.00024 0.00030 0.00120
Ti4 -0.00100 0.00050 -0.00129
Ti5 -0.00068 0.00008 0.00073
Ti6 0.00026 -0.00009 -0.00021
Ti7 0.00040 -0.00067 0.00100
Ti8 0.00130 0.00049 -0.00040
Ti9 0.00101 -0.00095 -0.00111
Ti10 -0.00039 -0.00004 0.00009
Ti11 -0.00007 -0.00089 -0.00020
Ti12 0.00014 0.00018 -0.00108
Ti13 0.00198 0.00101 0.00010
Ti14 -0.00059 0.00059 -0.00025
Ti15 -0.00014 0.00015 0.00035
Ti16 -0.00087 0.00063 0.00018
Ti17 -0.00065 -0.00024 0.00055
Ti18 -0.00048 -0.00004 0.00261
Ba1 -0.00230 -0.00012 0.00102
Ba2 -0.01124 0.00611 0.00812
Ba3 0.00051 0.00017 -0.00015
Ba4 -0.00008 0.00076 -0.00232
Ba5 0.00002 0.00653 0.00091
Ba6 -0.00854 0.00363 -0.00892
Ba7 -0.00252 0.00052 0.00090
Ba8 0.00040 0.00008 -0.00027
Ba9 -0.00409 -0.00215 0.00041
Ba10 -0.01098 -0.00721 -0.01325
Ba11 0.00026 -0.00047 0.00058
Ba12 0.00015 -0.00062 -0.00045
Ba13 -0.01027 -0.00577 0.00792
Ba14 -0.00035 0.00057 0.00067
Ba15 0.00033 0.00002 -0.00078
Ba16 0.00051 0.00062 -0.00117
Ba17 -0.00295 -0.00255 -0.00075
Ba18 0.00020 -0.00041 0.00192
Ba19 -0.00014 -0.00034 0.00072
Ba20 -0.00025 -0.00021 -0.00074
Ba21 -0.00194 0.00067 0.00061
Ba22 0.00099 0.00101 -0.00197
Ba23 -0.00061 -0.00038 0.00188
Ba24 -0.00033 -0.00091 -0.00048

Si10 moved by 0.00016 0.01495 0.00126
Si1 0.00094 0.00416 -0.00101
Si2 -0.00019 0.00001 -0.00030
Si3 0.00063 -0.00007 -0.00091
Si4 -0.00022 -0.00270 0.00217
Si5 -0.00011 0.00022 -0.00027
Si6 0.00026 -0.00020 -0.00005
Si7 -0.00014 0.00102 0.00005
Si8 -0.00003 -0.00003 -0.00016
Si9 -0.00020 -0.00096 -0.00019
Si10 -0.00018 -0.04890 -0.00781
Si11 0.00046 0.00060 0.00086
Si12 -0.00011 0.00086 -0.00044
Si13 -0.00138 0.00015 0.00063
Si14 -0.00005 -0.00008 0.00020
Si15 -0.00006 0.00004 0.00056
Si16 -0.00003 -0.00025 -0.00028
Si17 -0.00012 -0.00026 -0.00069
Si18 0.00070 -0.00016 0.00037
Ti1 0.00038 -0.00036 0.00035
Ti2 -0.00006 0.00027 0.00061
Ti3 -0.00017 0.00036 0.00125
Ti4 -0.00070 0.00056 -0.00146
Ti5 -0.00085 0.00003 0.00094
Ti6 0.00025 0.00002 0.00004
Ti7 0.00033 -0.00048 0.00075
Ti8 0.00106 0.00033 -0.00032
Ti9 0.00101 -0.00095 -0.00082
Ti10 -0.00005 -0.00001 -0.00033
Ti11 -0.00004 -0.00077 -0.00037
Ti12 -0.00005 0.00015 -0.00072
Ti13 0.00136 0.00097 0.00036
Ti14 -0.00051 0.00056 -0.00025
Ti15 -0.00014 0.00007 0.00047
Ti16 -0.00098 0.00081 -0.00005
Ti17 -0.00060 -0.00031 0.00089
Ti18 -0.00078 -0.00012 0.00224
Ba1 -0.00218 -0.00010 0.00079
Ba2 -0.00670 0.00565 0.00890
Ba3 0.00043 0.00037 -0.00026
Ba4 0.00022 0.00096 -0.00183
Ba5 -0.00083 0.01165 0.00484
Ba6 -0.00480 0.00389 -0.00581
Ba7 -0.00218 0.00036 0.00119
Ba8 0.00013 0.00009 -0.00051
Ba9 0.00322 0.00622 0.00491
Ba10 0.00671 -0.00030 0.00389
Ba11 0.00016 -0.00071 0.00050
Ba12 -0.00044 -0.00011 -0.00058
Ba13 0.00382 0.00768 -0.00669
Ba14 -0.00127 0.00108 0.00083
Ba15 0.00006 -0.00050 -0.00016
Ba16 0.00000 0.00046 -0.00163
Ba17 0.00067 0.00101 -0.00241
Ba18 0.00082 0.00140 0.00215
Ba19 -0.00016 -0.00053 0.00075
Ba20 0.00032 -0.00013 -0.00113
Ba21 -0.00033 0.00591 -0.00190
Ba22 0.00140 0.00255 -0.00192
Ba23 0.00119 -0.00056 0.00077
Ba24 0.00013 -0.00093 -0.00103

Si10 moved by -0.00016 -0.01495 -0.00126
Si1 0.00151 -0.00101 -0.00041
Si2 -0.00005 0.00012 -0.00004
Si3 0.00059 -0.00010 -0.00084
Si4 -0.00008 -0.00278 0.00054
Si5 -0.00002 0.00027 -0.00015
Si6 0.00005 -0.00024 0.00005
Si7 -0.00005 0.00070 0.00032
Si8 -0.00019 0.00012 -0.00016
Si9 -0.00038 -0.00061 -0.00024
Si10 0.00293 0.04604 0.00425
Si11 0.00035 0.00073 0.00055
Si12 -0.00020 0.00065 -0.00067
Si13 -0.00016 0.00055 0.00174
Si14 -0.00014 -0.00005 0.00019
Si15 0.00010 -0.00015 0.00076
Si16 -0.00043 -0.00043 -0.00018
Si17 0.00004 -0.00013 -0.00058
Si18 0.00058 -0.00007 0.00033
Ti1 0.00042 -0.00016 0.00031
Ti2 -0.00013 0.00021 0.00012
Ti3 -0.00031 0.00025 0.00109
Ti4 -0.00076 0.00037 -0.00114
Ti5 -0.00069 -0.00006 0.00074
Ti6 0.00040 -0.00012 -0.00030
Ti7 0.00027 -0.00085 0.00102
Ti8 0.00154 0.00050 -0.00052
Ti9 0.00091 -0.00086 -0.00115
Ti10 -0.00031 -0.00011 0.00003
Ti11 -0.00014 -0.00075 -0.00002
Ti12 0.00000 0.00017 -0.00106
Ti13 0.00227 0.00091 0.00006
Ti14 -0.00054 0.00052 -0.00050
Ti15 -0.00008 0.00023 0.00038
Ti16 -0.00082 0.00048 -0.00012
Ti17 -0.00036 -0.00028 0.00041
Ti18 -0.00069 0.00015 0.00289
Ba1 -0.00244 -0.00050 0.00059
Ba2 0.00700 -0.00507 -0.00775
Ba3 0.00013 0.00015 -0.00027
Ba4 -0.00032 0.00095 -0.00233
Ba5 0.00278 -0.00453 -0.00570
Ba6 0.00586 -0.00575 0.00547
Ba7 -0.00247 0.00066 0.00170
Ba8 0.00013 0.00039 -0.00072
Ba9 -0.00324 -0.00654 -0.00195
Ba10 -0.00714 -0.00645 -0.00579
Ba11 0.00035 -0.00067 0.00005
Ba12 0.00007 -0.00087 -0.00097
Ba13 -0.00783 -0.00727 0.00782
Ba14 0.00079 -0.00071 0.00034
Ba15 0.00059 0.00009 -0.00073
Ba16 0.00034 0.00028 -0.00051
Ba17 0.00002 -0.00318 0.00014
Ba18 -0.00014 -0.00219 0.00202
Ba19 0.00013 -0.00012 0.00067
Ba20 -0.00020 -0.00055 -0.00039
Ba21 -0.00086 -0.00232 0.00206
Ba22 0.00086 0.00063 -0.00190
Ba23 -0.00004 -0.00013 0.00124
Ba24 0.00019 -0.00054 -0.00084

Si10 moved by 0.00261 0.00430 0.01413
Si1 0.00067 0.00345 -0.00337
Si2 -0.00003 0.00006 -0.00003
Si3 0.00053 0.00005 -0.00083
Si4 -0.00007 -0.00269 0.00186
Si5 0.00000 0.00022 -0.00025
Si6 0.00002 -0.00022 -0.00008
Si7 0.00001 0.00104 -0.00003
Si8 -0.00014 0.00002 -0.00029
Si9 -0.00029 -0.00080 -0.00005
Si10 -0.00658 -0.01669 -0.05243
Si11 0.00037 0.00047 0.00077
Si12 -0.00032 0.00090 -0.00039
Si13 -0.00141 -0.00169 0.00348
Si14 0.00001 -0.00005 0.00003
Si15 -0.00005 -0.00006 0.00053
Si16 0.00039 0.00064 -0.00157
Si17 -0.00002 -0.00014 -0.00070
Si18 0.00057 -0.00006 0.00038
Ti1 0.00059 -0.00024 0.00030
Ti2 -0.00024 0.00008 0.00053
Ti3 -0.00025 0.00042 0.00123
Ti4 -0.00077 0.00038 -0.00129
Ti5 -0.00090 -0.00021 0.00098
Ti6 0.00029 -0.00007 0.00000
Ti7 0.00045 -0.00071 0.00082
Ti8 0.00107 0.00018 -0.00041
Ti9 0.00056 -0.00094 -0.00113
Ti10 0.00007 0.00001 -0.00008
Ti11 -0.00006 -0.00057 -0.00055
Ti12 0.00017 0.00036 -0.00024
Ti13 0.00167 0.00063 0.00021
Ti14 -0.00051 0.00074 -0.00017
Ti15 0.00006 0.00023 0.00033
Ti16 -0.00081 0.00088 -0.00020
Ti17 -0.00056 -0.00035 0.00043
Ti18 -0.00095 -0.00012 0.00229
Ba1 -0.00208 -0.00023 0.00054
Ba2 -0.00847 0.00690 0.01128
Ba3 0.00015 0.00024 -0.00031
Ba4 0.00051 0.00096 -0.00235
Ba5 0.00038 0.00800 0.00516
Ba6 0.00636 -0.00444 0.00749
Ba7 -0.00230 0.00059 0.00180
Ba8 0.00009 0.00010 -0.00097
Ba9 0.00288 0.00462 0.00595
Ba10 0.01238 0.00016 0.01078
Ba11 0.00046 -0.00082 0.00053
Ba12 -0.00039 -0.00003 -0.00071
Ba13 -0.00676 -0.00302 0.00765
Ba14 -0.00054 0.00036 0.00057
Ba15 0.00056 -0.00037 -0.00022
Ba16 0.00001 -0.00008 -0.00045
Ba17 0.00035 0.00072 -0.00075
Ba18 0.00063 0.00087 0.00184
Ba19 -0.00003 -0.00082 0.00144
Ba20 0.00021 -0.00035 -0.00068
Ba21 -0.00014 0.00146 0.00230
Ba22 0.00118 0.00113 -0.00235
Ba23 0.00132 -0.00002 0.00157
Ba24 -0.00029 -0.00109 -0.00021

Si10 moved by -0.00261 -0.00430 -0.01413
Si1 0.00179 -0.00032 0.00193
Si2 -0.00022 0.00007 -0.00032
Si3 0.00069 -0.00022 -0.00092
Si4 -0.00022 -0.00280 0.00085
Si5 -0.00013 0.00027 -0.00017
Si6 0.00029 -0.00022 0.00007
Si7 -0.00021 0.00068 0.00041
Si8 -0.00009 0.00007 -0.00003
Si9 -0.00029 -0.00076 -0.00037
Si10 0.00889 0.01390 0.04881
Si11 0.00043 0.00085 0.00064
Si12 0.00001 0.00060 -0.00071
Si13 -0.00016 0.00235 -0.00109
Si14 -0.00020 -0.00008 0.00037
Si15 0.00009 -0.00004 0.00080
Si16 -0.00085 -0.00133 0.00111
Si17 -0.00005 -0.00025 -0.00058
Si18 0.00072 -0.00016 0.00032
Ti1 0.00021 -0.00027 0.00035
Ti2 0.00005 0.00040 0.00020
Ti3 -0.00022 0.00020 0.00111
Ti4 -0.00069 0.00055 -0.00131
Ti5 -0.00064 0.00018 0.00071
Ti6 0.00036 -0.00003 -0.00026
Ti7 0.00014 -0.00061 0.00096
Ti8 0.00153 0.00066 -0.00043
Ti9 0.00136 -0.00086 -0.00084
Ti10 -0.00043 -0.00013 -0.00021
Ti11 -0.00011 -0.00096 0.00017
Ti12 -0.00023 -0.00004 -0.00153
Ti13 0.00196 0.00125 0.00020
Ti14 -0.00054 0.00034 -0.00057
Ti15 -0.00028 0.00007 0.00052
Ti16 -0.00100 0.00040 0.00002
Ti17 -0.00039 -0.00024 0.00087
Ti18 -0.00052 0.00015 0.00285
Ba1 -0.00253 -0.00037 0.00083
Ba2 0.00891 -0.00648 -0.01014
Ba3 0.00041 0.00028 -0.00022
Ba4 -0.00061 0.00095 -0.00181
Ba5 0.00161 -0.00093 -0.00617
Ba6 -0.00538 0.00273 -0.00784
Ba7 -0.00233 0.00041 0.00107
Ba8 0.00016 0.00039 -0.00021
Ba9 -0.00288 -0.00499 -0.00294
Ba10 -0.01236 -0.00674 -0.01240
Ba11 0.00005 -0.00055 0.00002
Ba12 0.00002 -0.00095 -0.00084
Ba13 0.00281 0.00342 -0.00668
Ba14 0.00005 0.00001 0.00059
Ba15 0.00008 -0.00004 -0.00067
Ba16 0.00032 0.00082 -0.00170
Ba17 0.00028 -0.00280 -0.00160
Ba18 0.00004 -0.00168 0.00233
Ba19 0.00000 0.00018 -0.00001
Ba20 -0.00008 -0.00032 -0.00084
Ba21 -0.00117 0.00197 -0.00198
Ba22 0.00108 0.00205 -0.00147
Ba23 -0.00017 -0.00067 0.00042
Ba24 0.00061 -0.00036 -0.00168

Si11 moved by 0.01493 0.00002 0.00140
Si1 0.00132 0.00150 -0.00066
Si2 0.00028 0.00053 -0.00033
Si3 0.00050 -0.00019 -0.00078
Si4 -0.00015 -0.00294 0.00130
Si5 -0.00008 -0.00072 0.00023
Si6 0.00038 -0.00047 0.00002
Si7 -0.00001 0.00093 0.00005
Si8 0.00499 -0.00009 -0.00069
Si9 0.00011 -0.00192 0.00004
Si10 0.00133 -0.00133 -0.00187
Si11 -0.12981 0.01010 -0.02015
Si12 0.00205 0.00182 0.00143
Si13 -0.00057 0.00056 0.00103
Si14 0.00596 -0.00076 0.00040
Si15 0.00294 0.00043 0.00045
Si16 -0.00057 -0.00104 0.00030
Si17 -0.00013 0.00053 -0.00002
Si18 0.00058 -0.00195 -0.00114
Ti1 0.00048 0.00088 0.00027
Ti2 0.00006 0.00139 0.00062
Ti3 -0.00006 0.00051 0.00163
Ti4 -0.00107 0.00073 -0.00133
Ti5 -0.00109 0.00040 0.00109
Ti6 0.00216 -0.00076 -0.00148
Ti7 0.00226 0.00049 0.00026
Ti8 0.00125 -0.00076 0.00016
Ti9 0.00224 -0.00185 0.00001
Ti10 0.03162 -0.00060 -0.01864
Ti11 0.03703 0.01290 0.01027
Ti12 -0.00051 0.00267 0.00603
Ti13 0.00242 0.00014 0.00250
Ti14 0.01305 -0.01762 0.01208
Ti15 -0.00049 0.00064 0.00037
Ti16 0.00650 0.00975 0.00242
Ti17 0.00414 -0.00926 -0.00056
Ti18 -0.00166 -0.00048 0.00144
Ba1 -0.00237 -0.00027 0.00068
Ba2 0.00013 0.00028 0.00051
Ba3 0.00023 0.00047 -0.00035
Ba4 -0.00006 0.00111 -0.00195
Ba5 0.00103 0.00347 -0.00051
Ba6 0.00032 -0.00112 -0.00009
Ba7 -0.00232 0.00070 0.00139
Ba8 0.00001 -0.00019 -0.00051
Ba9 0.00010 -0.00002 0.00160
Ba10 -0.00027 -0.00350 -0.00090
Ba11 0.00020 -0.00069 0.00053
Ba12 -0.00063 -0.00031 -0.00077
Ba13 -0.00193 0.00018 0.00050
Ba14 -0.00055 0.00026 0.00082
Ba15 0.00008 -0.00037 -0.00035
Ba16 0.01060 -0.00213 0.01066
Ba17 0.00025 -0.00098 -0.00107
Ba18 0.00043 -0.00032 0.00206
Ba19 -0.00026 -0.00048 0.00059
Ba20 0.00568 -0.00402 -0.00619
Ba21 -0.00064 0.00177 -0.00019
Ba22 0.00117 0.00151 -0.00191
Ba23 0.00063 -0.00019 0.00090
Ba24 0.00074 0.00070 -0.00224

Si11 moved by -0.01493 -0.00002 -0.00140
Si1 0.00115 0.00160 -0.00076
Si2 -0.00051 -0.00041 -0.00002
Si3 0.00071 0.00002 -0.00099
Si4 -0.00014 -0.00254 0.00139
Si5 -0.00003 0.00123 -0.00063
Si6 -0.00007 0.00004 -0.00002
Si7 -0.00018 0.00080 0.00034
Si8 -0.00517 0.00019 0.00036
Si9 -0.00069 0.00032 -0.00046
Si10 0.00128 -0.00148 -0.00177
Si11 0.13159 -0.00873 0.02336
Si12 -0.00241 -0.00031 -0.00256
Si13 -0.00099 0.00013 0.00135
Si14 -0.00611 0.00064 -0.00002
Si15 -0.00290 -0.00052 0.00087
Si16 0.00012 0.00037 -0.00074
Si17 0.00001 -0.00095 -0.00121
Si18 0.00072 0.00171 0.00186
Ti1 0.00033 -0.00138 0.00036
Ti2 -0.00026 -0.00091 0.00013
Ti3 -0.00042 0.00010 0.00072
Ti4 -0.00040 0.00019 -0.00128
Ti5 -0.00044 -0.00039 0.00060
Ti6 -0.00151 0.00070 0.00121
Ti7 -0.00165 -0.00188 0.00150
Ti8 0.00131 0.00156 -0.00101
Ti9 -0.00030 0.00001 -0.00201
Ti10 -0.03044 0.00036 0.01711
Ti11 -0.03974 -0.01558 -0.01145
Ti12 0.00057 -0.00242 -0.00774
Ti13 0.00123 0.00173 -0.00204
Ti14 -0.01435 0.01947 -0.01335
Ti15 0.00031 -0.00032 0.00048
Ti16 -0.00824 -0.00818 -0.00264
Ti17 -0.00547 0.00906 0.00195
Ti18 0.00021 0.00048 0.00370
Ba1 -0.00226 -0.00032 0.00069
Ba2 -0.00008 0.00033 0.00084
Ba3 0.00033 0.00006 -0.00018
Ba4 -0.00004 0.00079 -0.00221
Ba5 0.00112 0.00336 -0.00059
Ba6 0.00089 -0.00076 -0.00011
Ba7 -0.00232 0.00032 0.00149
Ba8 0.00024 0.00068 -0.00072
Ba9 0.00014 -0.00001 0.00158
Ba10 -0.00030 -0.00326 -0.00107
Ba11 0.00031 -0.00068 0.00002
Ba12 0.00024 -0.00066 -0.00078
Ba13 -0.00192 0.00028 0.00046
Ba14 0.00006 0.00012 0.00036
Ba15 0.00057 -0.00005 -0.00056
Ba16 -0.00992 0.00277 -0.01227
Ba17 0.00034 -0.00105 -0.00131
Ba18 0.00025 -0.00048 0.00210
Ba19 0.00024 -0.00017 0.00084
Ba20 -0.00554 0.00341 0.00474
Ba21 -0.00070 0.00162 0.00047
Ba22 0.00110 0.00167 -0.00190
Ba23 0.00052 -0.00050 0.00111
Ba24 -0.00043 -0.00219 0.00040

Si11 moved by 0.00016 0.01495 0.00126
Si1 0.00117 0.00155 -0.00067
Si2 0.00029 0.00003 -0.00028
Si3 0.00081 -0.00020 -0.00086
Si4 -0.00014 -0.00277 0.00141
Si5 0.00109 0.00238 -0.00017
Si6 0.00003 0.00010 0.00000
Si7 -0.00012 0.00098 0.00018
Si8 -0.00403 0.00256 0.00049
Si9 -0.00023 -0.00043 -0.00040
Si10 0.00118 -0.00145 -0.00198
Si11 0.00860 -0.13753 -0.01985
Si12 -0.00131 0.00048 0.00018
Si13 -0.00059 0.00088 0.00117
Si14 0.00170 0.00072 0.00000
Si15 0.00041 0.00339 0.00117
Si16 -0.00017 -0.00058 0.00085
Si17 -0.00169 0.00426 -0.00249
Si18 0.00093 0.00077 0.00305
Ti1 0.00057 0.00096 -0.00004
Ti2 -0.00050 0.00040 0.00079
Ti3 -0.00042 0.00002 0.00108
Ti4 -0.00043 -0.00014 -0.00126
Ti5 -0.00172 0.00189 0.00041
Ti6 0.00162 -0.00033 -0.00231
Ti7 0.00006 0.00111 0.00171
Ti8 0.00242 0.00194 0.00062
Ti9 0.00042 -0.00152 -0.00141
Ti10 0.00046 0.00079 0.00085
Ti11 0.02266 0.01058 0.00437
Ti12 -0.00145 -0.00028 0.01168
Ti13 0.00268 0.00052 -0.00014
Ti14 -0.01948 0.02716 -0.02258
Ti15 0.00102 0.00131 0.00285
Ti16 0.00906 0.01721 0.00485
Ti17 -0.01541 0.05598 0.01526
Ti18 -0.00230 0.00205 0.00044
Ba1 -0.00234 -0.00021 0.00070
Ba2 0.00015 0.00055 0.00053
Ba3 0.00029 0.00021 -0.00048
Ba4 0.00018 0.00070 -0.00245
Ba5 0.00113 0.00343 -0.00055
Ba6 0.00045 -0.00118 -0.00010
Ba7 -0.00248 0.00035 0.00145
Ba8 -0.00014 0.00032 -0.00106
Ba9 0.00010 -0.00010 0.00167
Ba10 -0.00028 -0.00348 -0.00092
Ba11 0.00032 -0.00051 0.00036
Ba12 -0.00018 -0.00085 -0.00053
Ba13 -0.00199 0.00034 0.00052
Ba14 -0.00007 0.00021 0.00063
Ba15 0.00047 0.00000 -0.00058
Ba16 -0.00160 0.00018 -0.00246
Ba17 0.00032 -0.00093 -0.00101
Ba18 0.00024 -0.00044 0.00203
Ba19 -0.00005 -0.00045 0.00080
Ba20 -0.00439 0.00375 0.00528
Ba21 -0.00046 0.00158 -0.00013
Ba22 0.00115 0.00159 -0.00190
Ba23 0.00072 -0.00051 0.00084
Ba24 0.00125 0.00064 -0.00164

Si11 moved by -0.00016 -0.01495 -0.00126
Si1 0.00129 0.00156 -0.00075
Si2 -0.00053 0.00009 -0.00005
Si3 0.00040 0.00003 -0.00087
Si4 -0.00016 -0.00272 0.00129
Si5 -0.00124 -0.00194 -0.00024
Si6 0.00029 -0.00054 0.00000
Si7 -0.00007 0.00074 0.00020
Si8 0.00388 -0.00247 -0.00082
Si9 -0.00035 -0.00115 -0.00002
Si10 0.00143 -0.00137 -0.00166
Si11 -0.00820 0.14025 0.02317
Si12 0.00100 0.00100 -0.00128
Si13 -0.00095 -0.00018 0.00120
Si14 -0.00189 -0.00082 0.00041
Si15 -0.00037 -0.00349 0.00023
Si16 -0.00029 -0.00011 -0.00130
Si17 0.00157 -0.00462 0.00124
Si18 0.00034 -0.00096 -0.00236
Ti1 0.00024 -0.00145 0.00067
Ti2 0.00028 0.00011 -0.00008
Ti3 -0.00005 0.00059 0.00126
Ti4 -0.00103 0.00107 -0.00135
Ti5 0.00018 -0.00197 0.00129
Ti6 -0.00097 0.00026 0.00202
Ti7 0.00052 -0.00245 0.00005
Ti8 0.00024 -0.00109 -0.00146
Ti9 0.00149 -0.00023 -0.00054
Ti10 -0.00092 -0.00085 -0.00105
Ti11 -0.02317 -0.01209 -0.00481
Ti12 0.00138 0.00062 -0.01359
Ti13 0.00095 0.00141 0.00058
Ti14 0.01770 -0.02545 0.02100
Ti15 -0.00127 -0.00103 -0.00206
Ti16 -0.00989 -0.01464 -0.00506
Ti17 0.01544 -0.06020 -0.01498
Ti18 0.00080 -0.00194 0.00464
Ba1 -0.00229 -0.00038 0.00067
Ba2 -0.00010 0.00007 0.00082
Ba3 0.00027 0.00030 -0.00005
Ba4 -0.00028 0.00120 -0.00172
Ba5 0.00101 0.00341 -0.00056
Ba6 0.00077 -0.00071 -0.00010
Ba7 -0.00216 0.00066 0.00144
Ba8 0.00038 0.00018 -0.00016
Ba9 0.00014 0.00007 0.00151
Ba10 -0.00029 -0.00328 -0.00104
Ba11 0.00019 -0.00086 0.00018
Ba12 -0.00019 -0.00016 -0.00104
Ba13 -0.00187 0.00012 0.00043
Ba14 -0.00041 0.00017 0.00053
Ba15 0.00018 -0.00040 -0.00032
Ba16 0.00182 0.00060 0.00021
Ba17 0.00027 -0.00110 -0.00136
Ba18 0.00043 -0.00036 0.00213
Ba19 0.00002 -0.00020 0.00063
Ba20 0.00433 -0.00431 -0.00660
Ba21 -0.00089 0.00180 0.00042
Ba22 0.00112 0.00158 -0.00192
Ba23 0.00043 -0.00020 0.00117
Ba24 -0.00098 -0.00215 -0.00019

Si11 moved by 0.00261 0.00430 0.01413
Si1 0.00133 0.00152 -0.00065
Si2 -0.00012 -0.00009 -0.00021
Si3 0.00065 -0.00019 -0.00097
Si4 -0.00020 -0.00278 0.00122
Si5 0.00109 0.00127 0.00017
Si6 0.00009 -0.00011 0.00051
Si7 -0.00002 0.00083 0.00031
Si8 -0.00005 0.00034 0.00008
Si9 -0.00011 -0.00150 -0.00040
Si10 0.00142 -0.00127 -0.00188
Si11 -0.02958 -0.04792 -0.10824
Si12 0.00010 -0.00030 0.00231
Si13 -0.00052 0.00074 0.00085
Si14 0.00146 0.00112 -0.00088
Si15 0.00208 0.00191 0.00302
Si16 0.00010 -0.00039 0.00152
Si17 -0.00030 0.00171 -0.00115
Si18 -0.00098 0.00206 0.00392
Ti1 0.00058 0.00023 0.00027
Ti2 -0.00045 0.00091 0.00103
Ti3 -0.00031 0.00004 0.00109
Ti4 -0.00059 0.00026 -0.00099
Ti5 -0.00068 0.00040 0.00002
Ti6 0.00299 0.00003 -0.00129
Ti7 0.00125 -0.00013 0.00052
Ti8 0.00184 -0.00032 -0.00022
Ti9 0.00110 -0.00027 -0.00119
Ti10 -0.01021 0.00244 0.00461
Ti11 0.01745 0.00992 0.00587
Ti12 0.00660 0.00907 0.04875
Ti13 0.00110 0.00025 0.00143
Ti14 0.00788 -0.01174 0.00340
Ti15 -0.00010 0.00049 0.00101
Ti16 -0.00176 0.00158 0.00379
Ti17 -0.00545 0.02323 0.00626
Ti18 -0.00180 0.00179 0.00188
Ba1 -0.00230 -0.00022 0.00071
Ba2 -0.00001 0.00016 0.00089
Ba3 0.00023 0.00019 -0.00037
Ba4 0.00036 0.00084 -0.00220
Ba5 0.00097 0.00342 -0.00041
Ba6 0.00034 -0.00130 0.00035
Ba7 -0.00238 0.00045 0.00128
Ba8 0.00005 -0.00015 -0.00077
Ba9 0.00016 -0.00005 0.00146
Ba10 -0.00032 -0.00342 -0.00091
Ba11 0.00018 -0.00062 0.00050
Ba12 -0.00057 -0.00066 -0.00076
Ba13 -0.00201 0.00022 0.00072
Ba14 -0.00051 0.00010 0.00105
Ba15 0.00121 -0.00044 -0.00114
Ba16 0.01382 -0.00304 0.01451
Ba17 0.00040 -0.00094 -0.00107
Ba18 0.00031 -0.00035 0.00224
Ba19 -0.00028 -0.00058 0.00068
Ba20 -0.00751 0.00685 0.00935
Ba21 -0.00094 0.00176 -0.00008
Ba22 0.00115 0.00161 -0.00192
Ba23 0.00043 -0.00056 0.00125
Ba24 0.00131 0.00163 -0.00117

Si11 moved by -0.00261 -0.00430 -0.01413
Si1 0.00113 0.00158 -0.00078
Si2 -0.00011 0.00022 -0.00013
Si3 0.00056 0.00003 -0.00079
Si4 -0.00010 -0.00271 0.00148
Si5 -0.00120 -0.00076 -0.00057
Si6 0.00022 -0.00032 -0.00051
Si7 -0.00016 0.00090 0.00007
Si8 -0.00017 -0.00016 -0.00040
Si9 -0.00048 -0.00009 -0.00004
Si10 0.00119 -0.00154 -0.00176
Si11 0.03106 0.05056 0.11220
Si12 -0.00043 0.00179 -0.00344
Si13 -0.00103 -0.00005 0.00153
Si14 -0.00159 -0.00122 0.00131
Si15 -0.00208 -0.00206 -0.00165
Si16 -0.00057 -0.00028 -0.00198
Si17 0.00022 -0.00216 -0.00007
Si18 0.00229 -0.00233 -0.00319
Ti1 0.00023 -0.00075 0.00038
Ti2 0.00025 -0.00049 -0.00031
Ti3 -0.00015 0.00057 0.00124
Ti4 -0.00087 0.00066 -0.00161
Ti5 -0.00088 -0.00041 0.00169
Ti6 -0.00234 -0.00010 0.00100
Ti7 -0.00068 -0.00121 0.00126
Ti8 0.00076 0.00116 -0.00064
Ti9 0.00077 -0.00153 -0.00080
Ti10 0.01000 -0.00253 -0.00489
Ti11 -0.01824 -0.01175 -0.00639
Ti12 -0.00706 -0.00944 -0.05358
Ti13 0.00248 0.00172 -0.00101
Ti14 -0.00903 0.01287 -0.00418
Ti15 -0.00011 -0.00021 -0.00015
Ti16 0.00001 -0.00021 -0.00396
Ti17 0.00456 -0.02436 -0.00501
Ti18 0.00032 -0.00177 0.00325
Ba1 -0.00232 -0.00037 0.00067
Ba2 0.00007 0.00045 0.00047
Ba3 0.00033 0.00032 -0.00015
Ba4 -0.00045 0.00107 -0.00197
Ba5 0.00117 0.00342 -0.00070
Ba6 0.00087 -0.00060 -0.00053
Ba7 -0.00227 0.00055 0.00161
Ba8 0.00020 0.00062 -0.00046
Ba9 0.00008 0.00002 0.00172
Ba10 -0.00025 -0.00334 -0.00106
Ba11 0.00034 -0.00076 0.00005
Ba12 0.00019 -0.00034 -0.00080
Ba13 -0.00184 0.00024 0.00024
Ba14 0.00002 0.00028 0.00012
Ba15 -0.00055 0.00003 0.00024
Ba16 -0.01298 0.00362 -0.01622
Ba17 0.00019 -0.00109 -0.00131
Ba18 0.00035 -0.00044 0.00193
Ba19 0.00026 -0.00007 0.00075
Ba20 0.00734 -0.00731 -0.01066
Ba21 -0.00041 0.00163 0.00036
Ba22 0.00111 0.00157 -0.00190
Ba23 0.00072 -0.00013 0.00075
Ba24 -0.00097 -0.00301 -0.00074

Si12 moved by 0.01493 0.00002 0.00140
Si1 0.00125 0.00160 -0.00069
Si2 -0.00031 0.00026 -0.00016
Si3 0.00047 -0.00033 -0.00065
Si4 -0.00005 -0.00248 0.00124
Si5 -0.00004 0.00008 -0.00050
Si6 0.00026 0.00087 0.00027
Si7 0.00010 0.00088 0.00063
Si8 0.00119 0.00174 -0.00164
Si9 0.00032 -0.00115 -0.00121
Si10 0.00133 -0.00134 -0.00200
Si11 0.00279 -0.00049 0.00121
Si12 -0.18453 -0.01945 0.00663
Si13 -0.00107 0.00052 0.00046
Si14 0.00410 0.00156 0.00065
Si15 0.00636 0.00037 0.00043
Si16 0.00966 -0.01324 -0.01837
Si17 0.00040 0.00115 -0.00009
Si18 0.00354 0.00058 0.00075
Ti1 0.00048 -0.00110 0.00037
Ti2 -0.00029 -0.00027 0.00007
Ti3 -0.00039 -0.00046 0.00043
Ti4 -0.00080 -0.00044 -0.00208
Ti5 -0.00067 0.00044 0.00135
Ti6 0.01041 -0.01563 0.00140
Ti7 -0.00006 -0.00148 0.00099
Ti8 0.00111 0.00016 -0.00004
Ti9 0.00339 0.00937 0.00072
Ti10 0.04371 0.00986 -0.01524
Ti11 0.00260 -0.00706 0.00735
Ti12 0.03895 -0.01253 0.00502
Ti13 0.03015 0.02835 -0.01770
Ti14 0.01567 0.01695 0.01785
Ti15 0.00093 0.00016 0.00040
Ti16 0.00243 -0.00157 -0.00298
Ti17 -0.00036 0.00076 0.00255
Ti18 0.00015 0.00032 0.00252
Ba1 -0.00227 -0.00035 0.00061
Ba2 0.00007 0.00037 0.00067
Ba3 0.00009 0.00013 -0.00023
Ba4 0.00008 0.00117 -0.00209
Ba5 0.00114 0.00345 -0.00028
Ba6 0.00063 -0.00092 -0.00017
Ba7 -0.00266 0.00167 0.00034
Ba8 0.00025 0.00033 -0.00071
Ba9 0.00014 0.00003 0.00165
Ba10 -0.00020 -0.00359 -0.00086
Ba11 -0.00014 -0.00012 0.00148
Ba12 -0.00008 -0.00073 -0.00111
Ba13 -0.00187 0.00017 0.00052
Ba14 -0.00028 0.00011 0.00062
Ba15 0.00744 0.00049 0.01076
Ba16 0.00104 0.00014 -0.00104
Ba17 0.00013 -0.00100 -0.00077
Ba18 0.00030 -0.00039 0.00211
Ba19 0.00072 -0.00044 0.00052
Ba20 0.00010 0.00032 -0.00057
Ba21 -0.00065 0.00172 0.00007
Ba22 0.00109 0.00163 -0.00203
Ba23 0.00155 0.00010 0.00043
Ba24 0.00020 -0.00124 0.00012

Si12 moved by -0.01493 -0.00002 -0.00140
Si1 0.00122 0.00151 -0.00073
Si2 0.00007 -0.00015 -0.00019
Si3 0.00075 0.00016 -0.00110
Si4 -0.00024 -0.00300 0.00146
Si5 -0.00009 0.00040 0.00008
Si6 0.00005 -0.00129 -0.00029
Si7 -0.00029 0.00084 -0.00025
Si8 -0.00142 -0.00168 0.00135
Si9 -0.00090 -0.00041 0.00079
Si10 0.00129 -0.00148 -0.00163
Si11 -0.00196 0.00181 0.00026
Si12 0.18388 0.02042 -0.00854
Si13 -0.00049 0.00011 0.00191
Si14 -0.00428 -0.00169 -0.00018
Si15 -0.00630 -0.00043 0.00088
Si16 -0.01015 0.01244 0.01755
Si17 -0.00048 -0.00155 -0.00119
Si18 -0.00228 -0.00086 -0.00008
Ti1 0.00031 0.00059 0.00029
Ti2 0.00008 0.00076 0.00065
Ti3 -0.00008 0.00110 0.00191
Ti4 -0.00065 0.00139 -0.00048
Ti5 -0.00088 -0.00046 0.00033
Ti6 -0.00990 0.01616 -0.00160
Ti7 0.00067 0.00016 0.00078
Ti8 0.00145 0.00065 -0.00082
Ti9 -0.00131 -0.01081 -0.00270
Ti10 -0.04678 -0.01085 0.01616
Ti11 -0.00295 0.00579 -0.00797
Ti12 -0.03658 0.01183 -0.00654
Ti13 -0.02614 -0.02582 0.01757
Ti14 -0.01623 -0.01504 -0.01783
Ti15 -0.00112 0.00012 0.00047
Ti16 -0.00419 0.00286 0.00281
Ti17 -0.00060 -0.00140 -0.00126
Ti18 -0.00157 -0.00030 0.00259
Ba1 -0.00235 -0.00025 0.00076
Ba2 -0.00002 0.00025 0.00068
Ba3 0.00047 0.00038 -0.00031
Ba4 -0.00018 0.00075 -0.00207
Ba5 0.00100 0.00338 -0.00083
Ba6 0.00059 -0.00096 -0.00003
Ba7 -0.00199 -0.00065 0.00256
Ba8 0.00000 0.00015 -0.00051
Ba9 0.00010 -0.00006 0.00154
Ba10 -0.00037 -0.00316 -0.00111
Ba11 0.00065 -0.00124 -0.00092
Ba12 -0.00030 -0.00024 -0.00044
Ba13 -0.00198 0.00029 0.00045
Ba14 -0.00021 0.00027 0.00055
Ba15 -0.00698 -0.00094 -0.01211
Ba16 -0.00069 0.00061 -0.00111
Ba17 0.00046 -0.00103 -0.00160
Ba18 0.00037 -0.00041 0.00206
Ba19 -0.00071 -0.00022 0.00089
Ba20 0.00002 -0.00100 -0.00097
Ba21 -0.00069 0.00168 0.00023
Ba22 0.00118 0.00155 -0.00178
Ba23 -0.00039 -0.00079 0.00157
Ba24 0.00011 -0.00023 -0.00200

Si12 moved by 0.00016 0.01495 0.00126
Si1 0.00130 0.00133 -0.00067
Si2 -0.00019 -0.00010 -0.00023
Si3 0.00035 -0.00007 -0.00062
Si4 -0.00009 -0.00312 0.00148
Si5 0.00011 0.00029 -0.00007
Si6 -0.00044 0.00108 0.00007
Si7 0.00003 0.00109 -0.00033
Si8 0.00051 0.00212 -0.00137
Si9 0.00153 0.00261 0.00018
Si10 0.00121 -0.00131 -0.00166
Si11 0.00177 0.00052 -0.00035
Si12 -0.02044 -0.19520 -0.00996
Si13 0.00040 -0.00212 -0.00016
Si14 0.00274 0.00394 -0.00102
Si15 0.00028 -0.00019 0.00265
Si16 -0.01598 0.01759 0.02263
Si17 -0.00089 0.00057 0.00005
Si18 0.00291 0.00092 0.00142
Ti1 0.00081 -0.00060 -0.00002
Ti2 -0.00110 0.00006 -0.00011
Ti3 0.00009 0.00066 0.00160
Ti4 -0.00115 0.00109 -0.00089
Ti5 -0.00047 0.00041 0.00087
Ti6 -0.02043 0.03677 0.00148
Ti7 -0.00007 0.00137 -0.00083
Ti8 0.00147 0.00391 0.00292
Ti9 0.01001 0.05288 0.00483
Ti10 0.01101 0.00313 -0.00583
Ti11 -0.00631 0.01160 -0.02124
Ti12 -0.01267 0.00736 -0.00223
Ti13 0.02523 0.02119 -0.01742
Ti14 0.02150 0.02181 0.02472
Ti15 -0.00008 0.00154 0.00042
Ti16 -0.00176 0.00353 0.00015
Ti17 -0.00119 -0.00058 -0.00005
Ti18 -0.00089 0.00076 0.00238
Ba1 -0.00239 -0.00019 0.00064
Ba2 0.00003 0.00031 0.00058
Ba3 0.00035 0.00021 -0.00014
Ba4 -0.00014 0.00064 -0.00226
Ba5 0.00099 0.00351 -0.00084
Ba6 0.00065 -0.00092 -0.00002
Ba7 -0.00296 0.00088 0.00146
Ba8 0.00029 0.00063 -0.00081
Ba9 0.00012 -0.00007 0.00156
Ba10 -0.00044 -0.00325 -0.00078
Ba11 0.00009 0.00048 0.00160
Ba12 -0.00042 0.00011 -0.00038
Ba13 -0.00197 0.00034 0.00049
Ba14 -0.00021 0.00022 0.00071
Ba15 0.00177 -0.00062 0.00058
Ba16 0.00082 0.00024 -0.00196
Ba17 0.00046 -0.00148 -0.00124
Ba18 0.00026 -0.00036 0.00205
Ba19 0.00169 -0.00071 -0.00033
Ba20 -0.00003 -0.00016 -0.00092
Ba21 -0.00072 0.00172 0.00012
Ba22 0.00114 0.00155 -0.00203
Ba23 0.00130 0.00070 0.00050
Ba24 0.00017 -0.00067 -0.00142

Si12 moved by -0.00016 -0.01495 -0.00126
Si1 0.00116 0.00178 -0.00076
Si2 -0.00005 0.00023 -0.00012
Si3 0.00087 -0.00011 -0.00113
Si4 -0.00021 -0.00237 0.00123
Si5 -0.00024 0.00020 -0.00035
Si6 0.00077 -0.00154 -0.00009
Si7 -0.00022 0.00064 0.00070
Si8 -0.00072 -0.00204 0.00104
Si9 -0.00206 -0.00415 -0.00060
Si10 0.00141 -0.00151 -0.00199
Si11 -0.00093 0.00079 0.00176
Si12 0.01984 0.19739 0.00909
Si13 -0.00197 0.00279 0.00250
Si14 -0.00297 -0.00400 0.00157
Si15 -0.00023 0.00008 -0.00131
Si16 0.01606 -0.01846 -0.02381
Si17 0.00080 -0.00095 -0.00132
Si18 -0.00165 -0.00114 -0.00072
Ti1 -0.00001 0.00009 0.00068
Ti2 0.00089 0.00043 0.00082
Ti3 -0.00057 -0.00005 0.00073
Ti4 -0.00033 -0.00019 -0.00172
Ti5 -0.00106 -0.00045 0.00083
Ti6 0.01961 -0.03485 -0.00170
Ti7 0.00070 -0.00276 0.00263
Ti8 0.00111 -0.00304 -0.00370
Ti9 -0.00880 -0.05814 -0.00725
Ti10 -0.01129 -0.00303 0.00551
Ti11 0.00620 -0.01317 0.02148
Ti12 0.01265 -0.00705 0.00037
Ti13 -0.02082 -0.01899 0.01723
Ti14 -0.02180 -0.02033 -0.02471
Ti15 -0.00015 -0.00125 0.00041
Ti16 0.00003 -0.00226 -0.00034
Ti17 0.00027 -0.00001 0.00136
Ti18 -0.00057 -0.00069 0.00276
Ba1 -0.00224 -0.00040 0.00074
Ba2 0.00002 0.00030 0.00078
Ba3 0.00021 0.00030 -0.00039
Ba4 0.00004 0.00128 -0.00190
Ba5 0.00116 0.00333 -0.00027
Ba6 0.00057 -0.00097 -0.00018
Ba7 -0.00169 0.00013 0.00142
Ba8 -0.00005 -0.00016 -0.00040
Ba9 0.00012 0.00004 0.00162
Ba10 -0.00013 -0.00352 -0.00119
Ba11 0.00044 -0.00185 -0.00107
Ba12 0.00004 -0.00109 -0.00118
Ba13 -0.00187 0.00012 0.00047
Ba14 -0.00028 0.00016 0.00046
Ba15 -0.00107 0.00025 -0.00135
Ba16 -0.00050 0.00050 -0.00018
Ba17 0.00012 -0.00054 -0.00112
Ba18 0.00041 -0.00044 0.00212
Ba19 -0.00171 0.00006 0.00174
Ba20 0.00016 -0.00052 -0.00063
Ba21 -0.00063 0.00167 0.00017
Ba22 0.00113 0.00163 -0.00178
Ba23 -0.00017 -0.00139 0.00150
Ba24 0.00015 -0.00079 -0.00049

Si12 moved by 0.00261 0.00430 0.01413
Si1 0.00129 0.00147 -0.00066
Si2 -0.00015 -0.00008 -0.00028
Si3 0.00072 -0.00008 -0.00066
Si4 -0.00036 -0.00279 0.00160
Si5 0.00030 0.00034 -0.00010
Si6 0.00009 -0.00031 0.00020
Si7 -0.00016 0.00111 0.00025
Si8 -0.00003 -0.00012 0.00162
Si9 0.00064 0.00055 0.00073
Si10 0.00120 -0.00127 -0.00167
Si11 0.00282 0.00088 0.00280
Si12 -0.01984 -0.05637 -0.13202
Si13 -0.00211 -0.00158 0.00483
Si14 0.00201 0.00170 0.00478
Si15 0.00164 0.00053 -0.00036
Si16 -0.02092 0.01816 0.03233
Si17 -0.00043 0.00066 0.00018
Si18 0.00416 0.00022 0.00118
Ti1 0.00003 -0.00047 -0.00013
Ti2 -0.00040 -0.00015 0.00000
Ti3 0.00042 0.00072 0.00154
Ti4 -0.00119 0.00019 -0.00054
Ti5 -0.00083 -0.00086 0.00084
Ti6 -0.00392 0.00725 0.00070
Ti7 -0.00069 -0.00130 0.00044
Ti8 0.00038 0.00274 0.00210
Ti9 0.00694 0.02552 -0.00083
Ti10 -0.00829 -0.00306 0.00109
Ti11 0.00666 -0.02360 0.03159
Ti12 -0.00102 -0.00033 -0.00214
Ti13 -0.00227 -0.00495 0.00846
Ti14 0.02497 0.02824 0.02469
Ti15 -0.00006 0.00062 0.00051
Ti16 -0.00048 0.00329 -0.00056
Ti17 -0.00028 -0.00076 0.00096
Ti18 -0.00069 0.00057 0.00216
Ba1 -0.00223 -0.00031 0.00056
Ba2 0.00006 0.00024 0.00070
Ba3 0.00018 0.00007 -0.00002
Ba4 0.00000 0.00082 -0.00224
Ba5 0.00110 0.00352 -0.00060
Ba6 0.00064 -0.00095 -0.00004
Ba7 -0.00228 0.00057 0.00141
Ba8 0.00028 0.00029 -0.00081
Ba9 0.00012 -0.00003 0.00157
Ba10 -0.00040 -0.00333 -0.00078
Ba11 0.00033 0.00181 0.00233
Ba12 -0.00066 0.00004 -0.00004
Ba13 -0.00203 0.00012 0.00034
Ba14 -0.00025 0.00023 0.00064
Ba15 0.00995 0.00004 0.01377
Ba16 0.00052 0.00044 -0.00147
Ba17 0.00043 -0.00132 -0.00129
Ba18 0.00028 -0.00036 0.00210
Ba19 0.00181 -0.00067 -0.00016
Ba20 -0.00001 0.00012 -0.00069
Ba21 -0.00062 0.00171 0.00008
Ba22 0.00107 0.00153 -0.00206
Ba23 0.00150 -0.00031 0.00121
Ba24 0.00005 -0.00093 -0.00017

Si12 moved by -0.00261 -0.00430 -0.01413
Si1 0.00118 0.00164 -0.00077
Si2 -0.00009 0.00020 -0.00006
Si3 0.00050 -0.00010 -0.00110
Si4 0.00008 -0.00270 0.00112
Si5 -0.00042 0.00015 -0.00030
Si6 0.00023 -0.00013 -0.00023
Si7 -0.00004 0.00061 0.00013
Si8 -0.00022 0.00022 -0.00197
Si9 -0.00122 -0.00211 -0.00115
Si10 0.00141 -0.00154 -0.00197
Si11 -0.00196 0.00046 -0.00139
Si12 0.01687 0.05914 0.13107
Si13 0.00062 0.00227 -0.00257
Si14 -0.00244 -0.00146 -0.00348
Si15 -0.00162 -0.00066 0.00166
Si16 0.02222 -0.02013 -0.03490
Si17 0.00035 -0.00104 -0.00143
Si18 -0.00287 -0.00044 -0.00050
Ti1 0.00077 -0.00003 0.00079
Ti2 0.00018 0.00063 0.00073
Ti3 -0.00089 -0.00011 0.00079
Ti4 -0.00028 0.00076 -0.00206
Ti5 -0.00073 0.00082 0.00085
Ti6 0.00470 -0.00760 -0.00100
Ti7 0.00127 -0.00006 0.00130
Ti8 0.00222 -0.00186 -0.00292
Ti9 -0.00496 -0.02751 -0.00096
Ti10 0.00826 0.00298 -0.00154
Ti11 -0.00667 0.02122 -0.03103
Ti12 0.00084 0.00052 0.00021
Ti13 0.00564 0.00650 -0.00781
Ti14 -0.02477 -0.02585 -0.02446
Ti15 -0.00016 -0.00036 0.00035
Ti16 -0.00134 -0.00200 0.00034
Ti17 -0.00064 0.00017 0.00038
Ti18 -0.00076 -0.00050 0.00295
Ba1 -0.00240 -0.00028 0.00081
Ba2 -0.00001 0.00038 0.00065
Ba3 0.00038 0.00044 -0.00052
Ba4 -0.00009 0.00109 -0.00192
Ba5 0.00105 0.00331 -0.00050
Ba6 0.00058 -0.00094 -0.00015
Ba7 -0.00237 0.00045 0.00147
Ba8 -0.00003 0.00019 -0.00041
Ba9 0.00012 0.00000 0.00162
Ba10 -0.00017 -0.00343 -0.00118
Ba11 0.00019 -0.00321 -0.00182
Ba12 0.00028 -0.00102 -0.00151
Ba13 -0.00182 0.00034 0.00062
Ba14 -0.00024 0.00016 0.00053
Ba15 -0.00985 -0.00043 -0.01541
Ba16 -0.00020 0.00029 -0.00065
Ba17 0.00016 -0.00071 -0.00109
Ba18 0.00040 -0.00043 0.00206
Ba19 -0.00184 0.00005 0.00157
Ba20 0.00015 -0.00077 -0.00080
Ba21 -0.00073 0.00168 0.00021
Ba22 0.00120 0.00165 -0.00175
Ba23 -0.00032 -0.00039 0.00078
Ba24 0.00027 -0.00053 -0.00169

Si13 moved by 0.01493 0.00002 0.00140
Si1 0.00112 0.00188 -0.00084
Si2 -0.00021 0.00005 -0.00031
Si3 0.00087 0.00000 -0.00106
Si4 0.00031 -0.00263 0.00143
Si5 -0.00013 0.00032 -0.00016
Si6 0.00017 -0.00021 -0.00018
Si7 -0.00009 0.00082 0.00059
Si8 -0.00009 0.00010 -0.00017
Si9 -0.00040 -0.00026 -0.00004
Si10 0.00029 -0.00205 -0.00189
Si11 0.00058 0.00083 0.00086
Si12 -0.00038 0.00193 -0.00195
Si13 -0.03310 -0.00832 -0.00095
Si14 -0.00012 -0.00003 0.00016
Si15 0.00040 0.00007 0.00185
Si16 0.00206 0.00148 -0.00641
Si17 -0.00007 -0.00043 -0.00066
Si18 0.00010 0.00031 -0.00021
Ti1 0.00034 -0.00030 0.00044
Ti2 -0.00007 0.00034 0.00021
Ti3 -0.00043 0.00067 0.00122
Ti4 -0.00046 0.00014 -0.00141
Ti5 -0.00057 0.00004 0.00119
Ti6 0.00013 -0.00053 -0.00190
Ti7 0.00011 -0.00078 0.00078
Ti8 0.00188 0.00058 -0.00051
Ti9 0.00214 -0.00108 -0.00168
Ti10 -0.00007 -0.00007 -0.00112
Ti11 0.00055 -0.00081 -0.00085
Ti12 0.00009 -0.00090 0.00201
Ti13 0.01153 0.00279 0.00316
Ti14 -0.00169 0.00017 0.00011
Ti15 -0.00034 0.00028 0.00067
Ti16 -0.00126 0.00035 0.00003
Ti17 -0.00030 0.00009 0.00034
Ti18 -0.00080 0.00002 0.00312
Ba1 -0.00208 -0.00032 0.00073
Ba2 0.00009 0.00041 0.00078
Ba3 0.00029 0.00026 -0.00025
Ba4 0.00000 0.00105 -0.00206
Ba5 0.00118 0.00338 -0.00042
Ba6 0.00056 -0.00107 0.00002
Ba7 -0.00130 0.00046 0.00148
Ba8 0.00012 0.00012 -0.00058
Ba9 0.00006 0.00001 0.00139
Ba10 -0.00015 -0.00462 0.00056
Ba11 0.00025 -0.00226 0.00031
Ba12 -0.00026 -0.00052 -0.00069
Ba13 0.00348 0.00224 0.00406
Ba14 -0.00026 0.00008 0.00065
Ba15 0.00377 0.00326 -0.00011
Ba16 0.00004 0.00037 -0.00105
Ba17 0.00199 -0.00101 -0.00047
Ba18 0.00047 -0.00066 0.00191
Ba19 0.00322 -0.00448 0.00099
Ba20 0.00016 -0.00035 -0.00082
Ba21 -0.00075 0.00163 0.00016
Ba22 0.00147 0.00179 -0.00176
Ba23 0.00554 0.00612 0.00007
Ba24 -0.00001 -0.00075 -0.00077

Si13 moved by -0.01493 -0.00002 -0.00140
Si1 0.00134 0.00123 -0.00058
Si2 -0.00003 0.00008 -0.00004
Si3 0.00036 -0.00016 -0.00069
Si4 -0.00060 -0.00286 0.00128
Si5 0.00000 0.00017 -0.00025
Si6 0.00014 -0.00023 0.00017
Si7 -0.00010 0.00090 -0.00022
Si8 -0.00013 0.00000 -0.00015
Si9 -0.00016 -0.00134 -0.00039
Si10 0.00234 -0.00076 -0.00178
Si11 0.00022 0.00050 0.00055
Si12 0.00008 -0.00042 0.00084
Si13 0.03172 0.00884 0.00368
Si14 -0.00007 -0.00009 0.00025
Si15 -0.00037 -0.00016 -0.00050
Si16 -0.00239 -0.00194 0.00577
Si17 -0.00002 0.00004 -0.00062
Si18 0.00119 -0.00055 0.00092
Ti1 0.00046 -0.00022 0.00021
Ti2 -0.00012 0.00014 0.00052
Ti3 -0.00006 -0.00006 0.00113
Ti4 -0.00100 0.00079 -0.00120
Ti5 -0.00096 -0.00008 0.00050
Ti6 0.00052 0.00042 0.00165
Ti7 0.00049 -0.00054 0.00099
Ti8 0.00071 0.00026 -0.00033
Ti9 -0.00026 -0.00076 -0.00026
Ti10 -0.00029 -0.00003 0.00079
Ti11 -0.00072 -0.00071 0.00049
Ti12 -0.00014 0.00121 -0.00383
Ti13 -0.00794 -0.00090 -0.00280
Ti14 0.00064 0.00089 -0.00086
Ti15 0.00014 0.00002 0.00018
Ti16 -0.00055 0.00093 -0.00019
Ti17 -0.00064 -0.00069 0.00095
Ti18 -0.00069 -0.00001 0.00199
Ba1 -0.00254 -0.00026 0.00064
Ba2 -0.00004 0.00020 0.00058
Ba3 0.00027 0.00026 -0.00029
Ba4 -0.00009 0.00087 -0.00211
Ba5 0.00096 0.00347 -0.00070
Ba6 0.00066 -0.00082 -0.00022
Ba7 -0.00332 0.00060 0.00140
Ba8 0.00013 0.00036 -0.00064
Ba9 0.00018 -0.00003 0.00180
Ba10 -0.00044 -0.00214 -0.00251
Ba11 0.00027 0.00087 0.00023
Ba12 -0.00012 -0.00045 -0.00086
Ba13 -0.00746 -0.00181 -0.00328
Ba14 -0.00023 0.00030 0.00052
Ba15 -0.00358 -0.00377 -0.00066
Ba16 0.00028 0.00038 -0.00109
Ba17 -0.00137 -0.00103 -0.00195
Ba18 0.00020 -0.00013 0.00227
Ba19 -0.00317 0.00367 0.00046
Ba20 -0.00003 -0.00032 -0.00071
Ba21 -0.00059 0.00176 0.00014
Ba22 0.00079 0.00139 -0.00206
Ba23 -0.00422 -0.00654 0.00196
Ba24 0.00032 -0.00071 -0.00111

Si13 moved by 0.00016 0.01495 0.00126
Si1 0.00139 0.00227 -0.00095
Si2 -0.00031 0.00018 -0.00015
Si3 0.00090 -0.00038 -0.00090
Si4 -0.00070 -0.00107 0.00189
Si5 -0.00006 0.00023 -0.00017
Si6 0.00047 0.00011 -0.00045
Si7 -0.00079 0.00151 0.00103
Si8 -0.00020 0.00007 0.00006
Si9 -0.00064 -0.00010 0.00033
Si10 0.00113 -0.00150 -0.00370
Si11 0.00059 0.00118 0.00091
Si12 0.00007 -0.00171 -0.00156
Si13 -0.01024 -0.04866 0.00308
Si14 -0.00020 0.00023 0.00099
Si15 0.00116 -0.00045 0.00176
Si16 0.00529 0.02006 -0.01903
Si17 -0.00002 -0.00030 -0.00077
Si18 0.00065 0.00008 -0.00039
Ti1 0.00035 0.00027 0.00066
Ti2 0.00015 0.00049 0.00040
Ti3 -0.00013 0.00069 0.00154
Ti4 -0.00003 0.00085 -0.00189
Ti5 -0.00071 0.00055 0.00133
Ti6 -0.00015 0.00044 0.00121
Ti7 0.00000 -0.00109 0.00071
Ti8 0.00166 0.00007 -0.00069
Ti9 -0.00003 -0.00159 -0.00024
Ti10 -0.00044 -0.00023 -0.00017
Ti11 -0.00053 -0.00110 0.00114
Ti12 0.00030 -0.00088 -0.00329
Ti13 0.00330 0.00853 0.01017
Ti14 -0.00026 0.00094 0.00213
Ti15 0.00018 0.00010 0.00061
Ti16 -0.00145 0.00010 -0.00024
Ti17 -0.00015 -0.00056 0.00094
Ti18 -0.00092 0.00044 0.00322
Ba1 -0.00201 0.00055 0.00050
Ba2 -0.00014 0.00040 0.00078
Ba3 0.00032 0.00026 0.00013
Ba4 -0.00004 0.00110 -0.00189
Ba5 0.00175 0.00197 0.00027
Ba6 0.00069 -0.00110 -0.00011
Ba7 -0.00405 0.00430 0.00049
Ba8 0.00006 0.00027 -0.00062
Ba9 0.00017 0.00004 0.00145
Ba10 -0.00217 -0.00555 0.00098
Ba11 -0.00189 -0.00448 -0.00049
Ba12 -0.00006 -0.00067 -0.00080
Ba13 0.00008 0.00163 0.00185
Ba14 -0.00038 0.00014 0.00070
Ba15 0.00199 0.00099 -0.00148
Ba16 0.00019 0.00036 -0.00112
Ba17 -0.00012 0.00254 0.00033
Ba18 0.00043 -0.00042 0.00211
Ba19 -0.00427 0.00611 0.00010
Ba20 -0.00004 -0.00031 -0.00068
Ba21 -0.00080 0.00160 0.00029
Ba22 0.00141 0.00198 -0.00132
Ba23 0.00906 0.00915 0.00015
Ba24 0.00015 -0.00061 -0.00113

Si13 moved by -0.00016 -0.01495 -0.00126
Si1 0.00107 0.00083 -0.00047
Si2 0.00007 -0.00006 -0.00021
Si3 0.00032 0.00021 -0.00085
Si4 0.00038 -0.00443 0.00081
Si5 -0.00007 0.00026 -0.00024
Si6 -0.00014 -0.00054 0.00044
Si7 0.00060 0.00021 -0.00065
Si8 -0.00002 0.00002 -0.00038
Si9 0.00007 -0.00150 -0.00075
Si10 0.00150 -0.00131 0.00006
Si11 0.00022 0.00015 0.00050
Si12 -0.00042 0.00323 0.00047
Si13 0.00841 0.04953 -0.00242
Si14 0.00001 -0.00036 -0.00060
Si15 -0.00112 0.00033 -0.00045
Si16 -0.00589 -0.02140 0.01956
Si17 -0.00005 -0.00009 -0.00052
Si18 0.00062 -0.00030 0.00109
Ti1 0.00045 -0.00080 -0.00002
Ti2 -0.00034 -0.00001 0.00033
Ti3 -0.00036 -0.00008 0.00080
Ti4 -0.00146 0.00008 -0.00071
Ti5 -0.00084 -0.00059 0.00036
Ti6 0.00082 -0.00054 -0.00148
Ti7 0.00059 -0.00022 0.00107
Ti8 0.00094 0.00078 -0.00014
Ti9 0.00199 -0.00024 -0.00170
Ti10 0.00007 0.00012 -0.00010
Ti11 0.00033 -0.00040 -0.00148
Ti12 -0.00038 0.00114 0.00142
Ti13 0.00032 -0.00646 -0.00931
Ti14 -0.00079 0.00018 -0.00286
Ti15 -0.00041 0.00022 0.00025
Ti16 -0.00036 0.00118 0.00007
Ti17 -0.00079 -0.00003 0.00037
Ti18 -0.00055 -0.00041 0.00192
Ba1 -0.00260 -0.00113 0.00087
Ba2 0.00018 0.00021 0.00057
Ba3 0.00024 0.00024 -0.00066
Ba4 -0.00006 0.00082 -0.00228
Ba5 0.00041 0.00486 -0.00137
Ba6 0.00052 -0.00079 -0.00008
Ba7 -0.00079 -0.00302 0.00243
Ba8 0.00018 0.00021 -0.00060
Ba9 0.00007 -0.00008 0.00173
Ba10 0.00157 -0.00120 -0.00293
Ba11 0.00243 0.00307 0.00106
Ba12 -0.00031 -0.00030 -0.00075
Ba13 -0.00389 -0.00113 -0.00085
Ba14 -0.00010 0.00024 0.00047
Ba15 -0.00134 -0.00137 0.00060
Ba16 0.00014 0.00038 -0.00102
Ba17 0.00074 -0.00458 -0.00273
Ba18 0.00024 -0.00037 0.00206
Ba19 0.00439 -0.00702 0.00141
Ba20 0.00016 -0.00036 -0.00085
Ba21 -0.00055 0.00179 0.00001
Ba22 0.00085 0.00118 -0.00251
Ba23 -0.00747 -0.00952 0.00198
Ba24 0.00016 -0.00084 -0.00076

Si13 moved by 0.00261 0.00430 0.01413
Si1 0.00134 0.00117 -0.00075
Si2 -0.00020 0.00025 -0.00023
Si3 0.00073 -0.00012 -0.00074
Si4 -0.00010 -0.00186 0.00153
Si5 0.00000 0.00005 -0.00017
Si6 0.00036 -0.00018 0.00018
Si7 -0.00014 0.00076 0.00011
Si8 0.00000 -0.00012 -0.00018
Si9 -0.00139 0.00184 0.00085
Si10 0.00125 -0.00224 -0.00001
Si11 0.00037 0.00086 0.00049
Si12 -0.00120 -0.00133 0.00315
Si13 -0.00311 -0.00595 -0.08320
Si14 0.00027 -0.00034 -0.00035
Si15 0.00201 0.00004 0.00266
Si16 -0.00955 -0.01755 0.02107
Si17 0.00008 -0.00030 -0.00080
Si18 0.00081 -0.00028 0.00014
Ti1 0.00027 0.00049 0.00032
Ti2 -0.00003 0.00035 0.00037
Ti3 -0.00018 0.00058 0.00100
Ti4 -0.00033 0.00036 -0.00173
Ti5 -0.00092 -0.00049 0.00115
Ti6 -0.00068 0.00055 0.00119
Ti7 0.00019 -0.00091 0.00077
Ti8 0.00194 -0.00005 -0.00060
Ti9 0.00176 0.00123 -0.00173
Ti10 0.00051 0.00052 -0.00061
Ti11 0.00008 -0.00070 -0.00028
Ti12 0.00055 -0.00071 0.00386
Ti13 0.00478 0.00915 0.03504
Ti14 -0.00063 0.00222 0.00381
Ti15 0.00032 0.00015 0.00010
Ti16 -0.00154 0.00034 -0.00048
Ti17 -0.00094 0.00028 0.00047
Ti18 -0.00028 0.00030 0.00385
Ba1 -0.00259 -0.00002 0.00069
Ba2 0.00021 0.00025 0.00096
Ba3 0.00025 0.00040 -0.00006
Ba4 0.00000 0.00100 -0.00206
Ba5 0.00064 0.00377 -0.00105
Ba6 0.00062 -0.00102 0.00003
Ba7 -0.00346 0.00260 0.00227
Ba8 0.00009 0.00025 -0.00080
Ba9 -0.00025 -0.00031 0.00139
Ba10 0.00068 -0.00206 -0.00161
Ba11 -0.00124 -0.00314 0.00129
Ba12 -0.00027 -0.00049 -0.00080
Ba13 0.00281 0.00072 0.00561
Ba14 -0.00035 0.00017 0.00076
Ba15 -0.00051 0.00112 0.00042
Ba16 0.00019 0.00027 -0.00103
Ba17 0.00083 0.00113 0.00215
Ba18 0.00020 -0.00009 0.00208
Ba19 0.00057 -0.00042 0.00139
Ba20 0.00005 -0.00027 -0.00075
Ba21 -0.00061 0.00167 0.00026
Ba22 0.00115 0.00236 -0.00180
Ba23 0.00438 0.00446 0.00119
Ba24 0.00018 -0.00074 -0.00082

Si13 moved by -0.00261 -0.00430 -0.01413
Si1 0.00112 0.00194 -0.00066
Si2 -0.00004 -0.00012 -0.00012
Si3 0.00049 -0.00005 -0.00102
Si4 -0.00019 -0.00362 0.00117
Si5 -0.00013 0.00044 -0.00025
Si6 -0.00005 -0.00024 -0.00019
Si7 -0.00007 0.00096 0.00027
Si8 -0.00023 0.00021 -0.00014
Si9 0.00079 -0.00337 -0.00124
Si10 0.00137 -0.00056 -0.00366
Si11 0.00044 0.00048 0.00093
Si12 0.00083 0.00278 -0.00419
Si13 0.00196 0.00638 0.08288
Si14 -0.00047 0.00021 0.00076
Si15 -0.00191 -0.00013 -0.00130
Si16 0.00881 0.01608 -0.02096
Si17 -0.00016 -0.00009 -0.00048
Si18 0.00047 0.00006 0.00054
Ti1 0.00053 -0.00100 0.00033
Ti2 -0.00016 0.00012 0.00035
Ti3 -0.00030 0.00003 0.00135
Ti4 -0.00114 0.00057 -0.00088
Ti5 -0.00061 0.00047 0.00053
Ti6 0.00134 -0.00065 -0.00145
Ti7 0.00040 -0.00041 0.00100
Ti8 0.00066 0.00089 -0.00025
Ti9 0.00018 -0.00302 -0.00021
Ti10 -0.00086 -0.00063 0.00029
Ti11 -0.00025 -0.00081 -0.00006
Ti12 -0.00059 0.00096 -0.00565
Ti13 -0.00115 -0.00625 -0.03195
Ti14 -0.00043 -0.00113 -0.00457
Ti15 -0.00053 0.00015 0.00075
Ti16 -0.00026 0.00093 0.00032
Ti17 0.00000 -0.00086 0.00083
Ti18 -0.00118 -0.00025 0.00130
Ba1 -0.00202 -0.00057 0.00068
Ba2 -0.00017 0.00036 0.00039
Ba3 0.00031 0.00010 -0.00048
Ba4 -0.00010 0.00091 -0.00210
Ba5 0.00151 0.00306 -0.00005
Ba6 0.00060 -0.00087 -0.00024
Ba7 -0.00120 -0.00155 0.00060
Ba8 0.00016 0.00023 -0.00042
Ba9 0.00050 0.00029 0.00180
Ba10 -0.00126 -0.00474 -0.00034
Ba11 0.00177 0.00171 -0.00076
Ba12 -0.00011 -0.00048 -0.00076
Ba13 -0.00695 -0.00025 -0.00498
Ba14 -0.00013 0.00022 0.00041
Ba15 0.00123 -0.00150 -0.00128
Ba16 0.00013 0.00048 -0.00111
Ba17 -0.00012 -0.00327 -0.00481
Ba18 0.00047 -0.00071 0.00209
Ba19 -0.00068 -0.00020 0.00001
Ba20 0.00008 -0.00040 -0.00080
Ba21 -0.00074 0.00172 0.00003
Ba22 0.00111 0.00080 -0.00202
Ba23 -0.00321 -0.00510 0.00079
Ba24 0.00014 -0.00072 -0.00107

Si14 moved by 0.01493 0.00002 0.00140
Si1 0.00137 0.00161 -0.00070
Si2 -0.00004 0.00129 0.00077
Si3 0.00052 0.00010 -0.00054
Si4 -0.00026 -0.00285 0.00152
Si5 0.00036 0.00026 -0.00043
Si6 0.00013 -0.00028 -0.00015
Si7 0.00008 0.00049 0.00021
Si8 -0.00006 -0.00079 -0.00020
Si9 0.00046 -0.00034 -0.00224
Si10 0.00127 -0.00136 -0.00173
Si11 0.00647 0.00239 0.00057
Si12 0.00395 0.00333 0.00061
Si13 -0.00084 0.00029 0.00155
Si14 -0.15392 -0.00865 -0.01528
Si15 0.00108 -0.00141 0.00268
Si16 0.00065 -0.00005 -0.00081
Si17 0.00372 -0.00110 -0.00024
Si18 0.00103 0.00076 0.00072
Ti1 0.00044 0.00062 0.00051
Ti2 0.00110 -0.00128 -0.00011
Ti3 -0.00146 0.00109 0.00016
Ti4 -0.00021 0.00095 -0.00076
Ti5 -0.00077 -0.00032 0.00115
Ti6 0.00256 -0.00485 0.00765
Ti7 0.00011 -0.00246 0.00072
Ti8 0.00540 0.00960 0.00105
Ti9 0.00138 0.00074 -0.00039
Ti10 0.01473 0.01499 0.01560
Ti11 0.00736 -0.01137 0.00147
Ti12 0.00440 -0.00210 -0.00466
Ti13 0.00269 0.00035 -0.00222
Ti14 0.04581 0.01049 -0.01645
Ti15 0.00002 -0.00041 0.00064
Ti16 0.04374 -0.01454 0.00480
Ti17 -0.00031 -0.00116 0.00001
Ti18 0.00068 0.00002 0.00395
Ba1 -0.00230 -0.00027 0.00068
Ba2 -0.00010 0.00037 0.00063
Ba3 0.00022 0.00032 -0.00048
Ba4 0.00013 0.00111 -0.00209
Ba5 0.00108 0.00345 -0.00052
Ba6 0.00067 -0.00104 -0.00007
Ba7 -0.00252 0.00041 0.00126
Ba8 0.00024 0.00028 -0.00056
Ba9 0.00023 -0.00004 0.00152
Ba10 -0.00023 -0.00336 -0.00096
Ba11 0.00019 -0.00059 0.00042
Ba12 0.00019 0.00021 -0.00022
Ba13 -0.00215 0.00019 0.00045
Ba14 -0.00038 0.00035 0.00066
Ba15 0.00057 0.00022 -0.00029
Ba16 0.00489 0.00404 -0.00590
Ba17 0.00030 -0.00111 -0.00121
Ba18 0.00033 -0.00043 0.00219
Ba19 -0.00018 -0.00042 0.00054
Ba20 0.00463 0.00092 0.00557
Ba21 -0.00075 0.00153 -0.00004
Ba22 0.00104 0.00159 -0.00196
Ba23 0.00025 -0.00044 0.00136
Ba24 -0.00002 -0.00133 -0.00044

Si14 moved by -0.01493 -0.00002 -0.00140
Si1 0.00109 0.00150 -0.00072
Si2 -0.00018 -0.00118 -0.00110
Si3 0.00070 -0.00027 -0.00120
Si4 -0.00003 -0.00264 0.00118
Si5 -0.00049 0.00023 0.00001
Si6 0.00019 -0.00017 0.00014
Si7 -0.00028 0.00122 0.00018
Si8 -0.00018 0.00092 -0.00010
Si9 -0.00105 -0.00124 0.00180
Si10 0.00135 -0.00145 -0.00190
Si11 -0.00567 -0.00106 0.00086
Si12 -0.00428 -0.00185 -0.00182
Si13 -0.00071 0.00041 0.00083
Si14 0.15442 0.00799 0.01775
Si15 -0.00106 0.00133 -0.00139
Si16 -0.00112 -0.00062 0.00038
Si17 -0.00381 0.00076 -0.00100
Si18 0.00027 -0.00097 -0.00003
Ti1 0.00037 -0.00115 0.00013
Ti2 -0.00129 0.00180 0.00086
Ti3 0.00101 -0.00051 0.00217
Ti4 -0.00124 -0.00001 -0.00185
Ti5 -0.00078 0.00030 0.00051
Ti6 -0.00182 0.00470 -0.00782
Ti7 0.00050 0.00112 0.00105
Ti8 -0.00308 -0.00906 -0.00186
Ti9 0.00056 -0.00251 -0.00155
Ti10 -0.01559 -0.01591 -0.01671
Ti11 -0.00745 0.00946 -0.00191
Ti12 -0.00437 0.00237 0.00284
Ti13 0.00095 0.00156 0.00265
Ti14 -0.04445 -0.00869 0.01455
Ti15 -0.00024 0.00071 0.00021
Ti16 -0.04831 0.01710 -0.00545
Ti17 -0.00071 0.00058 0.00133
Ti18 -0.00216 0.00005 0.00114
Ba1 -0.00232 -0.00032 0.00069
Ba2 0.00014 0.00025 0.00072
Ba3 0.00034 0.00021 -0.00005
Ba4 -0.00023 0.00080 -0.00209
Ba5 0.00106 0.00338 -0.00058
Ba6 0.00055 -0.00086 -0.00013
Ba7 -0.00213 0.00060 0.00163
Ba8 0.00001 0.00020 -0.00066
Ba9 0.00001 0.00001 0.00166
Ba10 -0.00034 -0.00340 -0.00101
Ba11 0.00032 -0.00079 0.00012
Ba12 -0.00057 -0.00118 -0.00132
Ba13 -0.00171 0.00026 0.00050
Ba14 -0.00011 0.00004 0.00050
Ba15 0.00006 -0.00066 -0.00063
Ba16 -0.00456 -0.00337 0.00385
Ba17 0.00028 -0.00092 -0.00116
Ba18 0.00034 -0.00037 0.00197
Ba19 0.00015 -0.00023 0.00090
Ba20 -0.00429 -0.00155 -0.00677
Ba21 -0.00060 0.00185 0.00033
Ba22 0.00123 0.00158 -0.00186
Ba23 0.00090 -0.00025 0.00064
Ba24 0.00034 -0.00013 -0.00143

Si14 moved by 0.00016 0.01495 0.00126
Si1 0.00127 0.00152 -0.00078
Si2 -0.00123 0.00219 0.00053
Si3 0.00047 -0.00001 -0.00086
Si4 -0.00017 -0.00266 0.00117
Si5 -0.00009 -0.00001 0.00004
Si6 0.00025 -0.00011 -0.00007
Si7 0.00014 0.00068 0.00020
Si8 0.00145 0.00362 0.00167
Si9 -0.00009 0.00006 -0.00286
Si10 0.00135 -0.00142 -0.00182
Si11 -0.00032 0.00134 0.00179
Si12 0.00152 0.00454 -0.00006
Si13 -0.00070 0.00074 0.00072
Si14 -0.01130 -0.15137 -0.00327
Si15 0.00108 0.00033 0.00014
Si16 -0.00111 0.00067 0.00139
Si17 0.00379 0.00217 -0.00018
Si18 0.00021 0.00064 0.00092
Ti1 0.00151 0.00135 0.00098
Ti2 -0.00057 0.00301 0.00050
Ti3 -0.00138 0.00210 -0.00064
Ti4 -0.00066 0.00016 -0.00124
Ti5 0.00000 0.00116 0.00091
Ti6 -0.00158 0.00813 -0.01488
Ti7 0.00044 0.00016 0.00050
Ti8 0.01732 0.06120 0.00114
Ti9 0.00075 0.00132 0.00289
Ti10 0.01751 0.02138 0.02273
Ti11 -0.01116 0.01984 -0.00147
Ti12 0.00163 -0.00008 0.00005
Ti13 0.00265 0.00118 -0.00143
Ti14 0.00158 0.00186 -0.00211
Ti15 -0.00051 0.00023 0.00037
Ti16 -0.02412 0.00750 -0.00257
Ti17 -0.00186 0.00123 0.00034
Ti18 -0.00163 0.00014 0.00252
Ba1 -0.00237 -0.00032 0.00067
Ba2 0.00007 0.00019 0.00061
Ba3 0.00024 0.00030 -0.00045
Ba4 0.00004 0.00088 -0.00171
Ba5 0.00110 0.00348 -0.00064
Ba6 0.00063 -0.00100 -0.00011
Ba7 -0.00228 0.00059 0.00122
Ba8 -0.00010 0.00012 -0.00041
Ba9 0.00006 0.00011 0.00174
Ba10 -0.00030 -0.00346 -0.00109
Ba11 -0.00001 -0.00082 0.00037
Ba12 0.00007 -0.00058 -0.00162
Ba13 -0.00191 0.00012 0.00057
Ba14 -0.00020 0.00003 0.00070
Ba15 0.00014 -0.00054 -0.00108
Ba16 0.00451 0.00470 -0.00688
Ba17 0.00018 -0.00092 -0.00122
Ba18 0.00032 -0.00034 0.00201
Ba19 0.00012 -0.00030 0.00098
Ba20 0.00193 0.00068 0.00130
Ba21 -0.00077 0.00175 0.00014
Ba22 0.00120 0.00161 -0.00190
Ba23 0.00054 -0.00016 0.00104
Ba24 0.00034 -0.00094 -0.00153

Si14 moved by -0.00016 -0.01495 -0.00126
Si1 0.00119 0.00158 -0.00064
Si2 0.00096 -0.00202 -0.00085
Si3 0.00074 -0.00017 -0.00090
Si4 -0.00012 -0.00283 0.00153
Si5 -0.00004 0.00050 -0.00044
Si6 0.00006 -0.00033 0.00007
Si7 -0.00033 0.00104 0.00019
Si8 -0.00171 -0.00359 -0.00198
Si9 -0.00051 -0.00163 0.00242
Si10 0.00127 -0.00139 -0.00181
Si11 0.00112 -0.00003 -0.00036
Si12 -0.00176 -0.00311 -0.00124
Si13 -0.00084 -0.00005 0.00166
Si14 0.01031 0.14984 0.00496
Si15 -0.00106 -0.00044 0.00122
Si16 0.00065 -0.00135 -0.00183
Si17 -0.00380 -0.00257 -0.00110
Si18 0.00106 -0.00087 -0.00022
Ti1 -0.00070 -0.00185 -0.00032
Ti2 0.00040 -0.00250 0.00022
Ti3 0.00088 -0.00144 0.00293
Ti4 -0.00080 0.00077 -0.00135
Ti5 -0.00154 -0.00119 0.00077
Ti6 0.00217 -0.00824 0.01433
Ti7 0.00012 -0.00149 0.00126
Ti8 -0.01368 -0.05659 -0.00193
Ti9 0.00116 -0.00320 -0.00494
Ti10 -0.01861 -0.02196 -0.02383
Ti11 0.01210 -0.02285 0.00095
Ti12 -0.00169 0.00038 -0.00183
Ti13 0.00098 0.00072 0.00189
Ti14 -0.00277 -0.00089 0.00138
Ti15 0.00030 0.00007 0.00048
Ti16 0.02209 -0.00631 0.00233
Ti17 0.00095 -0.00184 0.00095
Ti18 0.00016 -0.00014 0.00264
Ba1 -0.00225 -0.00028 0.00071
Ba2 -0.00003 0.00043 0.00075
Ba3 0.00032 0.00022 -0.00009
Ba4 -0.00014 0.00103 -0.00245
Ba5 0.00105 0.00336 -0.00046
Ba6 0.00059 -0.00088 -0.00009
Ba7 -0.00236 0.00042 0.00166
Ba8 0.00035 0.00037 -0.00081
Ba9 0.00018 -0.00014 0.00144
Ba10 -0.00027 -0.00330 -0.00087
Ba11 0.00053 -0.00055 0.00018
Ba12 -0.00045 -0.00039 0.00008
Ba13 -0.00194 0.00034 0.00038
Ba14 -0.00028 0.00035 0.00047
Ba15 0.00050 0.00013 0.00018
Ba16 -0.00433 -0.00403 0.00492
Ba17 0.00041 -0.00111 -0.00115
Ba18 0.00036 -0.00046 0.00215
Ba19 -0.00015 -0.00036 0.00045
Ba20 -0.00186 -0.00139 -0.00291
Ba21 -0.00058 0.00164 0.00015
Ba22 0.00106 0.00158 -0.00192
Ba23 0.00062 -0.00053 0.00096
Ba24 -0.00003 -0.00049 -0.00035

Si14 moved by 0.00261 0.00430 0.01413
Si1 0.00126 0.00160 -0.00073
Si2 -0.00015 0.00099 0.00045
Si3 0.00029 0.00010 -0.00071
Si4 -0.00011 -0.00273 0.00129
Si5 -0.00024 0.00039 -0.00023
Si6 0.00007 -0.00006 0.00005
Si7 -0.00017 0.00065 0.00010
Si8 0.00068 -0.00015 -0.00079
Si9 -0.00247 -0.00127 0.00038
Si10 0.00140 -0.00139 -0.00199
Si11 0.00154 0.00107 -0.00008
Si12 0.00114 0.00058 0.00382
Si13 -0.00074 0.00123 0.00035
Si14 -0.03623 -0.04109 -0.08686
Si15 0.00084 0.00000 0.00411
Si16 -0.00174 0.00092 0.00334
Si17 0.00316 0.00089 -0.00044
Si18 0.00110 0.00072 0.00119
Ti1 0.00100 0.00073 0.00009
Ti2 0.00038 0.00043 0.00017
Ti3 -0.00099 0.00003 -0.00016
Ti4 -0.00035 0.00056 -0.00129
Ti5 -0.00069 0.00100 0.00112
Ti6 0.00497 -0.01329 0.02678
Ti7 -0.00002 -0.00036 0.00150
Ti8 0.00999 0.02537 0.00065
Ti9 0.00012 -0.00037 0.00129
Ti10 0.01892 0.02318 0.02357
Ti11 -0.00367 0.00736 0.00249
Ti12 0.00292 -0.00013 0.00013
Ti13 0.00091 0.00235 0.00055
Ti14 -0.00525 -0.00055 0.00094
Ti15 -0.00026 0.00025 0.00048
Ti16 0.00312 -0.00263 -0.00049
Ti17 -0.00062 0.00104 0.00014
Ti18 -0.00067 -0.00138 0.00319
Ba1 -0.00235 -0.00026 0.00065
Ba2 0.00004 0.00009 0.00060
Ba3 0.00030 0.00060 -0.00050
Ba4 0.00012 0.00152 -0.00172
Ba5 0.00109 0.00337 -0.00043
Ba6 0.00058 -0.00097 0.00002
Ba7 -0.00217 0.00032 0.00118
Ba8 0.00028 0.00009 -0.00041
Ba9 0.00011 0.00000 0.00180
Ba10 -0.00041 -0.00341 -0.00098
Ba11 -0.00007 -0.00102 0.00023
Ba12 0.00143 -0.00227 -0.00291
Ba13 -0.00190 0.00030 0.00058
Ba14 -0.00060 0.00012 0.00106
Ba15 0.00020 -0.00020 -0.00096
Ba16 -0.00500 -0.00635 0.00606
Ba17 0.00025 -0.00076 -0.00100
Ba18 0.00033 -0.00025 0.00225
Ba19 -0.00029 -0.00012 0.00090
Ba20 0.00770 0.00067 0.01061
Ba21 -0.00065 0.00153 0.00038
Ba22 0.00121 0.00162 -0.00181
Ba23 0.00039 -0.00034 0.00097
Ba24 -0.00005 -0.00035 -0.00101

Si14 moved by -0.00261 -0.00430 -0.01413
Si1 0.00120 0.00151 -0.00069
Si2 -0.00008 -0.00086 -0.00078
Si3 0.00092 -0.00026 -0.00104
Si4 -0.00018 -0.00277 0.00141
Si5 0.00011 0.00011 -0.00017
Si6 0.00024 -0.00038 -0.00006
Si7 -0.00002 0.00109 0.00026
Si8 -0.00088 0.00024 0.00049
Si9 0.00190 -0.00030 -0.00075
Si10 0.00122 -0.00143 -0.00165
Si11 -0.00072 0.00029 0.00150
Si12 -0.00113 0.00058 -0.00580
Si13 -0.00081 -0.00055 0.00204
Si14 0.03710 0.04153 0.08940
Si15 -0.00083 -0.00012 -0.00271
Si16 0.00128 -0.00159 -0.00382
Si17 -0.00323 -0.00129 -0.00082
Si18 0.00018 -0.00097 -0.00051
Ti1 -0.00018 -0.00124 0.00054
Ti2 -0.00056 0.00005 0.00057
Ti3 0.00053 0.00060 0.00250
Ti4 -0.00112 0.00036 -0.00130
Ti5 -0.00085 -0.00102 0.00057
Ti6 -0.00449 0.01381 -0.02782
Ti7 0.00064 -0.00095 0.00027
Ti8 -0.00747 -0.02434 -0.00171
Ti9 0.00179 -0.00147 -0.00331
Ti10 -0.02040 -0.02446 -0.02489
Ti11 0.00329 -0.00876 -0.00279
Ti12 -0.00293 0.00046 -0.00191
Ti13 0.00275 -0.00048 -0.00011
Ti14 0.00399 0.00164 -0.00171
Ti15 0.00004 0.00005 0.00038
Ti16 -0.00505 0.00400 0.00030
Ti17 -0.00037 -0.00169 0.00117
Ti18 -0.00080 0.00138 0.00192
Ba1 -0.00227 -0.00033 0.00073
Ba2 0.00000 0.00052 0.00076
Ba3 0.00027 -0.00008 -0.00003
Ba4 -0.00021 0.00039 -0.00245
Ba5 0.00105 0.00346 -0.00068
Ba6 0.00065 -0.00092 -0.00022
Ba7 -0.00248 0.00069 0.00172
Ba8 -0.00003 0.00038 -0.00080
Ba9 0.00013 -0.00003 0.00138
Ba10 -0.00016 -0.00334 -0.00099
Ba11 0.00060 -0.00035 0.00032
Ba12 -0.00181 0.00131 0.00139
Ba13 -0.00195 0.00016 0.00038
Ba14 0.00010 0.00026 0.00011
Ba15 0.00044 -0.00024 0.00003
Ba16 0.00522 0.00699 -0.00816
Ba17 0.00034 -0.00126 -0.00138
Ba18 0.00034 -0.00054 0.00193
Ba19 0.00026 -0.00054 0.00053
Ba20 -0.00709 -0.00127 -0.01160
Ba21 -0.00070 0.00185 -0.00008
Ba22 0.00105 0.00155 -0.00201
Ba23 0.00076 -0.00034 0.00103
Ba24 0.00038 -0.00112 -0.00088

Si15 moved by 0.01493 0.00002 0.00140
Si1 0.00117 0.00153 -0.00084
Si2 0.00004 -0.00009 -0.00004
Si3 0.00072 -0.00089 -0.00071
Si4 -0.00019 -0.00234 0.00145
Si5 -0.00005 0.00032 -0.00028
Si6 0.00030 -0.00017 0.00003
Si7 0.00028 0.00180 0.00000
Si8 -0.00010 -0.00104 0.00012
Si9 0.00462 -0.00233 -0.00004
Si10 0.00125 -0.00149 -0.00187
Si11 0.00312 0.00091 0.00253
Si12 0.00612 0.00108 -0.00018
Si13 -0.00046 0.00142 0.00305
Si14 0.00110 0.00089 0.00092
Si15 -0.15651 -0.00258 -0.02634
Si16 0.00024 -0.00010 0.00039
Si17 0.00073 -0.00049 -0.00129
Si18 0.00154 -0.00060 0.00022
Ti1 0.00074 -0.00060 0.00078
Ti2 -0.00065 0.00026 -0.00083
Ti3 -0.00060 0.00123 0.00149
Ti4 -0.00064 0.00079 -0.00210
Ti5 -0.00070 0.00086 0.00135
Ti6 0.03608 0.01067 0.00938
Ti7 -0.00011 -0.00033 0.00088
Ti8 0.00394 0.00163 0.00012
Ti9 0.00147 -0.00072 -0.00096
Ti10 0.01074 -0.01268 0.01079
Ti11 0.00220 0.00024 -0.00212
Ti12 0.01209 0.02423 -0.00100
Ti13 0.04051 -0.00405 0.02308
Ti14 0.02366 -0.00229 -0.01850
Ti15 -0.00030 0.00094 0.00039
Ti16 0.00116 0.00118 0.01094
Ti17 -0.00124 -0.00050 -0.00072
Ti18 0.00091 -0.00813 0.00226
Ba1 -0.00227 -0.00032 0.00082
Ba2 -0.00006 0.00033 0.00071
Ba3 0.00070 0.00064 -0.00060
Ba4 0.00024 0.00049 -0.00241
Ba5 0.00099 0.00343 -0.00030
Ba6 0.00068 -0.00097 -0.00001
Ba7 -0.00285 0.00109 0.00108
Ba8 0.00020 0.00020 -0.00080
Ba9 0.00019 -0.00002 0.00154
Ba10 -0.00021 -0.00339 -0.00141
Ba11 0.00039 -0.00103 0.00007
Ba12 -0.00016 -0.00039 -0.00030
Ba13 -0.00200 0.00049 0.00052
Ba14 -0.00026 0.00026 0.00064
Ba15 0.01012 -0.00929 -0.01231
Ba16 0.00010 0.00007 -0.00060
Ba17 0.00027 -0.00106 -0.00121
Ba18 0.00037 -0.00037 0.00213
Ba19 -0.00095 -0.00014 0.00098
Ba20 -0.00012 -0.00037 -0.00069
Ba21 -0.00065 0.00172 0.00009
Ba22 0.00123 0.00156 -0.00174
Ba23 0.00067 -0.00107 0.00242
Ba24 0.00018 -0.00045 -0.00101

Si15 moved by -0.01493 -0.00002 -0.00140
Si1 0.00130 0.00157 -0.00058
Si2 -0.00028 0.00020 -0.00032
Si3 0.00047 0.00070 -0.00104
Si4 -0.00010 -0.00315 0.00125
Si5 -0.00008 0.00017 -0.00014
Si6 0.00000 -0.00027 -0.00004
Si7 -0.00047 -0.00009 0.00038
Si8 -0.00014 0.00114 -0.00044
Si9 -0.00523 0.00079 -0.00039
Si10 0.00137 -0.00132 -0.00176
Si11 -0.00233 0.00040 -0.00117
Si12 -0.00643 0.00039 -0.00090
Si13 -0.00109 -0.00075 -0.00070
Si14 -0.00127 -0.00100 -0.00050
Si15 0.15768 0.00266 0.02746
Si16 -0.00070 -0.00058 -0.00084
Si17 -0.00080 0.00011 -0.00002
Si18 -0.00021 0.00038 0.00046
Ti1 0.00007 0.00007 -0.00014
Ti2 0.00046 0.00020 0.00155
Ti3 0.00011 -0.00056 0.00086
Ti4 -0.00083 0.00013 -0.00049
Ti5 -0.00083 -0.00087 0.00035
Ti6 -0.03311 -0.00962 -0.00890
Ti7 0.00070 -0.00098 0.00088
Ti8 -0.00133 -0.00076 -0.00092
Ti9 0.00046 -0.00110 -0.00101
Ti10 -0.01094 0.01198 -0.01062
Ti11 -0.00239 -0.00180 0.00176
Ti12 -0.01222 -0.02445 -0.00069
Ti13 -0.03919 0.00620 -0.02435
Ti14 -0.02606 0.00347 0.01884
Ti15 0.00008 -0.00059 0.00045
Ti16 -0.00306 0.00001 -0.01128
Ti17 0.00027 -0.00006 0.00201
Ti18 -0.00219 0.00778 0.00280
Ba1 -0.00236 -0.00027 0.00055
Ba2 0.00011 0.00028 0.00063
Ba3 -0.00014 -0.00013 0.00008
Ba4 -0.00034 0.00142 -0.00176
Ba5 0.00116 0.00340 -0.00081
Ba6 0.00054 -0.00092 -0.00019
Ba7 -0.00181 -0.00008 0.00183
Ba8 0.00005 0.00028 -0.00042
Ba9 0.00005 -0.00001 0.00165
Ba10 -0.00036 -0.00337 -0.00057
Ba11 0.00013 -0.00035 0.00048
Ba12 -0.00020 -0.00058 -0.00125
Ba13 -0.00185 -0.00003 0.00043
Ba14 -0.00023 0.00012 0.00053
Ba15 -0.00942 0.00874 0.01118
Ba16 0.00023 0.00067 -0.00153
Ba17 0.00033 -0.00097 -0.00116
Ba18 0.00030 -0.00043 0.00204
Ba19 0.00092 -0.00052 0.00043
Ba20 0.00024 -0.00031 -0.00082
Ba21 -0.00070 0.00167 0.00020
Ba22 0.00104 0.00162 -0.00207
Ba23 0.00048 0.00039 -0.00040
Ba24 0.00014 -0.00101 -0.00089

Si15 moved by 0.00016 0.01495 0.00126
Si1 0.00128 0.00158 -0.00066
Si2 -0.00038 0.00024 -0.00010
Si3 0.00195 0.00133 -0.00149
Si4 -0.00022 -0.00240 0.00136
Si5 -0.00014 0.00034 -0.00017
Si6 0.00015 -0.00021 -0.00014
Si7 0.00047 0.00325 -0.00029
Si8 0.00020 0.00113 -0.00052
Si9 -0.00191 0.00195 -0.00088
Si10 0.00146 -0.00132 -0.00190
Si11 0.00079 0.00406 0.00191
Si12 0.00026 0.00076 -0.00008
Si13 -0.00060 0.00003 0.00154
Si14 -0.00133 0.00026 0.00071
Si15 -0.00349 -0.17678 -0.02570
Si16 0.00165 -0.00012 0.00029
Si17 0.00020 0.00103 0.00220
Si18 -0.00073 0.00437 -0.00060
Ti1 -0.00092 0.00077 0.00056
Ti2 0.00109 0.00120 0.00310
Ti3 -0.00072 0.00044 0.00117
Ti4 -0.00031 0.00117 -0.00193
Ti5 -0.00157 0.00109 0.00070
Ti6 0.01975 0.01004 0.00494
Ti7 0.00067 -0.00059 0.00118
Ti8 0.00099 0.00028 0.00103
Ti9 0.00145 -0.00056 0.00004
Ti10 -0.00933 0.01712 -0.01257
Ti11 0.00006 -0.00041 -0.00228
Ti12 0.02040 0.03893 -0.00156
Ti13 -0.00143 0.00592 0.00038
Ti14 -0.00022 -0.00120 -0.00036
Ti15 -0.00046 -0.00033 0.00056
Ti16 -0.00093 0.00024 0.00808
Ti17 -0.00033 0.00184 -0.00098
Ti18 -0.01816 0.07704 0.01221
Ba1 -0.00227 -0.00032 0.00064
Ba2 0.00007 0.00039 0.00071
Ba3 0.00045 0.00002 -0.00053
Ba4 -0.00021 0.00091 -0.00168
Ba5 0.00122 0.00350 -0.00054
Ba6 0.00057 -0.00098 -0.00013
Ba7 -0.00187 0.00083 0.00174
Ba8 0.00012 0.00022 -0.00063
Ba9 0.00012 0.00003 0.00168
Ba10 -0.00019 -0.00363 -0.00095
Ba11 0.00007 -0.00094 0.00029
Ba12 -0.00023 -0.00033 -0.00031
Ba13 -0.00179 0.00017 0.00009
Ba14 -0.00027 0.00007 0.00061
Ba15 -0.00733 0.00547 0.00960
Ba16 0.00023 0.00054 -0.00083
Ba17 0.00024 -0.00085 -0.00103
Ba18 0.00036 -0.00041 0.00214
Ba19 -0.00017 -0.00054 0.00096
Ba20 0.00011 -0.00014 -0.00058
Ba21 -0.00069 0.00175 0.00010
Ba22 0.00113 0.00167 -0.00175
Ba23 0.00027 0.00094 0.00148
Ba24 0.00038 -0.00087 -0.00082

Si15 moved by -0.00016 -0.01495 -0.00126
Si1 0.00118 0.00152 -0.00076
Si2 0.00014 -0.00011 -0.00024
Si3 -0.00071 -0.00148 -0.00028
Si4 -0.00008 -0.00309 0.00134
Si5 0.00002 0.00014 -0.00025
Si6 0.00016 -0.00023 0.00015
Si7 -0.00065 -0.00149 0.00063
Si8 -0.00043 -0.00102 0.00019
Si9 0.00128 -0.00352 0.00047
Si10 0.00116 -0.00150 -0.00174
Si11 0.00005 -0.00269 -0.00054
Si12 -0.00054 0.00078 -0.00106
Si13 -0.00096 0.00067 0.00084
Si14 0.00115 -0.00038 -0.00031
Si15 0.00442 0.17535 0.02523
Si16 -0.00215 -0.00056 -0.00076
Si17 -0.00030 -0.00141 -0.00343
Si18 0.00204 -0.00466 0.00129
Ti1 0.00172 -0.00129 0.00009
Ti2 -0.00125 -0.00068 -0.00233
Ti3 0.00024 0.00019 0.00117
Ti4 -0.00115 -0.00024 -0.00067
Ti5 0.00003 -0.00112 0.00100
Ti6 -0.01883 -0.01021 -0.00517
Ti7 -0.00010 -0.00074 0.00058
Ti8 0.00162 0.00055 -0.00184
Ti9 0.00046 -0.00126 -0.00201
Ti10 0.00949 -0.01775 0.01296
Ti11 -0.00020 -0.00115 0.00189
Ti12 -0.02200 -0.04067 -0.00001
Ti13 0.00539 -0.00412 0.00022
Ti14 -0.00061 0.00221 -0.00049
Ti15 0.00025 0.00062 0.00028
Ti16 -0.00082 0.00095 -0.00788
Ti17 -0.00063 -0.00247 0.00228
Ti18 0.01562 -0.07286 -0.00628
Ba1 -0.00235 -0.00028 0.00074
Ba2 -0.00002 0.00022 0.00064
Ba3 0.00011 0.00050 -0.00001
Ba4 0.00011 0.00101 -0.00248
Ba5 0.00093 0.00333 -0.00057
Ba6 0.00065 -0.00091 -0.00007
Ba7 -0.00277 0.00019 0.00115
Ba8 0.00013 0.00026 -0.00059
Ba9 0.00012 -0.00006 0.00151
Ba10 -0.00037 -0.00313 -0.00103
Ba11 0.00044 -0.00042 0.00026
Ba12 -0.00014 -0.00066 -0.00126
Ba13 -0.00207 0.00028 0.00086
Ba14 -0.00022 0.00031 0.00055
Ba15 0.00822 -0.00592 -0.01076
Ba16 0.00010 0.00020 -0.00131
Ba17 0.00035 -0.00118 -0.00134
Ba18 0.00031 -0.00038 0.00203
Ba19 0.00014 -0.00010 0.00048
Ba20 0.00002 -0.00052 -0.00096
Ba21 -0.00065 0.00164 0.00019
Ba22 0.00113 0.00151 -0.00206
Ba23 0.00088 -0.00161 0.00049
Ba24 -0.00007 -0.00059 -0.00107

Si15 moved by 0.00261 0.00430 0.01413
Si1 0.00133 0.00158 -0.00086
Si2 -0.00006 0.00004 0.00050
Si3 0.00129 0.00025 -0.00083
Si4 -0.00042 -0.00294 0.00164
Si5 -0.00018 0.00021 -0.00024
Si6 0.00028 -0.00024 -0.00006
Si7 0.00013 0.00123 -0.00034
Si8 -0.00025 -0.00073 -0.00010
Si9 0.00050 0.00003 0.00016
Si10 0.00129 -0.00148 -0.00195
Si11 0.00059 0.00196 0.00361
Si12 0.00095 0.00275 -0.00191
Si13 0.00027 0.00132 0.00306
Si14 0.00131 -0.00059 0.00372
Si15 -0.04349 -0.06648 -0.10804
Si16 0.00146 0.00007 0.00072
Si17 -0.00138 0.00262 0.00408
Si18 0.00061 0.00100 0.00031
Ti1 -0.00007 0.00006 -0.00039
Ti2 -0.00033 0.00033 0.00097
Ti3 -0.00016 0.00073 0.00115
Ti4 -0.00047 0.00073 -0.00152
Ti5 -0.00167 0.00041 0.00084
Ti6 0.02092 0.00829 0.00531
Ti7 0.00028 -0.00004 0.00108
Ti8 0.00290 0.00083 0.00008
Ti9 0.00056 -0.00111 -0.00097
Ti10 0.01000 -0.00905 0.00722
Ti11 0.00318 -0.00012 -0.00098
Ti12 0.00266 0.01093 -0.00166
Ti13 0.02361 -0.00079 0.02199
Ti14 -0.01059 0.00192 0.00046
Ti15 -0.00005 -0.00005 0.00075
Ti16 0.00474 0.00983 0.03882
Ti17 -0.00150 0.00095 0.00019
Ti18 -0.00696 0.02572 0.00554
Ba1 -0.00218 -0.00059 0.00060
Ba2 0.00000 0.00034 0.00083
Ba3 0.00056 -0.00041 -0.00038
Ba4 0.00002 0.00075 -0.00183
Ba5 0.00095 0.00340 -0.00041
Ba6 0.00060 -0.00097 -0.00007
Ba7 -0.00149 0.00100 0.00082
Ba8 0.00013 0.00016 -0.00055
Ba9 0.00014 0.00003 0.00157
Ba10 -0.00023 -0.00346 -0.00143
Ba11 0.00043 -0.00093 -0.00005
Ba12 0.00008 -0.00011 -0.00019
Ba13 -0.00178 0.00049 -0.00011
Ba14 -0.00019 0.00022 0.00054
Ba15 -0.00969 0.00954 0.01619
Ba16 -0.00006 0.00033 -0.00102
Ba17 0.00038 -0.00088 -0.00111
Ba18 0.00034 -0.00039 0.00211
Ba19 -0.00038 -0.00056 0.00042
Ba20 0.00025 -0.00056 -0.00131
Ba21 -0.00072 0.00171 0.00018
Ba22 0.00120 0.00178 -0.00163
Ba23 0.00033 0.00016 0.00504
Ba24 -0.00003 -0.00120 -0.00060

Si15 moved by -0.00261 -0.00430 -0.01413
Si1 0.00113 0.00152 -0.00057
Si2 -0.00018 0.00009 -0.00084
Si3 -0.00007 -0.00043 -0.00092
Si4 0.00013 -0.00255 0.00106
Si5 0.00005 0.00027 -0.00017
Si6 0.00002 -0.00022 0.00006
Si7 -0.00032 0.00048 0.00070
Si8 0.00002 0.00083 -0.00021
Si9 -0.00109 -0.00161 -0.00056
Si10 0.00133 -0.00134 -0.00169
Si11 0.00025 -0.00055 -0.00221
Si12 -0.00131 -0.00122 0.00077
Si13 -0.00179 -0.00060 -0.00071
Si14 -0.00147 0.00045 -0.00325
Si15 0.04338 0.06525 0.10820
Si16 -0.00193 -0.00080 -0.00116
Si17 0.00127 -0.00299 -0.00528
Si18 0.00068 -0.00118 0.00036
Ti1 0.00088 -0.00056 0.00101
Ti2 0.00013 0.00023 -0.00025
Ti3 -0.00030 -0.00010 0.00122
Ti4 -0.00101 0.00021 -0.00107
Ti5 0.00012 -0.00049 0.00086
Ti6 -0.01988 -0.00817 -0.00567
Ti7 0.00030 -0.00129 0.00068
Ti8 -0.00023 0.00002 -0.00087
Ti9 0.00135 -0.00070 -0.00099
Ti10 -0.01028 0.00885 -0.00761
Ti11 -0.00333 -0.00137 0.00054
Ti12 -0.00282 -0.01086 0.00004
Ti13 -0.02118 0.00284 -0.02211
Ti14 0.00968 -0.00082 -0.00147
Ti15 -0.00017 0.00035 0.00009
Ti16 -0.00610 -0.00791 -0.03635
Ti17 0.00057 -0.00152 0.00108
Ti18 0.00530 -0.02531 -0.00055
Ba1 -0.00244 0.00000 0.00077
Ba2 0.00005 0.00027 0.00053
Ba3 0.00001 0.00093 -0.00014
Ba4 -0.00012 0.00116 -0.00233
Ba5 0.00119 0.00344 -0.00069
Ba6 0.00062 -0.00092 -0.00013
Ba7 -0.00316 0.00002 0.00205
Ba8 0.00011 0.00031 -0.00067
Ba9 0.00010 -0.00006 0.00162
Ba10 -0.00035 -0.00330 -0.00053
Ba11 0.00008 -0.00042 0.00060
Ba12 -0.00045 -0.00086 -0.00136
Ba13 -0.00208 -0.00004 0.00107
Ba14 -0.00030 0.00016 0.00064
Ba15 0.01079 -0.01025 -0.01746
Ba16 0.00040 0.00042 -0.00112
Ba17 0.00021 -0.00114 -0.00127
Ba18 0.00033 -0.00041 0.00206
Ba19 0.00037 -0.00010 0.00100
Ba20 -0.00012 -0.00012 -0.00023
Ba21 -0.00063 0.00168 0.00012
Ba22 0.00106 0.00140 -0.00219
Ba23 0.00082 -0.00074 -0.00322
Ba24 0.00034 -0.00026 -0.00128

Si16 moved by 0.01493 0.00002 0.00140
Si1 0.00109 0.00142 -0.00072
Si2 -0.00004 0.00002 -0.00005
Si3 0.00071 -0.00004 -0.00085
Si4 -0.00026 -0.00333 0.00175
Si5 0.00014 0.00054 -0.00029
Si6 0.00040 0.00029 0.00012
Si7 -0.00016 0.00105 -0.00023
Si8 0.00070 0.00023 -0.00070
Si9 -0.00020 -0.00044 0.00019
Si10 0.00139 -0.00125 -0.00136
Si11 0.00006 0.00078 0.00126
Si12 0.00973 -0.01160 -0.01775
Si13 0.00168 0.00476 -0.00821
Si14 0.00084 -0.00071 -0.00103
Si15 0.00044 0.00180 0.00194
Si16 -0.10920 -0.00928 -0.00546
Si17 -0.00005 -0.00016 -0.00063
Si18 0.00382 -0.00090 0.00089
Ti1 0.00064 -0.00016 0.00029
Ti2 -0.00013 0.00044 0.00028
Ti3 -0.00057 0.00050 0.00124
Ti4 -0.00012 0.00194 -0.00024
Ti5 -0.00124 -0.00094 0.00046
Ti6 0.00241 -0.00064 -0.00140
Ti7 0.00093 0.00018 0.00050
Ti8 0.00113 0.00106 -0.00036
Ti9 0.00871 0.00732 -0.00891
Ti10 0.00219 -0.00167 -0.00331
Ti11 -0.00099 -0.00142 0.00024
Ti12 0.02657 0.00476 0.03376
Ti13 0.00953 0.01033 0.00295
Ti14 -0.00073 0.00161 0.00121
Ti15 0.00106 0.00118 0.00085
Ti16 -0.00124 0.00100 -0.00010
Ti17 0.00078 -0.00214 0.00162
Ti18 -0.00059 0.00010 0.00212
Ba1 -0.00234 -0.00017 0.00085
Ba2 0.00013 0.00023 0.00052
Ba3 0.00045 0.00067 -0.00022
Ba4 -0.00011 0.00082 -0.00197
Ba5 0.00108 0.00359 -0.00073
Ba6 0.00057 -0.00088 -0.00016
Ba7 -0.00266 -0.00015 0.00103
Ba8 0.00024 0.00028 -0.00084
Ba9 0.00004 -0.00011 0.00169
Ba10 -0.00028 -0.00359 -0.00050
Ba11 0.00327 0.00715 0.00474
Ba12 -0.00020 -0.00037 -0.00054
Ba13 -0.00233 0.00039 0.00040
Ba14 -0.00019 0.00024 0.00062
Ba15 0.02512 -0.00971 0.00747
Ba16 0.00013 0.00043 -0.00120
Ba17 0.00036 -0.00112 -0.00144
Ba18 0.00030 -0.00043 0.00198
Ba19 0.01390 -0.00884 -0.00896
Ba20 -0.00002 -0.00049 -0.00069
Ba21 -0.00062 0.00171 0.00007
Ba22 0.00133 0.00179 -0.00170
Ba23 0.00230 0.00274 0.00041
Ba24 0.00006 -0.00082 -0.00094

Si16 moved by -0.01493 -0.00002 -0.00140
Si1 0.00137 0.00169 -0.00071
Si2 -0.00020 0.00012 -0.00029
Si3 0.00051 -0.00012 -0.00090
Si4 -0.00003 -0.00216 0.00096
Si5 -0.00026 -0.00004 -0.00012
Si6 -0.00009 -0.00072 -0.00015
Si7 -0.00004 0.00067 0.00061
Si8 -0.00091 -0.00012 0.00038
Si9 -0.00038 -0.00116 -0.00061
Si10 0.00123 -0.00156 -0.00228
Si11 0.00075 0.00055 0.00015
Si12 -0.00999 0.01329 0.01717
Si13 -0.00340 -0.00438 0.01079
Si14 -0.00105 0.00056 0.00141
Si15 -0.00038 -0.00188 -0.00056
Si16 0.10974 0.00901 0.00317
Si17 -0.00003 -0.00023 -0.00065
Si18 -0.00255 0.00066 -0.00019
Ti1 0.00016 -0.00036 0.00035
Ti2 -0.00006 0.00004 0.00045
Ti3 0.00009 0.00010 0.00111
Ti4 -0.00133 -0.00100 -0.00235
Ti5 -0.00029 0.00092 0.00120
Ti6 -0.00175 0.00057 0.00117
Ti7 -0.00034 -0.00147 0.00122
Ti8 0.00146 -0.00022 -0.00048
Ti9 -0.00711 -0.00965 0.00762
Ti10 -0.00259 0.00156 0.00300
Ti11 0.00076 -0.00009 -0.00053
Ti12 -0.02619 -0.00437 -0.03434
Ti13 -0.00612 -0.00841 -0.00251
Ti14 -0.00034 -0.00054 -0.00199
Ti15 -0.00128 -0.00101 0.00003
Ti16 -0.00058 0.00030 -0.00006
Ti17 -0.00173 0.00155 -0.00035
Ti18 -0.00088 -0.00008 0.00301
Ba1 -0.00228 -0.00042 0.00053
Ba2 -0.00008 0.00038 0.00084
Ba3 0.00010 -0.00016 -0.00031
Ba4 0.00002 0.00109 -0.00219
Ba5 0.00107 0.00325 -0.00038
Ba6 0.00065 -0.00101 -0.00005
Ba7 -0.00199 0.00116 0.00185
Ba8 0.00001 0.00021 -0.00039
Ba9 0.00021 0.00008 0.00150
Ba10 -0.00028 -0.00316 -0.00148
Ba11 -0.00271 -0.00861 -0.00426
Ba12 -0.00017 -0.00060 -0.00101
Ba13 -0.00151 0.00007 0.00058
Ba14 -0.00029 0.00015 0.00055
Ba15 -0.02570 0.00983 -0.00875
Ba16 0.00019 0.00031 -0.00094
Ba17 0.00023 -0.00091 -0.00093
Ba18 0.00037 -0.00036 0.00219
Ba19 -0.01354 0.00788 0.01001
Ba20 0.00015 -0.00019 -0.00084
Ba21 -0.00073 0.00168 0.00023
Ba22 0.00093 0.00140 -0.00211
Ba23 -0.00112 -0.00345 0.00159
Ba24 0.00026 -0.00064 -0.00095

Si16 moved by 0.00016 0.01495 0.00126
Si1 0.00128 0.00137 -0.00089
Si2 -0.00002 0.00015 -0.00026
Si3 0.00060 0.00007 -0.00068
Si4 0.00016 -0.00222 0.00093
Si5 -0.00030 0.00009 -0.00039
Si6 0.00111 0.00212 -0.00067
Si7 0.00002 0.00113 0.00048
Si8 -0.00013 0.00027 -0.00135
Si9 -0.00060 -0.00049 0.00102
Si10 0.00141 -0.00140 -0.00091
Si11 -0.00030 0.00051 0.00097
Si12 -0.01667 0.01911 0.02034
Si13 0.00272 0.02175 -0.02246
Si14 0.00005 0.00096 0.00146
Si15 0.00030 0.00018 0.00113
Si16 -0.00790 -0.11688 -0.02807
Si17 0.00017 -0.00003 -0.00085
Si18 0.00008 0.00072 -0.00008
Ti1 0.00059 -0.00020 0.00102
Ti2 0.00012 0.00042 0.00052
Ti3 -0.00021 0.00065 0.00103
Ti4 -0.00011 0.00151 -0.00197
Ti5 -0.00079 0.00001 0.00076
Ti6 0.00021 0.00221 0.00134
Ti7 0.00071 -0.00012 0.00048
Ti8 0.00076 0.00032 -0.00103
Ti9 0.01655 0.01527 -0.01429
Ti10 -0.00215 -0.00026 -0.00014
Ti11 0.00044 0.00018 -0.00305
Ti12 0.00592 -0.00164 0.00695
Ti13 0.01036 0.03849 0.01188
Ti14 -0.00139 0.00117 0.00232
Ti15 0.00299 -0.00474 0.00304
Ti16 -0.00005 0.00011 0.00071
Ti17 -0.00034 -0.00036 0.00094
Ti18 -0.00117 -0.00018 0.00187
Ba1 -0.00254 -0.00017 0.00093
Ba2 0.00014 0.00029 0.00071
Ba3 0.00017 0.00152 -0.00055
Ba4 0.00001 0.00101 -0.00200
Ba5 0.00079 0.00377 -0.00064
Ba6 0.00066 -0.00093 -0.00018
Ba7 -0.00202 0.00174 0.00096
Ba8 0.00009 0.00001 -0.00056
Ba9 -0.00007 -0.00012 0.00142
Ba10 0.00003 -0.00301 -0.00106
Ba11 0.00472 0.00966 0.01434
Ba12 -0.00034 -0.00047 -0.00091
Ba13 -0.00295 -0.00001 0.00053
Ba14 -0.00026 0.00015 0.00056
Ba15 -0.00564 0.00360 -0.00112
Ba16 -0.00005 0.00036 -0.00073
Ba17 0.00059 -0.00161 -0.00098
Ba18 0.00031 -0.00034 0.00210
Ba19 -0.00893 0.00238 0.00846
Ba20 0.00020 -0.00047 -0.00062
Ba21 -0.00069 0.00182 0.00018
Ba22 0.00088 0.00159 -0.00216
Ba23 0.00032 -0.00008 0.00026
Ba24 0.00014 -0.00090 -0.00104

Si16 moved by -0.00016 -0.01495 -0.00126
Si1 0.00119 0.00175 -0.00054
Si2 -0.00021 -0.00003 -0.00009
Si3 0.00061 -0.00023 -0.00108
Si4 -0.00046 -0.00325 0.00178
Si5 0.00017 0.00040 0.00000
Si6 -0.00081 -0.00255 0.00070
Si7 -0.00022 0.00060 -0.00009
Si8 -0.00009 -0.00017 0.00104
Si9 0.00000 -0.00106 -0.00141
Si10 0.00122 -0.00142 -0.00274
Si11 0.00109 0.00083 0.00042
Si12 0.01572 -0.01742 -0.02049
Si13 -0.00400 -0.02039 0.02365
Si14 -0.00020 -0.00109 -0.00112
Si15 -0.00022 -0.00030 0.00025
Si16 0.00802 0.11339 0.02739
Si17 -0.00023 -0.00036 -0.00044
Si18 0.00115 -0.00094 0.00074
Ti1 0.00021 -0.00032 -0.00038
Ti2 -0.00031 0.00007 0.00021
Ti3 -0.00029 -0.00005 0.00132
Ti4 -0.00134 -0.00058 -0.00058
Ti5 -0.00077 -0.00009 0.00093
Ti6 0.00045 -0.00229 -0.00156
Ti7 -0.00013 -0.00124 0.00132
Ti8 0.00184 0.00055 0.00020
Ti9 -0.01506 -0.01727 0.01287
Ti10 0.00180 0.00018 -0.00021
Ti11 -0.00062 -0.00169 0.00268
Ti12 -0.00623 0.00171 -0.00898
Ti13 -0.00613 -0.03416 -0.01094
Ti14 0.00033 -0.00009 -0.00300
Ti15 -0.00323 0.00513 -0.00224
Ti16 -0.00177 0.00117 -0.00085
Ti17 -0.00056 -0.00020 0.00040
Ti18 -0.00030 0.00020 0.00326
Ba1 -0.00208 -0.00042 0.00044
Ba2 -0.00010 0.00032 0.00064
Ba3 0.00039 -0.00098 0.00002
Ba4 -0.00010 0.00090 -0.00216
Ba5 0.00136 0.00306 -0.00046
Ba6 0.00056 -0.00096 -0.00002
Ba7 -0.00264 -0.00069 0.00191
Ba8 0.00016 0.00047 -0.00066
Ba9 0.00032 0.00010 0.00177
Ba10 -0.00061 -0.00377 -0.00089
Ba11 -0.00434 -0.01132 -0.01426
Ba12 -0.00004 -0.00050 -0.00063
Ba13 -0.00087 0.00048 0.00045
Ba14 -0.00022 0.00023 0.00061
Ba15 0.00624 -0.00405 0.00024
Ba16 0.00038 0.00038 -0.00140
Ba17 -0.00002 -0.00040 -0.00137
Ba18 0.00036 -0.00045 0.00207
Ba19 0.00899 -0.00294 -0.00716
Ba20 -0.00007 -0.00020 -0.00091
Ba21 -0.00066 0.00157 0.00012
Ba22 0.00138 0.00159 -0.00164
Ba23 0.00081 -0.00064 0.00174
Ba24 0.00018 -0.00056 -0.00085

Si16 moved by 0.00261 0.00430 0.01413
Si1 0.00117 0.00190 -0.00097
Si2 -0.00021 0.00017 -0.00008
Si3 0.00091 -0.00034 -0.00062
Si4 0.00024 -0.00214 0.00094
Si5 -0.00008 0.00025 -0.00050
Si6 0.00040 0.00023 -0.00075
Si7 -0.00029 0.00125 0.00014
Si8 -0.00098 -0.00029 0.00009
Si9 -0.00018 -0.00105 0.00050
Si10 0.00143 -0.00131 -0.00281
Si11 0.00047 0.00151 0.00224
Si12 -0.02310 0.02328 0.03340
Si13 -0.00727 -0.01206 0.02023
Si14 -0.00073 0.00131 0.00357
Si15 0.00065 0.00076 0.00169
Si16 -0.01149 -0.04888 -0.16026
Si17 0.00023 -0.00013 -0.00058
Si18 0.00081 0.00048 0.00051
Ti1 0.00070 -0.00026 0.00068
Ti2 -0.00002 0.00035 0.00039
Ti3 -0.00060 0.00076 0.00131
Ti4 -0.00029 0.00165 -0.00196
Ti5 -0.00131 0.00007 0.00053
Ti6 0.00028 0.00120 -0.00043
Ti7 0.00088 -0.00164 0.00216
Ti8 0.00107 -0.00011 -0.00062
Ti9 -0.00311 -0.00379 0.00774
Ti10 -0.00137 -0.00041 0.00152
Ti11 -0.00156 0.00021 0.00659
Ti12 0.03285 0.00327 0.04812
Ti13 0.00638 0.01508 0.00680
Ti14 -0.00092 0.00294 0.00328
Ti15 -0.00081 0.00183 0.00097
Ti16 -0.00072 -0.00007 -0.00017
Ti17 0.00103 -0.00191 0.00192
Ti18 -0.00067 0.00064 0.00208
Ba1 -0.00211 -0.00007 0.00072
Ba2 -0.00005 0.00030 0.00075
Ba3 0.00048 0.00083 -0.00030
Ba4 -0.00007 0.00114 -0.00181
Ba5 0.00149 0.00302 -0.00005
Ba6 0.00067 -0.00097 -0.00021
Ba7 -0.00199 0.00060 0.00047
Ba8 -0.00003 0.00018 -0.00051
Ba9 0.00018 0.00014 0.00162
Ba10 -0.00051 -0.00369 -0.00079
Ba11 0.00415 0.01191 0.01382
Ba12 -0.00008 -0.00072 -0.00100
Ba13 -0.00105 0.00035 0.00201
Ba14 -0.00029 0.00013 0.00060
Ba15 0.01472 -0.00463 0.00328
Ba16 0.00022 0.00021 -0.00116
Ba17 -0.00059 -0.00073 0.00099
Ba18 0.00043 -0.00053 0.00210
Ba19 -0.00989 0.00489 0.00663
Ba20 0.00011 -0.00047 -0.00079
Ba21 -0.00071 0.00172 0.00009
Ba22 0.00100 0.00167 -0.00200
Ba23 0.00005 0.00064 -0.00051
Ba24 0.00007 -0.00066 -0.00165

Si16 moved by -0.00261 -0.00430 -0.01413
Si1 0.00129 0.00121 -0.00045
Si2 -0.00002 -0.00004 -0.00027
Si3 0.00030 0.00018 -0.00113
Si4 -0.00055 -0.00335 0.00177
Si5 -0.00006 0.00023 0.00009
Si6 -0.00008 -0.00065 0.00074
Si7 0.00009 0.00047 0.00024
Si8 0.00075 0.00038 -0.00044
Si9 -0.00039 -0.00054 -0.00092
Si10 0.00119 -0.00150 -0.00085
Si11 0.00031 -0.00015 -0.00081
Si12 0.02106 -0.02037 -0.03238
Si13 0.00609 0.01366 -0.01847
Si14 0.00056 -0.00145 -0.00320
Si15 -0.00062 -0.00084 -0.00036
Si16 0.01045 0.04580 0.15591
Si17 -0.00030 -0.00027 -0.00070
Si18 0.00045 -0.00068 0.00016
Ti1 0.00011 -0.00025 -0.00004
Ti2 -0.00018 0.00013 0.00035
Ti3 0.00011 -0.00015 0.00102
Ti4 -0.00119 -0.00075 -0.00062
Ti5 -0.00022 -0.00011 0.00113
Ti6 0.00038 -0.00131 0.00017
Ti7 -0.00027 0.00037 -0.00041
Ti8 0.00150 0.00095 -0.00022
Ti9 0.00513 0.00219 -0.00972
Ti10 0.00101 0.00029 -0.00182
Ti11 0.00142 -0.00173 -0.00681
Ti12 -0.03104 -0.00290 -0.04726
Ti13 -0.00283 -0.01274 -0.00641
Ti14 -0.00008 -0.00174 -0.00390
Ti15 0.00065 -0.00167 -0.00009
Ti16 -0.00105 0.00135 -0.00001
Ti17 -0.00197 0.00129 -0.00061
Ti18 -0.00079 -0.00062 0.00303
Ba1 -0.00251 -0.00051 0.00065
Ba2 0.00010 0.00032 0.00060
Ba3 0.00008 -0.00030 -0.00022
Ba4 -0.00002 0.00077 -0.00235
Ba5 0.00066 0.00381 -0.00106
Ba6 0.00055 -0.00092 0.00001
Ba7 -0.00264 0.00043 0.00241
Ba8 0.00027 0.00030 -0.00071
Ba9 0.00007 -0.00017 0.00157
Ba10 -0.00009 -0.00309 -0.00116
Ba11 -0.00385 -0.01393 -0.01384
Ba12 -0.00030 -0.00024 -0.00055
Ba13 -0.00277 0.00010 -0.00103
Ba14 -0.00020 0.00026 0.00057
Ba15 -0.01414 0.00431 -0.00409
Ba16 0.00011 0.00054 -0.00099
Ba17 0.00118 -0.00129 -0.00335
Ba18 0.00024 -0.00026 0.00207
Ba19 0.01002 -0.00560 -0.00521
Ba20 0.00000 -0.00021 -0.00075
Ba21 -0.00064 0.00167 0.00020
Ba22 0.00126 0.00150 -0.00180
Ba23 0.00110 -0.00135 0.00252
Ba24 0.00026 -0.00081 -0.00024

Si17 moved by 0.01493 0.00002 0.00140
Si1 0.00115 0.00167 -0.00082
Si2 0.00435 -0.00382 0.00028
Si3 0.00181 0.00023 -0.00102
Si4 -0.00002 -0.00282 0.00133
Si5 -0.00023 0.00182 0.00007
Si6 0.00034 0.00016 -0.00022
Si7 0.00060 0.00073 -0.00066
Si8 -0.00051 -0.00004 -0.00004
Si9 0.00121 -0.00138 0.00001
Si10 0.00133 -0.00149 -0.00178
Si11 0.00035 -0.00117 0.00094
Si12 0.00035 0.00000 -0.00074
Si13 -0.00082 0.00034 0.00131
Si14 0.00355 0.00360 0.00180
Si15 0.00084 0.00058 -0.00060
Si16 -0.00026 -0.00018 0.00002
Si17 -0.15094 -0.00660 -0.00595
Si18 0.00053 0.00051 0.00029
Ti1 0.00641 -0.01307 0.01116
Ti2 0.04471 0.03385 -0.00024
Ti3 0.00133 -0.00118 0.00265
Ti4 -0.00111 0.00002 -0.00124
Ti5 0.00134 0.00057 0.00036
Ti6 0.00229 0.00160 0.00116
Ti7 0.00129 -0.00103 0.00138
Ti8 0.03538 0.00041 0.00029
Ti9 0.00091 -0.00077 -0.00136
Ti10 0.00107 -0.00222 -0.00065
Ti11 0.00049 0.00059 0.00005
Ti12 0.00038 0.00058 -0.00074
Ti13 0.00161 0.00013 0.00042
Ti14 0.00495 0.01753 0.01334
Ti15 -0.00060 -0.00048 -0.00036
Ti16 0.03761 -0.03089 -0.00789
Ti17 0.00021 -0.00021 0.00036
Ti18 -0.00117 0.00090 -0.00469
Ba1 -0.00234 -0.00026 0.00062
Ba2 0.00002 0.00036 0.00058
Ba3 0.00034 0.00063 -0.00038
Ba4 0.00145 -0.00059 -0.00494
Ba5 0.00110 0.00349 -0.00052
Ba6 0.00059 -0.00088 -0.00018
Ba7 -0.00253 0.00053 0.00164
Ba8 -0.00049 0.00075 -0.00002
Ba9 0.00008 0.00000 0.00149
Ba10 -0.00029 -0.00339 -0.00101
Ba11 0.00039 -0.00081 0.00020
Ba12 -0.00045 -0.00052 -0.00162
Ba13 -0.00195 0.00025 0.00058
Ba14 -0.00050 0.00014 0.00039
Ba15 0.00034 -0.00038 -0.00071
Ba16 -0.00015 0.00011 -0.00066
Ba17 0.00028 -0.00097 -0.00122
Ba18 0.00060 -0.00043 0.00222
Ba19 -0.00005 -0.00045 0.00088
Ba20 0.00142 0.00172 -0.00421
Ba21 -0.00071 0.00176 0.00016
Ba22 0.00109 0.00158 -0.00187
Ba23 0.00046 -0.00044 0.00116
Ba24 0.00051 -0.00064 -0.00081

Si17 moved by -0.01493 -0.00002 -0.00140
Si1 0.00131 0.00143 -0.00060
Si2 -0.00459 0.00397 -0.00061
Si3 -0.00063 -0.00041 -0.00071
Si4 -0.00028 -0.00266 0.00137
Si5 0.00009 -0.00134 -0.00051
Si6 -0.00003 -0.00062 0.00023
Si7 -0.00079 0.00098 0.00105
Si8 0.00028 0.00013 -0.00027
Si9 -0.00175 -0.00016 -0.00037
Si10 0.00129 -0.00132 -0.00185
Si11 0.00043 0.00247 0.00047
Si12 -0.00067 0.00154 -0.00036
Si13 -0.00074 0.00035 0.00107
Si14 -0.00374 -0.00373 -0.00141
Si15 -0.00081 -0.00065 0.00194
Si16 -0.00019 -0.00050 -0.00047
Si17 0.14975 0.00595 0.00618
Si18 0.00075 -0.00075 0.00041
Ti1 -0.00550 0.01268 -0.01063
Ti2 -0.04292 -0.03152 0.00091
Ti3 -0.00185 0.00180 -0.00034
Ti4 -0.00033 0.00092 -0.00137
Ti5 -0.00290 -0.00056 0.00131
Ti6 -0.00167 -0.00173 -0.00147
Ti7 -0.00070 -0.00033 0.00038
Ti8 -0.03561 0.00042 -0.00182
Ti9 0.00101 -0.00103 -0.00062
Ti10 -0.00139 0.00210 0.00034
Ti11 -0.00069 -0.00212 -0.00044
Ti12 -0.00041 -0.00030 -0.00105
Ti13 0.00200 0.00176 0.00006
Ti14 -0.00583 -0.01645 -0.01412
Ti15 0.00038 0.00077 0.00121
Ti16 -0.03787 0.03050 0.00731
Ti17 -0.00115 -0.00037 0.00094
Ti18 -0.00027 -0.00084 0.00953
Ba1 -0.00228 -0.00033 0.00075
Ba2 0.00003 0.00025 0.00077
Ba3 0.00021 -0.00011 -0.00015
Ba4 -0.00151 0.00247 0.00076
Ba5 0.00105 0.00335 -0.00059
Ba6 0.00063 -0.00101 -0.00002
Ba7 -0.00212 0.00049 0.00125
Ba8 0.00075 -0.00028 -0.00120
Ba9 0.00016 -0.00002 0.00170
Ba10 -0.00028 -0.00337 -0.00095
Ba11 0.00012 -0.00056 0.00035
Ba12 0.00019 -0.00047 0.00010
Ba13 -0.00191 0.00020 0.00037
Ba14 0.00001 0.00024 0.00078
Ba15 0.00030 -0.00003 -0.00019
Ba16 0.00048 0.00065 -0.00149
Ba17 0.00031 -0.00106 -0.00115
Ba18 0.00007 -0.00037 0.00195
Ba19 0.00002 -0.00020 0.00055
Ba20 -0.00126 -0.00241 0.00273
Ba21 -0.00064 0.00163 0.00013
Ba22 0.00117 0.00161 -0.00194
Ba23 0.00071 -0.00024 0.00083
Ba24 -0.00021 -0.00080 -0.00107

Si17 moved by 0.00016 0.01495 0.00126
Si1 0.00124 0.00154 -0.00068
Si2 0.00025 0.00260 -0.00028
Si3 0.00240 0.00177 -0.00195
Si4 0.00001 -0.00265 0.00111
Si5 -0.00060 0.00414 -0.00131
Si6 -0.00082 0.00097 -0.00098
Si7 0.00000 0.00107 -0.00008
Si8 -0.00010 -0.00022 0.00017
Si9 -0.00030 0.00205 -0.00018
Si10 0.00136 -0.00148 -0.00176
Si11 0.00112 0.00485 0.00127
Si12 0.00119 0.00151 -0.00006
Si13 -0.00100 0.00024 0.00114
Si14 -0.00101 0.00232 0.00085
Si15 -0.00062 0.00115 0.00378
Si16 -0.00020 -0.00019 -0.00020
Si17 -0.00706 -0.14200 -0.01713
Si18 0.00092 -0.00035 0.00041
Ti1 -0.00954 0.02579 -0.01828
Ti2 0.02879 0.02113 -0.00104
Ti3 -0.00105 0.00090 0.00144
Ti4 -0.00080 -0.00037 -0.00115
Ti5 -0.00017 0.00105 0.00089
Ti6 -0.00120 -0.00025 -0.00001
Ti7 -0.00027 -0.00090 0.00181
Ti8 0.00307 0.00426 0.00024
Ti9 0.00146 -0.00117 -0.00072
Ti10 -0.00023 0.00115 -0.00006
Ti11 -0.00023 -0.00242 -0.00145
Ti12 -0.00099 0.00114 -0.00062
Ti13 0.00153 0.00103 0.00245
Ti14 0.01187 0.03119 0.02290
Ti15 0.00006 0.00082 0.00063
Ti16 -0.02441 0.01901 0.00423
Ti17 -0.00048 0.00230 0.00103
Ti18 -0.00193 0.00041 0.00329
Ba1 -0.00236 -0.00029 0.00067
Ba2 0.00006 0.00029 0.00047
Ba3 0.00016 0.00049 -0.00055
Ba4 -0.00371 0.00922 0.00782
Ba5 0.00110 0.00348 -0.00057
Ba6 0.00059 -0.00092 -0.00010
Ba7 -0.00249 0.00056 0.00150
Ba8 0.00083 0.00100 -0.00049
Ba9 0.00010 0.00003 0.00157
Ba10 -0.00034 -0.00338 -0.00094
Ba11 0.00029 -0.00081 0.00020
Ba12 -0.00040 -0.00054 -0.00012
Ba13 -0.00188 0.00022 0.00048
Ba14 -0.00023 0.00022 0.00044
Ba15 0.00020 -0.00007 -0.00041
Ba16 -0.00041 0.00092 -0.00124
Ba17 0.00026 -0.00105 -0.00119
Ba18 0.00041 -0.00052 0.00203
Ba19 0.00000 -0.00037 0.00052
Ba20 0.00426 0.00747 -0.00760
Ba21 -0.00061 0.00170 0.00027
Ba22 0.00109 0.00157 -0.00193
Ba23 0.00085 -0.00016 0.00079
Ba24 -0.00002 -0.00145 -0.00136

Si17 moved by -0.00016 -0.01495 -0.00126
Si1 0.00122 0.00157 -0.00074
Si2 -0.00047 -0.00243 -0.00005
Si3 -0.00118 -0.00191 0.00020
Si4 -0.00030 -0.00283 0.00159
Si5 0.00044 -0.00362 0.00089
Si6 0.00113 -0.00142 0.00098
Si7 -0.00019 0.00064 0.00047
Si8 -0.00012 0.00032 -0.00048
Si9 -0.00027 -0.00363 -0.00024
Si10 0.00125 -0.00133 -0.00188
Si11 -0.00035 -0.00357 0.00012
Si12 -0.00152 -0.00001 -0.00103
Si13 -0.00054 0.00045 0.00124
Si14 0.00084 -0.00249 -0.00044
Si15 0.00066 -0.00126 -0.00245
Si16 -0.00027 -0.00049 -0.00026
Si17 0.00611 0.14185 0.01772
Si18 0.00036 0.00014 0.00029
Ti1 0.00973 -0.02501 0.01783
Ti2 -0.02792 -0.02027 0.00170
Ti3 0.00058 -0.00033 0.00093
Ti4 -0.00066 0.00130 -0.00146
Ti5 -0.00140 -0.00108 0.00079
Ti6 0.00186 0.00018 -0.00025
Ti7 0.00091 -0.00041 -0.00003
Ti8 -0.00001 -0.00344 -0.00096
Ti9 0.00046 -0.00062 -0.00125
Ti10 -0.00016 -0.00130 -0.00025
Ti11 0.00007 0.00090 0.00108
Ti12 0.00099 -0.00087 -0.00116
Ti13 0.00209 0.00086 -0.00203
Ti14 -0.01360 -0.03154 -0.02518
Ti15 -0.00026 -0.00051 0.00023
Ti16 0.02357 -0.01810 -0.00454
Ti17 -0.00046 -0.00289 0.00023
Ti18 0.00042 -0.00041 0.00203
Ba1 -0.00226 -0.00030 0.00071
Ba2 -0.00001 0.00032 0.00088
Ba3 0.00039 0.00003 0.00000
Ba4 0.00346 -0.00713 -0.01164
Ba5 0.00104 0.00335 -0.00053
Ba6 0.00063 -0.00097 -0.00010
Ba7 -0.00216 0.00045 0.00140
Ba8 -0.00058 -0.00053 -0.00074
Ba9 0.00014 -0.00006 0.00161
Ba10 -0.00022 -0.00338 -0.00102
Ba11 0.00023 -0.00056 0.00034
Ba12 0.00001 -0.00043 -0.00142
Ba13 -0.00197 0.00024 0.00047
Ba14 -0.00026 0.00016 0.00072
Ba15 0.00044 -0.00035 -0.00049
Ba16 0.00075 -0.00016 -0.00090
Ba17 0.00033 -0.00098 -0.00118
Ba18 0.00026 -0.00028 0.00213
Ba19 -0.00002 -0.00028 0.00091
Ba20 -0.00429 -0.00834 0.00635
Ba21 -0.00073 0.00169 0.00002
Ba22 0.00118 0.00161 -0.00189
Ba23 0.00029 -0.00053 0.00122
Ba24 0.00034 0.00000 -0.00052

Si17 moved by 0.00261 0.00430 0.01413
Si1 0.00116 0.00171 -0.00089
Si2 0.00043 0.00059 0.00015
Si3 -0.00017 -0.00089 0.00117
Si4 -0.00010 -0.00256 0.00118
Si5 -0.00017 0.00351 -0.00171
Si6 0.00022 -0.00021 -0.00016
Si7 -0.00043 -0.00007 0.00075
Si8 -0.00015 0.00003 0.00018
Si9 -0.00183 0.00082 0.00241
Si10 0.00144 -0.00149 -0.00186
Si11 0.00116 -0.00009 0.00079
Si12 0.00076 0.00142 0.00007
Si13 -0.00086 0.00021 0.00108
Si14 0.00061 0.00167 0.00066
Si15 -0.00098 0.00262 0.00531
Si16 -0.00023 -0.00047 -0.00006
Si17 -0.02481 -0.05004 -0.09366
Si18 0.00062 -0.00021 0.00054
Ti1 0.00259 -0.01046 0.00510
Ti2 0.01868 0.01310 0.00101
Ti3 -0.00050 0.00118 0.00189
Ti4 -0.00103 0.00001 -0.00115
Ti5 -0.00053 -0.00013 0.00065
Ti6 -0.00099 -0.00069 -0.00088
Ti7 0.00146 -0.00124 0.00161
Ti8 0.02120 0.00186 0.00271
Ti9 0.00160 -0.00089 -0.00114
Ti10 0.00067 0.00014 -0.00001
Ti11 -0.00101 -0.00158 -0.00065
Ti12 -0.00043 0.00050 -0.00086
Ti13 0.00190 0.00026 0.00271
Ti14 0.01235 0.03716 0.02056
Ti15 0.00041 -0.00007 0.00037
Ti16 -0.00350 0.00111 -0.00153
Ti17 -0.00023 0.00101 0.00123
Ti18 -0.01487 -0.00470 0.03378
Ba1 -0.00229 -0.00025 0.00063
Ba2 0.00007 0.00028 0.00038
Ba3 -0.00007 0.00089 -0.00072
Ba4 -0.00665 0.01440 0.01284
Ba5 0.00116 0.00346 -0.00057
Ba6 0.00082 -0.00103 -0.00002
Ba7 -0.00201 0.00030 0.00199
Ba8 0.00056 0.00092 -0.00037
Ba9 0.00023 0.00003 0.00165
Ba10 -0.00040 -0.00336 -0.00088
Ba11 0.00046 -0.00054 -0.00009
Ba12 -0.00285 -0.00076 -0.00156
Ba13 -0.00192 0.00023 0.00055
Ba14 -0.00011 0.00027 0.00085
Ba15 0.00032 0.00002 -0.00036
Ba16 0.00039 -0.00015 -0.00084
Ba17 0.00023 -0.00090 -0.00112
Ba18 0.00023 -0.00049 0.00273
Ba19 -0.00007 -0.00037 0.00060
Ba20 -0.00351 -0.00791 0.00468
Ba21 -0.00087 0.00162 0.00020
Ba22 0.00115 0.00154 -0.00196
Ba23 0.00043 -0.00044 0.00096
Ba24 0.00024 -0.00084 -0.00100

Si17 moved by -0.00261 -0.00430 -0.01413
Si1 0.00131 0.00140 -0.00053
Si2 -0.00065 -0.00047 -0.00045
Si3 0.00136 0.00072 -0.00291
Si4 -0.00019 -0.00293 0.00154
Si5 0.00003 -0.00304 0.00127
Si6 0.00009 -0.00026 0.00018
Si7 0.00025 0.00180 -0.00039
Si8 -0.00007 0.00006 -0.00049
Si9 0.00139 -0.00244 -0.00264
Si10 0.00118 -0.00133 -0.00178
Si11 -0.00035 0.00148 0.00060
Si12 -0.00109 0.00010 -0.00117
Si13 -0.00069 0.00048 0.00130
Si14 -0.00080 -0.00180 -0.00025
Si15 0.00101 -0.00273 -0.00401
Si16 -0.00024 -0.00022 -0.00039
Si17 0.02508 0.05060 0.09399
Si18 0.00067 -0.00002 0.00017
Ti1 -0.00177 0.01016 -0.00442
Ti2 -0.01869 -0.01261 -0.00052
Ti3 0.00005 -0.00059 0.00050
Ti4 -0.00045 0.00092 -0.00145
Ti5 -0.00102 0.00009 0.00103
Ti6 0.00163 0.00060 0.00065
Ti7 -0.00083 -0.00008 0.00013
Ti8 -0.01907 -0.00103 -0.00340
Ti9 0.00032 -0.00091 -0.00084
Ti10 -0.00102 -0.00024 -0.00027
Ti11 0.00082 -0.00001 0.00024
Ti12 0.00038 -0.00019 -0.00089
Ti13 0.00169 0.00161 -0.00234
Ti14 -0.01394 -0.03794 -0.02245
Ti15 -0.00064 0.00040 0.00049
Ti16 0.00155 0.00029 0.00137
Ti17 -0.00073 -0.00161 0.00008
Ti18 0.01415 0.00492 -0.02993
Ba1 -0.00233 -0.00034 0.00074
Ba2 -0.00001 0.00033 0.00096
Ba3 0.00062 -0.00036 0.00017
Ba4 0.00625 -0.01195 -0.01646
Ba5 0.00099 0.00338 -0.00054
Ba6 0.00040 -0.00085 -0.00018
Ba7 -0.00265 0.00071 0.00089
Ba8 -0.00030 -0.00045 -0.00086
Ba9 0.00001 -0.00005 0.00155
Ba10 -0.00017 -0.00340 -0.00109
Ba11 0.00006 -0.00082 0.00064
Ba12 0.00251 -0.00021 0.00007
Ba13 -0.00193 0.00023 0.00040
Ba14 -0.00038 0.00011 0.00031
Ba15 0.00033 -0.00043 -0.00053
Ba16 -0.00006 0.00091 -0.00131
Ba17 0.00036 -0.00113 -0.00126
Ba18 0.00044 -0.00031 0.00144
Ba19 0.00004 -0.00028 0.00083
Ba20 0.00362 0.00716 -0.00622
Ba21 -0.00048 0.00177 0.00009
Ba22 0.00112 0.00164 -0.00185
Ba23 0.00073 -0.00024 0.00105
Ba24 0.00008 -0.00062 -0.00087

Si18 moved by 0.01493 0.00002 0.00140
Si1 0.00128 0.00150 -0.00076
Si2 0.00021 -0.00012 -0.00021
Si3 0.00099 0.00173 -0.00032
Si4 -0.00026 -0.00283 0.00029
Si5 0.00072 0.00041 -0.00243
Si6 0.00490 -0.00186 0.00051
Si7 0.00010 0.00087 0.00032
Si8 0.00151 -0.00005 -0.00156
Si9 -0.00032 -0.00118 -0.00012
Si10 0.00141 -0.00134 -0.00194
Si11 0.00033 0.00133 -0.00085
Si12 0.00255 0.00290 0.00210
Si13 -0.00140 0.00028 0.00150
Si14 0.00025 -0.00050 0.00082
Si15 0.00086 -0.00154 0.00091
Si16 0.00302 -0.00090 -0.00047
Si17 -0.00014 0.00010 -0.00072
Si18 -0.15812 -0.00538 -0.00908
Ti1 0.00193 0.00052 0.00066
Ti2 0.00012 -0.00053 -0.00051
Ti3 0.00013 0.00037 0.00208
Ti4 0.00457 -0.00571 -0.00442
Ti5 0.00159 -0.00954 0.01008
Ti6 0.00045 -0.00028 -0.00044
Ti7 0.00230 -0.00218 0.00142
Ti8 0.00138 0.00091 -0.00105
Ti9 0.05537 -0.00114 0.00968
Ti10 0.00580 0.00548 0.00443
Ti11 0.00127 0.00044 -0.00020
Ti12 0.02270 -0.01569 -0.00245
Ti13 0.00178 0.00146 0.00093
Ti14 0.00040 -0.00078 -0.00094
Ti15 0.04342 0.02801 0.00178
Ti16 -0.00186 0.00168 -0.00045
Ti17 -0.00136 -0.00044 -0.00813
Ti18 -0.00069 -0.00014 0.00234
Ba1 -0.00234 -0.00040 0.00072
Ba2 -0.00001 0.00033 0.00071
Ba3 0.00020 0.00036 0.00012
Ba4 -0.00049 0.00095 -0.00224
Ba5 0.00101 0.00348 -0.00047
Ba6 0.00060 -0.00098 -0.00011
Ba7 -0.00216 0.00043 0.00130
Ba8 0.00030 0.00084 -0.00094
Ba9 0.00018 -0.00004 0.00157
Ba10 -0.00027 -0.00343 -0.00092
Ba11 -0.00016 -0.00004 0.00050
Ba12 -0.00008 -0.00056 -0.00086
Ba13 -0.00208 0.00030 0.00072
Ba14 -0.00028 0.00024 0.00060
Ba15 0.00235 0.00318 -0.00357
Ba16 0.00055 0.00025 -0.00080
Ba17 0.00040 -0.00105 -0.00128
Ba18 0.00026 -0.00037 0.00213
Ba19 0.00250 -0.00140 0.00255
Ba20 0.00024 -0.00045 -0.00103
Ba21 -0.00070 0.00167 0.00022
Ba22 0.00087 0.00161 -0.00178
Ba23 0.00084 0.00007 0.00116
Ba24 0.00105 -0.00085 -0.00115

Si18 moved by -0.01493 -0.00002 -0.00140
Si1 0.00118 0.00161 -0.00066
Si2 -0.00046 0.00025 -0.00015
Si3 0.00023 -0.00191 -0.00143
Si4 -0.00002 -0.00265 0.00245
Si5 -0.00086 0.00008 0.00202
Si6 -0.00462 0.00141 -0.00051
Si7 -0.00030 0.00085 0.00007
Si8 -0.00179 0.00014 0.00113
Si9 -0.00026 -0.00040 -0.00030
Si10 0.00121 -0.00147 -0.00170
Si11 0.00046 -0.00003 0.00229
Si12 -0.00284 -0.00137 -0.00320
Si13 -0.00015 0.00042 0.00090
Si14 -0.00046 0.00036 -0.00044
Si15 -0.00082 0.00145 0.00040
Si16 -0.00349 0.00028 -0.00004
Si17 0.00007 -0.00048 -0.00055
Si18 0.15935 0.00575 0.00830
Ti1 -0.00113 -0.00107 0.00001
Ti2 -0.00029 0.00100 0.00124
Ti3 -0.00061 0.00023 0.00026
Ti4 -0.00613 0.00662 0.00173
Ti5 -0.00313 0.00940 -0.00832
Ti6 0.00019 0.00019 0.00019
Ti7 -0.00168 0.00081 0.00038
Ti8 0.00122 -0.00009 0.00021
Ti9 -0.05007 -0.00067 -0.01080
Ti10 -0.00630 -0.00558 -0.00468
Ti11 -0.00144 -0.00196 -0.00013
Ti12 -0.02380 0.01710 0.00098
Ti13 0.00186 0.00042 -0.00054
Ti14 -0.00146 0.00187 0.00019
Ti15 -0.04563 -0.02936 -0.00083
Ti16 0.00007 -0.00040 0.00025
Ti17 0.00045 -0.00011 0.00975
Ti18 -0.00080 0.00016 0.00281
Ba1 -0.00228 -0.00019 0.00065
Ba2 0.00006 0.00028 0.00064
Ba3 0.00036 0.00015 -0.00066
Ba4 0.00039 0.00096 -0.00193
Ba5 0.00113 0.00335 -0.00064
Ba6 0.00062 -0.00091 -0.00009
Ba7 -0.00249 0.00059 0.00159
Ba8 -0.00005 -0.00036 -0.00029
Ba9 0.00006 0.00001 0.00161
Ba10 -0.00030 -0.00332 -0.00104
Ba11 0.00064 -0.00131 0.00008
Ba12 -0.00029 -0.00042 -0.00069
Ba13 -0.00177 0.00015 0.00023
Ba14 -0.00020 0.00014 0.00057
Ba15 -0.00172 -0.00353 0.00262
Ba16 -0.00023 0.00049 -0.00135
Ba17 0.00019 -0.00097 -0.00110
Ba18 0.00041 -0.00043 0.00204
Ba19 -0.00251 0.00075 -0.00115
Ba20 -0.00012 -0.00022 -0.00050
Ba21 -0.00065 0.00172 0.00008
Ba22 0.00140 0.00157 -0.00204
Ba23 0.00031 -0.00076 0.00084
Ba24 -0.00071 -0.00061 -0.00075

Si18 moved by 0.00016 0.01495 0.00126
Si1 0.00117 0.00162 -0.00071
Si2 -0.00112 0.00042 -0.00080
Si3 0.00016 0.00335 -0.00039
Si4 0.00042 -0.00211 0.00417
Si5 0.00023 0.00075 -0.00113
Si6 -0.00151 0.00231 0.00039
Si7 0.00032 0.00116 -0.00031
Si8 -0.00069 0.00266 0.00090
Si9 -0.00079 -0.00087 -0.00031
Si10 0.00123 -0.00145 -0.00173
Si11 -0.00183 0.00157 0.00348
Si12 0.00063 0.00191 -0.00059
Si13 -0.00037 0.00050 0.00087
Si14 0.00076 0.00068 0.00078
Si15 -0.00047 0.00440 0.00055
Si16 -0.00098 0.00039 0.00031
Si17 0.00060 -0.00043 -0.00077
Si18 -0.00518 -0.13200 -0.01925
Ti1 0.00167 -0.00023 0.00082
Ti2 0.00019 0.00067 0.00004
Ti3 -0.00075 0.00161 0.00068
Ti4 -0.00910 0.02935 0.00988
Ti5 -0.00461 0.01430 -0.01349
Ti6 -0.00056 -0.00045 -0.00080
Ti7 0.00263 -0.00027 -0.00037
Ti8 0.00126 -0.00012 -0.00002
Ti9 0.00408 0.00111 -0.00011
Ti10 0.00786 0.01692 0.01484
Ti11 -0.00077 -0.00006 0.00138
Ti12 -0.01562 0.01422 -0.00195
Ti13 0.00111 0.00082 0.00049
Ti14 -0.00075 0.00253 0.00070
Ti15 0.02372 0.01917 -0.00028
Ti16 -0.00150 0.00266 -0.00015
Ti17 -0.00147 0.00181 0.00550
Ti18 -0.00087 0.00101 0.00365
Ba1 -0.00229 -0.00015 0.00064
Ba2 0.00015 0.00029 0.00069
Ba3 0.00018 0.00052 0.00005
Ba4 0.00016 0.00113 -0.00213
Ba5 0.00107 0.00349 -0.00056
Ba6 0.00061 -0.00090 -0.00024
Ba7 -0.00226 0.00084 0.00119
Ba8 -0.00047 0.00051 -0.00128
Ba9 0.00004 -0.00003 0.00158
Ba10 -0.00030 -0.00334 -0.00109
Ba11 -0.00035 -0.00123 0.00138
Ba12 -0.00011 -0.00061 -0.00083
Ba13 -0.00196 0.00027 0.00050
Ba14 -0.00024 0.00017 0.00063
Ba15 0.00293 0.00907 -0.00687
Ba16 -0.00006 -0.00011 -0.00095
Ba17 0.00024 -0.00080 -0.00154
Ba18 0.00040 -0.00047 0.00210
Ba19 0.00110 0.00016 0.00324
Ba20 -0.00003 -0.00016 -0.00085
Ba21 -0.00064 0.00172 0.00023
Ba22 0.00135 0.00165 -0.00226
Ba23 0.00094 -0.00099 0.00143
Ba24 0.00042 -0.00096 -0.00139

Si18 moved by -0.00016 -0.01495 -0.00126
Si1 0.00129 0.00149 -0.00072
Si2 0.00087 -0.00029 0.00046
Si3 0.00109 -0.00355 -0.00135
Si4 -0.00072 -0.00342 -0.00151
Si5 -0.00035 -0.00029 0.00073
Si6 0.00186 -0.00276 -0.00037
Si7 -0.00052 0.00054 0.00069
Si8 0.00045 -0.00258 -0.00125
Si9 0.00021 -0.00070 -0.00012
Si10 0.00138 -0.00136 -0.00190
Si11 0.00260 -0.00022 -0.00204
Si12 -0.00094 -0.00037 -0.00052
Si13 -0.00118 0.00019 0.00151
Si14 -0.00093 -0.00080 -0.00040
Si15 0.00050 -0.00447 0.00077
Si16 0.00052 -0.00110 -0.00077
Si17 -0.00067 0.00004 -0.00051
Si18 0.00682 0.13292 0.01954
Ti1 -0.00088 -0.00025 -0.00017
Ti2 -0.00038 -0.00020 0.00068
Ti3 0.00027 -0.00104 0.00167
Ti4 0.00830 -0.03004 -0.01353
Ti5 0.00341 -0.01525 0.01603
Ti6 0.00120 0.00034 0.00054
Ti7 -0.00201 -0.00101 0.00210
Ti8 0.00133 0.00094 -0.00082
Ti9 -0.00258 -0.00288 -0.00200
Ti10 -0.00774 -0.01600 -0.01394
Ti11 0.00056 -0.00151 -0.00178
Ti12 0.01477 -0.01350 0.00027
Ti13 0.00251 0.00106 -0.00004
Ti14 -0.00027 -0.00143 -0.00142
Ti15 -0.02502 -0.01927 0.00119
Ti16 -0.00032 -0.00134 -0.00002
Ti17 0.00071 -0.00237 -0.00465
Ti18 -0.00062 -0.00097 0.00150
Ba1 -0.00233 -0.00044 0.00073
Ba2 -0.00010 0.00032 0.00066
Ba3 0.00040 -0.00001 -0.00059
Ba4 -0.00026 0.00078 -0.00204
Ba5 0.00107 0.00334 -0.00055
Ba6 0.00061 -0.00099 0.00004
Ba7 -0.00238 0.00017 0.00169
Ba8 0.00071 -0.00002 0.00006
Ba9 0.00020 0.00000 0.00161
Ba10 -0.00027 -0.00341 -0.00088
Ba11 0.00089 -0.00012 -0.00082
Ba12 -0.00026 -0.00037 -0.00073
Ba13 -0.00190 0.00019 0.00046
Ba14 -0.00025 0.00022 0.00054
Ba15 -0.00213 -0.00920 0.00568
Ba16 0.00039 0.00084 -0.00119
Ba17 0.00035 -0.00122 -0.00085
Ba18 0.00027 -0.00033 0.00206
Ba19 -0.00107 -0.00081 -0.00169
Ba20 0.00016 -0.00051 -0.00068
Ba21 -0.00071 0.00167 0.00006
Ba22 0.00090 0.00153 -0.00155
Ba23 0.00023 0.00029 0.00058
Ba24 -0.00010 -0.00050 -0.00049

Si18 moved by 0.00261 0.00430 0.01413
Si1 0.00126 0.00159 -0.00057
Si2 -0.00009 -0.00005 -0.00039
Si3 -0.00052 0.00161 0.00041
Si4 0.00003 -0.00205 0.00304
Si5 -0.00174 -0.00196 0.00093
Si6 0.00044 -0.00032 0.00078
Si7 0.00055 0.00199 0.00032
Si8 0.00035 0.00077 0.00267
Si9 -0.00032 -0.00100 0.00030
Si10 0.00124 -0.00139 -0.00178
Si11 -0.00191 0.00326 0.00430
Si12 0.00087 0.00239 0.00036
Si13 -0.00129 -0.00029 0.00127
Si14 0.00050 0.00053 0.00111
Si15 -0.00011 0.00006 0.00095
Si16 0.00058 -0.00062 0.00008
Si17 0.00006 -0.00017 -0.00051
Si18 -0.02740 -0.04888 -0.10106
Ti1 0.00098 -0.00042 -0.00041
Ti2 0.00011 -0.00087 -0.00012
Ti3 0.00003 0.00114 0.00092
Ti4 -0.00644 0.02381 0.00856
Ti5 0.00216 -0.01036 0.00662
Ti6 0.00050 -0.00055 -0.00082
Ti7 0.00165 -0.00070 0.00103
Ti8 0.00153 0.00051 0.00006
Ti9 0.02212 0.00023 -0.00281
Ti10 0.00878 0.02253 0.01774
Ti11 -0.00055 -0.00123 0.00029
Ti12 -0.00563 0.00503 0.00348
Ti13 0.00206 0.00109 0.00072
Ti14 0.00003 0.00026 -0.00071
Ti15 0.01481 0.01099 0.00253
Ti16 -0.00159 0.00204 -0.00065
Ti17 -0.01717 -0.00377 0.03331
Ti18 -0.00045 0.00082 0.00281
Ba1 -0.00268 0.00030 0.00076
Ba2 0.00000 0.00023 0.00076
Ba3 -0.00012 0.00108 -0.00022
Ba4 0.00002 0.00115 -0.00202
Ba5 0.00102 0.00339 -0.00053
Ba6 0.00058 -0.00090 -0.00022
Ba7 -0.00213 0.00066 0.00128
Ba8 0.00026 0.00072 -0.00161
Ba9 0.00014 -0.00007 0.00168
Ba10 -0.00019 -0.00347 -0.00109
Ba11 0.00179 -0.00251 0.00002
Ba12 -0.00017 -0.00053 -0.00080
Ba13 -0.00202 0.00007 0.00026
Ba14 -0.00027 0.00019 0.00074
Ba15 0.00015 -0.00364 0.00308
Ba16 0.00042 -0.00001 -0.00122
Ba17 0.00037 -0.00078 -0.00163
Ba18 0.00037 -0.00047 0.00193
Ba19 0.00584 -0.00313 0.01617
Ba20 0.00025 -0.00045 -0.00068
Ba21 -0.00062 0.00174 0.00014
Ba22 0.00115 0.00161 -0.00207
Ba23 0.00040 -0.00031 0.00113
Ba24 0.00001 -0.00085 -0.00063

Si18 moved by -0.00261 -0.00430 -0.01413
Si1 0.00121 0.00151 -0.00085
Si2 -0.00014 0.00020 0.00004
Si3 0.00175 -0.00173 -0.00212
Si4 -0.00031 -0.00348 -0.00035
Si5 0.00161 0.00242 -0.00134
Si6 -0.00011 -0.00011 -0.00077
Si7 -0.00076 -0.00029 0.00004
Si8 -0.00070 -0.00063 -0.00316
Si9 -0.00026 -0.00058 -0.00071
Si10 0.00138 -0.00142 -0.00185
Si11 0.00268 -0.00191 -0.00282
Si12 -0.00117 -0.00086 -0.00144
Si13 -0.00026 0.00099 0.00113
Si14 -0.00066 -0.00067 -0.00070
Si15 0.00014 -0.00022 0.00038
Si16 -0.00105 -0.00007 -0.00056
Si17 -0.00013 -0.00021 -0.00076
Si18 0.02864 0.04856 0.10086
Ti1 -0.00015 -0.00011 0.00109
Ti2 -0.00030 0.00132 0.00083
Ti3 -0.00050 -0.00051 0.00143
Ti4 0.00534 -0.02380 -0.01150
Ti5 -0.00369 0.01023 -0.00504
Ti6 0.00014 0.00049 0.00058
Ti7 -0.00106 -0.00063 0.00067
Ti8 0.00107 0.00029 -0.00092
Ti9 -0.01967 -0.00208 0.00065
Ti10 -0.00866 -0.02111 -0.01693
Ti11 0.00037 -0.00033 -0.00069
Ti12 0.00581 -0.00494 -0.00550
Ti13 0.00156 0.00076 -0.00028
Ti14 -0.00107 0.00084 -0.00002
Ti15 -0.01530 -0.01071 -0.00144
Ti16 -0.00023 -0.00072 0.00044
Ti17 0.01530 0.00298 -0.03067
Ti18 -0.00101 -0.00081 0.00232
Ba1 -0.00194 -0.00089 0.00062
Ba2 0.00006 0.00038 0.00059
Ba3 0.00068 -0.00056 -0.00031
Ba4 -0.00012 0.00076 -0.00215
Ba5 0.00112 0.00344 -0.00058
Ba6 0.00064 -0.00099 0.00001
Ba7 -0.00252 0.00035 0.00161
Ba8 0.00000 -0.00022 0.00039
Ba9 0.00010 0.00004 0.00150
Ba10 -0.00038 -0.00329 -0.00088
Ba11 -0.00124 0.00114 0.00053
Ba12 -0.00020 -0.00044 -0.00076
Ba13 -0.00183 0.00040 0.00067
Ba14 -0.00022 0.00019 0.00044
Ba15 0.00046 0.00325 -0.00399
Ba16 -0.00008 0.00075 -0.00091
Ba17 0.00022 -0.00126 -0.00073
Ba18 0.00030 -0.00033 0.00223
Ba19 -0.00619 0.00255 -0.01556
Ba20 -0.00012 -0.00021 -0.00085
Ba21 -0.00073 0.00165 0.00015
Ba22 0.00112 0.00157 -0.00174
Ba23 0.00075 -0.00036 0.00087
Ba24 0.00032 -0.00061 -0.00125

Ti1 moved by 0.01493 0.00002 0.00140
Si1 0.00135 0.00160 -0.00067
Si2 0.02668 0.00122 -0.01421
Si3 0.04597 0.01210 -0.02170
Si4 0.00004 -0.00346 0.00259
Si5 0.01472 0.01912 0.01451
Si6 0.00995 -0.01100 0.01193
Si7 0.00167 -0.00084 -0.00107
Si8 0.00122 -0.00019 0.00064
Si9 0.00566 0.00802 0.00759
Si10 0.00138 -0.00145 -0.00162
Si11 0.00047 0.00078 0.00083
Si12 -0.00002 0.00119 -0.00115
Si13 -0.00081 0.00034 0.00107
Si14 -0.00006 0.00109 0.00046
Si15 0.00042 -0.00132 0.00041
Si16 -0.00001 -0.00010 0.00000
Si17 0.00644 -0.01215 0.00465
Si18 0.00218 0.00121 0.00017
Ti1 -0.17025 -0.01560 -0.00794
Ti2 0.00382 -0.00065 -0.00435
Ti3 0.01847 0.00956 0.00839
Ti4 0.00468 -0.00296 0.00046
Ti5 0.00199 0.00740 0.00212
Ti6 0.00306 0.00326 0.00220
Ti7 0.00024 -0.01049 -0.00583
Ti8 0.00714 0.00254 -0.00163
Ti9 0.00009 -0.00206 -0.00093
Ti10 0.00096 0.00023 -0.00012
Ti11 0.00030 -0.00124 0.00026
Ti12 0.00075 0.00021 -0.00190
Ti13 0.00183 -0.00063 0.00038
Ti14 0.00129 0.00317 -0.00126
Ti15 0.00225 -0.00080 0.00218
Ti16 -0.00029 -0.00530 0.00321
Ti17 -0.00071 -0.00357 0.00175
Ti18 0.00648 0.00172 0.00046
Ba1 -0.00251 -0.00031 0.00076
Ba2 -0.00001 0.00035 0.00079
Ba3 0.00105 -0.00077 -0.00067
Ba4 0.00004 0.00021 -0.00132
Ba5 0.00088 0.00331 -0.00062
Ba6 0.00064 -0.00100 -0.00015
Ba7 -0.00222 0.00085 0.00153
Ba8 0.00151 0.00045 -0.00092
Ba9 0.00011 0.00003 0.00163
Ba10 -0.00017 -0.00345 -0.00098
Ba11 -0.00007 -0.00094 0.00085
Ba12 0.00162 -0.00085 -0.00166
Ba13 -0.00206 0.00023 0.00045
Ba14 -0.00019 0.00026 0.00068
Ba15 0.00010 -0.00049 -0.00067
Ba16 0.00013 0.00020 -0.00107
Ba17 0.00021 -0.00083 -0.00126
Ba18 0.00031 -0.00037 0.00213
Ba19 -0.00031 -0.00056 0.00119
Ba20 0.00005 -0.00024 -0.00085
Ba21 -0.00076 0.00164 -0.00003
Ba22 0.00107 0.00152 -0.00197
Ba23 0.00122 -0.00016 0.00109
Ba24 0.00001 -0.00001 -0.00087

Ti1 moved by -0.01493 -0.00002 -0.00140
Si1 0.00112 0.00151 -0.00075
Si2 -0.02832 -0.00102 0.01480
Si3 -0.04219 -0.01158 0.01867
Si4 -0.00035 -0.00200 0.00012
Si5 -0.01445 -0.01783 -0.01412
Si6 -0.01003 0.01102 -0.01237
Si7 -0.00180 0.00250 0.00137
Si8 -0.00138 0.00023 -0.00098
Si9 -0.00624 -0.00977 -0.00817
Si10 0.00124 -0.00137 -0.00202
Si11 0.00035 0.00053 0.00057
Si12 -0.00031 0.00034 0.00003
Si13 -0.00074 0.00035 0.00132
Si14 -0.00013 -0.00120 -0.00004
Si15 -0.00039 0.00123 0.00093
Si16 -0.00045 -0.00057 -0.00047
Si17 -0.00654 0.01142 -0.00565
Si18 -0.00096 -0.00143 0.00051
Ti1 0.16991 0.01416 0.00900
Ti2 -0.00403 0.00115 0.00519
Ti3 -0.01966 -0.00898 -0.00655
Ti4 -0.00623 0.00394 -0.00308
Ti5 -0.00314 -0.00750 -0.00043
Ti6 -0.00244 -0.00336 -0.00240
Ti7 0.00040 0.00932 0.00760
Ti8 -0.00476 -0.00205 0.00095
Ti9 0.00183 0.00023 -0.00105
Ti10 -0.00131 -0.00035 -0.00017
Ti11 -0.00048 -0.00029 -0.00068
Ti12 -0.00078 0.00009 0.00014
Ti13 0.00178 0.00253 0.00006
Ti14 -0.00225 -0.00209 0.00045
Ti15 -0.00234 0.00119 -0.00127
Ti16 -0.00149 0.00645 -0.00345
Ti17 -0.00030 0.00300 -0.00047
Ti18 -0.00753 -0.00192 0.00449
Ba1 -0.00211 -0.00029 0.00061
Ba2 0.00006 0.00026 0.00056
Ba3 -0.00051 0.00125 0.00024
Ba4 -0.00011 0.00170 -0.00296
Ba5 0.00127 0.00352 -0.00048
Ba6 0.00058 -0.00089 -0.00005
Ba7 -0.00242 0.00017 0.00132
Ba8 -0.00130 0.00004 -0.00031
Ba9 0.00013 -0.00006 0.00155
Ba10 -0.00040 -0.00331 -0.00098
Ba11 0.00059 -0.00043 -0.00028
Ba12 -0.00200 -0.00012 0.00012
Ba13 -0.00179 0.00022 0.00050
Ba14 -0.00030 0.00013 0.00049
Ba15 0.00053 0.00008 -0.00024
Ba16 0.00019 0.00054 -0.00107
Ba17 0.00039 -0.00120 -0.00112
Ba18 0.00036 -0.00042 0.00204
Ba19 0.00028 -0.00009 0.00025
Ba20 0.00007 -0.00042 -0.00070
Ba21 -0.00058 0.00175 0.00032
Ba22 0.00119 0.00165 -0.00185
Ba23 -0.00005 -0.00052 0.00091
Ba24 0.00030 -0.00146 -0.00099

Ti1 moved by 0.00016 0.01495 0.00126
Si1 0.00127 0.00162 -0.00066
Si2 -0.00111 0.00061 0.00280
Si3 0.01056 0.00279 -0.00691
Si4 -0.00051 -0.00294 0.00202
Si5 0.01517 0.02249 0.01762
Si6 -0.00959 0.01658 -0.01204
Si7 -0.00219 0.00079 0.00042
Si8 -0.00279 0.00118 0.00006
Si9 0.00361 0.01537 0.01896
Si10 0.00132 -0.00151 -0.00178
Si11 0.00152 0.00183 0.00065
Si12 -0.00100 0.00038 -0.00057
Si13 -0.00087 0.00084 0.00185
Si14 0.00079 0.00157 0.00057
Si15 -0.00030 0.00101 0.00068
Si16 -0.00012 -0.00021 -0.00026
Si17 -0.01020 0.02445 -0.01642
Si18 0.00153 -0.00002 -0.00005
Ti1 -0.01542 -0.14496 -0.01697
Ti2 0.00466 0.00214 0.00254
Ti3 -0.00168 0.00672 0.00050
Ti4 -0.00071 0.00198 -0.00184
Ti5 0.00472 0.00184 0.00238
Ti6 0.00356 0.00321 0.00524
Ti7 0.00043 0.01242 0.00783
Ti8 0.01415 0.00848 -0.00680
Ti9 -0.00182 0.00349 -0.00361
Ti10 0.00035 -0.00035 -0.00011
Ti11 -0.00161 -0.00172 -0.00076
Ti12 -0.00050 -0.00006 -0.00187
Ti13 0.00203 0.00177 0.00036
Ti14 0.00045 -0.00343 -0.00136
Ti15 -0.00082 0.00329 0.00060
Ti16 -0.00195 0.00286 -0.00478
Ti17 0.00234 0.00173 0.00498
Ti18 -0.01215 0.00838 0.01085
Ba1 -0.00225 -0.00037 0.00065
Ba2 0.00005 0.00047 0.00063
Ba3 -0.00041 0.00154 -0.00066
Ba4 0.00017 0.00144 -0.00256
Ba5 0.00108 0.00331 -0.00066
Ba6 0.00058 -0.00093 -0.00016
Ba7 -0.00231 0.00080 0.00107
Ba8 -0.00064 0.00060 -0.00043
Ba9 0.00014 0.00006 0.00159
Ba10 -0.00038 -0.00337 -0.00115
Ba11 0.00058 -0.00027 -0.00014
Ba12 -0.00057 -0.00037 -0.00085
Ba13 -0.00191 0.00023 0.00055
Ba14 -0.00029 0.00000 0.00086
Ba15 0.00027 -0.00057 -0.00061
Ba16 0.00040 0.00073 -0.00100
Ba17 0.00032 -0.00114 -0.00113
Ba18 0.00033 -0.00031 0.00210
Ba19 0.00009 0.00001 0.00011
Ba20 -0.00031 0.00079 -0.00117
Ba21 -0.00064 0.00169 0.00017
Ba22 0.00132 0.00159 -0.00197
Ba23 0.00075 -0.00033 0.00122
Ba24 0.00047 -0.00022 -0.00062

Ti1 moved by -0.00016 -0.01495 -0.00126
Si1 0.00119 0.00149 -0.00076
Si2 0.00095 -0.00054 -0.00320
Si3 -0.00927 -0.00308 0.00511
Si4 0.00018 -0.00254 0.00071
Si5 -0.01457 -0.02141 -0.01714
Si6 0.00929 -0.01634 0.01133
Si7 0.00197 0.00095 -0.00002
Si8 0.00252 -0.00110 -0.00043
Si9 -0.00445 -0.01809 -0.02039
Si10 0.00129 -0.00131 -0.00186
Si11 -0.00074 -0.00051 0.00075
Si12 0.00067 0.00110 -0.00053
Si13 -0.00069 -0.00017 0.00055
Si14 -0.00094 -0.00168 -0.00017
Si15 0.00029 -0.00107 0.00068
Si16 -0.00033 -0.00046 -0.00020
Si17 0.01064 -0.02606 0.01602
Si18 -0.00023 -0.00020 0.00077
Ti1 0.01585 0.14507 0.01740
Ti2 -0.00474 -0.00188 -0.00194
Ti3 0.00125 -0.00608 0.00192
Ti4 -0.00074 -0.00103 -0.00076
Ti5 -0.00622 -0.00183 -0.00069
Ti6 -0.00295 -0.00337 -0.00557
Ti7 -0.00010 -0.01288 -0.00573
Ti8 -0.01213 -0.00817 0.00621
Ti9 0.00364 -0.00517 0.00164
Ti10 -0.00064 0.00024 -0.00018
Ti11 0.00145 0.00011 0.00028
Ti12 0.00045 0.00028 0.00009
Ti13 0.00158 0.00005 -0.00005
Ti14 -0.00142 0.00499 0.00067
Ti15 0.00069 -0.00257 0.00023
Ti16 0.00008 -0.00169 0.00460
Ti17 -0.00314 -0.00210 -0.00362
Ti18 0.01104 -0.00878 -0.00585
Ba1 -0.00237 -0.00023 0.00071
Ba2 0.00000 0.00015 0.00072
Ba3 0.00094 -0.00105 0.00026
Ba4 -0.00023 0.00050 -0.00173
Ba5 0.00107 0.00352 -0.00045
Ba6 0.00064 -0.00096 -0.00003
Ba7 -0.00234 0.00020 0.00184
Ba8 0.00091 -0.00014 -0.00079
Ba9 0.00011 -0.00009 0.00160
Ba10 -0.00020 -0.00338 -0.00082
Ba11 -0.00007 -0.00109 0.00069
Ba12 0.00022 -0.00058 -0.00072
Ba13 -0.00194 0.00022 0.00040
Ba14 -0.00020 0.00038 0.00031
Ba15 0.00037 0.00017 -0.00027
Ba16 -0.00009 0.00001 -0.00113
Ba17 0.00027 -0.00089 -0.00124
Ba18 0.00034 -0.00048 0.00207
Ba19 -0.00012 -0.00063 0.00131
Ba20 0.00046 -0.00146 -0.00035
Ba21 -0.00071 0.00170 0.00012
Ba22 0.00094 0.00160 -0.00185
Ba23 0.00041 -0.00036 0.00077
Ba24 -0.00015 -0.00125 -0.00127

Ti1 moved by 0.00261 0.00430 0.01413
Si1 0.00117 0.00164 -0.00064
Si2 -0.01113 0.00047 0.00496
Si3 -0.00345 -0.00259 -0.00098
Si4 -0.00074 -0.00274 0.00172
Si5 0.02016 0.02957 0.02206
Si6 0.00752 -0.00883 0.00740
Si7 -0.00341 0.00032 0.00218
Si8 -0.00115 0.00024 0.00022
Si9 0.00474 0.01746 0.01921
Si10 0.00129 -0.00143 -0.00180
Si11 0.00069 0.00069 0.00076
Si12 -0.00030 0.00044 -0.00102
Si13 -0.00069 0.00080 0.00123
Si14 0.00038 0.00123 -0.00008
Si15 0.00050 0.00031 -0.00024
Si16 -0.00020 0.00036 -0.00003
Si17 0.00724 -0.01215 0.00364
Si18 0.00154 0.00066 -0.00075
Ti1 -0.02939 -0.04974 -0.13001
Ti2 0.00265 -0.00168 0.00391
Ti3 0.00814 0.00821 0.00810
Ti4 0.00163 -0.00192 0.00232
Ti5 0.00248 0.00270 0.00556
Ti6 0.00309 0.00375 0.00361
Ti7 -0.00011 0.00748 0.00780
Ti8 0.00230 -0.00062 0.00272
Ti9 0.00030 0.00061 -0.00119
Ti10 0.00016 0.00001 0.00032
Ti11 -0.00141 -0.00053 -0.00008
Ti12 0.00035 -0.00058 -0.00181
Ti13 0.00182 0.00066 0.00077
Ti14 -0.00203 0.00066 0.00110
Ti15 -0.00101 0.00123 0.00696
Ti16 -0.00198 0.00005 -0.00127
Ti17 0.00005 -0.00174 0.00136
Ti18 -0.00652 0.00493 0.01390
Ba1 -0.00235 -0.00046 0.00088
Ba2 0.00002 0.00039 0.00057
Ba3 -0.00331 -0.00033 0.00780
Ba4 0.00012 0.00114 0.00605
Ba5 0.00089 0.00328 -0.00074
Ba6 0.00058 -0.00093 -0.00018
Ba7 -0.00193 0.00122 0.00232
Ba8 -0.00045 0.00142 0.00096
Ba9 0.00008 -0.00002 0.00155
Ba10 -0.00020 -0.00340 -0.00116
Ba11 0.00089 -0.00154 0.00120
Ba12 0.00001 -0.00115 -0.00025
Ba13 -0.00199 0.00026 0.00047
Ba14 -0.00021 0.00019 0.00056
Ba15 0.00019 -0.00047 -0.00060
Ba16 0.00067 0.00042 -0.00105
Ba17 0.00036 -0.00100 -0.00119
Ba18 0.00044 -0.00026 0.00192
Ba19 -0.00029 -0.00023 0.00030
Ba20 0.00003 -0.00115 -0.00003
Ba21 -0.00060 0.00165 0.00021
Ba22 0.00117 0.00156 -0.00205
Ba23 0.00085 -0.00039 0.00117
Ba24 0.00033 -0.00014 -0.00060

Ti1 moved by -0.00261 -0.00430 -0.01413
Si1 0.00129 0.00147 -0.00078
Si2 0.01050 -0.00037 -0.00525
Si3 0.00452 0.00242 -0.00074
Si4 0.00047 -0.00277 0.00102
Si5 -0.01899 -0.02770 -0.02140
Si6 -0.00745 0.00876 -0.00754
Si7 0.00319 0.00138 -0.00184
Si8 0.00094 -0.00020 -0.00054
Si9 -0.00576 -0.02056 -0.02095
Si10 0.00132 -0.00139 -0.00184
Si11 0.00011 0.00063 0.00063
Si12 -0.00001 0.00107 -0.00008
Si13 -0.00086 -0.00012 0.00115
Si14 -0.00057 -0.00134 0.00051
Si15 -0.00047 -0.00040 0.00154
Si16 -0.00025 -0.00103 -0.00042
Si17 -0.00727 0.01160 -0.00496
Si18 -0.00027 -0.00090 0.00144
Ti1 0.03010 0.04914 0.13110
Ti2 -0.00261 0.00203 -0.00313
Ti3 -0.00890 -0.00764 -0.00584
Ti4 -0.00310 0.00291 -0.00487
Ti5 -0.00405 -0.00258 -0.00384
Ti6 -0.00247 -0.00395 -0.00388
Ti7 0.00060 -0.00837 -0.00606
Ti8 0.00020 0.00148 -0.00358
Ti9 0.00162 -0.00246 -0.00080
Ti10 -0.00050 -0.00014 -0.00062
Ti11 0.00124 -0.00105 -0.00029
Ti12 -0.00040 0.00090 0.00004
Ti13 0.00179 0.00115 -0.00038
Ti14 0.00102 0.00046 -0.00185
Ti15 0.00083 -0.00087 -0.00611
Ti16 0.00018 0.00126 0.00108
Ti17 -0.00099 0.00115 -0.00009
Ti18 0.00520 -0.00510 -0.00873
Ba1 -0.00228 -0.00013 0.00047
Ba2 0.00003 0.00021 0.00077
Ba3 0.00393 0.00091 -0.00843
Ba4 -0.00026 0.00073 -0.01007
Ba5 0.00126 0.00356 -0.00037
Ba6 0.00065 -0.00095 -0.00002
Ba7 -0.00275 -0.00022 0.00057
Ba8 0.00074 -0.00094 -0.00218
Ba9 0.00016 -0.00001 0.00164
Ba10 -0.00036 -0.00335 -0.00080
Ba11 -0.00038 0.00019 -0.00068
Ba12 -0.00038 0.00015 -0.00128
Ba13 -0.00185 0.00020 0.00049
Ba14 -0.00026 0.00020 0.00061
Ba15 0.00044 0.00007 -0.00030
Ba16 -0.00035 0.00031 -0.00107
Ba17 0.00023 -0.00103 -0.00119
Ba18 0.00023 -0.00054 0.00225
Ba19 0.00026 -0.00042 0.00112
Ba20 0.00010 0.00050 -0.00152
Ba21 -0.00075 0.00174 0.00008
Ba22 0.00110 0.00162 -0.00177
Ba23 0.00030 -0.00032 0.00083
Ba24 -0.00002 -0.00131 -0.00123

Ti2 moved by 0.01493 0.00002 0.00140
Si1 0.00128 0.00144 -0.00068
Si2 0.03821 0.02184 0.00527
Si3 0.00252 -0.00866 0.01183
Si4 0.00045 -0.00354 0.00179
Si5 0.00770 -0.01097 -0.00195
Si6 0.00206 -0.00032 0.00249
Si7 -0.00100 0.00132 -0.00152
Si8 0.00092 -0.00010 -0.00081
Si9 0.00099 -0.00117 -0.00055
Si10 0.00130 -0.00133 -0.00197
Si11 0.00062 0.00035 0.00047
Si12 -0.00037 -0.00028 -0.00055
Si13 -0.00077 0.00059 0.00119
Si14 0.00103 -0.00059 0.00063
Si15 -0.00060 0.00142 0.00016
Si16 -0.00027 -0.00012 -0.00020
Si17 0.04237 0.02650 0.00279
Si18 0.00074 0.00010 0.00044
Ti1 0.00377 0.00464 0.00134
Ti2 -0.13235 -0.02972 -0.01829
Ti3 0.01270 0.00283 -0.00752
Ti4 -0.00299 0.00297 -0.00360
Ti5 0.00096 -0.00181 0.00276
Ti6 0.00171 0.00120 0.00220
Ti7 0.00925 -0.00303 0.00321
Ti8 0.00517 -0.00050 -0.00133
Ti9 0.00028 0.00140 -0.00120
Ti10 0.00023 -0.00107 -0.00120
Ti11 -0.00161 -0.00088 -0.00080
Ti12 0.00090 0.00062 -0.00130
Ti13 0.00102 0.00090 -0.00019
Ti14 0.00295 0.00026 0.00078
Ti15 0.00257 -0.00033 0.00217
Ti16 -0.00509 0.00078 0.00364
Ti17 -0.00011 -0.00021 0.00020
Ti18 0.00184 -0.00191 0.00477
Ba1 -0.00233 -0.00033 0.00053
Ba2 -0.00001 0.00050 0.00064
Ba3 0.00078 -0.00005 -0.00001
Ba4 0.00368 0.00187 -0.00392
Ba5 0.00099 0.00337 -0.00047
Ba6 0.00053 -0.00093 -0.00006
Ba7 -0.00202 0.00046 0.00126
Ba8 0.00074 -0.00008 -0.00127
Ba9 0.00016 -0.00003 0.00152
Ba10 -0.00022 -0.00333 -0.00097
Ba11 0.00012 -0.00025 -0.00024
Ba12 -0.00151 -0.00426 0.00074
Ba13 -0.00190 0.00018 0.00053
Ba14 -0.00071 0.00030 0.00040
Ba15 0.00039 -0.00034 -0.00069
Ba16 -0.00012 0.00027 -0.00088
Ba17 0.00036 -0.00111 -0.00121
Ba18 0.00041 -0.00034 0.00208
Ba19 0.00010 -0.00045 0.00089
Ba20 0.00091 0.00005 -0.00065
Ba21 -0.00069 0.00179 0.00016
Ba22 0.00127 0.00154 -0.00197
Ba23 0.00073 -0.00018 0.00043
Ba24 -0.00006 -0.00123 -0.00127

Ti2 moved by -0.01493 -0.00002 -0.00140
Si1 0.00118 0.00167 -0.00074
Si2 -0.03610 -0.02036 -0.00486
Si3 -0.00107 0.00838 -0.01369
Si4 -0.00076 -0.00193 0.00091
Si5 -0.00819 0.01189 0.00169
Si6 -0.00179 -0.00014 -0.00238
Si7 0.00074 0.00036 0.00192
Si8 -0.00118 0.00018 0.00048
Si9 -0.00153 -0.00039 0.00019
Si10 0.00131 -0.00148 -0.00166
Si11 0.00021 0.00101 0.00094
Si12 0.00006 0.00179 -0.00057
Si13 -0.00079 0.00009 0.00121
Si14 -0.00118 0.00044 -0.00024
Si15 0.00065 -0.00152 0.00119
Si16 -0.00018 -0.00057 -0.00025
Si17 -0.04452 -0.02847 -0.00414
Si18 0.00051 -0.00039 0.00029
Ti1 -0.00297 -0.00492 -0.00076
Ti2 0.13185 0.03028 0.01900
Ti3 -0.01301 -0.00228 0.00964
Ti4 0.00146 -0.00194 0.00099
Ti5 -0.00246 0.00174 -0.00104
Ti6 -0.00107 -0.00126 -0.00241
Ti7 -0.00823 0.00169 -0.00141
Ti8 -0.00269 0.00106 0.00034
Ti9 0.00167 -0.00314 -0.00078
Ti10 -0.00054 0.00098 0.00092
Ti11 0.00138 -0.00068 0.00037
Ti12 -0.00088 -0.00030 -0.00049
Ti13 0.00259 0.00088 0.00065
Ti14 -0.00415 0.00087 -0.00158
Ti15 -0.00289 0.00085 -0.00141
Ti16 0.00316 0.00022 -0.00392
Ti17 -0.00080 -0.00046 0.00106
Ti18 -0.00339 0.00195 0.00027
Ba1 -0.00228 -0.00026 0.00085
Ba2 0.00005 0.00011 0.00070
Ba3 -0.00020 0.00058 -0.00059
Ba4 -0.00373 0.00008 -0.00031
Ba5 0.00116 0.00347 -0.00064
Ba6 0.00069 -0.00095 -0.00015
Ba7 -0.00261 0.00057 0.00163
Ba8 -0.00052 0.00049 0.00000
Ba9 0.00008 0.00000 0.00167
Ba10 -0.00035 -0.00342 -0.00099
Ba11 0.00040 -0.00111 0.00079
Ba12 0.00117 0.00333 -0.00227
Ba13 -0.00195 0.00028 0.00042
Ba14 0.00021 0.00007 0.00079
Ba15 0.00026 -0.00007 -0.00020
Ba16 0.00043 0.00045 -0.00126
Ba17 0.00023 -0.00092 -0.00117
Ba18 0.00027 -0.00047 0.00208
Ba19 -0.00011 -0.00021 0.00055
Ba20 -0.00077 -0.00072 -0.00088
Ba21 -0.00065 0.00160 0.00013
Ba22 0.00100 0.00165 -0.00185
Ba23 0.00042 -0.00047 0.00157
Ba24 0.00036 -0.00019 -0.00059

Ti2 moved by 0.00016 0.01495 0.00126
Si1 0.00136 0.00145 -0.00067
Si2 0.01411 0.01110 0.00541
Si3 -0.00300 0.01319 -0.02546
Si4 -0.00028 -0.00296 0.00151
Si5 -0.01097 0.02256 0.00363
Si6 0.00080 -0.00036 0.00050
Si7 -0.00078 0.00117 0.00144
Si8 0.00138 -0.00135 -0.00069
Si9 0.00104 -0.00021 -0.00127
Si10 0.00133 -0.00135 -0.00199
Si11 0.00152 0.00077 0.00125
Si12 -0.00067 0.00055 -0.00083
Si13 -0.00069 0.00059 0.00122
Si14 -0.00158 0.00271 -0.00020
Si15 -0.00005 0.00115 0.00041
Si16 -0.00004 -0.00016 -0.00020
Si17 0.03221 0.01999 0.00095
Si18 -0.00009 0.00040 -0.00089
Ti1 -0.00058 0.00220 -0.00180
Ti2 -0.03430 -0.12460 0.02526
Ti3 -0.00406 0.00049 0.00222
Ti4 -0.00010 0.00415 -0.00439
Ti5 0.00028 0.00487 -0.00345
Ti6 0.00313 -0.00441 -0.00197
Ti7 0.00520 0.00509 -0.00109
Ti8 0.00045 0.00210 -0.00461
Ti9 -0.00123 -0.00105 -0.00020
Ti10 -0.00051 -0.00125 0.00060
Ti11 -0.00022 0.00267 0.00053
Ti12 0.00129 -0.00169 -0.00197
Ti13 0.00285 0.00236 0.00199
Ti14 0.00338 0.00257 0.00222
Ti15 -0.00100 0.00555 -0.00130
Ti16 -0.00332 0.01450 0.00220
Ti17 -0.00225 0.00604 -0.00020
Ti18 -0.00072 0.00608 0.00343
Ba1 -0.00258 -0.00034 0.00056
Ba2 -0.00002 0.00021 0.00055
Ba3 0.00019 -0.00017 0.00007
Ba4 0.00065 0.00201 -0.00094
Ba5 0.00121 0.00339 -0.00057
Ba6 0.00067 -0.00078 0.00008
Ba7 -0.00202 0.00049 0.00197
Ba8 -0.00036 -0.00061 0.00048
Ba9 0.00013 -0.00014 0.00171
Ba10 -0.00033 -0.00337 -0.00074
Ba11 -0.00009 -0.00073 0.00039
Ba12 -0.00204 0.00331 -0.00232
Ba13 -0.00186 0.00012 0.00039
Ba14 -0.00038 0.00004 0.00052
Ba15 -0.00005 -0.00011 -0.00053
Ba16 0.00009 0.00061 -0.00119
Ba17 0.00014 -0.00106 -0.00115
Ba18 0.00016 -0.00047 0.00208
Ba19 0.00046 0.00020 0.00076
Ba20 0.00076 0.00024 -0.00120
Ba21 -0.00057 0.00181 0.00002
Ba22 0.00109 0.00158 -0.00183
Ba23 0.00092 -0.00019 0.00037
Ba24 -0.00009 -0.00093 -0.00111

Ti2 moved by -0.00016 -0.01495 -0.00126
Si1 0.00110 0.00165 -0.00076
Si2 -0.01401 -0.01085 -0.00571
Si3 0.00417 -0.01336 0.02301
Si4 -0.00002 -0.00251 0.00119
Si5 0.00982 -0.02046 -0.00386
Si6 -0.00052 -0.00014 -0.00046
Si7 0.00058 0.00052 -0.00096
Si8 -0.00159 0.00148 0.00037
Si9 -0.00168 -0.00135 0.00085
Si10 0.00129 -0.00147 -0.00164
Si11 -0.00072 0.00053 0.00015
Si12 0.00036 0.00096 -0.00025
Si13 -0.00086 0.00010 0.00116
Si14 0.00150 -0.00290 0.00057
Si15 0.00005 -0.00126 0.00091
Si16 -0.00042 -0.00053 -0.00026
Si17 -0.03368 -0.02082 -0.00221
Si18 0.00136 -0.00064 0.00156
Ti1 0.00153 -0.00268 0.00253
Ti2 0.03598 0.12470 -0.02403
Ti3 0.00364 0.00004 0.00022
Ti4 -0.00136 -0.00317 0.00180
Ti5 -0.00183 -0.00450 0.00490
Ti6 -0.00242 0.00432 0.00172
Ti7 -0.00439 -0.00633 0.00283
Ti8 0.00221 -0.00142 0.00384
Ti9 0.00316 -0.00075 -0.00177
Ti10 0.00016 0.00120 -0.00085
Ti11 0.00003 -0.00419 -0.00094
Ti12 -0.00132 0.00200 0.00018
Ti13 0.00076 -0.00045 -0.00152
Ti14 -0.00450 -0.00162 -0.00308
Ti15 0.00079 -0.00510 0.00218
Ti16 0.00137 -0.01421 -0.00263
Ti17 0.00122 -0.00659 0.00155
Ti18 -0.00070 -0.00625 0.00155
Ba1 -0.00204 -0.00025 0.00081
Ba2 0.00006 0.00041 0.00079
Ba3 0.00039 0.00070 -0.00060
Ba4 -0.00077 -0.00009 -0.00327
Ba5 0.00094 0.00344 -0.00054
Ba6 0.00055 -0.00111 -0.00029
Ba7 -0.00261 0.00051 0.00091
Ba8 0.00062 0.00112 -0.00164
Ba9 0.00012 0.00011 0.00146
Ba10 -0.00023 -0.00338 -0.00123
Ba11 0.00060 -0.00065 0.00015
Ba12 0.00169 -0.00437 0.00101
Ba13 -0.00200 0.00035 0.00056
Ba14 -0.00010 0.00035 0.00065
Ba15 0.00069 -0.00030 -0.00036
Ba16 0.00025 0.00014 -0.00095
Ba17 0.00045 -0.00097 -0.00121
Ba18 0.00051 -0.00032 0.00208
Ba19 -0.00049 -0.00084 0.00067
Ba20 -0.00064 -0.00091 -0.00036
Ba21 -0.00077 0.00158 0.00027
Ba22 0.00117 0.00159 -0.00198
Ba23 0.00022 -0.00049 0.00165
Ba24 0.00037 -0.00051 -0.00075

Ti2 moved by 0.00261 0.00430 0.01413
Si1 0.00103 0.00161 -0.00074
Si2 0.02018 0.01085 0.00545
Si3 0.00234 -0.01920 0.03025
Si4 -0.00072 -0.00176 0.00178
Si5 -0.00021 0.00278 0.00356
Si6 -0.00088 -0.00245 0.00076
Si7 -0.00074 -0.00229 0.00740
Si8 0.00084 -0.00127 -0.00076
Si9 0.00019 0.00098 -0.00060
Si10 0.00142 -0.00116 -0.00182
Si11 0.00093 0.00099 0.00134
Si12 -0.00058 0.00011 -0.00080
Si13 -0.00089 0.00049 0.00124
Si14 -0.00074 0.00082 0.00000
Si15 -0.00117 0.00297 0.00055
Si16 -0.00026 -0.00011 -0.00023
Si17 0.01620 0.00912 0.00175
Si18 -0.00031 -0.00019 -0.00021
Ti1 -0.00401 0.00302 0.00357
Ti2 -0.04090 -0.01070 -0.08957
Ti3 -0.01074 -0.00731 0.01129
Ti4 0.00182 -0.00300 -0.00054
Ti5 0.00014 0.00377 0.00576
Ti6 0.00490 -0.00251 -0.00102
Ti7 0.00282 0.00426 -0.00060
Ti8 -0.00110 -0.00170 -0.00493
Ti9 0.00107 -0.00068 -0.00037
Ti10 0.00002 -0.00141 0.00012
Ti11 -0.00111 0.00082 -0.00014
Ti12 0.00164 0.00058 -0.00081
Ti13 0.00259 0.00094 0.00123
Ti14 0.00318 0.00610 0.00131
Ti15 0.00117 -0.00048 0.00514
Ti16 -0.00120 0.00383 0.00288
Ti17 -0.00056 0.00347 -0.00139
Ti18 0.00523 0.00112 0.01039
Ba1 -0.00229 -0.00035 0.00065
Ba2 0.00036 0.00026 0.00089
Ba3 0.00033 -0.00056 -0.00014
Ba4 0.00272 0.00236 0.00105
Ba5 0.00117 0.00337 -0.00061
Ba6 0.00021 -0.00111 0.00003
Ba7 -0.00154 0.00013 0.00176
Ba8 -0.00103 -0.00087 0.00052
Ba9 -0.00006 -0.00011 0.00225
Ba10 -0.00024 -0.00347 -0.00071
Ba11 0.00016 -0.00015 0.00054
Ba12 -0.00154 -0.00381 0.00546
Ba13 -0.00197 0.00022 0.00032
Ba14 0.00003 -0.00022 0.00052
Ba15 0.00019 -0.00051 -0.00047
Ba16 0.00033 0.00068 -0.00122
Ba17 0.00045 -0.00106 -0.00123
Ba18 0.00005 -0.00055 0.00171
Ba19 -0.00002 -0.00010 0.00113
Ba20 -0.00031 0.00043 -0.00085
Ba21 -0.00044 0.00179 0.00027
Ba22 0.00115 0.00175 -0.00175
Ba23 0.00053 0.00022 0.00017
Ba24 0.00017 -0.00076 -0.00155

Ti2 moved by -0.00261 -0.00430 -0.01413
Si1 0.00142 0.00150 -0.00068
Si2 -0.01993 -0.01046 -0.00572
Si3 -0.00136 0.01996 -0.03331
Si4 0.00047 -0.00370 0.00079
Si5 0.00003 -0.00221 -0.00395
Si6 0.00115 0.00201 -0.00068
Si7 0.00061 0.00410 -0.00703
Si8 -0.00107 0.00136 0.00044
Si9 -0.00086 -0.00252 0.00019
Si10 0.00119 -0.00165 -0.00181
Si11 -0.00013 0.00034 0.00010
Si12 0.00028 0.00140 -0.00027
Si13 -0.00065 0.00020 0.00117
Si14 0.00061 -0.00090 0.00039
Si15 0.00124 -0.00315 0.00081
Si16 -0.00020 -0.00057 -0.00025
Si17 -0.01637 -0.00936 -0.00286
Si18 0.00161 -0.00005 0.00093
Ti1 0.00478 -0.00355 -0.00293
Ti2 0.04072 0.01053 0.09245
Ti3 0.01031 0.00779 -0.00886
Ti4 -0.00338 0.00389 -0.00206
Ti5 -0.00173 -0.00401 -0.00395
Ti6 -0.00426 0.00238 0.00069
Ti7 -0.00212 -0.00548 0.00224
Ti8 0.00374 0.00241 0.00406
Ti9 0.00090 -0.00108 -0.00160
Ti10 -0.00038 0.00132 -0.00043
Ti11 0.00092 -0.00235 -0.00026
Ti12 -0.00168 -0.00025 -0.00100
Ti13 0.00103 0.00089 -0.00075
Ti14 -0.00436 -0.00512 -0.00216
Ti15 -0.00144 0.00083 -0.00423
Ti16 -0.00062 -0.00259 -0.00319
Ti17 -0.00037 -0.00412 0.00265
Ti18 -0.00694 -0.00144 -0.00629
Ba1 -0.00232 -0.00023 0.00075
Ba2 -0.00032 0.00035 0.00046
Ba3 0.00024 0.00108 -0.00043
Ba4 -0.00282 -0.00045 -0.00528
Ba5 0.00097 0.00347 -0.00049
Ba6 0.00101 -0.00078 -0.00023
Ba7 -0.00309 0.00089 0.00113
Ba8 0.00135 0.00143 -0.00163
Ba9 0.00030 0.00008 0.00093
Ba10 -0.00032 -0.00329 -0.00126
Ba11 0.00036 -0.00123 -0.00001
Ba12 0.00126 0.00274 -0.00685
Ba13 -0.00188 0.00024 0.00063
Ba14 -0.00053 0.00061 0.00065
Ba15 0.00046 0.00009 -0.00042
Ba16 -0.00001 0.00004 -0.00091
Ba17 0.00014 -0.00097 -0.00114
Ba18 0.00062 -0.00026 0.00244
Ba19 0.00000 -0.00056 0.00028
Ba20 0.00045 -0.00108 -0.00070
Ba21 -0.00090 0.00159 0.00003
Ba22 0.00112 0.00144 -0.00207
Ba23 0.00060 -0.00085 0.00184
Ba24 0.00014 -0.00067 -0.00031

Ti3 moved by 0.01493 0.00002 0.00140
Si1 0.00119 0.00164 -0.00069
Si2 -0.00146 -0.00080 0.01121
Si3 0.03806 -0.01252 -0.00460
Si4 0.00057 -0.00302 0.00160
Si5 0.00333 0.00167 0.00195
Si6 0.01356 0.02215 -0.00573
Si7 0.02503 0.00424 0.03066
Si8 -0.00001 -0.00083 -0.00045
Si9 0.02348 -0.01621 -0.00549
Si10 0.00131 -0.00132 -0.00185
Si11 0.00063 0.00047 0.00063
Si12 -0.00045 0.00107 0.00013
Si13 -0.00096 0.00049 0.00123
Si14 -0.00138 -0.00130 -0.00010
Si15 -0.00034 -0.00056 0.00095
Si16 -0.00052 -0.00029 -0.00056
Si17 0.00168 -0.00100 -0.00094
Si18 0.00106 -0.00071 0.00071
Ti1 0.01986 -0.00251 0.00745
Ti2 0.01287 -0.00262 -0.01102
Ti3 -0.16744 0.01449 -0.03256
Ti4 0.00438 0.00205 -0.00177
Ti5 0.00314 0.00506 0.00037
Ti6 0.00036 0.00398 -0.00180
Ti7 -0.00213 -0.00386 -0.00284
Ti8 0.00553 0.00265 0.00187
Ti9 0.00107 -0.00355 -0.00159
Ti10 0.00046 -0.00055 -0.00016
Ti11 0.00095 0.00005 0.00121
Ti12 -0.00073 0.00045 -0.00120
Ti13 0.00337 0.00012 0.00083
Ti14 0.00073 -0.00144 -0.00032
Ti15 0.00575 0.00363 0.00191
Ti16 -0.00065 -0.00099 0.00291
Ti17 -0.00166 -0.00221 -0.00015
Ti18 0.00765 -0.00675 0.00583
Ba1 -0.00194 -0.00027 0.00043
Ba2 0.00007 0.00013 0.00075
Ba3 0.00342 0.00049 0.00103
Ba4 0.00036 0.00082 -0.00104
Ba5 0.00084 0.00347 -0.00043
Ba6 0.00054 -0.00101 -0.00011
Ba7 -0.00237 0.00005 0.00140
Ba8 0.00042 0.00032 -0.00105
Ba9 0.00014 0.00005 0.00165
Ba10 -0.00020 -0.00342 -0.00121
Ba11 -0.00031 -0.00197 0.00105
Ba12 0.00043 -0.00062 -0.00102
Ba13 -0.00181 0.00027 0.00034
Ba14 -0.00008 0.00005 0.00067
Ba15 0.00042 -0.00039 -0.00034
Ba16 0.00050 0.00088 -0.00076
Ba17 0.00029 -0.00102 -0.00109
Ba18 0.00033 -0.00035 0.00206
Ba19 -0.00005 -0.00033 0.00108
Ba20 -0.00054 -0.00063 -0.00044
Ba21 -0.00064 0.00165 0.00004
Ba22 0.00105 0.00165 -0.00216
Ba23 0.00095 -0.00046 0.00209
Ba24 -0.00014 -0.00054 -0.00063

Ti3 moved by -0.01493 -0.00002 -0.00140
Si1 0.00128 0.00147 -0.00073
Si2 0.00128 0.00101 -0.01165
Si3 -0.03912 0.01330 0.00282
Si4 -0.00091 -0.00239 0.00110
Si5 -0.00349 -0.00118 -0.00235
Si6 -0.01314 -0.02187 0.00580
Si7 -0.02573 -0.00270 -0.03151
Si8 -0.00018 0.00092 0.00012
Si9 -0.02296 0.01355 0.00475
Si10 0.00130 -0.00149 -0.00178
Si11 0.00017 0.00084 0.00079
Si12 0.00014 0.00044 -0.00124
Si13 -0.00059 0.00020 0.00116
Si14 0.00122 0.00121 0.00053
Si15 0.00036 0.00043 0.00037
Si16 0.00007 -0.00040 0.00009
Si17 -0.00183 0.00057 -0.00032
Si18 0.00021 0.00046 0.00000
Ti1 -0.01840 0.00210 -0.00630
Ti2 -0.01342 0.00321 0.01234
Ti3 0.16819 -0.01447 0.03568
Ti4 -0.00576 -0.00124 -0.00082
Ti5 -0.00489 -0.00491 0.00126
Ti6 0.00022 -0.00412 0.00164
Ti7 0.00277 0.00264 0.00457
Ti8 -0.00283 -0.00200 -0.00259
Ti9 0.00091 0.00167 -0.00037
Ti10 -0.00081 0.00046 -0.00015
Ti11 -0.00116 -0.00155 -0.00162
Ti12 0.00072 -0.00012 -0.00057
Ti13 0.00028 0.00180 -0.00040
Ti14 -0.00175 0.00249 -0.00040
Ti15 -0.00590 -0.00323 -0.00105
Ti16 -0.00126 0.00223 -0.00317
Ti17 0.00071 0.00159 0.00148
Ti18 -0.00903 0.00667 -0.00087
Ba1 -0.00268 -0.00033 0.00096
Ba2 -0.00002 0.00048 0.00061
Ba3 -0.00288 0.00004 -0.00174
Ba4 -0.00041 0.00109 -0.00312
Ba5 0.00131 0.00336 -0.00068
Ba6 0.00068 -0.00087 -0.00009
Ba7 -0.00223 0.00098 0.00145
Ba8 -0.00022 0.00014 -0.00020
Ba9 0.00010 -0.00009 0.00154
Ba10 -0.00037 -0.00334 -0.00075
Ba11 0.00083 0.00063 -0.00050
Ba12 -0.00083 -0.00035 -0.00058
Ba13 -0.00204 0.00018 0.00061
Ba14 -0.00042 0.00034 0.00050
Ba15 0.00021 -0.00003 -0.00056
Ba16 -0.00017 -0.00014 -0.00138
Ba17 0.00030 -0.00102 -0.00128
Ba18 0.00035 -0.00045 0.00211
Ba19 -0.00002 -0.00035 0.00035
Ba20 0.00066 -0.00004 -0.00110
Ba21 -0.00071 0.00173 0.00026
Ba22 0.00122 0.00153 -0.00166
Ba23 0.00018 -0.00018 -0.00009
Ba24 0.00046 -0.00091 -0.00126

Ti3 moved by 0.00016 0.01495 0.00126
Si1 0.00120 0.00160 -0.00057
Si2 0.00101 -0.00070 0.01309
Si3 -0.01091 0.00668 -0.00170
Si4 -0.00079 -0.00412 0.00121
Si5 -0.00300 0.00000 0.00038
Si6 0.02608 0.04134 -0.00566
Si7 0.00691 0.00020 0.00695
Si8 -0.00003 0.00097 0.00002
Si9 -0.01609 0.01229 0.00346
Si10 0.00130 -0.00136 -0.00171
Si11 0.00067 0.00040 0.00044
Si12 -0.00104 0.00113 -0.00002
Si13 -0.00042 0.00076 0.00129
Si14 0.00072 0.00162 -0.00089
Si15 0.00086 0.00002 0.00092
Si16 -0.00006 -0.00005 0.00014
Si17 -0.00149 0.00038 0.00043
Si18 0.00073 0.00113 0.00081
Ti1 0.01001 0.00550 0.00591
Ti2 0.00256 0.00124 -0.00765
Ti3 0.00996 -0.13109 -0.01347
Ti4 0.00051 0.01249 -0.00659
Ti5 -0.01129 0.01744 0.01132
Ti6 -0.00241 0.01628 0.00286
Ti7 -0.00325 -0.00403 -0.00403
Ti8 -0.00625 0.00799 -0.00951
Ti9 0.00408 0.00253 -0.00162
Ti10 0.00011 -0.00045 -0.00078
Ti11 0.00035 -0.00283 0.00115
Ti12 0.00031 0.00108 -0.00107
Ti13 0.00014 0.00206 0.00001
Ti14 -0.00183 0.00354 0.00084
Ti15 -0.00237 0.00257 0.00302
Ti16 -0.00346 -0.00294 0.00026
Ti17 0.00023 -0.00034 -0.00206
Ti18 0.00134 0.00168 0.00548
Ba1 -0.00239 -0.00029 0.00054
Ba2 -0.00003 0.00006 0.00079
Ba3 -0.00065 0.00201 0.00020
Ba4 -0.00037 0.00060 -0.00246
Ba5 0.00089 0.00335 -0.00050
Ba6 0.00045 -0.00098 0.00001
Ba7 -0.00263 0.00093 0.00093
Ba8 0.00069 0.00094 -0.00018
Ba9 0.00013 0.00011 0.00166
Ba10 -0.00024 -0.00332 -0.00111
Ba11 -0.00045 -0.00049 0.00034
Ba12 0.00053 -0.00015 -0.00149
Ba13 -0.00211 0.00020 0.00051
Ba14 -0.00022 0.00022 0.00050
Ba15 0.00009 0.00048 -0.00053
Ba16 0.00030 0.00055 -0.00144
Ba17 0.00033 -0.00105 -0.00130
Ba18 0.00038 -0.00032 0.00210
Ba19 -0.00076 -0.00048 0.00121
Ba20 -0.00051 0.00029 -0.00111
Ba21 -0.00055 0.00173 0.00009
Ba22 0.00129 0.00173 -0.00179
Ba23 0.00131 -0.00068 0.00140
Ba24 0.00011 -0.00045 -0.00101

Ti3 moved by -0.00016 -0.01495 -0.00126
Si1 0.00127 0.00150 -0.00085
Si2 -0.00131 0.00084 -0.01333
Si3 0.01193 -0.00685 -0.00007
Si4 0.00046 -0.00143 0.00150
Si5 0.00283 0.00045 -0.00076
Si6 -0.02433 -0.03968 0.00548
Si7 -0.00686 0.00156 -0.00647
Si8 -0.00015 -0.00085 -0.00034
Si9 0.01641 -0.01431 -0.00414
Si10 0.00132 -0.00146 -0.00192
Si11 0.00013 0.00095 0.00096
Si12 0.00075 0.00041 -0.00109
Si13 -0.00113 -0.00006 0.00112
Si14 -0.00088 -0.00176 0.00130
Si15 -0.00093 -0.00016 0.00044
Si16 -0.00040 -0.00066 -0.00060
Si17 0.00141 -0.00073 -0.00176
Si18 0.00052 -0.00135 -0.00010
Ti1 -0.00914 -0.00600 -0.00524
Ti2 -0.00287 -0.00058 0.00832
Ti3 -0.01272 0.12957 0.01579
Ti4 -0.00199 -0.01092 0.00375
Ti5 0.00958 -0.01671 -0.00914
Ti6 0.00316 -0.01716 -0.00325
Ti7 0.00380 0.00268 0.00570
Ti8 0.00891 -0.00733 0.00909
Ti9 -0.00212 -0.00424 -0.00031
Ti10 -0.00044 0.00037 0.00052
Ti11 -0.00054 0.00138 -0.00158
Ti12 -0.00033 -0.00079 -0.00073
Ti13 0.00354 -0.00022 0.00040
Ti14 0.00084 -0.00253 -0.00155
Ti15 0.00204 -0.00221 -0.00215
Ti16 0.00167 0.00419 -0.00039
Ti17 -0.00116 -0.00031 0.00331
Ti18 -0.00278 -0.00186 -0.00043
Ba1 -0.00223 -0.00030 0.00083
Ba2 0.00008 0.00056 0.00056
Ba3 0.00118 -0.00145 -0.00073
Ba4 0.00029 0.00129 -0.00175
Ba5 0.00126 0.00348 -0.00060
Ba6 0.00077 -0.00091 -0.00021
Ba7 -0.00198 0.00006 0.00190
Ba8 -0.00045 -0.00047 -0.00103
Ba9 0.00011 -0.00014 0.00153
Ba10 -0.00033 -0.00343 -0.00086
Ba11 0.00093 -0.00085 0.00020
Ba12 -0.00086 -0.00082 -0.00009
Ba13 -0.00174 0.00026 0.00045
Ba14 -0.00027 0.00017 0.00068
Ba15 0.00055 -0.00088 -0.00036
Ba16 0.00001 0.00019 -0.00070
Ba17 0.00026 -0.00097 -0.00107
Ba18 0.00029 -0.00047 0.00206
Ba19 0.00073 -0.00017 0.00021
Ba20 0.00063 -0.00096 -0.00045
Ba21 -0.00079 0.00165 0.00021
Ba22 0.00097 0.00144 -0.00203
Ba23 -0.00015 0.00001 0.00065
Ba24 0.00021 -0.00101 -0.00088

Ti3 moved by 0.00261 0.00430 0.01413
Si1 0.00107 0.00163 -0.00038
Si2 0.00081 0.00656 0.05094
Si3 0.00966 -0.00153 -0.00283
Si4 0.00238 -0.00601 0.00604
Si5 -0.00374 0.00100 0.00162
Si6 0.00895 0.01399 -0.00281
Si7 0.03039 0.00471 0.04371
Si8 -0.00008 0.00003 0.00015
Si9 -0.00252 -0.00059 0.00486
Si10 0.00128 -0.00131 -0.00175
Si11 0.00095 0.00047 0.00050
Si12 -0.00118 0.00129 0.00009
Si13 -0.00063 0.00084 0.00094
Si14 -0.00093 -0.00133 -0.00081
Si15 0.00052 -0.00010 0.00070
Si16 -0.00019 -0.00038 -0.00001
Si17 0.00117 0.00006 -0.00001
Si18 0.00158 -0.00031 0.00027
Ti1 0.01286 -0.00019 0.00907
Ti2 -0.00608 -0.00003 0.00730
Ti3 -0.04277 -0.03603 -0.15136
Ti4 -0.00381 0.00116 0.00669
Ti5 -0.00766 0.01413 0.01432
Ti6 -0.00061 0.00876 0.00191
Ti7 -0.00275 -0.00724 -0.00526
Ti8 0.00629 -0.00176 0.00476
Ti9 0.00260 0.00055 -0.00115
Ti10 -0.00044 -0.00057 -0.00070
Ti11 -0.00003 -0.00223 0.00095
Ti12 -0.00042 0.00039 -0.00083
Ti13 -0.00156 0.00470 0.00175
Ti14 0.00103 -0.00073 0.00140
Ti15 0.00040 0.00026 0.00022
Ti16 -0.00080 -0.00157 0.00062
Ti17 -0.00014 -0.00062 -0.00159
Ti18 -0.00116 -0.00153 0.00657
Ba1 -0.00213 -0.00024 0.00026
Ba2 -0.00011 0.00015 0.00103
Ba3 -0.00082 0.00092 0.00387
Ba4 -0.00134 0.00219 -0.00223
Ba5 0.00098 0.00337 -0.00063
Ba6 0.00072 -0.00104 -0.00007
Ba7 -0.00336 0.00114 0.00254
Ba8 0.00163 -0.00009 0.00003
Ba9 0.00011 0.00014 0.00161
Ba10 -0.00034 -0.00326 -0.00114
Ba11 0.00039 -0.00050 -0.00065
Ba12 -0.00109 -0.00062 0.00112
Ba13 -0.00207 -0.00004 0.00045
Ba14 -0.00028 0.00030 0.00062
Ba15 0.00022 0.00004 -0.00058
Ba16 0.00026 0.00067 -0.00135
Ba17 0.00043 -0.00095 -0.00116
Ba18 0.00034 -0.00041 0.00224
Ba19 -0.00006 -0.00006 0.00045
Ba20 0.00001 -0.00082 -0.00054
Ba21 -0.00069 0.00175 0.00006
Ba22 0.00142 0.00159 -0.00253
Ba23 0.00131 -0.00037 0.00194
Ba24 -0.00001 -0.00031 -0.00126

Ti3 moved by -0.00261 -0.00430 -0.01413
Si1 0.00140 0.00148 -0.00104
Si2 -0.00074 -0.00567 -0.04835
Si3 -0.00832 0.00124 0.00128
Si4 -0.00273 0.00068 -0.00349
Si5 0.00365 -0.00052 -0.00199
Si6 -0.00860 -0.01443 0.00285
Si7 -0.03239 -0.00306 -0.04581
Si8 -0.00015 0.00000 -0.00042
Si9 0.00216 -0.00095 -0.00528
Si10 0.00134 -0.00151 -0.00189
Si11 -0.00013 0.00083 0.00093
Si12 0.00085 0.00024 -0.00121
Si13 -0.00091 -0.00016 0.00145
Si14 0.00075 0.00124 0.00122
Si15 -0.00047 0.00001 0.00065
Si16 -0.00027 -0.00029 -0.00046
Si17 -0.00124 -0.00037 -0.00126
Si18 -0.00033 0.00004 0.00043
Ti1 -0.01164 -0.00030 -0.00829
Ti2 0.00550 0.00034 -0.00662
Ti3 0.04353 0.03617 0.15317
Ti4 0.00216 -0.00007 -0.00916
Ti5 0.00609 -0.01366 -0.01258
Ti6 0.00129 -0.00931 -0.00201
Ti7 0.00331 0.00580 0.00674
Ti8 -0.00373 0.00228 -0.00569
Ti9 -0.00065 -0.00231 -0.00079
Ti10 0.00015 0.00049 0.00041
Ti11 -0.00017 0.00073 -0.00136
Ti12 0.00038 -0.00009 -0.00091
Ti13 0.00517 -0.00280 -0.00132
Ti14 -0.00216 0.00189 -0.00220
Ti15 -0.00057 0.00005 0.00061
Ti16 -0.00105 0.00278 -0.00086
Ti17 -0.00085 0.00004 0.00283
Ti18 -0.00034 0.00156 -0.00131
Ba1 -0.00248 -0.00036 0.00113
Ba2 0.00016 0.00046 0.00033
Ba3 0.00137 -0.00039 -0.00448
Ba4 0.00123 -0.00024 -0.00192
Ba5 0.00117 0.00346 -0.00046
Ba6 0.00050 -0.00085 -0.00012
Ba7 -0.00118 -0.00019 0.00011
Ba8 -0.00136 0.00059 -0.00122
Ba9 0.00013 -0.00018 0.00159
Ba10 -0.00023 -0.00350 -0.00083
Ba11 0.00016 -0.00089 0.00119
Ba12 0.00070 -0.00039 -0.00265
Ba13 -0.00179 0.00051 0.00050
Ba14 -0.00021 0.00009 0.00054
Ba15 0.00044 -0.00047 -0.00032
Ba16 0.00008 0.00009 -0.00079
Ba17 0.00016 -0.00107 -0.00121
Ba18 0.00033 -0.00039 0.00192
Ba19 0.00003 -0.00060 0.00096
Ba20 0.00011 0.00013 -0.00099
Ba21 -0.00065 0.00164 0.00024
Ba22 0.00085 0.00159 -0.00130
Ba23 -0.00018 -0.00029 0.00005
Ba24 0.00032 -0.00114 -0.00060

Ti4 moved by 0.01493 0.00002 0.00140
Si1 0.00120 0.00154 -0.00096
Si2 0.00069 0.00067 -0.00127
Si3 0.02660 0.02064 -0.01514
Si4 0.00897 -0.00181 0.00510
Si5 0.00069 0.00102 -0.00139
Si6 0.04073 -0.00593 0.02076
Si7 0.00797 0.01070 0.00159
Si8 -0.00047 -0.00008 0.00004
Si9 -0.00038 -0.00141 0.00044
Si10 0.00158 -0.00139 -0.00192
Si11 0.00004 0.00095 0.00085
Si12 -0.00027 0.00042 -0.00083
Si13 -0.00053 0.00100 0.00134
Si14 0.00043 -0.00002 0.00050
Si15 0.00002 0.00030 0.00082
Si16 0.00045 0.00018 -0.00012
Si17 -0.00041 -0.00023 -0.00084
Si18 0.00612 -0.00736 -0.00357
Ti1 0.00580 -0.00054 0.00234
Ti2 -0.00284 0.00037 0.00361
Ti3 0.00516 0.00129 -0.00246
Ti4 -0.11789 -0.02546 -0.01504
Ti5 -0.00048 0.00314 0.00398
Ti6 -0.00029 0.00109 -0.00051
Ti7 0.00605 -0.00180 -0.00101
Ti8 0.00129 -0.00164 0.00122
Ti9 0.00227 -0.00167 0.00037
Ti10 -0.00007 -0.00008 -0.00027
Ti11 -0.00093 0.00089 0.00051
Ti12 0.00187 -0.00095 -0.00387
Ti13 0.00282 0.00024 0.00025
Ti14 -0.00100 0.00040 -0.00017
Ti15 0.00076 0.00320 0.01167
Ti16 -0.00093 0.00142 -0.00014
Ti17 -0.00013 -0.00292 -0.00117
Ti18 0.00223 0.00429 0.00109
Ba1 -0.00244 -0.00023 0.00113
Ba2 -0.00007 0.00026 0.00088
Ba3 0.00079 0.00212 -0.00136
Ba4 0.00017 0.00101 -0.00248
Ba5 0.00109 0.00343 -0.00041
Ba6 0.00057 -0.00093 -0.00011
Ba7 -0.00264 0.00208 0.00116
Ba8 -0.00065 0.00000 -0.00120
Ba9 0.00015 -0.00004 0.00151
Ba10 -0.00030 -0.00348 -0.00076
Ba11 0.00338 0.00216 -0.00580
Ba12 -0.00008 -0.00050 -0.00118
Ba13 -0.00162 0.00003 0.00084
Ba14 -0.00023 0.00019 0.00065
Ba15 0.00087 -0.00091 0.00015
Ba16 0.00015 0.00020 -0.00106
Ba17 -0.00016 -0.00109 -0.00144
Ba18 0.00050 -0.00039 0.00184
Ba19 0.00240 -0.00590 0.00429
Ba20 -0.00019 -0.00041 -0.00079
Ba21 -0.00066 0.00174 0.00020
Ba22 0.00131 0.00187 -0.00177
Ba23 0.00062 -0.00115 0.00086
Ba24 -0.00011 -0.00051 -0.00095

Ti4 moved by -0.01493 -0.00002 -0.00140
Si1 0.00126 0.00156 -0.00048
Si2 -0.00094 -0.00051 0.00093
Si3 -0.02587 -0.02170 0.01423
Si4 -0.00928 -0.00368 -0.00235
Si5 -0.00084 -0.00057 0.00105
Si6 -0.03806 0.00523 -0.01889
Si7 -0.00795 -0.00903 -0.00126
Si8 0.00024 0.00014 -0.00034
Si9 -0.00020 -0.00014 -0.00085
Si10 0.00103 -0.00143 -0.00172
Si11 0.00075 0.00036 0.00055
Si12 -0.00003 0.00111 -0.00028
Si13 -0.00102 -0.00029 0.00106
Si14 -0.00065 -0.00011 -0.00009
Si15 0.00001 -0.00040 0.00051
Si16 -0.00094 -0.00089 -0.00036
Si17 0.00032 -0.00017 -0.00041
Si18 -0.00476 0.00720 0.00441
Ti1 -0.00508 -0.00004 -0.00152
Ti2 0.00265 0.00018 -0.00298
Ti3 -0.00558 -0.00076 0.00488
Ti4 0.11418 0.02763 0.00954
Ti5 -0.00105 -0.00315 -0.00256
Ti6 0.00096 -0.00120 0.00030
Ti7 -0.00537 0.00041 0.00275
Ti8 0.00132 0.00246 -0.00204
Ti9 -0.00020 -0.00014 -0.00235
Ti10 -0.00030 -0.00003 -0.00006
Ti11 0.00077 -0.00239 -0.00087
Ti12 -0.00192 0.00129 0.00206
Ti13 0.00081 0.00160 0.00020
Ti14 -0.00005 0.00069 -0.00059
Ti15 -0.00118 -0.00287 -0.01079
Ti16 -0.00085 -0.00010 -0.00006
Ti17 -0.00086 0.00235 0.00253
Ti18 -0.00375 -0.00428 0.00406
Ba1 -0.00218 -0.00036 0.00022
Ba2 0.00012 0.00036 0.00047
Ba3 -0.00027 -0.00171 0.00081
Ba4 -0.00028 0.00090 -0.00168
Ba5 0.00106 0.00341 -0.00071
Ba6 0.00065 -0.00096 -0.00009
Ba7 -0.00201 -0.00106 0.00173
Ba8 0.00090 0.00048 -0.00001
Ba9 0.00009 0.00002 0.00167
Ba10 -0.00028 -0.00327 -0.00120
Ba11 -0.00272 -0.00348 0.00638
Ba12 -0.00030 -0.00048 -0.00036
Ba13 -0.00222 0.00041 0.00012
Ba14 -0.00026 0.00019 0.00053
Ba15 -0.00023 0.00047 -0.00104
Ba16 0.00018 0.00054 -0.00109
Ba17 0.00076 -0.00091 -0.00094
Ba18 0.00017 -0.00040 0.00233
Ba19 -0.00235 0.00529 -0.00289
Ba20 0.00031 -0.00027 -0.00075
Ba21 -0.00068 0.00166 0.00010
Ba22 0.00096 0.00130 -0.00201
Ba23 0.00055 0.00051 0.00113
Ba24 0.00044 -0.00095 -0.00093

Ti4 moved by 0.00016 0.01495 0.00126
Si1 0.00127 0.00141 -0.00092
Si2 -0.00051 -0.00040 -0.00038
Si3 0.02685 0.01893 -0.01661
Si4 0.00080 0.00408 0.00937
Si5 -0.00074 0.00043 0.00157
Si6 -0.00273 0.00507 -0.00134
Si7 0.00952 0.03892 0.00235
Si8 -0.00081 0.00044 -0.00097
Si9 0.00040 -0.00098 0.00021
Si10 0.00129 -0.00132 -0.00193
Si11 0.00067 0.00006 0.00065
Si12 -0.00112 0.00147 -0.00084
Si13 -0.00110 0.00071 0.00100
Si14 0.00042 -0.00038 0.00031
Si15 0.00028 0.00059 0.00068
Si16 0.00128 0.00057 0.00042
Si17 -0.00047 -0.00100 -0.00079
Si18 -0.00783 0.02982 0.01963
Ti1 -0.00259 0.00143 -0.00182
Ti2 0.00262 0.00408 -0.00485
Ti3 0.00162 0.01144 -0.00127
Ti4 -0.02807 -0.13625 -0.00254
Ti5 -0.00314 0.00350 0.00449
Ti6 0.00094 -0.00058 0.00014
Ti7 0.00148 -0.00134 0.00329
Ti8 0.00055 0.00148 -0.00010
Ti9 0.00047 -0.00009 -0.00207
Ti10 -0.00140 0.00093 0.00001
Ti11 -0.00002 0.00060 -0.00068
Ti12 -0.00146 0.00118 0.00334
Ti13 0.00073 0.00167 0.00085
Ti14 -0.00014 -0.00013 -0.00063
Ti15 0.00466 0.00236 -0.00158
Ti16 -0.00111 0.00156 -0.00039
Ti17 -0.00217 0.00100 -0.00033
Ti18 -0.00002 0.00793 0.00145
Ba1 -0.00334 -0.00053 0.00048
Ba2 -0.00004 0.00031 0.00039
Ba3 -0.00007 0.00229 -0.00275
Ba4 -0.00013 0.00124 -0.00254
Ba5 0.00119 0.00379 -0.00014
Ba6 0.00064 -0.00104 -0.00004
Ba7 -0.00181 0.00045 0.00009
Ba8 0.00069 -0.00048 -0.00050
Ba9 0.00014 0.00006 0.00175
Ba10 -0.00001 -0.00333 -0.00065
Ba11 0.00571 -0.00169 -0.00227
Ba12 -0.00036 -0.00080 -0.00029
Ba13 -0.00165 0.00047 0.00036
Ba14 -0.00023 0.00015 0.00041
Ba15 0.00010 -0.00383 0.00007
Ba16 0.00038 0.00061 -0.00104
Ba17 -0.00006 -0.00098 -0.00084
Ba18 0.00018 -0.00050 0.00220
Ba19 -0.00289 0.00184 -0.00296
Ba20 0.00022 -0.00060 -0.00074
Ba21 -0.00071 0.00167 0.00010
Ba22 0.00092 0.00133 -0.00060
Ba23 0.00078 0.00145 0.00100
Ba24 -0.00009 -0.00100 -0.00119

Ti4 moved by -0.00016 -0.01495 -0.00126
Si1 0.00119 0.00169 -0.00052
Si2 0.00029 0.00058 0.00009
Si3 -0.02649 -0.01944 0.01550
Si4 -0.00115 -0.00992 -0.00705
Si5 0.00059 0.00009 -0.00198
Si6 0.00302 -0.00543 0.00130
Si7 -0.01036 -0.03996 -0.00258
Si8 0.00055 -0.00038 0.00063
Si9 -0.00098 -0.00062 -0.00062
Si10 0.00133 -0.00150 -0.00171
Si11 0.00013 0.00126 0.00076
Si12 0.00080 0.00006 -0.00028
Si13 -0.00047 -0.00001 0.00139
Si14 -0.00062 0.00025 0.00009
Si15 -0.00025 -0.00072 0.00065
Si16 -0.00172 -0.00126 -0.00089
Si17 0.00040 0.00061 -0.00050
Si18 0.00849 -0.02839 -0.01770
Ti1 0.00350 -0.00192 0.00249
Ti2 -0.00283 -0.00356 0.00557
Ti3 -0.00214 -0.01152 0.00377
Ti4 0.02915 0.13947 -0.00120
Ti5 0.00162 -0.00359 -0.00298
Ti6 -0.00031 0.00048 -0.00041
Ti7 -0.00080 0.00000 -0.00145
Ti8 0.00208 -0.00061 -0.00075
Ti9 0.00137 -0.00153 0.00005
Ti10 0.00101 -0.00093 -0.00020
Ti11 -0.00012 -0.00212 0.00031
Ti12 0.00137 -0.00082 -0.00505
Ti13 0.00292 0.00020 -0.00042
Ti14 -0.00090 0.00120 -0.00013
Ti15 -0.00505 -0.00201 0.00252
Ti16 -0.00070 -0.00028 0.00022
Ti17 0.00119 -0.00154 0.00157
Ti18 -0.00154 -0.00808 0.00372
Ba1 -0.00130 -0.00007 0.00089
Ba2 0.00009 0.00031 0.00096
Ba3 0.00062 -0.00179 0.00220
Ba4 0.00002 0.00070 -0.00164
Ba5 0.00095 0.00303 -0.00097
Ba6 0.00057 -0.00085 -0.00016
Ba7 -0.00287 0.00053 0.00281
Ba8 -0.00044 0.00093 -0.00072
Ba9 0.00010 -0.00009 0.00144
Ba10 -0.00056 -0.00340 -0.00131
Ba11 -0.00527 0.00033 0.00292
Ba12 -0.00002 -0.00017 -0.00127
Ba13 -0.00219 -0.00002 0.00060
Ba14 -0.00025 0.00024 0.00076
Ba15 0.00055 0.00348 -0.00096
Ba16 -0.00005 0.00014 -0.00110
Ba17 0.00064 -0.00105 -0.00154
Ba18 0.00048 -0.00030 0.00196
Ba19 0.00291 -0.00254 0.00437
Ba20 -0.00009 -0.00007 -0.00080
Ba21 -0.00063 0.00172 0.00020
Ba22 0.00136 0.00184 -0.00316
Ba23 0.00038 -0.00215 0.00100
Ba24 0.00042 -0.00046 -0.00069

Ti4 moved by 0.00261 0.00430 0.01413
Si1 0.00171 0.00158 -0.00127
Si2 0.00178 -0.00061 0.00041
Si3 -0.00441 -0.00803 0.00815
Si4 0.00245 0.00725 0.03051
Si5 -0.00219 -0.00094 0.00147
Si6 0.02606 -0.00115 0.02093
Si7 0.00583 0.02535 0.00394
Si8 -0.00037 0.00211 0.00127
Si9 0.00042 -0.00041 0.00033
Si10 0.00133 -0.00153 -0.00181
Si11 0.00037 0.00054 0.00102
Si12 -0.00125 0.00122 0.00011
Si13 -0.00089 0.00004 0.00093
Si14 0.00065 -0.00010 0.00017
Si15 -0.00064 -0.00037 0.00078
Si16 0.00134 -0.00057 -0.00069
Si17 -0.00019 -0.00030 -0.00061
Si18 -0.00444 0.01752 0.01248
Ti1 0.00173 -0.00061 0.00353
Ti2 -0.00206 -0.00159 0.00151
Ti3 -0.00005 -0.00176 0.00929
Ti4 -0.02770 -0.03251 -0.13880
Ti5 -0.00214 -0.00214 0.02523
Ti6 0.00046 -0.00082 -0.00083
Ti7 0.00460 -0.00030 0.00351
Ti8 0.00126 -0.00102 -0.00103
Ti9 -0.00053 -0.00337 -0.00003
Ti10 -0.00038 0.00039 0.00042
Ti11 -0.00070 0.00118 -0.00001
Ti12 0.00061 0.00018 0.00127
Ti13 0.00174 0.00133 -0.00029
Ti14 -0.00079 0.00035 -0.00085
Ti15 0.00163 0.00140 0.00828
Ti16 -0.00084 0.00085 -0.00037
Ti17 -0.00351 0.00188 0.00206
Ti18 0.00019 0.00155 0.00310
Ba1 -0.00302 -0.00123 0.00138
Ba2 0.00010 0.00040 0.00061
Ba3 0.00058 0.00200 -0.00101
Ba4 -0.00019 0.00100 -0.00224
Ba5 0.00140 0.00347 -0.00022
Ba6 0.00054 -0.00115 -0.00012
Ba7 -0.00046 -0.00045 0.00053
Ba8 -0.00009 0.00032 -0.00006
Ba9 0.00008 0.00019 0.00151
Ba10 -0.00001 -0.00312 -0.00065
Ba11 -0.00497 -0.00201 0.00276
Ba12 -0.00010 -0.00048 -0.00072
Ba13 -0.00227 0.00051 0.00041
Ba14 -0.00030 0.00027 0.00043
Ba15 0.00046 -0.00006 0.00051
Ba16 0.00028 0.00040 -0.00108
Ba17 0.00058 -0.00050 -0.00189
Ba18 0.00028 -0.00052 0.00215
Ba19 0.00493 -0.00750 0.00362
Ba20 0.00019 -0.00066 -0.00103
Ba21 -0.00065 0.00168 0.00036
Ba22 0.00097 0.00084 0.00006
Ba23 0.00045 0.00096 0.00209
Ba24 0.00009 -0.00097 -0.00155

Ti4 moved by -0.00261 -0.00430 -0.01413
Si1 0.00074 0.00153 -0.00019
Si2 -0.00198 0.00073 -0.00071
Si3 0.00564 0.00793 -0.01003
Si4 -0.00288 -0.01387 -0.03027
Si5 0.00191 0.00141 -0.00181
Si6 -0.02456 0.00054 -0.02024
Si7 -0.00612 -0.02441 -0.00350
Si8 0.00019 -0.00193 -0.00149
Si9 -0.00101 -0.00113 -0.00077
Si10 0.00128 -0.00130 -0.00182
Si11 0.00044 0.00076 0.00040
Si12 0.00094 0.00030 -0.00119
Si13 -0.00065 0.00063 0.00148
Si14 -0.00084 -0.00004 0.00022
Si15 0.00067 0.00028 0.00053
Si16 -0.00179 -0.00011 0.00019
Si17 0.00010 -0.00009 -0.00066
Si18 0.00533 -0.01676 -0.01127
Ti1 -0.00094 0.00009 -0.00279
Ti2 0.00186 0.00208 -0.00071
Ti3 -0.00035 0.00221 -0.00698
Ti4 0.02558 0.03444 0.13567
Ti5 0.00051 0.00209 -0.02234
Ti6 0.00019 0.00076 0.00058
Ti7 -0.00386 -0.00107 -0.00161
Ti8 0.00139 0.00182 0.00020
Ti9 0.00252 0.00161 -0.00192
Ti10 -0.00003 -0.00043 -0.00065
Ti11 0.00054 -0.00264 -0.00033
Ti12 -0.00062 0.00015 -0.00306
Ti13 0.00189 0.00054 0.00071
Ti14 -0.00026 0.00071 0.00009
Ti15 -0.00189 -0.00106 -0.00741
Ti16 -0.00095 0.00045 0.00019
Ti17 0.00252 -0.00244 -0.00068
Ti18 -0.00160 -0.00154 0.00200
Ba1 -0.00157 0.00064 0.00000
Ba2 -0.00005 0.00022 0.00074
Ba3 -0.00008 -0.00153 0.00046
Ba4 0.00009 0.00092 -0.00193
Ba5 0.00073 0.00338 -0.00088
Ba6 0.00068 -0.00074 -0.00008
Ba7 -0.00424 0.00149 0.00235
Ba8 0.00033 0.00014 -0.00117
Ba9 0.00015 -0.00022 0.00167
Ba10 -0.00055 -0.00362 -0.00130
Ba11 0.00546 0.00063 -0.00207
Ba12 -0.00028 -0.00049 -0.00086
Ba13 -0.00158 -0.00006 0.00052
Ba14 -0.00019 0.00011 0.00074
Ba15 0.00018 -0.00034 -0.00138
Ba16 0.00004 0.00034 -0.00107
Ba17 0.00002 -0.00151 -0.00051
Ba18 0.00039 -0.00028 0.00203
Ba19 -0.00495 0.00686 -0.00215
Ba20 -0.00006 -0.00002 -0.00051
Ba21 -0.00070 0.00172 -0.00006
Ba22 0.00129 0.00234 -0.00385
Ba23 0.00071 -0.00168 -0.00014
Ba24 0.00024 -0.00051 -0.00037

Ti5 moved by 0.01493 0.00002 0.00140
Si1 0.00128 0.00155 -0.00066
Si2 0.01190 -0.01837 0.01201
Si3 0.01678 0.02238 0.01769
Si4 -0.00140 -0.00197 0.00159
Si5 0.04143 0.00216 -0.01340
Si6 0.02539 0.00106 -0.01527
Si7 -0.00032 -0.00004 0.00037
Si8 0.00534 0.01447 0.01128
Si9 0.00045 -0.00098 0.00022
Si10 0.00124 -0.00147 -0.00191
Si11 0.00006 -0.00038 0.00109
Si12 0.00002 0.00106 -0.00074
Si13 -0.00052 0.00048 0.00098
Si14 -0.00005 0.00074 0.00007
Si15 0.00021 -0.00080 -0.00008
Si16 -0.00069 -0.00031 -0.00076
Si17 0.00209 0.00046 -0.00098
Si18 0.00340 -0.00573 0.00518
Ti1 0.00272 0.00529 0.00209
Ti2 0.00168 0.00073 0.00132
Ti3 0.00416 -0.00895 -0.00280
Ti4 -0.00023 -0.00176 0.00042
Ti5 -0.15916 -0.01700 -0.01960
Ti6 0.00010 -0.00017 -0.00013
Ti7 0.00995 0.00666 0.00356
Ti8 0.00012 0.00002 0.00122
Ti9 0.00807 -0.00016 -0.00028
Ti10 0.00167 0.00086 -0.00251
Ti11 0.00250 0.00317 0.00166
Ti12 0.00117 -0.00106 0.00135
Ti13 0.00147 0.00133 -0.00033
Ti14 0.00003 0.00000 0.00002
Ti15 0.00853 -0.00036 -0.00501
Ti16 -0.00009 0.00058 0.00005
Ti17 0.00720 -0.00531 0.00022
Ti18 -0.00005 -0.00069 0.00222
Ba1 -0.00239 -0.00021 0.00067
Ba2 0.00009 0.00033 0.00062
Ba3 0.00077 0.00130 0.00049
Ba4 0.00102 0.00023 -0.00149
Ba5 0.00121 0.00346 -0.00068
Ba6 0.00051 -0.00074 -0.00034
Ba7 -0.00220 0.00045 0.00151
Ba8 0.00127 0.00055 -0.00024
Ba9 0.00012 0.00004 0.00147
Ba10 -0.00030 -0.00344 -0.00099
Ba11 0.00141 -0.00091 0.00044
Ba12 -0.00028 -0.00067 -0.00069
Ba13 -0.00187 0.00003 0.00081
Ba14 -0.00026 0.00018 0.00057
Ba15 0.00103 0.00055 -0.00069
Ba16 0.00005 0.00052 -0.00141
Ba17 0.00013 -0.00104 -0.00114
Ba18 0.00038 -0.00044 0.00214
Ba19 -0.00009 -0.00039 0.00110
Ba20 0.00006 -0.00035 -0.00067
Ba21 -0.00057 0.00178 0.00026
Ba22 0.00093 0.00171 -0.00184
Ba23 0.00077 -0.00017 0.00093
Ba24 0.00169 -0.00028 -0.00101

Ti5 moved by -0.01493 -0.00002 -0.00140
Si1 0.00119 0.00156 -0.00076
Si2 -0.01184 0.01782 -0.01188
Si3 -0.01620 -0.02356 -0.02037
Si4 0.00108 -0.00345 0.00115
Si5 -0.04401 -0.00217 0.01410
Si6 -0.02376 -0.00162 0.01441
Si7 0.00017 0.00172 0.00001
Si8 -0.00571 -0.01417 -0.01136
Si9 -0.00107 -0.00056 -0.00061
Si10 0.00137 -0.00135 -0.00173
Si11 0.00072 0.00166 0.00030
Si12 -0.00032 0.00044 -0.00037
Si13 -0.00102 0.00023 0.00141
Si14 -0.00014 -0.00084 0.00034
Si15 -0.00016 0.00070 0.00142
Si16 0.00024 -0.00038 0.00031
Si17 -0.00212 -0.00080 -0.00029
Si18 -0.00212 0.00589 -0.00465
Ti1 -0.00231 -0.00557 -0.00151
Ti2 -0.00190 -0.00041 -0.00062
Ti3 -0.00455 0.00938 0.00507
Ti4 -0.00113 0.00255 -0.00263
Ti5 0.15938 0.01821 0.02103
Ti6 0.00053 0.00009 -0.00010
Ti7 -0.00905 -0.00806 -0.00146
Ti8 0.00249 0.00074 -0.00212
Ti9 -0.00596 -0.00145 -0.00179
Ti10 -0.00206 -0.00087 0.00212
Ti11 -0.00251 -0.00459 -0.00206
Ti12 -0.00120 0.00141 -0.00317
Ti13 0.00213 0.00053 0.00075
Ti14 -0.00107 0.00113 -0.00077
Ti15 -0.00875 0.00062 0.00568
Ti16 -0.00171 0.00069 -0.00027
Ti17 -0.00863 0.00510 0.00136
Ti18 -0.00141 0.00070 0.00297
Ba1 -0.00225 -0.00040 0.00072
Ba2 -0.00005 0.00028 0.00075
Ba3 -0.00027 -0.00082 -0.00111
Ba4 -0.00111 0.00165 -0.00264
Ba5 0.00094 0.00338 -0.00043
Ba6 0.00071 -0.00114 0.00015
Ba7 -0.00244 0.00060 0.00138
Ba8 -0.00102 -0.00006 -0.00110
Ba9 0.00012 -0.00007 0.00171
Ba10 -0.00027 -0.00332 -0.00099
Ba11 -0.00088 -0.00047 0.00012
Ba12 -0.00009 -0.00028 -0.00086
Ba13 -0.00198 0.00041 0.00013
Ba14 -0.00023 0.00020 0.00060
Ba15 -0.00042 -0.00096 -0.00018
Ba16 0.00027 0.00021 -0.00072
Ba17 0.00045 -0.00100 -0.00124
Ba18 0.00029 -0.00035 0.00202
Ba19 0.00001 -0.00025 0.00029
Ba20 0.00005 -0.00031 -0.00086
Ba21 -0.00078 0.00161 0.00003
Ba22 0.00135 0.00148 -0.00196
Ba23 0.00039 -0.00050 0.00104
Ba24 -0.00138 -0.00117 -0.00084

Ti5 moved by 0.00016 0.01495 0.00126
Si1 0.00094 0.00161 -0.00045
Si2 -0.01369 0.02240 -0.01637
Si3 0.01665 0.02158 0.02021
Si4 -0.00046 -0.00218 0.00326
Si5 0.00812 0.00135 -0.00261
Si6 -0.00372 -0.00213 0.00313
Si7 0.00062 0.00078 0.00326
Si8 0.01609 0.03152 0.03087
Si9 -0.00176 0.00128 -0.00106
Si10 0.00125 -0.00133 -0.00202
Si11 0.00085 0.00256 0.00038
Si12 0.00046 0.00129 -0.00172
Si13 -0.00062 0.00102 0.00047
Si14 -0.00045 0.00106 0.00102
Si15 0.00093 0.00104 0.00062
Si16 -0.00122 -0.00032 -0.00001
Si17 0.00053 0.00091 -0.00125
Si18 -0.00697 0.01511 -0.01348
Ti1 0.00789 0.00157 0.00160
Ti2 -0.00215 0.00404 0.00407
Ti3 0.00399 0.01682 0.01082
Ti4 0.00281 0.00435 -0.00307
Ti5 -0.01763 -0.14945 -0.04093
Ti6 0.00042 -0.00243 0.00031
Ti7 -0.00647 0.00105 -0.00326
Ti8 -0.00203 0.00329 -0.00715
Ti9 0.01219 0.00588 -0.00521
Ti10 0.00191 -0.00461 0.00050
Ti11 -0.00075 0.00057 0.00540
Ti12 -0.00180 0.00361 -0.00301
Ti13 0.00190 0.00022 0.00037
Ti14 -0.00100 0.00097 -0.00045
Ti15 0.00450 0.00229 0.00154
Ti16 -0.00015 -0.00054 -0.00088
Ti17 -0.01797 0.00914 0.00733
Ti18 0.00101 0.00169 0.00684
Ba1 -0.00211 0.00008 0.00026
Ba2 -0.00010 0.00029 0.00117
Ba3 -0.00142 -0.00012 -0.00002
Ba4 -0.00029 0.00117 -0.00171
Ba5 0.00118 0.00335 -0.00062
Ba6 0.00064 -0.00085 -0.00030
Ba7 -0.00217 0.00067 0.00188
Ba8 -0.00069 0.00140 0.00073
Ba9 0.00023 -0.00015 0.00148
Ba10 -0.00046 -0.00362 -0.00101
Ba11 0.00086 0.00013 0.00071
Ba12 -0.00051 0.00010 -0.00151
Ba13 -0.00177 0.00033 0.00074
Ba14 -0.00020 0.00026 0.00083
Ba15 0.00069 -0.00028 -0.00088
Ba16 0.00054 0.00182 -0.00021
Ba17 0.00032 -0.00111 -0.00088
Ba18 0.00041 -0.00039 0.00202
Ba19 -0.00043 -0.00053 0.00026
Ba20 -0.00015 -0.00070 -0.00075
Ba21 -0.00068 0.00161 0.00002
Ba22 0.00129 0.00161 -0.00188
Ba23 0.00058 -0.00090 0.00143
Ba24 -0.00004 -0.00020 -0.00087

Ti5 moved by -0.00016 -0.01495 -0.00126
Si1 0.00153 0.00150 -0.00096
Si2 0.01420 -0.02299 0.01691
Si3 -0.01648 -0.02236 -0.02291
Si4 0.00015 -0.00328 -0.00052
Si5 -0.00833 -0.00073 0.00226
Si6 0.00397 0.00165 -0.00298
Si7 -0.00080 0.00086 -0.00303
Si8 -0.01549 -0.02999 -0.02968
Si9 0.00122 -0.00285 0.00069
Si10 0.00138 -0.00148 -0.00161
Si11 -0.00003 -0.00125 0.00100
Si12 -0.00075 0.00023 0.00062
Si13 -0.00093 -0.00032 0.00191
Si14 0.00027 -0.00118 -0.00062
Si15 -0.00088 -0.00112 0.00068
Si16 0.00075 -0.00038 -0.00048
Si17 -0.00067 -0.00132 -0.00009
Si18 0.00791 -0.01430 0.01340
Ti1 -0.00704 -0.00210 -0.00101
Ti2 0.00176 -0.00407 -0.00330
Ti3 -0.00408 -0.01708 -0.00900
Ti4 -0.00440 -0.00358 0.00096
Ti5 0.01628 0.14966 0.04219
Ti6 0.00019 0.00234 -0.00053
Ti7 0.00712 -0.00235 0.00490
Ti8 0.00470 -0.00264 0.00637
Ti9 -0.00993 -0.00735 0.00291
Ti10 -0.00231 0.00400 -0.00083
Ti11 0.00075 -0.00197 -0.00565
Ti12 0.00170 -0.00327 0.00118
Ti13 0.00176 0.00166 0.00008
Ti14 -0.00010 0.00006 -0.00029
Ti15 -0.00475 -0.00193 -0.00065
Ti16 -0.00167 0.00187 0.00067
Ti17 0.01631 -0.00944 -0.00582
Ti18 -0.00259 -0.00174 -0.00173
Ba1 -0.00251 -0.00067 0.00110
Ba2 0.00015 0.00032 0.00017
Ba3 0.00198 0.00066 -0.00051
Ba4 0.00013 0.00072 -0.00247
Ba5 0.00097 0.00348 -0.00049
Ba6 0.00057 -0.00104 0.00010
Ba7 -0.00246 0.00034 0.00099
Ba8 0.00096 -0.00095 -0.00212
Ba9 0.00000 0.00011 0.00170
Ba10 -0.00011 -0.00313 -0.00095
Ba11 -0.00033 -0.00149 -0.00015
Ba12 0.00016 -0.00109 0.00001
Ba13 -0.00210 0.00013 0.00022
Ba14 -0.00028 0.00013 0.00034
Ba15 -0.00009 -0.00008 -0.00004
Ba16 -0.00021 -0.00105 -0.00188
Ba17 0.00027 -0.00091 -0.00151
Ba18 0.00026 -0.00041 0.00214
Ba19 0.00040 -0.00015 0.00122
Ba20 0.00025 0.00002 -0.00078
Ba21 -0.00067 0.00178 0.00029
Ba22 0.00097 0.00157 -0.00194
Ba23 0.00058 0.00020 0.00056
Ba24 0.00036 -0.00128 -0.00099

Ti5 moved by 0.00261 0.00430 0.01413
Si1 0.00110 0.00156 -0.00030
Si2 0.00734 -0.01458 0.00450
Si3 0.02288 0.03135 0.02237
Si4 -0.00073 -0.00188 0.00543
Si5 -0.00431 -0.00081 0.00084
Si6 -0.01337 -0.00044 0.00246
Si7 0.00111 0.00217 0.00319
Si8 0.01720 0.03268 0.02312
Si9 -0.00084 0.00024 -0.00094
Si10 0.00137 -0.00132 -0.00180
Si11 0.00078 0.00066 -0.00006
Si12 0.00052 0.00098 -0.00101
Si13 -0.00038 0.00098 0.00107
Si14 0.00009 0.00045 0.00062
Si15 0.00077 -0.00002 0.00047
Si16 -0.00091 -0.00039 -0.00047
Si17 0.00008 0.00029 -0.00098
Si18 0.00655 -0.01089 0.00581
Ti1 0.00381 0.00225 0.00503
Ti2 0.00084 -0.00276 0.00735
Ti3 0.00033 0.01175 0.01378
Ti4 0.00128 0.00275 0.01998
Ti5 -0.03856 -0.07206 -0.15042
Ti6 -0.00021 -0.00115 -0.00011
Ti7 0.00496 0.00595 0.00734
Ti8 0.00074 0.00253 -0.00317
Ti9 0.00285 0.00083 0.00083
Ti10 -0.00053 -0.00200 0.00164
Ti11 0.00113 0.00267 0.00264
Ti12 -0.00069 0.00182 0.00024
Ti13 0.00216 0.00082 0.00010
Ti14 -0.00036 0.00049 0.00063
Ti15 0.00364 -0.00230 0.00385
Ti16 -0.00106 0.00002 -0.00099
Ti17 -0.01402 0.00598 0.00815
Ti18 -0.00096 -0.00064 0.00383
Ba1 -0.00229 -0.00010 0.00016
Ba2 -0.00016 0.00025 0.00073
Ba3 -0.00100 0.00131 0.00117
Ba4 0.00036 -0.00002 -0.00091
Ba5 0.00113 0.00326 -0.00083
Ba6 0.00062 -0.00084 -0.00034
Ba7 -0.00184 0.00035 0.00185
Ba8 -0.00208 0.00019 0.00986
Ba9 0.00027 -0.00018 0.00148
Ba10 -0.00044 -0.00365 -0.00120
Ba11 0.00007 -0.00094 0.00090
Ba12 -0.00051 -0.00078 -0.00044
Ba13 -0.00200 0.00020 0.00070
Ba14 -0.00011 0.00016 0.00066
Ba15 0.00045 -0.00031 -0.00052
Ba16 0.00034 0.00244 0.00010
Ba17 0.00021 -0.00107 -0.00126
Ba18 0.00019 -0.00034 0.00200
Ba19 0.00033 -0.00061 0.00200
Ba20 0.00018 -0.00050 -0.00067
Ba21 -0.00062 0.00162 -0.00010
Ba22 0.00098 0.00192 -0.00190
Ba23 0.00076 -0.00047 0.00113
Ba24 0.00052 0.00011 0.00041

Ti5 moved by -0.00261 -0.00430 -0.01413
Si1 0.00137 0.00155 -0.00113
Si2 -0.00738 0.01431 -0.00480
Si3 -0.02312 -0.03301 -0.02520
Si4 0.00040 -0.00364 -0.00276
Si5 0.00414 0.00120 -0.00122
Si6 0.01406 -0.00002 -0.00240
Si7 -0.00128 -0.00061 -0.00300
Si8 -0.01658 -0.03070 -0.02220
Si9 0.00026 -0.00177 0.00051
Si10 0.00124 -0.00150 -0.00183
Si11 0.00005 0.00060 0.00149
Si12 -0.00083 0.00052 -0.00008
Si13 -0.00117 -0.00030 0.00133
Si14 -0.00026 -0.00056 -0.00021
Si15 -0.00073 -0.00010 0.00086
Si16 0.00044 -0.00031 0.00000
Si17 -0.00016 -0.00068 -0.00029
Si18 -0.00523 0.01096 -0.00514
Ti1 -0.00289 -0.00275 -0.00441
Ti2 -0.00103 0.00325 -0.00656
Ti3 -0.00068 -0.01160 -0.01174
Ti4 -0.00271 -0.00182 -0.02369
Ti5 0.03707 0.07215 0.15379
Ti6 0.00086 0.00100 -0.00014
Ti7 -0.00408 -0.00705 -0.00564
Ti8 0.00189 -0.00170 0.00230
Ti9 -0.00090 -0.00260 -0.00285
Ti10 0.00021 0.00190 -0.00193
Ti11 -0.00126 -0.00412 -0.00305
Ti12 0.00065 -0.00152 -0.00197
Ti13 0.00145 0.00107 0.00032
Ti14 -0.00072 0.00063 -0.00138
Ti15 -0.00411 0.00255 -0.00304
Ti16 -0.00077 0.00125 0.00077
Ti17 0.01278 -0.00639 -0.00710
Ti18 -0.00050 0.00073 0.00132
Ba1 -0.00232 -0.00049 0.00124
Ba2 0.00020 0.00036 0.00064
Ba3 0.00155 -0.00083 -0.00178
Ba4 -0.00052 0.00195 -0.00331
Ba5 0.00101 0.00359 -0.00027
Ba6 0.00060 -0.00105 0.00015
Ba7 -0.00282 0.00070 0.00105
Ba8 0.00225 0.00021 -0.01097
Ba9 -0.00003 0.00015 0.00170
Ba10 -0.00013 -0.00310 -0.00076
Ba11 0.00042 -0.00045 -0.00032
Ba12 0.00011 -0.00021 -0.00111
Ba13 -0.00185 0.00026 0.00024
Ba14 -0.00038 0.00022 0.00051
Ba15 0.00018 -0.00008 -0.00037
Ba16 -0.00002 -0.00167 -0.00223
Ba17 0.00037 -0.00096 -0.00111
Ba18 0.00049 -0.00046 0.00216
Ba19 -0.00035 -0.00007 -0.00059
Ba20 -0.00005 -0.00017 -0.00086
Ba21 -0.00072 0.00177 0.00040
Ba22 0.00129 0.00125 -0.00192
Ba23 0.00040 -0.00022 0.00084
Ba24 -0.00023 -0.00159 -0.00228

Ti6 moved by 0.01493 0.00002 0.00140
Si1 0.00113 0.00160 -0.00054
Si2 -0.00046 0.00147 -0.00060
Si3 0.00145 0.00030 -0.00090
Si4 -0.00007 -0.00304 0.00170
Si5 0.00017 -0.00011 -0.00031
Si6 0.00009 -0.00063 0.00010
Si7 0.00127 0.00430 -0.00218
Si8 -0.00053 0.00027 0.00041
Si9 0.04588 0.02450 0.00038
Si10 0.00138 -0.00147 -0.00184
Si11 0.00190 0.00155 0.00286
Si12 0.01028 -0.01940 -0.00092
Si13 -0.00106 0.00004 0.00037
Si14 0.00201 -0.00404 0.00875
Si15 0.03332 0.01797 0.01051
Si16 0.00182 -0.00034 -0.00070
Si17 0.00218 -0.00161 -0.00208
Si18 0.00071 -0.00109 0.00077
Ti1 0.00323 0.00335 0.00205
Ti2 0.00111 0.00253 0.00419
Ti3 -0.00029 -0.00217 0.00112
Ti4 -0.00141 0.00112 -0.00129
Ti5 -0.00095 0.00019 0.00023
Ti6 -0.14079 -0.03075 -0.02232
Ti7 0.00038 -0.00078 0.00057
Ti8 0.00381 -0.00153 0.00371
Ti9 0.00078 -0.00114 -0.00080
Ti10 0.00263 -0.00060 -0.00075
Ti11 0.00238 -0.00219 0.00140
Ti12 0.00612 -0.00182 -0.00050
Ti13 0.00372 0.00587 0.00101
Ti14 0.00755 0.00484 0.00139
Ti15 -0.00032 0.00108 0.00082
Ti16 0.00743 0.00243 -0.00852
Ti17 -0.00222 0.00064 0.00086
Ti18 0.00425 -0.00221 0.00427
Ba1 -0.00252 -0.00013 0.00060
Ba2 0.00008 0.00029 0.00061
Ba3 0.00072 0.00063 -0.00026
Ba4 -0.00035 0.00149 -0.00141
Ba5 0.00101 0.00327 -0.00076
Ba6 0.00066 -0.00088 -0.00008
Ba7 -0.00021 -0.00044 0.00206
Ba8 0.00016 0.00029 -0.00056
Ba9 0.00009 -0.00011 0.00161
Ba10 -0.00040 -0.00331 -0.00082
Ba11 0.00031 -0.00045 -0.00005
Ba12 -0.00053 -0.00050 -0.00091
Ba13 -0.00202 0.00023 0.00079
Ba14 -0.00030 0.00001 0.00037
Ba15 0.00042 -0.00073 -0.00129
Ba16 0.00043 0.00096 -0.00136
Ba17 0.00025 -0.00098 -0.00108
Ba18 0.00045 -0.00037 0.00203
Ba19 0.00068 0.00003 0.00071
Ba20 0.00120 -0.00065 -0.00076
Ba21 -0.00068 0.00171 0.00012
Ba22 0.00105 0.00140 -0.00186
Ba23 0.00095 0.00007 0.00022
Ba24 -0.00033 -0.00096 -0.00114

Ti6 moved by -0.01493 -0.00002 -0.00140
Si1 0.00133 0.00150 -0.00088
Si2 0.00022 -0.00136 0.00023
Si3 -0.00026 -0.00041 -0.00086
Si4 -0.00022 -0.00245 0.00100
Si5 -0.00029 0.00061 -0.00009
Si6 0.00019 0.00018 -0.00007
Si7 -0.00147 -0.00254 0.00256
Si8 0.00033 -0.00014 -0.00075
Si9 -0.04430 -0.02446 -0.00080
Si10 0.00124 -0.00135 -0.00180
Si11 -0.00111 -0.00024 -0.00145
Si12 -0.01038 0.02038 -0.00027
Si13 -0.00049 0.00061 0.00197
Si14 -0.00223 0.00389 -0.00825
Si15 -0.03567 -0.01913 -0.00970
Si16 -0.00218 -0.00041 0.00022
Si17 -0.00231 0.00123 0.00081
Si18 0.00059 0.00087 -0.00004
Ti1 -0.00238 -0.00383 -0.00137
Ti2 -0.00138 -0.00199 -0.00348
Ti3 -0.00013 0.00278 0.00118
Ti4 -0.00008 -0.00019 -0.00128
Ti5 -0.00062 -0.00022 0.00143
Ti6 0.14200 0.03077 0.02206
Ti7 0.00022 -0.00054 0.00118
Ti8 -0.00107 0.00247 -0.00431
Ti9 0.00115 -0.00063 -0.00114
Ti10 -0.00319 0.00040 0.00046
Ti11 -0.00251 0.00057 -0.00178
Ti12 -0.00619 0.00195 -0.00131
Ti13 0.00003 -0.00400 -0.00061
Ti14 -0.00868 -0.00381 -0.00213
Ti15 0.00014 -0.00074 0.00002
Ti16 -0.00964 -0.00131 0.00885
Ti17 0.00124 -0.00124 0.00044
Ti18 -0.00581 0.00237 0.00087
Ba1 -0.00211 -0.00046 0.00077
Ba2 -0.00003 0.00032 0.00074
Ba3 -0.00018 -0.00013 -0.00026
Ba4 0.00024 0.00041 -0.00275
Ba5 0.00113 0.00356 -0.00034
Ba6 0.00056 -0.00101 -0.00012
Ba7 -0.00450 0.00151 0.00075
Ba8 0.00009 0.00018 -0.00067
Ba9 0.00015 0.00008 0.00157
Ba10 -0.00016 -0.00344 -0.00115
Ba11 0.00022 -0.00092 0.00058
Ba12 0.00018 -0.00049 -0.00068
Ba13 -0.00183 0.00022 0.00016
Ba14 -0.00018 0.00036 0.00079
Ba15 0.00022 0.00035 0.00044
Ba16 -0.00009 -0.00018 -0.00077
Ba17 0.00035 -0.00105 -0.00129
Ba18 0.00021 -0.00042 0.00214
Ba19 -0.00069 -0.00070 0.00070
Ba20 -0.00105 -0.00002 -0.00074
Ba21 -0.00067 0.00169 0.00017
Ba22 0.00122 0.00179 -0.00195
Ba23 0.00015 -0.00075 0.00177
Ba24 0.00064 -0.00049 -0.00074

Ti6 moved by 0.00016 0.01495 0.00126
Si1 0.00139 0.00166 -0.00089
Si2 0.00039 0.00148 -0.00053
Si3 0.00095 0.00149 -0.00117
Si4 0.00017 -0.00243 0.00143
Si5 -0.00059 0.00024 0.00001
Si6 0.00059 -0.00069 -0.00005
Si7 0.00041 -0.00402 0.00401
Si8 -0.00067 0.00083 -0.00041
Si9 0.03003 0.01860 0.00069
Si10 0.00136 -0.00132 -0.00186
Si11 -0.00045 0.00020 0.00101
Si12 -0.01512 0.03562 -0.00072
Si13 -0.00147 0.00088 0.00191
Si14 -0.00294 0.00807 -0.01340
Si15 0.01060 0.01020 0.00493
Si16 -0.00095 0.00193 0.00049
Si17 0.00187 -0.00036 -0.00171
Si18 0.00042 -0.00054 -0.00009
Ti1 0.00371 0.00326 0.00310
Ti2 0.00148 -0.00412 -0.00121
Ti3 0.00331 0.01727 0.00528
Ti4 0.00042 0.00005 -0.00231
Ti5 -0.00085 -0.00237 0.00040
Ti6 -0.03450 -0.11871 -0.00271
Ti7 0.00055 -0.00243 0.00118
Ti8 0.00346 0.00541 0.00661
Ti9 -0.00078 0.00394 -0.00115
Ti10 -0.00165 0.00339 0.00051
Ti11 0.00025 0.00525 -0.00184
Ti12 0.00380 0.00273 -0.00241
Ti13 0.00665 0.00250 0.00038
Ti14 -0.00101 0.00309 -0.00265
Ti15 0.00090 0.00008 0.00114
Ti16 -0.00363 0.00273 0.00059
Ti17 -0.00044 0.00015 0.00112
Ti18 -0.00795 0.00231 -0.00084
Ba1 -0.00234 -0.00032 0.00073
Ba2 -0.00004 0.00022 0.00058
Ba3 0.00072 0.00076 -0.00019
Ba4 0.00073 0.00162 -0.00178
Ba5 0.00112 0.00334 -0.00034
Ba6 0.00055 -0.00085 -0.00022
Ba7 -0.00007 0.00168 -0.00054
Ba8 -0.00013 0.00032 -0.00033
Ba9 0.00019 -0.00005 0.00172
Ba10 -0.00023 -0.00340 -0.00071
Ba11 0.00090 -0.00116 -0.00024
Ba12 -0.00077 -0.00019 0.00042
Ba13 -0.00187 0.00036 0.00021
Ba14 -0.00038 0.00010 0.00056
Ba15 0.00003 0.00253 0.00277
Ba16 0.00033 0.00116 -0.00140
Ba17 0.00047 -0.00104 -0.00124
Ba18 0.00032 -0.00039 0.00197
Ba19 -0.00059 -0.00120 0.00034
Ba20 0.00064 -0.00110 -0.00030
Ba21 -0.00068 0.00165 0.00008
Ba22 0.00105 0.00173 -0.00184
Ba23 0.00034 -0.00110 0.00163
Ba24 -0.00003 -0.00102 -0.00077

Ti6 moved by -0.00016 -0.01495 -0.00126
Si1 0.00107 0.00145 -0.00053
Si2 -0.00059 -0.00134 0.00016
Si3 0.00026 -0.00157 -0.00061
Si4 -0.00047 -0.00302 0.00126
Si5 0.00045 0.00026 -0.00043
Si6 -0.00028 0.00026 0.00006
Si7 -0.00049 0.00575 -0.00358
Si8 0.00048 -0.00071 0.00011
Si9 -0.02955 -0.01981 -0.00116
Si10 0.00125 -0.00149 -0.00177
Si11 0.00125 0.00117 0.00041
Si12 0.01630 -0.03621 -0.00043
Si13 -0.00009 -0.00021 0.00051
Si14 0.00271 -0.00818 0.01420
Si15 -0.01113 -0.01036 -0.00365
Si16 0.00057 -0.00269 -0.00099
Si17 -0.00192 -0.00006 0.00042
Si18 0.00085 0.00029 0.00079
Ti1 -0.00284 -0.00376 -0.00243
Ti2 -0.00171 0.00463 0.00194
Ti3 -0.00372 -0.01587 -0.00277
Ti4 -0.00197 0.00091 -0.00033
Ti5 -0.00067 0.00226 0.00125
Ti6 0.03303 0.12051 0.00207
Ti7 0.00004 0.00110 0.00060
Ti8 -0.00098 -0.00442 -0.00721
Ti9 0.00272 -0.00580 -0.00079
Ti10 0.00130 -0.00387 -0.00069
Ti11 -0.00038 -0.00689 0.00140
Ti12 -0.00395 -0.00251 0.00062
Ti13 -0.00303 -0.00088 0.00011
Ti14 0.00003 -0.00201 0.00178
Ti15 -0.00108 0.00023 -0.00029
Ti16 0.00168 -0.00172 -0.00087
Ti17 -0.00052 -0.00075 0.00018
Ti18 0.00655 -0.00230 0.00596
Ba1 -0.00228 -0.00027 0.00065
Ba2 0.00009 0.00039 0.00078
Ba3 -0.00014 -0.00024 -0.00033
Ba4 -0.00082 0.00031 -0.00238
Ba5 0.00102 0.00350 -0.00076
Ba6 0.00067 -0.00104 0.00003
Ba7 -0.00458 -0.00058 0.00334
Ba8 0.00037 0.00017 -0.00089
Ba9 0.00005 0.00002 0.00146
Ba10 -0.00033 -0.00336 -0.00126
Ba11 -0.00039 -0.00019 0.00080
Ba12 0.00040 -0.00077 -0.00196
Ba13 -0.00199 0.00008 0.00075
Ba14 -0.00011 0.00029 0.00060
Ba15 0.00060 -0.00300 -0.00376
Ba16 0.00000 -0.00042 -0.00074
Ba17 0.00012 -0.00097 -0.00114
Ba18 0.00035 -0.00041 0.00220
Ba19 0.00057 0.00054 0.00107
Ba20 -0.00050 0.00042 -0.00127
Ba21 -0.00067 0.00174 0.00022
Ba22 0.00121 0.00144 -0.00197
Ba23 0.00080 0.00043 0.00035
Ba24 0.00034 -0.00043 -0.00113

Ti6 moved by 0.00261 0.00430 0.01413
Si1 0.00130 0.00148 -0.00077
Si2 -0.00042 0.00287 -0.00043
Si3 0.00086 0.00061 -0.00095
Si4 0.00000 -0.00250 0.00124
Si5 0.00009 0.00005 -0.00010
Si6 0.00007 -0.00023 0.00036
Si7 0.00069 0.00252 0.00025
Si8 -0.00114 0.00047 -0.00011
Si9 0.01711 0.00790 0.00137
Si10 0.00140 -0.00125 -0.00177
Si11 -0.00077 -0.00124 0.00087
Si12 -0.00149 0.00906 -0.00050
Si13 -0.00273 0.00159 0.00249
Si14 0.00382 -0.01461 0.02840
Si15 0.01682 0.01027 0.00615
Si16 -0.00121 0.00169 -0.00058
Si17 0.00222 -0.00032 -0.00223
Si18 0.00035 -0.00097 -0.00017
Ti1 0.00378 0.00614 0.00319
Ti2 0.00272 -0.00223 -0.00014
Ti3 -0.00095 0.00742 0.00375
Ti4 -0.00081 0.00079 -0.00231
Ti5 -0.00083 -0.00025 0.00051
Ti6 -0.04506 -0.03357 -0.09882
Ti7 0.00053 -0.00101 0.00193
Ti8 0.00831 0.00136 0.01469
Ti9 0.00045 0.00281 -0.00204
Ti10 0.00074 0.00032 0.00628
Ti11 0.00145 -0.00112 0.00507
Ti12 0.00387 0.00290 -0.00269
Ti13 0.01354 -0.00017 0.00663
Ti14 -0.00430 0.00241 0.00335
Ti15 0.00063 0.00111 0.00054
Ti16 -0.01072 -0.00360 0.01476
Ti17 -0.00080 -0.00056 0.00081
Ti18 -0.00100 -0.00172 0.00309
Ba1 -0.00252 -0.00018 0.00094
Ba2 0.00006 0.00006 0.00062
Ba3 -0.00017 0.00004 -0.00003
Ba4 0.00027 0.00169 -0.00147
Ba5 0.00103 0.00338 -0.00099
Ba6 0.00043 -0.00093 -0.00015
Ba7 -0.00567 0.00056 0.00647
Ba8 0.00036 0.00029 -0.00082
Ba9 0.00019 -0.00012 0.00160
Ba10 -0.00002 -0.00342 -0.00079
Ba11 0.00133 -0.00142 -0.00057
Ba12 -0.00111 0.00016 0.00105
Ba13 -0.00189 0.00012 0.00039
Ba14 -0.00037 0.00017 0.00089
Ba15 -0.00058 0.00127 0.00515
Ba16 0.00095 0.00095 -0.00166
Ba17 0.00033 -0.00086 -0.00133
Ba18 0.00038 -0.00033 0.00211
Ba19 -0.00113 -0.00109 0.00019
Ba20 0.00013 -0.00107 -0.00071
Ba21 -0.00060 0.00169 0.00021
Ba22 0.00103 0.00144 -0.00149
Ba23 -0.00096 0.00046 -0.00053
Ba24 0.00002 -0.00123 -0.00122

Ti6 moved by -0.00261 -0.00430 -0.01413
Si1 0.00116 0.00163 -0.00064
Si2 0.00019 -0.00270 0.00007
Si3 0.00035 -0.00078 -0.00077
Si4 -0.00031 -0.00298 0.00147
Si5 -0.00022 0.00044 -0.00032
Si6 0.00023 -0.00023 -0.00035
Si7 -0.00087 -0.00078 0.00007
Si8 0.00091 -0.00033 -0.00021
Si9 -0.01769 -0.00957 -0.00198
Si10 0.00121 -0.00157 -0.00187
Si11 0.00158 0.00258 0.00054
Si12 0.00130 -0.00758 -0.00057
Si13 0.00121 -0.00089 -0.00011
Si14 -0.00369 0.01369 -0.02693
Si15 -0.01734 -0.01058 -0.00473
Si16 0.00078 -0.00239 0.00014
Si17 -0.00222 -0.00011 0.00093
Si18 0.00094 0.00074 0.00086
Ti1 -0.00289 -0.00656 -0.00258
Ti2 -0.00294 0.00277 0.00088
Ti3 0.00043 -0.00658 -0.00131
Ti4 -0.00067 0.00019 -0.00030
Ti5 -0.00071 0.00023 0.00117
Ti6 0.04564 0.03419 0.09656
Ti7 0.00005 -0.00035 -0.00019
Ti8 -0.00539 -0.00005 -0.01432
Ti9 0.00147 -0.00461 0.00010
Ti10 -0.00113 -0.00041 -0.00660
Ti11 -0.00164 -0.00043 -0.00544
Ti12 -0.00393 -0.00262 0.00089
Ti13 -0.00989 0.00192 -0.00623
Ti14 0.00334 -0.00134 -0.00404
Ti15 -0.00084 -0.00077 0.00032
Ti16 0.00851 0.00466 -0.01482
Ti17 -0.00017 -0.00007 0.00047
Ti18 -0.00033 0.00169 0.00218
Ba1 -0.00210 -0.00041 0.00043
Ba2 -0.00001 0.00055 0.00074
Ba3 0.00070 0.00044 -0.00048
Ba4 -0.00037 0.00024 -0.00271
Ba5 0.00111 0.00345 -0.00011
Ba6 0.00079 -0.00096 -0.00005
Ba7 0.00102 0.00057 -0.00384
Ba8 -0.00012 0.00017 -0.00040
Ba9 0.00005 0.00009 0.00159
Ba10 -0.00055 -0.00334 -0.00119
Ba11 -0.00083 0.00008 0.00113
Ba12 0.00075 -0.00110 -0.00261
Ba13 -0.00197 0.00032 0.00057
Ba14 -0.00012 0.00022 0.00028
Ba15 0.00120 -0.00181 -0.00624
Ba16 -0.00060 -0.00022 -0.00048
Ba17 0.00026 -0.00116 -0.00106
Ba18 0.00029 -0.00047 0.00206
Ba19 0.00110 0.00044 0.00123
Ba20 0.00005 0.00039 -0.00080
Ba21 -0.00075 0.00170 0.00008
Ba22 0.00123 0.00174 -0.00233
Ba23 0.00210 -0.00114 0.00246
Ba24 0.00029 -0.00023 -0.00066

Ti7 moved by 0.01493 0.00002 0.00140
Si1 0.00118 0.00161 -0.00074
Si2 0.00939 0.01022 -0.00455
Si3 0.00356 -0.00081 -0.00024
Si4 -0.00039 -0.00322 0.00087
Si5 0.04796 -0.02308 0.00322
Si6 0.00239 -0.00015 0.00904
Si7 -0.00008 0.00162 -0.00007
Si8 0.03543 -0.02328 -0.00226
Si9 -0.00151 -0.00146 -0.00097
Si10 0.00117 -0.00141 -0.00163
Si11 0.00225 0.00046 0.00143
Si12 -0.00042 0.00028 -0.00143
Si13 -0.00098 0.00003 0.00121
Si14 -0.00027 0.00006 -0.00010
Si15 -0.00038 0.00035 0.00061
Si16 0.00033 0.00000 0.00029
Si17 0.00086 -0.00080 0.00067
Si18 0.00264 0.00208 0.00077
Ti1 -0.00029 0.00064 0.00052
Ti2 0.00901 0.00477 -0.00018
Ti3 -0.00279 -0.00351 -0.00097
Ti4 0.00440 0.00150 0.00217
Ti5 0.00844 -0.00786 0.00666
Ti6 0.00036 0.00021 0.00015
Ti7 -0.13671 0.04689 -0.00594
Ti8 0.00348 0.00138 0.00050
Ti9 0.00335 -0.00134 0.00116
Ti10 0.00067 -0.00096 -0.00091
Ti11 -0.00464 -0.00204 0.00055
Ti12 0.00045 -0.00230 -0.00002
Ti13 0.00189 0.00037 0.00068
Ti14 0.00043 0.00089 -0.00128
Ti15 0.00808 -0.00210 -0.00926
Ti16 -0.00141 0.00124 -0.00089
Ti17 0.00445 -0.00196 0.00107
Ti18 0.00006 -0.00140 0.00213
Ba1 -0.00234 -0.00022 0.00085
Ba2 0.00003 0.00037 0.00042
Ba3 -0.00020 -0.00019 -0.00096
Ba4 0.00083 0.00198 -0.00297
Ba5 0.00104 0.00349 -0.00045
Ba6 0.00073 -0.00122 -0.00032
Ba7 -0.00188 0.00122 0.00187
Ba8 0.00122 0.00050 -0.00136
Ba9 0.00009 0.00004 0.00135
Ba10 -0.00028 -0.00339 -0.00095
Ba11 0.00029 -0.00080 -0.00035
Ba12 -0.00078 0.00035 -0.00057
Ba13 -0.00186 0.00026 0.00042
Ba14 -0.00048 0.00014 0.00063
Ba15 -0.00022 0.00019 0.00001
Ba16 0.00031 -0.00013 -0.00126
Ba17 0.00041 -0.00092 -0.00146
Ba18 0.00045 -0.00045 0.00225
Ba19 0.00007 -0.00057 0.00143
Ba20 0.00090 -0.00013 -0.00102
Ba21 -0.00073 0.00181 0.00030
Ba22 0.00107 0.00163 -0.00187
Ba23 0.00025 -0.00020 0.00083
Ba24 -0.00134 -0.00069 0.00090

Ti7 moved by -0.01493 -0.00002 -0.00140
Si1 0.00128 0.00151 -0.00068
Si2 -0.00997 -0.01050 0.00423
Si3 -0.00234 0.00053 -0.00161
Si4 0.00009 -0.00227 0.00180
Si5 -0.04519 0.02209 -0.00318
Si6 -0.00209 -0.00016 -0.00900
Si7 -0.00011 0.00011 0.00048
Si8 -0.03715 0.02465 0.00224
Si9 0.00093 -0.00006 0.00060
Si10 0.00144 -0.00141 -0.00200
Si11 -0.00142 0.00092 0.00000
Si12 0.00012 0.00121 0.00035
Si13 -0.00058 0.00065 0.00118
Si14 0.00010 -0.00024 0.00050
Si15 0.00041 -0.00049 0.00070
Si16 -0.00077 -0.00066 -0.00077
Si17 -0.00098 0.00045 -0.00194
Si18 -0.00135 -0.00222 -0.00008
Ti1 0.00118 -0.00118 0.00016
Ti2 -0.00898 -0.00437 0.00097
Ti3 0.00240 0.00404 0.00339
Ti4 -0.00602 -0.00053 -0.00473
Ti5 -0.00993 0.00769 -0.00554
Ti6 0.00031 -0.00031 -0.00040
Ti7 0.13562 -0.04793 0.00768
Ti8 -0.00093 -0.00046 -0.00138
Ti9 -0.00139 -0.00055 -0.00303
Ti10 -0.00107 0.00090 0.00057
Ti11 0.00461 0.00084 -0.00106
Ti12 -0.00046 0.00259 -0.00175
Ti13 0.00169 0.00153 -0.00024
Ti14 -0.00147 0.00008 0.00053
Ti15 -0.00798 0.00240 0.00980
Ti16 -0.00042 0.00002 0.00071
Ti17 -0.00566 0.00150 0.00017
Ti18 -0.00156 0.00150 0.00298
Ba1 -0.00228 -0.00038 0.00053
Ba2 0.00002 0.00026 0.00091
Ba3 0.00077 0.00071 0.00041
Ba4 -0.00090 -0.00004 -0.00122
Ba5 0.00111 0.00334 -0.00066
Ba6 0.00048 -0.00067 0.00013
Ba7 -0.00274 -0.00019 0.00103
Ba8 -0.00089 -0.00004 0.00018
Ba9 0.00014 -0.00006 0.00183
Ba10 -0.00029 -0.00337 -0.00101
Ba11 0.00024 -0.00059 0.00094
Ba12 0.00039 -0.00134 -0.00096
Ba13 -0.00199 0.00020 0.00053
Ba14 0.00000 0.00024 0.00054
Ba15 0.00085 -0.00058 -0.00091
Ba16 0.00002 0.00088 -0.00088
Ba17 0.00018 -0.00111 -0.00092
Ba18 0.00022 -0.00034 0.00192
Ba19 -0.00010 -0.00007 -0.00001
Ba20 -0.00078 -0.00054 -0.00053
Ba21 -0.00061 0.00159 0.00000
Ba22 0.00118 0.00155 -0.00194
Ba23 0.00091 -0.00048 0.00116
Ba24 0.00168 -0.00082 -0.00277

Ti7 moved by 0.00016 0.01495 0.00126
Si1 0.00127 0.00143 -0.00074
Si2 0.01014 0.01791 -0.00593
Si3 -0.00196 0.00275 0.00143
Si4 -0.00044 -0.00346 0.00153
Si5 -0.01374 0.00709 -0.00313
Si6 0.00087 -0.00058 0.01317
Si7 0.00054 0.00049 -0.00072
Si8 -0.03132 0.02103 0.00022
Si9 0.00065 0.00103 0.00034
Si10 0.00132 -0.00122 -0.00193
Si11 0.00163 0.00255 0.00048
Si12 -0.00088 0.00281 -0.00175
Si13 -0.00090 -0.00010 0.00109
Si14 -0.00195 0.00071 0.00069
Si15 0.00027 -0.00002 0.00128
Si16 0.00072 0.00030 -0.00155
Si17 -0.00030 -0.00035 -0.00106
Si18 -0.00085 0.00013 0.00052
Ti1 -0.01064 0.01204 0.00726
Ti2 -0.00248 0.00547 0.00427
Ti3 -0.00324 -0.00296 -0.00465
Ti4 -0.00207 -0.00004 -0.00019
Ti5 0.00641 0.00076 0.00684
Ti6 0.00016 -0.00180 0.00019
Ti7 0.04817 -0.10195 -0.01586
Ti8 0.00379 0.00710 0.00301
Ti9 0.00128 0.00406 -0.00471
Ti10 -0.00548 0.00140 -0.00034
Ti11 0.00010 0.01398 -0.00107
Ti12 -0.00154 -0.00354 -0.00164
Ti13 0.00233 0.00138 0.00015
Ti14 -0.00043 -0.00051 -0.00097
Ti15 0.00070 0.00285 -0.00334
Ti16 -0.00067 0.00485 0.00063
Ti17 0.00208 0.00013 0.00502
Ti18 0.00088 0.00010 0.00067
Ba1 -0.00241 -0.00018 0.00048
Ba2 -0.00014 0.00015 0.00089
Ba3 0.00015 0.00035 0.00175
Ba4 -0.00087 0.00257 -0.00396
Ba5 0.00121 0.00353 -0.00067
Ba6 0.00059 -0.00094 -0.00016
Ba7 -0.00211 0.00065 0.00139
Ba8 -0.00084 0.00049 -0.00132
Ba9 0.00013 -0.00019 0.00162
Ba10 -0.00020 -0.00336 -0.00101
Ba11 -0.00076 -0.00021 -0.00017
Ba12 0.00022 -0.00006 -0.00129
Ba13 -0.00196 0.00031 0.00068
Ba14 -0.00028 0.00011 0.00080
Ba15 0.00028 0.00024 -0.00021
Ba16 -0.00192 0.00053 -0.00110
Ba17 0.00031 -0.00135 -0.00119
Ba18 0.00033 -0.00030 0.00197
Ba19 -0.00025 -0.00021 0.00153
Ba20 0.00067 -0.00039 -0.00030
Ba21 -0.00070 0.00178 0.00020
Ba22 0.00123 0.00161 -0.00197
Ba23 0.00084 -0.00040 0.00090
Ba24 0.00204 -0.00056 0.00187

Ti7 moved by -0.00016 -0.01495 -0.00126
Si1 0.00119 0.00168 -0.00069
Si2 -0.01138 -0.01912 0.00567
Si3 0.00322 -0.00292 -0.00319
Si4 0.00016 -0.00205 0.00115
Si5 0.01380 -0.00661 0.00277
Si6 -0.00059 0.00019 -0.01319
Si7 -0.00074 0.00120 0.00112
Si8 0.02964 -0.02054 -0.00034
Si9 -0.00125 -0.00261 -0.00074
Si10 0.00129 -0.00159 -0.00170
Si11 -0.00071 -0.00116 0.00094
Si12 0.00054 -0.00124 0.00064
Si13 -0.00066 0.00078 0.00133
Si14 0.00176 -0.00085 -0.00024
Si15 -0.00026 -0.00012 0.00005
Si16 -0.00113 -0.00095 0.00106
Si17 0.00022 -0.00008 -0.00017
Si18 0.00205 -0.00045 0.00017
Ti1 0.01170 -0.01345 -0.00712
Ti2 0.00241 -0.00512 -0.00351
Ti3 0.00284 0.00358 0.00717
Ti4 0.00054 0.00103 -0.00236
Ti5 -0.00782 -0.00066 -0.00511
Ti6 0.00051 0.00172 -0.00044
Ti7 -0.04600 0.10092 0.01745
Ti8 -0.00126 -0.00636 -0.00391
Ti9 0.00074 -0.00568 0.00277
Ti10 0.00507 -0.00144 -0.00001
Ti11 -0.00039 -0.01439 0.00050
Ti12 0.00154 0.00386 -0.00015
Ti13 0.00127 0.00055 0.00031
Ti14 -0.00065 0.00151 0.00025
Ti15 -0.00081 -0.00257 0.00431
Ti16 -0.00115 -0.00356 -0.00084
Ti17 -0.00282 -0.00057 -0.00371
Ti18 -0.00234 -0.00001 0.00444
Ba1 -0.00221 -0.00042 0.00090
Ba2 0.00019 0.00048 0.00044
Ba3 0.00043 0.00015 -0.00229
Ba4 0.00079 -0.00068 -0.00021
Ba5 0.00094 0.00330 -0.00044
Ba6 0.00063 -0.00095 -0.00003
Ba7 -0.00255 0.00038 0.00151
Ba8 0.00108 -0.00002 0.00010
Ba9 0.00010 0.00017 0.00156
Ba10 -0.00037 -0.00339 -0.00095
Ba11 0.00124 -0.00116 0.00072
Ba12 -0.00060 -0.00094 -0.00025
Ba13 -0.00189 0.00014 0.00027
Ba14 -0.00020 0.00027 0.00036
Ba15 0.00034 -0.00063 -0.00068
Ba16 0.00226 0.00022 -0.00106
Ba17 0.00028 -0.00070 -0.00118
Ba18 0.00034 -0.00050 0.00219
Ba19 0.00023 -0.00042 -0.00010
Ba20 -0.00053 -0.00026 -0.00124
Ba21 -0.00064 0.00161 0.00010
Ba22 0.00103 0.00158 -0.00184
Ba23 0.00033 -0.00027 0.00109
Ba24 -0.00175 -0.00087 -0.00366

Ti7 moved by 0.00261 0.00430 0.01413
Si1 0.00120 0.00151 -0.00076
Si2 0.00589 0.00978 -0.00113
Si3 -0.00202 0.00097 -0.00019
Si4 -0.00017 -0.00314 0.00081
Si5 0.00935 -0.00343 -0.00077
Si6 0.00807 0.00419 0.04061
Si7 0.00033 0.00158 -0.00030
Si8 -0.00974 0.00596 -0.00186
Si9 -0.00050 -0.00042 -0.00073
Si10 0.00118 -0.00148 -0.00183
Si11 0.00056 0.00196 0.00023
Si12 -0.00028 -0.00031 -0.00100
Si13 -0.00094 0.00000 0.00112
Si14 -0.00086 -0.00021 0.00106
Si15 0.00000 0.00028 0.00094
Si16 -0.00033 -0.00058 0.00095
Si17 0.00047 0.00046 -0.00014
Si18 0.00096 -0.00084 0.00087
Ti1 -0.00956 0.00912 0.00853
Ti2 0.00294 0.00082 0.00013
Ti3 -0.00451 -0.00527 -0.00472
Ti4 -0.00214 0.00246 0.00173
Ti5 0.00454 -0.00549 0.01079
Ti6 -0.00009 -0.00032 0.00103
Ti7 -0.00784 -0.02958 -0.08727
Ti8 0.00310 0.00406 -0.00025
Ti9 0.00552 -0.00120 0.00559
Ti10 0.00143 -0.00331 -0.00043
Ti11 0.00195 0.00547 0.00013
Ti12 0.00216 -0.00167 -0.00032
Ti13 0.00191 0.00083 0.00018
Ti14 -0.00010 -0.00023 -0.00122
Ti15 -0.00691 -0.00051 0.01222
Ti16 -0.00205 0.00285 -0.00018
Ti17 -0.00188 0.00264 0.00305
Ti18 0.00101 -0.00093 0.00220
Ba1 -0.00253 -0.00018 0.00041
Ba2 -0.00007 0.00096 -0.00091
Ba3 0.00073 0.00067 0.00212
Ba4 -0.00056 0.00054 -0.00025
Ba5 0.00130 0.00332 -0.00050
Ba6 0.00032 -0.00094 -0.00066
Ba7 -0.00225 0.00054 0.00171
Ba8 0.00036 -0.00039 -0.00015
Ba9 0.00040 -0.00011 0.00204
Ba10 -0.00032 -0.00343 -0.00093
Ba11 0.00030 -0.00057 0.00000
Ba12 -0.00112 -0.00090 -0.00130
Ba13 -0.00180 0.00021 0.00072
Ba14 -0.00043 0.00027 0.00045
Ba15 0.00003 0.00056 -0.00027
Ba16 -0.00169 0.00094 -0.00115
Ba17 0.00044 -0.00104 -0.00128
Ba18 0.00026 -0.00044 0.00240
Ba19 0.00051 -0.00042 0.00092
Ba20 0.00114 -0.00111 -0.00075
Ba21 -0.00035 0.00196 0.00038
Ba22 0.00101 0.00159 -0.00205
Ba23 0.00061 -0.00030 0.00065
Ba24 0.00098 0.00223 0.00931

Ti7 moved by -0.00261 -0.00430 -0.01413
Si1 0.00127 0.00160 -0.00066
Si2 -0.00625 -0.00972 0.00055
Si3 0.00323 -0.00116 -0.00158
Si4 -0.00013 -0.00236 0.00188
Si5 -0.00964 0.00398 0.00034
Si6 -0.00842 -0.00518 -0.04347
Si7 -0.00052 0.00013 0.00070
Si8 0.00961 -0.00612 0.00162
Si9 -0.00008 -0.00112 0.00029
Si10 0.00143 -0.00134 -0.00180
Si11 0.00028 -0.00062 0.00113
Si12 0.00004 0.00182 -0.00010
Si13 -0.00062 0.00068 0.00127
Si14 0.00070 0.00009 -0.00060
Si15 0.00001 -0.00041 0.00038
Si16 -0.00012 -0.00007 -0.00141
Si17 -0.00053 -0.00084 -0.00110
Si18 0.00026 0.00058 -0.00026
Ti1 0.01045 -0.00989 -0.00793
Ti2 -0.00317 -0.00041 0.00060
Ti3 0.00409 0.00599 0.00735
Ti4 0.00064 -0.00154 -0.00449
Ti5 -0.00590 0.00540 -0.00921
Ti6 0.00075 0.00024 -0.00131
Ti7 0.00844 0.02858 0.09245
Ti8 -0.00059 -0.00333 -0.00058
Ti9 -0.00359 -0.00056 -0.00762
Ti10 -0.00183 0.00320 0.00011
Ti11 -0.00215 -0.00659 -0.00074
Ti12 -0.00217 0.00208 -0.00141
Ti13 0.00168 0.00105 0.00028
Ti14 -0.00098 0.00127 0.00049
Ti15 0.00698 0.00097 -0.01141
Ti16 0.00028 -0.00157 -0.00001
Ti17 0.00108 -0.00319 -0.00189
Ti18 -0.00249 0.00097 0.00291
Ba1 -0.00209 -0.00041 0.00097
Ba2 0.00010 -0.00033 0.00222
Ba3 -0.00018 -0.00019 -0.00273
Ba4 0.00048 0.00143 -0.00392
Ba5 0.00084 0.00351 -0.00061
Ba6 0.00088 -0.00095 0.00047
Ba7 -0.00239 0.00049 0.00118
Ba8 -0.00009 0.00094 -0.00113
Ba9 -0.00016 0.00008 0.00115
Ba10 -0.00024 -0.00332 -0.00104
Ba11 0.00022 -0.00082 0.00055
Ba12 0.00078 -0.00007 -0.00026
Ba13 -0.00205 0.00025 0.00022
Ba14 -0.00006 0.00012 0.00072
Ba15 0.00061 -0.00096 -0.00064
Ba16 0.00206 -0.00027 -0.00100
Ba17 0.00015 -0.00100 -0.00108
Ba18 0.00041 -0.00036 0.00176
Ba19 -0.00054 -0.00021 0.00051
Ba20 -0.00100 0.00041 -0.00077
Ba21 -0.00098 0.00143 -0.00008
Ba22 0.00125 0.00159 -0.00176
Ba23 0.00054 -0.00037 0.00133
Ba24 -0.00062 -0.00360 -0.01084

Ti8 moved by 0.01493 0.00002 0.00140
Si1 0.00123 0.00141 -0.00085
Si2 0.00506 -0.01376 -0.00224
Si3 0.00106 -0.00065 -0.00068
Si4 -0.00027 -0.00194 0.00042
Si5 0.00034 -0.00121 0.00029
Si6 -0.00068 -0.00068 -0.00060
Si7 0.00109 0.00095 0.00162
Si8 0.00065 0.00010 0.00014
Si9 -0.00094 0.00001 -0.01391
Si10 0.00133 -0.00162 -0.00200
Si11 0.00043 0.00187 0.00094
Si12 -0.00023 0.00133 -0.00144
Si13 -0.00025 0.00063 0.00167
Si14 0.00408 0.01527 0.00426
Si15 0.00257 -0.00036 0.00204
Si16 -0.00037 -0.00093 -0.00027
Si17 0.03545 -0.00021 0.01497
Si18 0.00063 -0.00013 0.00065
Ti1 0.00671 0.01265 -0.00336
Ti2 0.00396 -0.00055 -0.00322
Ti3 0.00349 -0.00879 0.00913
Ti4 -0.00061 -0.00020 -0.00125
Ti5 -0.00187 -0.00403 0.00135
Ti6 0.00247 0.00209 0.00743
Ti7 0.00256 0.00211 0.00160
Ti8 -0.07392 0.00964 -0.01054
Ti9 0.00129 -0.00184 -0.00118
Ti10 -0.00015 0.00377 0.00048
Ti11 0.00074 -0.00270 -0.00034
Ti12 -0.00133 0.00016 -0.00073
Ti13 0.00216 -0.00020 -0.00226
Ti14 0.00781 -0.01380 -0.01010
Ti15 -0.00165 0.00051 0.00038
Ti16 0.00270 0.00146 -0.00516
Ti17 -0.00070 0.00020 0.00102
Ti18 -0.00409 -0.00117 0.01018
Ba1 -0.00230 -0.00035 0.00085
Ba2 0.00010 0.00014 0.00057
Ba3 0.00030 0.00056 -0.00021
Ba4 0.00134 0.00114 -0.00169
Ba5 0.00113 0.00352 -0.00046
Ba6 0.00071 -0.00088 -0.00023
Ba7 -0.00244 0.00122 0.00249
Ba8 -0.00083 -0.00093 -0.00032
Ba9 0.00021 0.00001 0.00164
Ba10 -0.00050 -0.00337 -0.00078
Ba11 0.00013 -0.00059 0.00023
Ba12 0.00122 0.00042 -0.00110
Ba13 -0.00180 0.00026 0.00047
Ba14 -0.00011 0.00026 0.00067
Ba15 0.00065 0.00025 -0.00026
Ba16 -0.00056 0.00058 -0.00078
Ba17 0.00022 -0.00098 -0.00114
Ba18 0.00021 -0.00033 0.00226
Ba19 -0.00019 -0.00020 0.00012
Ba20 0.00054 -0.00139 0.00078
Ba21 -0.00079 0.00177 0.00022
Ba22 0.00097 0.00143 -0.00173
Ba23 0.00088 -0.00083 0.00087
Ba24 0.00018 -0.00110 -0.00086

Ti8 moved by -0.01493 -0.00002 -0.00140
Si1 0.00123 0.00170 -0.00057
Si2 -0.00492 0.01358 0.00205
Si3 0.00022 0.00044 -0.00099
Si4 -0.00001 -0.00358 0.00232
Si5 -0.00048 0.00165 -0.00067
Si6 0.00099 0.00024 0.00057
Si7 -0.00127 0.00074 -0.00128
Si8 -0.00087 -0.00001 -0.00044
Si9 0.00042 -0.00153 0.01364
Si10 0.00129 -0.00119 -0.00163
Si11 0.00044 -0.00047 0.00047
Si12 -0.00013 0.00019 0.00032
Si13 -0.00132 0.00005 0.00072
Si14 -0.00392 -0.01535 -0.00369
Si15 -0.00255 0.00028 -0.00061
Si16 -0.00006 0.00026 -0.00019
Si17 -0.03288 -0.00011 -0.01563
Si18 0.00065 -0.00008 0.00004
Ti1 -0.00561 -0.01289 0.00384
Ti2 -0.00441 0.00152 0.00370
Ti3 -0.00384 0.00950 -0.00671
Ti4 -0.00087 0.00128 -0.00140
Ti5 0.00029 0.00401 0.00026
Ti6 -0.00173 -0.00232 -0.00779
Ti7 -0.00188 -0.00343 0.00017
Ti8 0.07272 -0.00856 0.00948
Ti9 0.00062 0.00006 -0.00075
Ti10 -0.00017 -0.00403 -0.00082
Ti11 -0.00095 0.00102 -0.00002
Ti12 0.00127 0.00012 -0.00101
Ti13 0.00148 0.00207 0.00269
Ti14 -0.00842 0.01469 0.00903
Ti15 0.00146 -0.00016 0.00045
Ti16 -0.00486 -0.00060 0.00488
Ti17 -0.00028 -0.00079 0.00024
Ti18 0.00247 0.00112 -0.00488
Ba1 -0.00232 -0.00024 0.00052
Ba2 -0.00005 0.00046 0.00077
Ba3 0.00026 -0.00001 -0.00031
Ba4 -0.00139 0.00081 -0.00253
Ba5 0.00102 0.00332 -0.00066
Ba6 0.00051 -0.00100 0.00003
Ba7 -0.00221 -0.00020 0.00042
Ba8 0.00107 0.00133 -0.00090
Ba9 0.00003 -0.00004 0.00155
Ba10 -0.00007 -0.00339 -0.00119
Ba11 0.00039 -0.00079 0.00032
Ba12 -0.00150 -0.00141 -0.00046
Ba13 -0.00205 0.00020 0.00049
Ba14 -0.00038 0.00011 0.00050
Ba15 -0.00001 -0.00070 -0.00063
Ba16 0.00090 0.00020 -0.00139
Ba17 0.00036 -0.00104 -0.00124
Ba18 0.00046 -0.00047 0.00191
Ba19 0.00016 -0.00045 0.00132
Ba20 -0.00044 0.00075 -0.00242
Ba21 -0.00056 0.00162 0.00007
Ba22 0.00130 0.00175 -0.00208
Ba23 0.00026 0.00015 0.00114
Ba24 0.00012 -0.00034 -0.00100

Ti8 moved by 0.00016 0.01495 0.00126
Si1 0.00113 0.00151 -0.00075
Si2 -0.01022 0.05795 0.00953
Si3 0.00191 -0.00042 -0.00093
Si4 0.00008 -0.00289 0.00193
Si5 -0.00103 0.00191 0.00066
Si6 -0.00034 0.00146 0.00084
Si7 -0.00149 0.00055 -0.00097
Si8 -0.00020 0.00293 0.00059
Si9 -0.00087 0.00233 -0.00172
Si10 0.00125 -0.00147 -0.00204
Si11 -0.00056 0.00238 -0.00036
Si12 -0.00054 0.00437 0.00102
Si13 -0.00058 0.00000 0.00075
Si14 0.00829 0.05651 0.00715
Si15 0.00124 -0.00009 0.00098
Si16 0.00047 -0.00047 -0.00090
Si17 0.00028 0.00366 0.00016
Si18 0.00107 -0.00064 0.00059
Ti1 0.00316 0.00820 -0.00357
Ti2 -0.00074 0.00188 -0.00273
Ti3 0.00273 0.00749 -0.00325
Ti4 -0.00251 0.00172 -0.00289
Ti5 -0.00119 0.00236 0.00215
Ti6 -0.00131 0.00528 0.00058
Ti7 0.00121 0.00636 0.00258
Ti8 0.01141 -0.18228 -0.01884
Ti9 0.00137 -0.00050 -0.00119
Ti10 -0.00274 0.00251 -0.00146
Ti11 -0.00001 0.00429 0.00098
Ti12 -0.00247 0.00023 -0.00090
Ti13 -0.00158 0.00217 0.00326
Ti14 -0.00564 0.00873 0.00377
Ti15 0.00095 0.00062 -0.00058
Ti16 -0.00224 0.00041 0.00407
Ti17 0.00004 -0.00142 0.00139
Ti18 0.00086 0.00166 0.00203
Ba1 -0.00215 -0.00041 0.00074
Ba2 0.00013 0.00031 0.00028
Ba3 0.00082 0.00006 -0.00085
Ba4 0.00100 0.00132 -0.00082
Ba5 0.00106 0.00337 -0.00046
Ba6 0.00060 -0.00097 -0.00002
Ba7 -0.00276 0.00069 0.00144
Ba8 -0.00098 0.00154 0.00045
Ba9 0.00011 -0.00014 0.00163
Ba10 -0.00034 -0.00338 -0.00073
Ba11 0.00006 -0.00049 -0.00011
Ba12 0.00004 -0.00189 -0.00160
Ba13 -0.00185 0.00038 0.00031
Ba14 0.00001 0.00017 0.00070
Ba15 0.00064 0.00049 0.00001
Ba16 0.00011 -0.00011 -0.00042
Ba17 0.00043 -0.00096 -0.00106
Ba18 0.00018 -0.00037 0.00199
Ba19 0.00035 -0.00028 0.00064
Ba20 0.00018 0.00070 -0.00157
Ba21 -0.00079 0.00192 0.00050
Ba22 0.00114 0.00156 -0.00211
Ba23 0.00070 -0.00062 0.00059
Ba24 0.00010 -0.00212 -0.00148

Ti8 moved by -0.00016 -0.01495 -0.00126
Si1 0.00132 0.00160 -0.00067
Si2 0.00919 -0.05428 -0.00893
Si3 -0.00072 0.00024 -0.00078
Si4 -0.00037 -0.00259 0.00079
Si5 0.00097 -0.00142 -0.00107
Si6 0.00068 -0.00190 -0.00082
Si7 0.00127 0.00115 0.00136
Si8 0.00000 -0.00282 -0.00089
Si9 0.00015 -0.00391 0.00141
Si10 0.00136 -0.00135 -0.00159
Si11 0.00146 -0.00105 0.00181
Si12 0.00019 -0.00289 -0.00220
Si13 -0.00098 0.00068 0.00163
Si14 -0.00928 -0.06050 -0.00700
Si15 -0.00125 0.00001 0.00043
Si16 -0.00093 -0.00023 0.00045
Si17 -0.00048 -0.00402 -0.00141
Si18 0.00022 0.00040 0.00011
Ti1 -0.00204 -0.00822 0.00404
Ti2 0.00031 -0.00144 0.00329
Ti3 -0.00317 -0.00677 0.00542
Ti4 0.00103 -0.00072 0.00031
Ti5 -0.00047 -0.00214 -0.00059
Ti6 0.00211 -0.00566 -0.00093
Ti7 -0.00051 -0.00743 -0.00081
Ti8 -0.00746 0.18358 0.01832
Ti9 0.00056 -0.00135 -0.00074
Ti10 0.00237 -0.00285 0.00105
Ti11 -0.00025 -0.00607 -0.00139
Ti12 0.00242 0.00008 -0.00088
Ti13 0.00519 -0.00031 -0.00275
Ti14 0.00492 -0.00800 -0.00491
Ti15 -0.00119 -0.00025 0.00142
Ti16 0.00017 0.00083 -0.00433
Ti17 -0.00094 0.00081 -0.00015
Ti18 -0.00225 -0.00164 0.00308
Ba1 -0.00247 -0.00018 0.00063
Ba2 -0.00008 0.00031 0.00105
Ba3 -0.00024 0.00048 0.00031
Ba4 -0.00109 0.00059 -0.00333
Ba5 0.00109 0.00347 -0.00065
Ba6 0.00062 -0.00092 -0.00018
Ba7 -0.00191 0.00033 0.00145
Ba8 0.00122 -0.00106 -0.00166
Ba9 0.00013 0.00011 0.00155
Ba10 -0.00023 -0.00338 -0.00123
Ba11 0.00046 -0.00088 0.00065
Ba12 -0.00032 0.00088 0.00005
Ba13 -0.00200 0.00007 0.00064
Ba14 -0.00049 0.00020 0.00048
Ba15 0.00000 -0.00089 -0.00090
Ba16 0.00020 0.00084 -0.00171
Ba17 0.00016 -0.00107 -0.00132
Ba18 0.00049 -0.00043 0.00217
Ba19 -0.00039 -0.00038 0.00078
Ba20 -0.00006 -0.00139 -0.00001
Ba21 -0.00056 0.00147 -0.00020
Ba22 0.00113 0.00163 -0.00170
Ba23 0.00047 -0.00005 0.00142
Ba24 0.00024 0.00068 -0.00040

Ti8 moved by 0.00261 0.00430 0.01413
Si1 0.00109 0.00156 -0.00076
Si2 -0.00279 0.02621 0.00359
Si3 0.00285 -0.00091 -0.00045
Si4 -0.00030 -0.00252 0.00121
Si5 -0.00065 0.00038 -0.00017
Si6 -0.00136 -0.00135 0.00058
Si7 0.00044 0.00094 0.00103
Si8 -0.00037 0.00132 0.00047
Si9 -0.01011 0.00197 0.02657
Si10 0.00129 -0.00137 -0.00193
Si11 0.00069 0.00231 0.00025
Si12 -0.00007 0.00476 0.00126
Si13 -0.00071 0.00005 0.00108
Si14 0.00442 0.02059 0.00349
Si15 0.00126 0.00119 0.00097
Si16 0.00001 -0.00104 -0.00046
Si17 0.00684 0.00120 0.00491
Si18 0.00015 0.00006 0.00095
Ti1 0.00053 -0.00209 0.00388
Ti2 -0.00007 -0.00290 -0.00432
Ti3 0.00253 -0.00820 0.00889
Ti4 0.00034 0.00112 -0.00275
Ti5 0.00055 -0.00611 0.00023
Ti6 0.00258 0.00675 0.01265
Ti7 0.00193 0.00499 0.00044
Ti8 -0.01090 -0.06087 -0.08188
Ti9 0.00052 -0.00089 0.00031
Ti10 0.00013 0.00457 -0.00115
Ti11 -0.00025 -0.00087 -0.00155
Ti12 -0.00136 -0.00173 -0.00206
Ti13 -0.00112 -0.00024 0.00264
Ti14 -0.00126 0.00626 0.00489
Ti15 0.00017 0.00072 0.00041
Ti16 0.00011 0.00464 0.00322
Ti17 -0.00023 -0.00042 0.00131
Ti18 0.00450 -0.00036 0.00001
Ba1 -0.00226 -0.00043 0.00039
Ba2 0.00022 0.00080 0.00101
Ba3 -0.00010 0.00002 0.00043
Ba4 0.00055 -0.00170 0.00042
Ba5 0.00115 0.00364 -0.00074
Ba6 0.00096 -0.00089 0.00002
Ba7 -0.00216 0.00048 0.00339
Ba8 -0.00133 0.00190 -0.00025
Ba9 0.00016 0.00004 0.00163
Ba10 -0.00045 -0.00338 -0.00093
Ba11 -0.00029 -0.00032 0.00050
Ba12 0.00000 -0.00178 0.00469
Ba13 -0.00186 0.00027 0.00029
Ba14 0.00027 0.00039 0.00026
Ba15 0.00081 0.00054 0.00006
Ba16 -0.00066 0.00032 -0.00221
Ba17 0.00025 -0.00127 -0.00129
Ba18 0.00016 -0.00075 0.00242
Ba19 0.00019 -0.00038 0.00069
Ba20 0.00105 0.00052 0.00337
Ba21 -0.00103 0.00149 0.00062
Ba22 0.00100 0.00155 -0.00170
Ba23 0.00133 -0.00015 0.00072
Ba24 0.00070 -0.00060 -0.00156

Ti8 moved by -0.00261 -0.00430 -0.01413
Si1 0.00137 0.00155 -0.00065
Si2 0.00240 -0.02555 -0.00393
Si3 -0.00161 0.00072 -0.00126
Si4 0.00001 -0.00295 0.00152
Si5 0.00055 0.00010 -0.00019
Si6 0.00171 0.00090 -0.00058
Si7 -0.00065 0.00079 -0.00068
Si8 0.00015 -0.00122 -0.00076
Si9 0.01027 -0.00342 -0.02828
Si10 0.00133 -0.00145 -0.00170
Si11 0.00018 -0.00099 0.00118
Si12 -0.00026 -0.00326 -0.00235
Si13 -0.00086 0.00063 0.00133
Si14 -0.00454 -0.02095 -0.00292
Si15 -0.00128 -0.00126 0.00040
Si16 -0.00045 0.00034 0.00000
Si17 -0.00649 -0.00161 -0.00621
Si18 0.00114 -0.00028 -0.00026
Ti1 0.00022 0.00143 -0.00319
Ti2 -0.00028 0.00361 0.00488
Ti3 -0.00309 0.00897 -0.00638
Ti4 -0.00182 -0.00004 0.00012
Ti5 -0.00211 0.00607 0.00141
Ti6 -0.00221 -0.00764 -0.01406
Ti7 -0.00121 -0.00635 0.00120
Ti8 0.01275 0.06204 0.08359
Ti9 0.00138 -0.00090 -0.00226
Ti10 -0.00053 -0.00482 0.00077
Ti11 0.00002 -0.00074 0.00118
Ti12 0.00138 0.00199 0.00029
Ti13 0.00479 0.00211 -0.00223
Ti14 0.00022 -0.00508 -0.00545
Ti15 -0.00040 -0.00036 0.00044
Ti16 -0.00200 -0.00359 -0.00357
Ti17 -0.00073 -0.00018 -0.00012
Ti18 -0.00584 0.00039 0.00506
Ba1 -0.00236 -0.00016 0.00098
Ba2 -0.00016 -0.00018 0.00033
Ba3 0.00069 0.00053 -0.00097
Ba4 -0.00062 0.00367 -0.00454
Ba5 0.00100 0.00320 -0.00037
Ba6 0.00026 -0.00100 -0.00021
Ba7 -0.00251 0.00053 -0.00056
Ba8 0.00161 -0.00149 -0.00102
Ba9 0.00008 -0.00007 0.00156
Ba10 -0.00011 -0.00338 -0.00104
Ba11 0.00082 -0.00105 0.00005
Ba12 -0.00036 0.00080 -0.00622
Ba13 -0.00198 0.00018 0.00066
Ba14 -0.00075 -0.00004 0.00093
Ba15 -0.00015 -0.00094 -0.00092
Ba16 0.00101 0.00044 0.00004
Ba17 0.00034 -0.00076 -0.00109
Ba18 0.00050 -0.00005 0.00174
Ba19 -0.00023 -0.00029 0.00074
Ba20 -0.00096 -0.00113 -0.00503
Ba21 -0.00032 0.00190 -0.00033
Ba22 0.00127 0.00163 -0.00211
Ba23 -0.00020 -0.00053 0.00132
Ba24 -0.00036 -0.00081 -0.00030

Ti9 moved by 0.01493 0.00002 0.00140
Si1 0.00108 0.00169 -0.00069
Si2 -0.00117 -0.00164 -0.00077
Si3 0.00151 -0.00044 -0.00138
Si4 -0.00011 -0.00282 0.00199
Si5 0.00112 -0.00048 -0.00011
Si6 0.00158 -0.01590 -0.00191
Si7 -0.00015 0.00021 0.00024
Si8 0.00078 0.00018 -0.01197
Si9 -0.00030 -0.00089 -0.00005
Si10 0.00132 -0.00130 -0.00228
Si11 0.00176 0.00006 0.00079
Si12 0.00199 0.01047 0.00245
Si13 0.00028 -0.00069 0.00210
Si14 0.00047 0.00016 -0.00063
Si15 0.00059 0.00058 -0.00005
Si16 0.00804 0.01516 -0.01013
Si17 -0.00017 0.00029 -0.00008
Si18 0.05159 0.00167 0.01163
Ti1 -0.00051 -0.00327 0.00073
Ti2 -0.00088 -0.00194 0.00132
Ti3 -0.00026 0.00324 0.00195
Ti4 0.00073 0.00005 -0.00304
Ti5 0.00650 0.01078 -0.00159
Ti6 0.00017 -0.00178 -0.00020
Ti7 0.00233 -0.00131 0.00612
Ti8 0.00165 0.00086 -0.00094
Ti9 -0.09985 0.00155 -0.00921
Ti10 0.00702 -0.01116 -0.00294
Ti11 0.00135 -0.00043 0.00678
Ti12 0.00903 0.00252 -0.00290
Ti13 0.00475 0.00187 0.00086
Ti14 0.00039 0.00267 -0.00099
Ti15 0.00539 -0.00805 0.00212
Ti16 -0.00082 0.00190 0.00050
Ti17 -0.00430 0.00101 0.00524
Ti18 -0.00030 -0.00038 0.00275
Ba1 -0.00224 -0.00015 0.00069
Ba2 0.00002 0.00016 0.00055
Ba3 0.00037 0.00096 0.00135
Ba4 0.00011 0.00044 -0.00197
Ba5 0.00131 0.00325 -0.00055
Ba6 0.00067 -0.00095 -0.00015
Ba7 -0.00202 0.00006 0.00135
Ba8 0.00045 0.00007 -0.00008
Ba9 0.00021 0.00002 0.00170
Ba10 -0.00031 -0.00333 -0.00087
Ba11 -0.00182 -0.00106 0.00023
Ba12 -0.00032 -0.00054 -0.00087
Ba13 -0.00176 0.00014 0.00021
Ba14 -0.00024 0.00024 0.00056
Ba15 0.00106 -0.00510 0.00352
Ba16 -0.00002 0.00014 -0.00095
Ba17 -0.00006 -0.00109 -0.00059
Ba18 0.00042 -0.00047 0.00211
Ba19 -0.00060 -0.00041 0.00047
Ba20 0.00004 0.00023 -0.00015
Ba21 -0.00076 0.00168 0.00017
Ba22 0.00125 0.00141 -0.00235
Ba23 0.00105 -0.00009 0.00111
Ba24 0.00054 -0.00008 -0.00120

Ti9 moved by -0.01493 -0.00002 -0.00140
Si1 0.00138 0.00141 -0.00072
Si2 0.00093 0.00176 0.00041
Si3 -0.00028 0.00022 -0.00038
Si4 -0.00017 -0.00265 0.00072
Si5 -0.00125 0.00100 -0.00028
Si6 -0.00141 0.01573 0.00183
Si7 -0.00004 0.00149 0.00015
Si8 -0.00114 0.00000 0.01159
Si9 -0.00031 -0.00070 -0.00039
Si10 0.00130 -0.00151 -0.00135
Si11 -0.00095 0.00126 0.00062
Si12 -0.00247 -0.00903 -0.00344
Si13 -0.00182 0.00136 0.00033
Si14 -0.00061 -0.00029 0.00101
Si15 -0.00057 -0.00071 0.00139
Si16 -0.00803 -0.01536 0.00912
Si17 0.00011 -0.00067 -0.00117
Si18 -0.05359 -0.00210 -0.01165
Ti1 0.00129 0.00270 0.00001
Ti2 0.00071 0.00245 -0.00061
Ti3 -0.00014 -0.00270 0.00033
Ti4 -0.00230 0.00089 0.00030
Ti5 -0.00812 -0.01083 0.00336
Ti6 0.00049 0.00172 -0.00005
Ti7 -0.00182 -0.00023 -0.00437
Ti8 0.00093 0.00001 0.00010
Ti9 0.10493 -0.00379 0.00832
Ti10 -0.00760 0.01122 0.00283
Ti11 -0.00163 -0.00076 -0.00680
Ti12 -0.00895 -0.00216 0.00110
Ti13 -0.00111 -0.00005 -0.00039
Ti14 -0.00142 -0.00155 0.00023
Ti15 -0.00519 0.00798 -0.00127
Ti16 -0.00098 -0.00064 -0.00071
Ti17 0.00340 -0.00156 -0.00409
Ti18 -0.00117 0.00037 0.00235
Ba1 -0.00238 -0.00044 0.00068
Ba2 0.00002 0.00046 0.00081
Ba3 0.00018 -0.00042 -0.00192
Ba4 -0.00023 0.00145 -0.00217
Ba5 0.00082 0.00359 -0.00056
Ba6 0.00055 -0.00095 -0.00005
Ba7 -0.00264 0.00098 0.00154
Ba8 -0.00018 0.00039 -0.00113
Ba9 0.00004 -0.00006 0.00148
Ba10 -0.00027 -0.00343 -0.00110
Ba11 0.00235 -0.00038 0.00030
Ba12 -0.00005 -0.00043 -0.00067
Ba13 -0.00210 0.00030 0.00073
Ba14 -0.00024 0.00015 0.00061
Ba15 -0.00048 0.00475 -0.00445
Ba16 0.00037 0.00061 -0.00119
Ba17 0.00066 -0.00094 -0.00178
Ba18 0.00024 -0.00033 0.00206
Ba19 0.00055 -0.00023 0.00093
Ba20 0.00007 -0.00090 -0.00139
Ba21 -0.00058 0.00171 0.00012
Ba22 0.00101 0.00176 -0.00147
Ba23 0.00008 -0.00056 0.00088
Ba24 -0.00023 -0.00138 -0.00073

Ti9 moved by 0.00016 0.01495 0.00126
Si1 0.00136 0.00154 -0.00089
Si2 -0.00038 0.00152 0.00109
Si3 0.00071 0.00092 -0.00090
Si4 -0.00009 -0.00196 0.00183
Si5 -0.00015 0.00045 -0.00161
Si6 -0.00833 0.07238 0.00561
Si7 -0.00001 0.00080 0.00086
Si8 0.00031 0.00016 -0.00292
Si9 -0.00045 0.00033 0.00051
Si10 0.00137 -0.00143 -0.00188
Si11 -0.00054 -0.00013 0.00175
Si12 0.00953 0.05771 0.00938
Si13 -0.00121 -0.00048 0.00373
Si14 0.00163 0.00256 -0.00010
Si15 0.00024 0.00045 0.00026
Si16 0.00869 0.01576 -0.00942
Si17 0.00005 -0.00045 -0.00057
Si18 0.00187 0.00194 0.00086
Ti1 -0.00080 0.00371 0.00094
Ti2 0.00217 0.00012 0.00025
Ti3 -0.00300 0.00352 0.00221
Ti4 -0.00117 0.00123 -0.00407
Ti5 -0.00004 0.00624 0.00080
Ti6 -0.00014 0.00464 0.00239
Ti7 0.00019 0.00389 -0.00013
Ti8 0.00032 0.00083 -0.00027
Ti9 0.00153 -0.21539 -0.00703
Ti10 0.00052 0.00959 0.00312
Ti11 -0.00134 0.00584 0.00108
Ti12 -0.00589 0.00255 -0.00152
Ti13 0.00613 0.00914 -0.00131
Ti14 -0.00095 0.00265 -0.00152
Ti15 -0.00199 0.00245 -0.00152
Ti16 -0.00225 0.00086 -0.00081
Ti17 -0.00128 0.00192 -0.00040
Ti18 -0.00125 -0.00033 0.00254
Ba1 -0.00248 -0.00023 0.00085
Ba2 -0.00001 0.00037 0.00065
Ba3 0.00001 0.00039 -0.00052
Ba4 -0.00033 0.00114 -0.00209
Ba5 0.00102 0.00328 -0.00065
Ba6 0.00060 -0.00103 0.00003
Ba7 -0.00231 -0.00047 0.00181
Ba8 0.00086 0.00033 -0.00153
Ba9 0.00015 0.00001 0.00155
Ba10 -0.00023 -0.00327 -0.00121
Ba11 0.00016 -0.00044 0.00233
Ba12 -0.00025 -0.00059 -0.00067
Ba13 -0.00190 -0.00036 0.00063
Ba14 -0.00022 0.00026 0.00070
Ba15 -0.00085 0.00427 -0.00316
Ba16 -0.00056 0.00050 0.00005
Ba17 0.00015 -0.00121 -0.00112
Ba18 0.00033 -0.00035 0.00213
Ba19 -0.00100 -0.00056 -0.00004
Ba20 0.00058 -0.00013 -0.00022
Ba21 -0.00069 0.00170 0.00014
Ba22 0.00116 0.00177 -0.00195
Ba23 -0.00002 -0.00042 0.00142
Ba24 0.00047 -0.00054 -0.00146

Ti9 moved by -0.00016 -0.01495 -0.00126
Si1 0.00110 0.00157 -0.00053
Si2 0.00017 -0.00142 -0.00146
Si3 0.00050 -0.00110 -0.00084
Si4 -0.00019 -0.00352 0.00088
Si5 0.00000 0.00006 0.00119
Si6 0.00959 -0.07705 -0.00629
Si7 -0.00018 0.00088 -0.00048
Si8 -0.00049 -0.00012 0.00247
Si9 -0.00013 -0.00189 -0.00092
Si10 0.00125 -0.00138 -0.00175
Si11 0.00132 0.00141 -0.00036
Si12 -0.00911 -0.05272 -0.00985
Si13 -0.00033 0.00119 -0.00132
Si14 -0.00177 -0.00263 0.00056
Si15 -0.00023 -0.00050 0.00107
Si16 -0.00870 -0.01613 0.00838
Si17 -0.00014 0.00005 -0.00070
Si18 -0.00040 -0.00218 -0.00007
Ti1 0.00163 -0.00439 -0.00024
Ti2 -0.00235 0.00036 0.00048
Ti3 0.00252 -0.00309 0.00018
Ti4 -0.00041 -0.00049 0.00143
Ti5 -0.00161 -0.00653 0.00098
Ti6 0.00083 -0.00462 -0.00261
Ti7 0.00038 -0.00540 0.00205
Ti8 0.00228 0.00002 -0.00062
Ti9 -0.00181 0.21381 0.00509
Ti10 -0.00118 -0.00924 -0.00317
Ti11 0.00118 -0.00707 -0.00126
Ti12 0.00592 -0.00225 -0.00026
Ti13 -0.00240 -0.00703 0.00170
Ti14 -0.00012 -0.00151 0.00075
Ti15 0.00185 -0.00220 0.00235
Ti16 0.00049 0.00041 0.00061
Ti17 0.00030 -0.00249 0.00172
Ti18 -0.00023 0.00035 0.00260
Ba1 -0.00213 -0.00036 0.00052
Ba2 0.00006 0.00024 0.00071
Ba3 0.00055 0.00011 -0.00001
Ba4 0.00022 0.00078 -0.00208
Ba5 0.00113 0.00355 -0.00046
Ba6 0.00061 -0.00086 -0.00023
Ba7 -0.00233 0.00147 0.00108
Ba8 -0.00060 0.00014 0.00033
Ba9 0.00010 -0.00004 0.00164
Ba10 -0.00034 -0.00350 -0.00076
Ba11 0.00036 -0.00087 -0.00176
Ba12 -0.00013 -0.00039 -0.00088
Ba13 -0.00195 0.00081 0.00034
Ba14 -0.00026 0.00012 0.00047
Ba15 0.00150 -0.00467 0.00220
Ba16 0.00089 0.00024 -0.00219
Ba17 0.00044 -0.00082 -0.00124
Ba18 0.00034 -0.00045 0.00204
Ba19 0.00100 -0.00007 0.00143
Ba20 -0.00046 -0.00055 -0.00131
Ba21 -0.00066 0.00169 0.00016
Ba22 0.00110 0.00141 -0.00186
Ba23 0.00118 -0.00026 0.00059
Ba24 -0.00015 -0.00092 -0.00045

Ti9 moved by 0.00261 0.00430 0.01413
Si1 0.00130 0.00148 -0.00094
Si2 -0.00122 -0.00125 0.00012
Si3 0.00073 0.00018 -0.00162
Si4 0.00026 -0.00219 0.00229
Si5 0.00135 -0.00012 -0.00021
Si6 -0.00212 0.02651 0.00166
Si7 -0.00033 0.00045 0.00034
Si8 -0.00990 -0.00206 0.03060
Si9 -0.00047 0.00031 0.00007
Si10 0.00147 -0.00122 -0.00211
Si11 0.00132 -0.00005 0.00078
Si12 0.00461 0.02416 0.00074
Si13 -0.00127 0.00067 0.00123
Si14 0.00091 0.00422 0.00106
Si15 0.00022 0.00115 0.00011
Si16 -0.00496 -0.00646 0.00949
Si17 -0.00036 0.00007 -0.00068
Si18 0.01937 0.00189 -0.00119
Ti1 -0.00013 -0.00202 0.00109
Ti2 0.00020 0.00047 0.00091
Ti3 -0.00160 0.00117 0.00178
Ti4 0.00061 -0.00037 -0.00137
Ti5 0.00113 -0.00017 0.00329
Ti6 0.00042 0.00096 -0.00048
Ti7 0.00194 -0.00357 0.00884
Ti8 0.00075 0.00027 0.00091
Ti9 -0.01589 -0.06054 -0.09223
Ti10 -0.00203 0.00735 0.00911
Ti11 0.00044 0.00141 0.00964
Ti12 0.00337 0.00327 0.00063
Ti13 0.00218 0.00277 0.00115
Ti14 -0.00076 0.00541 -0.00070
Ti15 0.00135 -0.00301 0.00138
Ti16 -0.00188 -0.00101 0.00003
Ti17 0.00549 0.00011 -0.00180
Ti18 -0.00090 -0.00015 0.00186
Ba1 -0.00254 -0.00017 0.00097
Ba2 -0.00003 0.00023 0.00103
Ba3 -0.00053 0.00016 -0.00047
Ba4 0.00022 0.00048 -0.00190
Ba5 0.00115 0.00347 -0.00068
Ba6 0.00063 -0.00094 0.00006
Ba7 -0.00224 0.00027 0.00132
Ba8 0.00036 0.00164 -0.00120
Ba9 0.00023 0.00004 0.00160
Ba10 -0.00035 -0.00338 -0.00107
Ba11 -0.00279 0.00183 0.01076
Ba12 -0.00016 -0.00022 -0.00119
Ba13 -0.00139 -0.00029 0.00088
Ba14 -0.00016 0.00023 0.00071
Ba15 0.00236 -0.00445 0.00407
Ba16 -0.00044 -0.00075 -0.00035
Ba17 -0.00027 -0.00170 -0.00063
Ba18 0.00036 -0.00030 0.00216
Ba19 -0.00254 0.00058 -0.00111
Ba20 0.00072 0.00044 -0.00005
Ba21 -0.00078 0.00169 0.00023
Ba22 0.00136 0.00161 -0.00214
Ba23 0.00090 -0.00071 0.00123
Ba24 0.00032 0.00014 -0.00001

Ti9 moved by -0.00261 -0.00430 -0.01413
Si1 0.00116 0.00162 -0.00048
Si2 0.00095 0.00138 -0.00048
Si3 0.00052 -0.00034 -0.00011
Si4 -0.00056 -0.00332 0.00038
Si5 -0.00147 0.00065 -0.00020
Si6 0.00270 -0.02746 -0.00162
Si7 0.00012 0.00124 0.00004
Si8 0.00892 0.00200 -0.02961
Si9 -0.00012 -0.00191 -0.00050
Si10 0.00116 -0.00158 -0.00149
Si11 -0.00049 0.00137 0.00063
Si12 -0.00496 -0.02215 -0.00187
Si13 -0.00024 0.00003 0.00117
Si14 -0.00110 -0.00425 -0.00062
Si15 -0.00021 -0.00125 0.00117
Si16 0.00485 0.00590 -0.01021
Si17 0.00028 -0.00045 -0.00058
Si18 -0.01856 -0.00208 0.00206
Ti1 0.00086 0.00152 -0.00047
Ti2 -0.00037 -0.00006 -0.00020
Ti3 0.00112 -0.00055 0.00070
Ti4 -0.00197 0.00140 -0.00124
Ti5 -0.00266 0.00028 -0.00157
Ti6 0.00025 -0.00095 0.00020
Ti7 -0.00114 0.00197 -0.00697
Ti8 0.00184 0.00053 -0.00179
Ti9 0.01788 0.05823 0.08812
Ti10 0.00170 -0.00748 -0.00937
Ti11 -0.00044 -0.00237 -0.00923
Ti12 -0.00322 -0.00291 -0.00229
Ti13 0.00135 -0.00101 -0.00064
Ti14 -0.00028 -0.00424 0.00003
Ti15 -0.00158 0.00316 -0.00057
Ti16 0.00010 0.00228 -0.00020
Ti17 -0.00657 -0.00082 0.00304
Ti18 -0.00058 0.00019 0.00328
Ba1 -0.00208 -0.00042 0.00039
Ba2 0.00008 0.00038 0.00032
Ba3 0.00107 0.00040 -0.00005
Ba4 -0.00032 0.00143 -0.00226
Ba5 0.00099 0.00336 -0.00043
Ba6 0.00059 -0.00095 -0.00027
Ba7 -0.00241 0.00074 0.00158
Ba8 -0.00008 -0.00114 -0.00004
Ba9 0.00001 -0.00008 0.00158
Ba10 -0.00022 -0.00337 -0.00090
Ba11 0.00339 -0.00324 -0.01055
Ba12 -0.00022 -0.00075 -0.00035
Ba13 -0.00250 0.00074 0.00006
Ba14 -0.00032 0.00016 0.00046
Ba15 -0.00171 0.00409 -0.00493
Ba16 0.00076 0.00148 -0.00178
Ba17 0.00088 -0.00034 -0.00177
Ba18 0.00031 -0.00050 0.00200
Ba19 0.00257 -0.00125 0.00260
Ba20 -0.00061 -0.00109 -0.00149
Ba21 -0.00057 0.00170 0.00007
Ba22 0.00090 0.00156 -0.00167
Ba23 0.00025 0.00006 0.00075
Ba24 -0.00002 -0.00156 -0.00184

Ti10 moved by 0.01493 0.00002 0.00140
Si1 0.00128 0.00146 -0.00076
Si2 0.00002 -0.00002 -0.00020
Si3 0.00071 0.00044 -0.00145
Si4 -0.00025 -0.00291 0.00113
Si5 0.00000 0.00124 -0.00002
Si6 0.00060 -0.00139 -0.00003
Si7 0.00010 0.00124 0.00024
Si8 0.00593 -0.01234 0.00511
Si9 0.00129 0.00048 -0.00050
Si10 0.00148 -0.00132 -0.00161
Si11 0.03053 0.00254 -0.01526
Si12 0.04689 0.01298 -0.02188
Si13 -0.00083 0.00002 0.00198
Si14 0.01542 0.01920 0.01524
Si15 0.01043 -0.01159 0.01351
Si16 0.00198 -0.00229 -0.00119
Si17 0.00110 -0.00032 0.00009
Si18 0.00643 0.00827 0.00758
Ti1 0.00154 0.00023 0.00036
Ti2 0.00015 -0.00005 0.00063
Ti3 0.00046 0.00056 0.00061
Ti4 -0.00066 -0.00074 -0.00107
Ti5 0.00104 0.00223 -0.00041
Ti6 0.00308 -0.00158 0.00150
Ti7 0.00081 -0.00628 0.00415
Ti8 0.00124 -0.00234 0.00069
Ti9 0.00846 0.00031 -0.00388
Ti10 -0.17691 -0.01474 -0.00644
Ti11 0.00380 -0.00111 -0.00409
Ti12 0.01795 0.00911 0.00576
Ti13 0.00754 -0.00260 0.00220
Ti14 0.00250 0.00778 0.00123
Ti15 0.00252 0.00318 0.00279
Ti16 -0.00170 -0.00904 -0.00581
Ti17 0.00662 0.00144 -0.00078
Ti18 -0.00181 -0.00130 0.00260
Ba1 -0.00246 -0.00016 0.00068
Ba2 0.00004 0.00030 0.00080
Ba3 0.00027 -0.00018 -0.00035
Ba4 -0.00014 0.00086 -0.00214
Ba5 0.00106 0.00347 -0.00073
Ba6 0.00053 -0.00095 -0.00003
Ba7 -0.00262 0.00019 0.00182
Ba8 0.00008 0.00038 -0.00073
Ba9 0.00010 0.00000 0.00157
Ba10 -0.00025 -0.00330 -0.00120
Ba11 0.00088 -0.00044 0.00058
Ba12 -0.00018 -0.00014 -0.00097
Ba13 -0.00210 0.00013 0.00050
Ba14 -0.00017 0.00022 0.00080
Ba15 0.00107 -0.00137 -0.00099
Ba16 -0.00011 -0.00016 -0.00011
Ba17 0.00013 -0.00109 -0.00127
Ba18 0.00034 -0.00044 0.00216
Ba19 0.00030 0.00010 0.00075
Ba20 0.00168 -0.00010 -0.00105
Ba21 -0.00075 0.00168 -0.00006
Ba22 0.00108 0.00158 -0.00190
Ba23 -0.00024 -0.00047 0.00167
Ba24 0.00172 -0.00082 -0.00184

Ti10 moved by -0.01493 -0.00002 -0.00140
Si1 0.00117 0.00165 -0.00066
Si2 -0.00024 0.00014 -0.00015
Si3 0.00049 -0.00060 -0.00031
Si4 -0.00004 -0.00258 0.00157
Si5 -0.00012 -0.00073 -0.00037
Si6 -0.00030 0.00097 0.00003
Si7 -0.00029 0.00049 0.00013
Si8 -0.00618 0.01209 -0.00520
Si9 -0.00192 -0.00206 0.00007
Si10 0.00114 -0.00150 -0.00203
Si11 -0.03126 -0.00113 0.01769
Si12 -0.04454 -0.01077 0.01949
Si13 -0.00073 0.00067 0.00040
Si14 -0.01517 -0.01852 -0.01403
Si15 -0.01080 0.01198 -0.01263
Si16 -0.00239 0.00154 0.00064
Si17 -0.00112 -0.00012 -0.00137
Si18 -0.00514 -0.00868 -0.00704
Ti1 -0.00073 -0.00074 0.00029
Ti2 -0.00037 0.00054 0.00007
Ti3 -0.00092 0.00005 0.00175
Ti4 -0.00083 0.00168 -0.00151
Ti5 -0.00249 -0.00227 0.00204
Ti6 -0.00232 0.00158 -0.00171
Ti7 -0.00019 0.00486 -0.00243
Ti8 0.00129 0.00318 -0.00153
Ti9 -0.00612 -0.00232 0.00171
Ti10 0.17554 0.01365 0.00649
Ti11 -0.00401 -0.00039 0.00382
Ti12 -0.01866 -0.00884 -0.00802
Ti13 -0.00398 0.00455 -0.00180
Ti14 -0.00316 -0.00676 -0.00199
Ti15 -0.00277 -0.00289 -0.00192
Ti16 -0.00008 0.01047 0.00563
Ti17 -0.00785 -0.00241 0.00229
Ti18 0.00034 0.00132 0.00252
Ba1 -0.00217 -0.00043 0.00069
Ba2 0.00001 0.00031 0.00056
Ba3 0.00028 0.00071 -0.00019
Ba4 0.00004 0.00105 -0.00203
Ba5 0.00108 0.00336 -0.00038
Ba6 0.00069 -0.00094 -0.00017
Ba7 -0.00204 0.00083 0.00108
Ba8 0.00015 0.00011 -0.00049
Ba9 0.00014 -0.00003 0.00162
Ba10 -0.00031 -0.00345 -0.00077
Ba11 -0.00035 -0.00092 -0.00003
Ba12 -0.00019 -0.00084 -0.00057
Ba13 -0.00176 0.00033 0.00044
Ba14 -0.00031 0.00016 0.00037
Ba15 -0.00046 0.00093 0.00019
Ba16 0.00045 0.00089 -0.00213
Ba17 0.00046 -0.00093 -0.00110
Ba18 0.00033 -0.00036 0.00200
Ba19 -0.00033 -0.00075 0.00065
Ba20 -0.00158 -0.00056 -0.00049
Ba21 -0.00060 0.00171 0.00036
Ba22 0.00118 0.00160 -0.00192
Ba23 0.00141 -0.00023 0.00036
Ba24 -0.00140 -0.00064 -0.00005

Ti10 moved by 0.00016 0.01495 0.00126
Si1 0.00115 0.00146 -0.00072
Si2 0.00087 0.00144 -0.00010
Si3 -0.00033 -0.00047 -0.00071
Si4 -0.00029 -0.00240 0.00193
Si5 0.00061 0.00212 0.00014
Si6 0.00006 0.00080 -0.00030
Si7 0.00015 0.00108 0.00006
Si8 -0.01074 0.02512 -0.01693
Si9 0.00066 -0.00092 -0.00044
Si10 0.00126 -0.00138 -0.00174
Si11 -0.00147 0.00131 0.00376
Si12 0.00995 0.00382 -0.00655
Si13 -0.00096 0.00011 0.00188
Si14 0.01555 0.02237 0.01865
Si15 -0.01052 0.01770 -0.01180
Si16 -0.00211 -0.00056 -0.00004
Si17 -0.00228 0.00104 -0.00040
Si18 0.00469 0.01544 0.01890
Ti1 0.00072 -0.00054 0.00049
Ti2 -0.00112 -0.00088 -0.00057
Ti3 -0.00070 -0.00016 0.00077
Ti4 -0.00079 0.00134 -0.00114
Ti5 0.00004 -0.00393 0.00008
Ti6 -0.00015 0.00385 -0.00020
Ti7 -0.00036 0.00097 -0.00295
Ti8 0.00500 0.00274 0.00314
Ti9 -0.01098 0.00802 0.00704
Ti10 -0.01543 -0.14491 -0.01530
Ti11 0.00430 0.00073 0.00130
Ti12 -0.00173 0.00615 -0.00131
Ti13 0.00148 0.00255 -0.00050
Ti14 0.00469 0.00234 0.00107
Ti15 0.00297 0.00331 0.00554
Ti16 -0.00055 0.01158 0.00610
Ti17 0.01253 0.00792 -0.00571
Ti18 -0.00368 0.00451 -0.00001
Ba1 -0.00220 -0.00031 0.00080
Ba2 -0.00003 0.00028 0.00077
Ba3 0.00041 -0.00010 -0.00033
Ba4 0.00010 0.00104 -0.00193
Ba5 0.00110 0.00342 -0.00044
Ba6 0.00065 -0.00109 0.00004
Ba7 -0.00217 0.00070 0.00075
Ba8 -0.00028 0.00148 -0.00111
Ba9 0.00010 0.00002 0.00155
Ba10 -0.00020 -0.00334 -0.00090
Ba11 0.00038 -0.00039 0.00042
Ba12 0.00023 0.00006 -0.00021
Ba13 -0.00178 0.00023 0.00035
Ba14 -0.00031 0.00016 0.00042
Ba15 -0.00038 0.00126 -0.00065
Ba16 0.00038 0.00109 -0.00178
Ba17 0.00019 -0.00116 -0.00131
Ba18 0.00029 -0.00033 0.00221
Ba19 0.00031 0.00013 0.00055
Ba20 -0.00063 0.00041 -0.00051
Ba21 -0.00065 0.00162 0.00024
Ba22 0.00109 0.00157 -0.00202
Ba23 0.00097 0.00010 0.00037
Ba24 -0.00008 -0.00053 -0.00073

Ti10 moved by -0.00016 -0.01495 -0.00126
Si1 0.00130 0.00165 -0.00070
Si2 -0.00115 -0.00132 -0.00025
Si3 0.00153 0.00028 -0.00105
Si4 0.00000 -0.00310 0.00079
Si5 -0.00070 -0.00162 -0.00054
Si6 0.00021 -0.00120 0.00033
Si7 -0.00034 0.00065 0.00032
Si8 0.01105 -0.02626 0.01751
Si9 -0.00123 -0.00066 0.00004
Si10 0.00135 -0.00144 -0.00190
Si11 0.00241 -0.00003 -0.00242
Si12 -0.01020 -0.00243 0.00541
Si13 -0.00063 0.00058 0.00052
Si14 -0.01500 -0.02191 -0.01736
Si15 0.00990 -0.01708 0.01242
Si16 0.00164 -0.00010 -0.00041
Si17 0.00216 -0.00143 -0.00091
Si18 -0.00368 -0.01677 -0.01917
Ti1 0.00014 0.00007 0.00016
Ti2 0.00093 0.00128 0.00122
Ti3 0.00023 0.00069 0.00157
Ti4 -0.00069 -0.00048 -0.00158
Ti5 -0.00150 0.00440 0.00165
Ti6 0.00089 -0.00349 -0.00010
Ti7 0.00090 -0.00239 0.00473
Ti8 -0.00224 -0.00169 -0.00394
Ti9 0.01329 -0.01025 -0.00917
Ti10 0.01465 0.14537 0.01479
Ti11 -0.00436 -0.00243 -0.00185
Ti12 0.00176 -0.00583 -0.00037
Ti13 0.00215 -0.00063 0.00092
Ti14 -0.00570 -0.00124 -0.00179
Ti15 -0.00324 -0.00308 -0.00478
Ti16 -0.00154 -0.00953 -0.00598
Ti17 -0.01405 -0.00907 0.00727
Ti18 0.00211 -0.00436 0.00516
Ba1 -0.00242 -0.00028 0.00058
Ba2 0.00008 0.00033 0.00057
Ba3 0.00015 0.00062 -0.00019
Ba4 -0.00020 0.00088 -0.00223
Ba5 0.00104 0.00342 -0.00066
Ba6 0.00057 -0.00080 -0.00024
Ba7 -0.00248 0.00035 0.00211
Ba8 0.00055 -0.00101 -0.00009
Ba9 0.00014 -0.00005 0.00163
Ba10 -0.00036 -0.00342 -0.00107
Ba11 0.00014 -0.00099 0.00011
Ba12 -0.00059 -0.00104 -0.00134
Ba13 -0.00207 0.00023 0.00060
Ba14 -0.00018 0.00023 0.00075
Ba15 0.00100 -0.00169 -0.00012
Ba16 -0.00002 -0.00032 -0.00048
Ba17 0.00040 -0.00088 -0.00107
Ba18 0.00038 -0.00047 0.00195
Ba19 -0.00035 -0.00080 0.00089
Ba20 0.00078 -0.00110 -0.00103
Ba21 -0.00070 0.00177 0.00007
Ba22 0.00118 0.00161 -0.00179
Ba23 0.00018 -0.00078 0.00165
Ba24 0.00043 -0.00092 -0.00116

Ti10 moved by 0.00261 0.00430 0.01413
Si1 0.00121 0.00165 -0.00069
Si2 0.00022 0.00021 -0.00023
Si3 0.00051 -0.00028 -0.00131
Si4 0.00001 -0.00235 0.00139
Si5 0.00040 0.00147 -0.00044
Si6 0.00075 0.00015 -0.00100
Si7 0.00002 0.00157 0.00027
Si8 0.00711 -0.01231 0.00373
Si9 0.00060 -0.00031 -0.00127
Si10 0.00110 -0.00155 -0.00160
Si11 -0.01193 0.00157 0.00633
Si12 -0.00423 -0.00176 -0.00016
Si13 -0.00166 0.00021 0.00126
Si14 0.02082 0.02993 0.02319
Si15 0.00762 -0.00931 0.00862
Si16 -0.00347 -0.00087 0.00185
Si17 -0.00095 0.00020 -0.00025
Si18 0.00558 0.01717 0.01885
Ti1 0.00067 -0.00027 0.00083
Ti2 -0.00133 0.00050 0.00040
Ti3 -0.00022 -0.00033 0.00060
Ti4 -0.00089 0.00054 -0.00070
Ti5 -0.00252 -0.00034 0.00239
Ti6 -0.00048 0.00079 0.00650
Ti7 -0.00046 -0.00125 0.00024
Ti8 0.00301 -0.00051 0.00006
Ti9 -0.00464 0.00400 0.00970
Ti10 -0.02891 -0.04743 -0.13124
Ti11 0.00280 -0.00287 0.00361
Ti12 0.00786 0.00771 0.00579
Ti13 0.00484 -0.00144 0.00377
Ti14 0.00216 0.00323 0.00396
Ti15 0.00240 0.00378 0.00425
Ti16 -0.00082 0.00702 0.00720
Ti17 -0.00029 -0.00092 0.00339
Ti18 -0.00160 0.00161 0.00211
Ba1 -0.00240 -0.00029 0.00067
Ba2 -0.00004 0.00044 0.00053
Ba3 0.00031 0.00001 -0.00025
Ba4 0.00041 0.00097 -0.00201
Ba5 0.00116 0.00355 -0.00057
Ba6 0.00068 -0.00110 -0.00008
Ba7 -0.00249 0.00053 0.00096
Ba8 0.00016 -0.00075 -0.00004
Ba9 0.00018 0.00015 0.00161
Ba10 -0.00015 -0.00345 -0.00129
Ba11 0.00065 -0.00026 0.00037
Ba12 0.00001 0.00003 -0.00026
Ba13 -0.00185 0.00026 0.00064
Ba14 -0.00016 0.00014 0.00047
Ba15 -0.00324 -0.00138 0.00747
Ba16 -0.00047 0.00150 0.00726
Ba17 -0.00013 -0.00103 -0.00125
Ba18 0.00018 -0.00039 0.00221
Ba19 0.00055 0.00057 0.00172
Ba20 -0.00041 0.00108 0.00084
Ba21 -0.00061 0.00155 -0.00007
Ba22 0.00114 0.00139 -0.00215
Ba23 0.00074 -0.00123 0.00216
Ba24 0.00051 -0.00153 -0.00041

Ti10 moved by -0.00261 -0.00430 -0.01413
Si1 0.00124 0.00146 -0.00073
Si2 -0.00046 -0.00008 -0.00013
Si3 0.00070 0.00012 -0.00044
Si4 -0.00030 -0.00314 0.00132
Si5 -0.00053 -0.00096 0.00005
Si6 -0.00043 -0.00057 0.00096
Si7 -0.00020 0.00016 0.00012
Si8 -0.00728 0.01222 -0.00410
Si9 -0.00120 -0.00127 0.00085
Si10 0.00152 -0.00126 -0.00203
Si11 0.01237 -0.00025 -0.00488
Si12 0.00375 0.00327 -0.00089
Si13 0.00013 0.00046 0.00115
Si14 -0.01968 -0.02868 -0.02170
Si15 -0.00784 0.00959 -0.00740
Si16 0.00299 0.00017 -0.00234
Si17 0.00087 -0.00063 -0.00102
Si18 -0.00472 -0.01890 -0.01944
Ti1 0.00015 -0.00025 -0.00019
Ti2 0.00113 -0.00007 0.00033
Ti3 -0.00026 0.00095 0.00176
Ti4 -0.00060 0.00033 -0.00195
Ti5 0.00101 0.00036 -0.00071
Ti6 0.00118 -0.00083 -0.00676
Ti7 0.00105 -0.00004 0.00152
Ti8 -0.00038 0.00133 -0.00093
Ti9 0.00671 -0.00598 -0.01165
Ti10 0.02844 0.04712 0.13116
Ti11 -0.00276 0.00121 -0.00394
Ti12 -0.00820 -0.00746 -0.00766
Ti13 -0.00121 0.00338 -0.00328
Ti14 -0.00324 -0.00200 -0.00467
Ti15 -0.00265 -0.00359 -0.00342
Ti16 -0.00111 -0.00534 -0.00736
Ti17 -0.00072 0.00034 -0.00212
Ti18 0.00013 -0.00163 0.00301
Ba1 -0.00223 -0.00031 0.00070
Ba2 0.00010 0.00017 0.00082
Ba3 0.00023 0.00051 -0.00029
Ba4 -0.00050 0.00093 -0.00215
Ba5 0.00099 0.00329 -0.00054
Ba6 0.00054 -0.00079 -0.00012
Ba7 -0.00216 0.00049 0.00192
Ba8 0.00009 0.00125 -0.00120
Ba9 0.00005 -0.00018 0.00157
Ba10 -0.00041 -0.00331 -0.00068
Ba11 -0.00012 -0.00113 0.00017
Ba12 -0.00039 -0.00099 -0.00125
Ba13 -0.00199 0.00019 0.00030
Ba14 -0.00032 0.00024 0.00070
Ba15 0.00394 0.00105 -0.00844
Ba16 0.00074 -0.00076 -0.00925
Ba17 0.00072 -0.00100 -0.00112
Ba18 0.00049 -0.00040 0.00196
Ba19 -0.00061 -0.00125 -0.00029
Ba20 0.00058 -0.00175 -0.00238
Ba21 -0.00074 0.00183 0.00037
Ba22 0.00113 0.00179 -0.00167
Ba23 0.00042 0.00056 -0.00020
Ba24 -0.00018 0.00005 -0.00145

Ti11 moved by 0.01493 0.00002 0.00140
Si1 0.00119 0.00161 -0.00062
Si2 -0.00016 -0.00033 -0.00046
Si3 0.00049 -0.00105 -0.00082
Si4 -0.00019 -0.00264 0.00139
Si5 0.00135 -0.00020 0.00032
Si6 -0.00009 0.00118 -0.00024
Si7 0.00005 0.00109 0.00026
Si8 0.04322 0.02724 0.00377
Si9 -0.00028 -0.00062 0.00013
Si10 0.00130 -0.00137 -0.00183
Si11 0.04052 0.02386 0.00657
Si12 0.00228 -0.00861 0.01192
Si13 -0.00022 0.00002 0.00135
Si14 0.00744 -0.01152 -0.00100
Si15 0.00182 -0.00040 0.00386
Si16 -0.00101 -0.00002 -0.00111
Si17 0.00065 -0.00038 -0.00172
Si18 0.00206 -0.00059 -0.00017
Ti1 0.00095 -0.00172 -0.00069
Ti2 -0.00158 0.00026 -0.00045
Ti3 0.00099 0.00088 0.00096
Ti4 -0.00149 0.00048 -0.00180
Ti5 0.00174 -0.00035 0.00200
Ti6 0.00270 0.00007 0.00153
Ti7 -0.00453 -0.00080 0.00395
Ti8 0.00219 0.00063 -0.00097
Ti9 0.00293 -0.00218 0.00038
Ti10 0.00324 0.00438 0.00119
Ti11 -0.13419 -0.03110 -0.02069
Ti12 0.01079 0.00175 -0.00900
Ti13 -0.00065 0.00399 -0.00258
Ti14 0.00074 -0.00232 0.00164
Ti15 0.00110 0.00211 0.00287
Ti16 0.00889 -0.00241 0.00223
Ti17 0.00393 -0.00169 -0.00070
Ti18 -0.00135 0.00250 0.00223
Ba1 -0.00233 -0.00040 0.00054
Ba2 -0.00023 -0.00008 0.00107
Ba3 0.00058 0.00010 -0.00030
Ba4 -0.00029 0.00074 -0.00186
Ba5 0.00104 0.00352 -0.00052
Ba6 0.00012 -0.00089 -0.00019
Ba7 -0.00237 0.00023 0.00156
Ba8 0.00102 0.00080 -0.00065
Ba9 0.00012 -0.00011 0.00156
Ba10 -0.00009 -0.00349 -0.00099
Ba11 0.00035 -0.00065 -0.00023
Ba12 -0.00019 -0.00099 -0.00104
Ba13 -0.00199 0.00025 0.00055
Ba14 -0.00024 0.00009 0.00049
Ba15 0.00101 -0.00060 -0.00037
Ba16 0.00408 0.00117 -0.00352
Ba17 0.00045 -0.00100 -0.00122
Ba18 0.00051 -0.00041 0.00193
Ba19 0.00046 -0.00020 0.00085
Ba20 0.00083 -0.00073 -0.00130
Ba21 -0.00062 0.00137 0.00028
Ba22 0.00100 0.00173 -0.00194
Ba23 0.00063 0.00002 0.00037
Ba24 -0.00067 -0.00223 0.00123

Ti11 moved by -0.01493 -0.00002 -0.00140
Si1 0.00127 0.00149 -0.00081
Si2 -0.00007 0.00048 0.00011
Si3 0.00074 0.00089 -0.00095
Si4 -0.00010 -0.00285 0.00132
Si5 -0.00144 0.00066 -0.00074
Si6 0.00042 -0.00161 0.00027
Si7 -0.00023 0.00063 0.00013
Si8 -0.04554 -0.02874 -0.00417
Si9 -0.00034 -0.00103 -0.00050
Si10 0.00132 -0.00144 -0.00180
Si11 -0.03725 -0.02110 -0.00438
Si12 -0.00237 0.01001 -0.01311
Si13 -0.00133 0.00068 0.00103
Si14 -0.00794 0.01183 0.00155
Si15 -0.00182 0.00029 -0.00242
Si16 0.00050 -0.00071 0.00065
Si17 -0.00079 -0.00001 0.00046
Si18 -0.00074 0.00038 0.00093
Ti1 -0.00011 0.00127 0.00137
Ti2 0.00138 0.00020 0.00115
Ti3 -0.00142 -0.00027 0.00137
Ti4 -0.00001 0.00037 -0.00077
Ti5 -0.00341 0.00036 -0.00037
Ti6 -0.00216 0.00008 -0.00188
Ti7 0.00514 -0.00075 -0.00229
Ti8 0.00044 0.00009 0.00008
Ti9 -0.00107 0.00037 -0.00245
Ti10 -0.00357 -0.00427 -0.00154
Ti11 0.13344 0.02961 0.02013
Ti12 -0.01061 -0.00152 0.00699
Ti13 0.00423 -0.00200 0.00304
Ti14 -0.00171 0.00336 -0.00243
Ti15 -0.00133 -0.00178 -0.00201
Ti16 -0.01037 0.00360 -0.00235
Ti17 -0.00508 0.00080 0.00189
Ti18 -0.00011 -0.00244 0.00288
Ba1 -0.00229 -0.00019 0.00084
Ba2 0.00028 0.00071 0.00030
Ba3 -0.00001 0.00043 -0.00022
Ba4 0.00019 0.00115 -0.00231
Ba5 0.00111 0.00331 -0.00058
Ba6 0.00109 -0.00100 0.00000
Ba7 -0.00226 0.00077 0.00132
Ba8 -0.00076 -0.00034 -0.00057
Ba9 0.00012 0.00008 0.00163
Ba10 -0.00049 -0.00327 -0.00097
Ba11 0.00016 -0.00068 0.00079
Ba12 -0.00016 0.00005 -0.00049
Ba13 -0.00185 0.00020 0.00040
Ba14 -0.00024 0.00029 0.00067
Ba15 -0.00037 0.00020 -0.00058
Ba16 -0.00374 -0.00040 0.00135
Ba17 0.00013 -0.00102 -0.00116
Ba18 0.00016 -0.00038 0.00224
Ba19 -0.00046 -0.00045 0.00058
Ba20 -0.00072 0.00006 -0.00028
Ba21 -0.00074 0.00201 0.00001
Ba22 0.00126 0.00144 -0.00187
Ba23 0.00054 -0.00072 0.00162
Ba24 0.00106 0.00080 -0.00314

Ti11 moved by 0.00016 0.01495 0.00126
Si1 0.00131 0.00175 -0.00065
Si2 0.00076 0.00027 0.00000
Si3 0.00008 -0.00033 -0.00102
Si4 -0.00024 -0.00232 0.00127
Si5 -0.00110 0.00274 -0.00072
Si6 0.00017 0.00108 -0.00023
Si7 0.00011 0.00100 0.00034
Si8 0.03113 0.01990 0.00151
Si9 -0.00110 -0.00024 -0.00111
Si10 0.00142 -0.00145 -0.00165
Si11 0.01558 0.01205 0.00672
Si12 -0.00370 0.01333 -0.02491
Si13 -0.00089 0.00010 0.00134
Si14 -0.01123 0.02159 0.00466
Si15 0.00085 0.00007 0.00111
Si16 -0.00102 0.00022 0.00139
Si17 0.00140 -0.00190 -0.00125
Si18 0.00191 0.00081 -0.00062
Ti1 -0.00009 -0.00124 0.00103
Ti2 -0.00034 0.00368 0.00103
Ti3 0.00080 -0.00160 0.00009
Ti4 0.00081 0.00165 0.00010
Ti5 0.00300 0.00138 0.00351
Ti6 -0.00076 0.00611 -0.00166
Ti7 -0.00144 0.01280 0.00325
Ti8 -0.00046 0.00585 -0.00192
Ti9 0.00165 0.00547 -0.00028
Ti10 -0.00055 0.00192 -0.00240
Ti11 -0.03487 -0.12525 0.02459
Ti12 -0.00351 0.00052 -0.00030
Ti13 0.00255 0.00478 -0.00296
Ti14 0.00045 0.00636 -0.00532
Ti15 0.00295 -0.00440 -0.00185
Ti16 0.00380 0.00608 -0.00233
Ti17 -0.00401 0.00214 -0.00218
Ti18 -0.00273 -0.00026 0.00298
Ba1 -0.00212 -0.00047 0.00078
Ba2 0.00001 0.00035 0.00103
Ba3 0.00006 0.00048 -0.00035
Ba4 -0.00006 0.00100 -0.00239
Ba5 0.00106 0.00343 -0.00037
Ba6 0.00046 -0.00122 0.00007
Ba7 -0.00205 0.00084 0.00139
Ba8 0.00176 0.00121 -0.00099
Ba9 0.00007 -0.00006 0.00180
Ba10 -0.00021 -0.00344 -0.00092
Ba11 0.00019 -0.00069 -0.00008
Ba12 -0.00059 -0.00044 -0.00078
Ba13 -0.00225 0.00020 0.00030
Ba14 -0.00039 0.00015 0.00029
Ba15 0.00036 -0.00096 -0.00021
Ba16 0.00099 0.00100 0.00012
Ba17 0.00030 -0.00071 -0.00136
Ba18 0.00034 -0.00050 0.00228
Ba19 0.00040 -0.00036 0.00123
Ba20 -0.00051 -0.00048 0.00076
Ba21 -0.00077 0.00174 -0.00003
Ba22 0.00111 0.00165 -0.00183
Ba23 0.00035 -0.00042 0.00106
Ba24 -0.00123 0.00305 -0.00342

Ti11 moved by -0.00016 -0.01495 -0.00126
Si1 0.00115 0.00136 -0.00078
Si2 -0.00100 -0.00017 -0.00034
Si3 0.00114 0.00017 -0.00071
Si4 -0.00006 -0.00317 0.00143
Si5 0.00109 -0.00232 0.00028
Si6 0.00012 -0.00153 0.00021
Si7 -0.00029 0.00072 0.00003
Si8 -0.03268 -0.02022 -0.00180
Si9 0.00050 -0.00134 0.00066
Si10 0.00119 -0.00138 -0.00198
Si11 -0.01440 -0.01056 -0.00527
Si12 0.00334 -0.01183 0.02312
Si13 -0.00066 0.00061 0.00104
Si14 0.01005 -0.02014 -0.00402
Si15 -0.00084 -0.00023 0.00026
Si16 0.00056 -0.00094 -0.00175
Si17 -0.00148 0.00156 -0.00001
Si18 -0.00068 -0.00103 0.00130
Ti1 0.00089 0.00081 -0.00032
Ti2 0.00013 -0.00319 -0.00031
Ti3 -0.00127 0.00221 0.00224
Ti4 -0.00230 -0.00072 -0.00266
Ti5 -0.00462 -0.00154 -0.00191
Ti6 0.00141 -0.00605 0.00140
Ti7 0.00191 -0.01505 -0.00177
Ti8 0.00299 -0.00500 0.00112
Ti9 0.00030 -0.00747 -0.00176
Ti10 0.00033 -0.00200 0.00221
Ti11 0.03641 0.12320 -0.02457
Ti12 0.00355 -0.00032 -0.00136
Ti13 0.00107 -0.00285 0.00342
Ti14 -0.00150 -0.00486 0.00432
Ti15 -0.00312 0.00470 0.00270
Ti16 -0.00539 -0.00473 0.00215
Ti17 0.00318 -0.00290 0.00353
Ti18 0.00126 0.00028 0.00214
Ba1 -0.00250 -0.00013 0.00060
Ba2 0.00004 0.00028 0.00033
Ba3 0.00050 0.00005 -0.00018
Ba4 -0.00003 0.00091 -0.00176
Ba5 0.00109 0.00340 -0.00074
Ba6 0.00076 -0.00066 -0.00027
Ba7 -0.00260 0.00019 0.00149
Ba8 -0.00152 -0.00074 -0.00025
Ba9 0.00017 0.00004 0.00138
Ba10 -0.00036 -0.00332 -0.00104
Ba11 0.00029 -0.00067 0.00064
Ba12 0.00020 -0.00052 -0.00076
Ba13 -0.00160 0.00026 0.00065
Ba14 -0.00011 0.00023 0.00086
Ba15 0.00030 0.00055 -0.00069
Ba16 -0.00069 -0.00023 -0.00231
Ba17 0.00028 -0.00132 -0.00101
Ba18 0.00034 -0.00029 0.00188
Ba19 -0.00042 -0.00030 0.00019
Ba20 0.00066 -0.00010 -0.00225
Ba21 -0.00058 0.00165 0.00032
Ba22 0.00115 0.00153 -0.00198
Ba23 0.00079 -0.00027 0.00092
Ba24 0.00154 -0.00467 0.00168

Ti11 moved by 0.00261 0.00430 0.01413
Si1 0.00129 0.00180 -0.00080
Si2 0.00026 0.00073 0.00055
Si3 0.00016 -0.00050 -0.00098
Si4 -0.00032 -0.00277 0.00129
Si5 -0.00042 0.00113 -0.00073
Si6 -0.00071 0.00263 0.00012
Si7 -0.00003 0.00089 0.00031
Si8 0.01650 0.01002 0.00209
Si9 -0.00130 -0.00093 -0.00071
Si10 0.00137 -0.00154 -0.00209
Si11 0.02119 0.01171 0.00634
Si12 0.00268 -0.01917 0.03022
Si13 -0.00126 0.00146 0.00083
Si14 -0.00056 0.00265 0.00393
Si15 -0.00122 -0.00195 0.00153
Si16 -0.00089 -0.00329 0.00750
Si17 0.00072 -0.00186 -0.00112
Si18 0.00117 0.00150 0.00001
Ti1 0.00076 -0.00127 0.00051
Ti2 -0.00094 0.00191 0.00037
Ti3 0.00149 0.00104 0.00134
Ti4 0.00018 0.00032 -0.00078
Ti5 0.00230 0.00517 0.00272
Ti6 0.00134 -0.00023 0.00519
Ti7 -0.00031 0.00255 0.00259
Ti8 0.00097 0.00319 -0.00264
Ti9 0.00679 0.00092 0.00700
Ti10 -0.00370 0.00236 0.00342
Ti11 -0.04292 -0.01169 -0.09163
Ti12 -0.01102 -0.00748 0.00955
Ti13 0.00458 -0.00234 0.00120
Ti14 -0.00042 0.00259 0.00430
Ti15 0.00393 -0.00221 -0.00033
Ti16 0.00232 0.00642 -0.00200
Ti17 -0.00215 -0.00240 -0.00288
Ti18 -0.00063 0.00012 0.00295
Ba1 -0.00212 -0.00033 0.00073
Ba2 0.00011 0.00067 0.00049
Ba3 0.00031 0.00002 -0.00020
Ba4 -0.00014 0.00171 -0.00213
Ba5 0.00114 0.00313 -0.00028
Ba6 0.00025 -0.00134 -0.00003
Ba7 -0.00258 0.00051 0.00189
Ba8 0.00004 0.00096 -0.00059
Ba9 0.00017 -0.00008 0.00159
Ba10 -0.00013 -0.00353 -0.00093
Ba11 0.00018 -0.00015 -0.00022
Ba12 -0.00024 -0.00063 -0.00097
Ba13 -0.00199 0.00051 0.00057
Ba14 -0.00032 0.00023 0.00084
Ba15 0.00082 -0.00101 -0.00040
Ba16 0.00311 0.00147 0.00112
Ba17 0.00033 -0.00028 -0.00092
Ba18 0.00025 -0.00056 0.00219
Ba19 0.00051 -0.00076 0.00097
Ba20 -0.00155 -0.00113 0.00133
Ba21 -0.00039 0.00144 -0.00025
Ba22 0.00110 0.00173 -0.00180
Ba23 0.00001 -0.00033 0.00104
Ba24 -0.00009 -0.00378 0.00676

Ti11 moved by -0.00261 -0.00430 -0.01413
Si1 0.00118 0.00131 -0.00063
Si2 -0.00050 -0.00059 -0.00087
Si3 0.00108 0.00034 -0.00074
Si4 0.00004 -0.00271 0.00143
Si5 0.00035 -0.00060 0.00031
Si6 0.00106 -0.00314 -0.00009
Si7 -0.00017 0.00082 0.00006
Si8 -0.01679 -0.00974 -0.00223
Si9 0.00073 -0.00066 0.00031
Si10 0.00124 -0.00127 -0.00157
Si11 -0.01988 -0.01011 -0.00488
Si12 -0.00326 0.02163 -0.03255
Si13 -0.00024 -0.00072 0.00143
Si14 0.00035 -0.00266 -0.00352
Si15 0.00122 0.00186 -0.00014
Si16 0.00051 0.00269 -0.00800
Si17 -0.00083 0.00147 -0.00014
Si18 0.00002 -0.00171 0.00067
Ti1 0.00003 0.00081 0.00014
Ti2 0.00075 -0.00142 0.00035
Ti3 -0.00198 -0.00042 0.00099
Ti4 -0.00168 0.00057 -0.00177
Ti5 -0.00395 -0.00536 -0.00113
Ti6 -0.00074 0.00014 -0.00541
Ti7 0.00095 -0.00393 -0.00097
Ti8 0.00164 -0.00244 0.00178
Ti9 -0.00510 -0.00304 -0.00979
Ti10 0.00331 -0.00252 -0.00373
Ti11 0.04261 0.00935 0.09282
Ti12 0.01112 0.00773 -0.01119
Ti13 -0.00106 0.00420 -0.00074
Ti14 -0.00065 -0.00166 -0.00495
Ti15 -0.00417 0.00248 0.00110
Ti16 -0.00407 -0.00508 0.00172
Ti17 0.00123 0.00169 0.00415
Ti18 -0.00079 -0.00007 0.00216
Ba1 -0.00250 -0.00025 0.00066
Ba2 -0.00007 -0.00005 0.00087
Ba3 0.00025 0.00049 -0.00032
Ba4 0.00004 0.00016 -0.00204
Ba5 0.00101 0.00370 -0.00082
Ba6 0.00096 -0.00055 -0.00015
Ba7 -0.00205 0.00051 0.00098
Ba8 0.00023 -0.00048 -0.00065
Ba9 0.00008 0.00005 0.00160
Ba10 -0.00045 -0.00324 -0.00103
Ba11 0.00030 -0.00117 0.00079
Ba12 -0.00014 -0.00032 -0.00057
Ba13 -0.00185 -0.00005 0.00041
Ba14 -0.00016 0.00016 0.00033
Ba15 -0.00019 0.00062 -0.00053
Ba16 -0.00285 -0.00072 -0.00327
Ba17 0.00026 -0.00176 -0.00145
Ba18 0.00042 -0.00024 0.00198
Ba19 -0.00052 0.00011 0.00046
Ba20 0.00178 0.00058 -0.00269
Ba21 -0.00096 0.00194 0.00053
Ba22 0.00116 0.00144 -0.00203
Ba23 0.00114 -0.00036 0.00092
Ba24 0.00054 0.00221 -0.00842

Ti12 moved by 0.01493 0.00002 0.00140
Si1 0.00132 0.00153 -0.00066
Si2 0.00034 0.00010 -0.00016
Si3 0.00013 0.00009 -0.00036
Si4 -0.00025 -0.00250 0.00137
Si5 -0.00132 -0.00101 -0.00062
Si6 -0.00027 -0.00076 0.00020
Si7 -0.00049 0.00105 0.00014
Si8 0.00174 -0.00075 -0.00038
Si9 0.00006 -0.00143 -0.00006
Si10 0.00113 -0.00145 -0.00150
Si11 -0.00067 -0.00060 0.01356
Si12 0.03741 -0.01160 -0.00490
Si13 -0.00049 0.00041 0.00219
Si14 0.00373 0.00148 0.00221
Si15 0.01278 0.02183 -0.00537
Si16 0.02603 0.00337 0.03155
Si17 0.00040 -0.00114 -0.00085
Si18 0.02479 -0.01574 -0.00518
Ti1 0.00105 -0.00085 0.00069
Ti2 0.00062 0.00134 0.00166
Ti3 -0.00095 0.00066 0.00079
Ti4 0.00081 -0.00063 -0.00038
Ti5 0.00067 -0.00196 0.00060
Ti6 0.00638 0.00352 0.00164
Ti7 0.00052 -0.00253 0.00370
Ti8 0.00008 -0.00199 -0.00102
Ti9 0.00943 -0.00732 0.00295
Ti10 0.01851 -0.00253 0.00665
Ti11 0.01079 -0.00330 -0.01188
Ti12 -0.16611 0.01437 -0.03889
Ti13 0.00692 0.00205 -0.00032
Ti14 0.00305 0.00583 -0.00050
Ti15 -0.00014 0.00488 -0.00147
Ti16 -0.00336 -0.00221 -0.00327
Ti17 0.00404 0.00143 0.00333
Ti18 -0.00071 -0.00239 0.00166
Ba1 -0.00216 -0.00019 0.00060
Ba2 0.00012 0.00036 0.00051
Ba3 0.00042 -0.00009 -0.00003
Ba4 0.00034 0.00147 -0.00168
Ba5 0.00095 0.00340 -0.00062
Ba6 0.00074 -0.00090 -0.00008
Ba7 -0.00205 0.00050 0.00175
Ba8 -0.00049 -0.00021 -0.00028
Ba9 0.00011 0.00002 0.00163
Ba10 -0.00033 -0.00322 -0.00115
Ba11 0.00083 -0.00087 0.00122
Ba12 -0.00066 -0.00041 -0.00046
Ba13 -0.00148 0.00011 0.00027
Ba14 -0.00028 0.00021 0.00060
Ba15 0.00354 0.00057 0.00090
Ba16 0.00069 0.00019 0.00018
Ba17 0.00042 -0.00104 -0.00165
Ba18 0.00034 -0.00036 0.00210
Ba19 -0.00055 -0.00096 0.00094
Ba20 0.00032 -0.00036 -0.00111
Ba21 -0.00076 0.00168 0.00015
Ba22 0.00114 0.00151 -0.00215
Ba23 -0.00024 -0.00175 0.00214
Ba24 0.00108 -0.00092 -0.00091

Ti12 moved by -0.01493 -0.00002 -0.00140
Si1 0.00114 0.00158 -0.00077
Si2 -0.00058 0.00001 -0.00019
Si3 0.00109 -0.00025 -0.00139
Si4 -0.00005 -0.00299 0.00134
Si5 0.00123 0.00153 0.00024
Si6 0.00057 0.00029 -0.00021
Si7 0.00030 0.00066 0.00022
Si8 -0.00202 0.00081 0.00006
Si9 -0.00066 -0.00016 -0.00036
Si10 0.00149 -0.00137 -0.00215
Si11 0.00152 0.00200 -0.01222
Si12 -0.04001 0.01404 0.00379
Si13 -0.00108 0.00035 0.00017
Si14 -0.00395 -0.00160 -0.00181
Si15 -0.01265 -0.02120 0.00677
Si16 -0.02703 -0.00425 -0.03328
Si17 -0.00047 0.00076 -0.00041
Si18 -0.02240 0.01441 0.00556
Ti1 -0.00022 0.00036 -0.00005
Ti2 -0.00083 -0.00084 -0.00095
Ti3 0.00049 -0.00003 0.00157
Ti4 -0.00226 0.00160 -0.00222
Ti5 -0.00218 0.00191 0.00114
Ti6 -0.00567 -0.00352 -0.00188
Ti7 -0.00001 0.00118 -0.00202
Ti8 0.00252 0.00277 0.00021
Ti9 -0.00744 0.00544 -0.00507
Ti10 -0.01819 0.00252 -0.00645
Ti11 -0.01134 0.00189 0.01200
Ti12 0.16735 -0.01457 0.03798
Ti13 -0.00317 -0.00030 0.00080
Ti14 -0.00428 -0.00455 -0.00032
Ti15 -0.00013 -0.00463 0.00239
Ti16 0.00157 0.00357 0.00302
Ti17 -0.00489 -0.00225 -0.00190
Ti18 -0.00070 0.00233 0.00350
Ba1 -0.00246 -0.00039 0.00077
Ba2 -0.00008 0.00026 0.00084
Ba3 0.00013 0.00057 -0.00050
Ba4 -0.00043 0.00044 -0.00249
Ba5 0.00120 0.00341 -0.00048
Ba6 0.00048 -0.00099 -0.00012
Ba7 -0.00263 0.00050 0.00114
Ba8 0.00073 0.00069 -0.00095
Ba9 0.00013 -0.00006 0.00156
Ba10 -0.00026 -0.00354 -0.00081
Ba11 -0.00034 -0.00047 -0.00066
Ba12 0.00029 -0.00055 -0.00108
Ba13 -0.00237 0.00035 0.00070
Ba14 -0.00020 0.00018 0.00058
Ba15 -0.00294 -0.00097 -0.00196
Ba16 -0.00032 0.00054 -0.00231
Ba17 0.00017 -0.00097 -0.00071
Ba18 0.00034 -0.00044 0.00206
Ba19 0.00056 0.00032 0.00047
Ba20 -0.00022 -0.00033 -0.00045
Ba21 -0.00058 0.00171 0.00015
Ba22 0.00113 0.00166 -0.00166
Ba23 0.00139 0.00108 -0.00014
Ba24 -0.00077 -0.00053 -0.00104

Ti12 moved by 0.00016 0.01495 0.00126
Si1 0.00130 0.00138 -0.00073
Si2 0.00024 -0.00013 -0.00039
Si3 -0.00042 0.00009 -0.00046
Si4 0.00000 -0.00237 0.00130
Si5 0.00053 0.00179 -0.00100
Si6 0.00129 -0.00022 0.00045
Si7 0.00001 0.00127 0.00066
Si8 -0.00166 0.00042 0.00053
Si9 -0.00023 0.00044 0.00026
Si10 0.00127 -0.00143 -0.00153
Si11 0.00215 0.00002 0.01505
Si12 -0.01150 0.00789 -0.00123
Si13 -0.00161 -0.00089 0.00126
Si14 -0.00265 -0.00021 0.00054
Si15 0.02567 0.04113 -0.00475
Si16 0.00694 -0.00191 0.00687
Si17 0.00044 0.00084 -0.00067
Si18 -0.01565 0.01305 0.00483
Ti1 0.00048 -0.00043 -0.00047
Ti2 0.00025 -0.00173 0.00137
Ti3 0.00003 0.00122 0.00109
Ti4 -0.00207 0.00179 -0.00125
Ti5 -0.00188 0.00310 0.00197
Ti6 -0.00177 0.00233 0.00234
Ti7 -0.00202 -0.00438 0.00055
Ti8 0.00153 0.00061 -0.00264
Ti9 0.00302 0.00106 0.00141
Ti10 0.00911 0.00533 0.00522
Ti11 0.00165 0.00040 -0.00816
Ti12 0.01005 -0.13330 -0.01769
Ti13 0.00315 0.01397 -0.00588
Ti14 -0.01091 0.01773 0.00961
Ti15 -0.00290 0.01659 0.00327
Ti16 -0.00490 -0.00248 -0.00368
Ti17 -0.00710 0.00789 -0.00896
Ti18 0.00231 0.00368 0.00270
Ba1 -0.00237 -0.00020 0.00072
Ba2 0.00011 0.00013 0.00062
Ba3 0.00011 0.00101 -0.00030
Ba4 0.00011 0.00114 -0.00237
Ba5 0.00092 0.00356 -0.00072
Ba6 0.00072 -0.00088 -0.00011
Ba7 -0.00304 0.00008 0.00203
Ba8 -0.00051 0.00082 -0.00104
Ba9 0.00014 -0.00002 0.00143
Ba10 -0.00014 -0.00313 -0.00089
Ba11 0.00111 -0.00065 0.00065
Ba12 -0.00023 -0.00028 -0.00060
Ba13 -0.00212 0.00006 0.00053
Ba14 -0.00038 0.00008 0.00076
Ba15 -0.00064 0.00157 -0.00011
Ba16 -0.00014 0.00028 -0.00143
Ba17 0.00033 -0.00138 -0.00152
Ba18 0.00037 -0.00031 0.00205
Ba19 -0.00049 0.00021 0.00047
Ba20 0.00072 0.00044 -0.00035
Ba21 -0.00083 0.00177 0.00043
Ba22 0.00102 0.00158 -0.00205
Ba23 0.00023 -0.00028 0.00124
Ba24 0.00084 -0.00015 -0.00127

Ti12 moved by -0.00016 -0.01495 -0.00126
Si1 0.00116 0.00173 -0.00069
Si2 -0.00047 0.00028 0.00004
Si3 0.00164 -0.00021 -0.00130
Si4 -0.00028 -0.00311 0.00142
Si5 -0.00063 -0.00133 0.00059
Si6 -0.00108 -0.00027 -0.00042
Si7 -0.00020 0.00043 -0.00028
Si8 0.00143 -0.00030 -0.00092
Si9 -0.00039 -0.00201 -0.00068
Si10 0.00135 -0.00139 -0.00209
Si11 -0.00142 0.00127 -0.01349
Si12 0.01099 -0.00638 0.00009
Si13 0.00002 0.00151 0.00114
Si14 0.00243 0.00006 -0.00011
Si15 -0.02421 -0.03915 0.00591
Si16 -0.00716 0.00130 -0.00722
Si17 -0.00048 -0.00119 -0.00061
Si18 0.01785 -0.01374 -0.00441
Ti1 0.00036 -0.00004 0.00115
Ti2 -0.00044 0.00229 -0.00066
Ti3 -0.00049 -0.00064 0.00124
Ti4 0.00065 -0.00091 -0.00136
Ti5 0.00040 -0.00322 -0.00024
Ti6 0.00228 -0.00237 -0.00258
Ti7 0.00264 0.00307 0.00124
Ti8 0.00109 0.00015 0.00176
Ti9 -0.00107 -0.00306 -0.00345
Ti10 -0.00938 -0.00543 -0.00551
Ti11 -0.00199 -0.00174 0.00765
Ti12 -0.01230 0.13151 0.01581
Ti13 0.00046 -0.01138 0.00605
Ti14 0.00967 -0.01591 -0.00986
Ti15 0.00280 -0.01709 -0.00257
Ti16 0.00305 0.00370 0.00341
Ti17 0.00623 -0.00862 0.01073
Ti18 -0.00377 -0.00357 0.00246
Ba1 -0.00226 -0.00039 0.00067
Ba2 -0.00006 0.00049 0.00074
Ba3 0.00043 -0.00049 -0.00023
Ba4 -0.00021 0.00077 -0.00180
Ba5 0.00122 0.00327 -0.00039
Ba6 0.00050 -0.00100 -0.00009
Ba7 -0.00161 0.00093 0.00086
Ba8 0.00076 -0.00033 -0.00019
Ba9 0.00010 -0.00001 0.00176
Ba10 -0.00042 -0.00363 -0.00109
Ba11 -0.00059 -0.00071 -0.00005
Ba12 -0.00015 -0.00069 -0.00096
Ba13 -0.00173 0.00040 0.00042
Ba14 -0.00010 0.00030 0.00041
Ba15 0.00126 -0.00194 -0.00078
Ba16 0.00047 0.00044 -0.00074
Ba17 0.00026 -0.00065 -0.00087
Ba18 0.00030 -0.00049 0.00212
Ba19 0.00050 -0.00089 0.00090
Ba20 -0.00058 -0.00112 -0.00117
Ba21 -0.00052 0.00163 -0.00013
Ba22 0.00125 0.00160 -0.00177
Ba23 0.00089 -0.00038 0.00077
Ba24 -0.00046 -0.00131 -0.00065

Ti12 moved by 0.00261 0.00430 0.01413
Si1 0.00130 0.00146 -0.00067
Si2 0.00049 -0.00011 -0.00036
Si3 -0.00040 0.00013 -0.00038
Si4 -0.00018 -0.00210 0.00105
Si5 -0.00091 -0.00109 -0.00096
Si6 0.00068 -0.00027 0.00016
Si7 -0.00001 0.00096 0.00062
Si8 0.00090 0.00025 0.00025
Si9 0.00089 -0.00102 -0.00046
Si10 0.00139 -0.00131 -0.00112
Si11 0.00279 0.00819 0.05494
Si12 0.00872 -0.00053 -0.00317
Si13 0.00123 -0.00250 0.00624
Si14 -0.00368 0.00093 0.00205
Si15 0.00933 0.01455 -0.00251
Si16 0.03254 0.00340 0.04564
Si17 0.00031 0.00016 -0.00074
Si18 -0.00202 -0.00025 0.00585
Ti1 -0.00032 -0.00124 -0.00031
Ti2 -0.00030 -0.00115 0.00135
Ti3 -0.00059 0.00047 0.00124
Ti4 -0.00371 0.00438 0.00035
Ti5 0.00104 -0.00142 0.00241
Ti6 0.00129 -0.00003 -0.00055
Ti7 0.00039 -0.00281 0.00184
Ti8 0.00138 0.00017 -0.00239
Ti9 0.00098 -0.00212 0.00246
Ti10 0.01156 0.00011 0.00826
Ti11 -0.00621 -0.00138 0.00703
Ti12 -0.04590 -0.03831 -0.15874
Ti13 -0.00160 0.00138 0.00773
Ti14 -0.00734 0.01391 0.01285
Ti15 -0.00087 0.00966 0.00221
Ti16 -0.00368 -0.00581 -0.00385
Ti17 0.00488 -0.00223 0.00601
Ti18 0.00034 0.00171 0.00226
Ba1 -0.00244 -0.00044 0.00070
Ba2 0.00009 0.00008 0.00069
Ba3 0.00017 0.00058 -0.00030
Ba4 0.00003 0.00121 -0.00232
Ba5 0.00088 0.00369 -0.00064
Ba6 0.00048 -0.00101 0.00003
Ba7 -0.00229 0.00060 0.00089
Ba8 0.00012 -0.00004 -0.00054
Ba9 0.00010 -0.00007 0.00153
Ba10 0.00010 -0.00303 -0.00104
Ba11 0.00131 -0.00061 0.00115
Ba12 -0.00039 -0.00017 -0.00105
Ba13 -0.00175 -0.00013 0.00039
Ba14 -0.00049 0.00019 0.00075
Ba15 -0.00073 0.00069 0.00358
Ba16 -0.00114 0.00179 -0.00135
Ba17 0.00035 -0.00145 -0.00217
Ba18 0.00038 -0.00025 0.00211
Ba19 -0.00161 0.00075 0.00224
Ba20 0.00184 -0.00102 -0.00014
Ba21 -0.00066 0.00169 0.00032
Ba22 0.00107 0.00164 -0.00207
Ba23 0.00096 0.00003 -0.00006
Ba24 -0.00108 -0.00085 0.00071

Ti12 moved by -0.00261 -0.00430 -0.01413
Si1 0.00116 0.00165 -0.00075
Si2 -0.00072 0.00020 0.00003
Si3 0.00161 -0.00027 -0.00137
Si4 -0.00010 -0.00337 0.00166
Si5 0.00079 0.00161 0.00055
Si6 -0.00036 -0.00015 -0.00016
Si7 -0.00018 0.00076 -0.00023
Si8 -0.00112 -0.00008 -0.00056
Si9 -0.00148 -0.00060 0.00002
Si10 0.00123 -0.00150 -0.00253
Si11 -0.00165 -0.00608 -0.05039
Si12 -0.00890 0.00192 0.00229
Si13 -0.00278 0.00331 -0.00400
Si14 0.00352 -0.00106 -0.00162
Si15 -0.00920 -0.01460 0.00384
Si16 -0.03493 -0.00419 -0.04866
Si17 -0.00040 -0.00060 -0.00047
Si18 0.00356 0.00004 -0.00517
Ti1 0.00118 0.00076 0.00097
Ti2 0.00008 0.00165 -0.00064
Ti3 0.00010 0.00014 0.00114
Ti4 0.00221 -0.00343 -0.00293
Ti5 -0.00264 0.00147 -0.00077
Ti6 -0.00062 -0.00007 0.00028
Ti7 0.00018 0.00144 -0.00016
Ti8 0.00119 0.00067 0.00148
Ti9 0.00089 0.00031 -0.00427
Ti10 -0.01146 -0.00019 -0.00843
Ti11 0.00560 -0.00028 -0.00751
Ti12 0.04719 0.03818 0.15643
Ti13 0.00503 0.00072 -0.00712
Ti14 0.00625 -0.01234 -0.01358
Ti15 0.00068 -0.00983 -0.00120
Ti16 0.00183 0.00693 0.00334
Ti17 -0.00581 0.00130 -0.00482
Ti18 -0.00179 -0.00164 0.00293
Ba1 -0.00219 -0.00013 0.00069
Ba2 -0.00004 0.00053 0.00066
Ba3 0.00039 -0.00009 -0.00024
Ba4 -0.00011 0.00072 -0.00184
Ba5 0.00127 0.00314 -0.00046
Ba6 0.00074 -0.00088 -0.00022
Ba7 -0.00236 0.00041 0.00198
Ba8 0.00012 0.00049 -0.00068
Ba9 0.00015 0.00004 0.00166
Ba10 -0.00069 -0.00373 -0.00092
Ba11 -0.00079 -0.00075 -0.00059
Ba12 -0.00001 -0.00078 -0.00049
Ba13 -0.00208 0.00059 0.00057
Ba14 0.00000 0.00019 0.00042
Ba15 0.00134 -0.00110 -0.00455
Ba16 0.00144 -0.00100 -0.00075
Ba17 0.00024 -0.00058 -0.00018
Ba18 0.00029 -0.00055 0.00206
Ba19 0.00169 -0.00146 -0.00105
Ba20 -0.00167 0.00035 -0.00137
Ba21 -0.00069 0.00170 -0.00001
Ba22 0.00119 0.00153 -0.00176
Ba23 0.00026 -0.00073 0.00205
Ba24 0.00139 -0.00065 -0.00259

Ti13 moved by 0.01493 0.00002 0.00140
Si1 0.00145 0.00170 -0.00100
Si2 -0.00034 0.00048 -0.00003
Si3 0.00039 -0.00038 -0.00120
Si4 0.00007 -0.00191 0.00132
Si5 0.00030 0.00031 -0.00010
Si6 0.00010 0.00002 0.00027
Si7 0.00044 0.00130 0.00032
Si8 -0.00050 -0.00005 -0.00052
Si9 0.00473 -0.00764 -0.00428
Si10 0.00115 -0.00184 -0.00180
Si11 0.00129 0.00158 -0.00035
Si12 0.02753 0.02270 -0.01549
Si13 0.00887 0.00231 0.00530
Si14 0.00065 0.00070 -0.00108
Si15 0.04141 -0.00568 0.02173
Si16 0.00784 0.00878 0.00104
Si17 -0.00027 -0.00031 -0.00020
Si18 0.00062 -0.00082 0.00089
Ti1 0.00043 -0.00002 0.00031
Ti2 -0.00098 0.00141 0.00111
Ti3 0.00168 -0.00113 -0.00215
Ti4 0.00027 -0.00059 -0.00129
Ti5 -0.00119 0.00004 0.00127
Ti6 0.00106 0.00381 0.01156
Ti7 0.00046 -0.00011 0.00080
Ti8 0.00159 -0.00250 -0.00242
Ti9 0.00406 0.00330 -0.00229
Ti10 0.00548 -0.00077 0.00263
Ti11 -0.00311 -0.00055 0.00332
Ti12 0.00538 0.00119 -0.00493
Ti13 -0.11881 -0.02653 -0.01395
Ti14 -0.00001 0.00367 0.00206
Ti15 -0.00073 0.00129 0.00004
Ti16 0.00501 -0.00085 -0.00227
Ti17 -0.00013 -0.00244 0.00253
Ti18 0.00058 -0.00037 0.00396
Ba1 -0.00218 -0.00037 0.00110
Ba2 0.00018 0.00040 0.00063
Ba3 0.00057 -0.00030 0.00066
Ba4 -0.00019 0.00084 -0.00213
Ba5 0.00051 0.00331 -0.00075
Ba6 0.00055 -0.00095 -0.00003
Ba7 0.00065 -0.00448 0.00609
Ba8 -0.00013 0.00016 -0.00059
Ba9 0.00007 -0.00002 0.00151
Ba10 -0.00015 -0.00297 -0.00117
Ba11 0.00031 -0.00125 -0.00006
Ba12 -0.00034 -0.00012 -0.00060
Ba13 -0.00207 0.00037 0.00087
Ba14 -0.00020 0.00020 0.00089
Ba15 0.00116 0.00171 -0.00155
Ba16 0.00031 0.00031 -0.00153
Ba17 0.00055 -0.00120 -0.00210
Ba18 0.00028 -0.00046 0.00198
Ba19 -0.00052 0.00093 0.00069
Ba20 -0.00084 -0.00015 -0.00144
Ba21 -0.00066 0.00171 0.00010
Ba22 0.00121 0.00144 -0.00180
Ba23 0.00381 0.00125 -0.00425
Ba24 0.00039 -0.00046 -0.00165

Ti13 moved by -0.01493 -0.00002 -0.00140
Si1 0.00102 0.00141 -0.00043
Si2 0.00009 -0.00037 -0.00033
Si3 0.00083 0.00022 -0.00055
Si4 -0.00036 -0.00356 0.00139
Si5 -0.00045 0.00018 -0.00031
Si6 0.00021 -0.00046 -0.00028
Si7 -0.00065 0.00039 0.00005
Si8 0.00027 0.00013 0.00023
Si9 -0.00523 0.00612 0.00400
Si10 0.00146 -0.00096 -0.00183
Si11 -0.00051 -0.00024 0.00176
Si12 -0.02835 -0.02211 0.01523
Si13 -0.01039 -0.00162 -0.00286
Si14 -0.00088 -0.00086 0.00155
Si15 -0.03897 0.00534 -0.01850
Si16 -0.00808 -0.00951 -0.00153
Si17 0.00017 -0.00010 -0.00106
Si18 0.00067 0.00062 -0.00019
Ti1 0.00036 -0.00050 0.00032
Ti2 0.00080 -0.00091 -0.00036
Ti3 -0.00215 0.00178 0.00446
Ti4 -0.00174 0.00150 -0.00130
Ti5 -0.00035 -0.00006 0.00041
Ti6 -0.00060 -0.00391 -0.01181
Ti7 0.00015 -0.00117 0.00095
Ti8 0.00098 0.00336 0.00167
Ti9 -0.00217 -0.00512 0.00036
Ti10 -0.00591 0.00060 -0.00277
Ti11 0.00296 -0.00091 -0.00383
Ti12 -0.00538 -0.00098 0.00325
Ti13 0.12006 0.02964 0.01148
Ti14 -0.00096 -0.00255 -0.00307
Ti15 0.00055 -0.00102 0.00084
Ti16 -0.00674 0.00206 0.00209
Ti17 -0.00082 0.00185 -0.00124
Ti18 -0.00189 0.00041 0.00117
Ba1 -0.00244 -0.00022 0.00028
Ba2 -0.00013 0.00021 0.00072
Ba3 -0.00002 0.00079 -0.00119
Ba4 0.00010 0.00107 -0.00204
Ba5 0.00165 0.00353 -0.00037
Ba6 0.00067 -0.00094 -0.00017
Ba7 -0.00520 0.00551 -0.00323
Ba8 0.00037 0.00032 -0.00064
Ba9 0.00017 -0.00002 0.00168
Ba10 -0.00041 -0.00380 -0.00080
Ba11 0.00021 -0.00009 0.00060
Ba12 -0.00002 -0.00086 -0.00096
Ba13 -0.00178 0.00007 0.00005
Ba14 -0.00029 0.00018 0.00028
Ba15 -0.00058 -0.00221 0.00063
Ba16 0.00000 0.00044 -0.00061
Ba17 0.00003 -0.00083 -0.00028
Ba18 0.00039 -0.00034 0.00219
Ba19 0.00052 -0.00159 0.00073
Ba20 0.00098 -0.00052 -0.00009
Ba21 -0.00068 0.00169 0.00020
Ba22 0.00105 0.00174 -0.00202
Ba23 -0.00249 -0.00185 0.00629
Ba24 -0.00008 -0.00101 -0.00023

Ti13 moved by 0.00016 0.01495 0.00126
Si1 0.00130 0.00161 -0.00065
Si2 0.00020 -0.00071 -0.00009
Si3 -0.00044 0.00050 -0.00117
Si4 -0.00046 -0.00217 0.00114
Si5 0.00032 -0.00003 0.00003
Si6 0.00044 0.00047 -0.00004
Si7 0.00166 0.00194 0.00102
Si8 -0.00069 -0.00073 -0.00024
Si9 -0.00764 0.02866 0.01817
Si10 0.00127 -0.00134 -0.00214
Si11 -0.00015 0.00026 0.00029
Si12 0.02686 0.02056 -0.01676
Si13 0.00058 0.00779 0.00959
Si14 -0.00106 -0.00008 0.00189
Si15 -0.00265 0.00506 -0.00011
Si16 0.00890 0.03541 0.00180
Si17 -0.00081 0.00011 -0.00109
Si18 0.00121 -0.00025 0.00050
Ti1 -0.00116 0.00071 0.00018
Ti2 -0.00008 0.00183 0.00001
Ti3 -0.00141 0.00110 0.00525
Ti4 -0.00142 0.00121 -0.00103
Ti5 -0.00041 -0.00074 0.00085
Ti6 0.00545 0.00184 -0.00201
Ti7 -0.00023 -0.00023 0.00072
Ti8 0.00006 0.00201 -0.00176
Ti9 0.00201 0.00705 -0.00153
Ti10 -0.00327 0.00169 -0.00229
Ti11 0.00311 0.00321 -0.00534
Ti12 0.00141 0.01224 -0.00389
Ti13 -0.02759 -0.13434 0.00329
Ti14 -0.00286 0.00329 0.00101
Ti15 0.00054 -0.00040 0.00064
Ti16 0.00056 0.00000 0.00218
Ti17 -0.00076 0.00062 0.00087
Ti18 -0.00138 0.00167 0.00123
Ba1 -0.00214 -0.00001 0.00043
Ba2 0.00009 0.00039 0.00055
Ba3 0.00009 -0.00332 0.00055
Ba4 0.00016 0.00119 -0.00196
Ba5 0.00101 0.00344 -0.00031
Ba6 0.00057 -0.00096 -0.00004
Ba7 -0.00494 0.00246 -0.00247
Ba8 0.00021 0.00002 -0.00065
Ba9 -0.00001 -0.00005 0.00184
Ba10 -0.00066 -0.00367 -0.00063
Ba11 0.00022 0.00123 0.00039
Ba12 -0.00051 -0.00054 -0.00114
Ba13 -0.00272 0.00041 0.00030
Ba14 -0.00028 0.00016 0.00027
Ba15 -0.00028 0.00144 -0.00295
Ba16 -0.00001 0.00067 -0.00139
Ba17 0.00024 -0.00086 -0.00021
Ba18 0.00038 -0.00052 0.00209
Ba19 0.00039 -0.00045 -0.00047
Ba20 0.00080 -0.00135 -0.00082
Ba21 -0.00061 0.00167 0.00027
Ba22 0.00104 0.00143 -0.00193
Ba23 0.00561 -0.00132 -0.00152
Ba24 -0.00003 -0.00125 -0.00074

Ti13 moved by -0.00016 -0.01495 -0.00126
Si1 0.00116 0.00150 -0.00077
Si2 -0.00044 0.00083 -0.00026
Si3 0.00165 -0.00065 -0.00061
Si4 0.00016 -0.00330 0.00157
Si5 -0.00046 0.00052 -0.00043
Si6 -0.00013 -0.00093 0.00004
Si7 -0.00185 -0.00023 -0.00064
Si8 0.00047 0.00082 -0.00010
Si9 0.00646 -0.02859 -0.01736
Si10 0.00134 -0.00147 -0.00146
Si11 0.00097 0.00111 0.00119
Si12 -0.02804 -0.01938 0.01630
Si13 -0.00220 -0.00740 -0.00756
Si14 0.00087 -0.00002 -0.00151
Si15 0.00264 -0.00511 0.00142
Si16 -0.00997 -0.03873 -0.00288
Si17 0.00070 -0.00052 -0.00020
Si18 0.00008 -0.00001 0.00019
Ti1 0.00194 -0.00112 0.00058
Ti2 -0.00008 -0.00136 0.00073
Ti3 0.00090 -0.00045 -0.00284
Ti4 -0.00003 -0.00031 -0.00157
Ti5 -0.00110 0.00069 0.00082
Ti6 -0.00495 -0.00189 0.00185
Ti7 0.00082 -0.00110 0.00103
Ti8 0.00250 -0.00115 0.00088
Ti9 -0.00017 -0.00904 -0.00040
Ti10 0.00303 -0.00180 0.00201
Ti11 -0.00331 -0.00470 0.00493
Ti12 -0.00149 -0.01263 0.00226
Ti13 0.03367 0.13832 -0.00409
Ti14 0.00183 -0.00215 -0.00195
Ti15 -0.00078 0.00071 0.00018
Ti16 -0.00228 0.00125 -0.00225
Ti17 -0.00014 -0.00118 0.00042
Ti18 -0.00015 -0.00143 0.00385
Ba1 -0.00248 -0.00059 0.00096
Ba2 -0.00004 0.00022 0.00080
Ba3 0.00048 0.00390 -0.00106
Ba4 -0.00026 0.00072 -0.00220
Ba5 0.00113 0.00341 -0.00081
Ba6 0.00064 -0.00093 -0.00016
Ba7 0.00037 -0.00151 0.00535
Ba8 0.00004 0.00046 -0.00057
Ba9 0.00024 0.00002 0.00135
Ba10 0.00012 -0.00307 -0.00136
Ba11 0.00030 -0.00262 0.00015
Ba12 0.00014 -0.00043 -0.00041
Ba13 -0.00115 0.00003 0.00064
Ba14 -0.00020 0.00023 0.00089
Ba15 0.00090 -0.00187 0.00204
Ba16 0.00032 0.00009 -0.00077
Ba17 0.00036 -0.00120 -0.00217
Ba18 0.00029 -0.00027 0.00208
Ba19 -0.00043 -0.00023 0.00192
Ba20 -0.00066 0.00066 -0.00071
Ba21 -0.00073 0.00172 0.00003
Ba22 0.00122 0.00175 -0.00188
Ba23 -0.00454 0.00061 0.00364
Ba24 0.00034 -0.00020 -0.00116

Ti13 moved by 0.00261 0.00430 0.01413
Si1 0.00137 0.00159 -0.00067
Si2 -0.00013 -0.00019 0.00015
Si3 -0.00048 0.00028 -0.00012
Si4 -0.00025 -0.00294 0.00134
Si5 0.00066 0.00020 -0.00018
Si6 -0.00042 -0.00054 0.00001
Si7 0.00157 0.00069 -0.00022
Si8 -0.00037 0.00000 -0.00007
Si9 -0.00501 0.01637 0.01179
Si10 0.00138 -0.00133 -0.00196
Si11 0.00238 0.00027 0.00136
Si12 -0.00492 -0.00647 0.00813
Si13 0.00106 0.00858 0.03325
Si14 -0.00264 -0.00153 0.00172
Si15 0.02655 -0.00126 0.02220
Si16 0.00600 0.02159 0.00352
Si17 -0.00029 0.00180 0.00122
Si18 0.00143 -0.00006 0.00078
Ti1 0.00004 0.00022 0.00079
Ti2 -0.00069 0.00246 0.00097
Ti3 0.00020 -0.00002 0.00324
Ti4 -0.00067 0.00113 -0.00190
Ti5 -0.00123 -0.00008 0.00084
Ti6 0.00211 0.00076 0.00758
Ti7 0.00061 -0.00051 0.00071
Ti8 -0.00145 0.00296 0.00091
Ti9 0.00230 0.00066 -0.00016
Ti10 0.00139 -0.00062 0.00313
Ti11 -0.00245 -0.00264 0.00134
Ti12 -0.00003 -0.00231 0.00672
Ti13 -0.02625 -0.02756 -0.14066
Ti14 -0.00245 -0.00224 0.02365
Ti15 -0.00008 -0.00073 -0.00026
Ti16 0.00356 0.00071 0.00195
Ti17 -0.00027 -0.00192 0.00009
Ti18 -0.00267 -0.00232 0.00261
Ba1 -0.00250 -0.00009 0.00055
Ba2 0.00018 0.00036 0.00043
Ba3 0.00041 0.00031 0.00081
Ba4 0.00008 0.00096 -0.00210
Ba5 0.00157 0.00312 -0.00056
Ba6 0.00058 -0.00098 -0.00019
Ba7 0.00270 -0.00644 0.00503
Ba8 0.00022 -0.00008 -0.00093
Ba9 -0.00008 -0.00003 0.00183
Ba10 -0.00040 -0.00395 -0.00030
Ba11 0.00044 0.00121 0.00119
Ba12 -0.00027 -0.00036 -0.00112
Ba13 -0.00268 0.00054 0.00094
Ba14 -0.00028 0.00004 0.00047
Ba15 0.00066 0.00141 -0.00128
Ba16 0.00008 0.00035 -0.00116
Ba17 0.00051 -0.00074 0.00010
Ba18 0.00037 -0.00052 0.00194
Ba19 0.00152 -0.00133 0.00032
Ba20 0.00002 -0.00055 -0.00029
Ba21 -0.00066 0.00169 0.00025
Ba22 0.00098 0.00143 -0.00196
Ba23 -0.00352 -0.00099 0.00326
Ba24 0.00025 -0.00039 -0.00104

Ti13 moved by -0.00261 -0.00430 -0.01413
Si1 0.00109 0.00151 -0.00074
Si2 -0.00011 0.00029 -0.00049
Si3 0.00170 -0.00045 -0.00161
Si4 -0.00004 -0.00257 0.00137
Si5 -0.00079 0.00029 -0.00024
Si6 0.00073 0.00011 -0.00004
Si7 -0.00176 0.00103 0.00057
Si8 0.00014 0.00009 -0.00025
Si9 0.00403 -0.01698 -0.01169
Si10 0.00125 -0.00149 -0.00166
Si11 -0.00155 0.00105 0.00011
Si12 0.00463 0.00806 -0.00937
Si13 -0.00278 -0.00904 -0.03346
Si14 0.00229 0.00138 -0.00126
Si15 -0.02532 0.00100 -0.02018
Si16 -0.00654 -0.02298 -0.00398
Si17 0.00024 -0.00209 -0.00236
Si18 -0.00016 -0.00015 -0.00010
Ti1 0.00072 -0.00067 -0.00007
Ti2 0.00048 -0.00194 -0.00019
Ti3 -0.00063 0.00065 -0.00092
Ti4 -0.00079 -0.00022 -0.00069
Ti5 -0.00032 0.00003 0.00081
Ti6 -0.00147 -0.00083 -0.00783
Ti7 0.00000 -0.00081 0.00103
Ti8 0.00401 -0.00209 -0.00162
Ti9 -0.00031 -0.00247 -0.00183
Ti10 -0.00174 0.00049 -0.00333
Ti11 0.00228 0.00113 -0.00167
Ti12 0.00002 0.00249 -0.00858
Ti13 0.02925 0.03037 0.14079
Ti14 0.00132 0.00330 -0.02323
Ti15 -0.00013 0.00107 0.00113
Ti16 -0.00520 0.00051 -0.00199
Ti17 -0.00063 0.00129 0.00124
Ti18 0.00126 0.00239 0.00254
Ba1 -0.00213 -0.00050 0.00082
Ba2 -0.00013 0.00026 0.00092
Ba3 0.00015 0.00023 -0.00132
Ba4 -0.00018 0.00094 -0.00209
Ba5 0.00058 0.00373 -0.00057
Ba6 0.00064 -0.00091 -0.00001
Ba7 -0.00734 0.00746 -0.00210
Ba8 0.00003 0.00056 -0.00030
Ba9 0.00032 -0.00001 0.00135
Ba10 -0.00018 -0.00280 -0.00169
Ba11 0.00008 -0.00261 -0.00068
Ba12 -0.00009 -0.00063 -0.00048
Ba13 -0.00114 -0.00008 0.00003
Ba14 -0.00021 0.00034 0.00069
Ba15 -0.00006 -0.00184 0.00036
Ba16 0.00025 0.00040 -0.00098
Ba17 0.00009 -0.00131 -0.00251
Ba18 0.00030 -0.00028 0.00223
Ba19 -0.00159 0.00071 0.00110
Ba20 0.00010 -0.00013 -0.00126
Ba21 -0.00068 0.00170 0.00004
Ba22 0.00128 0.00175 -0.00185
Ba23 0.00463 0.00027 -0.00108
Ba24 0.00008 -0.00105 -0.00086

Ti14 moved by 0.01493 0.00002 0.00140
Si1 0.00116 0.00159 -0.00075
Si2 -0.00044 -0.00111 -0.00029
Si3 0.00079 0.00025 -0.00131
Si4 0.00034 -0.00269 0.00139
Si5 -0.00008 0.00093 -0.00045
Si6 0.00033 -0.00102 -0.00085
Si7 -0.00058 0.00102 -0.00045
Si8 0.00209 0.00045 -0.00048
Si9 0.00275 -0.00730 0.00536
Si10 0.00136 -0.00138 -0.00180
Si11 0.01419 -0.02158 0.01440
Si12 0.01536 0.02246 0.01806
Si13 -0.00193 0.00087 0.00159
Si14 0.04363 0.00238 -0.01312
Si15 0.02524 0.00114 -0.01530
Si16 -0.00026 -0.00098 -0.00011
Si17 0.00556 0.01395 0.01025
Si18 0.00146 -0.00028 0.00081
Ti1 0.00227 0.00079 -0.00183
Ti2 0.00342 0.00425 0.00268
Ti3 0.00082 -0.00106 0.00326
Ti4 -0.00118 0.00084 -0.00167
Ti5 -0.00022 -0.00049 0.00118
Ti6 0.00909 -0.00045 -0.00539
Ti7 0.00114 -0.00065 0.00108
Ti8 0.00828 -0.00432 -0.00037
Ti9 0.00185 -0.00141 -0.00125
Ti10 0.00251 0.00526 0.00100
Ti11 0.00129 -0.00035 -0.00005
Ti12 0.00405 -0.00900 -0.00477
Ti13 0.00248 -0.00143 0.00131
Ti14 -0.16143 -0.01240 -0.01999
Ti15 -0.00040 -0.00008 0.00024
Ti16 0.00839 0.00901 0.00227
Ti17 -0.00169 0.00002 0.00274
Ti18 0.00632 0.00046 0.00328
Ba1 -0.00223 -0.00048 0.00103
Ba2 -0.00015 0.00021 0.00058
Ba3 0.00085 0.00103 -0.00063
Ba4 -0.00019 0.00079 -0.00242
Ba5 0.00108 0.00356 -0.00066
Ba6 0.00061 -0.00094 -0.00017
Ba7 -0.00292 0.00063 0.00154
Ba8 0.00021 0.00033 -0.00042
Ba9 0.00018 0.00005 0.00162
Ba10 -0.00031 -0.00325 -0.00078
Ba11 0.00037 -0.00053 0.00027
Ba12 0.00125 -0.00031 -0.00115
Ba13 -0.00204 0.00010 0.00031
Ba14 -0.00026 0.00011 0.00041
Ba15 0.00037 0.00081 0.00037
Ba16 0.00110 -0.00039 -0.00032
Ba17 0.00037 -0.00091 -0.00113
Ba18 0.00030 -0.00032 0.00191
Ba19 0.00007 -0.00038 0.00073
Ba20 0.00074 0.00028 -0.00053
Ba21 -0.00063 0.00167 0.00021
Ba22 0.00113 0.00153 -0.00183
Ba23 0.00216 -0.00047 0.00106
Ba24 -0.00009 -0.00079 -0.00066

Ti14 moved by -0.01493 -0.00002 -0.00140
Si1 0.00129 0.00152 -0.00067
Si2 0.00018 0.00118 -0.00009
Si3 0.00044 -0.00043 -0.00045
Si4 -0.00063 -0.00279 0.00131
Si5 -0.00004 -0.00040 0.00004
Si6 0.00000 0.00057 0.00086
Si7 0.00039 0.00071 0.00084
Si8 -0.00226 -0.00030 0.00018
Si9 -0.00335 0.00611 -0.00594
Si10 0.00125 -0.00143 -0.00184
Si11 -0.01308 0.02213 -0.01246
Si12 -0.01630 -0.02195 -0.02008
Si13 0.00038 -0.00009 0.00083
Si14 -0.04634 -0.00303 0.01467
Si15 -0.02389 -0.00135 0.01577
Si16 -0.00016 0.00026 -0.00034
Si17 -0.00579 -0.01414 -0.01124
Si18 -0.00022 0.00009 -0.00009
Ti1 -0.00150 -0.00119 0.00240
Ti2 -0.00346 -0.00366 -0.00197
Ti3 -0.00128 0.00175 -0.00094
Ti4 -0.00033 0.00006 -0.00094
Ti5 -0.00132 0.00050 0.00050
Ti6 -0.00846 0.00032 0.00495
Ti7 -0.00055 -0.00070 0.00065
Ti8 -0.00614 0.00554 -0.00018
Ti9 0.00009 -0.00041 -0.00067
Ti10 -0.00323 -0.00513 -0.00134
Ti11 -0.00149 -0.00135 -0.00039
Ti12 -0.00401 0.00915 0.00290
Ti13 0.00120 0.00314 -0.00051
Ti14 0.16225 0.01482 0.01894
Ti15 0.00017 0.00039 0.00063
Ti16 -0.00994 -0.00782 -0.00219
Ti17 0.00072 -0.00069 -0.00148
Ti18 -0.00760 -0.00025 0.00175
Ba1 -0.00239 -0.00011 0.00034
Ba2 0.00020 0.00040 0.00076
Ba3 -0.00032 -0.00050 0.00013
Ba4 0.00009 0.00111 -0.00174
Ba5 0.00107 0.00327 -0.00045
Ba6 0.00061 -0.00094 -0.00003
Ba7 -0.00176 0.00039 0.00132
Ba8 0.00002 0.00016 -0.00077
Ba9 0.00006 -0.00008 0.00157
Ba10 -0.00025 -0.00351 -0.00117
Ba11 0.00012 -0.00082 0.00027
Ba12 -0.00163 -0.00066 -0.00038
Ba13 -0.00183 0.00035 0.00065
Ba14 -0.00023 0.00027 0.00077
Ba15 0.00021 -0.00127 -0.00135
Ba16 -0.00077 0.00109 -0.00178
Ba17 0.00022 -0.00112 -0.00124
Ba18 0.00037 -0.00047 0.00224
Ba19 -0.00009 -0.00023 0.00070
Ba20 -0.00060 -0.00093 -0.00112
Ba21 -0.00072 0.00172 0.00009
Ba22 0.00114 0.00165 -0.00198
Ba23 -0.00098 -0.00023 0.00094
Ba24 0.00041 -0.00066 -0.00122

Ti14 moved by 0.00016 0.01495 0.00126
Si1 0.00112 0.00155 -0.00081
Si2 0.00019 0.00217 -0.00072
Si3 0.00115 0.00045 -0.00253
Si4 0.00037 -0.00223 0.00090
Si5 -0.00034 0.00143 0.00068
Si6 0.00116 0.00089 -0.00007
Si7 -0.00141 0.00081 0.00012
Si8 0.00083 0.00084 -0.00089
Si9 -0.00823 0.01544 -0.01527
Si10 0.00122 -0.00139 -0.00157
Si11 -0.01493 0.02619 -0.01638
Si12 0.01497 0.02183 0.02064
Si13 -0.00130 0.00081 0.00333
Si14 0.00893 0.00143 -0.00296
Si15 -0.00446 -0.00196 0.00356
Si16 0.00075 0.00024 0.00212
Si17 0.01578 0.03141 0.02964
Si18 -0.00064 0.00203 -0.00038
Ti1 0.00287 -0.00490 0.00142
Ti2 -0.00072 0.00218 0.00613
Ti3 -0.00204 0.00363 -0.00074
Ti4 -0.00085 -0.00022 -0.00129
Ti5 -0.00132 0.00041 0.00083
Ti6 0.00480 0.00223 0.00065
Ti7 0.00069 -0.00166 0.00023
Ti8 -0.01467 0.00879 0.00652
Ti9 0.00258 0.00068 0.00327
Ti10 0.00718 0.00170 0.00111
Ti11 -0.00301 0.00409 0.00145
Ti12 0.00452 0.01646 0.00795
Ti13 0.00530 0.00382 -0.00197
Ti14 -0.01390 -0.15232 -0.03679
Ti15 -0.00018 -0.00211 0.00113
Ti16 -0.00909 0.00280 -0.00440
Ti17 -0.00354 0.00214 -0.00633
Ti18 0.01005 0.00637 -0.00060
Ba1 -0.00235 -0.00034 0.00099
Ba2 0.00012 0.00031 0.00063
Ba3 0.00046 0.00017 -0.00084
Ba4 0.00035 0.00209 -0.00103
Ba5 0.00074 0.00357 -0.00057
Ba6 0.00062 -0.00093 0.00002
Ba7 -0.00270 0.00038 0.00129
Ba8 -0.00015 -0.00023 -0.00046
Ba9 0.00012 0.00006 0.00165
Ba10 -0.00020 -0.00323 -0.00106
Ba11 -0.00012 -0.00120 0.00051
Ba12 -0.00029 -0.00016 -0.00041
Ba13 -0.00185 -0.00019 0.00009
Ba14 -0.00025 0.00037 0.00092
Ba15 -0.00133 -0.00039 -0.00014
Ba16 -0.00022 0.00080 -0.00046
Ba17 0.00039 -0.00114 -0.00161
Ba18 0.00030 -0.00040 0.00198
Ba19 0.00043 -0.00031 0.00115
Ba20 -0.00063 0.00061 0.00070
Ba21 -0.00067 0.00164 0.00023
Ba22 0.00133 0.00169 -0.00195
Ba23 0.00158 0.00085 0.00133
Ba24 0.00044 -0.00004 -0.00093

Ti14 moved by -0.00016 -0.01495 -0.00126
Si1 0.00134 0.00156 -0.00061
Si2 -0.00042 -0.00205 0.00035
Si3 0.00010 -0.00059 0.00077
Si4 -0.00067 -0.00323 0.00178
Si5 0.00023 -0.00094 -0.00108
Si6 -0.00083 -0.00130 0.00004
Si7 0.00120 0.00090 0.00024
Si8 -0.00110 -0.00078 0.00050
Si9 0.00730 -0.01592 0.01405
Si10 0.00139 -0.00142 -0.00206
Si11 0.01653 -0.02566 0.01876
Si12 -0.01628 -0.02096 -0.02270
Si13 -0.00023 -0.00004 -0.00090
Si14 -0.00919 -0.00142 0.00343
Si15 0.00444 0.00182 -0.00208
Si16 -0.00121 -0.00102 -0.00271
Si17 -0.01506 -0.03035 -0.02941
Si18 0.00195 -0.00225 0.00111
Ti1 -0.00209 0.00391 -0.00078
Ti2 0.00068 -0.00160 -0.00524
Ti3 0.00151 -0.00297 0.00303
Ti4 -0.00059 0.00114 -0.00128
Ti5 -0.00027 -0.00049 0.00086
Ti6 -0.00416 -0.00228 -0.00086
Ti7 -0.00011 0.00036 0.00148
Ti8 0.01658 -0.00773 -0.00712
Ti9 -0.00076 -0.00253 -0.00527
Ti10 -0.00745 -0.00186 -0.00145
Ti11 0.00261 -0.00613 -0.00179
Ti12 -0.00418 -0.01698 -0.01023
Ti13 -0.00182 -0.00215 0.00290
Ti14 0.01294 0.15377 0.03537
Ti15 -0.00008 0.00243 -0.00026
Ti16 0.00730 -0.00149 0.00411
Ti17 0.00269 -0.00291 0.00770
Ti18 -0.01119 -0.00603 0.00547
Ba1 -0.00228 -0.00026 0.00039
Ba2 -0.00007 0.00030 0.00072
Ba3 0.00008 0.00040 0.00028
Ba4 -0.00046 -0.00015 -0.00309
Ba5 0.00140 0.00326 -0.00055
Ba6 0.00060 -0.00096 -0.00021
Ba7 -0.00195 0.00061 0.00165
Ba8 0.00038 0.00070 -0.00076
Ba9 0.00012 -0.00008 0.00154
Ba10 -0.00036 -0.00354 -0.00091
Ba11 0.00063 -0.00018 0.00003
Ba12 -0.00009 -0.00083 -0.00112
Ba13 -0.00200 0.00064 0.00085
Ba14 -0.00023 0.00002 0.00026
Ba15 0.00197 -0.00003 -0.00075
Ba16 0.00050 -0.00007 -0.00167
Ba17 0.00020 -0.00088 -0.00077
Ba18 0.00036 -0.00040 0.00218
Ba19 -0.00045 -0.00034 0.00026
Ba20 0.00079 -0.00130 -0.00242
Ba21 -0.00068 0.00175 0.00006
Ba22 0.00093 0.00149 -0.00185
Ba23 -0.00042 -0.00152 0.00067
Ba24 -0.00010 -0.00143 -0.00091

Ti14 moved by 0.00261 0.00430 0.01413
Si1 0.00110 0.00144 -0.00074
Si2 -0.00017 0.00022 -0.00100
Si3 0.00122 0.00012 -0.00172
Si4 0.00017 -0.00218 0.00127
Si5 0.00002 0.00077 0.00045
Si6 0.00095 -0.00014 -0.00021
Si7 -0.00080 0.00077 -0.00015
Si8 0.00010 0.00061 -0.00047
Si9 0.00579 -0.01198 0.00535
Si10 0.00117 -0.00130 -0.00156
Si11 0.00912 -0.01630 0.00587
Si12 0.02113 0.03100 0.02282
Si13 -0.00102 0.00250 0.00523
Si14 -0.00422 -0.00104 0.00139
Si15 -0.01415 -0.00051 0.00300
Si16 0.00126 0.00184 0.00293
Si17 0.01706 0.03266 0.02257
Si18 -0.00004 0.00150 -0.00034
Ti1 0.00051 -0.00241 0.00220
Ti2 0.00130 0.00383 0.00316
Ti3 -0.00066 0.00197 0.00246
Ti4 -0.00062 0.00016 -0.00180
Ti5 -0.00057 -0.00011 0.00185
Ti6 0.00422 -0.00185 0.00320
Ti7 -0.00022 -0.00145 0.00019
Ti8 -0.01128 0.00559 0.00697
Ti9 0.00104 -0.00153 0.00026
Ti10 0.00360 0.00233 0.00404
Ti11 0.00065 -0.00404 0.00597
Ti12 0.00090 0.01112 0.01134
Ti13 0.00317 0.00087 0.02171
Ti14 -0.03695 -0.06691 -0.15051
Ti15 -0.00084 -0.00057 0.00014
Ti16 0.00152 0.00747 0.00562
Ti17 -0.00103 0.00219 -0.00190
Ti18 0.00157 0.00169 0.00475
Ba1 -0.00229 -0.00049 0.00093
Ba2 0.00015 0.00028 0.00065
Ba3 0.00069 0.00013 -0.00020
Ba4 0.00002 0.00283 -0.00056
Ba5 0.00083 0.00366 -0.00066
Ba6 0.00060 -0.00085 -0.00015
Ba7 -0.00208 0.00014 0.00259
Ba8 0.00017 0.00023 -0.00054
Ba9 0.00003 0.00002 0.00162
Ba10 0.00017 -0.00321 -0.00104
Ba11 -0.00019 -0.00116 0.00065
Ba12 0.00024 0.00013 0.00055
Ba13 -0.00187 -0.00027 -0.00018
Ba14 -0.00060 0.00028 0.00060
Ba15 -0.00133 0.00079 0.00110
Ba16 0.00036 -0.00083 0.00024
Ba17 0.00032 -0.00133 -0.00170
Ba18 0.00045 -0.00033 0.00187
Ba19 0.00099 -0.00063 0.00111
Ba20 -0.00221 -0.00029 0.00995
Ba21 -0.00052 0.00178 0.00005
Ba22 0.00114 0.00180 -0.00195
Ba23 -0.00002 -0.00017 0.00145
Ba24 -0.00007 -0.00084 -0.00077

Ti14 moved by -0.00261 -0.00430 -0.01413
Si1 0.00137 0.00167 -0.00068
Si2 -0.00005 -0.00015 0.00067
Si3 -0.00001 -0.00031 -0.00002
Si4 -0.00047 -0.00331 0.00144
Si5 -0.00013 -0.00027 -0.00085
Si6 -0.00064 -0.00032 0.00020
Si7 0.00060 0.00093 0.00053
Si8 -0.00032 -0.00052 0.00014
Si9 -0.00634 0.01069 -0.00578
Si10 0.00145 -0.00152 -0.00208
Si11 -0.00812 0.01728 -0.00439
Si12 -0.02288 -0.03095 -0.02500
Si13 -0.00055 -0.00186 -0.00289
Si14 0.00404 0.00082 -0.00098
Si15 0.01457 0.00037 -0.00159
Si16 -0.00170 -0.00268 -0.00359
Si17 -0.01631 -0.03116 -0.02257
Si18 0.00134 -0.00170 0.00104
Ti1 0.00034 0.00192 -0.00154
Ti2 -0.00146 -0.00326 -0.00244
Ti3 0.00020 -0.00136 -0.00007
Ti4 -0.00086 0.00080 -0.00080
Ti5 -0.00100 0.00012 -0.00018
Ti6 -0.00381 0.00171 -0.00351
Ti7 0.00080 0.00012 0.00153
Ti8 0.01360 -0.00458 -0.00805
Ti9 0.00089 -0.00023 -0.00223
Ti10 -0.00382 -0.00243 -0.00436
Ti11 -0.00085 0.00256 -0.00633
Ti12 -0.00084 -0.01127 -0.01343
Ti13 0.00048 0.00106 -0.02234
Ti14 0.03590 0.06797 0.15132
Ti15 0.00061 0.00082 0.00070
Ti16 -0.00307 -0.00598 -0.00580
Ti17 0.00011 -0.00280 0.00316
Ti18 -0.00301 -0.00163 0.00035
Ba1 -0.00233 -0.00009 0.00044
Ba2 -0.00010 0.00033 0.00069
Ba3 -0.00013 0.00041 -0.00033
Ba4 -0.00011 -0.00088 -0.00360
Ba5 0.00132 0.00316 -0.00045
Ba6 0.00063 -0.00104 -0.00005
Ba7 -0.00255 0.00085 0.00027
Ba8 0.00007 0.00025 -0.00068
Ba9 0.00021 -0.00005 0.00157
Ba10 -0.00075 -0.00356 -0.00093
Ba11 0.00072 -0.00022 -0.00012
Ba12 -0.00064 -0.00112 -0.00208
Ba13 -0.00196 0.00074 0.00116
Ba14 0.00009 0.00010 0.00058
Ba15 0.00197 -0.00123 -0.00207
Ba16 -0.00009 0.00159 -0.00245
Ba17 0.00026 -0.00068 -0.00065
Ba18 0.00023 -0.00046 0.00229
Ba19 -0.00103 0.00000 0.00032
Ba20 0.00228 -0.00048 -0.01140
Ba21 -0.00083 0.00161 0.00026
Ba22 0.00113 0.00137 -0.00187
Ba23 0.00116 -0.00053 0.00059
Ba24 0.00040 -0.00062 -0.00112

Ti15 moved by 0.01493 0.00002 0.00140
Si1 0.00115 0.00159 -0.00073
Si2 0.00120 0.00138 0.00186
Si3 0.01139 -0.02078 -0.00143
Si4 -0.00057 -0.00274 0.00049
Si5 0.00179 -0.00321 0.00810
Si6 0.03288 0.01777 0.01007
Si7 0.00200 0.00098 0.00002
Si8 0.00179 -0.00146 -0.00147
Si9 -0.00007 -0.00158 0.00023
Si10 0.00133 -0.00145 -0.00164
Si11 0.00002 0.00206 0.00040
Si12 0.00087 0.00082 -0.00070
Si13 -0.00103 0.00063 0.00157
Si14 0.00007 -0.00047 0.00015
Si15 -0.00021 -0.00042 0.00092
Si16 0.00116 0.00318 -0.00227
Si17 -0.00065 -0.00004 -0.00002
Si18 0.04631 0.02446 0.00101
Ti1 0.00282 -0.00102 -0.00025
Ti2 0.00266 -0.00102 0.00208
Ti3 0.00572 -0.00181 0.00115
Ti4 0.00128 0.00503 -0.00043
Ti5 0.00717 0.00447 0.00244
Ti6 0.00010 0.00100 0.00040
Ti7 0.00800 0.00026 -0.00679
Ti8 -0.00030 0.00137 -0.00011
Ti9 0.00622 -0.00310 0.00036
Ti10 0.00258 0.00340 0.00137
Ti11 0.00102 0.00179 0.00302
Ti12 -0.00020 -0.00242 -0.00073
Ti13 0.00114 0.00164 0.00009
Ti14 -0.00078 0.00063 -0.00117
Ti15 -0.13955 -0.02972 -0.02218
Ti16 -0.00076 0.00027 -0.00027
Ti17 0.00304 -0.00202 0.00498
Ti18 -0.00114 -0.00011 0.00258
Ba1 -0.00231 -0.00059 0.00090
Ba2 -0.00002 0.00034 0.00055
Ba3 0.00042 -0.00006 -0.00114
Ba4 0.00010 0.00143 -0.00243
Ba5 0.00104 0.00339 -0.00065
Ba6 0.00068 -0.00097 -0.00009
Ba7 -0.00176 0.00063 0.00130
Ba8 0.00130 0.00018 -0.00061
Ba9 0.00009 -0.00002 0.00163
Ba10 -0.00019 -0.00344 -0.00086
Ba11 0.00058 -0.00076 -0.00024
Ba12 -0.00045 -0.00081 -0.00091
Ba13 -0.00187 0.00038 0.00026
Ba14 -0.00026 0.00011 0.00057
Ba15 0.00120 0.00017 -0.00042
Ba16 -0.00026 0.00088 -0.00056
Ba17 0.00034 -0.00085 -0.00150
Ba18 0.00035 -0.00039 0.00202
Ba19 0.00172 -0.00144 0.00125
Ba20 0.00008 -0.00020 -0.00073
Ba21 -0.00069 0.00171 0.00016
Ba22 0.00102 0.00150 -0.00169
Ba23 0.00040 0.00006 0.00055
Ba24 0.00002 -0.00063 -0.00050

Ti15 moved by -0.01493 -0.00002 -0.00140
Si1 0.00131 0.00151 -0.00069
Si2 -0.00145 -0.00128 -0.00222
Si3 -0.00998 0.02006 -0.00041
Si4 0.00028 -0.00278 0.00217
Si5 -0.00194 0.00368 -0.00841
Si6 -0.03494 -0.01927 -0.01059
Si7 -0.00210 0.00068 0.00034
Si8 -0.00206 0.00156 0.00114
Si9 -0.00049 0.00002 -0.00062
Si10 0.00128 -0.00136 -0.00199
Si11 0.00078 -0.00075 0.00099
Si12 -0.00120 0.00074 -0.00042
Si13 -0.00053 0.00006 0.00081
Si14 -0.00025 0.00035 0.00026
Si15 0.00021 0.00031 0.00043
Si16 -0.00163 -0.00382 0.00181
Si17 0.00059 -0.00031 -0.00127
Si18 -0.04288 -0.02311 -0.00030
Ti1 -0.00221 0.00041 0.00090
Ti2 -0.00283 0.00142 -0.00134
Ti3 -0.00622 0.00225 0.00113
Ti4 -0.00260 -0.00411 -0.00221
Ti5 -0.00879 -0.00455 -0.00073
Ti6 0.00058 -0.00103 -0.00065
Ti7 -0.00775 -0.00170 0.00906
Ti8 0.00287 -0.00056 -0.00071
Ti9 -0.00440 0.00143 -0.00234
Ti10 -0.00287 -0.00347 -0.00164
Ti11 -0.00126 -0.00326 -0.00343
Ti12 0.00019 0.00272 -0.00109
Ti13 0.00247 0.00024 0.00035
Ti14 -0.00031 0.00047 0.00039
Ti15 0.13988 0.03015 0.02301
Ti16 -0.00104 0.00101 0.00007
Ti17 -0.00388 0.00152 -0.00341
Ti18 -0.00031 0.00017 0.00258
Ba1 -0.00231 0.00000 0.00046
Ba2 0.00007 0.00027 0.00080
Ba3 0.00015 0.00061 0.00065
Ba4 -0.00018 0.00049 -0.00173
Ba5 0.00111 0.00344 -0.00046
Ba6 0.00054 -0.00092 -0.00010
Ba7 -0.00288 0.00037 0.00157
Ba8 -0.00104 0.00031 -0.00057
Ba9 0.00014 -0.00001 0.00155
Ba10 -0.00038 -0.00332 -0.00110
Ba11 -0.00012 -0.00061 0.00076
Ba12 0.00007 -0.00015 -0.00065
Ba13 -0.00198 0.00007 0.00069
Ba14 -0.00023 0.00027 0.00060
Ba15 -0.00058 -0.00059 -0.00046
Ba16 0.00057 -0.00015 -0.00158
Ba17 0.00025 -0.00118 -0.00088
Ba18 0.00033 -0.00041 0.00215
Ba19 -0.00182 0.00083 0.00011
Ba20 0.00005 -0.00047 -0.00082
Ba21 -0.00065 0.00168 0.00014
Ba22 0.00124 0.00169 -0.00213
Ba23 0.00077 -0.00076 0.00144
Ba24 0.00032 -0.00084 -0.00143

Ti15 moved by 0.00016 0.01495 0.00126
Si1 0.00111 0.00156 -0.00072
Si2 -0.00067 -0.00032 0.00047
Si3 -0.01484 0.03521 -0.00082
Si4 -0.00056 -0.00228 0.00189
Si5 -0.00257 0.00752 -0.01309
Si6 0.01036 0.01015 0.00502
Si7 -0.00065 0.00272 0.00076
Si8 0.00150 -0.00030 -0.00109
Si9 -0.00046 -0.00130 -0.00065
Si10 0.00130 -0.00149 -0.00171
Si11 0.00090 0.00207 0.00061
Si12 -0.00015 0.00219 -0.00046
Si13 -0.00062 0.00032 0.00116
Si14 -0.00066 0.00000 0.00039
Si15 0.00080 -0.00051 0.00048
Si16 0.00068 -0.00530 0.00304
Si17 -0.00069 0.00053 -0.00097
Si18 0.03037 0.01912 0.00096
Ti1 -0.00051 0.00244 0.00136
Ti2 -0.00033 0.00551 -0.00150
Ti3 0.00346 0.00293 -0.00025
Ti4 0.00319 0.00230 -0.00057
Ti5 -0.00132 0.00247 -0.00209
Ti6 0.00120 -0.00013 0.00076
Ti7 -0.00274 0.00164 0.00082
Ti8 0.00157 0.00074 0.00001
Ti9 -0.00660 0.00152 -0.00350
Ti10 0.00286 0.00336 0.00254
Ti11 0.00220 -0.00535 -0.00172
Ti12 0.00416 0.01715 0.00382
Ti13 0.00299 0.00051 -0.00091
Ti14 -0.00076 -0.00171 -0.00044
Ti15 -0.03383 -0.11859 -0.00510
Ti16 -0.00012 -0.00080 -0.00003
Ti17 0.00165 0.00541 0.00743
Ti18 -0.00261 0.00540 0.00266
Ba1 -0.00220 -0.00005 0.00040
Ba2 0.00005 0.00030 0.00055
Ba3 0.00061 0.00340 0.00317
Ba4 0.00027 0.00140 -0.00216
Ba5 0.00139 0.00351 -0.00045
Ba6 0.00052 -0.00081 -0.00012
Ba7 -0.00301 0.00003 0.00137
Ba8 0.00043 -0.00048 -0.00023
Ba9 0.00024 0.00004 0.00148
Ba10 -0.00046 -0.00332 -0.00094
Ba11 -0.00034 -0.00144 0.00052
Ba12 -0.00029 -0.00059 -0.00064
Ba13 -0.00194 0.00014 0.00043
Ba14 -0.00022 0.00023 0.00044
Ba15 0.00096 0.00010 -0.00029
Ba16 0.00083 0.00122 -0.00091
Ba17 0.00026 -0.00111 -0.00095
Ba18 0.00033 -0.00041 0.00214
Ba19 0.00223 0.00147 -0.00114
Ba20 -0.00042 -0.00020 -0.00048
Ba21 -0.00063 0.00162 0.00001
Ba22 0.00115 0.00152 -0.00174
Ba23 0.00108 -0.00079 0.00071
Ba24 -0.00045 -0.00049 0.00027

Ti15 moved by -0.00016 -0.01495 -0.00126
Si1 0.00136 0.00155 -0.00071
Si2 0.00043 0.00050 -0.00081
Si3 0.01756 -0.03746 -0.00095
Si4 0.00026 -0.00322 0.00084
Si5 0.00240 -0.00700 0.01303
Si6 -0.01062 -0.01066 -0.00507
Si7 0.00055 -0.00109 -0.00041
Si8 -0.00169 0.00036 0.00076
Si9 -0.00013 -0.00028 0.00023
Si10 0.00131 -0.00132 -0.00192
Si11 -0.00006 -0.00072 0.00079
Si12 -0.00017 -0.00059 -0.00066
Si13 -0.00092 0.00040 0.00123
Si14 0.00047 -0.00012 0.00000
Si15 -0.00076 0.00041 0.00086
Si16 -0.00101 0.00463 -0.00345
Si17 0.00064 -0.00090 -0.00028
Si18 -0.02803 -0.01899 -0.00030
Ti1 0.00133 -0.00329 -0.00060
Ti2 0.00017 -0.00514 0.00217
Ti3 -0.00404 -0.00239 0.00256
Ti4 -0.00467 -0.00163 -0.00196
Ti5 -0.00015 -0.00252 0.00364
Ti6 -0.00052 0.00005 -0.00101
Ti7 0.00320 -0.00321 0.00083
Ti8 0.00102 0.00009 -0.00084
Ti9 0.00858 -0.00334 0.00150
Ti10 -0.00315 -0.00345 -0.00281
Ti11 -0.00243 0.00386 0.00133
Ti12 -0.00413 -0.01609 -0.00544
Ti13 0.00056 0.00141 0.00128
Ti14 -0.00027 0.00271 -0.00034
Ti15 0.03151 0.12066 0.00564
Ti16 -0.00170 0.00208 -0.00012
Ti17 -0.00272 -0.00586 -0.00586
Ti18 0.00115 -0.00543 0.00251
Ba1 -0.00244 -0.00054 0.00098
Ba2 0.00000 0.00032 0.00080
Ba3 -0.00006 -0.00293 -0.00380
Ba4 -0.00036 0.00051 -0.00200
Ba5 0.00076 0.00332 -0.00066
Ba6 0.00070 -0.00108 -0.00007
Ba7 -0.00164 0.00098 0.00151
Ba8 -0.00017 0.00097 -0.00102
Ba9 0.00000 -0.00007 0.00170
Ba10 -0.00011 -0.00345 -0.00103
Ba11 0.00083 0.00009 0.00002
Ba12 -0.00009 -0.00038 -0.00093
Ba13 -0.00192 0.00032 0.00053
Ba14 -0.00026 0.00016 0.00073
Ba15 -0.00031 -0.00051 -0.00059
Ba16 -0.00049 -0.00047 -0.00122
Ba17 0.00033 -0.00093 -0.00142
Ba18 0.00034 -0.00039 0.00203
Ba19 -0.00227 -0.00204 0.00249
Ba20 0.00055 -0.00046 -0.00106
Ba21 -0.00072 0.00177 0.00028
Ba22 0.00112 0.00166 -0.00207
Ba23 0.00009 0.00012 0.00130
Ba24 0.00078 -0.00096 -0.00215

Ti15 moved by 0.00261 0.00430 0.01413
Si1 0.00115 0.00162 -0.00077
Si2 -0.00121 -0.00180 -0.00010
Si3 -0.00073 0.00776 -0.00078
Si4 -0.00212 -0.00172 0.00274
Si5 0.00337 -0.01304 0.02718
Si6 0.01699 0.00993 0.00592
Si7 -0.00084 0.00260 -0.00029
Si8 0.00204 0.00004 -0.00160
Si9 -0.00058 -0.00162 -0.00087
Si10 0.00139 -0.00139 -0.00187
Si11 0.00044 0.00356 0.00050
Si12 -0.00002 0.00115 -0.00044
Si13 -0.00053 0.00058 0.00083
Si14 -0.00004 -0.00017 0.00027
Si15 0.00014 -0.00015 0.00096
Si16 0.00065 0.00126 0.00002
Si17 -0.00106 0.00024 -0.00061
Si18 0.01769 0.00856 0.00253
Ti1 0.00153 0.00008 0.00669
Ti2 0.00145 -0.00045 0.00502
Ti3 0.00331 0.00314 -0.00044
Ti4 0.01032 -0.00076 0.00556
Ti5 -0.00473 0.00217 0.00438
Ti6 0.00091 0.00078 0.00006
Ti7 -0.00939 -0.00446 0.01412
Ti8 0.00103 -0.00028 0.00003
Ti9 0.00118 -0.00250 -0.00017
Ti10 0.00314 0.00604 0.00281
Ti11 0.00301 -0.00366 -0.00055
Ti12 -0.00075 0.00715 0.00172
Ti13 0.00174 0.00123 -0.00083
Ti14 -0.00077 0.00060 -0.00098
Ti15 -0.04561 -0.03624 -0.09579
Ti16 -0.00063 0.00035 0.00094
Ti17 0.00731 0.00207 0.01593
Ti18 -0.00136 0.00408 0.00167
Ba1 -0.00205 0.00017 0.00052
Ba2 0.00001 0.00040 0.00086
Ba3 -0.00023 0.00174 0.00494
Ba4 0.00058 0.00147 -0.00268
Ba5 0.00136 0.00347 -0.00066
Ba6 0.00048 -0.00094 0.00013
Ba7 -0.00346 0.00025 0.00131
Ba8 -0.00011 -0.00063 -0.00065
Ba9 0.00026 -0.00005 0.00163
Ba10 -0.00046 -0.00365 -0.00085
Ba11 -0.00159 -0.00007 -0.00135
Ba12 -0.00015 -0.00099 -0.00106
Ba13 -0.00207 0.00010 0.00067
Ba14 -0.00022 0.00014 0.00059
Ba15 0.00010 -0.00036 -0.00044
Ba16 0.00052 0.00129 -0.00078
Ba17 0.00025 -0.00083 -0.00132
Ba18 0.00038 -0.00046 0.00212
Ba19 -0.00321 0.00031 0.00476
Ba20 0.00013 -0.00017 -0.00088
Ba21 -0.00069 0.00157 -0.00003
Ba22 0.00121 0.00160 -0.00187
Ba23 0.00144 -0.00092 0.00040
Ba24 -0.00093 -0.00016 0.00081

Ti15 moved by -0.00261 -0.00430 -0.01413
Si1 0.00132 0.00149 -0.00065
Si2 0.00098 0.00194 -0.00025
Si3 0.00207 -0.00794 -0.00093
Si4 0.00184 -0.00375 -0.00005
Si5 -0.00318 0.01276 -0.02654
Si6 -0.01722 -0.01058 -0.00583
Si7 0.00068 -0.00090 0.00068
Si8 -0.00218 -0.00001 0.00125
Si9 0.00000 0.00005 0.00046
Si10 0.00123 -0.00142 -0.00176
Si11 0.00037 -0.00219 0.00089
Si12 -0.00030 0.00034 -0.00062
Si13 -0.00104 0.00011 0.00156
Si14 -0.00015 0.00004 0.00012
Si15 -0.00013 0.00003 0.00039
Si16 -0.00110 -0.00191 -0.00055
Si17 0.00096 -0.00059 -0.00066
Si18 -0.01640 -0.00888 -0.00201
Ti1 -0.00077 -0.00059 -0.00605
Ti2 -0.00168 0.00090 -0.00427
Ti3 -0.00380 -0.00254 0.00276
Ti4 -0.01174 0.00156 -0.00817
Ti5 0.00331 -0.00222 -0.00262
Ti6 -0.00025 -0.00083 -0.00030
Ti7 0.00959 0.00297 -0.01225
Ti8 0.00154 0.00106 -0.00088
Ti9 0.00087 0.00063 -0.00167
Ti10 -0.00342 -0.00606 -0.00313
Ti11 -0.00322 0.00220 0.00017
Ti12 0.00065 -0.00664 -0.00340
Ti13 0.00187 0.00071 0.00124
Ti14 -0.00028 0.00049 0.00021
Ti15 0.04528 0.03718 0.09457
Ti16 -0.00117 0.00089 -0.00114
Ti17 -0.00795 -0.00218 -0.01345
Ti18 -0.00012 -0.00403 0.00349
Ba1 -0.00257 -0.00076 0.00086
Ba2 0.00005 0.00022 0.00049
Ba3 0.00077 -0.00136 -0.00566
Ba4 -0.00066 0.00042 -0.00149
Ba5 0.00078 0.00337 -0.00045
Ba6 0.00073 -0.00095 -0.00032
Ba7 -0.00119 0.00076 0.00157
Ba8 0.00041 0.00111 -0.00055
Ba9 -0.00002 0.00002 0.00155
Ba10 -0.00011 -0.00311 -0.00113
Ba11 0.00209 -0.00127 0.00183
Ba12 -0.00023 0.00002 -0.00049
Ba13 -0.00178 0.00036 0.00028
Ba14 -0.00027 0.00025 0.00057
Ba15 0.00051 -0.00007 -0.00043
Ba16 -0.00019 -0.00052 -0.00138
Ba17 0.00035 -0.00121 -0.00104
Ba18 0.00029 -0.00034 0.00205
Ba19 0.00317 -0.00087 -0.00357
Ba20 0.00000 -0.00052 -0.00066
Ba21 -0.00065 0.00182 0.00033
Ba22 0.00105 0.00158 -0.00195
Ba23 -0.00030 0.00024 0.00161
Ba24 0.00126 -0.00128 -0.00272

Ti16 moved by 0.01493 0.00002 0.00140
Si1 0.00115 0.00154 -0.00058
Si2 0.00194 0.00023 0.00114
Si3 0.00040 -0.00108 -0.00160
Si4 -0.00033 -0.00296 0.00111
Si5 -0.00027 0.00024 -0.00040
Si6 -0.00025 0.00025 0.00015
Si7 0.00028 0.00123 0.00081
Si8 0.00046 -0.00036 0.00125
Si9 0.00199 0.00142 0.00044
Si10 0.00124 -0.00150 -0.00169
Si11 0.00835 0.01077 -0.00444
Si12 0.00286 -0.00022 -0.00048
Si13 -0.00108 -0.00017 0.00067
Si14 0.04757 -0.02490 0.00350
Si15 0.00230 -0.00009 0.00970
Si16 -0.00056 0.00060 -0.00027
Si17 0.03644 -0.02330 -0.00296
Si18 -0.00032 -0.00062 -0.00005
Ti1 0.00139 -0.00162 -0.00073
Ti2 -0.00390 -0.00178 0.00170
Ti3 0.00029 -0.00231 0.00209
Ti4 -0.00080 0.00024 -0.00118
Ti5 0.00012 0.00065 0.00021
Ti6 0.00915 -0.00190 -0.01006
Ti7 -0.00017 -0.00023 -0.00041
Ti8 0.00437 -0.00042 0.00073
Ti9 0.00116 -0.00225 -0.00164
Ti10 -0.00154 0.00095 0.00068
Ti11 0.00980 0.00346 -0.00008
Ti12 -0.00256 -0.00405 -0.00238
Ti13 0.00707 0.00224 0.00368
Ti14 0.00856 -0.00851 0.00345
Ti15 0.00001 0.00093 0.00055
Ti16 -0.13728 0.05040 -0.00566
Ti17 0.00169 0.00080 0.00112
Ti18 0.00184 -0.00062 0.00505
Ba1 -0.00220 -0.00025 0.00073
Ba2 -0.00002 0.00055 0.00073
Ba3 -0.00028 0.00049 0.00002
Ba4 0.00011 0.00046 -0.00247
Ba5 0.00102 0.00340 -0.00067
Ba6 0.00047 -0.00101 -0.00008
Ba7 -0.00218 0.00020 0.00249
Ba8 0.00092 0.00014 -0.00101
Ba9 0.00002 0.00014 0.00174
Ba10 -0.00023 -0.00346 -0.00101
Ba11 0.00014 -0.00072 0.00033
Ba12 -0.00115 -0.00064 0.00031
Ba13 -0.00175 0.00040 0.00059
Ba14 -0.00028 0.00028 0.00017
Ba15 -0.00001 -0.00045 -0.00099
Ba16 0.00102 0.00169 -0.00215
Ba17 0.00031 -0.00098 -0.00113
Ba18 0.00031 -0.00050 0.00199
Ba19 0.00029 0.00028 0.00101
Ba20 0.00127 -0.00039 -0.00135
Ba21 -0.00041 0.00182 -0.00013
Ba22 0.00120 0.00162 -0.00184
Ba23 0.00031 -0.00056 0.00026
Ba24 -0.00027 0.00044 -0.00097

Ti16 moved by -0.01493 -0.00002 -0.00140
Si1 0.00131 0.00157 -0.00084
Si2 -0.00216 -0.00006 -0.00149
Si3 0.00082 0.00090 -0.00013
Si4 0.00003 -0.00254 0.00159
Si5 0.00017 0.00020 -0.00001
Si6 0.00056 -0.00072 -0.00017
Si7 -0.00045 0.00051 -0.00043
Si8 -0.00072 0.00049 -0.00158
Si9 -0.00257 -0.00293 -0.00085
Si10 0.00138 -0.00132 -0.00194
Si11 -0.00784 -0.00980 0.00591
Si12 -0.00318 0.00160 -0.00075
Si13 -0.00049 0.00085 0.00168
Si14 -0.04488 0.02324 -0.00265
Si15 -0.00230 0.00010 -0.00841
Si16 0.00010 -0.00128 -0.00015
Si17 -0.03808 0.02416 0.00199
Si18 0.00159 0.00046 0.00080
Ti1 -0.00061 0.00114 0.00132
Ti2 0.00390 0.00257 -0.00106
Ti3 -0.00073 0.00293 0.00028
Ti4 -0.00070 0.00072 -0.00141
Ti5 -0.00165 -0.00081 0.00147
Ti6 -0.00812 0.00180 0.00941
Ti7 0.00073 -0.00109 0.00216
Ti8 -0.00203 0.00146 -0.00158
Ti9 0.00075 0.00052 -0.00033
Ti10 0.00132 -0.00109 -0.00099
Ti11 -0.00986 -0.00509 -0.00025
Ti12 0.00266 0.00426 0.00067
Ti13 -0.00361 -0.00031 -0.00321
Ti14 -0.00946 0.00954 -0.00473
Ti15 -0.00021 -0.00063 0.00029
Ti16 0.13368 -0.04889 0.00553
Ti17 -0.00270 -0.00130 0.00018
Ti18 -0.00324 0.00058 0.00013
Ba1 -0.00243 -0.00034 0.00065
Ba2 0.00007 0.00007 0.00062
Ba3 0.00082 0.00006 -0.00056
Ba4 -0.00019 0.00147 -0.00170
Ba5 0.00113 0.00344 -0.00044
Ba6 0.00075 -0.00088 -0.00012
Ba7 -0.00247 0.00080 0.00038
Ba8 -0.00068 0.00034 -0.00021
Ba9 0.00022 -0.00017 0.00145
Ba10 -0.00035 -0.00329 -0.00096
Ba11 0.00038 -0.00066 0.00023
Ba12 0.00080 -0.00035 -0.00178
Ba13 -0.00211 0.00005 0.00038
Ba14 -0.00019 0.00009 0.00098
Ba15 0.00067 0.00005 0.00008
Ba16 -0.00066 -0.00092 0.00001
Ba17 0.00027 -0.00103 -0.00125
Ba18 0.00036 -0.00030 0.00217
Ba19 -0.00030 -0.00093 0.00044
Ba20 -0.00108 -0.00030 -0.00016
Ba21 -0.00095 0.00157 0.00041
Ba22 0.00107 0.00156 -0.00198
Ba23 0.00086 -0.00014 0.00177
Ba24 0.00058 -0.00191 -0.00089

Ti16 moved by 0.00016 0.01495 0.00126
Si1 0.00110 0.00162 -0.00082
Si2 0.00149 0.00263 -0.00033
Si3 -0.00001 0.00196 -0.00159
Si4 -0.00011 -0.00350 0.00143
Si5 -0.00166 0.00083 0.00023
Si6 0.00027 -0.00044 0.00045
Si7 0.00079 0.00128 -0.00132
Si8 -0.00002 -0.00025 -0.00094
Si9 -0.00204 -0.00066 0.00055
Si10 0.00128 -0.00126 -0.00161
Si11 0.00974 0.01687 -0.00490
Si12 -0.00280 0.00348 0.00185
Si13 -0.00104 -0.00021 0.00105
Si14 -0.01461 0.00680 -0.00268
Si15 0.00034 -0.00079 0.01358
Si16 0.00018 -0.00075 -0.00093
Si17 -0.03174 0.01896 -0.00032
Si18 0.00157 0.00180 0.00100
Ti1 -0.00517 0.00174 -0.00003
Ti2 0.00045 0.01542 -0.00059
Ti3 -0.00146 -0.00315 0.00023
Ti4 0.00003 0.00139 -0.00151
Ti5 -0.00078 -0.00128 0.00050
Ti6 0.00204 0.00252 -0.00434
Ti7 0.00073 0.00350 0.00182
Ti8 0.00151 0.00024 0.00428
Ti9 0.00247 -0.00056 -0.00309
Ti10 -0.01088 0.01022 0.00558
Ti11 -0.00324 0.00402 0.00487
Ti12 -0.00259 -0.00274 -0.00648
Ti13 0.00015 0.00050 0.00102
Ti14 0.00772 0.00177 0.00542
Ti15 -0.00051 -0.00129 0.00076
Ti16 0.04899 -0.09474 -0.01407
Ti17 0.00156 0.00570 0.00321
Ti18 0.00015 0.00555 -0.00097
Ba1 -0.00236 0.00003 0.00078
Ba2 -0.00015 0.00041 0.00059
Ba3 -0.00005 0.00062 -0.00022
Ba4 -0.00201 0.00126 -0.00267
Ba5 0.00099 0.00316 -0.00058
Ba6 0.00055 -0.00102 -0.00008
Ba7 -0.00221 0.00058 0.00228
Ba8 0.00091 0.00008 -0.00019
Ba9 0.00017 -0.00001 0.00131
Ba10 -0.00026 -0.00321 -0.00109
Ba11 0.00087 -0.00094 0.00026
Ba12 0.00121 -0.00103 0.00036
Ba13 -0.00196 0.00021 0.00054
Ba14 -0.00039 0.00014 0.00058
Ba15 0.00037 -0.00001 0.00171
Ba16 0.00011 0.00212 -0.00329
Ba17 0.00036 -0.00098 -0.00113
Ba18 0.00048 -0.00033 0.00209
Ba19 0.00000 -0.00032 0.00050
Ba20 -0.00087 -0.00089 -0.00149
Ba21 -0.00068 0.00149 0.00045
Ba22 0.00116 0.00165 -0.00183
Ba23 -0.00072 0.00001 0.00097
Ba24 0.00057 -0.00024 -0.00117

Ti16 moved by -0.00016 -0.01495 -0.00126
Si1 0.00135 0.00149 -0.00060
Si2 -0.00162 -0.00244 -0.00002
Si3 0.00120 -0.00209 -0.00018
Si4 -0.00020 -0.00201 0.00129
Si5 0.00151 -0.00034 -0.00060
Si6 0.00002 -0.00004 -0.00046
Si7 -0.00094 0.00047 0.00169
Si8 -0.00020 0.00032 0.00067
Si9 0.00139 -0.00099 -0.00098
Si10 0.00134 -0.00156 -0.00202
Si11 -0.00982 -0.01677 0.00637
Si12 0.00251 -0.00199 -0.00298
Si13 -0.00050 0.00089 0.00132
Si14 0.01467 -0.00690 0.00308
Si15 -0.00033 0.00077 -0.01232
Si16 -0.00065 0.00006 0.00048
Si17 0.03024 -0.01900 -0.00077
Si18 -0.00031 -0.00204 -0.00028
Ti1 0.00595 -0.00217 0.00062
Ti2 -0.00078 -0.01379 0.00118
Ti3 0.00106 0.00380 0.00211
Ti4 -0.00152 -0.00041 -0.00106
Ti5 -0.00078 0.00118 0.00121
Ti6 -0.00122 -0.00268 0.00417
Ti7 -0.00015 -0.00487 -0.00010
Ti8 0.00110 0.00076 -0.00512
Ti9 -0.00056 -0.00118 0.00114
Ti10 0.01078 -0.01115 -0.00632
Ti11 0.00315 -0.00572 -0.00525
Ti12 0.00269 0.00310 0.00495
Ti13 0.00344 0.00143 -0.00053
Ti14 -0.00861 -0.00048 -0.00617
Ti15 0.00032 0.00161 0.00010
Ti16 -0.04937 0.09593 0.01391
Ti17 -0.00256 -0.00641 -0.00204
Ti18 -0.00151 -0.00527 0.00604
Ba1 -0.00226 -0.00062 0.00058
Ba2 0.00019 0.00020 0.00075
Ba3 0.00058 -0.00009 -0.00032
Ba4 0.00192 0.00068 -0.00150
Ba5 0.00116 0.00367 -0.00052
Ba6 0.00067 -0.00088 -0.00012
Ba7 -0.00244 0.00046 0.00060
Ba8 -0.00066 0.00042 -0.00103
Ba9 0.00007 -0.00002 0.00187
Ba10 -0.00030 -0.00354 -0.00088
Ba11 -0.00036 -0.00042 0.00028
Ba12 -0.00158 0.00011 -0.00174
Ba13 -0.00190 0.00024 0.00042
Ba14 -0.00009 0.00024 0.00058
Ba15 0.00030 -0.00040 -0.00261
Ba16 0.00024 -0.00141 0.00115
Ba17 0.00023 -0.00105 -0.00125
Ba18 0.00019 -0.00047 0.00208
Ba19 -0.00004 -0.00033 0.00095
Ba20 0.00097 0.00022 -0.00004
Ba21 -0.00067 0.00191 -0.00017
Ba22 0.00110 0.00153 -0.00198
Ba23 0.00184 -0.00070 0.00102
Ba24 -0.00027 -0.00124 -0.00067

Ti16 moved by 0.00261 0.00430 0.01413
Si1 0.00104 0.00152 -0.00042
Si2 0.00034 0.00210 -0.00079
Si3 0.00050 -0.00158 -0.00114
Si4 -0.00020 -0.00316 0.00116
Si5 -0.00098 0.00040 0.00051
Si6 0.00012 0.00021 0.00022
Si7 -0.00048 0.00061 0.00129
Si8 0.00064 0.00079 0.00025
Si9 0.00069 -0.00132 0.00059
Si10 0.00105 -0.00134 -0.00181
Si11 0.00660 0.01149 0.00011
Si12 -0.00303 0.00163 0.00013
Si13 -0.00077 -0.00002 0.00069
Si14 0.00823 -0.00440 -0.00069
Si15 0.00713 0.00381 0.03796
Si16 -0.00016 0.00043 -0.00073
Si17 -0.00926 0.00522 -0.00235
Si18 0.00047 0.00035 -0.00001
Ti1 0.00202 -0.00417 -0.00037
Ti2 0.00266 0.00624 0.00195
Ti3 0.00225 -0.00082 0.00120
Ti4 -0.00056 0.00042 -0.00152
Ti5 -0.00042 -0.00092 -0.00005
Ti6 -0.00693 -0.00015 0.01301
Ti7 -0.00036 0.00128 0.00079
Ti8 -0.00289 0.00379 0.00412
Ti9 0.00195 -0.00171 -0.00149
Ti10 -0.00928 0.00804 0.00819
Ti11 0.00289 -0.00060 -0.00034
Ti12 -0.00383 -0.00432 -0.00466
Ti13 0.00011 0.00290 0.00265
Ti14 0.00489 -0.00512 0.00848
Ti15 -0.00046 -0.00018 0.00159
Ti16 -0.00759 -0.02402 -0.08362
Ti17 0.00105 0.00221 -0.00001
Ti18 0.00442 -0.00027 0.00849
Ba1 -0.00223 -0.00030 0.00106
Ba2 0.00000 0.00044 0.00092
Ba3 -0.00001 0.00087 -0.00035
Ba4 -0.00147 0.00129 -0.00286
Ba5 0.00122 0.00351 -0.00042
Ba6 0.00068 -0.00115 0.00038
Ba7 -0.00179 0.00022 0.00170
Ba8 0.00100 0.00011 -0.00092
Ba9 0.00010 0.00002 0.00161
Ba10 -0.00005 -0.00328 -0.00120
Ba11 0.00031 -0.00099 0.00008
Ba12 0.00115 0.00023 0.00511
Ba13 -0.00199 0.00060 0.00032
Ba14 -0.00027 0.00018 -0.00195
Ba15 0.00080 0.00052 0.00179
Ba16 -0.00002 -0.00043 0.00224
Ba17 0.00049 -0.00125 -0.00110
Ba18 0.00025 -0.00052 0.00216
Ba19 -0.00005 -0.00030 0.00098
Ba20 0.00045 -0.00146 -0.00035
Ba21 -0.00058 0.00161 0.00014
Ba22 0.00121 0.00158 -0.00187
Ba23 0.00016 -0.00027 0.00079
Ba24 -0.00127 -0.00061 -0.00172

Ti16 moved by -0.00261 -0.00430 -0.01413
Si1 0.00141 0.00158 -0.00099
Si2 -0.00055 -0.00194 0.00038
Si3 0.00080 0.00142 -0.00061
Si4 -0.00009 -0.00233 0.00154
Si5 0.00089 0.00011 -0.00089
Si6 0.00018 -0.00068 -0.00023
Si7 0.00029 0.00113 -0.00090
Si8 -0.00085 -0.00069 -0.00053
Si9 -0.00132 -0.00028 -0.00107
Si10 0.00157 -0.00147 -0.00183
Si11 -0.00598 -0.01030 0.00109
Si12 0.00270 -0.00014 -0.00126
Si13 -0.00079 0.00069 0.00169
Si14 -0.00860 0.00436 0.00105
Si15 -0.00773 -0.00442 -0.03937
Si16 -0.00030 -0.00112 0.00030
Si17 0.00928 -0.00587 0.00118
Si18 0.00081 -0.00054 0.00070
Ti1 -0.00124 0.00367 0.00097
Ti2 -0.00287 -0.00543 -0.00140
Ti3 -0.00268 0.00157 0.00118
Ti4 -0.00095 0.00050 -0.00105
Ti5 -0.00114 0.00084 0.00174
Ti6 0.00791 0.00018 -0.01335
Ti7 0.00096 -0.00264 0.00099
Ti8 0.00557 -0.00293 -0.00508
Ti9 -0.00004 -0.00008 -0.00048
Ti10 0.00904 -0.00840 -0.00857
Ti11 -0.00311 -0.00103 -0.00007
Ti12 0.00390 0.00480 0.00323
Ti13 0.00350 -0.00103 -0.00240
Ti14 -0.00571 0.00616 -0.00936
Ti15 0.00025 0.00048 -0.00075
Ti16 0.00574 0.02565 0.08676
Ti17 -0.00207 -0.00289 0.00130
Ti18 -0.00588 0.00036 -0.00344
Ba1 -0.00239 -0.00028 0.00031
Ba2 0.00006 0.00016 0.00043
Ba3 0.00057 -0.00034 -0.00020
Ba4 0.00145 0.00055 -0.00134
Ba5 0.00092 0.00332 -0.00068
Ba6 0.00054 -0.00074 -0.00057
Ba7 -0.00288 0.00080 0.00117
Ba8 -0.00074 0.00034 -0.00029
Ba9 0.00015 -0.00005 0.00157
Ba10 -0.00051 -0.00346 -0.00077
Ba11 0.00019 -0.00036 0.00047
Ba12 -0.00149 -0.00115 -0.00634
Ba13 -0.00186 -0.00015 0.00064
Ba14 -0.00024 0.00019 0.00306
Ba15 -0.00018 -0.00095 -0.00276
Ba16 0.00037 0.00125 -0.00438
Ba17 0.00009 -0.00078 -0.00128
Ba18 0.00042 -0.00028 0.00200
Ba19 0.00004 -0.00034 0.00045
Ba20 -0.00029 0.00087 -0.00126
Ba21 -0.00076 0.00177 0.00016
Ba22 0.00106 0.00160 -0.00194
Ba23 0.00099 -0.00043 0.00121
Ba24 0.00160 -0.00086 -0.00015

Ti17 moved by 0.01493 0.00002 0.00140
Si1 0.00134 0.00144 -0.00072
Si2 -0.00008 0.00137 0.00042
Si3 0.00042 0.00085 -0.00163
Si4 0.00014 -0.00246 0.00190
Si5 0.00456 0.01555 0.00342
Si6 0.00266 -0.00049 0.00125
Si7 -0.00020 0.00049 0.00015
Si8 0.03371 0.00167 0.01530
Si9 -0.00005 -0.00076 0.00022
Si10 0.00150 -0.00150 -0.00193
Si11 0.00539 -0.01333 -0.00061
Si12 0.00014 -0.00009 -0.00009
Si13 -0.00056 0.00073 0.00054
Si14 0.00003 -0.00153 0.00047
Si15 -0.00078 0.00004 -0.00037
Si16 0.00097 -0.00036 0.00124
Si17 0.00059 -0.00019 -0.00042
Si18 0.00025 0.00050 -0.01368
Ti1 0.00035 0.00287 -0.00003
Ti2 0.00019 -0.00164 0.00058
Ti3 -0.00154 0.00072 0.00145
Ti4 -0.00029 -0.00110 -0.00396
Ti5 0.00831 -0.01587 -0.00956
Ti6 -0.00137 0.00007 -0.00017
Ti7 0.00556 0.00220 -0.00243
Ti8 0.00110 0.00097 -0.00022
Ti9 -0.00320 -0.00240 0.00641
Ti10 0.00752 0.01308 -0.00509
Ti11 0.00434 -0.00427 -0.00220
Ti12 0.00402 -0.00810 0.00712
Ti13 0.00231 0.00072 0.00033
Ti14 -0.00159 -0.00326 0.00008
Ti15 0.00301 0.00215 0.00869
Ti16 0.00132 0.00288 0.00043
Ti17 -0.07855 0.01018 -0.00706
Ti18 -0.00059 -0.00132 0.00194
Ba1 -0.00236 -0.00038 0.00061
Ba2 0.00004 0.00040 0.00099
Ba3 0.00061 0.00097 0.00009
Ba4 -0.00067 0.00092 -0.00170
Ba5 0.00094 0.00343 -0.00041
Ba6 0.00045 -0.00080 -0.00015
Ba7 -0.00258 0.00046 0.00094
Ba8 0.00097 -0.00154 0.00109
Ba9 0.00017 -0.00002 0.00161
Ba10 -0.00024 -0.00326 -0.00103
Ba11 0.00012 -0.00078 0.00004
Ba12 0.00009 -0.00058 -0.00051
Ba13 -0.00202 0.00017 0.00057
Ba14 -0.00016 0.00001 0.00043
Ba15 0.00027 0.00039 -0.00041
Ba16 0.00156 0.00118 -0.00082
Ba17 0.00027 -0.00103 -0.00094
Ba18 0.00027 -0.00037 0.00204
Ba19 -0.00037 0.00036 0.00181
Ba20 -0.00068 -0.00164 -0.00077
Ba21 -0.00045 0.00165 0.00012
Ba22 0.00142 0.00178 -0.00186
Ba23 0.00053 -0.00048 0.00088
Ba24 0.00092 -0.00065 -0.00441

Ti17 moved by -0.01493 -0.00002 -0.00140
Si1 0.00114 0.00167 -0.00070
Si2 -0.00011 -0.00119 -0.00076
Si3 0.00073 -0.00099 -0.00013
Si4 -0.00045 -0.00304 0.00081
Si5 -0.00438 -0.01503 -0.00371
Si6 -0.00237 0.00009 -0.00117
Si7 0.00004 0.00124 0.00021
Si8 -0.03134 -0.00148 -0.01496
Si9 -0.00053 -0.00081 -0.00063
Si10 0.00111 -0.00132 -0.00169
Si11 -0.00425 0.01438 0.00213
Si12 -0.00039 0.00157 -0.00093
Si13 -0.00097 -0.00007 0.00189
Si14 -0.00021 0.00137 -0.00002
Si15 0.00080 -0.00014 0.00167
Si16 -0.00144 -0.00036 -0.00174
Si17 -0.00067 -0.00020 -0.00083
Si18 0.00109 -0.00065 0.01449
Ti1 0.00050 -0.00348 0.00063
Ti2 -0.00039 0.00201 0.00016
Ti3 0.00103 -0.00015 0.00093
Ti4 -0.00117 0.00200 0.00136
Ti5 -0.00936 0.01559 0.01093
Ti6 0.00204 -0.00014 -0.00010
Ti7 -0.00523 -0.00395 0.00406
Ti8 0.00149 -0.00012 -0.00063
Ti9 0.00499 0.00052 -0.00824
Ti10 -0.00756 -0.01293 0.00461
Ti11 -0.00479 0.00324 0.00146
Ti12 -0.00394 0.00848 -0.00881
Ti13 0.00130 0.00134 0.00006
Ti14 0.00051 0.00433 -0.00092
Ti15 -0.00314 -0.00201 -0.00794
Ti16 -0.00306 -0.00161 -0.00057
Ti17 0.07381 -0.01061 0.00818
Ti18 -0.00091 0.00136 0.00322
Ba1 -0.00225 -0.00021 0.00077
Ba2 0.00001 0.00022 0.00035
Ba3 -0.00005 -0.00047 -0.00061
Ba4 0.00058 0.00101 -0.00250
Ba5 0.00121 0.00340 -0.00069
Ba6 0.00077 -0.00110 -0.00005
Ba7 -0.00206 0.00055 0.00195
Ba8 -0.00078 0.00207 -0.00239
Ba9 0.00006 -0.00001 0.00157
Ba10 -0.00032 -0.00350 -0.00093
Ba11 0.00038 -0.00058 0.00052
Ba12 -0.00046 -0.00039 -0.00104
Ba13 -0.00184 0.00029 0.00037
Ba14 -0.00032 0.00037 0.00073
Ba15 0.00036 -0.00078 -0.00047
Ba16 -0.00122 -0.00041 -0.00136
Ba17 0.00032 -0.00099 -0.00146
Ba18 0.00040 -0.00043 0.00213
Ba19 0.00034 -0.00102 -0.00036
Ba20 0.00082 0.00092 -0.00078
Ba21 -0.00090 0.00175 0.00020
Ba22 0.00084 0.00142 -0.00196
Ba23 0.00064 -0.00022 0.00112
Ba24 -0.00047 -0.00081 0.00254

Ti17 moved by 0.00016 0.01495 0.00126
Si1 0.00126 0.00154 -0.00055
Si2 -0.00078 0.00146 -0.00101
Si3 0.00018 0.00345 0.00077
Si4 -0.00005 -0.00303 0.00106
Si5 0.00871 0.05595 0.00549
Si6 0.00147 -0.00017 0.00031
Si7 0.00056 0.00104 -0.00054
Si8 0.00042 0.00362 0.00094
Si9 -0.00001 -0.00095 0.00015
Si10 0.00127 -0.00140 -0.00189
Si11 -0.01020 0.06097 0.01090
Si12 0.00113 0.00043 -0.00114
Si13 -0.00046 0.00005 0.00181
Si14 -0.00109 0.00135 0.00135
Si15 -0.00038 0.00192 0.00141
Si16 -0.00187 -0.00028 -0.00151
Si17 -0.00003 0.00239 0.00003
Si18 -0.00022 0.00253 -0.00116
Ti1 -0.00265 0.00211 -0.00138
Ti2 -0.00024 0.00617 0.00237
Ti3 -0.00221 0.00010 0.00106
Ti4 -0.00379 0.00143 0.00136
Ti5 -0.00625 0.00905 0.00595
Ti6 0.00131 0.00051 -0.00074
Ti7 -0.00180 -0.00021 0.00434
Ti8 0.00185 -0.00065 -0.00027
Ti9 0.00269 0.00124 -0.00162
Ti10 0.00216 0.00856 -0.00361
Ti11 -0.00126 0.00173 -0.00335
Ti12 0.00249 0.00788 -0.00510
Ti13 -0.00003 0.00206 -0.00151
Ti14 -0.00023 0.00241 0.00137
Ti15 -0.00161 0.00607 0.00248
Ti16 0.00019 0.00701 0.00048
Ti17 0.01112 -0.18679 -0.01770
Ti18 -0.00063 0.00035 0.00205
Ba1 -0.00236 -0.00043 0.00072
Ba2 0.00000 0.00044 0.00095
Ba3 0.00050 0.00103 0.00035
Ba4 -0.00027 0.00078 -0.00194
Ba5 0.00116 0.00342 -0.00053
Ba6 0.00063 -0.00102 -0.00032
Ba7 -0.00177 0.00033 0.00109
Ba8 0.00024 0.00119 -0.00089
Ba9 0.00012 -0.00004 0.00179
Ba10 -0.00018 -0.00333 -0.00103
Ba11 0.00039 -0.00104 -0.00023
Ba12 -0.00018 -0.00150 -0.00117
Ba13 -0.00177 0.00030 0.00066
Ba14 -0.00024 0.00005 0.00023
Ba15 0.00091 -0.00024 -0.00094
Ba16 0.00103 0.00029 0.00035
Ba17 0.00018 -0.00112 -0.00120
Ba18 0.00027 -0.00034 0.00198
Ba19 -0.00053 -0.00030 0.00084
Ba20 -0.00090 0.00087 0.00027
Ba21 -0.00062 0.00171 -0.00023
Ba22 0.00127 0.00168 -0.00183
Ba23 0.00019 -0.00025 0.00045
Ba24 0.00090 -0.00240 -0.00195

Ti17 moved by -0.00016 -0.01495 -0.00126
Si1 0.00120 0.00157 -0.00087
Si2 0.00063 -0.00135 0.00071
Si3 0.00100 -0.00363 -0.00259
Si4 -0.00025 -0.00246 0.00164
Si5 -0.00969 -0.05933 -0.00609
Si6 -0.00122 -0.00022 -0.00024
Si7 -0.00075 0.00066 0.00094
Si8 -0.00077 -0.00354 -0.00123
Si9 -0.00058 -0.00064 -0.00057
Si10 0.00134 -0.00142 -0.00174
Si11 0.01022 -0.05601 -0.00854
Si12 -0.00147 0.00105 0.00008
Si13 -0.00108 0.00064 0.00059
Si14 0.00098 -0.00147 -0.00096
Si15 0.00044 -0.00200 -0.00006
Si16 0.00139 -0.00042 0.00105
Si17 -0.00003 -0.00276 -0.00127
Si18 0.00135 -0.00275 0.00197
Ti1 0.00344 -0.00284 0.00192
Ti2 -0.00003 -0.00594 -0.00165
Ti3 0.00173 0.00050 0.00129
Ti4 0.00229 -0.00053 -0.00391
Ti5 0.00511 -0.00950 -0.00465
Ti6 -0.00068 -0.00055 0.00045
Ti7 0.00214 -0.00115 -0.00267
Ti8 0.00082 0.00148 -0.00061
Ti9 -0.00069 -0.00305 -0.00038
Ti10 -0.00220 -0.00814 0.00312
Ti11 0.00078 -0.00329 0.00279
Ti12 -0.00247 -0.00748 0.00314
Ti13 0.00362 -0.00010 0.00197
Ti14 -0.00093 -0.00108 -0.00225
Ti15 0.00156 -0.00605 -0.00169
Ti16 -0.00192 -0.00547 -0.00064
Ti17 -0.01071 0.18654 0.01930
Ti18 -0.00082 -0.00037 0.00310
Ba1 -0.00226 -0.00016 0.00065
Ba2 0.00006 0.00019 0.00040
Ba3 0.00005 -0.00051 -0.00087
Ba4 0.00017 0.00111 -0.00222
Ba5 0.00099 0.00341 -0.00058
Ba6 0.00060 -0.00087 0.00011
Ba7 -0.00288 0.00067 0.00180
Ba8 -0.00002 -0.00071 -0.00038
Ba9 0.00012 0.00001 0.00140
Ba10 -0.00039 -0.00342 -0.00093
Ba11 0.00014 -0.00033 0.00079
Ba12 -0.00018 0.00053 -0.00039
Ba13 -0.00208 0.00015 0.00029
Ba14 -0.00024 0.00032 0.00093
Ba15 -0.00025 -0.00016 0.00005
Ba16 -0.00072 0.00041 -0.00247
Ba17 0.00041 -0.00091 -0.00117
Ba18 0.00039 -0.00046 0.00218
Ba19 0.00048 -0.00036 0.00058
Ba20 0.00102 -0.00153 -0.00180
Ba21 -0.00072 0.00169 0.00052
Ba22 0.00100 0.00151 -0.00198
Ba23 0.00097 -0.00045 0.00155
Ba24 -0.00045 0.00092 0.00004

Ti17 moved by 0.00261 0.00430 0.01413
Si1 0.00126 0.00126 -0.00071
Si2 0.00041 0.00134 -0.00017
Si3 0.00052 0.00406 0.00090
Si4 -0.00010 -0.00290 0.00115
Si5 0.00429 0.01962 0.00231
Si6 0.00177 0.00116 0.00017
Si7 0.00009 0.00059 -0.00001
Si8 0.00655 0.00152 0.00567
Si9 -0.00108 -0.00037 0.00038
Si10 0.00145 -0.00118 -0.00217
Si11 -0.00308 0.02894 0.00476
Si12 0.00198 -0.00016 -0.00047
Si13 -0.00091 0.00062 0.00105
Si14 -0.00092 -0.00015 0.00028
Si15 -0.00148 -0.00097 0.00096
Si16 0.00030 -0.00017 0.00066
Si17 -0.00025 0.00087 0.00012
Si18 -0.01038 0.00284 0.02887
Ti1 0.00055 0.00489 -0.00095
Ti2 -0.00033 0.00098 -0.00070
Ti3 -0.00161 -0.00203 -0.00010
Ti4 -0.00337 -0.00053 0.00095
Ti5 -0.00191 0.00545 0.00655
Ti6 0.00050 0.00058 -0.00030
Ti7 0.00091 0.00374 0.00235
Ti8 0.00173 0.00085 0.00004
Ti9 0.00532 -0.00130 -0.00287
Ti10 -0.00014 -0.00176 0.00296
Ti11 -0.00061 -0.00293 -0.00394
Ti12 0.00298 -0.00858 0.00717
Ti13 0.00316 0.00154 -0.00124
Ti14 0.00138 -0.00592 -0.00068
Ti15 0.00248 0.00680 0.01395
Ti16 0.00039 0.00531 -0.00140
Ti17 -0.01041 -0.06226 -0.08212
Ti18 -0.00098 -0.00028 0.00391
Ba1 -0.00234 -0.00049 0.00048
Ba2 -0.00021 0.00041 0.00063
Ba3 0.00081 0.00113 0.00049
Ba4 -0.00098 0.00051 -0.00302
Ba5 0.00101 0.00337 -0.00052
Ba6 0.00080 -0.00093 -0.00184
Ba7 -0.00202 0.00031 0.00152
Ba8 0.00242 0.00005 0.00439
Ba9 -0.00022 -0.00054 0.00180
Ba10 -0.00025 -0.00330 -0.00084
Ba11 0.00057 -0.00074 -0.00018
Ba12 0.00019 -0.00004 -0.00130
Ba13 -0.00197 0.00037 0.00039
Ba14 -0.00025 0.00053 0.00085
Ba15 -0.00003 -0.00068 0.00043
Ba16 0.00155 -0.00231 0.00248
Ba17 0.00036 -0.00096 -0.00132
Ba18 0.00038 -0.00034 0.00212
Ba19 -0.00020 -0.00058 0.00227
Ba20 -0.00096 0.00092 -0.00053
Ba21 -0.00043 0.00188 0.00039
Ba22 0.00136 0.00167 -0.00176
Ba23 -0.00015 -0.00027 0.00129
Ba24 0.00009 -0.00144 0.00447

Ti17 moved by -0.00261 -0.00430 -0.01413
Si1 0.00121 0.00184 -0.00072
Si2 -0.00060 -0.00122 -0.00016
Si3 0.00068 -0.00422 -0.00263
Si4 -0.00020 -0.00261 0.00157
Si5 -0.00436 -0.01931 -0.00258
Si6 -0.00151 -0.00155 -0.00013
Si7 -0.00026 0.00111 0.00039
Si8 -0.00635 -0.00147 -0.00600
Si9 0.00051 -0.00120 -0.00082
Si10 0.00117 -0.00164 -0.00147
Si11 0.00373 -0.02705 -0.00338
Si12 -0.00228 0.00165 -0.00060
Si13 -0.00065 0.00010 0.00135
Si14 0.00078 0.00002 0.00015
Si15 0.00155 0.00085 0.00037
Si16 -0.00077 -0.00050 -0.00115
Si17 0.00016 -0.00125 -0.00135
Si18 0.01244 -0.00289 -0.02953
Ti1 0.00020 -0.00551 0.00152
Ti2 0.00009 -0.00058 0.00146
Ti3 0.00118 0.00257 0.00246
Ti4 0.00195 0.00144 -0.00358
Ti5 0.00046 -0.00542 -0.00465
Ti6 0.00013 -0.00061 0.00006
Ti7 -0.00040 -0.00529 -0.00082
Ti8 0.00087 -0.00003 -0.00098
Ti9 -0.00325 -0.00050 0.00080
Ti10 -0.00029 0.00151 -0.00322
Ti11 0.00028 0.00165 0.00339
Ti12 -0.00312 0.00903 -0.00881
Ti13 0.00044 0.00049 0.00164
Ti14 -0.00246 0.00698 -0.00015
Ti15 -0.00301 -0.00737 -0.01422
Ti16 -0.00209 -0.00405 0.00109
Ti17 0.00866 0.06193 0.08626
Ti18 -0.00051 0.00032 0.00125
Ba1 -0.00229 -0.00009 0.00089
Ba2 0.00026 0.00022 0.00073
Ba3 -0.00024 -0.00062 -0.00100
Ba4 0.00091 0.00143 -0.00119
Ba5 0.00113 0.00346 -0.00058
Ba6 0.00042 -0.00095 0.00159
Ba7 -0.00263 0.00070 0.00137
Ba8 -0.00225 0.00048 -0.00571
Ba9 0.00045 0.00050 0.00139
Ba10 -0.00032 -0.00346 -0.00112
Ba11 -0.00006 -0.00063 0.00075
Ba12 -0.00055 -0.00090 -0.00025
Ba13 -0.00189 0.00008 0.00056
Ba14 -0.00025 -0.00015 0.00034
Ba15 0.00070 0.00030 -0.00132
Ba16 -0.00123 0.00304 -0.00455
Ba17 0.00023 -0.00107 -0.00105
Ba18 0.00029 -0.00046 0.00206
Ba19 0.00015 -0.00007 -0.00089
Ba20 0.00111 -0.00165 -0.00106
Ba21 -0.00090 0.00152 -0.00008
Ba22 0.00090 0.00152 -0.00205
Ba23 0.00132 -0.00042 0.00071
Ba24 0.00030 -0.00002 -0.00635

Ti18 moved by 0.01493 0.00002 0.00140
Si1 0.00142 0.00155 -0.00092
Si2 0.00127 -0.00041 -0.00027
Si3 0.00286 0.00985 0.00217
Si4 0.00046 -0.00315 0.00248
Si5 0.00049 0.00047 -0.00108
Si6 0.00060 0.00039 -0.00051
Si7 0.00811 0.01545 -0.00882
Si8 -0.00022 0.00062 0.00014
Si9 0.05039 0.00160 0.01164
Si10 0.00107 -0.00146 -0.00202
Si11 -0.00059 -0.00104 0.00022
Si12 0.00071 0.00055 -0.00067
Si13 -0.00084 0.00018 0.00187
Si14 0.00145 -0.00097 0.00034
Si15 0.00163 -0.01572 -0.00101
Si16 -0.00014 -0.00087 -0.00006
Si17 -0.00007 -0.00024 -0.01280
Si18 0.00063 -0.00018 0.00067
Ti1 0.00741 -0.01075 -0.00274
Ti2 0.00203 -0.00010 0.00759
Ti3 0.00870 0.00278 -0.00127
Ti4 0.00210 0.00103 -0.00098
Ti5 -0.00003 0.00226 -0.00012
Ti6 0.00563 -0.00793 0.00097
Ti7 0.00096 0.00066 0.00216
Ti8 -0.00178 0.00151 0.00496
Ti9 0.00144 -0.00141 -0.00117
Ti10 -0.00127 -0.00321 0.00010
Ti11 -0.00082 -0.00277 0.00066
Ti12 -0.00010 0.00317 -0.00074
Ti13 0.00332 0.00037 -0.00204
Ti14 0.00666 0.01096 -0.00220
Ti15 -0.00050 -0.00169 0.00032
Ti16 0.00127 0.00049 0.00554
Ti17 -0.00038 -0.00022 0.00050
Ti18 -0.10203 0.00177 -0.00677
Ba1 -0.00234 -0.00025 0.00052
Ba2 0.00002 0.00032 0.00070
Ba3 0.00152 -0.00465 0.00363
Ba4 -0.00037 0.00077 -0.00210
Ba5 0.00132 0.00330 -0.00056
Ba6 0.00059 -0.00085 -0.00006
Ba7 -0.00258 0.00053 0.00176
Ba8 0.00005 0.00105 0.00004
Ba9 0.00017 -0.00008 0.00150
Ba10 -0.00040 -0.00316 -0.00111
Ba11 0.00064 -0.00052 0.00034
Ba12 0.00029 0.00006 -0.00139
Ba13 -0.00201 0.00032 0.00037
Ba14 -0.00021 0.00026 0.00075
Ba15 0.00049 0.00044 0.00122
Ba16 0.00034 -0.00019 -0.00117
Ba17 0.00047 -0.00106 -0.00110
Ba18 0.00032 -0.00034 0.00194
Ba19 0.00014 -0.00085 0.00060
Ba20 0.00029 -0.00035 -0.00037
Ba21 -0.00068 0.00158 0.00012
Ba22 0.00136 0.00164 -0.00213
Ba23 -0.00141 -0.00060 0.00136
Ba24 0.00011 -0.00091 -0.00104

Ti18 moved by -0.01493 -0.00002 -0.00140
Si1 0.00104 0.00155 -0.00050
Si2 -0.00152 0.00054 -0.00008
Si3 -0.00181 -0.01009 -0.00381
Si4 -0.00073 -0.00235 0.00026
Si5 -0.00059 0.00001 0.00066
Si6 -0.00031 -0.00088 0.00052
Si7 -0.00785 -0.01325 0.00866
Si8 0.00003 -0.00051 -0.00044
Si9 -0.05425 -0.00338 -0.01278
Si10 0.00155 -0.00135 -0.00162
Si11 0.00140 0.00235 0.00120
Si12 -0.00102 0.00090 -0.00045
Si13 -0.00070 0.00053 0.00053
Si14 -0.00163 0.00089 0.00008
Si15 -0.00174 0.01587 0.00228
Si16 -0.00032 0.00016 -0.00038
Si17 -0.00013 -0.00005 0.01151
Si18 0.00063 -0.00007 -0.00001
Ti1 -0.00684 0.01045 0.00357
Ti2 -0.00230 0.00095 -0.00644
Ti3 -0.00903 -0.00210 0.00357
Ti4 -0.00356 -0.00019 -0.00156
Ti5 -0.00149 -0.00228 0.00177
Ti6 -0.00456 0.00748 -0.00121
Ti7 -0.00033 -0.00198 -0.00043
Ti8 0.00441 -0.00066 -0.00596
Ti9 0.00050 -0.00041 -0.00082
Ti10 0.00090 0.00305 -0.00030
Ti11 0.00063 0.00126 -0.00109
Ti12 0.00013 -0.00291 -0.00112
Ti13 0.00018 0.00151 0.00235
Ti14 -0.00773 -0.00986 0.00152
Ti15 0.00030 0.00202 0.00054
Ti16 -0.00322 0.00047 -0.00570
Ti17 -0.00061 -0.00033 0.00082
Ti18 0.10374 -0.00215 0.01284
Ba1 -0.00228 -0.00036 0.00085
Ba2 0.00004 0.00030 0.00066
Ba3 -0.00100 0.00523 -0.00419
Ba4 0.00029 0.00116 -0.00207
Ba5 0.00083 0.00355 -0.00053
Ba6 0.00063 -0.00104 -0.00014
Ba7 -0.00209 0.00048 0.00109
Ba8 0.00017 -0.00059 -0.00127
Ba9 0.00007 0.00005 0.00169
Ba10 -0.00016 -0.00361 -0.00085
Ba11 -0.00017 -0.00082 0.00019
Ba12 -0.00066 -0.00103 -0.00020
Ba13 -0.00183 0.00012 0.00058
Ba14 -0.00028 0.00012 0.00041
Ba15 0.00013 -0.00083 -0.00216
Ba16 -0.00005 0.00092 -0.00094
Ba17 0.00012 -0.00097 -0.00129
Ba18 0.00035 -0.00046 0.00223
Ba19 -0.00018 0.00022 0.00083
Ba20 -0.00015 -0.00032 -0.00116
Ba21 -0.00067 0.00181 0.00017
Ba22 0.00089 0.00154 -0.00168
Ba23 0.00262 -0.00014 0.00061
Ba24 0.00022 -0.00054 -0.00083

Ti18 moved by 0.00016 0.01495 0.00126
Si1 0.00118 0.00158 -0.00066
Si2 -0.00112 -0.00061 0.00093
Si3 0.01002 0.05770 0.00945
Si4 -0.00091 -0.00369 0.00393
Si5 0.00196 0.00304 -0.00037
Si6 0.00041 0.00030 -0.00051
Si7 0.00877 0.01575 -0.00912
Si8 0.00010 0.00006 -0.00020
Si9 0.00110 0.00125 0.00107
Si10 0.00137 -0.00156 -0.00195
Si11 -0.00030 0.00234 0.00212
Si12 0.00013 0.00144 -0.00028
Si13 -0.00073 0.00080 0.00146
Si14 0.00016 0.00020 -0.00133
Si15 -0.00813 0.07297 0.00624
Si16 -0.00025 -0.00067 0.00049
Si17 0.00050 0.00045 -0.00343
Si18 0.00042 0.00092 0.00097
Ti1 0.00166 0.00884 0.00374
Ti2 -0.00187 0.00661 0.00108
Ti3 -0.00647 0.00247 0.00038
Ti4 0.00365 0.00858 -0.00287
Ti5 -0.00139 0.00222 -0.00034
Ti6 -0.00154 0.00206 -0.00220
Ti7 -0.00109 -0.00068 0.00012
Ti8 0.00082 0.00213 -0.00139
Ti9 0.00061 -0.00125 -0.00106
Ti10 -0.00155 0.00400 0.00053
Ti11 0.00237 -0.00103 -0.00043
Ti12 -0.00258 0.00367 0.00026
Ti13 0.00177 0.00253 -0.00282
Ti14 -0.00008 0.00647 -0.00028
Ti15 -0.00050 0.00540 0.00315
Ti16 -0.00118 0.00577 -0.00128
Ti17 -0.00188 0.00005 0.00057
Ti18 -0.00091 -0.21498 -0.00403
Ba1 -0.00247 -0.00055 0.00086
Ba2 0.00001 0.00036 0.00075
Ba3 -0.00051 0.00490 -0.00305
Ba4 -0.00083 0.00088 -0.00101
Ba5 0.00091 0.00342 -0.00061
Ba6 0.00059 -0.00094 0.00005
Ba7 -0.00346 0.00022 0.00092
Ba8 0.00040 0.00070 0.00010
Ba9 0.00011 -0.00012 0.00148
Ba10 -0.00040 -0.00335 -0.00080
Ba11 -0.00028 -0.00063 0.00067
Ba12 0.00033 -0.00043 -0.00136
Ba13 -0.00200 0.00040 0.00071
Ba14 -0.00025 0.00031 0.00022
Ba15 -0.00003 -0.00015 -0.00067
Ba16 -0.00001 0.00064 -0.00111
Ba17 0.00037 -0.00090 -0.00109
Ba18 0.00034 -0.00045 0.00211
Ba19 -0.00011 -0.00111 0.00107
Ba20 0.00082 -0.00015 -0.00165
Ba21 -0.00064 0.00170 0.00002
Ba22 0.00113 0.00144 -0.00196
Ba23 0.00126 -0.00055 0.00324
Ba24 0.00016 -0.00079 -0.00085

Ti18 moved by -0.00016 -0.01495 -0.00126
Si1 0.00128 0.00152 -0.00076
Si2 0.00085 0.00069 -0.00131
Si3 -0.00808 -0.05437 -0.01059
Si4 0.00063 -0.00177 -0.00119
Si5 -0.00204 -0.00250 0.00001
Si6 -0.00012 -0.00069 0.00050
Si7 -0.00853 -0.01374 0.00893
Si8 -0.00032 0.00002 -0.00012
Si9 -0.00147 -0.00284 -0.00139
Si10 0.00124 -0.00125 -0.00169
Si11 0.00114 -0.00105 -0.00073
Si12 -0.00045 0.00007 -0.00082
Si13 -0.00081 -0.00010 0.00093
Si14 -0.00036 -0.00031 0.00172
Si15 0.00911 -0.07731 -0.00563
Si16 -0.00021 -0.00004 -0.00096
Si17 -0.00054 -0.00090 0.00201
Si18 0.00087 -0.00114 -0.00026
Ti1 -0.00115 -0.00889 -0.00284
Ti2 0.00168 -0.00581 -0.00011
Ti3 0.00608 -0.00187 0.00196
Ti4 -0.00501 -0.00742 0.00021
Ti5 -0.00017 -0.00218 0.00201
Ti6 0.00227 -0.00221 0.00193
Ti7 0.00172 -0.00067 0.00164
Ti8 0.00174 -0.00129 0.00060
Ti9 0.00130 -0.00057 -0.00090
Ti10 0.00122 -0.00429 -0.00078
Ti11 -0.00255 -0.00050 0.00004
Ti12 0.00253 -0.00354 -0.00199
Ti13 0.00173 -0.00084 0.00323
Ti14 -0.00105 -0.00562 -0.00037
Ti15 0.00031 -0.00496 -0.00225
Ti16 -0.00068 -0.00469 0.00129
Ti17 0.00090 -0.00062 0.00067
Ti18 -0.00273 0.21524 0.00915
Ba1 -0.00217 -0.00005 0.00052
Ba2 0.00004 0.00025 0.00059
Ba3 0.00109 -0.00437 0.00246
Ba4 0.00073 0.00103 -0.00315
Ba5 0.00124 0.00341 -0.00048
Ba6 0.00062 -0.00095 -0.00025
Ba7 -0.00117 0.00081 0.00193
Ba8 -0.00016 -0.00024 -0.00132
Ba9 0.00013 0.00009 0.00171
Ba10 -0.00016 -0.00341 -0.00117
Ba11 0.00080 -0.00074 -0.00012
Ba12 -0.00070 -0.00053 -0.00022
Ba13 -0.00184 0.00006 0.00024
Ba14 -0.00024 0.00007 0.00095
Ba15 0.00066 -0.00028 -0.00023
Ba16 0.00033 0.00012 -0.00104
Ba17 0.00022 -0.00113 -0.00129
Ba18 0.00033 -0.00035 0.00206
Ba19 0.00008 0.00044 0.00036
Ba20 -0.00069 -0.00053 0.00014
Ba21 -0.00071 0.00169 0.00028
Ba22 0.00114 0.00174 -0.00185
Ba23 -0.00010 -0.00006 -0.00124
Ba24 0.00016 -0.00067 -0.00103

Ti18 moved by 0.00261 0.00430 0.01413
Si1 0.00122 0.00172 -0.00092
Si2 0.00058 -0.00058 -0.00033
Si3 0.00569 0.02351 0.00035
Si4 -0.00069 -0.00184 0.00176
Si5 0.00088 0.00445 0.00070
Si6 0.00040 0.00087 -0.00062
Si7 -0.00405 -0.00480 0.00950
Si8 -0.00042 0.00034 -0.00023
Si9 0.01768 0.00104 -0.00132
Si10 0.00126 -0.00174 -0.00206
Si11 -0.00102 -0.00104 0.00114
Si12 0.00009 0.00078 -0.00082
Si13 -0.00037 0.00093 0.00235
Si14 0.00149 -0.00022 0.00019
Si15 -0.00234 0.02691 0.00255
Si16 -0.00061 -0.00115 -0.00018
Si17 -0.00981 -0.00219 0.03004
Si18 0.00037 0.00114 0.00055
Ti1 -0.00064 0.00727 0.01001
Ti2 0.00120 0.00244 0.00986
Ti3 0.00236 0.00382 0.00311
Ti4 -0.00050 0.00170 -0.00052
Ti5 -0.00117 0.00492 0.00047
Ti6 0.00210 -0.00403 0.00058
Ti7 -0.00039 -0.00216 0.00114
Ti8 0.00771 0.00079 -0.00345
Ti9 0.00119 -0.00105 -0.00176
Ti10 -0.00078 -0.00177 0.00036
Ti11 0.00018 -0.00087 0.00021
Ti12 -0.00159 0.00185 -0.00068
Ti13 0.00338 0.00017 -0.00086
Ti14 0.00130 0.00117 0.00227
Ti15 -0.00019 0.00152 0.00024
Ti16 0.00111 -0.00175 0.00710
Ti17 -0.00158 -0.00080 0.00219
Ti18 -0.01900 -0.06057 -0.08738
Ba1 -0.00208 -0.00017 0.00082
Ba2 -0.00002 0.00023 0.00067
Ba3 0.00243 -0.00441 0.00460
Ba4 -0.00078 -0.00015 -0.00143
Ba5 0.00034 0.00331 0.00012
Ba6 0.00067 -0.00082 0.00000
Ba7 -0.00499 0.00116 -0.00034
Ba8 0.00058 0.00140 0.00041
Ba9 0.00021 0.00004 0.00129
Ba10 -0.00048 -0.00314 -0.00067
Ba11 0.00042 -0.00100 0.00038
Ba12 0.00000 0.00027 0.00002
Ba13 -0.00208 0.00019 0.00105
Ba14 -0.00024 0.00042 0.00096
Ba15 -0.00037 -0.00032 -0.00063
Ba16 0.00042 0.00005 -0.00111
Ba17 0.00049 -0.00069 -0.00116
Ba18 0.00041 -0.00034 0.00211
Ba19 0.00018 -0.00067 0.00039
Ba20 0.00010 0.00084 -0.00136
Ba21 -0.00074 0.00159 0.00008
Ba22 0.00132 0.00114 -0.00184
Ba23 -0.00106 0.00090 0.01166
Ba24 0.00019 -0.00064 -0.00157

Ti18 moved by -0.00261 -0.00430 -0.01413
Si1 0.00124 0.00138 -0.00050
Si2 -0.00079 0.00070 -0.00002
Si3 -0.00450 -0.02321 -0.00213
Si4 0.00044 -0.00363 0.00092
Si5 -0.00103 -0.00388 -0.00107
Si6 -0.00011 -0.00131 0.00057
Si7 0.00420 0.00665 -0.00936
Si8 0.00020 -0.00025 -0.00008
Si9 -0.01874 -0.00260 0.00109
Si10 0.00135 -0.00107 -0.00156
Si11 0.00180 0.00237 0.00027
Si12 -0.00037 0.00074 -0.00027
Si13 -0.00120 -0.00027 -0.00001
Si14 -0.00167 0.00015 0.00020
Si15 0.00262 -0.02752 -0.00117
Si16 0.00013 0.00042 -0.00026
Si17 0.00894 0.00165 -0.03002
Si18 0.00092 -0.00139 0.00013
Ti1 0.00150 -0.00779 -0.00932
Ti2 -0.00117 -0.00134 -0.00825
Ti3 -0.00265 -0.00313 -0.00064
Ti4 -0.00106 -0.00089 -0.00199
Ti5 -0.00036 -0.00488 0.00129
Ti6 -0.00143 0.00377 -0.00089
Ti7 0.00102 0.00084 0.00061
Ti8 -0.00529 -0.00009 0.00258
Ti9 0.00073 -0.00074 -0.00019
Ti10 0.00036 0.00166 -0.00067
Ti11 -0.00033 -0.00074 -0.00062
Ti12 0.00154 -0.00153 -0.00097
Ti13 0.00032 0.00182 0.00129
Ti14 -0.00229 0.00012 -0.00301
Ti15 0.00000 -0.00111 0.00059
Ti16 -0.00276 0.00271 -0.00718
Ti17 0.00063 0.00019 -0.00091
Ti18 0.01757 0.06000 0.09025
Ba1 -0.00255 -0.00043 0.00054
Ba2 0.00008 0.00038 0.00068
Ba3 -0.00184 0.00500 -0.00509
Ba4 0.00067 0.00206 -0.00272
Ba5 0.00181 0.00353 -0.00123
Ba6 0.00055 -0.00107 -0.00021
Ba7 0.00039 -0.00017 0.00329
Ba8 -0.00035 -0.00091 -0.00162
Ba9 0.00003 -0.00007 0.00190
Ba10 -0.00008 -0.00362 -0.00130
Ba11 0.00006 -0.00035 0.00013
Ba12 -0.00038 -0.00119 -0.00153
Ba13 -0.00176 0.00026 -0.00011
Ba14 -0.00025 -0.00004 0.00021
Ba15 0.00099 -0.00005 -0.00025
Ba16 -0.00010 0.00071 -0.00103
Ba17 0.00009 -0.00134 -0.00122
Ba18 0.00026 -0.00046 0.00206
Ba19 -0.00022 0.00001 0.00104
Ba20 0.00004 -0.00149 -0.00018
Ba21 -0.00060 0.00180 0.00021
Ba22 0.00094 0.00204 -0.00196
Ba23 0.00233 -0.00158 -0.01002
Ba24 0.00012 -0.00082 -0.00030

Ba1 moved by 0.01493 0.00002 0.00140
Si1 0.01105 -0.00229 -0.00961
Si2 0.00000 0.00004 -0.00033
Si3 0.00068 -0.00004 -0.00106
Si4 0.00454 -0.00148 0.00483
Si5 -0.00020 0.00032 -0.00015
Si6 0.00003 -0.00001 0.00016
Si7 -0.00050 -0.00027 0.00164
Si8 -0.00017 0.00007 -0.00007
Si9 -0.00031 -0.00072 -0.00040
Si10 0.00125 -0.00128 -0.00162
Si11 0.00034 0.00063 0.00074
Si12 -0.00014 0.00066 -0.00045
Si13 -0.00050 0.00066 0.00075
Si14 -0.00008 -0.00013 0.00017
Si15 0.00006 -0.00003 0.00078
Si16 -0.00027 -0.00057 0.00006
Si17 -0.00008 -0.00025 -0.00060
Si18 0.00065 -0.00006 -0.00006
Ti1 0.00021 -0.00019 0.00032
Ti2 -0.00015 -0.00005 0.00047
Ti3 0.00009 0.00020 0.00129
Ti4 -0.00077 -0.00054 -0.00169
Ti5 -0.00084 0.00015 0.00076
Ti6 0.00012 -0.00005 -0.00029
Ti7 0.00030 -0.00076 0.00066
Ti8 0.00133 0.00059 -0.00045
Ti9 0.00105 -0.00104 -0.00117
Ti10 -0.00032 0.00007 -0.00025
Ti11 -0.00014 -0.00057 -0.00004
Ti12 0.00013 0.00011 -0.00104
Ti13 0.00202 0.00110 -0.00009
Ti14 -0.00041 0.00053 -0.00035
Ti15 -0.00011 0.00023 0.00066
Ti16 -0.00080 0.00059 0.00004
Ti17 -0.00053 -0.00034 0.00062
Ti18 -0.00081 -0.00015 0.00289
Ba1 -0.04003 0.00003 0.00850
Ba2 0.00024 0.00030 0.00097
Ba3 -0.00024 0.00015 -0.00270
Ba4 -0.00005 0.00087 -0.00211
Ba5 0.00798 0.00542 0.00049
Ba6 0.00086 -0.00130 -0.00086
Ba7 -0.00211 0.00162 0.00122
Ba8 0.00019 0.00026 -0.00055
Ba9 -0.00037 -0.00003 0.00163
Ba10 -0.00140 -0.00449 -0.00135
Ba11 0.00195 -0.00161 -0.00177
Ba12 -0.00027 -0.00051 -0.00076
Ba13 -0.00219 0.00019 0.00041
Ba14 -0.00061 0.00062 -0.00057
Ba15 0.00026 0.00007 -0.00049
Ba16 0.00023 0.00049 -0.00100
Ba17 0.00018 -0.00048 -0.00140
Ba18 -0.00103 -0.00056 0.00248
Ba19 -0.00036 0.00065 0.00191
Ba20 0.00000 -0.00036 -0.00076
Ba21 -0.00012 0.00151 0.00022
Ba22 0.01950 0.00467 -0.00178
Ba23 0.00044 -0.00188 0.00188
Ba24 0.00018 -0.00075 -0.00077

Ba1 moved by -0.01493 -0.00002 -0.00140
Si1 -0.00844 0.00531 0.00788
Si2 -0.00024 0.00009 -0.00001
Si3 0.00055 -0.00013 -0.00069
Si4 -0.00461 -0.00402 -0.00188
Si5 0.00007 0.00017 -0.00027
Si6 0.00028 -0.00043 -0.00015
Si7 0.00031 0.00198 -0.00124
Si8 -0.00005 0.00002 -0.00025
Si9 -0.00028 -0.00085 -0.00002
Si10 0.00137 -0.00153 -0.00201
Si11 0.00046 0.00069 0.00067
Si12 -0.00018 0.00084 -0.00065
Si13 -0.00105 0.00003 0.00164
Si14 -0.00011 0.00000 0.00023
Si15 -0.00003 -0.00007 0.00055
Si16 -0.00019 -0.00011 -0.00053
Si17 0.00000 -0.00014 -0.00067
Si18 0.00063 -0.00016 0.00075
Ti1 0.00059 -0.00032 0.00032
Ti2 -0.00004 0.00053 0.00026
Ti3 -0.00057 0.00042 0.00106
Ti4 -0.00067 0.00147 -0.00092
Ti5 -0.00071 -0.00019 0.00092
Ti6 0.00052 -0.00004 0.00002
Ti7 0.00029 -0.00056 0.00111
Ti8 0.00127 0.00025 -0.00039
Ti9 0.00087 -0.00076 -0.00080
Ti10 -0.00005 -0.00019 -0.00004
Ti11 -0.00004 -0.00095 -0.00035
Ti12 -0.00019 0.00020 -0.00075
Ti13 0.00162 0.00077 0.00051
Ti14 -0.00064 0.00055 -0.00040
Ti15 -0.00011 0.00008 0.00019
Ti16 -0.00101 0.00070 -0.00021
Ti17 -0.00041 -0.00025 0.00067
Ti18 -0.00066 0.00017 0.00224
Ba1 0.03490 -0.00058 -0.00703
Ba2 -0.00019 0.00032 0.00039
Ba3 0.00086 0.00038 0.00211
Ba4 -0.00005 0.00104 -0.00206
Ba5 -0.00583 0.00137 -0.00165
Ba6 0.00036 -0.00060 0.00066
Ba7 -0.00257 -0.00063 0.00168
Ba8 0.00006 0.00022 -0.00067
Ba9 0.00060 -0.00001 0.00157
Ba10 0.00081 -0.00225 -0.00061
Ba11 -0.00145 0.00026 0.00234
Ba12 -0.00011 -0.00046 -0.00079
Ba13 -0.00166 0.00025 0.00054
Ba14 0.00011 -0.00024 0.00177
Ba15 0.00038 -0.00049 -0.00040
Ba16 0.00010 0.00026 -0.00114
Ba17 0.00039 -0.00156 -0.00098
Ba18 0.00170 -0.00027 0.00176
Ba19 0.00031 -0.00133 -0.00050
Ba20 0.00012 -0.00031 -0.00077
Ba21 -0.00122 0.00189 0.00010
Ba22 -0.01707 -0.00134 -0.00213
Ba23 0.00071 0.00121 0.00011
Ba24 0.00014 -0.00071 -0.00111

Ba1 moved by 0.00016 0.01495 0.00126
Si1 -0.00481 0.00731 0.00599
Si2 -0.00010 -0.00002 -0.00013
Si3 0.00063 -0.00010 -0.00071
Si4 -0.00066 -0.00139 0.00186
Si5 -0.00007 0.00026 -0.00015
Si6 0.00023 -0.00021 0.00064
Si7 0.00011 0.00078 -0.00042
Si8 -0.00009 -0.00003 -0.00019
Si9 -0.00040 -0.00073 -0.00024
Si10 0.00111 -0.00120 -0.00178
Si11 0.00042 0.00074 0.00076
Si12 -0.00021 0.00086 -0.00060
Si13 -0.00080 0.00117 0.00125
Si14 -0.00007 -0.00009 0.00024
Si15 0.00003 -0.00005 0.00034
Si16 -0.00010 -0.00021 -0.00005
Si17 -0.00001 -0.00020 -0.00059
Si18 0.00048 -0.00002 0.00098
Ti1 0.00040 -0.00032 0.00018
Ti2 -0.00014 0.00019 0.00032
Ti3 -0.00023 0.00030 0.00119
Ti4 -0.00054 0.00028 -0.00222
Ti5 -0.00068 0.00032 0.00088
Ti6 0.00046 -0.00008 -0.00001
Ti7 0.00038 -0.00056 0.00093
Ti8 0.00128 0.00032 -0.00055
Ti9 0.00110 -0.00084 -0.00088
Ti10 -0.00005 -0.00006 -0.00016
Ti11 -0.00020 -0.00092 -0.00015
Ti12 0.00009 0.00027 -0.00111
Ti13 0.00177 0.00120 0.00034
Ti14 -0.00067 0.00054 -0.00054
Ti15 -0.00044 0.00033 0.00090
Ti16 -0.00085 0.00098 -0.00018
Ti17 -0.00055 -0.00041 0.00047
Ti18 -0.00071 -0.00024 0.00280
Ba1 -0.00069 -0.02682 -0.01038
Ba2 -0.00016 -0.00010 0.00089
Ba3 -0.00028 -0.00170 -0.00037
Ba4 -0.00007 0.00098 -0.00214
Ba5 0.00344 0.00687 0.00097
Ba6 -0.00016 -0.00041 0.00029
Ba7 -0.00211 0.00233 0.00185
Ba8 0.00014 0.00025 -0.00067
Ba9 0.00024 -0.00082 0.00200
Ba10 -0.00128 0.00320 0.00180
Ba11 -0.00272 -0.00010 0.00113
Ba12 -0.00012 -0.00050 -0.00073
Ba13 -0.00134 -0.00107 0.00035
Ba14 -0.00025 0.00060 0.00121
Ba15 0.00036 -0.00011 -0.00029
Ba16 0.00022 0.00022 -0.00110
Ba17 0.00066 0.00148 -0.00149
Ba18 0.00045 -0.00028 -0.00182
Ba19 0.00040 0.00239 0.00291
Ba20 0.00002 -0.00023 -0.00074
Ba21 -0.00079 0.00215 0.00047
Ba22 0.00719 0.00163 -0.00287
Ba23 0.00052 0.00255 0.00047
Ba24 0.00019 -0.00073 -0.00116

Ba1 moved by -0.00016 -0.01495 -0.00126
Si1 0.00736 -0.00417 -0.00754
Si2 -0.00015 0.00015 -0.00021
Si3 0.00059 -0.00008 -0.00104
Si4 0.00032 -0.00407 0.00084
Si5 -0.00006 0.00024 -0.00027
Si6 0.00008 -0.00024 -0.00064
Si7 -0.00031 0.00094 0.00079
Si8 -0.00012 0.00012 -0.00013
Si9 -0.00018 -0.00084 -0.00017
Si10 0.00153 -0.00161 -0.00185
Si11 0.00039 0.00058 0.00065
Si12 -0.00010 0.00065 -0.00051
Si13 -0.00075 -0.00048 0.00115
Si14 -0.00012 -0.00004 0.00016
Si15 0.00001 -0.00006 0.00099
Si16 -0.00035 -0.00047 -0.00041
Si17 -0.00007 -0.00019 -0.00068
Si18 0.00080 -0.00020 -0.00029
Ti1 0.00040 -0.00019 0.00047
Ti2 -0.00005 0.00029 0.00041
Ti3 -0.00025 0.00032 0.00115
Ti4 -0.00091 0.00065 -0.00039
Ti5 -0.00086 -0.00035 0.00080
Ti6 0.00017 -0.00001 -0.00025
Ti7 0.00020 -0.00076 0.00083
Ti8 0.00133 0.00051 -0.00028
Ti9 0.00083 -0.00096 -0.00109
Ti10 -0.00032 -0.00005 -0.00013
Ti11 0.00003 -0.00060 -0.00023
Ti12 -0.00014 0.00004 -0.00067
Ti13 0.00187 0.00068 0.00008
Ti14 -0.00039 0.00053 -0.00021
Ti15 0.00022 -0.00004 -0.00006
Ti16 -0.00096 0.00030 0.00000
Ti17 -0.00039 -0.00017 0.00083
Ti18 -0.00075 0.00027 0.00234
Ba1 -0.00397 0.02627 0.01187
Ba2 0.00021 0.00071 0.00048
Ba3 0.00084 0.00223 -0.00019
Ba4 -0.00002 0.00093 -0.00203
Ba5 -0.00132 0.00001 -0.00208
Ba6 0.00138 -0.00148 -0.00049
Ba7 -0.00256 -0.00135 0.00105
Ba8 0.00010 0.00023 -0.00055
Ba9 -0.00001 0.00078 0.00120
Ba10 0.00072 -0.01008 -0.00385
Ba11 0.00320 -0.00128 -0.00058
Ba12 -0.00025 -0.00047 -0.00082
Ba13 -0.00250 0.00151 0.00060
Ba14 -0.00024 -0.00021 -0.00005
Ba15 0.00028 -0.00031 -0.00060
Ba16 0.00011 0.00053 -0.00104
Ba17 -0.00008 -0.00340 -0.00089
Ba18 0.00023 -0.00056 0.00599
Ba19 -0.00044 -0.00302 -0.00142
Ba20 0.00011 -0.00044 -0.00078
Ba21 -0.00055 0.00123 -0.00017
Ba22 -0.00489 0.00150 -0.00095
Ba23 0.00063 -0.00328 0.00156
Ba24 0.00012 -0.00074 -0.00073

Ba1 moved by 0.00261 0.00430 0.01413
Si1 -0.00821 0.00926 0.01372
Si2 0.00005 0.00011 0.00001
Si3 0.00067 0.00014 -0.00086
Si4 0.00322 -0.00131 0.00572
Si5 -0.00008 0.00034 -0.00014
Si6 0.00019 -0.00030 -0.00027
Si7 -0.00041 0.00047 0.00159
Si8 -0.00013 0.00003 -0.00012
Si9 -0.00024 -0.00071 -0.00038
Si10 0.00095 -0.00122 -0.00188
Si11 0.00039 0.00069 0.00074
Si12 -0.00023 0.00073 -0.00064
Si13 -0.00070 0.00047 0.00118
Si14 -0.00009 -0.00010 0.00017
Si15 0.00016 -0.00009 0.00050
Si16 -0.00005 -0.00012 -0.00020
Si17 -0.00009 -0.00022 -0.00066
Si18 0.00062 -0.00012 0.00054
Ti1 0.00041 -0.00031 0.00049
Ti2 -0.00027 0.00006 0.00039
Ti3 -0.00038 0.00019 0.00084
Ti4 -0.00034 -0.00001 -0.00097
Ti5 -0.00074 -0.00023 0.00042
Ti6 0.00022 -0.00004 0.00014
Ti7 0.00049 -0.00082 0.00062
Ti8 0.00148 0.00050 -0.00081
Ti9 0.00100 -0.00078 -0.00074
Ti10 -0.00017 0.00006 -0.00022
Ti11 -0.00027 -0.00069 -0.00012
Ti12 -0.00004 0.00020 -0.00097
Ti13 0.00222 0.00081 0.00007
Ti14 -0.00024 0.00080 -0.00032
Ti15 0.00001 -0.00004 0.00048
Ti16 -0.00087 0.00080 0.00025
Ti17 -0.00056 -0.00029 0.00039
Ti18 -0.00091 0.00006 0.00281
Ba1 0.00178 -0.01493 -0.03694
Ba2 0.00001 0.00045 0.00080
Ba3 -0.00291 -0.00244 0.00709
Ba4 0.00003 0.00101 -0.00215
Ba5 0.00499 0.00590 0.00056
Ba6 -0.00027 -0.00059 0.00065
Ba7 -0.00237 0.00109 0.00153
Ba8 0.00022 0.00026 -0.00061
Ba9 0.00008 0.00011 0.00158
Ba10 -0.00124 0.00006 0.00012
Ba11 -0.00222 0.00029 0.00129
Ba12 -0.00028 -0.00052 -0.00094
Ba13 -0.00175 -0.00034 0.00053
Ba14 -0.00159 0.00030 0.00010
Ba15 0.00007 0.00011 -0.00050
Ba16 0.00022 0.00040 -0.00087
Ba17 0.00043 -0.00043 -0.00099
Ba18 0.00041 -0.00303 0.00720
Ba19 0.00053 0.00306 0.00303
Ba20 0.00012 -0.00046 -0.00099
Ba21 -0.00065 0.00156 0.00071
Ba22 0.00670 0.00225 -0.00391
Ba23 0.00052 -0.00164 0.00203
Ba24 0.00006 -0.00081 -0.00110

Ba1 moved by -0.00261 -0.00430 -0.01413
Si1 0.01115 -0.00636 -0.01560
Si2 -0.00028 0.00002 -0.00036
Si3 0.00055 -0.00030 -0.00089
Si4 -0.00325 -0.00419 -0.00275
Si5 -0.00005 0.00016 -0.00028
Si6 0.00012 -0.00014 0.00026
Si7 0.00022 0.00123 -0.00118
Si8 -0.00008 0.00006 -0.00020
Si9 -0.00034 -0.00085 -0.00005
Si10 0.00167 -0.00158 -0.00174
Si11 0.00041 0.00063 0.00067
Si12 -0.00009 0.00077 -0.00046
Si13 -0.00085 0.00023 0.00121
Si14 -0.00010 -0.00003 0.00023
Si15 -0.00013 -0.00002 0.00083
Si16 -0.00041 -0.00057 -0.00027
Si17 0.00001 -0.00017 -0.00062
Si18 0.00067 -0.00010 0.00015
Ti1 0.00038 -0.00021 0.00017
Ti2 0.00007 0.00041 0.00035
Ti3 -0.00009 0.00043 0.00149
Ti4 -0.00112 0.00094 -0.00165
Ti5 -0.00080 0.00020 0.00126
Ti6 0.00042 -0.00005 -0.00040
Ti7 0.00010 -0.00051 0.00116
Ti8 0.00112 0.00034 -0.00004
Ti9 0.00092 -0.00103 -0.00123
Ti10 -0.00020 -0.00018 -0.00008
Ti11 0.00009 -0.00083 -0.00026
Ti12 -0.00001 0.00011 -0.00082
Ti13 0.00142 0.00107 0.00035
Ti14 -0.00081 0.00028 -0.00043
Ti15 -0.00023 0.00034 0.00037
Ti16 -0.00094 0.00049 -0.00042
Ti17 -0.00039 -0.00030 0.00090
Ti18 -0.00057 -0.00003 0.00232
Ba1 -0.00711 0.01457 0.03850
Ba2 0.00004 0.00017 0.00055
Ba3 0.00341 0.00288 -0.00753
Ba4 -0.00013 0.00090 -0.00201
Ba5 -0.00292 0.00092 -0.00167
Ba6 0.00150 -0.00131 -0.00086
Ba7 -0.00228 -0.00007 0.00137
Ba8 0.00003 0.00022 -0.00061
Ba9 0.00016 -0.00014 0.00161
Ba10 0.00070 -0.00685 -0.00207
Ba11 0.00270 -0.00165 -0.00073
Ba12 -0.00010 -0.00046 -0.00061
Ba13 -0.00210 0.00079 0.00042
Ba14 0.00112 0.00009 0.00108
Ba15 0.00057 -0.00053 -0.00040
Ba16 0.00011 0.00035 -0.00127
Ba17 0.00016 -0.00158 -0.00139
Ba18 0.00028 0.00227 -0.00309
Ba19 -0.00056 -0.00364 -0.00156
Ba20 0.00001 -0.00021 -0.00054
Ba21 -0.00069 0.00181 -0.00046
Ba22 -0.00441 0.00092 0.00006
Ba23 0.00063 0.00096 -0.00005
Ba24 0.00025 -0.00065 -0.00078

Ba2 moved by 0.01493 0.00002 0.00140
Si1 0.00124 0.00267 -0.00061
Si2 -0.00024 0.00036 -0.00054
Si3 0.00062 -0.00009 -0.00084
Si4 -0.00011 -0.00275 0.00133
Si5 -0.00013 0.00028 -0.00042
Si6 0.00019 -0.00018 0.00007
Si7 -0.00006 0.00091 0.00019
Si8 -0.00039 0.00009 -0.00003
Si9 -0.00034 -0.00081 -0.00019
Si10 0.01264 -0.00678 -0.01023
Si11 0.00050 0.00078 0.00063
Si12 -0.00011 0.00074 -0.00052
Si13 -0.00072 0.00017 0.00147
Si14 -0.00022 -0.00002 0.00022
Si15 -0.00006 -0.00001 0.00065
Si16 -0.00013 -0.00021 -0.00036
Si17 -0.00006 -0.00018 -0.00063
Si18 0.00061 0.00002 0.00029
Ti1 0.00038 -0.00024 0.00032
Ti2 -0.00017 0.00015 0.00079
Ti3 -0.00018 0.00027 0.00106
Ti4 -0.00081 0.00036 -0.00118
Ti5 -0.00069 -0.00008 0.00067
Ti6 0.00037 -0.00013 -0.00008
Ti7 0.00029 -0.00079 0.00067
Ti8 0.00134 0.00047 -0.00021
Ti9 0.00095 -0.00094 -0.00100
Ti10 -0.00015 -0.00010 -0.00023
Ti11 -0.00032 -0.00075 -0.00008
Ti12 0.00006 0.00023 -0.00085
Ti13 0.00196 0.00099 0.00031
Ti14 -0.00072 0.00062 -0.00023
Ti15 -0.00017 0.00016 0.00043
Ti16 -0.00095 0.00046 -0.00002
Ti17 -0.00041 -0.00027 0.00038
Ti18 -0.00073 0.00001 0.00252
Ba1 -0.00207 -0.00046 0.00069
Ba2 -0.03133 0.00333 0.00685
Ba3 0.00017 0.00022 -0.00023
Ba4 0.00003 0.00038 -0.00414
Ba5 0.00142 0.00279 -0.00156
Ba6 0.00528 0.00075 0.00036
Ba7 -0.00230 0.00049 0.00157
Ba8 0.00035 -0.00035 0.00387
Ba9 0.01847 0.00113 0.00328
Ba10 -0.00029 -0.00369 -0.00073
Ba11 0.00040 -0.00073 0.00029
Ba12 -0.00022 -0.00013 -0.00072
Ba13 -0.00259 0.00058 -0.00112
Ba14 -0.00052 -0.00019 0.00077
Ba15 0.00035 -0.00021 -0.00026
Ba16 0.00029 0.00071 -0.00144
Ba17 -0.00090 -0.00065 -0.00186
Ba18 0.00000 -0.00034 0.00245
Ba19 -0.00003 -0.00054 0.00087
Ba20 0.00019 -0.00016 -0.00070
Ba21 -0.00182 0.00091 0.00052
Ba22 0.00042 0.00173 -0.00215
Ba23 0.00054 -0.00020 0.00108
Ba24 0.00085 -0.00078 -0.00145

Ba2 moved by -0.01493 -0.00002 -0.00140
Si1 0.00122 0.00043 -0.00081
Si2 0.00001 -0.00024 0.00020
Si3 0.00060 -0.00008 -0.00091
Si4 -0.00018 -0.00274 0.00138
Si5 0.00000 0.00021 0.00001
Si6 0.00012 -0.00026 -0.00008
Si7 -0.00013 0.00081 0.00019
Si8 0.00017 0.00000 -0.00029
Si9 -0.00024 -0.00076 -0.00023
Si10 -0.01019 0.00414 0.00690
Si11 0.00031 0.00054 0.00078
Si12 -0.00020 0.00076 -0.00058
Si13 -0.00083 0.00052 0.00092
Si14 0.00003 -0.00011 0.00017
Si15 0.00010 -0.00010 0.00067
Si16 -0.00033 -0.00048 -0.00010
Si17 -0.00002 -0.00021 -0.00065
Si18 0.00067 -0.00025 0.00041
Ti1 0.00042 -0.00028 0.00034
Ti2 -0.00002 0.00033 -0.00005
Ti3 -0.00030 0.00035 0.00128
Ti4 -0.00065 0.00057 -0.00142
Ti5 -0.00085 0.00005 0.00103
Ti6 0.00028 0.00003 -0.00017
Ti7 0.00030 -0.00053 0.00109
Ti8 0.00125 0.00037 -0.00063
Ti9 0.00098 -0.00087 -0.00097
Ti10 -0.00021 -0.00002 -0.00007
Ti11 0.00014 -0.00077 -0.00031
Ti12 -0.00011 0.00009 -0.00092
Ti13 0.00167 0.00089 0.00011
Ti14 -0.00032 0.00046 -0.00052
Ti15 -0.00005 0.00014 0.00042
Ti16 -0.00086 0.00083 -0.00014
Ti17 -0.00054 -0.00031 0.00092
Ti18 -0.00074 0.00002 0.00262
Ba1 -0.00256 -0.00013 0.00069
Ba2 0.03157 -0.00290 -0.00590
Ba3 0.00039 0.00029 -0.00031
Ba4 -0.00015 0.00155 0.00001
Ba5 0.00072 0.00405 0.00046
Ba6 -0.00406 -0.00259 -0.00055
Ba7 -0.00235 0.00053 0.00132
Ba8 -0.00006 0.00082 -0.00509
Ba9 -0.01829 -0.00124 0.00001
Ba10 -0.00029 -0.00306 -0.00124
Ba11 0.00011 -0.00064 0.00026
Ba12 -0.00017 -0.00086 -0.00084
Ba13 -0.00126 -0.00014 0.00206
Ba14 0.00003 0.00058 0.00039
Ba15 0.00029 -0.00021 -0.00063
Ba16 0.00003 0.00004 -0.00070
Ba17 0.00149 -0.00136 -0.00058
Ba18 0.00068 -0.00042 0.00171
Ba19 0.00000 -0.00011 0.00056
Ba20 -0.00006 -0.00051 -0.00083
Ba21 0.00048 0.00247 -0.00021
Ba22 0.00185 0.00146 -0.00168
Ba23 0.00061 -0.00048 0.00093
Ba24 -0.00052 -0.00070 -0.00043

Ba2 moved by 0.00016 0.01495 0.00126
Si1 0.00173 0.00275 -0.00064
Si2 0.00011 0.00028 -0.00011
Si3 0.00060 -0.00020 -0.00087
Si4 -0.00014 -0.00267 0.00136
Si5 -0.00009 0.00015 -0.00026
Si6 0.00016 -0.00023 -0.00004
Si7 -0.00021 0.00085 0.00031
Si8 -0.00027 -0.00002 -0.00030
Si9 -0.00036 -0.00080 -0.00025
Si10 -0.00589 0.00403 0.00586
Si11 0.00038 0.00091 0.00049
Si12 -0.00009 0.00075 -0.00063
Si13 -0.00065 0.00045 0.00110
Si14 -0.00002 -0.00017 -0.00002
Si15 0.00004 0.00003 0.00069
Si16 -0.00032 -0.00035 -0.00022
Si17 0.00001 -0.00022 -0.00070
Si18 0.00068 -0.00012 0.00027
Ti1 0.00045 -0.00011 0.00036
Ti2 0.00010 0.00013 0.00034
Ti3 -0.00040 0.00007 0.00114
Ti4 -0.00078 0.00043 -0.00119
Ti5 -0.00075 0.00001 0.00077
Ti6 0.00033 -0.00012 -0.00037
Ti7 0.00028 -0.00085 0.00149
Ti8 0.00108 0.00033 0.00019
Ti9 0.00080 -0.00084 -0.00102
Ti10 -0.00019 -0.00009 -0.00001
Ti11 -0.00049 -0.00073 0.00023
Ti12 0.00003 -0.00001 -0.00108
Ti13 0.00191 0.00101 0.00021
Ti14 -0.00063 0.00055 -0.00039
Ti15 -0.00010 0.00012 0.00054
Ti16 -0.00067 0.00073 0.00002
Ti17 -0.00036 -0.00015 0.00068
Ti18 -0.00071 0.00008 0.00246
Ba1 -0.00232 -0.00071 0.00098
Ba2 0.00433 -0.02009 -0.00890
Ba3 0.00033 0.00020 -0.00018
Ba4 -0.00157 0.00073 0.00028
Ba5 0.00011 0.00448 0.00006
Ba6 0.00278 0.00301 0.00027
Ba7 -0.00233 0.00042 0.00149
Ba8 -0.00007 -0.00011 -0.00148
Ba9 0.00157 -0.00050 0.00076
Ba10 -0.00042 -0.00262 0.00021
Ba11 0.00028 -0.00066 -0.00009
Ba12 -0.00001 -0.00079 -0.00143
Ba13 -0.00239 0.00066 0.00071
Ba14 0.00054 -0.00169 0.00086
Ba15 0.00029 -0.00007 -0.00036
Ba16 0.00072 -0.00048 0.00008
Ba17 0.00108 -0.00132 -0.00252
Ba18 0.00019 0.00447 0.00163
Ba19 -0.00001 -0.00039 0.00048
Ba20 0.00011 -0.00077 -0.00117
Ba21 -0.00178 0.00881 0.00085
Ba22 0.00102 0.00058 -0.00142
Ba23 0.00050 -0.00028 0.00091
Ba24 0.00145 0.00111 -0.00247

Ba2 moved by -0.00016 -0.01495 -0.00126
Si1 0.00072 0.00037 -0.00079
Si2 -0.00034 -0.00015 -0.00024
Si3 0.00062 0.00003 -0.00088
Si4 -0.00015 -0.00282 0.00134
Si5 -0.00004 0.00033 -0.00016
Si6 0.00015 -0.00021 0.00003
Si7 0.00002 0.00086 0.00007
Si8 0.00005 0.00011 -0.00002
Si9 -0.00022 -0.00077 -0.00018
Si10 0.00834 -0.00683 -0.00933
Si11 0.00042 0.00041 0.00091
Si12 -0.00023 0.00075 -0.00047
Si13 -0.00090 0.00024 0.00128
Si14 -0.00017 0.00004 0.00041
Si15 -0.00001 -0.00014 0.00064
Si16 -0.00014 -0.00033 -0.00025
Si17 -0.00010 -0.00017 -0.00058
Si18 0.00061 -0.00011 0.00042
Ti1 0.00035 -0.00041 0.00030
Ti2 -0.00029 0.00035 0.00040
Ti3 -0.00007 0.00054 0.00120
Ti4 -0.00069 0.00049 -0.00141
Ti5 -0.00080 -0.00004 0.00091
Ti6 0.00032 0.00002 0.00012
Ti7 0.00032 -0.00046 0.00028
Ti8 0.00153 0.00050 -0.00104
Ti9 0.00112 -0.00097 -0.00095
Ti10 -0.00017 -0.00003 -0.00028
Ti11 0.00031 -0.00079 -0.00063
Ti12 -0.00008 0.00032 -0.00069
Ti13 0.00173 0.00086 0.00022
Ti14 -0.00042 0.00053 -0.00036
Ti15 -0.00012 0.00018 0.00030
Ti16 -0.00114 0.00056 -0.00018
Ti17 -0.00059 -0.00044 0.00063
Ti18 -0.00076 -0.00006 0.00267
Ba1 -0.00230 0.00012 0.00040
Ba2 -0.00412 0.02057 0.01004
Ba3 0.00023 0.00031 -0.00035
Ba4 0.00147 0.00119 -0.00444
Ba5 0.00202 0.00236 -0.00118
Ba6 -0.00154 -0.00487 -0.00047
Ba7 -0.00231 0.00060 0.00140
Ba8 0.00033 0.00058 0.00029
Ba9 -0.00135 0.00049 0.00240
Ba10 -0.00014 -0.00413 -0.00215
Ba11 0.00023 -0.00071 0.00064
Ba12 -0.00037 -0.00019 -0.00013
Ba13 -0.00146 -0.00020 0.00024
Ba14 -0.00103 0.00207 0.00030
Ba15 0.00035 -0.00035 -0.00053
Ba16 -0.00039 0.00123 -0.00221
Ba17 -0.00050 -0.00068 0.00010
Ba18 0.00049 -0.00536 0.00257
Ba19 -0.00001 -0.00026 0.00095
Ba20 0.00001 0.00009 -0.00035
Ba21 0.00042 -0.00526 -0.00052
Ba22 0.00125 0.00260 -0.00241
Ba23 0.00065 -0.00041 0.00109
Ba24 -0.00112 -0.00259 0.00058

Ba2 moved by 0.00261 0.00430 0.01413
Si1 0.00135 0.00201 -0.00091
Si2 0.00034 0.00016 -0.00032
Si3 0.00059 -0.00008 -0.00088
Si4 -0.00024 -0.00264 0.00152
Si5 -0.00009 0.00028 0.00013
Si6 0.00019 -0.00017 -0.00006
Si7 -0.00017 0.00078 0.00020
Si8 -0.00027 -0.00013 0.00022
Si9 -0.00024 -0.00075 -0.00021
Si10 -0.00672 0.00611 0.00862
Si11 0.00024 0.00060 0.00091
Si12 -0.00014 0.00066 -0.00051
Si13 -0.00066 0.00042 0.00145
Si14 -0.00013 -0.00014 0.00008
Si15 0.00003 0.00000 0.00080
Si16 -0.00039 -0.00029 -0.00015
Si17 -0.00009 -0.00037 -0.00086
Si18 0.00067 -0.00009 0.00039
Ti1 0.00052 -0.00025 0.00023
Ti2 -0.00011 0.00006 0.00069
Ti3 -0.00024 0.00031 0.00144
Ti4 -0.00058 0.00018 -0.00127
Ti5 -0.00080 0.00043 0.00071
Ti6 0.00027 -0.00017 -0.00021
Ti7 0.00022 -0.00040 -0.00055
Ti8 0.00111 0.00002 0.00026
Ti9 0.00076 -0.00094 -0.00061
Ti10 -0.00005 0.00003 -0.00032
Ti11 0.00014 -0.00041 -0.00041
Ti12 -0.00016 0.00006 -0.00087
Ti13 0.00185 0.00087 0.00002
Ti14 -0.00067 0.00051 -0.00034
Ti15 -0.00025 0.00001 0.00070
Ti16 -0.00081 0.00055 0.00021
Ti17 -0.00012 0.00001 0.00043
Ti18 -0.00070 0.00011 0.00250
Ba1 -0.00201 -0.00026 0.00079
Ba2 0.00423 -0.01159 -0.02700
Ba3 0.00012 0.00024 -0.00017
Ba4 -0.00385 0.00225 0.00241
Ba5 0.00017 0.00445 0.00009
Ba6 0.00285 0.00121 0.00107
Ba7 -0.00227 0.00051 0.00149
Ba8 0.00379 -0.00055 0.00323
Ba9 0.00504 -0.00080 0.00022
Ba10 -0.00049 -0.00210 0.00193
Ba11 0.00033 -0.00075 0.00016
Ba12 0.00004 -0.00094 -0.00178
Ba13 -0.00320 -0.00015 -0.00036
Ba14 0.00015 -0.00080 0.00084
Ba15 0.00040 -0.00009 -0.00026
Ba16 0.00009 0.00082 -0.00100
Ba17 0.00006 -0.00328 0.00496
Ba18 0.00031 0.00079 0.00198
Ba19 -0.00009 -0.00041 0.00050
Ba20 -0.00010 -0.00064 -0.00102
Ba21 -0.00113 0.00460 -0.00016
Ba22 0.00103 0.00199 -0.00222
Ba23 0.00050 -0.00020 0.00081
Ba24 -0.00066 -0.00167 0.00043

Ba2 moved by -0.00261 -0.00430 -0.01413
Si1 0.00111 0.00110 -0.00053
Si2 -0.00058 -0.00003 0.00000
Si3 0.00062 -0.00009 -0.00087
Si4 -0.00005 -0.00285 0.00119
Si5 -0.00004 0.00021 -0.00055
Si6 0.00012 -0.00027 0.00006
Si7 -0.00002 0.00094 0.00018
Si8 0.00005 0.00022 -0.00054
Si9 -0.00034 -0.00082 -0.00021
Si10 0.00899 -0.00875 -0.01204
Si11 0.00056 0.00072 0.00049
Si12 -0.00017 0.00085 -0.00059
Si13 -0.00089 0.00027 0.00094
Si14 -0.00006 0.00002 0.00031
Si15 0.00000 -0.00011 0.00053
Si16 -0.00007 -0.00039 -0.00031
Si17 0.00001 -0.00002 -0.00041
Si18 0.00061 -0.00014 0.00031
Ti1 0.00028 -0.00027 0.00042
Ti2 -0.00009 0.00042 0.00004
Ti3 -0.00024 0.00030 0.00089
Ti4 -0.00089 0.00075 -0.00133
Ti5 -0.00074 -0.00048 0.00098
Ti6 0.00037 0.00008 -0.00004
Ti7 0.00037 -0.00092 0.00235
Ti8 0.00149 0.00082 -0.00111
Ti9 0.00116 -0.00085 -0.00136
Ti10 -0.00031 -0.00015 0.00002
Ti11 -0.00031 -0.00111 0.00002
Ti12 0.00010 0.00025 -0.00090
Ti13 0.00179 0.00101 0.00040
Ti14 -0.00038 0.00057 -0.00040
Ti15 0.00003 0.00029 0.00014
Ti16 -0.00099 0.00074 -0.00038
Ti17 -0.00083 -0.00060 0.00087
Ti18 -0.00077 -0.00008 0.00264
Ba1 -0.00261 -0.00033 0.00059
Ba2 -0.00382 0.01200 0.02807
Ba3 0.00044 0.00027 -0.00036
Ba4 0.00383 -0.00035 -0.00663
Ba5 0.00196 0.00239 -0.00119
Ba6 -0.00160 -0.00309 -0.00128
Ba7 -0.00237 0.00051 0.00140
Ba8 -0.00358 0.00105 -0.00452
Ba9 -0.00481 0.00076 0.00297
Ba10 -0.00007 -0.00462 -0.00382
Ba11 0.00018 -0.00063 0.00040
Ba12 -0.00043 -0.00004 0.00021
Ba13 -0.00066 0.00060 0.00130
Ba14 -0.00064 0.00118 0.00033
Ba15 0.00024 -0.00032 -0.00063
Ba16 0.00024 -0.00008 -0.00114
Ba17 0.00050 0.00121 -0.00726
Ba18 0.00036 -0.00158 0.00219
Ba19 0.00006 -0.00024 0.00093
Ba20 0.00023 -0.00003 -0.00051
Ba21 -0.00022 -0.00120 0.00044
Ba22 0.00123 0.00118 -0.00160
Ba23 0.00064 -0.00049 0.00120
Ba24 0.00098 0.00021 -0.00230

Ba3 moved by 0.01493 0.00002 0.00140
Si1 0.00140 0.00170 -0.00059
Si2 -0.00042 0.00013 0.00070
Si3 0.00811 0.00093 0.00985
Si4 0.00374 -0.00107 -0.00020
Si5 0.00026 0.00001 -0.00038
Si6 0.00958 -0.00655 -0.00932
Si7 0.02586 -0.00654 0.01362
Si8 -0.00017 -0.00006 -0.00008
Si9 0.00172 0.00133 -0.00127
Si10 0.00108 -0.00124 -0.00197
Si11 0.00035 0.00065 0.00065
Si12 -0.00034 0.00084 -0.00063
Si13 -0.00076 0.00043 0.00116
Si14 -0.00018 -0.00012 0.00022
Si15 0.00038 0.00007 0.00083
Si16 -0.00007 -0.00050 0.00000
Si17 0.00005 -0.00031 -0.00103
Si18 0.00063 -0.00016 -0.00005
Ti1 0.00143 -0.00072 -0.00282
Ti2 0.00042 0.00017 0.00036
Ti3 0.00313 -0.00051 0.00011
Ti4 -0.00031 -0.00015 -0.00088
Ti5 -0.00010 -0.00163 0.00003
Ti6 0.00085 0.00045 -0.00081
Ti7 -0.00033 -0.00067 0.00172
Ti8 0.00139 0.00093 -0.00094
Ti9 0.00129 -0.00114 -0.00184
Ti10 -0.00019 0.00007 -0.00014
Ti11 0.00021 -0.00100 -0.00014
Ti12 0.00015 0.00000 -0.00100
Ti13 0.00218 0.00080 0.00044
Ti14 0.00000 0.00064 -0.00006
Ti15 -0.00004 0.00085 0.00024
Ti16 -0.00141 0.00035 -0.00022
Ti17 -0.00017 -0.00007 0.00113
Ti18 0.00061 -0.00132 0.00547
Ba1 -0.00289 -0.00068 -0.00167
Ba2 -0.00007 0.00038 0.00051
Ba3 -0.06693 0.01167 -0.01247
Ba4 -0.00020 0.00087 -0.00198
Ba5 0.00092 0.00292 -0.00129
Ba6 0.00071 -0.00095 -0.00015
Ba7 0.00533 0.01011 0.00582
Ba8 0.00019 0.00028 -0.00082
Ba9 0.00012 -0.00012 0.00161
Ba10 -0.00002 -0.00310 -0.00072
Ba11 0.00190 -0.00651 0.00204
Ba12 -0.00014 -0.00040 -0.00058
Ba13 -0.00196 0.00023 0.00042
Ba14 -0.00022 0.00025 0.00065
Ba15 0.00006 0.00004 -0.00053
Ba16 0.00010 0.00042 -0.00110
Ba17 0.00053 -0.00144 -0.00090
Ba18 0.00023 -0.00036 0.00217
Ba19 0.00061 0.00163 0.00108
Ba20 0.00004 -0.00029 -0.00063
Ba21 -0.00069 0.00169 0.00017
Ba22 0.00096 0.00204 -0.00263
Ba23 0.00093 -0.00460 -0.00010
Ba24 0.00013 -0.00069 -0.00103

Ba3 moved by -0.01493 -0.00002 -0.00140
Si1 0.00107 0.00140 -0.00083
Si2 0.00018 0.00000 -0.00105
Si3 -0.00674 -0.00111 -0.01125
Si4 -0.00360 -0.00437 0.00278
Si5 -0.00039 0.00048 -0.00004
Si6 -0.00933 0.00625 0.00952
Si7 -0.02482 0.00790 -0.01277
Si8 -0.00004 0.00015 -0.00024
Si9 -0.00225 -0.00292 0.00086
Si10 0.00153 -0.00158 -0.00167
Si11 0.00046 0.00067 0.00076
Si12 0.00003 0.00066 -0.00048
Si13 -0.00079 0.00027 0.00123
Si14 -0.00001 0.00000 0.00017
Si15 -0.00036 -0.00017 0.00049
Si16 -0.00039 -0.00019 -0.00045
Si17 -0.00013 -0.00009 -0.00024
Si18 0.00064 -0.00006 0.00074
Ti1 -0.00062 0.00022 0.00332
Ti2 -0.00061 0.00031 0.00039
Ti3 -0.00364 0.00111 0.00235
Ti4 -0.00110 0.00107 -0.00167
Ti5 -0.00145 0.00160 0.00170
Ti6 -0.00018 -0.00053 0.00055
Ti7 0.00093 -0.00064 0.00004
Ti8 0.00124 -0.00010 0.00010
Ti9 0.00063 -0.00068 -0.00013
Ti10 -0.00017 -0.00018 -0.00015
Ti11 -0.00037 -0.00053 -0.00024
Ti12 -0.00020 0.00031 -0.00079
Ti13 0.00145 0.00109 -0.00001
Ti14 -0.00104 0.00043 -0.00068
Ti15 -0.00018 -0.00051 0.00068
Ti16 -0.00039 0.00093 0.00004
Ti17 -0.00080 -0.00054 0.00014
Ti18 -0.00211 0.00130 -0.00029
Ba1 -0.00180 0.00005 0.00315
Ba2 0.00011 0.00024 0.00084
Ba3 0.06578 -0.01069 0.01086
Ba4 0.00010 0.00104 -0.00219
Ba5 0.00122 0.00391 0.00018
Ba6 0.00051 -0.00094 -0.00005
Ba7 -0.01006 -0.00928 -0.00300
Ba8 0.00006 0.00020 -0.00040
Ba9 0.00013 0.00009 0.00158
Ba10 -0.00055 -0.00366 -0.00125
Ba11 -0.00134 0.00515 -0.00148
Ba12 -0.00023 -0.00057 -0.00097
Ba13 -0.00189 0.00023 0.00053
Ba14 -0.00026 0.00013 0.00052
Ba15 0.00057 -0.00046 -0.00036
Ba16 0.00022 0.00033 -0.00104
Ba17 0.00006 -0.00059 -0.00147
Ba18 0.00045 -0.00044 0.00200
Ba19 -0.00067 -0.00227 0.00035
Ba20 0.00009 -0.00038 -0.00091
Ba21 -0.00065 0.00171 0.00013
Ba22 0.00130 0.00114 -0.00119
Ba23 0.00021 0.00388 0.00209
Ba24 0.00018 -0.00076 -0.00085

Ba3 moved by 0.00016 0.01495 0.00126
Si1 0.00139 0.00129 -0.00061
Si2 -0.00028 0.00042 -0.00057
Si3 0.00247 -0.00033 0.00056
Si4 0.00302 -0.00203 0.00234
Si5 0.00044 -0.00016 -0.00018
Si6 -0.01111 0.00560 0.01247
Si7 -0.00832 0.00473 -0.00370
Si8 -0.00031 0.00012 -0.00002
Si9 0.00370 0.00936 -0.00819
Si10 0.00138 -0.00129 -0.00190
Si11 0.00061 0.00060 0.00061
Si12 -0.00027 0.00073 -0.00069
Si13 -0.00079 0.00039 0.00137
Si14 -0.00009 -0.00007 0.00054
Si15 0.00045 -0.00025 -0.00006
Si16 0.00017 0.00086 -0.00008
Si17 0.00026 -0.00004 -0.00012
Si18 0.00071 0.00012 0.00114
Ti1 -0.00063 0.00103 0.00006
Ti2 -0.00032 -0.00010 -0.00035
Ti3 0.00011 0.00202 0.00164
Ti4 0.00105 0.00220 -0.00032
Ti5 0.00026 -0.00051 0.00205
Ti6 0.00075 0.00048 -0.00057
Ti7 -0.00029 -0.00044 0.00161
Ti8 0.00161 0.00018 -0.00062
Ti9 0.00184 -0.00077 -0.00136
Ti10 -0.00063 -0.00042 -0.00022
Ti11 -0.00022 -0.00053 -0.00047
Ti12 -0.00035 0.00089 -0.00070
Ti13 0.00125 -0.00271 0.00156
Ti14 0.00023 0.00038 -0.00059
Ti15 -0.00065 0.00355 0.00166
Ti16 -0.00072 0.00096 0.00041
Ti17 0.00022 0.00047 0.00129
Ti18 -0.00482 0.00486 -0.00264
Ba1 -0.00251 -0.00216 -0.00086
Ba2 -0.00001 0.00026 0.00069
Ba3 0.01070 -0.05486 -0.00678
Ba4 -0.00026 0.00078 -0.00191
Ba5 0.00088 0.00374 -0.00132
Ba6 0.00061 -0.00098 -0.00009
Ba7 0.00399 0.00844 0.00656
Ba8 0.00023 0.00021 -0.00055
Ba9 0.00011 0.00006 0.00166
Ba10 -0.00006 -0.00317 -0.00154
Ba11 -0.00391 0.00787 -0.00180
Ba12 -0.00017 -0.00059 -0.00071
Ba13 -0.00216 0.00042 0.00061
Ba14 -0.00023 0.00028 0.00047
Ba15 0.00033 -0.00041 -0.00035
Ba16 0.00012 0.00007 -0.00109
Ba17 0.00015 -0.00179 -0.00062
Ba18 0.00036 -0.00040 0.00202
Ba19 0.00208 0.00349 -0.00021
Ba20 0.00004 -0.00021 -0.00080
Ba21 -0.00064 0.00162 0.00008
Ba22 0.00104 0.00177 -0.00167
Ba23 -0.00295 0.00468 0.00372
Ba24 0.00011 -0.00074 -0.00088

Ba3 moved by -0.00016 -0.01495 -0.00126
Si1 0.00109 0.00180 -0.00083
Si2 0.00004 -0.00030 0.00024
Si3 -0.00127 0.00012 -0.00234
Si4 -0.00333 -0.00348 0.00037
Si5 -0.00056 0.00064 -0.00022
Si6 0.01120 -0.00605 -0.01225
Si7 0.00812 -0.00298 0.00403
Si8 0.00009 -0.00003 -0.00030
Si9 -0.00448 -0.01128 0.00811
Si10 0.00122 -0.00152 -0.00174
Si11 0.00020 0.00072 0.00081
Si12 -0.00005 0.00077 -0.00040
Si13 -0.00076 0.00032 0.00103
Si14 -0.00010 -0.00006 -0.00014
Si15 -0.00042 0.00015 0.00141
Si16 -0.00064 -0.00156 -0.00038
Si17 -0.00035 -0.00036 -0.00115
Si18 0.00058 -0.00033 -0.00044
Ti1 0.00143 -0.00151 0.00041
Ti2 0.00012 0.00059 0.00107
Ti3 -0.00055 -0.00141 0.00070
Ti4 -0.00244 -0.00126 -0.00224
Ti5 -0.00178 0.00049 -0.00037
Ti6 -0.00010 -0.00060 0.00031
Ti7 0.00087 -0.00087 0.00017
Ti8 0.00099 0.00066 -0.00023
Ti9 0.00011 -0.00105 -0.00065
Ti10 0.00026 0.00029 -0.00008
Ti11 0.00005 -0.00099 0.00010
Ti12 0.00030 -0.00058 -0.00108
Ti13 0.00242 0.00459 -0.00116
Ti14 -0.00129 0.00068 -0.00012
Ti15 0.00040 -0.00318 -0.00069
Ti16 -0.00109 0.00034 -0.00058
Ti17 -0.00116 -0.00106 0.00001
Ti18 0.00341 -0.00490 0.00786
Ba1 -0.00216 0.00152 0.00235
Ba2 0.00006 0.00036 0.00066
Ba3 -0.00959 0.05570 0.00570
Ba4 0.00016 0.00113 -0.00226
Ba5 0.00126 0.00309 0.00022
Ba6 0.00061 -0.00091 -0.00012
Ba7 -0.00877 -0.00750 -0.00375
Ba8 0.00002 0.00027 -0.00067
Ba9 0.00013 -0.00009 0.00153
Ba10 -0.00051 -0.00358 -0.00042
Ba11 0.00428 -0.00907 0.00231
Ba12 -0.00021 -0.00039 -0.00084
Ba13 -0.00169 0.00003 0.00033
Ba14 -0.00026 0.00011 0.00070
Ba15 0.00031 -0.00001 -0.00056
Ba16 0.00021 0.00067 -0.00105
Ba17 0.00044 -0.00025 -0.00174
Ba18 0.00031 -0.00040 0.00214
Ba19 -0.00208 -0.00410 0.00160
Ba20 0.00009 -0.00046 -0.00074
Ba21 -0.00070 0.00177 0.00022
Ba22 0.00122 0.00142 -0.00215
Ba23 0.00411 -0.00541 -0.00171
Ba24 0.00020 -0.00072 -0.00101

Ba3 moved by 0.00261 0.00430 0.01413
Si1 0.00174 0.00087 -0.00068
Si2 -0.00018 0.00014 -0.00100
Si3 0.01218 -0.00045 0.01380
Si4 0.00127 -0.00254 0.00236
Si5 0.00026 -0.00041 -0.00039
Si6 -0.01380 0.00875 0.01788
Si7 0.00904 -0.00009 0.00429
Si8 -0.00033 0.00007 0.00001
Si9 -0.00254 -0.00479 0.00388
Si10 0.00119 -0.00134 -0.00190
Si11 0.00038 0.00045 0.00063
Si12 -0.00020 0.00086 -0.00040
Si13 -0.00077 0.00072 0.00132
Si14 -0.00029 -0.00023 0.00016
Si15 -0.00010 -0.00032 0.00049
Si16 -0.00004 -0.00028 -0.00012
Si17 -0.00001 -0.00039 -0.00089
Si18 0.00103 0.00025 0.00039
Ti1 -0.00092 -0.00111 0.00812
Ti2 0.00021 0.00044 0.00017
Ti3 0.00137 0.00078 0.00494
Ti4 -0.00115 -0.00140 -0.00077
Ti5 0.00026 -0.00032 0.00234
Ti6 0.00053 0.00025 -0.00017
Ti7 -0.00080 0.00109 0.00322
Ti8 0.00137 -0.00017 0.00030
Ti9 0.00280 -0.00113 -0.00167
Ti10 -0.00039 -0.00021 -0.00012
Ti11 -0.00012 -0.00082 -0.00016
Ti12 0.00014 0.00031 -0.00092
Ti13 0.00248 0.00053 0.00131
Ti14 -0.00058 -0.00001 -0.00009
Ti15 -0.00149 0.00411 0.00528
Ti16 -0.00066 0.00073 -0.00010
Ti17 0.00005 0.00047 0.00142
Ti18 0.00140 -0.00175 0.00653
Ba1 -0.00534 -0.00158 0.00754
Ba2 0.00003 0.00038 0.00071
Ba3 -0.01197 -0.01325 -0.07760
Ba4 -0.00027 0.00080 -0.00200
Ba5 0.00043 0.00349 -0.00171
Ba6 0.00064 -0.00107 -0.00030
Ba7 0.00515 0.00946 0.00475
Ba8 0.00008 0.00022 -0.00054
Ba9 0.00009 0.00004 0.00166
Ba10 0.00042 -0.00356 -0.00178
Ba11 0.00122 -0.00252 -0.00053
Ba12 -0.00012 -0.00057 -0.00045
Ba13 -0.00202 0.00002 0.00043
Ba14 -0.00005 0.00016 0.00066
Ba15 0.00029 -0.00006 -0.00039
Ba16 0.00006 0.00022 -0.00123
Ba17 0.00031 -0.00098 -0.00107
Ba18 0.00023 -0.00057 0.00228
Ba19 0.00032 0.00015 0.00067
Ba20 -0.00003 -0.00039 -0.00056
Ba21 -0.00049 0.00171 0.00014
Ba22 0.00034 0.00165 -0.00196
Ba23 -0.00280 0.00388 0.00262
Ba24 0.00014 -0.00069 -0.00082

Ba3 moved by -0.00261 -0.00430 -0.01413
Si1 0.00071 0.00225 -0.00076
Si2 -0.00007 0.00000 0.00065
Si3 -0.01038 0.00022 -0.01478
Si4 -0.00162 -0.00299 0.00032
Si5 -0.00035 0.00089 0.00004
Si6 0.01356 -0.00892 -0.01745
Si7 -0.00925 0.00183 -0.00396
Si8 0.00011 0.00002 -0.00032
Si9 0.00192 0.00319 -0.00432
Si10 0.00142 -0.00148 -0.00175
Si11 0.00042 0.00087 0.00078
Si12 -0.00011 0.00065 -0.00070
Si13 -0.00078 -0.00003 0.00106
Si14 0.00010 0.00009 0.00024
Si15 0.00013 0.00021 0.00084
Si16 -0.00041 -0.00040 -0.00034
Si17 -0.00007 -0.00001 -0.00036
Si18 0.00027 -0.00046 0.00030
Ti1 0.00170 0.00053 -0.00737
Ti2 -0.00037 0.00006 0.00058
Ti3 -0.00177 -0.00012 -0.00255
Ti4 -0.00029 0.00230 -0.00178
Ti5 -0.00177 0.00030 -0.00060
Ti6 0.00014 -0.00033 -0.00009
Ti7 0.00136 -0.00237 -0.00141
Ti8 0.00123 0.00099 -0.00113
Ti9 -0.00085 -0.00071 -0.00033
Ti10 0.00002 0.00009 -0.00018
Ti11 -0.00005 -0.00070 -0.00021
Ti12 -0.00018 0.00000 -0.00087
Ti13 0.00114 0.00135 -0.00090
Ti14 -0.00046 0.00110 -0.00065
Ti15 0.00124 -0.00365 -0.00422
Ti16 -0.00114 0.00055 -0.00008
Ti17 -0.00099 -0.00106 -0.00013
Ti18 -0.00287 0.00177 -0.00137
Ba1 0.00076 0.00101 -0.00621
Ba2 0.00002 0.00024 0.00064
Ba3 0.01249 0.01370 0.07540
Ba4 0.00017 0.00111 -0.00216
Ba5 0.00171 0.00333 0.00062
Ba6 0.00058 -0.00082 0.00010
Ba7 -0.00992 -0.00857 -0.00185
Ba8 0.00017 0.00026 -0.00069
Ba9 0.00015 -0.00007 0.00152
Ba10 -0.00100 -0.00321 -0.00017
Ba11 -0.00068 0.00107 0.00109
Ba12 -0.00025 -0.00040 -0.00110
Ba13 -0.00183 0.00044 0.00053
Ba14 -0.00044 0.00023 0.00051
Ba15 0.00035 -0.00036 -0.00050
Ba16 0.00026 0.00052 -0.00091
Ba17 0.00028 -0.00104 -0.00131
Ba18 0.00044 -0.00022 0.00189
Ba19 -0.00036 -0.00083 0.00075
Ba20 0.00016 -0.00028 -0.00098
Ba21 -0.00085 0.00168 0.00015
Ba22 0.00193 0.00154 -0.00187
Ba23 0.00398 -0.00459 -0.00061
Ba24 0.00018 -0.00078 -0.00107

Ba4 moved by 0.01493 0.00002 0.00140
Si1 0.00092 0.00176 -0.00062
Si2 0.00804 -0.00292 0.01095
Si3 0.00144 0.00040 -0.00087
Si4 -0.00030 -0.00275 0.00139
Si5 0.00379 0.00360 -0.00564
Si6 0.00013 -0.00011 -0.00026
Si7 -0.00019 0.00072 0.00030
Si8 -0.00053 -0.00036 0.00028
Si9 -0.00002 -0.00129 0.00003
Si10 0.00131 -0.00116 -0.00133
Si11 0.00036 0.00082 0.00107
Si12 -0.00003 0.00064 -0.00051
Si13 -0.00073 0.00037 0.00123
Si14 0.00007 0.00004 0.00034
Si15 0.00027 -0.00019 0.00076
Si16 -0.00029 -0.00028 -0.00024
Si17 0.00162 -0.00244 -0.00558
Si18 0.00018 0.00009 0.00045
Ti1 0.00046 -0.00018 0.00134
Ti2 0.00326 0.00081 0.00277
Ti3 0.00037 0.00006 -0.00023
Ti4 -0.00053 0.00036 -0.00147
Ti5 0.00032 -0.00023 0.00130
Ti6 0.00007 0.00074 0.00009
Ti7 0.00109 -0.00164 0.00067
Ti8 0.00267 0.00152 -0.00017
Ti9 0.00111 -0.00121 -0.00061
Ti10 -0.00032 0.00007 0.00033
Ti11 -0.00030 -0.00080 -0.00025
Ti12 0.00040 0.00029 -0.00096
Ti13 0.00166 0.00115 0.00031
Ti14 -0.00071 0.00104 -0.00027
Ti15 -0.00006 0.00041 0.00094
Ti16 -0.00069 -0.00128 -0.00114
Ti17 -0.00097 -0.00042 -0.00030
Ti18 -0.00102 -0.00062 0.00211
Ba1 -0.00232 -0.00033 0.00078
Ba2 0.00024 -0.00072 -0.00267
Ba3 0.00015 0.00008 -0.00041
Ba4 -0.03803 0.00409 -0.00507
Ba5 0.00112 0.00342 -0.00054
Ba6 0.00077 -0.00128 -0.00025
Ba7 -0.00237 0.00057 0.00121
Ba8 0.00860 -0.00011 -0.00055
Ba9 -0.00006 0.00009 0.00312
Ba10 -0.00028 -0.00340 -0.00084
Ba11 0.00022 -0.00081 0.00051
Ba12 0.01023 0.00047 -0.00041
Ba13 -0.00192 0.00027 0.00027
Ba14 -0.00001 0.00015 0.00046
Ba15 0.00026 -0.00025 -0.00044
Ba16 0.00035 0.00046 -0.00101
Ba17 0.00019 -0.00094 -0.00109
Ba18 0.00078 -0.00047 0.00184
Ba19 0.00018 -0.00026 0.00079
Ba20 -0.00111 -0.00063 -0.00084
Ba21 -0.00062 0.00176 0.00026
Ba22 0.00118 0.00157 -0.00197
Ba23 0.00053 -0.00025 0.00106
Ba24 -0.00097 -0.00050 -0.00043

Ba4 moved by -0.01493 -0.00002 -0.00140
Si1 0.00154 0.00135 -0.00080
Si2 -0.00852 0.00311 -0.01180
Si3 -0.00022 -0.00056 -0.00089
Si4 0.00000 -0.00273 0.00132
Si5 -0.00391 -0.00304 0.00509
Si6 0.00018 -0.00033 0.00025
Si7 0.00000 0.00099 0.00007
Si8 0.00031 0.00045 -0.00059
Si9 -0.00057 -0.00027 -0.00045
Si10 0.00131 -0.00166 -0.00230
Si11 0.00044 0.00049 0.00033
Si12 -0.00028 0.00086 -0.00059
Si13 -0.00081 0.00032 0.00115
Si14 -0.00026 -0.00017 0.00005
Si15 -0.00024 0.00008 0.00056
Si16 -0.00017 -0.00040 -0.00022
Si17 -0.00174 0.00208 0.00435
Si18 0.00111 -0.00031 0.00024
Ti1 0.00033 -0.00035 -0.00058
Ti2 -0.00335 -0.00035 -0.00214
Ti3 -0.00086 0.00057 0.00258
Ti4 -0.00093 0.00056 -0.00113
Ti5 -0.00184 0.00022 0.00038
Ti6 0.00058 -0.00084 -0.00033
Ti7 -0.00052 0.00034 0.00109
Ti8 -0.00009 -0.00073 -0.00069
Ti9 0.00083 -0.00059 -0.00135
Ti10 -0.00004 -0.00019 -0.00062
Ti11 0.00013 -0.00072 -0.00015
Ti12 -0.00045 0.00002 -0.00082
Ti13 0.00198 0.00072 0.00011
Ti14 -0.00034 0.00004 -0.00047
Ti15 -0.00018 -0.00012 -0.00007
Ti16 -0.00113 0.00259 0.00100
Ti17 0.00003 -0.00017 0.00163
Ti18 -0.00045 0.00065 0.00303
Ba1 -0.00230 -0.00026 0.00060
Ba2 -0.00017 0.00132 0.00400
Ba3 0.00041 0.00044 -0.00012
Ba4 0.03807 -0.00230 0.00149
Ba5 0.00103 0.00342 -0.00056
Ba6 0.00045 -0.00060 0.00005
Ba7 -0.00227 0.00044 0.00168
Ba8 -0.00836 0.00069 -0.00070
Ba9 0.00031 -0.00012 0.00007
Ba10 -0.00029 -0.00335 -0.00113
Ba11 0.00030 -0.00056 0.00004
Ba12 -0.01059 -0.00158 -0.00115
Ba13 -0.00193 0.00018 0.00068
Ba14 -0.00047 0.00023 0.00070
Ba15 0.00037 -0.00017 -0.00045
Ba16 -0.00003 0.00028 -0.00112
Ba17 0.00040 -0.00109 -0.00128
Ba18 -0.00011 -0.00032 0.00233
Ba19 -0.00021 -0.00039 0.00064
Ba20 0.00124 0.00002 -0.00068
Ba21 -0.00073 0.00163 0.00003
Ba22 0.00109 0.00161 -0.00185
Ba23 0.00063 -0.00044 0.00094
Ba24 0.00130 -0.00101 -0.00145

Ba4 moved by 0.00016 0.01495 0.00126
Si1 0.00135 0.00166 -0.00083
Si2 -0.00123 0.00034 -0.00191
Si3 0.00048 -0.00018 -0.00069
Si4 -0.00009 -0.00271 0.00118
Si5 0.00282 0.00437 -0.00709
Si6 -0.00001 -0.00002 -0.00022
Si7 -0.00003 0.00088 0.00003
Si8 0.00006 0.00020 -0.00067
Si9 -0.00025 -0.00116 -0.00046
Si10 0.00153 -0.00137 -0.00188
Si11 0.00058 0.00039 0.00063
Si12 0.00006 0.00042 -0.00065
Si13 -0.00068 0.00050 0.00118
Si14 0.00000 -0.00016 0.00084
Si15 -0.00046 -0.00006 0.00055
Si16 -0.00038 -0.00030 0.00000
Si17 -0.00296 0.00758 0.01246
Si18 0.00061 0.00004 0.00052
Ti1 -0.00037 0.00011 0.00136
Ti2 0.00056 0.00129 0.00174
Ti3 -0.00042 -0.00019 0.00262
Ti4 -0.00070 0.00070 -0.00135
Ti5 -0.00134 0.00032 -0.00009
Ti6 0.00087 0.00060 0.00041
Ti7 0.00134 0.00089 -0.00014
Ti8 0.00178 0.00113 -0.00336
Ti9 0.00051 -0.00069 -0.00145
Ti10 -0.00028 0.00004 -0.00012
Ti11 -0.00036 -0.00081 0.00070
Ti12 0.00052 0.00031 -0.00080
Ti13 0.00170 0.00119 0.00017
Ti14 -0.00089 0.00158 0.00146
Ti15 0.00030 0.00057 0.00073
Ti16 -0.00148 0.00084 0.00029
Ti17 -0.00044 -0.00042 0.00011
Ti18 -0.00083 0.00011 0.00144
Ba1 -0.00241 -0.00028 0.00076
Ba2 -0.00091 0.00009 0.00263
Ba3 0.00021 0.00011 -0.00037
Ba4 0.00318 -0.03382 -0.01024
Ba5 0.00103 0.00337 -0.00051
Ba6 0.00045 -0.00133 -0.00109
Ba7 -0.00227 0.00062 0.00145
Ba8 0.00176 0.00178 -0.00016
Ba9 0.00017 0.00020 0.00181
Ba10 -0.00028 -0.00334 -0.00081
Ba11 0.00018 -0.00087 0.00042
Ba12 -0.00311 0.00098 0.00014
Ba13 -0.00194 0.00023 0.00051
Ba14 -0.00102 0.00005 0.00102
Ba15 0.00034 -0.00042 -0.00060
Ba16 0.00034 -0.00081 -0.00133
Ba17 0.00018 -0.00092 -0.00137
Ba18 0.00051 -0.00021 0.00187
Ba19 0.00009 -0.00039 0.00084
Ba20 0.00088 0.00688 -0.00009
Ba21 -0.00041 0.00169 0.00014
Ba22 0.00118 0.00162 -0.00200
Ba23 0.00063 -0.00028 0.00099
Ba24 -0.00066 0.00705 -0.00071

Ba4 moved by -0.00016 -0.01495 -0.00126
Si1 0.00111 0.00145 -0.00060
Si2 0.00103 -0.00026 0.00161
Si3 0.00074 0.00001 -0.00106
Si4 -0.00020 -0.00278 0.00152
Si5 -0.00286 -0.00382 0.00651
Si6 0.00031 -0.00041 0.00022
Si7 -0.00016 0.00085 0.00035
Si8 -0.00028 -0.00012 0.00036
Si9 -0.00032 -0.00042 0.00003
Si10 0.00109 -0.00144 -0.00175
Si11 0.00022 0.00094 0.00078
Si12 -0.00038 0.00108 -0.00045
Si13 -0.00087 0.00019 0.00121
Si14 -0.00019 0.00003 -0.00045
Si15 0.00050 -0.00004 0.00077
Si16 -0.00008 -0.00038 -0.00046
Si17 0.00306 -0.00814 -0.01419
Si18 0.00068 -0.00027 0.00017
Ti1 0.00117 -0.00062 -0.00058
Ti2 -0.00075 -0.00078 -0.00099
Ti3 -0.00006 0.00080 -0.00026
Ti4 -0.00076 0.00023 -0.00125
Ti5 -0.00021 -0.00035 0.00177
Ti6 -0.00022 -0.00068 -0.00066
Ti7 -0.00073 -0.00217 0.00181
Ti8 0.00079 -0.00031 0.00250
Ti9 0.00141 -0.00112 -0.00052
Ti10 -0.00008 -0.00015 -0.00016
Ti11 0.00018 -0.00070 -0.00106
Ti12 -0.00057 0.00001 -0.00098
Ti13 0.00193 0.00069 0.00026
Ti14 -0.00017 -0.00053 -0.00223
Ti15 -0.00052 -0.00026 0.00011
Ti16 -0.00034 0.00045 -0.00042
Ti17 -0.00051 -0.00020 0.00121
Ti18 -0.00064 -0.00009 0.00371
Ba1 -0.00222 -0.00031 0.00062
Ba2 0.00097 0.00050 -0.00131
Ba3 0.00035 0.00041 -0.00016
Ba4 -0.00352 0.03586 0.00663
Ba5 0.00111 0.00346 -0.00060
Ba6 0.00076 -0.00056 0.00088
Ba7 -0.00238 0.00040 0.00144
Ba8 -0.00151 -0.00134 -0.00106
Ba9 0.00006 -0.00023 0.00136
Ba10 -0.00028 -0.00342 -0.00115
Ba11 0.00033 -0.00051 0.00013
Ba12 0.00272 -0.00192 -0.00168
Ba13 -0.00191 0.00023 0.00044
Ba14 0.00054 0.00032 0.00015
Ba15 0.00030 0.00001 -0.00030
Ba16 -0.00002 0.00156 -0.00079
Ba17 0.00041 -0.00111 -0.00101
Ba18 0.00016 -0.00059 0.00231
Ba19 -0.00011 -0.00026 0.00058
Ba20 -0.00076 -0.00766 -0.00147
Ba21 -0.00092 0.00170 0.00014
Ba22 0.00108 0.00155 -0.00182
Ba23 0.00052 -0.00040 0.00102
Ba24 0.00099 -0.00838 -0.00116

Ba4 moved by 0.00261 0.00430 0.01413
Si1 0.00117 0.00142 -0.00077
Si2 0.00737 -0.00248 0.01109
Si3 0.00061 -0.00061 -0.00118
Si4 -0.00012 -0.00273 0.00117
Si5 -0.00269 -0.00302 0.00471
Si6 0.00050 -0.00001 -0.00018
Si7 -0.00020 0.00117 0.00015
Si8 0.00016 0.00004 -0.00004
Si9 -0.00006 -0.00101 -0.00056
Si10 0.00163 -0.00110 -0.00213
Si11 0.00057 0.00029 0.00071
Si12 -0.00008 0.00049 -0.00068
Si13 -0.00072 0.00057 0.00115
Si14 -0.00007 0.00024 0.00066
Si15 -0.00038 0.00027 0.00083
Si16 -0.00020 -0.00026 0.00006
Si17 -0.00421 0.00928 0.01437
Si18 0.00040 -0.00008 0.00051
Ti1 0.00017 -0.00119 0.00876
Ti2 -0.00124 0.00143 0.00428
Ti3 0.00077 -0.00019 0.00110
Ti4 -0.00105 0.00011 -0.00130
Ti5 -0.00032 0.00029 0.00164
Ti6 0.00099 0.00050 0.00048
Ti7 -0.00029 -0.00226 0.00305
Ti8 0.00184 0.00176 0.00074
Ti9 0.00093 -0.00091 -0.00088
Ti10 -0.00029 0.00012 -0.00003
Ti11 0.00000 -0.00107 0.00006
Ti12 0.00059 -0.00002 -0.00110
Ti13 0.00172 0.00115 0.00018
Ti14 -0.00109 0.00174 0.00144
Ti15 -0.00025 0.00030 0.00009
Ti16 -0.00133 -0.00010 -0.00069
Ti17 -0.00010 -0.00014 -0.00070
Ti18 -0.00085 0.00087 0.00250
Ba1 -0.00236 -0.00034 0.00067
Ba2 -0.00251 0.00190 0.00490
Ba3 0.00033 0.00034 -0.00031
Ba4 -0.00384 -0.01182 -0.05447
Ba5 0.00105 0.00331 -0.00046
Ba6 0.00040 -0.00184 -0.00084
Ba7 -0.00233 0.00063 0.00134
Ba8 0.00306 0.00103 -0.00013
Ba9 0.00062 -0.00001 0.00251
Ba10 -0.00031 -0.00333 -0.00095
Ba11 0.00010 -0.00076 0.00037
Ba12 0.00206 -0.00042 0.00028
Ba13 -0.00185 0.00027 0.00044
Ba14 -0.00070 0.00063 0.00031
Ba15 0.00028 -0.00041 -0.00060
Ba16 0.00017 0.00010 -0.00149
Ba17 0.00020 -0.00093 -0.00130
Ba18 0.00066 0.00001 0.00172
Ba19 0.00014 -0.00025 0.00085
Ba20 0.00015 0.00206 -0.00102
Ba21 -0.00052 0.00161 0.00038
Ba22 0.00114 0.00159 -0.00173
Ba23 0.00064 -0.00036 0.00090
Ba24 -0.00045 0.00214 -0.00090

Ba4 moved by -0.00261 -0.00430 -0.01413
Si1 0.00129 0.00169 -0.00065
Si2 -0.00798 0.00273 -0.01189
Si3 0.00063 0.00045 -0.00059
Si4 -0.00017 -0.00276 0.00154
Si5 0.00261 0.00358 -0.00515
Si6 -0.00020 -0.00043 0.00017
Si7 0.00001 0.00055 0.00023
Si8 -0.00038 0.00004 -0.00027
Si9 -0.00053 -0.00057 0.00013
Si10 0.00101 -0.00172 -0.00150
Si11 0.00024 0.00104 0.00070
Si12 -0.00024 0.00102 -0.00042
Si13 -0.00083 0.00011 0.00123
Si14 -0.00013 -0.00038 -0.00028
Si15 0.00043 -0.00038 0.00048
Si16 -0.00026 -0.00042 -0.00052
Si17 0.00444 -0.01009 -0.01627
Si18 0.00088 -0.00015 0.00017
Ti1 0.00061 0.00068 -0.00820
Ti2 0.00110 -0.00099 -0.00364
Ti3 -0.00127 0.00081 0.00121
Ti4 -0.00041 0.00083 -0.00130
Ti5 -0.00123 -0.00034 0.00004
Ti6 -0.00037 -0.00060 -0.00073
Ti7 0.00089 0.00099 -0.00136
Ti8 0.00071 -0.00096 -0.00175
Ti9 0.00099 -0.00089 -0.00108
Ti10 -0.00007 -0.00024 -0.00027
Ti11 -0.00017 -0.00046 -0.00044
Ti12 -0.00064 0.00033 -0.00067
Ti13 0.00191 0.00072 0.00024
Ti14 0.00003 -0.00069 -0.00222
Ti15 0.00002 0.00002 0.00076
Ti16 -0.00048 0.00141 0.00052
Ti17 -0.00085 -0.00045 0.00199
Ti18 -0.00060 -0.00086 0.00263
Ba1 -0.00227 -0.00025 0.00070
Ba2 0.00250 -0.00125 -0.00349
Ba3 0.00023 0.00018 -0.00022
Ba4 0.00382 0.01400 0.05179
Ba5 0.00110 0.00352 -0.00065
Ba6 0.00082 -0.00006 0.00063
Ba7 -0.00231 0.00038 0.00156
Ba8 -0.00280 -0.00056 -0.00110
Ba9 -0.00036 -0.00001 0.00073
Ba10 -0.00026 -0.00342 -0.00102
Ba11 0.00042 -0.00062 0.00018
Ba12 -0.00246 -0.00055 -0.00184
Ba13 -0.00200 0.00019 0.00051
Ba14 0.00022 -0.00025 0.00087
Ba15 0.00036 0.00000 -0.00029
Ba16 0.00015 0.00064 -0.00064
Ba17 0.00040 -0.00110 -0.00108
Ba18 0.00001 -0.00081 0.00245
Ba19 -0.00018 -0.00040 0.00058
Ba20 -0.00001 -0.00270 -0.00050
Ba21 -0.00083 0.00178 -0.00009
Ba22 0.00113 0.00159 -0.00209
Ba23 0.00051 -0.00033 0.00110
Ba24 0.00078 -0.00360 -0.00099

Ba5 moved by 0.01493 0.00002 0.00140
Si1 0.01122 -0.00519 0.00682
Si2 -0.00012 0.00013 -0.00010
Si3 0.00057 -0.00008 -0.00069
Si4 -0.00008 -0.00197 0.00320
Si5 -0.00001 0.00009 -0.00026
Si6 0.00016 -0.00016 0.00010
Si7 0.00027 0.00095 -0.00036
Si8 -0.00010 0.00005 -0.00019
Si9 -0.00017 -0.00086 0.00006
Si10 0.00221 -0.00274 -0.00166
Si11 0.00037 0.00073 0.00060
Si12 -0.00007 0.00064 -0.00051
Si13 -0.00058 0.00116 0.00040
Si14 -0.00008 -0.00005 0.00022
Si15 -0.00003 0.00011 0.00052
Si16 -0.00030 -0.00068 0.00037
Si17 -0.00002 -0.00017 -0.00055
Si18 0.00059 -0.00011 0.00030
Ti1 0.00022 -0.00025 0.00015
Ti2 -0.00018 0.00037 0.00044
Ti3 -0.00046 0.00013 0.00115
Ti4 -0.00074 0.00059 -0.00095
Ti5 -0.00064 0.00008 0.00083
Ti6 0.00025 0.00002 -0.00021
Ti7 0.00025 -0.00056 0.00111
Ti8 0.00137 0.00041 -0.00037
Ti9 0.00120 -0.00097 -0.00094
Ti10 -0.00021 -0.00003 -0.00006
Ti11 -0.00013 -0.00077 -0.00009
Ti12 -0.00014 0.00000 -0.00104
Ti13 0.00117 0.00085 0.00088
Ti14 -0.00051 0.00022 -0.00054
Ti15 -0.00017 0.00046 0.00064
Ti16 -0.00099 0.00054 0.00013
Ti17 -0.00059 -0.00020 0.00058
Ti18 -0.00042 -0.00010 0.00183
Ba1 0.00446 0.00198 0.00306
Ba2 0.00035 -0.00053 -0.00001
Ba3 0.00013 0.00006 -0.00096
Ba4 0.00000 0.00092 -0.00210
Ba5 -0.03046 0.00863 -0.01334
Ba6 -0.00164 0.00026 0.00259
Ba7 -0.00317 0.00098 0.00354
Ba8 0.00012 0.00017 -0.00068
Ba9 0.00038 0.00010 0.00136
Ba10 0.01363 -0.00366 0.00066
Ba11 0.00021 -0.00069 0.00040
Ba12 -0.00026 -0.00050 -0.00077
Ba13 -0.00260 0.00070 -0.00013
Ba14 -0.00001 0.00016 0.00062
Ba15 0.00035 -0.00036 -0.00013
Ba16 0.00014 0.00035 -0.00086
Ba17 0.00022 -0.00082 -0.00089
Ba18 0.00068 -0.00137 0.00289
Ba19 -0.00006 -0.00063 0.00051
Ba20 0.00019 -0.00031 -0.00080
Ba21 0.00180 0.00258 -0.00245
Ba22 -0.00048 -0.00041 -0.00220
Ba23 0.00274 0.00066 -0.00135
Ba24 0.00018 -0.00090 -0.00079

Ba5 moved by -0.01493 -0.00002 -0.00140
Si1 -0.00926 0.00861 -0.00866
Si2 -0.00012 -0.00001 -0.00025
Si3 0.00065 -0.00009 -0.00106
Si4 -0.00021 -0.00350 -0.00050
Si5 -0.00012 0.00040 -0.00016
Si6 0.00015 -0.00028 -0.00010
Si7 -0.00046 0.00077 0.00074
Si8 -0.00011 0.00004 -0.00013
Si9 -0.00041 -0.00071 -0.00047
Si10 0.00044 -0.00009 -0.00198
Si11 0.00043 0.00059 0.00081
Si12 -0.00025 0.00087 -0.00059
Si13 -0.00098 -0.00046 0.00199
Si14 -0.00010 -0.00008 0.00017
Si15 0.00006 -0.00021 0.00082
Si16 -0.00016 0.00000 -0.00083
Si17 -0.00006 -0.00022 -0.00072
Si18 0.00069 -0.00012 0.00039
Ti1 0.00058 -0.00027 0.00051
Ti2 -0.00001 0.00011 0.00029
Ti3 -0.00002 0.00049 0.00119
Ti4 -0.00073 0.00034 -0.00165
Ti5 -0.00090 -0.00011 0.00086
Ti6 0.00039 -0.00012 -0.00003
Ti7 0.00034 -0.00076 0.00066
Ti8 0.00124 0.00043 -0.00047
Ti9 0.00072 -0.00083 -0.00103
Ti10 -0.00015 -0.00009 -0.00023
Ti11 -0.00005 -0.00075 -0.00030
Ti12 0.00009 0.00031 -0.00074
Ti13 0.00247 0.00102 -0.00046
Ti14 -0.00054 0.00086 -0.00020
Ti15 -0.00005 -0.00016 0.00021
Ti16 -0.00082 0.00075 -0.00030
Ti17 -0.00036 -0.00039 0.00072
Ti18 -0.00104 0.00013 0.00330
Ba1 -0.00911 -0.00254 -0.00164
Ba2 -0.00029 0.00115 0.00136
Ba3 0.00044 0.00046 0.00044
Ba4 -0.00010 0.00099 -0.00207
Ba5 0.03311 -0.00211 0.01261
Ba6 0.00288 -0.00213 -0.00273
Ba7 -0.00148 0.00005 -0.00074
Ba8 0.00013 0.00031 -0.00053
Ba9 -0.00015 -0.00013 0.00182
Ba10 -0.01421 -0.00319 -0.00264
Ba11 0.00031 -0.00067 0.00015
Ba12 -0.00012 -0.00047 -0.00079
Ba13 -0.00124 -0.00020 0.00107
Ba14 -0.00049 0.00020 0.00058
Ba15 0.00029 -0.00006 -0.00076
Ba16 0.00019 0.00039 -0.00128
Ba17 0.00038 -0.00119 -0.00148
Ba18 -0.00001 0.00060 0.00127
Ba19 0.00003 -0.00002 0.00093
Ba20 -0.00006 -0.00036 -0.00073
Ba21 -0.00314 0.00083 0.00274
Ba22 0.00276 0.00356 -0.00162
Ba23 -0.00161 -0.00136 0.00335
Ba24 0.00013 -0.00056 -0.00109

Ba5 moved by 0.00016 0.01495 0.00126
Si1 -0.00301 0.00484 -0.00288
Si2 -0.00004 0.00009 -0.00021
Si3 0.00066 -0.00014 -0.00083
Si4 0.00143 -0.00358 -0.00068
Si5 -0.00001 0.00027 -0.00026
Si6 -0.00001 -0.00015 0.00002
Si7 -0.00006 0.00035 -0.00008
Si8 -0.00012 0.00008 -0.00010
Si9 -0.00043 -0.00081 0.00021
Si10 -0.00209 0.00670 0.00140
Si11 0.00046 0.00068 0.00070
Si12 -0.00010 0.00081 -0.00047
Si13 -0.00088 -0.00108 0.00196
Si14 -0.00005 -0.00001 0.00014
Si15 0.00006 0.00004 0.00062
Si16 -0.00003 0.00004 -0.00075
Si17 0.00003 -0.00013 -0.00063
Si18 0.00072 -0.00003 0.00028
Ti1 0.00030 -0.00036 0.00021
Ti2 -0.00014 0.00022 0.00032
Ti3 -0.00017 0.00025 0.00112
Ti4 -0.00070 0.00088 -0.00135
Ti5 -0.00072 -0.00007 0.00065
Ti6 0.00016 -0.00011 -0.00016
Ti7 0.00040 -0.00054 0.00074
Ti8 0.00139 0.00036 -0.00020
Ti9 0.00079 -0.00106 -0.00086
Ti10 -0.00015 -0.00006 -0.00002
Ti11 0.00005 -0.00071 -0.00051
Ti12 -0.00007 0.00026 -0.00063
Ti13 0.00171 0.00101 -0.00010
Ti14 -0.00040 0.00067 -0.00019
Ti15 -0.00015 0.00026 0.00044
Ti16 -0.00095 0.00036 0.00012
Ti17 -0.00044 -0.00028 0.00059
Ti18 -0.00086 0.00002 0.00252
Ba1 -0.00025 0.00313 0.00204
Ba2 -0.00077 0.00133 0.00164
Ba3 -0.00027 0.00053 -0.00027
Ba4 -0.00004 0.00092 -0.00218
Ba5 0.00518 -0.02499 -0.00217
Ba6 0.00167 -0.00194 0.00295
Ba7 -0.00141 0.00006 -0.00117
Ba8 0.00004 0.00025 -0.00066
Ba9 0.00022 -0.00022 0.00163
Ba10 0.00129 -0.00488 -0.00072
Ba11 0.00040 -0.00141 -0.00073
Ba12 -0.00019 -0.00039 -0.00096
Ba13 -0.00083 0.00735 -0.00030
Ba14 0.00023 0.00110 -0.00065
Ba15 0.00007 -0.00029 0.00019
Ba16 0.00006 0.00046 -0.00101
Ba17 0.00080 -0.00201 -0.00104
Ba18 -0.00135 -0.00001 0.00256
Ba19 0.00032 -0.00017 0.00072
Ba20 0.00011 -0.00033 -0.00078
Ba21 -0.00089 0.00137 0.00027
Ba22 -0.00228 0.01214 -0.00094
Ba23 0.00118 -0.00032 0.00119
Ba24 0.00012 -0.00078 -0.00077

Ba5 moved by -0.00016 -0.01495 -0.00126
Si1 0.00544 -0.00172 0.00138
Si2 -0.00021 0.00004 -0.00014
Si3 0.00056 -0.00003 -0.00092
Si4 -0.00172 -0.00188 0.00340
Si5 -0.00012 0.00022 -0.00016
Si6 0.00032 -0.00029 -0.00003
Si7 -0.00012 0.00137 0.00045
Si8 -0.00010 0.00001 -0.00022
Si9 -0.00015 -0.00076 -0.00062
Si10 0.00495 -0.00984 -0.00531
Si11 0.00035 0.00065 0.00071
Si12 -0.00021 0.00070 -0.00063
Si13 -0.00067 0.00178 0.00041
Si14 -0.00014 -0.00012 0.00026
Si15 -0.00003 -0.00014 0.00071
Si16 -0.00043 -0.00073 0.00029
Si17 -0.00012 -0.00026 -0.00064
Si18 0.00057 -0.00019 0.00041
Ti1 0.00050 -0.00016 0.00044
Ti2 -0.00005 0.00026 0.00041
Ti3 -0.00031 0.00037 0.00122
Ti4 -0.00076 0.00005 -0.00125
Ti5 -0.00082 0.00004 0.00104
Ti6 0.00048 0.00001 -0.00010
Ti7 0.00020 -0.00078 0.00103
Ti8 0.00121 0.00048 -0.00063
Ti9 0.00114 -0.00075 -0.00111
Ti10 -0.00021 -0.00006 -0.00028
Ti11 -0.00023 -0.00081 0.00012
Ti12 0.00001 0.00005 -0.00115
Ti13 0.00192 0.00087 0.00053
Ti14 -0.00065 0.00040 -0.00056
Ti15 -0.00008 0.00004 0.00041
Ti16 -0.00085 0.00092 -0.00029
Ti17 -0.00050 -0.00030 0.00071
Ti18 -0.00062 0.00001 0.00260
Ba1 -0.00437 -0.00377 -0.00065
Ba2 0.00084 -0.00072 -0.00030
Ba3 0.00084 0.00000 -0.00026
Ba4 -0.00006 0.00099 -0.00199
Ba5 -0.00310 0.03192 0.00136
Ba6 -0.00045 0.00007 -0.00310
Ba7 -0.00323 0.00098 0.00399
Ba8 0.00021 0.00023 -0.00056
Ba9 0.00002 0.00020 0.00157
Ba10 -0.00189 -0.00186 -0.00125
Ba11 0.00010 0.00004 0.00127
Ba12 -0.00018 -0.00059 -0.00059
Ba13 -0.00305 -0.00700 0.00126
Ba14 -0.00073 -0.00069 0.00179
Ba15 0.00057 -0.00014 -0.00110
Ba16 0.00027 0.00029 -0.00113
Ba17 -0.00021 -0.00002 -0.00133
Ba18 0.00203 -0.00077 0.00161
Ba19 -0.00034 -0.00048 0.00072
Ba20 0.00002 -0.00034 -0.00075
Ba21 -0.00048 0.00199 0.00007
Ba22 0.00447 -0.00872 -0.00285
Ba23 -0.00002 -0.00037 0.00081
Ba24 0.00019 -0.00068 -0.00112

Ba5 moved by 0.00261 0.00430 0.01413
Si1 0.01091 -0.00261 0.00691
Si2 -0.00005 0.00013 -0.00011
Si3 0.00074 -0.00002 -0.00087
Si4 0.00203 -0.00469 -0.00083
Si5 -0.00001 0.00012 -0.00018
Si6 -0.00007 -0.00024 0.00012
Si7 0.00002 0.00049 0.00050
Si8 -0.00017 0.00003 -0.00011
Si9 -0.00029 -0.00098 -0.00078
Si10 -0.00119 0.00501 0.00347
Si11 0.00044 0.00067 0.00083
Si12 0.00012 0.00049 -0.00053
Si13 -0.00058 0.00088 0.00053
Si14 -0.00007 -0.00014 0.00033
Si15 0.00024 0.00001 0.00072
Si16 -0.00039 -0.00041 0.00028
Si17 0.00002 -0.00019 -0.00063
Si18 0.00073 -0.00009 0.00033
Ti1 0.00029 -0.00037 0.00012
Ti2 -0.00004 0.00024 0.00030
Ti3 -0.00013 0.00031 0.00103
Ti4 -0.00061 0.00097 -0.00107
Ti5 -0.00083 -0.00005 0.00054
Ti6 0.00012 0.00018 -0.00062
Ti7 0.00041 -0.00072 0.00095
Ti8 0.00145 0.00050 -0.00058
Ti9 0.00096 -0.00104 -0.00103
Ti10 -0.00034 0.00005 -0.00011
Ti11 -0.00005 -0.00060 -0.00005
Ti12 -0.00012 0.00001 -0.00087
Ti13 0.00150 0.00117 0.00021
Ti14 -0.00057 0.00052 -0.00042
Ti15 -0.00021 0.00034 0.00035
Ti16 -0.00105 0.00051 0.00017
Ti17 -0.00036 -0.00025 0.00062
Ti18 -0.00079 -0.00013 0.00312
Ba1 0.00038 0.00240 0.00196
Ba2 -0.00112 0.00097 0.00147
Ba3 -0.00050 -0.00032 -0.00120
Ba4 -0.00003 0.00097 -0.00203
Ba5 -0.01224 -0.00288 -0.03205
Ba6 0.00151 0.00081 0.00896
Ba7 -0.00177 -0.00164 0.01140
Ba8 0.00015 0.00022 -0.00065
Ba9 0.00066 -0.00036 0.00169
Ba10 0.00481 -0.00345 -0.00255
Ba11 0.00063 -0.00130 -0.00037
Ba12 -0.00015 -0.00050 -0.00083
Ba13 -0.00194 0.00132 -0.00075
Ba14 0.00000 -0.00034 0.00189
Ba15 0.00039 0.00044 -0.00043
Ba16 0.00025 0.00058 -0.00111
Ba17 0.00029 -0.00131 -0.00076
Ba18 0.00059 -0.00041 0.00259
Ba19 -0.00004 -0.00015 0.00084
Ba20 0.00002 -0.00045 -0.00078
Ba21 -0.00289 0.00127 0.00295
Ba22 -0.00092 0.00557 -0.00276
Ba23 -0.00026 -0.00066 0.00118
Ba24 0.00007 -0.00092 -0.00127

Ba5 moved by -0.00261 -0.00430 -0.01413
Si1 -0.00872 0.00591 -0.00852
Si2 -0.00019 -0.00001 -0.00024
Si3 0.00048 -0.00015 -0.00088
Si4 -0.00230 -0.00080 0.00355
Si5 -0.00012 0.00037 -0.00023
Si6 0.00038 -0.00020 -0.00012
Si7 -0.00021 0.00123 -0.00012
Si8 -0.00004 0.00006 -0.00020
Si9 -0.00029 -0.00060 0.00035
Si10 0.00398 -0.00813 -0.00730
Si11 0.00037 0.00065 0.00058
Si12 -0.00043 0.00101 -0.00057
Si13 -0.00098 -0.00019 0.00186
Si14 -0.00012 0.00001 0.00006
Si15 -0.00021 -0.00011 0.00061
Si16 -0.00006 -0.00027 -0.00074
Si17 -0.00009 -0.00020 -0.00064
Si18 0.00056 -0.00013 0.00036
Ti1 0.00051 -0.00015 0.00053
Ti2 -0.00015 0.00024 0.00043
Ti3 -0.00035 0.00030 0.00131
Ti4 -0.00086 -0.00004 -0.00152
Ti5 -0.00071 0.00002 0.00114
Ti6 0.00052 -0.00027 0.00036
Ti7 0.00018 -0.00060 0.00082
Ti8 0.00115 0.00033 -0.00026
Ti9 0.00096 -0.00077 -0.00093
Ti10 -0.00003 -0.00017 -0.00018
Ti11 -0.00013 -0.00092 -0.00033
Ti12 0.00006 0.00030 -0.00090
Ti13 0.00212 0.00070 0.00023
Ti14 -0.00048 0.00056 -0.00031
Ti15 -0.00002 -0.00004 0.00050
Ti16 -0.00076 0.00078 -0.00034
Ti17 -0.00059 -0.00033 0.00067
Ti18 -0.00068 0.00015 0.00201
Ba1 -0.00498 -0.00301 -0.00061
Ba2 0.00119 -0.00036 -0.00012
Ba3 0.00105 0.00084 0.00068
Ba4 -0.00006 0.00094 -0.00214
Ba5 0.01439 0.00978 0.03121
Ba6 -0.00029 -0.00269 -0.00923
Ba7 -0.00286 0.00262 -0.00835
Ba8 0.00009 0.00027 -0.00056
Ba9 -0.00043 0.00034 0.00150
Ba10 -0.00538 -0.00328 0.00060
Ba11 -0.00012 -0.00008 0.00093
Ba12 -0.00023 -0.00048 -0.00072
Ba13 -0.00190 -0.00078 0.00169
Ba14 -0.00051 0.00073 -0.00073
Ba15 0.00025 -0.00085 -0.00047
Ba16 0.00007 0.00016 -0.00103
Ba17 0.00030 -0.00073 -0.00161
Ba18 0.00009 -0.00038 0.00158
Ba19 0.00001 -0.00050 0.00060
Ba20 0.00011 -0.00022 -0.00075
Ba21 0.00156 0.00212 -0.00263
Ba22 0.00319 -0.00241 -0.00107
Ba23 0.00142 -0.00003 0.00082
Ba24 0.00025 -0.00054 -0.00062

Ba6 moved by 0.01493 0.00002 0.00140
Si1 0.00225 0.00085 -0.00075
Si2 -0.00005 0.00005 -0.00025
Si3 0.00057 -0.00009 -0.00086
Si4 -0.00013 -0.00271 0.00140
Si5 -0.00024 0.00033 -0.00032
Si6 0.00012 -0.00022 0.00000
Si7 -0.00012 0.00093 0.00017
Si8 0.00023 0.00002 -0.00037
Si9 -0.00030 -0.00082 -0.00020
Si10 0.01056 -0.00808 0.00561
Si11 0.00013 0.00051 0.00057
Si12 -0.00015 0.00080 -0.00053
Si13 -0.00082 0.00043 0.00120
Si14 -0.00003 -0.00005 0.00015
Si15 0.00010 -0.00010 0.00065
Si16 -0.00028 -0.00030 -0.00018
Si17 -0.00009 -0.00023 -0.00039
Si18 0.00064 -0.00012 0.00031
Ti1 0.00043 -0.00029 0.00028
Ti2 -0.00013 0.00035 -0.00008
Ti3 -0.00033 0.00014 0.00136
Ti4 -0.00077 0.00051 -0.00139
Ti5 -0.00089 0.00000 0.00084
Ti6 0.00039 -0.00010 -0.00032
Ti7 0.00044 -0.00065 0.00051
Ti8 0.00135 0.00039 -0.00004
Ti9 0.00102 -0.00090 -0.00096
Ti10 -0.00026 -0.00001 -0.00007
Ti11 -0.00056 -0.00087 -0.00044
Ti12 0.00012 0.00028 -0.00108
Ti13 0.00177 0.00091 0.00018
Ti14 -0.00053 0.00056 -0.00040
Ti15 -0.00003 0.00006 0.00033
Ti16 -0.00106 0.00058 0.00008
Ti17 -0.00065 -0.00030 0.00071
Ti18 -0.00076 0.00001 0.00265
Ba1 -0.00208 -0.00097 -0.00001
Ba2 0.00464 0.00235 0.00166
Ba3 0.00038 0.00025 -0.00027
Ba4 0.00012 0.00073 -0.00234
Ba5 -0.00113 0.00461 0.00131
Ba6 -0.03400 0.00380 -0.00905
Ba7 -0.00234 0.00042 0.00134
Ba8 0.00022 -0.00034 -0.00127
Ba9 -0.00133 -0.00111 0.00083
Ba10 0.00269 -0.00245 -0.00346
Ba11 0.00040 -0.00064 0.00020
Ba12 0.00006 -0.00057 -0.00049
Ba13 -0.00137 0.00040 0.00060
Ba14 -0.00133 0.00121 0.00071
Ba15 0.00027 -0.00028 -0.00034
Ba16 0.00084 0.00111 -0.00248
Ba17 0.00048 -0.00147 -0.00048
Ba18 0.00032 -0.00104 0.00245
Ba19 -0.00002 -0.00030 0.00075
Ba20 0.00019 0.00036 -0.00132
Ba21 0.01899 0.00162 0.00147
Ba22 0.00129 0.00175 -0.00198
Ba23 0.00033 -0.00045 0.00117
Ba24 0.00039 -0.00088 0.00257

Ba6 moved by -0.01493 -0.00002 -0.00140
Si1 0.00017 0.00227 -0.00068
Si2 -0.00019 0.00008 -0.00010
Si3 0.00065 -0.00008 -0.00089
Si4 -0.00016 -0.00278 0.00130
Si5 0.00011 0.00016 -0.00009
Si6 0.00019 -0.00022 -0.00001
Si7 -0.00008 0.00078 0.00021
Si8 -0.00045 0.00006 0.00006
Si9 -0.00028 -0.00075 -0.00022
Si10 -0.00767 0.00503 -0.00893
Si11 0.00068 0.00080 0.00085
Si12 -0.00017 0.00071 -0.00057
Si13 -0.00073 0.00026 0.00118
Si14 -0.00016 -0.00008 0.00024
Si15 -0.00006 -0.00001 0.00067
Si16 -0.00018 -0.00038 -0.00028
Si17 0.00001 -0.00015 -0.00089
Si18 0.00065 -0.00011 0.00039
Ti1 0.00037 -0.00023 0.00037
Ti2 -0.00006 0.00012 0.00080
Ti3 -0.00015 0.00047 0.00099
Ti4 -0.00069 0.00042 -0.00121
Ti5 -0.00065 -0.00003 0.00084
Ti6 0.00025 0.00001 0.00007
Ti7 0.00016 -0.00066 0.00127
Ti8 0.00125 0.00045 -0.00080
Ti9 0.00091 -0.00091 -0.00101
Ti10 -0.00010 -0.00011 -0.00022
Ti11 0.00038 -0.00065 0.00006
Ti12 -0.00017 0.00004 -0.00070
Ti13 0.00187 0.00097 0.00024
Ti14 -0.00052 0.00052 -0.00035
Ti15 -0.00019 0.00023 0.00052
Ti16 -0.00075 0.00072 -0.00025
Ti17 -0.00031 -0.00028 0.00058
Ti18 -0.00071 0.00002 0.00248
Ba1 -0.00256 0.00038 0.00139
Ba2 -0.00460 -0.00178 -0.00033
Ba3 0.00019 0.00026 -0.00026
Ba4 -0.00022 0.00119 -0.00183
Ba5 0.00325 0.00220 -0.00246
Ba6 0.03506 -0.00546 0.00848
Ba7 -0.00231 0.00059 0.00155
Ba8 0.00003 0.00083 0.00006
Ba9 0.00156 0.00110 0.00236
Ba10 -0.00327 -0.00431 0.00151
Ba11 0.00011 -0.00074 0.00035
Ba12 -0.00043 -0.00040 -0.00105
Ba13 -0.00248 0.00007 0.00034
Ba14 0.00083 -0.00087 0.00046
Ba15 0.00037 -0.00014 -0.00055
Ba16 -0.00052 -0.00037 0.00034
Ba17 0.00012 -0.00058 -0.00188
Ba18 0.00035 0.00024 0.00171
Ba19 -0.00001 -0.00035 0.00068
Ba20 -0.00007 -0.00103 -0.00020
Ba21 -0.02034 0.00188 -0.00110
Ba22 0.00098 0.00142 -0.00184
Ba23 0.00082 -0.00023 0.00083
Ba24 -0.00006 -0.00059 -0.00446

Ba6 moved by 0.00016 0.01495 0.00126
Si1 -0.00004 0.00587 0.00152
Si2 -0.00026 -0.00005 -0.00013
Si3 0.00062 -0.00015 -0.00083
Si4 -0.00006 -0.00268 0.00135
Si5 -0.00002 0.00027 -0.00002
Si6 0.00016 -0.00018 0.00005
Si7 -0.00006 0.00084 0.00019
Si8 -0.00015 -0.00003 -0.00026
Si9 -0.00027 -0.00074 -0.00012
Si10 -0.00192 0.00323 -0.00563
Si11 0.00024 0.00044 0.00047
Si12 -0.00014 0.00079 -0.00056
Si13 -0.00089 0.00019 0.00120
Si14 -0.00018 -0.00013 0.00021
Si15 0.00000 -0.00009 0.00065
Si16 -0.00016 -0.00033 -0.00028
Si17 0.00003 -0.00016 -0.00075
Si18 0.00060 -0.00008 0.00038
Ti1 0.00034 -0.00025 0.00034
Ti2 -0.00006 0.00044 0.00013
Ti3 -0.00031 0.00029 0.00109
Ti4 -0.00070 0.00039 -0.00150
Ti5 -0.00060 0.00006 0.00087
Ti6 0.00039 0.00004 -0.00016
Ti7 0.00000 -0.00065 0.00089
Ti8 0.00134 0.00039 -0.00035
Ti9 0.00095 -0.00098 -0.00094
Ti10 -0.00017 -0.00018 -0.00027
Ti11 -0.00001 -0.00100 -0.00055
Ti12 0.00003 0.00023 -0.00098
Ti13 0.00182 0.00093 0.00017
Ti14 -0.00054 0.00055 -0.00028
Ti15 -0.00013 0.00028 0.00040
Ti16 -0.00096 0.00059 -0.00023
Ti17 -0.00032 -0.00038 0.00051
Ti18 -0.00065 0.00002 0.00269
Ba1 -0.00277 0.00024 0.00105
Ba2 0.00169 0.00420 0.00158
Ba3 0.00029 0.00023 -0.00041
Ba4 -0.00032 0.00056 -0.00292
Ba5 0.00220 0.00241 0.00218
Ba6 0.00425 -0.02628 -0.00111
Ba7 -0.00245 0.00047 0.00148
Ba8 -0.00042 0.00096 0.00040
Ba9 -0.00117 0.00701 0.00047
Ba10 -0.00068 -0.00397 -0.00116
Ba11 0.00032 -0.00073 0.00041
Ba12 -0.00022 -0.00069 -0.00051
Ba13 -0.00160 0.00043 0.00088
Ba14 0.00034 0.00760 0.00100
Ba15 0.00025 -0.00026 -0.00044
Ba16 0.00085 0.00089 -0.00170
Ba17 -0.00098 -0.00111 -0.00092
Ba18 0.00024 -0.00075 0.00164
Ba19 0.00002 -0.00023 0.00068
Ba20 0.00017 -0.00022 -0.00011
Ba21 0.00015 0.00022 -0.00020
Ba22 0.00082 0.00144 -0.00240
Ba23 0.00070 -0.00042 0.00104
Ba24 0.00034 0.00021 -0.00025

Ba6 moved by -0.00016 -0.01495 -0.00126
Si1 0.00239 -0.00261 -0.00279
Si2 0.00002 0.00018 -0.00022
Si3 0.00060 -0.00002 -0.00092
Si4 -0.00023 -0.00280 0.00135
Si5 -0.00011 0.00022 -0.00039
Si6 0.00015 -0.00026 -0.00006
Si7 -0.00013 0.00088 0.00019
Si8 -0.00006 0.00012 -0.00005
Si9 -0.00031 -0.00082 -0.00030
Si10 0.00462 -0.00607 0.00208
Si11 0.00056 0.00088 0.00095
Si12 -0.00017 0.00072 -0.00054
Si13 -0.00066 0.00050 0.00119
Si14 -0.00001 0.00000 0.00018
Si15 0.00004 -0.00001 0.00067
Si16 -0.00029 -0.00035 -0.00018
Si17 -0.00011 -0.00023 -0.00053
Si18 0.00068 -0.00014 0.00032
Ti1 0.00047 -0.00027 0.00031
Ti2 -0.00013 0.00004 0.00060
Ti3 -0.00017 0.00032 0.00125
Ti4 -0.00076 0.00054 -0.00110
Ti5 -0.00095 -0.00009 0.00081
Ti6 0.00025 -0.00014 -0.00009
Ti7 0.00059 -0.00066 0.00087
Ti8 0.00126 0.00045 -0.00049
Ti9 0.00097 -0.00083 -0.00103
Ti10 -0.00019 0.00006 -0.00003
Ti11 -0.00016 -0.00052 0.00016
Ti12 -0.00008 0.00009 -0.00080
Ti13 0.00181 0.00095 0.00025
Ti14 -0.00051 0.00052 -0.00047
Ti15 -0.00009 0.00002 0.00044
Ti16 -0.00085 0.00070 0.00006
Ti17 -0.00063 -0.00021 0.00079
Ti18 -0.00082 0.00001 0.00244
Ba1 -0.00187 -0.00083 0.00034
Ba2 -0.00165 -0.00361 -0.00023
Ba3 0.00027 0.00028 -0.00012
Ba4 0.00022 0.00135 -0.00124
Ba5 -0.00007 0.00438 -0.00334
Ba6 -0.00304 0.02435 0.00070
Ba7 -0.00220 0.00055 0.00141
Ba8 0.00067 -0.00048 -0.00163
Ba9 0.00144 -0.00720 0.00276
Ba10 0.00014 -0.00279 -0.00084
Ba11 0.00019 -0.00064 0.00014
Ba12 -0.00016 -0.00029 -0.00103
Ba13 -0.00226 0.00002 0.00008
Ba14 -0.00082 -0.00708 0.00018
Ba15 0.00039 -0.00016 -0.00046
Ba16 -0.00052 -0.00015 -0.00045
Ba17 0.00158 -0.00092 -0.00146
Ba18 0.00042 -0.00003 0.00252
Ba19 -0.00005 -0.00042 0.00075
Ba20 -0.00004 -0.00045 -0.00142
Ba21 -0.00152 0.00317 0.00049
Ba22 0.00145 0.00174 -0.00143
Ba23 0.00045 -0.00027 0.00096
Ba24 0.00001 -0.00169 -0.00162

Ba6 moved by 0.00261 0.00430 0.01413
Si1 -0.00030 0.00536 0.00332
Si2 -0.00026 0.00010 -0.00020
Si3 0.00066 -0.00021 -0.00089
Si4 -0.00023 -0.00258 0.00153
Si5 -0.00006 0.00043 0.00026
Si6 0.00018 -0.00020 0.00002
Si7 -0.00015 0.00085 0.00024
Si8 0.00010 -0.00005 0.00073
Si9 -0.00025 -0.00072 -0.00018
Si10 0.00915 -0.00713 0.00622
Si11 0.00028 0.00054 0.00105
Si12 -0.00022 0.00084 -0.00051
Si13 -0.00072 0.00029 0.00132
Si14 -0.00009 -0.00010 0.00031
Si15 0.00011 -0.00010 0.00068
Si16 -0.00026 -0.00040 -0.00032
Si17 -0.00011 -0.00020 -0.00054
Si18 0.00063 -0.00022 0.00028
Ti1 0.00035 -0.00031 0.00027
Ti2 -0.00006 0.00048 0.00029
Ti3 -0.00029 0.00037 0.00118
Ti4 -0.00074 0.00051 -0.00140
Ti5 -0.00095 -0.00016 0.00070
Ti6 0.00038 -0.00014 -0.00019
Ti7 0.00007 -0.00067 0.00031
Ti8 0.00119 0.00047 -0.00022
Ti9 0.00091 -0.00081 -0.00083
Ti10 -0.00013 0.00004 -0.00020
Ti11 -0.00024 -0.00069 -0.00032
Ti12 0.00002 0.00018 -0.00083
Ti13 0.00189 0.00099 0.00007
Ti14 -0.00059 0.00066 -0.00042
Ti15 -0.00012 0.00013 0.00063
Ti16 -0.00097 0.00059 0.00037
Ti17 -0.00035 -0.00038 -0.00100
Ti18 -0.00068 0.00015 0.00268
Ba1 -0.00317 0.00004 0.00145
Ba2 0.00161 0.00203 0.00210
Ba3 0.00027 0.00028 -0.00051
Ba4 -0.00020 -0.00005 -0.00279
Ba5 0.00270 0.00540 0.00837
Ba6 -0.00961 -0.00580 -0.02993
Ba7 -0.00248 0.00044 0.00128
Ba8 -0.00101 0.00168 0.00063
Ba9 -0.00075 0.00154 0.00066
Ba10 -0.00349 -0.00419 0.00193
Ba11 0.00032 -0.00071 0.00033
Ba12 -0.00012 -0.00069 -0.00045
Ba13 -0.00169 0.00012 0.00095
Ba14 0.00028 0.00286 -0.00005
Ba15 0.00029 -0.00019 -0.00040
Ba16 -0.00135 -0.00096 -0.00022
Ba17 0.00076 -0.00086 -0.00087
Ba18 0.00013 -0.00093 0.00225
Ba19 0.00004 -0.00035 0.00075
Ba20 0.00014 0.00037 -0.00123
Ba21 0.00427 0.00185 -0.00177
Ba22 0.00126 0.00126 -0.00219
Ba23 0.00061 -0.00035 0.00109
Ba24 0.00300 -0.00069 0.00417

Ba6 moved by -0.00261 -0.00430 -0.01413
Si1 0.00265 -0.00207 -0.00459
Si2 0.00001 0.00002 -0.00014
Si3 0.00056 0.00005 -0.00085
Si4 -0.00006 -0.00290 0.00118
Si5 -0.00007 0.00006 -0.00068
Si6 0.00013 -0.00024 -0.00003
Si7 -0.00004 0.00087 0.00014
Si8 -0.00032 0.00014 -0.00105
Si9 -0.00033 -0.00085 -0.00024
Si10 -0.00632 0.00412 -0.00966
Si11 0.00053 0.00079 0.00036
Si12 -0.00009 0.00066 -0.00059
Si13 -0.00083 0.00040 0.00107
Si14 -0.00010 -0.00003 0.00008
Si15 -0.00007 0.00000 0.00064
Si16 -0.00020 -0.00028 -0.00015
Si17 0.00003 -0.00019 -0.00074
Si18 0.00066 0.00000 0.00042
Ti1 0.00046 -0.00021 0.00039
Ti2 -0.00013 0.00001 0.00044
Ti3 -0.00019 0.00024 0.00116
Ti4 -0.00073 0.00042 -0.00120
Ti5 -0.00060 0.00012 0.00098
Ti6 0.00027 0.00005 -0.00007
Ti7 0.00051 -0.00064 0.00145
Ti8 0.00141 0.00037 -0.00062
Ti9 0.00101 -0.00099 -0.00114
Ti10 -0.00023 -0.00016 -0.00010
Ti11 0.00006 -0.00082 -0.00007
Ti12 -0.00008 0.00014 -0.00096
Ti13 0.00175 0.00088 0.00035
Ti14 -0.00046 0.00042 -0.00033
Ti15 -0.00010 0.00017 0.00021
Ti16 -0.00084 0.00069 -0.00054
Ti17 -0.00060 -0.00021 0.00235
Ti18 -0.00079 -0.00012 0.00246
Ba1 -0.00146 -0.00063 -0.00007
Ba2 -0.00157 -0.00142 -0.00074
Ba3 0.00029 0.00023 -0.00003
Ba4 0.00009 0.00196 -0.00137
Ba5 -0.00056 0.00142 -0.00940
Ba6 0.01080 0.00401 0.02942
Ba7 -0.00217 0.00057 0.00161
Ba8 0.00129 -0.00122 -0.00187
Ba9 0.00098 -0.00154 0.00253
Ba10 0.00289 -0.00258 -0.00392
Ba11 0.00019 -0.00066 0.00022
Ba12 -0.00025 -0.00028 -0.00110
Ba13 -0.00215 0.00034 0.00000
Ba14 -0.00077 -0.00253 0.00120
Ba15 0.00035 -0.00023 -0.00049
Ba16 0.00171 0.00171 -0.00193
Ba17 -0.00017 -0.00117 -0.00149
Ba18 0.00053 0.00013 0.00192
Ba19 -0.00007 -0.00030 0.00069
Ba20 -0.00002 -0.00105 -0.00030
Ba21 -0.00564 0.00153 0.00204
Ba22 0.00101 0.00191 -0.00164
Ba23 0.00054 -0.00034 0.00091
Ba24 -0.00273 -0.00079 -0.00616

Ba7 moved by 0.01493 0.00002 0.00140
Si1 0.00141 0.00162 -0.00078
Si2 -0.00023 0.00008 -0.00049
Si3 0.00116 0.00132 -0.00009
Si4 0.00346 -0.00743 0.00186
Si5 -0.00033 0.00035 -0.00034
Si6 -0.00064 -0.00025 -0.00038
Si7 0.01378 -0.00792 -0.01022
Si8 -0.00019 0.00002 -0.00021
Si9 0.00137 0.00035 0.00723
Si10 0.00156 -0.00128 -0.00185
Si11 0.00040 0.00051 0.00068
Si12 -0.00062 0.00011 -0.00023
Si13 0.00032 -0.00132 0.00037
Si14 -0.00033 -0.00006 0.00037
Si15 -0.00061 0.00037 0.00149
Si16 -0.00063 -0.00008 0.00002
Si17 -0.00028 -0.00039 -0.00015
Si18 0.00077 -0.00009 0.00051
Ti1 0.00046 -0.00032 0.00086
Ti2 0.00011 0.00053 0.00110
Ti3 -0.00023 0.00000 0.00020
Ti4 -0.00125 0.00070 0.00062
Ti5 -0.00069 0.00014 0.00135
Ti6 0.00293 0.00234 -0.00434
Ti7 0.00077 -0.00044 0.00083
Ti8 0.00123 -0.00005 0.00011
Ti9 0.00126 -0.00087 -0.00098
Ti10 -0.00042 0.00005 -0.00036
Ti11 -0.00010 -0.00047 -0.00051
Ti12 0.00028 -0.00052 -0.00076
Ti13 0.00458 -0.00267 0.00649
Ti14 -0.00114 0.00009 0.00023
Ti15 0.00055 -0.00045 -0.00072
Ti16 -0.00070 0.00079 0.00043
Ti17 -0.00081 0.00021 0.00089
Ti18 -0.00070 -0.00094 -0.00022
Ba1 -0.00207 -0.00002 0.00052
Ba2 0.00006 0.00030 0.00073
Ba3 0.00798 0.00673 0.00475
Ba4 -0.00012 0.00101 -0.00210
Ba5 0.00029 0.00395 0.00102
Ba6 0.00060 -0.00105 -0.00024
Ba7 -0.05635 0.00198 -0.00492
Ba8 0.00008 0.00011 -0.00070
Ba9 0.00021 -0.00001 0.00159
Ba10 0.00022 -0.00349 -0.00251
Ba11 0.00040 -0.00084 0.00072
Ba12 -0.00022 -0.00050 -0.00112
Ba13 -0.00208 0.00068 0.00123
Ba14 -0.00024 0.00018 0.00056
Ba15 0.00096 0.00195 -0.00111
Ba16 0.00033 0.00053 -0.00103
Ba17 0.00006 -0.00074 -0.00111
Ba18 0.00037 -0.00052 0.00219
Ba19 -0.00011 0.00016 0.00061
Ba20 -0.00004 -0.00032 -0.00068
Ba21 -0.00070 0.00160 0.00029
Ba22 0.00096 0.00179 -0.00179
Ba23 0.02268 0.00330 0.00101
Ba24 0.00017 -0.00080 -0.00091

Ba7 moved by -0.01493 -0.00002 -0.00140
Si1 0.00106 0.00150 -0.00066
Si2 -0.00001 0.00005 0.00014
Si3 0.00005 -0.00149 -0.00167
Si4 -0.00380 0.00212 0.00085
Si5 0.00019 0.00014 -0.00008
Si6 0.00095 -0.00021 0.00036
Si7 -0.01430 0.00988 0.01091
Si8 -0.00003 0.00007 -0.00010
Si9 -0.00195 -0.00189 -0.00749
Si10 0.00105 -0.00153 -0.00179
Si11 0.00041 0.00082 0.00073
Si12 0.00031 0.00141 -0.00088
Si13 -0.00186 0.00199 0.00198
Si14 0.00013 -0.00007 0.00002
Si15 0.00066 -0.00045 -0.00015
Si16 0.00017 -0.00058 -0.00046
Si17 0.00019 0.00000 -0.00114
Si18 0.00050 -0.00014 0.00019
Ti1 0.00033 -0.00019 -0.00020
Ti2 -0.00031 -0.00004 -0.00035
Ti3 -0.00026 0.00059 0.00209
Ti4 -0.00021 0.00022 -0.00324
Ti5 -0.00085 -0.00016 0.00035
Ti6 -0.00226 -0.00246 0.00413
Ti7 -0.00018 -0.00087 0.00093
Ti8 0.00136 0.00089 -0.00096
Ti9 0.00066 -0.00095 -0.00100
Ti10 0.00005 -0.00017 0.00006
Ti11 -0.00006 -0.00106 0.00013
Ti12 -0.00034 0.00083 -0.00102
Ti13 -0.00098 0.00447 -0.00596
Ti14 0.00011 0.00097 -0.00100
Ti15 -0.00076 0.00076 0.00158
Ti16 -0.00110 0.00049 -0.00061
Ti17 -0.00015 -0.00080 0.00041
Ti18 -0.00078 0.00098 0.00526
Ba1 -0.00252 -0.00057 0.00085
Ba2 -0.00001 0.00032 0.00062
Ba3 -0.00732 -0.00602 -0.00516
Ba4 0.00002 0.00090 -0.00206
Ba5 0.00187 0.00286 -0.00204
Ba6 0.00062 -0.00084 0.00004
Ba7 0.05200 -0.00139 0.00732
Ba8 0.00016 0.00036 -0.00052
Ba9 0.00003 -0.00002 0.00159
Ba10 -0.00076 -0.00327 0.00056
Ba11 0.00011 -0.00053 -0.00018
Ba12 -0.00016 -0.00047 -0.00042
Ba13 -0.00177 -0.00020 -0.00026
Ba14 -0.00024 0.00020 0.00061
Ba15 -0.00029 -0.00234 0.00024
Ba16 0.00000 0.00021 -0.00112
Ba17 0.00054 -0.00128 -0.00127
Ba18 0.00030 -0.00029 0.00198
Ba19 0.00010 -0.00082 0.00081
Ba20 0.00017 -0.00034 -0.00085
Ba21 -0.00065 0.00180 0.00001
Ba22 0.00128 0.00138 -0.00202
Ba23 -0.02166 -0.00414 0.00085
Ba24 0.00014 -0.00066 -0.00098

Ba7 moved by 0.00016 0.01495 0.00126
Si1 0.00134 0.00108 -0.00124
Si2 -0.00027 0.00000 -0.00029
Si3 0.00048 -0.00053 -0.00088
Si4 -0.00385 0.00406 0.00078
Si5 -0.00011 0.00025 -0.00002
Si6 0.00044 -0.00047 -0.00044
Si7 -0.01080 0.00457 0.00741
Si8 -0.00019 0.00000 -0.00017
Si9 -0.00097 0.00024 -0.00124
Si10 0.00132 -0.00159 -0.00164
Si11 0.00059 0.00050 0.00065
Si12 0.00092 0.00114 -0.00081
Si13 -0.00090 0.00369 0.00241
Si14 -0.00019 0.00003 -0.00003
Si15 0.00055 0.00027 0.00094
Si16 -0.00090 0.00086 -0.00047
Si17 0.00001 -0.00012 -0.00083
Si18 0.00054 0.00020 0.00042
Ti1 0.00068 -0.00005 0.00106
Ti2 -0.00013 0.00031 -0.00002
Ti3 -0.00079 0.00064 0.00197
Ti4 0.00095 0.00042 -0.00270
Ti5 -0.00082 0.00021 0.00064
Ti6 -0.00060 0.00092 0.00019
Ti7 0.00106 -0.00053 0.00076
Ti8 0.00211 0.00058 -0.00046
Ti9 0.00048 -0.00183 -0.00088
Ti10 -0.00046 0.00007 -0.00016
Ti11 -0.00035 -0.00043 -0.00020
Ti12 -0.00003 -0.00024 -0.00073
Ti13 -0.00210 0.00320 -0.00669
Ti14 -0.00039 0.00042 -0.00065
Ti15 0.00002 -0.00032 0.00025
Ti16 -0.00108 0.00081 -0.00038
Ti17 -0.00055 -0.00047 0.00052
Ti18 -0.00074 -0.00039 0.00321
Ba1 -0.00117 0.00160 0.00052
Ba2 0.00001 0.00022 0.00071
Ba3 0.01001 0.00820 0.00553
Ba4 -0.00001 0.00105 -0.00200
Ba5 0.00184 0.00285 -0.00187
Ba6 0.00052 -0.00098 -0.00016
Ba7 -0.00120 -0.03162 -0.00360
Ba8 0.00001 0.00013 -0.00061
Ba9 0.00019 -0.00020 0.00116
Ba10 -0.00059 -0.00272 -0.00109
Ba11 0.00006 -0.00179 0.00003
Ba12 -0.00015 -0.00043 -0.00060
Ba13 -0.00140 0.00329 0.00272
Ba14 -0.00035 0.00019 0.00050
Ba15 0.00232 0.00419 -0.00153
Ba16 0.00017 0.00041 -0.00101
Ba17 0.00056 -0.00099 -0.00147
Ba18 0.00051 -0.00026 0.00205
Ba19 0.00044 -0.00077 0.00089
Ba20 0.00006 -0.00027 -0.00073
Ba21 -0.00070 0.00161 0.00012
Ba22 0.00118 0.00089 -0.00152
Ba23 0.00223 -0.00141 0.00254
Ba24 0.00013 -0.00067 -0.00093

Ba7 moved by -0.00016 -0.01495 -0.00126
Si1 0.00111 0.00203 -0.00020
Si2 0.00002 0.00012 -0.00006
Si3 0.00073 0.00038 -0.00088
Si4 0.00335 -0.00926 0.00189
Si5 -0.00003 0.00025 -0.00040
Si6 -0.00013 0.00002 0.00042
Si7 0.01043 -0.00286 -0.00690
Si8 -0.00003 0.00009 -0.00016
Si9 0.00039 -0.00179 0.00077
Si10 0.00129 -0.00123 -0.00200
Si11 0.00021 0.00082 0.00076
Si12 -0.00125 0.00038 -0.00030
Si13 -0.00055 -0.00324 -0.00006
Si14 0.00000 -0.00015 0.00042
Si15 -0.00050 -0.00037 0.00037
Si16 0.00045 -0.00155 0.00001
Si17 -0.00009 -0.00027 -0.00044
Si18 0.00074 -0.00043 0.00027
Ti1 0.00012 -0.00046 -0.00040
Ti2 -0.00007 0.00016 0.00075
Ti3 0.00029 -0.00002 0.00037
Ti4 -0.00240 0.00052 0.00007
Ti5 -0.00072 -0.00024 0.00105
Ti6 0.00125 -0.00104 -0.00039
Ti7 -0.00046 -0.00079 0.00101
Ti8 0.00050 0.00024 -0.00036
Ti9 0.00143 0.00005 -0.00111
Ti10 0.00012 -0.00019 -0.00015
Ti11 0.00018 -0.00109 -0.00017
Ti12 -0.00005 0.00056 -0.00107
Ti13 0.00577 -0.00130 0.00720
Ti14 -0.00068 0.00065 -0.00012
Ti15 -0.00025 0.00063 0.00060
Ti16 -0.00072 0.00049 0.00020
Ti17 -0.00040 -0.00011 0.00078
Ti18 -0.00072 0.00042 0.00193
Ba1 -0.00342 -0.00216 0.00084
Ba2 0.00004 0.00040 0.00064
Ba3 -0.00921 -0.00757 -0.00594
Ba4 -0.00009 0.00085 -0.00217
Ba5 0.00032 0.00398 0.00081
Ba6 0.00070 -0.00091 -0.00004
Ba7 -0.00340 0.03240 0.00628
Ba8 0.00023 0.00035 -0.00061
Ba9 0.00005 0.00017 0.00203
Ba10 0.00002 -0.00403 -0.00087
Ba11 0.00044 0.00040 0.00052
Ba12 -0.00022 -0.00054 -0.00096
Ba13 -0.00246 -0.00287 -0.00182
Ba14 -0.00014 0.00019 0.00067
Ba15 -0.00168 -0.00468 0.00071
Ba16 0.00016 0.00034 -0.00113
Ba17 0.00003 -0.00103 -0.00090
Ba18 0.00017 -0.00054 0.00212
Ba19 -0.00046 0.00011 0.00053
Ba20 0.00006 -0.00040 -0.00081
Ba21 -0.00065 0.00178 0.00018
Ba22 0.00108 0.00230 -0.00230
Ba23 -0.00112 0.00081 -0.00054
Ba24 0.00019 -0.00079 -0.00096

Ba7 moved by 0.00261 0.00430 0.01413
Si1 0.00061 0.00132 -0.00077
Si2 -0.00040 0.00018 -0.00014
Si3 0.00056 -0.00104 -0.00123
Si4 0.00030 -0.00250 0.00202
Si5 -0.00028 0.00055 -0.00001
Si6 0.00040 0.00000 -0.00053
Si7 -0.01039 0.00760 0.00609
Si8 -0.00003 -0.00009 -0.00015
Si9 0.00013 0.00047 0.01613
Si10 0.00181 -0.00170 -0.00143
Si11 0.00043 0.00061 0.00053
Si12 -0.00095 0.00077 -0.00041
Si13 -0.00071 0.00009 0.00251
Si14 -0.00030 -0.00022 -0.00002
Si15 -0.00022 0.00043 0.00025
Si16 -0.00079 -0.00032 -0.00101
Si17 0.00007 -0.00020 -0.00010
Si18 0.00051 -0.00024 0.00033
Ti1 0.00050 -0.00064 0.00161
Ti2 -0.00026 0.00078 0.00058
Ti3 -0.00057 -0.00018 0.00265
Ti4 -0.00056 -0.00071 -0.00183
Ti5 -0.00073 0.00045 0.00114
Ti6 0.00058 -0.00158 0.00489
Ti7 0.00096 -0.00066 0.00105
Ti8 0.00229 0.00021 0.00149
Ti9 0.00081 -0.00082 -0.00118
Ti10 0.00006 -0.00058 -0.00054
Ti11 -0.00010 -0.00070 0.00020
Ti12 0.00037 0.00051 -0.00159
Ti13 0.00502 -0.00296 0.00319
Ti14 -0.00060 0.00015 0.00087
Ti15 -0.00007 -0.00015 0.00009
Ti16 0.00005 0.00148 -0.00024
Ti17 -0.00104 -0.00059 0.00092
Ti18 -0.00026 -0.00058 0.00052
Ba1 -0.00216 0.00065 0.00062
Ba2 0.00014 0.00032 0.00071
Ba3 0.00832 0.00822 0.00329
Ba4 -0.00026 0.00101 -0.00213
Ba5 0.00213 0.00017 0.00950
Ba6 0.00050 -0.00093 -0.00030
Ba7 -0.01279 -0.00923 -0.04557
Ba8 0.00003 0.00025 -0.00075
Ba9 -0.00004 -0.00015 0.00130
Ba10 -0.00196 -0.00322 -0.00202
Ba11 0.00031 -0.00110 0.00061
Ba12 -0.00012 -0.00059 -0.00100
Ba13 -0.00094 0.00266 0.00264
Ba14 -0.00032 0.00031 0.00050
Ba15 0.00124 0.00030 -0.00075
Ba16 0.00025 0.00042 -0.00100
Ba17 0.00062 -0.00103 -0.00118
Ba18 0.00035 -0.00045 0.00229
Ba19 -0.00010 -0.00038 0.00057
Ba20 -0.00015 -0.00037 -0.00058
Ba21 -0.00053 0.00174 0.00029
Ba22 0.00082 0.00191 -0.00197
Ba23 0.00721 0.00103 0.00014
Ba24 0.00025 -0.00069 -0.00109

Ba7 moved by -0.00261 -0.00430 -0.01413
Si1 0.00187 0.00180 -0.00066
Si2 0.00014 -0.00005 -0.00022
Si3 0.00064 0.00090 -0.00051
Si4 -0.00057 -0.00300 0.00072
Si5 0.00015 -0.00006 -0.00041
Si6 -0.00009 -0.00044 0.00051
Si7 0.01006 -0.00585 -0.00574
Si8 -0.00018 0.00017 -0.00017
Si9 -0.00052 -0.00209 -0.01567
Si10 0.00079 -0.00111 -0.00220
Si11 0.00038 0.00071 0.00088
Si12 0.00064 0.00074 -0.00069
Si13 -0.00086 0.00061 -0.00013
Si14 0.00012 0.00009 0.00041
Si15 0.00025 -0.00053 0.00107
Si16 0.00033 -0.00037 0.00057
Si17 -0.00014 -0.00019 -0.00117
Si18 0.00078 0.00002 0.00036
Ti1 0.00030 0.00012 -0.00093
Ti2 0.00006 -0.00029 0.00016
Ti3 0.00004 0.00083 -0.00020
Ti4 -0.00091 0.00161 -0.00076
Ti5 -0.00080 -0.00048 0.00056
Ti6 0.00008 0.00149 -0.00504
Ti7 -0.00035 -0.00066 0.00072
Ti8 0.00031 0.00061 -0.00226
Ti9 0.00111 -0.00099 -0.00080
Ti10 -0.00043 0.00048 0.00024
Ti11 -0.00008 -0.00082 -0.00057
Ti12 -0.00043 -0.00020 -0.00021
Ti13 -0.00139 0.00479 -0.00274
Ti14 -0.00045 0.00090 -0.00158
Ti15 -0.00015 0.00044 0.00076
Ti16 -0.00185 -0.00019 0.00006
Ti17 0.00008 0.00001 0.00038
Ti18 -0.00120 0.00062 0.00455
Ba1 -0.00247 -0.00125 0.00075
Ba2 -0.00009 0.00030 0.00065
Ba3 -0.00761 -0.00758 -0.00382
Ba4 0.00016 0.00091 -0.00204
Ba5 0.00000 0.00672 -0.01075
Ba6 0.00072 -0.00096 0.00010
Ba7 0.00802 0.01010 0.04745
Ba8 0.00022 0.00023 -0.00047
Ba9 0.00028 0.00012 0.00189
Ba10 0.00141 -0.00354 0.00005
Ba11 0.00021 -0.00027 -0.00007
Ba12 -0.00025 -0.00038 -0.00055
Ba13 -0.00292 -0.00227 -0.00175
Ba14 -0.00016 0.00007 0.00067
Ba15 -0.00060 -0.00069 -0.00012
Ba16 0.00009 0.00032 -0.00114
Ba17 -0.00002 -0.00099 -0.00119
Ba18 0.00033 -0.00035 0.00187
Ba19 0.00009 -0.00027 0.00087
Ba20 0.00028 -0.00030 -0.00096
Ba21 -0.00082 0.00165 0.00001
Ba22 0.00145 0.00126 -0.00185
Ba23 -0.00610 -0.00168 0.00186
Ba24 0.00007 -0.00076 -0.00080

Ba8 moved by 0.01493 0.00002 0.00140
Si1 0.00136 0.00142 -0.00071
Si2 0.00561 -0.00368 -0.00744
Si3 0.00059 -0.00015 -0.00090
Si4 -0.00006 -0.00275 0.00141
Si5 0.00424 0.00126 0.00739
Si6 -0.00011 -0.00021 0.00019
Si7 -0.00016 0.00105 0.00027
Si8 0.00170 0.00377 -0.00496
Si9 -0.00010 -0.00087 -0.00007
Si10 0.00100 -0.00139 -0.00184
Si11 0.00030 0.00036 0.00072
Si12 -0.00005 0.00090 -0.00047
Si13 -0.00077 0.00029 0.00115
Si14 0.00000 -0.00029 0.00043
Si15 0.00007 -0.00006 0.00068
Si16 -0.00012 -0.00036 -0.00039
Si17 -0.00064 0.00050 -0.00025
Si18 0.00077 -0.00079 0.00056
Ti1 0.00183 -0.00099 -0.00021
Ti2 0.00058 -0.00005 -0.00082
Ti3 -0.00010 0.00079 0.00265
Ti4 -0.00154 0.00106 -0.00150
Ti5 0.00053 -0.00061 -0.00042
Ti6 0.00033 -0.00029 0.00017
Ti7 0.00127 -0.00173 0.00132
Ti8 0.00047 -0.00048 -0.00149
Ti9 0.00133 -0.00025 -0.00108
Ti10 -0.00025 -0.00054 0.00011
Ti11 0.00087 0.00090 -0.00096
Ti12 -0.00064 -0.00054 -0.00055
Ti13 0.00156 0.00102 0.00030
Ti14 -0.00042 0.00028 -0.00025
Ti15 0.00111 0.00051 -0.00019
Ti16 -0.00019 0.00142 0.00044
Ti17 0.00032 -0.00041 0.00350
Ti18 -0.00078 0.00032 0.00308
Ba1 -0.00225 -0.00029 0.00078
Ba2 0.00022 -0.00035 0.00513
Ba3 0.00033 0.00038 -0.00035
Ba4 0.00834 0.00240 -0.00097
Ba5 0.00106 0.00332 -0.00049
Ba6 0.00074 -0.00132 -0.00111
Ba7 -0.00236 0.00041 0.00137
Ba8 -0.03448 0.00181 -0.00195
Ba9 0.00064 -0.00006 0.00117
Ba10 -0.00019 -0.00344 -0.00116
Ba11 0.00033 -0.00061 0.00016
Ba12 -0.00140 -0.00217 -0.00044
Ba13 -0.00191 0.00027 0.00055
Ba14 0.00003 0.00022 0.00047
Ba15 0.00041 -0.00023 -0.00062
Ba16 -0.00132 0.00086 -0.00095
Ba17 0.00027 -0.00106 -0.00148
Ba18 0.00011 0.00008 0.00186
Ba19 -0.00017 -0.00035 0.00064
Ba20 0.00031 -0.00019 -0.00068
Ba21 -0.00058 0.00142 -0.00007
Ba22 0.00107 0.00163 -0.00193
Ba23 0.00057 -0.00037 0.00089
Ba24 0.01027 -0.00178 -0.00071

Ba8 moved by -0.01493 -0.00002 -0.00140
Si1 0.00111 0.00169 -0.00071
Si2 -0.00578 0.00370 0.00690
Si3 0.00061 -0.00001 -0.00085
Si4 -0.00024 -0.00274 0.00130
Si5 -0.00453 -0.00079 -0.00817
Si6 0.00042 -0.00024 -0.00021
Si7 -0.00003 0.00067 0.00010
Si8 -0.00195 -0.00365 0.00462
Si9 -0.00048 -0.00070 -0.00035
Si10 0.00161 -0.00142 -0.00179
Si11 0.00052 0.00096 0.00069
Si12 -0.00027 0.00061 -0.00063
Si13 -0.00077 0.00040 0.00123
Si14 -0.00019 0.00017 -0.00004
Si15 -0.00004 -0.00004 0.00065
Si16 -0.00034 -0.00033 -0.00007
Si17 0.00056 -0.00088 -0.00101
Si18 0.00051 0.00055 0.00013
Ti1 -0.00101 0.00047 0.00082
Ti2 -0.00077 0.00055 0.00155
Ti3 -0.00038 -0.00018 -0.00028
Ti4 0.00008 -0.00014 -0.00111
Ti5 -0.00209 0.00057 0.00223
Ti6 0.00031 0.00020 -0.00043
Ti7 -0.00062 0.00041 0.00045
Ti8 0.00212 0.00132 0.00069
Ti9 0.00059 -0.00154 -0.00090
Ti10 -0.00011 0.00043 -0.00040
Ti11 -0.00104 -0.00243 0.00060
Ti12 0.00059 0.00085 -0.00121
Ti13 0.00208 0.00086 0.00012
Ti14 -0.00062 0.00081 -0.00050
Ti15 -0.00134 -0.00023 0.00104
Ti16 -0.00162 -0.00013 -0.00061
Ti17 -0.00122 -0.00012 -0.00224
Ti18 -0.00069 -0.00029 0.00207
Ba1 -0.00237 -0.00030 0.00060
Ba2 -0.00020 0.00096 -0.00374
Ba3 0.00023 0.00014 -0.00018
Ba4 -0.00841 -0.00059 -0.00324
Ba5 0.00109 0.00351 -0.00061
Ba6 0.00048 -0.00058 0.00089
Ba7 -0.00229 0.00061 0.00152
Ba8 0.03479 -0.00124 0.00124
Ba9 -0.00039 0.00003 0.00200
Ba10 -0.00037 -0.00332 -0.00081
Ba11 0.00018 -0.00077 0.00039
Ba12 0.00101 0.00120 -0.00110
Ba13 -0.00195 0.00019 0.00040
Ba14 -0.00053 0.00017 0.00070
Ba15 0.00023 -0.00018 -0.00027
Ba16 0.00162 -0.00015 -0.00120
Ba17 0.00032 -0.00096 -0.00090
Ba18 0.00057 -0.00088 0.00230
Ba19 0.00013 -0.00030 0.00079
Ba20 -0.00018 -0.00049 -0.00085
Ba21 -0.00076 0.00197 0.00037
Ba22 0.00120 0.00154 -0.00188
Ba23 0.00058 -0.00032 0.00112
Ba24 -0.00996 0.00043 -0.00119

Ba8 moved by 0.00016 0.01495 0.00126
Si1 0.00146 0.00180 -0.00065
Si2 -0.00521 0.00414 0.00728
Si3 0.00118 -0.00002 -0.00080
Si4 -0.00010 -0.00267 0.00137
Si5 0.00148 0.00146 0.00178
Si6 0.00026 0.00009 -0.00021
Si7 -0.00020 0.00073 0.00026
Si8 0.00297 0.00821 -0.01095
Si9 -0.00041 -0.00054 -0.00050
Si10 0.00146 -0.00153 -0.00200
Si11 0.00001 0.00072 0.00034
Si12 -0.00007 0.00115 -0.00065
Si13 -0.00089 0.00038 0.00120
Si14 -0.00004 -0.00017 0.00008
Si15 -0.00004 -0.00007 0.00060
Si16 -0.00021 -0.00056 -0.00023
Si17 0.00047 0.00055 -0.00021
Si18 0.00120 0.00006 0.00060
Ti1 0.00047 0.00001 0.00161
Ti2 -0.00033 -0.00049 -0.00056
Ti3 -0.00013 0.00110 0.00063
Ti4 -0.00107 -0.00024 -0.00088
Ti5 -0.00046 0.00121 0.00138
Ti6 0.00039 0.00004 -0.00013
Ti7 0.00060 -0.00042 0.00009
Ti8 0.00002 0.00167 0.00127
Ti9 0.00071 -0.00099 0.00052
Ti10 0.00008 0.00126 -0.00161
Ti11 0.00045 0.00017 0.00020
Ti12 -0.00042 0.00073 -0.00126
Ti13 0.00176 0.00075 -0.00008
Ti14 -0.00043 0.00006 -0.00025
Ti15 -0.00009 -0.00047 -0.00031
Ti16 -0.00102 0.00052 -0.00014
Ti17 -0.00217 0.00064 0.00089
Ti18 0.00004 0.00046 0.00360
Ba1 -0.00229 -0.00029 0.00071
Ba2 -0.00017 -0.00008 0.00034
Ba3 0.00030 0.00024 -0.00028
Ba4 -0.00040 0.00256 -0.00159
Ba5 0.00100 0.00343 -0.00057
Ba6 -0.00019 -0.00027 0.00149
Ba7 -0.00246 0.00039 0.00151
Ba8 0.00132 -0.03824 -0.00297
Ba9 0.00030 0.00047 0.00043
Ba10 -0.00025 -0.00343 -0.00091
Ba11 0.00019 -0.00073 0.00016
Ba12 -0.00008 0.00786 0.00064
Ba13 -0.00192 0.00028 0.00061
Ba14 -0.00021 -0.00042 0.00067
Ba15 0.00032 -0.00006 -0.00058
Ba16 0.00021 0.00803 -0.00083
Ba17 0.00039 -0.00104 -0.00134
Ba18 0.00056 -0.00079 0.00243
Ba19 -0.00013 -0.00031 0.00047
Ba20 0.00008 -0.00135 -0.00067
Ba21 -0.00093 0.00178 -0.00012
Ba22 0.00115 0.00156 -0.00193
Ba23 0.00063 -0.00031 0.00103
Ba24 0.00085 0.00100 -0.00101

Ba8 moved by -0.00016 -0.01495 -0.00126
Si1 0.00100 0.00131 -0.00077
Si2 0.00511 -0.00408 -0.00783
Si3 0.00003 -0.00016 -0.00097
Si4 -0.00019 -0.00282 0.00133
Si5 -0.00162 -0.00094 -0.00215
Si6 0.00004 -0.00052 0.00021
Si7 0.00000 0.00099 0.00012
Si8 -0.00300 -0.00795 0.01029
Si9 -0.00016 -0.00103 0.00008
Si10 0.00116 -0.00128 -0.00164
Si11 0.00079 0.00059 0.00108
Si12 -0.00025 0.00037 -0.00045
Si13 -0.00066 0.00031 0.00118
Si14 -0.00015 0.00004 0.00031
Si15 0.00007 -0.00004 0.00072
Si16 -0.00025 -0.00012 -0.00025
Si17 -0.00056 -0.00094 -0.00107
Si18 0.00010 -0.00030 0.00009
Ti1 0.00032 -0.00052 -0.00096
Ti2 0.00017 0.00092 0.00118
Ti3 -0.00034 -0.00049 0.00173
Ti4 -0.00040 0.00120 -0.00173
Ti5 -0.00108 -0.00127 0.00046
Ti6 0.00026 -0.00014 -0.00013
Ti7 0.00002 -0.00092 0.00166
Ti8 0.00257 -0.00083 -0.00207
Ti9 0.00122 -0.00080 -0.00247
Ti10 -0.00044 -0.00138 0.00130
Ti11 -0.00064 -0.00169 -0.00057
Ti12 0.00036 -0.00041 -0.00050
Ti13 0.00187 0.00114 0.00051
Ti14 -0.00062 0.00100 -0.00050
Ti15 -0.00012 0.00079 0.00117
Ti16 -0.00079 0.00076 0.00002
Ti17 0.00119 -0.00120 0.00033
Ti18 -0.00152 -0.00042 0.00152
Ba1 -0.00233 -0.00030 0.00067
Ba2 0.00018 0.00071 0.00095
Ba3 0.00025 0.00028 -0.00025
Ba4 0.00031 -0.00059 -0.00259
Ba5 0.00115 0.00341 -0.00054
Ba6 0.00139 -0.00162 -0.00166
Ba7 -0.00218 0.00063 0.00139
Ba8 -0.00131 0.03863 0.00230
Ba9 -0.00005 -0.00048 0.00275
Ba10 -0.00032 -0.00333 -0.00105
Ba11 0.00032 -0.00065 0.00039
Ba12 -0.00029 -0.00898 -0.00221
Ba13 -0.00194 0.00017 0.00034
Ba14 -0.00027 0.00080 0.00048
Ba15 0.00032 -0.00035 -0.00031
Ba16 0.00012 -0.00717 -0.00134
Ba17 0.00020 -0.00099 -0.00103
Ba18 0.00011 0.00000 0.00173
Ba19 0.00009 -0.00035 0.00096
Ba20 0.00005 0.00067 -0.00086
Ba21 -0.00041 0.00162 0.00042
Ba22 0.00112 0.00162 -0.00188
Ba23 0.00052 -0.00038 0.00097
Ba24 -0.00055 -0.00250 -0.00088

Ba8 moved by 0.00261 0.00430 0.01413
Si1 0.00150 0.00195 -0.00049
Si2 -0.00596 0.00487 0.00902
Si3 0.00104 -0.00016 -0.00084
Si4 -0.00022 -0.00268 0.00129
Si5 0.00596 0.00196 0.01102
Si6 0.00027 0.00012 -0.00057
Si7 -0.00011 0.00102 0.00025
Si8 -0.00333 -0.00434 0.00473
Si9 -0.00058 -0.00080 -0.00014
Si10 0.00103 -0.00132 -0.00225
Si11 0.00037 0.00023 0.00056
Si12 -0.00019 0.00071 -0.00069
Si13 -0.00076 0.00036 0.00099
Si14 -0.00003 0.00004 0.00034
Si15 -0.00017 -0.00008 0.00075
Si16 -0.00042 -0.00037 -0.00013
Si17 0.00052 0.00024 -0.00034
Si18 0.00060 -0.00071 -0.00030
Ti1 0.00024 -0.00027 0.00215
Ti2 -0.00070 0.00082 0.00071
Ti3 -0.00062 0.00095 0.00183
Ti4 -0.00155 0.00041 -0.00060
Ti5 -0.00099 0.00070 0.01064
Ti6 0.00042 0.00022 -0.00038
Ti7 -0.00022 -0.00148 0.00155
Ti8 0.00105 0.00156 -0.00009
Ti9 0.00147 -0.00162 -0.00099
Ti10 -0.00030 -0.00029 0.00023
Ti11 0.00018 -0.00056 -0.00008
Ti12 0.00005 -0.00020 -0.00080
Ti13 0.00181 0.00088 -0.00016
Ti14 -0.00032 0.00049 -0.00032
Ti15 0.00009 0.00040 -0.00006
Ti16 -0.00114 0.00116 -0.00038
Ti17 0.00029 -0.00068 0.00601
Ti18 0.00000 0.00077 0.00365
Ba1 -0.00224 -0.00035 0.00071
Ba2 0.00379 -0.00106 0.00475
Ba3 0.00010 0.00032 -0.00019
Ba4 0.00133 0.00206 -0.00140
Ba5 0.00098 0.00336 -0.00057
Ba6 -0.00032 0.00004 0.00127
Ba7 -0.00244 0.00047 0.00132
Ba8 -0.00215 -0.00860 -0.05152
Ba9 -0.00059 -0.00088 0.00264
Ba10 -0.00027 -0.00329 -0.00100
Ba11 0.00025 -0.00063 0.00024
Ba12 0.00006 0.00042 0.00018
Ba13 -0.00186 0.00026 0.00039
Ba14 -0.00014 -0.00003 0.00067
Ba15 0.00051 -0.00029 -0.00031
Ba16 -0.00016 0.00345 -0.00125
Ba17 0.00039 -0.00090 -0.00142
Ba18 0.00013 -0.00009 0.00194
Ba19 -0.00002 -0.00041 0.00088
Ba20 0.00021 -0.00049 -0.00099
Ba21 -0.00128 0.00110 -0.00071
Ba22 0.00111 0.00165 -0.00194
Ba23 0.00040 -0.00047 0.00111
Ba24 0.00293 0.00003 -0.00094

Ba8 moved by -0.00261 -0.00430 -0.01413
Si1 0.00097 0.00115 -0.00094
Si2 0.00601 -0.00493 -0.00966
Si3 0.00015 -0.00001 -0.00096
Si4 -0.00008 -0.00281 0.00142
Si5 -0.00650 -0.00151 -0.01206
Si6 0.00004 -0.00056 0.00056
Si7 -0.00007 0.00071 0.00014
Si8 0.00317 0.00447 -0.00504
Si9 0.00000 -0.00077 -0.00028
Si10 0.00159 -0.00150 -0.00143
Si11 0.00044 0.00111 0.00085
Si12 -0.00013 0.00079 -0.00041
Si13 -0.00079 0.00034 0.00139
Si14 -0.00017 -0.00017 0.00006
Si15 0.00020 -0.00002 0.00058
Si16 -0.00004 -0.00031 -0.00033
Si17 -0.00062 -0.00063 -0.00094
Si18 0.00068 0.00050 0.00099
Ti1 0.00056 -0.00025 -0.00155
Ti2 0.00054 -0.00046 -0.00014
Ti3 0.00015 -0.00036 0.00049
Ti4 0.00011 0.00052 -0.00203
Ti5 -0.00054 -0.00074 -0.00904
Ti6 0.00022 -0.00031 0.00012
Ti7 0.00083 0.00015 0.00020
Ti8 0.00154 -0.00075 -0.00074
Ti9 0.00046 -0.00016 -0.00101
Ti10 -0.00006 0.00017 -0.00052
Ti11 -0.00036 -0.00097 -0.00032
Ti12 -0.00010 0.00051 -0.00097
Ti13 0.00182 0.00100 0.00059
Ti14 -0.00073 0.00058 -0.00043
Ti15 -0.00034 -0.00011 0.00090
Ti16 -0.00065 0.00013 0.00022
Ti17 -0.00126 0.00014 -0.00479
Ti18 -0.00149 -0.00075 0.00149
Ba1 -0.00238 -0.00025 0.00066
Ba2 -0.00368 0.00164 -0.00331
Ba3 0.00046 0.00019 -0.00034
Ba4 -0.00141 -0.00012 -0.00276
Ba5 0.00116 0.00348 -0.00054
Ba6 0.00149 -0.00190 -0.00143
Ba7 -0.00220 0.00054 0.00157
Ba8 0.00241 0.00933 0.05167
Ba9 0.00082 0.00083 0.00057
Ba10 -0.00030 -0.00346 -0.00097
Ba11 0.00025 -0.00074 0.00032
Ba12 -0.00043 -0.00136 -0.00171
Ba13 -0.00200 0.00020 0.00055
Ba14 -0.00035 0.00041 0.00050
Ba15 0.00013 -0.00012 -0.00058
Ba16 0.00048 -0.00271 -0.00092
Ba17 0.00021 -0.00113 -0.00096
Ba18 0.00054 -0.00070 0.00222
Ba19 -0.00001 -0.00024 0.00056
Ba20 -0.00009 -0.00019 -0.00054
Ba21 -0.00005 0.00230 0.00102
Ba22 0.00116 0.00153 -0.00188
Ba23 0.00076 -0.00022 0.00089
Ba24 -0.00257 -0.00150 -0.00097

Ba9 moved by 0.01493 0.00002 0.00140
Si1 0.00139 0.00109 -0.00071
Si2 -0.00008 -0.00006 -0.00023
Si3 0.00061 -0.00012 -0.00091
Si4 -0.00016 -0.00261 0.00121
Si5 -0.00011 0.00015 -0.00016
Si6 0.00016 -0.00024 -0.00006
Si7 -0.00012 0.00074 0.00021
Si8 0.00006 0.00003 -0.00033
Si9 -0.00021 -0.00077 -0.00027
Si10 0.00546 0.00203 -0.00008
Si11 0.00038 0.00065 0.00074
Si12 -0.00013 0.00075 -0.00056
Si13 -0.00081 0.00042 0.00076
Si14 0.00001 -0.00011 0.00020
Si15 0.00008 -0.00005 0.00067
Si16 -0.00032 -0.00056 -0.00008
Si17 -0.00010 -0.00023 -0.00050
Si18 0.00069 -0.00020 0.00040
Ti1 0.00040 -0.00024 0.00027
Ti2 -0.00005 0.00027 0.00022
Ti3 -0.00021 0.00033 0.00115
Ti4 -0.00070 0.00051 -0.00136
Ti5 -0.00079 0.00008 0.00096
Ti6 0.00028 0.00003 -0.00007
Ti7 0.00022 -0.00067 0.00124
Ti8 0.00139 0.00041 -0.00039
Ti9 0.00105 -0.00089 -0.00089
Ti10 -0.00021 -0.00009 -0.00006
Ti11 -0.00010 -0.00079 -0.00013
Ti12 -0.00003 0.00016 -0.00093
Ti13 0.00177 0.00085 0.00006
Ti14 -0.00045 0.00056 -0.00049
Ti15 -0.00015 0.00025 0.00055
Ti16 -0.00099 0.00067 -0.00010
Ti17 -0.00038 -0.00025 0.00029
Ti18 -0.00070 -0.00001 0.00263
Ba1 -0.00279 -0.00012 0.00068
Ba2 0.01846 0.00145 0.00200
Ba3 0.00028 0.00025 -0.00029
Ba4 -0.00016 0.00098 -0.00146
Ba5 0.00127 0.00348 -0.00002
Ba6 -0.00086 -0.00233 -0.00042
Ba7 -0.00221 0.00056 0.00121
Ba8 0.00067 0.00037 -0.00139
Ba9 -0.02717 -0.00348 -0.00358
Ba10 0.00034 -0.00198 0.00001
Ba11 0.00033 -0.00070 0.00014
Ba12 0.00024 -0.00064 -0.00094
Ba13 -0.00315 0.00022 0.00167
Ba14 -0.00070 0.00029 0.00081
Ba15 0.00018 -0.00024 -0.00061
Ba16 0.00020 0.00039 -0.00097
Ba17 0.00371 -0.00165 0.00053
Ba18 0.00309 -0.00129 0.00187
Ba19 -0.00008 -0.00023 0.00077
Ba20 -0.00022 -0.00043 -0.00101
Ba21 -0.00073 0.00207 -0.00002
Ba22 0.00186 0.00165 -0.00181
Ba23 0.00057 -0.00048 0.00089
Ba24 -0.00029 -0.00020 -0.00136

Ba9 moved by -0.01493 -0.00002 -0.00140
Si1 0.00107 0.00203 -0.00072
Si2 -0.00015 0.00019 -0.00012
Si3 0.00060 -0.00005 -0.00084
Si4 -0.00013 -0.00288 0.00149
Si5 -0.00002 0.00034 -0.00026
Si6 0.00015 -0.00020 0.00005
Si7 -0.00008 0.00098 0.00017
Si8 -0.00027 0.00006 0.00001
Si9 -0.00037 -0.00080 -0.00016
Si10 -0.00276 -0.00470 -0.00348
Si11 0.00043 0.00068 0.00067
Si12 -0.00019 0.00075 -0.00055
Si13 -0.00074 0.00028 0.00163
Si14 -0.00020 -0.00002 0.00019
Si15 -0.00005 -0.00006 0.00066
Si16 -0.00014 -0.00012 -0.00038
Si17 0.00002 -0.00016 -0.00078
Si18 0.00059 -0.00003 0.00030
Ti1 0.00040 -0.00028 0.00038
Ti2 -0.00014 0.00021 0.00051
Ti3 -0.00027 0.00029 0.00119
Ti4 -0.00076 0.00042 -0.00124
Ti5 -0.00075 -0.00011 0.00072
Ti6 0.00036 -0.00012 -0.00019
Ti7 0.00038 -0.00065 0.00053
Ti8 0.00122 0.00043 -0.00045
Ti9 0.00088 -0.00091 -0.00108
Ti10 -0.00015 -0.00003 -0.00023
Ti11 -0.00008 -0.00073 -0.00025
Ti12 -0.00002 0.00015 -0.00086
Ti13 0.00186 0.00103 0.00036
Ti14 -0.00060 0.00052 -0.00026
Ti15 -0.00008 0.00005 0.00030
Ti16 -0.00082 0.00062 -0.00007
Ti17 -0.00056 -0.00034 0.00101
Ti18 -0.00077 0.00004 0.00251
Ba1 -0.00183 -0.00046 0.00070
Ba2 -0.01836 -0.00070 -0.00068
Ba3 0.00028 0.00026 -0.00024
Ba4 0.00004 0.00093 -0.00270
Ba5 0.00088 0.00336 -0.00109
Ba6 0.00210 0.00038 0.00022
Ba7 -0.00244 0.00046 0.00168
Ba8 -0.00043 0.00011 0.00018
Ba9 0.02731 0.00325 0.00669
Ba10 -0.00091 -0.00477 -0.00197
Ba11 0.00019 -0.00067 0.00041
Ba12 -0.00061 -0.00033 -0.00062
Ba13 -0.00070 0.00023 -0.00075
Ba14 0.00021 0.00011 0.00036
Ba15 0.00045 -0.00018 -0.00028
Ba16 0.00013 0.00035 -0.00117
Ba17 -0.00313 -0.00038 -0.00286
Ba18 -0.00242 0.00043 0.00229
Ba19 0.00005 -0.00042 0.00066
Ba20 0.00034 -0.00024 -0.00052
Ba21 -0.00062 0.00132 0.00032
Ba22 0.00040 0.00154 -0.00201
Ba23 0.00058 -0.00020 0.00111
Ba24 0.00060 -0.00127 -0.00052

Ba9 moved by 0.00016 0.01495 0.00126
Si1 0.00134 0.00357 -0.00128
Si2 0.00000 0.00010 -0.00014
Si3 0.00056 0.00000 -0.00084
Si4 -0.00016 -0.00278 0.00123
Si5 -0.00008 0.00022 -0.00029
Si6 0.00011 -0.00026 0.00005
Si7 -0.00005 0.00090 -0.00001
Si8 -0.00004 0.00007 -0.00009
Si9 -0.00031 -0.00079 -0.00022
Si10 0.00327 0.00516 0.00153
Si11 0.00040 0.00058 0.00069
Si12 -0.00010 0.00070 -0.00056
Si13 -0.00074 0.00042 0.00082
Si14 -0.00012 0.00007 0.00020
Si15 0.00001 0.00000 0.00069
Si16 -0.00034 -0.00049 0.00001
Si17 -0.00004 -0.00015 -0.00060
Si18 0.00062 -0.00013 0.00030
Ti1 0.00045 -0.00018 0.00029
Ti2 -0.00012 0.00013 0.00036
Ti3 -0.00017 0.00042 0.00130
Ti4 -0.00079 0.00053 -0.00110
Ti5 -0.00071 -0.00014 0.00069
Ti6 0.00024 -0.00007 -0.00022
Ti7 0.00033 -0.00084 0.00087
Ti8 0.00132 0.00029 -0.00032
Ti9 0.00101 -0.00088 -0.00094
Ti10 -0.00019 -0.00005 0.00003
Ti11 -0.00018 -0.00079 -0.00023
Ti12 0.00002 0.00014 -0.00096
Ti13 0.00181 0.00092 0.00023
Ti14 -0.00046 0.00062 -0.00037
Ti15 -0.00011 0.00020 0.00037
Ti16 -0.00074 0.00062 -0.00007
Ti17 -0.00043 -0.00026 0.00009
Ti18 -0.00082 -0.00011 0.00265
Ba1 -0.00236 -0.00109 0.00107
Ba2 0.00165 -0.00019 -0.00037
Ba3 0.00017 0.00033 -0.00020
Ba4 0.00019 0.00119 -0.00212
Ba5 0.00120 0.00324 -0.00088
Ba6 -0.00055 0.00616 -0.00049
Ba7 -0.00231 0.00030 0.00134
Ba8 0.00014 0.00069 -0.00158
Ba9 -0.00367 -0.02272 -0.00276
Ba10 0.00071 -0.00292 -0.00078
Ba11 0.00034 -0.00061 0.00048
Ba12 -0.00022 -0.00031 -0.00038
Ba13 -0.00178 -0.00015 0.00268
Ba14 0.00006 0.00453 0.00160
Ba15 0.00037 -0.00023 -0.00043
Ba16 0.00006 0.00019 -0.00081
Ba17 0.00035 -0.00048 -0.00067
Ba18 -0.00081 0.00051 0.00258
Ba19 -0.00006 -0.00021 0.00072
Ba20 -0.00031 -0.00041 -0.00099
Ba21 -0.00009 0.00148 0.00036
Ba22 0.00138 0.00445 -0.00354
Ba23 0.00042 -0.00040 0.00103
Ba24 0.00030 -0.00116 -0.00001

Ba9 moved by -0.00016 -0.01495 -0.00126
Si1 0.00111 -0.00046 -0.00014
Si2 -0.00024 0.00003 -0.00021
Si3 0.00066 -0.00017 -0.00091
Si4 -0.00013 -0.00270 0.00147
Si5 -0.00005 0.00026 -0.00012
Si6 0.00020 -0.00019 -0.00006
Si7 -0.00015 0.00082 0.00040
Si8 -0.00018 0.00002 -0.00022
Si9 -0.00027 -0.00078 -0.00020
Si10 -0.00043 -0.00766 -0.00491
Si11 0.00041 0.00074 0.00072
Si12 -0.00021 0.00081 -0.00054
Si13 -0.00081 0.00027 0.00157
Si14 -0.00007 -0.00020 0.00020
Si15 0.00003 -0.00011 0.00063
Si16 -0.00012 -0.00020 -0.00046
Si17 -0.00004 -0.00024 -0.00067
Si18 0.00067 -0.00010 0.00039
Ti1 0.00035 -0.00034 0.00036
Ti2 -0.00008 0.00035 0.00038
Ti3 -0.00030 0.00019 0.00105
Ti4 -0.00067 0.00039 -0.00150
Ti5 -0.00083 0.00011 0.00100
Ti6 0.00040 -0.00003 -0.00003
Ti7 0.00026 -0.00048 0.00090
Ti8 0.00128 0.00055 -0.00052
Ti9 0.00091 -0.00092 -0.00103
Ti10 -0.00017 -0.00007 -0.00032
Ti11 0.00001 -0.00073 -0.00015
Ti12 -0.00007 0.00017 -0.00082
Ti13 0.00183 0.00095 0.00019
Ti14 -0.00059 0.00046 -0.00037
Ti15 -0.00011 0.00010 0.00048
Ti16 -0.00107 0.00066 -0.00010
Ti17 -0.00052 -0.00033 0.00120
Ti18 -0.00066 0.00014 0.00249
Ba1 -0.00226 0.00051 0.00030
Ba2 -0.00158 0.00077 0.00172
Ba3 0.00039 0.00018 -0.00033
Ba4 -0.00028 0.00072 -0.00205
Ba5 0.00094 0.00359 -0.00024
Ba6 0.00176 -0.00792 0.00029
Ba7 -0.00233 0.00072 0.00155
Ba8 0.00011 -0.00022 0.00035
Ba9 0.00366 0.02246 0.00573
Ba10 -0.00126 -0.00381 -0.00115
Ba11 0.00017 -0.00077 0.00006
Ba12 -0.00015 -0.00067 -0.00119
Ba13 -0.00206 0.00059 -0.00177
Ba14 -0.00055 -0.00426 -0.00047
Ba15 0.00027 -0.00019 -0.00046
Ba16 0.00026 0.00056 -0.00133
Ba17 0.00021 -0.00154 -0.00173
Ba18 0.00149 -0.00135 0.00158
Ba19 0.00004 -0.00044 0.00072
Ba20 0.00044 -0.00026 -0.00053
Ba21 -0.00124 0.00191 -0.00007
Ba22 0.00087 -0.00131 -0.00023
Ba23 0.00074 -0.00028 0.00097
Ba24 0.00001 -0.00030 -0.00186

Ba9 moved by 0.00261 0.00430 0.01413
Si1 0.00139 0.00220 -0.00125
Si2 -0.00014 -0.00008 0.00028
Si3 0.00060 -0.00008 -0.00084
Si4 -0.00023 -0.00264 0.00118
Si5 -0.00009 0.00013 0.00015
Si6 0.00015 -0.00017 -0.00007
Si7 -0.00016 0.00080 0.00018
Si8 -0.00014 0.00008 -0.00012
Si9 -0.00021 -0.00085 -0.00022
Si10 0.00335 0.00399 0.00275
Si11 0.00042 0.00072 0.00055
Si12 -0.00009 0.00071 -0.00058
Si13 -0.00095 0.00026 0.00088
Si14 -0.00017 0.00009 0.00038
Si15 -0.00002 0.00005 0.00063
Si16 -0.00020 -0.00059 -0.00008
Si17 -0.00016 -0.00021 -0.00053
Si18 0.00062 -0.00015 0.00044
Ti1 0.00045 -0.00023 0.00025
Ti2 -0.00023 0.00027 0.00098
Ti3 -0.00016 0.00040 0.00118
Ti4 -0.00081 0.00064 -0.00137
Ti5 -0.00086 -0.00013 0.00076
Ti6 0.00031 0.00008 -0.00018
Ti7 0.00003 -0.00073 0.00142
Ti8 0.00137 0.00042 -0.00037
Ti9 0.00109 -0.00093 -0.00096
Ti10 -0.00021 -0.00010 -0.00005
Ti11 -0.00014 -0.00058 -0.00025
Ti12 0.00002 0.00000 -0.00094
Ti13 0.00171 0.00113 0.00037
Ti14 -0.00048 0.00061 -0.00039
Ti15 -0.00008 0.00008 0.00049
Ti16 -0.00075 0.00038 -0.00001
Ti17 -0.00044 -0.00011 0.00058
Ti18 -0.00082 -0.00010 0.00234
Ba1 -0.00237 -0.00013 0.00066
Ba2 0.00526 -0.00028 -0.00082
Ba3 0.00026 0.00033 -0.00020
Ba4 0.00131 0.00117 -0.00145
Ba5 0.00092 0.00340 -0.00043
Ba6 -0.00062 -0.00017 -0.00075
Ba7 -0.00228 0.00007 0.00120
Ba8 -0.00028 -0.00076 0.00041
Ba9 -0.00878 -0.00964 -0.01764
Ba10 0.00114 -0.00331 -0.00035
Ba11 0.00030 -0.00037 -0.00005
Ba12 -0.00065 0.00002 -0.00009
Ba13 -0.00195 0.00324 0.00899
Ba14 0.00013 0.00256 0.00112
Ba15 0.00035 -0.00016 -0.00045
Ba16 0.00022 0.00045 -0.00109
Ba17 0.00112 -0.00149 0.00161
Ba18 0.00032 -0.00096 0.00250
Ba19 0.00013 -0.00014 0.00073
Ba20 -0.00025 -0.00079 -0.00103
Ba21 -0.00014 0.00208 0.00045
Ba22 0.00113 0.00002 -0.00062
Ba23 0.00066 -0.00032 0.00113
Ba24 0.00008 -0.00019 -0.00146

Ba9 moved by -0.00261 -0.00430 -0.01413
Si1 0.00107 0.00092 -0.00018
Si2 -0.00009 0.00021 -0.00063
Si3 0.00062 -0.00009 -0.00091
Si4 -0.00006 -0.00285 0.00152
Si5 -0.00004 0.00036 -0.00057
Si6 0.00016 -0.00028 0.00007
Si7 -0.00003 0.00091 0.00020
Si8 -0.00008 0.00001 -0.00020
Si9 -0.00037 -0.00072 -0.00020
Si10 -0.00052 -0.00649 -0.00622
Si11 0.00038 0.00060 0.00086
Si12 -0.00023 0.00080 -0.00052
Si13 -0.00061 0.00043 0.00150
Si14 -0.00002 -0.00022 0.00001
Si15 0.00006 -0.00015 0.00069
Si16 -0.00026 -0.00010 -0.00038
Si17 0.00007 -0.00018 -0.00075
Si18 0.00066 -0.00007 0.00026
Ti1 0.00035 -0.00029 0.00040
Ti2 0.00003 0.00021 -0.00024
Ti3 -0.00032 0.00021 0.00115
Ti4 -0.00065 0.00029 -0.00124
Ti5 -0.00069 0.00009 0.00093
Ti6 0.00033 -0.00017 -0.00007
Ti7 0.00056 -0.00060 0.00035
Ti8 0.00124 0.00042 -0.00047
Ti9 0.00083 -0.00087 -0.00102
Ti10 -0.00015 -0.00002 -0.00025
Ti11 -0.00003 -0.00094 -0.00013
Ti12 -0.00007 0.00031 -0.00084
Ti13 0.00192 0.00075 0.00005
Ti14 -0.00058 0.00046 -0.00036
Ti15 -0.00014 0.00023 0.00035
Ti16 -0.00106 0.00091 -0.00016
Ti17 -0.00051 -0.00048 0.00073
Ti18 -0.00065 0.00013 0.00279
Ba1 -0.00225 -0.00046 0.00071
Ba2 -0.00522 0.00090 0.00217
Ba3 0.00030 0.00018 -0.00033
Ba4 -0.00144 0.00074 -0.00277
Ba5 0.00122 0.00344 -0.00067
Ba6 0.00184 -0.00178 0.00054
Ba7 -0.00236 0.00094 0.00169
Ba8 0.00054 0.00126 -0.00165
Ba9 0.00880 0.00928 0.02056
Ba10 -0.00170 -0.00343 -0.00160
Ba11 0.00022 -0.00100 0.00059
Ba12 0.00030 -0.00101 -0.00150
Ba13 -0.00190 -0.00272 -0.00788
Ba14 -0.00061 -0.00220 0.00005
Ba15 0.00028 -0.00026 -0.00044
Ba16 0.00011 0.00029 -0.00105
Ba17 -0.00051 -0.00054 -0.00393
Ba18 0.00034 0.00015 0.00166
Ba19 -0.00016 -0.00051 0.00070
Ba20 0.00038 0.00013 -0.00049
Ba21 -0.00121 0.00132 -0.00015
Ba22 0.00113 0.00317 -0.00320
Ba23 0.00050 -0.00037 0.00087
Ba24 0.00024 -0.00128 -0.00043

Ba10 moved by 0.01493 0.00002 0.00140
Si1 0.00226 0.00261 -0.00027
Si2 -0.00014 0.00000 -0.00015
Si3 0.00056 -0.00009 -0.00096
Si4 0.00022 -0.00276 0.00099
Si5 -0.00009 0.00025 -0.00023
Si6 0.00009 -0.00033 -0.00002
Si7 -0.00015 0.00100 0.00022
Si8 -0.00009 0.00008 -0.00020
Si9 -0.00027 -0.00087 -0.00024
Si10 0.01219 0.00484 0.00813
Si11 0.00043 0.00068 0.00067
Si12 -0.00006 0.00062 -0.00063
Si13 -0.00063 -0.00148 0.00268
Si14 -0.00003 -0.00008 0.00005
Si15 0.00006 0.00004 0.00065
Si16 -0.00016 0.00000 -0.00055
Si17 -0.00004 -0.00024 -0.00073
Si18 0.00065 -0.00015 0.00045
Ti1 0.00051 -0.00037 0.00041
Ti2 -0.00003 0.00020 0.00044
Ti3 -0.00017 0.00035 0.00107
Ti4 -0.00075 0.00075 -0.00107
Ti5 -0.00077 -0.00018 0.00070
Ti6 0.00019 0.00000 0.00018
Ti7 0.00031 -0.00057 0.00082
Ti8 0.00111 0.00040 -0.00055
Ti9 0.00096 -0.00086 -0.00107
Ti10 -0.00018 0.00002 -0.00007
Ti11 0.00010 -0.00070 -0.00007
Ti12 -0.00011 0.00027 -0.00050
Ti13 0.00193 0.00058 0.00025
Ti14 -0.00058 0.00057 0.00011
Ti15 0.00001 -0.00001 0.00028
Ti16 -0.00086 0.00063 0.00014
Ti17 -0.00044 -0.00020 0.00066
Ti18 -0.00086 -0.00007 0.00243
Ba1 -0.00340 -0.00099 0.00018
Ba2 0.00003 0.00029 0.00077
Ba3 0.00052 0.00038 0.00033
Ba4 -0.00003 0.00097 -0.00212
Ba5 0.01491 0.00474 0.00175
Ba6 0.00370 -0.00111 -0.00372
Ba7 -0.00179 0.00036 -0.00049
Ba8 0.00020 0.00028 -0.00062
Ba9 0.00073 0.00087 0.00276
Ba10 -0.03095 -0.00919 -0.01716
Ba11 0.00016 -0.00056 0.00018
Ba12 -0.00017 -0.00048 -0.00082
Ba13 0.00416 -0.00190 0.00249
Ba14 0.00008 0.00104 -0.00001
Ba15 0.00024 0.00022 -0.00075
Ba16 0.00005 0.00042 -0.00096
Ba17 -0.00103 0.00119 -0.00130
Ba18 0.00068 -0.00041 0.00182
Ba19 -0.00001 -0.00006 0.00077
Ba20 0.00001 -0.00030 -0.00072
Ba21 -0.00309 -0.00025 0.00271
Ba22 0.00107 0.00154 -0.00157
Ba23 -0.00131 -0.00134 0.00315
Ba24 0.00005 -0.00066 -0.00070

Ba10 moved by -0.01493 -0.00002 -0.00140
Si1 0.00024 0.00051 -0.00116
Si2 -0.00010 0.00013 -0.00020
Si3 0.00066 -0.00008 -0.00079
Si4 -0.00052 -0.00273 0.00172
Si5 -0.00004 0.00024 -0.00019
Si6 0.00022 -0.00011 0.00001
Si7 -0.00005 0.00073 0.00017
Si8 -0.00013 0.00000 -0.00012
Si9 -0.00031 -0.00070 -0.00018
Si10 -0.01019 -0.00796 -0.01229
Si11 0.00038 0.00064 0.00074
Si12 -0.00026 0.00089 -0.00047
Si13 -0.00093 0.00215 -0.00030
Si14 -0.00016 -0.00005 0.00034
Si15 -0.00001 -0.00015 0.00068
Si16 -0.00030 -0.00068 0.00009
Si17 -0.00004 -0.00015 -0.00054
Si18 0.00063 -0.00008 0.00025
Ti1 0.00029 -0.00015 0.00024
Ti2 -0.00016 0.00028 0.00029
Ti3 -0.00031 0.00026 0.00127
Ti4 -0.00072 0.00018 -0.00154
Ti5 -0.00077 0.00015 0.00098
Ti6 0.00045 -0.00010 -0.00044
Ti7 0.00028 -0.00075 0.00095
Ti8 0.00148 0.00044 -0.00028
Ti9 0.00096 -0.00094 -0.00090
Ti10 -0.00018 -0.00014 -0.00023
Ti11 -0.00027 -0.00083 -0.00031
Ti12 0.00006 0.00004 -0.00128
Ti13 0.00171 0.00130 0.00018
Ti14 -0.00047 0.00051 -0.00086
Ti15 -0.00023 0.00031 0.00057
Ti16 -0.00094 0.00065 -0.00030
Ti17 -0.00051 -0.00039 0.00063
Ti18 -0.00062 0.00010 0.00269
Ba1 -0.00121 0.00036 0.00118
Ba2 0.00000 0.00035 0.00063
Ba3 0.00004 0.00014 -0.00085
Ba4 -0.00007 0.00094 -0.00205
Ba5 -0.01281 0.00219 -0.00282
Ba6 -0.00248 -0.00080 0.00350
Ba7 -0.00286 0.00067 0.00338
Ba8 0.00005 0.00020 -0.00059
Ba9 -0.00049 -0.00093 0.00041
Ba10 0.03101 0.00272 0.01568
Ba11 0.00036 -0.00081 0.00037
Ba12 -0.00020 -0.00049 -0.00073
Ba13 -0.00803 0.00234 -0.00152
Ba14 -0.00056 -0.00067 0.00118
Ba15 0.00041 -0.00064 -0.00012
Ba16 0.00028 0.00033 -0.00119
Ba17 0.00165 -0.00318 -0.00108
Ba18 -0.00001 -0.00039 0.00235
Ba19 -0.00002 -0.00060 0.00066
Ba20 0.00011 -0.00037 -0.00080
Ba21 0.00176 0.00362 -0.00236
Ba22 0.00120 0.00163 -0.00224
Ba23 0.00244 0.00065 -0.00126
Ba24 0.00026 -0.00080 -0.00118

Ba10 moved by 0.00016 0.01495 0.00126
Si1 0.00477 0.01131 -0.00186
Si2 -0.00017 0.00008 -0.00025
Si3 0.00058 -0.00009 -0.00082
Si4 -0.00034 -0.00326 0.00095
Si5 -0.00016 0.00021 -0.00013
Si6 0.00018 -0.00013 0.00013
Si7 0.00013 0.00056 0.00013
Si8 -0.00016 -0.00002 -0.00012
Si9 -0.00039 -0.00076 -0.00038
Si10 0.00613 0.00185 0.00107
Si11 0.00029 0.00056 0.00072
Si12 -0.00036 0.00090 -0.00049
Si13 -0.00210 -0.00188 0.00348
Si14 -0.00007 -0.00015 0.00018
Si15 -0.00002 -0.00030 0.00062
Si16 -0.00037 0.00007 -0.00063
Si17 -0.00005 -0.00020 -0.00061
Si18 0.00060 -0.00008 0.00024
Ti1 0.00033 -0.00026 0.00030
Ti2 -0.00004 0.00027 0.00027
Ti3 -0.00031 0.00035 0.00128
Ti4 -0.00084 0.00051 -0.00099
Ti5 -0.00081 -0.00025 0.00061
Ti6 0.00040 -0.00004 -0.00016
Ti7 0.00029 -0.00064 0.00083
Ti8 0.00133 0.00044 -0.00043
Ti9 0.00102 -0.00080 -0.00104
Ti10 -0.00011 0.00000 -0.00028
Ti11 -0.00018 -0.00080 -0.00031
Ti12 0.00009 0.00039 -0.00062
Ti13 0.00226 0.00071 -0.00035
Ti14 -0.00039 0.00068 -0.00026
Ti15 -0.00013 0.00024 0.00013
Ti16 -0.00100 0.00079 -0.00003
Ti17 -0.00036 -0.00025 0.00071
Ti18 -0.00055 0.00004 0.00280
Ba1 -0.00367 0.00648 0.00265
Ba2 -0.00041 0.00103 0.00210
Ba3 0.00062 0.00045 -0.00063
Ba4 -0.00007 0.00101 -0.00204
Ba5 0.00109 0.00191 -0.00028
Ba6 0.00140 -0.00150 -0.00069
Ba7 -0.00255 0.00117 0.00135
Ba8 0.00004 0.00018 -0.00048
Ba9 0.00164 0.00046 0.00130
Ba10 -0.00755 -0.03181 -0.00498
Ba11 -0.00009 -0.00073 0.00042
Ba12 0.00000 -0.00050 -0.00069
Ba13 -0.00388 0.00360 -0.00052
Ba14 0.00045 0.00139 -0.00043
Ba15 0.00054 -0.00037 0.00010
Ba16 0.00014 0.00040 -0.00130
Ba17 0.00426 0.00941 -0.00052
Ba18 0.00008 -0.00035 0.00197
Ba19 0.00011 -0.00122 0.00133
Ba20 0.00019 -0.00032 -0.00080
Ba21 -0.00236 0.00054 -0.00314
Ba22 0.00087 0.00079 -0.00236
Ba23 -0.00075 -0.00140 0.00396
Ba24 0.00038 -0.00064 -0.00104

Ba10 moved by -0.00016 -0.01495 -0.00126
Si1 -0.00204 -0.00776 0.00023
Si2 -0.00007 0.00005 -0.00010
Si3 0.00064 -0.00009 -0.00092
Si4 0.00004 -0.00223 0.00174
Si5 0.00003 0.00028 -0.00030
Si6 0.00013 -0.00031 -0.00014
Si7 -0.00033 0.00115 0.00025
Si8 -0.00005 0.00011 -0.00019
Si9 -0.00019 -0.00081 -0.00004
Si10 -0.00356 -0.00467 -0.00479
Si11 0.00052 0.00076 0.00069
Si12 0.00005 0.00060 -0.00061
Si13 0.00055 0.00254 -0.00110
Si14 -0.00012 0.00002 0.00022
Si15 0.00006 0.00019 0.00070
Si16 -0.00010 -0.00075 0.00017
Si17 -0.00003 -0.00019 -0.00066
Si18 0.00068 -0.00015 0.00046
Ti1 0.00047 -0.00025 0.00035
Ti2 -0.00015 0.00021 0.00045
Ti3 -0.00017 0.00027 0.00106
Ti4 -0.00062 0.00042 -0.00161
Ti5 -0.00074 0.00021 0.00108
Ti6 0.00024 -0.00005 -0.00010
Ti7 0.00030 -0.00068 0.00095
Ti8 0.00128 0.00040 -0.00041
Ti9 0.00089 -0.00100 -0.00093
Ti10 -0.00025 -0.00011 -0.00002
Ti11 0.00001 -0.00072 -0.00008
Ti12 -0.00014 -0.00008 -0.00117
Ti13 0.00136 0.00117 0.00077
Ti14 -0.00066 0.00040 -0.00049
Ti15 -0.00009 0.00006 0.00072
Ti16 -0.00081 0.00049 -0.00013
Ti17 -0.00058 -0.00033 0.00058
Ti18 -0.00093 -0.00001 0.00232
Ba1 -0.00097 -0.00696 -0.00124
Ba2 0.00045 -0.00044 -0.00078
Ba3 -0.00006 0.00008 0.00010
Ba4 -0.00003 0.00091 -0.00212
Ba5 0.00103 0.00490 -0.00083
Ba6 -0.00022 -0.00038 0.00053
Ba7 -0.00209 -0.00014 0.00155
Ba8 0.00021 0.00029 -0.00073
Ba9 -0.00139 -0.00050 0.00188
Ba10 0.00694 0.02488 0.00331
Ba11 0.00061 -0.00065 0.00012
Ba12 -0.00038 -0.00048 -0.00087
Ba13 0.00001 -0.00311 0.00148
Ba14 -0.00092 -0.00099 0.00157
Ba15 0.00011 -0.00005 -0.00098
Ba16 0.00019 0.00034 -0.00085
Ba17 -0.00377 -0.01170 -0.00187
Ba18 0.00059 -0.00044 0.00221
Ba19 -0.00014 0.00058 0.00009
Ba20 -0.00006 -0.00035 -0.00073
Ba21 0.00101 0.00281 0.00350
Ba22 0.00140 0.00240 -0.00145
Ba23 0.00190 0.00068 -0.00206
Ba24 -0.00006 -0.00083 -0.00084

Ba10 moved by 0.00261 0.00430 0.01413
Si1 0.00121 0.00004 0.00260
Si2 -0.00015 -0.00001 -0.00022
Si3 0.00044 -0.00021 -0.00114
Si4 0.00004 -0.00281 0.00067
Si5 -0.00018 0.00022 -0.00004
Si6 0.00014 -0.00020 0.00025
Si7 -0.00021 0.00010 0.00015
Si8 -0.00010 0.00005 -0.00004
Si9 -0.00030 -0.00110 -0.00003
Si10 0.01488 0.00410 0.00864
Si11 0.00044 0.00069 0.00075
Si12 -0.00010 0.00094 -0.00043
Si13 0.00040 0.00126 0.00064
Si14 -0.00006 -0.00019 0.00020
Si15 -0.00034 -0.00003 0.00025
Si16 0.00018 -0.00026 -0.00027
Si17 -0.00008 -0.00018 -0.00055
Si18 0.00070 -0.00020 0.00025
Ti1 0.00041 -0.00042 0.00020
Ti2 -0.00007 0.00045 0.00056
Ti3 -0.00045 0.00022 0.00111
Ti4 -0.00058 0.00081 -0.00098
Ti5 -0.00076 -0.00012 0.00054
Ti6 0.00046 0.00020 0.00001
Ti7 0.00032 -0.00067 0.00091
Ti8 0.00147 0.00065 -0.00050
Ti9 0.00109 -0.00107 -0.00106
Ti10 -0.00033 0.00007 -0.00046
Ti11 -0.00010 -0.00071 -0.00017
Ti12 -0.00016 0.00034 -0.00080
Ti13 0.00173 0.00109 0.00068
Ti14 -0.00031 0.00052 -0.00032
Ti15 0.00000 0.00018 0.00042
Ti16 -0.00093 0.00060 -0.00021
Ti17 -0.00049 -0.00032 0.00083
Ti18 -0.00085 0.00015 0.00289
Ba1 -0.00326 0.00407 0.00149
Ba2 -0.00011 0.00136 0.00355
Ba3 0.00073 -0.00012 -0.00096
Ba4 0.00009 0.00113 -0.00211
Ba5 0.00516 0.00357 -0.00203
Ba6 -0.00120 -0.00153 0.00251
Ba7 -0.00362 0.00064 0.00035
Ba8 -0.00004 0.00029 -0.00058
Ba9 0.00152 0.00039 0.00210
Ba10 -0.01930 -0.01341 -0.03623
Ba11 -0.00032 -0.00072 0.00045
Ba12 -0.00021 -0.00055 -0.00069
Ba13 -0.00068 -0.00008 0.00096
Ba14 -0.00084 0.00037 0.00052
Ba15 -0.00009 0.00028 -0.00113
Ba16 0.00012 0.00050 -0.00142
Ba17 0.00100 0.00335 -0.00191
Ba18 0.00071 -0.00008 0.00203
Ba19 0.00005 -0.00036 0.00073
Ba20 0.00021 -0.00031 -0.00087
Ba21 -0.00043 -0.00250 0.00688
Ba22 0.00090 0.00114 -0.00186
Ba23 0.00185 -0.00082 0.01394
Ba24 0.00037 -0.00080 -0.00110

Ba10 moved by -0.00261 -0.00430 -0.01413
Si1 0.00124 0.00306 -0.00401
Si2 -0.00009 0.00014 -0.00013
Si3 0.00078 0.00004 -0.00061
Si4 -0.00034 -0.00269 0.00201
Si5 0.00005 0.00026 -0.00038
Si6 0.00018 -0.00023 -0.00026
Si7 0.00001 0.00161 0.00023
Si8 -0.00012 0.00005 -0.00028
Si9 -0.00028 -0.00048 -0.00039
Si10 -0.01289 -0.00716 -0.01265
Si11 0.00036 0.00064 0.00066
Si12 -0.00021 0.00056 -0.00068
Si13 -0.00194 -0.00059 0.00174
Si14 -0.00014 0.00006 0.00019
Si15 0.00037 -0.00007 0.00106
Si16 -0.00063 -0.00042 -0.00018
Si17 0.00000 -0.00021 -0.00073
Si18 0.00059 -0.00003 0.00045
Ti1 0.00038 -0.00010 0.00045
Ti2 -0.00012 0.00004 0.00018
Ti3 -0.00004 0.00039 0.00123
Ti4 -0.00088 0.00012 -0.00162
Ti5 -0.00078 0.00008 0.00115
Ti6 0.00018 -0.00029 -0.00026
Ti7 0.00028 -0.00065 0.00085
Ti8 0.00113 0.00019 -0.00034
Ti9 0.00083 -0.00074 -0.00092
Ti10 -0.00003 -0.00019 0.00017
Ti11 -0.00008 -0.00081 -0.00021
Ti12 0.00009 -0.00003 -0.00097
Ti13 0.00189 0.00079 -0.00025
Ti14 -0.00074 0.00056 -0.00042
Ti15 -0.00023 0.00013 0.00043
Ti16 -0.00088 0.00068 0.00004
Ti17 -0.00045 -0.00026 0.00046
Ti18 -0.00062 -0.00012 0.00224
Ba1 -0.00137 -0.00462 -0.00014
Ba2 0.00014 -0.00077 -0.00228
Ba3 -0.00016 0.00063 0.00042
Ba4 -0.00019 0.00078 -0.00205
Ba5 -0.00297 0.00323 0.00090
Ba6 0.00242 -0.00035 -0.00269
Ba7 -0.00103 0.00037 0.00255
Ba8 0.00030 0.00018 -0.00063
Ba9 -0.00128 -0.00044 0.00106
Ba10 0.01939 0.00692 0.03446
Ba11 0.00084 -0.00066 0.00008
Ba12 -0.00017 -0.00043 -0.00086
Ba13 -0.00321 0.00058 -0.00003
Ba14 0.00036 0.00001 0.00065
Ba15 0.00072 -0.00069 0.00023
Ba16 0.00021 0.00025 -0.00071
Ba17 -0.00041 -0.00538 -0.00042
Ba18 -0.00005 -0.00072 0.00213
Ba19 -0.00008 -0.00029 0.00071
Ba20 -0.00008 -0.00037 -0.00066
Ba21 -0.00092 0.00594 -0.00662
Ba22 0.00136 0.00204 -0.00195
Ba23 -0.00066 0.00012 -0.01166
Ba24 -0.00006 -0.00066 -0.00077

Ba11 moved by 0.01493 0.00002 0.00140
Si1 0.00113 0.00150 -0.00050
Si2 -0.00021 0.00029 -0.00013
Si3 0.00162 0.00053 -0.00045
Si4 0.00377 0.00288 0.00160
Si5 -0.00016 0.00018 -0.00024
Si6 0.00011 -0.00026 0.00060
Si7 0.00125 0.00071 -0.00044
Si8 -0.00007 0.00040 -0.00051
Si9 -0.00006 -0.00051 -0.00028
Si10 0.00126 -0.00150 -0.00154
Si11 0.00038 0.00074 0.00062
Si12 -0.00047 0.00068 -0.00018
Si13 -0.00069 -0.00181 0.00035
Si14 -0.00013 -0.00030 -0.00009
Si15 0.00011 -0.00025 0.00086
Si16 0.00286 0.00522 0.00307
Si17 0.00007 -0.00019 -0.00048
Si18 0.00010 -0.00078 0.00222
Ti1 0.00005 -0.00003 0.00108
Ti2 -0.00028 -0.00010 0.00044
Ti3 -0.00077 -0.00040 0.00151
Ti4 0.00248 0.00626 -0.00895
Ti5 0.00044 0.00065 0.00028
Ti6 0.00026 0.00047 0.00078
Ti7 0.00023 -0.00174 0.00124
Ti8 0.00121 0.00023 -0.00091
Ti9 -0.00094 -0.00064 -0.00294
Ti10 0.00043 0.00005 0.00011
Ti11 -0.00002 -0.00085 -0.00029
Ti12 0.00057 0.00096 -0.00005
Ti13 0.00181 0.00088 0.00051
Ti14 -0.00036 0.00022 -0.00075
Ti15 0.00037 -0.00025 -0.00164
Ti16 -0.00100 0.00127 -0.00021
Ti17 -0.00066 -0.00024 0.00093
Ti18 -0.00035 -0.00052 0.00287
Ba1 -0.00061 -0.00303 -0.00130
Ba2 0.00017 0.00029 0.00072
Ba3 0.00184 -0.00419 0.00172
Ba4 -0.00006 0.00091 -0.00223
Ba5 0.00101 0.00344 -0.00022
Ba6 0.00074 -0.00087 -0.00007
Ba7 -0.00215 0.00028 0.00157
Ba8 0.00019 0.00016 -0.00061
Ba9 0.00018 0.00009 0.00156
Ba10 -0.00034 -0.00367 -0.00147
Ba11 -0.03808 -0.01137 -0.00170
Ba12 -0.00020 -0.00034 -0.00076
Ba13 -0.00250 0.00046 0.00072
Ba14 -0.00020 0.00026 0.00047
Ba15 0.00052 -0.00346 -0.00279
Ba16 0.00017 0.00056 -0.00093
Ba17 0.00169 0.00077 -0.00289
Ba18 0.00022 -0.00041 0.00280
Ba19 0.02321 0.00297 0.00407
Ba20 -0.00004 -0.00035 -0.00094
Ba21 -0.00071 0.00164 -0.00007
Ba22 -0.00068 0.00280 0.00391
Ba23 0.00117 0.00008 0.00086
Ba24 0.00015 -0.00080 -0.00092

Ba11 moved by -0.01493 -0.00002 -0.00140
Si1 0.00133 0.00160 -0.00093
Si2 -0.00003 -0.00017 -0.00021
Si3 -0.00037 -0.00070 -0.00131
Si4 -0.00421 -0.00854 0.00108
Si5 0.00003 0.00031 -0.00017
Si6 0.00026 -0.00015 -0.00059
Si7 -0.00145 0.00101 0.00086
Si8 -0.00015 -0.00032 0.00018
Si9 -0.00053 -0.00107 -0.00013
Si10 0.00136 -0.00131 -0.00210
Si11 0.00043 0.00058 0.00079
Si12 0.00016 0.00083 -0.00092
Si13 -0.00084 0.00251 0.00205
Si14 -0.00007 0.00017 0.00047
Si15 -0.00007 0.00014 0.00047
Si16 -0.00335 -0.00591 -0.00361
Si17 -0.00015 -0.00020 -0.00079
Si18 0.00121 0.00056 -0.00154
Ti1 0.00075 -0.00048 -0.00044
Ti2 0.00010 0.00057 0.00032
Ti3 0.00029 0.00101 0.00082
Ti4 -0.00390 -0.00543 0.00633
Ti5 -0.00199 -0.00069 0.00139
Ti6 0.00040 -0.00057 -0.00105
Ti7 0.00036 0.00041 0.00053
Ti8 0.00139 0.00062 0.00007
Ti9 0.00288 -0.00118 0.00093
Ti10 -0.00080 -0.00016 -0.00043
Ti11 -0.00014 -0.00069 -0.00009
Ti12 -0.00062 -0.00065 -0.00173
Ti13 0.00183 0.00099 -0.00010
Ti14 -0.00069 0.00086 0.00000
Ti15 -0.00063 0.00053 0.00250
Ti16 -0.00079 0.00002 0.00004
Ti17 -0.00030 -0.00035 0.00033
Ti18 -0.00113 0.00054 0.00228
Ba1 -0.00399 0.00243 0.00265
Ba2 -0.00012 0.00032 0.00063
Ba3 -0.00136 0.00472 -0.00224
Ba4 -0.00004 0.00100 -0.00194
Ba5 0.00115 0.00338 -0.00089
Ba6 0.00047 -0.00102 -0.00013
Ba7 -0.00250 0.00074 0.00132
Ba8 0.00006 0.00032 -0.00062
Ba9 0.00006 -0.00013 0.00163
Ba10 -0.00023 -0.00308 -0.00048
Ba11 0.03847 0.01009 0.00228
Ba12 -0.00018 -0.00063 -0.00080
Ba13 -0.00135 -0.00002 0.00024
Ba14 -0.00029 0.00012 0.00071
Ba15 0.00015 0.00306 0.00190
Ba16 0.00016 0.00019 -0.00121
Ba17 -0.00110 -0.00281 0.00055
Ba18 0.00045 -0.00038 0.00136
Ba19 -0.02307 -0.00339 -0.00254
Ba20 0.00017 -0.00032 -0.00059
Ba21 -0.00063 0.00175 0.00037
Ba22 0.00299 0.00039 -0.00774
Ba23 -0.00002 -0.00077 0.00113
Ba24 0.00017 -0.00066 -0.00096

Ba11 moved by 0.00016 0.01495 0.00126
Si1 0.00141 0.00152 -0.00074
Si2 -0.00009 -0.00002 -0.00038
Si3 0.00091 0.00041 -0.00135
Si4 0.00508 0.00410 0.00202
Si5 -0.00010 0.00035 -0.00021
Si6 -0.00043 0.00072 0.00022
Si7 0.00221 0.00091 0.00127
Si8 0.00002 0.00011 -0.00015
Si9 0.00002 -0.00121 -0.00023
Si10 0.00107 -0.00141 -0.00189
Si11 0.00041 0.00084 0.00074
Si12 0.00028 0.00184 0.00191
Si13 -0.00224 -0.00342 0.00013
Si14 0.00005 -0.00016 -0.00017
Si15 -0.00032 -0.00030 0.00050
Si16 0.00723 0.01063 0.01026
Si17 -0.00019 -0.00034 -0.00045
Si18 0.00148 -0.00042 -0.00166
Ti1 0.00028 0.00019 -0.00061
Ti2 0.00023 0.00016 0.00093
Ti3 -0.00151 0.00047 0.00147
Ti4 0.00177 -0.00062 -0.00272
Ti5 -0.00094 0.00088 0.00038
Ti6 0.00061 -0.00052 -0.00091
Ti7 0.00014 -0.00022 0.00089
Ti8 0.00136 0.00056 -0.00006
Ti9 0.00024 -0.00083 0.00270
Ti10 0.00005 0.00023 0.00020
Ti11 -0.00016 -0.00085 0.00034
Ti12 -0.00016 0.00021 -0.00072
Ti13 0.00104 0.00276 0.00193
Ti14 -0.00034 0.00008 -0.00073
Ti15 -0.00029 -0.00067 0.00118
Ti16 -0.00090 0.00040 -0.00036
Ti17 -0.00060 -0.00069 0.00070
Ti18 -0.00054 0.00013 0.00216
Ba1 -0.00351 0.00024 0.00183
Ba2 -0.00001 0.00031 0.00061
Ba3 -0.00501 0.00879 -0.00383
Ba4 -0.00016 0.00079 -0.00208
Ba5 0.00112 0.00264 -0.00103
Ba6 0.00065 -0.00098 -0.00012
Ba7 -0.00244 -0.00060 0.00140
Ba8 0.00019 0.00018 -0.00055
Ba9 0.00006 0.00006 0.00189
Ba10 -0.00016 -0.00340 -0.00102
Ba11 -0.00958 -0.03445 -0.01570
Ba12 -0.00028 -0.00045 -0.00072
Ba13 -0.00268 0.00353 -0.00206
Ba14 -0.00011 0.00008 0.00072
Ba15 -0.00416 0.00567 0.00359
Ba16 0.00026 0.00047 -0.00110
Ba17 0.00188 0.00011 -0.00225
Ba18 0.00019 -0.00033 0.00186
Ba19 0.00417 -0.00041 0.00167
Ba20 0.00003 -0.00036 -0.00082
Ba21 -0.00071 0.00180 0.00017
Ba22 0.00183 0.00177 0.00168
Ba23 0.00102 -0.00057 0.00034
Ba24 0.00028 -0.00072 -0.00111

Ba11 moved by -0.00016 -0.01495 -0.00126
Si1 0.00105 0.00158 -0.00070
Si2 -0.00015 0.00014 0.00002
Si3 0.00032 -0.00058 -0.00041
Si4 -0.00570 -0.00986 0.00063
Si5 -0.00004 0.00014 -0.00020
Si6 0.00077 -0.00117 -0.00016
Si7 -0.00243 0.00079 -0.00091
Si8 -0.00023 -0.00002 -0.00018
Si9 -0.00059 -0.00037 -0.00020
Si10 0.00154 -0.00142 -0.00174
Si11 0.00039 0.00048 0.00067
Si12 -0.00058 -0.00029 -0.00297
Si13 0.00067 0.00410 0.00229
Si14 -0.00024 0.00003 0.00055
Si15 0.00036 0.00019 0.00082
Si16 -0.00741 -0.01097 -0.01034
Si17 0.00011 -0.00005 -0.00083
Si18 -0.00019 0.00021 0.00234
Ti1 0.00053 -0.00072 0.00127
Ti2 -0.00043 0.00033 -0.00020
Ti3 0.00104 0.00014 0.00085
Ti4 -0.00317 0.00154 0.00002
Ti5 -0.00062 -0.00091 0.00128
Ti6 0.00005 0.00040 0.00063
Ti7 0.00046 -0.00108 0.00088
Ti8 0.00124 0.00029 -0.00076
Ti9 0.00167 -0.00100 -0.00470
Ti10 -0.00042 -0.00033 -0.00049
Ti11 0.00000 -0.00068 -0.00073
Ti12 0.00010 0.00011 -0.00106
Ti13 0.00258 -0.00084 -0.00147
Ti14 -0.00071 0.00101 -0.00001
Ti15 0.00007 0.00095 -0.00032
Ti16 -0.00090 0.00087 0.00019
Ti17 -0.00035 0.00011 0.00060
Ti18 -0.00094 -0.00010 0.00297
Ba1 -0.00111 -0.00085 -0.00045
Ba2 0.00006 0.00030 0.00074
Ba3 0.00568 -0.00843 0.00337
Ba4 0.00006 0.00112 -0.00208
Ba5 0.00103 0.00419 -0.00008
Ba6 0.00056 -0.00091 -0.00008
Ba7 -0.00222 0.00163 0.00150
Ba8 0.00005 0.00030 -0.00066
Ba9 0.00017 -0.00009 0.00130
Ba10 -0.00040 -0.00334 -0.00094
Ba11 0.01002 0.03309 0.01580
Ba12 -0.00009 -0.00052 -0.00083
Ba13 -0.00116 -0.00303 0.00296
Ba14 -0.00038 0.00030 0.00045
Ba15 0.00473 -0.00600 -0.00438
Ba16 0.00007 0.00027 -0.00104
Ba17 -0.00129 -0.00215 -0.00013
Ba18 0.00049 -0.00047 0.00230
Ba19 -0.00423 -0.00031 -0.00023
Ba20 0.00010 -0.00031 -0.00072
Ba21 -0.00064 0.00160 0.00012
Ba22 0.00048 0.00143 -0.00545
Ba23 0.00016 -0.00010 0.00166
Ba24 0.00004 -0.00074 -0.00078

Ba11 moved by 0.00261 0.00430 0.01413
Si1 0.00109 0.00107 -0.00058
Si2 -0.00025 0.00002 0.00007
Si3 0.00027 -0.00038 -0.00076
Si4 0.00146 -0.00077 0.00263
Si5 0.00014 0.00037 -0.00025
Si6 0.00080 0.00040 0.00377
Si7 -0.00003 0.00007 -0.00019
Si8 -0.00002 0.00001 -0.00034
Si9 0.00008 -0.00037 -0.00029
Si10 0.00093 -0.00124 -0.00154
Si11 0.00062 0.00080 0.00085
Si12 0.00087 0.00216 0.00173
Si13 -0.00127 -0.00195 0.00199
Si14 0.00009 -0.00004 -0.00006
Si15 -0.00023 -0.00012 0.00036
Si16 0.00579 0.01627 0.01250
Si17 -0.00010 -0.00027 -0.00089
Si18 0.00104 0.00074 -0.00053
Ti1 0.00072 -0.00055 0.00115
Ti2 -0.00053 0.00024 0.00088
Ti3 0.00010 0.00037 0.00024
Ti4 -0.00538 -0.00151 0.00116
Ti5 -0.00051 0.00071 0.00106
Ti6 0.00016 -0.00051 -0.00084
Ti7 -0.00035 -0.00112 0.00092
Ti8 0.00123 0.00005 -0.00006
Ti9 -0.00058 0.00020 0.00995
Ti10 0.00027 0.00018 0.00000
Ti11 -0.00053 -0.00110 -0.00037
Ti12 0.00083 0.00057 -0.00010
Ti13 0.00120 0.00147 0.00173
Ti14 -0.00047 0.00055 -0.00022
Ti15 -0.00039 0.00019 -0.00129
Ti16 -0.00085 0.00069 -0.00039
Ti17 -0.00074 -0.00084 0.00044
Ti18 -0.00053 0.00032 0.00250
Ba1 -0.00432 0.00008 0.00178
Ba2 0.00006 -0.00003 0.00065
Ba3 0.00064 0.00016 -0.00150
Ba4 0.00013 0.00103 -0.00209
Ba5 0.00122 0.00234 -0.00102
Ba6 0.00057 -0.00082 -0.00007
Ba7 -0.00196 -0.00011 0.00178
Ba8 0.00005 0.00011 -0.00058
Ba9 0.00002 0.00025 0.00131
Ba10 -0.00036 -0.00331 -0.00092
Ba11 -0.00733 -0.02349 -0.04421
Ba12 -0.00021 -0.00038 -0.00081
Ba13 -0.00127 -0.00080 0.00064
Ba14 -0.00005 0.00022 0.00066
Ba15 -0.00175 0.00282 0.00134
Ba16 0.00024 0.00049 -0.00109
Ba17 -0.00110 -0.00160 -0.00049
Ba18 0.00047 -0.00039 0.00144
Ba19 0.00505 0.00129 0.00076
Ba20 -0.00007 -0.00030 -0.00070
Ba21 -0.00062 0.00184 0.00023
Ba22 0.00474 0.00528 0.00823
Ba23 0.00080 -0.00076 0.00058
Ba24 0.00007 -0.00061 -0.00118

Ba11 moved by -0.00261 -0.00430 -0.01413
Si1 0.00137 0.00204 -0.00085
Si2 0.00001 0.00010 -0.00041
Si3 0.00096 0.00022 -0.00100
Si4 -0.00183 -0.00480 0.00007
Si5 -0.00027 0.00013 -0.00015
Si6 -0.00045 -0.00092 -0.00353
Si7 -0.00016 0.00163 0.00059
Si8 -0.00019 0.00008 0.00002
Si9 -0.00066 -0.00120 -0.00014
Si10 0.00168 -0.00158 -0.00208
Si11 0.00018 0.00053 0.00056
Si12 -0.00116 -0.00058 -0.00277
Si13 -0.00029 0.00257 0.00042
Si14 -0.00027 -0.00009 0.00044
Si15 0.00025 0.00001 0.00097
Si16 -0.00595 -0.01617 -0.01245
Si17 0.00002 -0.00012 -0.00039
Si18 0.00026 -0.00094 0.00119
Ti1 0.00007 0.00003 -0.00049
Ti2 0.00034 0.00024 -0.00013
Ti3 -0.00059 0.00023 0.00209
Ti4 0.00392 0.00239 -0.00384
Ti5 -0.00104 -0.00073 0.00060
Ti6 0.00048 0.00040 0.00058
Ti7 0.00093 -0.00021 0.00088
Ti8 0.00137 0.00079 -0.00077
Ti9 0.00244 -0.00197 -0.01166
Ti10 -0.00064 -0.00029 -0.00030
Ti11 0.00036 -0.00042 -0.00002
Ti12 -0.00089 -0.00026 -0.00170
Ti13 0.00242 0.00040 -0.00127
Ti14 -0.00057 0.00054 -0.00051
Ti15 0.00015 0.00006 0.00214
Ti16 -0.00094 0.00060 0.00022
Ti17 -0.00021 0.00025 0.00086
Ti18 -0.00093 -0.00029 0.00263
Ba1 -0.00027 -0.00069 -0.00042
Ba2 0.00000 0.00064 0.00070
Ba3 -0.00013 0.00041 0.00093
Ba4 -0.00023 0.00088 -0.00207
Ba5 0.00092 0.00452 -0.00009
Ba6 0.00064 -0.00107 -0.00012
Ba7 -0.00271 0.00112 0.00111
Ba8 0.00019 0.00037 -0.00064
Ba9 0.00021 -0.00028 0.00188
Ba10 -0.00020 -0.00345 -0.00104
Ba11 0.00767 0.02158 0.04400
Ba12 -0.00016 -0.00059 -0.00075
Ba13 -0.00259 0.00125 0.00029
Ba14 -0.00044 0.00016 0.00050
Ba15 0.00238 -0.00321 -0.00224
Ba16 0.00009 0.00026 -0.00105
Ba17 0.00171 -0.00042 -0.00191
Ba18 0.00019 -0.00041 0.00274
Ba19 -0.00500 -0.00197 0.00065
Ba20 0.00019 -0.00037 -0.00083
Ba21 -0.00072 0.00155 0.00007
Ba22 -0.00256 -0.00217 -0.01223
Ba23 0.00036 0.00008 0.00142
Ba24 0.00024 -0.00086 -0.00070

Ba12 moved by 0.01493 0.00002 0.00140
Si1 0.00135 0.00119 -0.00033
Si2 0.00046 0.00118 0.00101
Si3 0.00082 -0.00028 -0.00088
Si4 -0.00026 -0.00293 0.00142
Si5 -0.00008 0.00048 -0.00057
Si6 0.00014 0.00008 -0.00022
Si7 0.00000 0.00096 -0.00012
Si8 0.00006 -0.00004 -0.00012
Si9 0.00045 -0.00049 -0.00057
Si10 0.00094 -0.00164 -0.00189
Si11 0.00000 0.00072 0.00037
Si12 -0.00004 0.00059 -0.00094
Si13 -0.00083 0.00048 0.00108
Si14 0.00021 -0.00001 0.00162
Si15 0.00005 -0.00008 0.00100
Si16 -0.00024 -0.00052 -0.00008
Si17 -0.00019 -0.00009 -0.00356
Si18 0.00074 -0.00004 0.00032
Ti1 0.00213 -0.00068 0.00040
Ti2 -0.00131 -0.00175 0.00030
Ti3 0.00047 0.00101 0.00008
Ti4 -0.00068 0.00033 -0.00117
Ti5 -0.00084 -0.00042 0.00068
Ti6 0.00001 -0.00046 -0.00073
Ti7 -0.00016 -0.00020 -0.00022
Ti8 0.00258 0.00046 0.00004
Ti9 0.00081 -0.00095 -0.00095
Ti10 -0.00020 0.00040 -0.00002
Ti11 -0.00013 -0.00116 -0.00013
Ti12 -0.00045 0.00015 -0.00104
Ti13 0.00167 0.00058 0.00022
Ti14 0.00084 0.00043 0.00001
Ti15 -0.00039 0.00006 0.00052
Ti16 -0.00195 0.00198 0.00164
Ti17 -0.00020 -0.00036 0.00095
Ti18 -0.00032 0.00047 0.00264
Ba1 -0.00238 -0.00021 0.00056
Ba2 -0.00001 0.00042 0.00080
Ba3 0.00033 0.00027 -0.00018
Ba4 0.01027 -0.00204 -0.00059
Ba5 0.00100 0.00339 -0.00049
Ba6 0.00087 -0.00096 -0.00005
Ba7 -0.00239 0.00055 0.00149
Ba8 -0.00109 0.00045 -0.00008
Ba9 0.00058 0.00003 0.00106
Ba10 -0.00026 -0.00317 -0.00106
Ba11 0.00024 -0.00077 0.00027
Ba12 -0.02230 0.00121 0.00020
Ba13 -0.00188 0.00027 0.00053
Ba14 0.00045 0.00157 -0.00226
Ba15 0.00030 -0.00028 -0.00042
Ba16 -0.00066 -0.00005 -0.00158
Ba17 0.00037 -0.00101 -0.00123
Ba18 0.00018 -0.00097 0.00375
Ba19 -0.00010 -0.00030 0.00075
Ba20 0.00894 -0.00114 -0.00071
Ba21 -0.00024 0.00208 0.00026
Ba22 0.00111 0.00161 -0.00177
Ba23 0.00074 -0.00022 0.00095
Ba24 0.00042 -0.00020 -0.00099

Ba12 moved by -0.01493 -0.00002 -0.00140
Si1 0.00112 0.00192 -0.00109
Si2 -0.00071 -0.00099 -0.00137
Si3 0.00040 0.00010 -0.00086
Si4 -0.00003 -0.00256 0.00128
Si5 -0.00005 0.00001 0.00016
Si6 0.00017 -0.00052 0.00022
Si7 -0.00019 0.00076 0.00049
Si8 -0.00028 0.00013 -0.00020
Si9 -0.00105 -0.00108 0.00014
Si10 0.00167 -0.00118 -0.00174
Si11 0.00081 0.00060 0.00105
Si12 -0.00027 0.00092 -0.00015
Si13 -0.00072 0.00021 0.00131
Si14 -0.00039 -0.00013 -0.00124
Si15 -0.00002 -0.00002 0.00032
Si16 -0.00022 -0.00017 -0.00038
Si17 0.00006 -0.00029 0.00228
Si18 0.00054 -0.00018 0.00037
Ti1 -0.00132 0.00017 0.00026
Ti2 0.00109 0.00224 0.00040
Ti3 -0.00096 -0.00042 0.00230
Ti4 -0.00079 0.00060 -0.00143
Ti5 -0.00069 0.00036 0.00100
Ti6 0.00062 0.00037 0.00051
Ti7 0.00076 -0.00111 0.00200
Ti8 0.00002 0.00036 -0.00092
Ti9 0.00111 -0.00085 -0.00102
Ti10 -0.00015 -0.00050 -0.00027
Ti11 -0.00004 -0.00036 -0.00025
Ti12 0.00040 0.00017 -0.00073
Ti13 0.00196 0.00129 0.00021
Ti14 -0.00190 0.00066 -0.00075
Ti15 0.00017 0.00024 0.00033
Ti16 0.00014 -0.00073 -0.00185
Ti17 -0.00074 -0.00022 0.00032
Ti18 -0.00115 -0.00044 0.00251
Ba1 -0.00225 -0.00038 0.00081
Ba2 0.00006 0.00020 0.00054
Ba3 0.00023 0.00024 -0.00035
Ba4 -0.01035 0.00408 -0.00363
Ba5 0.00115 0.00344 -0.00061
Ba6 0.00034 -0.00093 -0.00015
Ba7 -0.00226 0.00046 0.00140
Ba8 0.00136 0.00001 -0.00111
Ba9 -0.00035 -0.00006 0.00212
Ba10 -0.00030 -0.00358 -0.00090
Ba11 0.00027 -0.00060 0.00028
Ba12 0.02190 -0.00218 -0.00169
Ba13 -0.00197 0.00018 0.00042
Ba14 -0.00095 -0.00119 0.00343
Ba15 0.00034 -0.00014 -0.00047
Ba16 0.00099 0.00080 -0.00056
Ba17 0.00021 -0.00102 -0.00115
Ba18 0.00050 0.00017 0.00043
Ba19 0.00007 -0.00035 0.00068
Ba20 -0.00878 0.00033 -0.00089
Ba21 -0.00110 0.00130 0.00004
Ba22 0.00115 0.00156 -0.00205
Ba23 0.00042 -0.00047 0.00105
Ba24 -0.00012 -0.00126 -0.00089

Ba12 moved by 0.00016 0.01495 0.00126
Si1 0.00107 0.00151 -0.00068
Si2 0.00088 0.00140 0.00158
Si3 0.00029 0.00017 -0.00095
Si4 -0.00015 -0.00273 0.00144
Si5 -0.00020 -0.00040 0.00037
Si6 0.00048 -0.00038 -0.00037
Si7 -0.00010 0.00076 0.00021
Si8 -0.00013 -0.00049 -0.00005
Si9 -0.00045 -0.00130 -0.00021
Si10 0.00138 -0.00105 -0.00145
Si11 0.00058 0.00035 0.00060
Si12 -0.00048 0.00134 -0.00005
Si13 -0.00081 0.00015 0.00125
Si14 0.00086 -0.00005 -0.00206
Si15 0.00011 0.00012 0.00105
Si16 -0.00006 -0.00031 -0.00054
Si17 -0.00013 -0.00015 -0.00104
Si18 0.00057 -0.00023 0.00035
Ti1 0.00003 -0.00011 -0.00029
Ti2 -0.00345 0.00423 -0.00321
Ti3 -0.00039 0.00059 0.00117
Ti4 -0.00079 0.00018 -0.00119
Ti5 -0.00092 0.00054 0.00043
Ti6 0.00023 0.00028 0.00062
Ti7 0.00124 -0.00019 0.00007
Ti8 0.00228 -0.00099 -0.00105
Ti9 0.00086 -0.00102 -0.00069
Ti10 0.00011 0.00051 0.00020
Ti11 -0.00061 -0.00071 -0.00029
Ti12 0.00004 0.00036 -0.00067
Ti13 0.00219 0.00084 0.00029
Ti14 -0.00044 0.00085 0.00030
Ti15 -0.00041 0.00010 -0.00007
Ti16 -0.00111 0.00004 0.00136
Ti17 -0.00061 -0.00140 0.00145
Ti18 -0.00030 -0.00005 0.00338
Ba1 -0.00233 -0.00030 0.00064
Ba2 0.00044 0.00000 0.00013
Ba3 0.00039 0.00017 -0.00032
Ba4 0.00113 0.00245 -0.00259
Ba5 0.00106 0.00351 -0.00059
Ba6 0.00056 -0.00111 -0.00024
Ba7 -0.00236 0.00059 0.00130
Ba8 -0.00143 0.00897 -0.00195
Ba9 -0.00010 0.00015 0.00219
Ba10 -0.00028 -0.00337 -0.00104
Ba11 0.00040 -0.00066 0.00035
Ba12 0.00115 -0.02237 0.00207
Ba13 -0.00187 0.00017 0.00041
Ba14 0.00066 0.00138 -0.00115
Ba15 0.00031 -0.00017 -0.00037
Ba16 0.00034 0.00759 -0.00051
Ba17 0.00026 -0.00110 -0.00111
Ba18 0.00068 -0.00003 0.00234
Ba19 0.00000 -0.00033 0.00070
Ba20 -0.00216 0.00175 -0.00077
Ba21 -0.00084 0.00109 0.00074
Ba22 0.00114 0.00153 -0.00186
Ba23 0.00049 -0.00032 0.00110
Ba24 0.00066 -0.00238 -0.00071

Ba12 moved by -0.00016 -0.01495 -0.00126
Si1 0.00139 0.00160 -0.00073
Si2 -0.00106 -0.00120 -0.00197
Si3 0.00094 -0.00035 -0.00079
Si4 -0.00014 -0.00276 0.00127
Si5 0.00007 0.00088 -0.00076
Si6 -0.00017 -0.00006 0.00036
Si7 -0.00009 0.00096 0.00017
Si8 -0.00009 0.00058 -0.00024
Si9 -0.00013 -0.00028 -0.00020
Si10 0.00124 -0.00177 -0.00218
Si11 0.00022 0.00098 0.00082
Si12 0.00017 0.00016 -0.00105
Si13 -0.00074 0.00053 0.00114
Si14 -0.00105 -0.00008 0.00243
Si15 -0.00008 -0.00022 0.00028
Si16 -0.00040 -0.00037 0.00008
Si17 0.00000 -0.00022 -0.00026
Si18 0.00072 0.00001 0.00035
Ti1 0.00076 -0.00041 0.00095
Ti2 0.00327 -0.00379 0.00386
Ti3 -0.00010 0.00002 0.00122
Ti4 -0.00068 0.00075 -0.00141
Ti5 -0.00063 -0.00058 0.00126
Ti6 0.00040 -0.00037 -0.00085
Ti7 -0.00063 -0.00111 0.00168
Ti8 0.00036 0.00183 0.00021
Ti9 0.00105 -0.00078 -0.00129
Ti10 -0.00048 -0.00063 -0.00051
Ti11 0.00046 -0.00082 -0.00010
Ti12 -0.00009 -0.00004 -0.00111
Ti13 0.00144 0.00104 0.00014
Ti14 -0.00063 0.00023 -0.00105
Ti15 0.00018 0.00020 0.00091
Ti16 -0.00070 0.00122 -0.00157
Ti17 -0.00033 0.00083 -0.00010
Ti18 -0.00116 0.00008 0.00181
Ba1 -0.00229 -0.00029 0.00073
Ba2 -0.00040 0.00062 0.00121
Ba3 0.00017 0.00035 -0.00021
Ba4 -0.00130 -0.00060 -0.00159
Ba5 0.00108 0.00333 -0.00051
Ba6 0.00066 -0.00078 0.00002
Ba7 -0.00229 0.00043 0.00159
Ba8 0.00167 -0.00837 0.00069
Ba9 0.00034 -0.00018 0.00101
Ba10 -0.00029 -0.00338 -0.00093
Ba11 0.00012 -0.00072 0.00020
Ba12 -0.00145 0.02140 -0.00357
Ba13 -0.00199 0.00028 0.00054
Ba14 -0.00116 -0.00098 0.00234
Ba15 0.00032 -0.00024 -0.00053
Ba16 -0.00004 -0.00698 -0.00168
Ba17 0.00033 -0.00093 -0.00126
Ba18 -0.00001 -0.00077 0.00182
Ba19 -0.00002 -0.00032 0.00073
Ba20 0.00229 -0.00238 -0.00075
Ba21 -0.00050 0.00228 -0.00044
Ba22 0.00112 0.00165 -0.00195
Ba23 0.00066 -0.00037 0.00090
Ba24 -0.00033 0.00091 -0.00115

Ba12 moved by 0.00261 0.00430 0.01413
Si1 0.00165 0.00125 -0.00100
Si2 -0.00115 -0.00041 0.00131
Si3 0.00130 -0.00054 -0.00018
Si4 -0.00012 -0.00282 0.00148
Si5 0.00032 -0.00061 -0.00016
Si6 0.00015 -0.00005 0.00013
Si7 0.00006 0.00078 -0.00043
Si8 0.00000 -0.00038 -0.00015
Si9 -0.00059 -0.00139 0.00011
Si10 0.00096 -0.00116 -0.00166
Si11 0.00039 0.00081 0.00057
Si12 -0.00060 0.00121 0.00020
Si13 -0.00071 0.00029 0.00116
Si14 0.00092 -0.00066 -0.00223
Si15 0.00045 0.00038 0.00119
Si16 0.00005 -0.00047 -0.00052
Si17 -0.00081 0.00049 -0.00215
Si18 0.00056 -0.00018 0.00035
Ti1 -0.00028 -0.00041 0.00086
Ti2 -0.00053 -0.00092 0.00563
Ti3 -0.00056 -0.00031 0.00311
Ti4 -0.00110 0.00081 -0.00124
Ti5 -0.00080 -0.00068 0.00124
Ti6 -0.00002 0.00093 0.00150
Ti7 0.00070 -0.00089 0.00006
Ti8 0.00113 -0.00117 0.00513
Ti9 0.00086 -0.00081 -0.00132
Ti10 -0.00032 0.00068 0.00034
Ti11 -0.00048 -0.00081 -0.00035
Ti12 0.00024 0.00041 -0.00124
Ti13 0.00209 0.00054 -0.00001
Ti14 -0.00074 0.00083 0.00117
Ti15 -0.00033 0.00028 -0.00001
Ti16 -0.00075 0.00112 0.00568
Ti17 -0.00018 -0.00094 0.00047
Ti18 -0.00118 -0.00053 0.00385
Ba1 -0.00230 -0.00023 0.00047
Ba2 0.00027 -0.00028 -0.00028
Ba3 0.00047 0.00027 0.00001
Ba4 0.00238 0.00161 -0.00124
Ba5 0.00107 0.00327 -0.00056
Ba6 0.00087 -0.00078 0.00007
Ba7 -0.00264 0.00072 0.00119
Ba8 -0.00028 0.00399 -0.00043
Ba9 -0.00008 0.00037 0.00231
Ba10 -0.00033 -0.00327 -0.00094
Ba11 0.00032 -0.00064 0.00025
Ba12 -0.00021 -0.00165 -0.02694
Ba13 -0.00181 0.00011 0.00037
Ba14 -0.00255 -0.00215 0.00331
Ba15 0.00019 -0.00012 -0.00026
Ba16 0.00030 0.00326 -0.00120
Ba17 0.00011 -0.00100 -0.00090
Ba18 0.00138 -0.00058 0.00395
Ba19 -0.00002 -0.00031 0.00077
Ba20 0.00103 0.00048 -0.00044
Ba21 -0.00074 0.00240 0.00015
Ba22 0.00111 0.00154 -0.00211
Ba23 0.00059 -0.00035 0.00089
Ba24 0.00027 -0.00131 -0.00137

Ba12 moved by -0.00261 -0.00430 -0.01413
Si1 0.00082 0.00185 -0.00042
Si2 0.00094 0.00057 -0.00169
Si3 -0.00009 0.00038 -0.00158
Si4 -0.00018 -0.00265 0.00122
Si5 -0.00045 0.00110 -0.00025
Si6 0.00016 -0.00039 -0.00014
Si7 -0.00025 0.00093 0.00082
Si8 -0.00022 0.00048 -0.00017
Si9 0.00000 -0.00018 -0.00054
Si10 0.00165 -0.00165 -0.00197
Si11 0.00040 0.00050 0.00086
Si12 0.00029 0.00031 -0.00131
Si13 -0.00083 0.00040 0.00122
Si14 -0.00110 0.00053 0.00256
Si15 -0.00041 -0.00050 0.00013
Si16 -0.00051 -0.00021 0.00006
Si17 0.00066 -0.00089 0.00079
Si18 0.00072 -0.00005 0.00034
Ti1 0.00108 -0.00013 -0.00019
Ti2 0.00028 0.00155 -0.00506
Ti3 0.00007 0.00090 -0.00074
Ti4 -0.00035 0.00012 -0.00135
Ti5 -0.00075 0.00060 0.00046
Ti6 0.00063 -0.00102 -0.00173
Ti7 -0.00010 -0.00043 0.00171
Ti8 0.00179 0.00207 -0.00617
Ti9 0.00107 -0.00099 -0.00065
Ti10 -0.00004 -0.00077 -0.00064
Ti11 0.00032 -0.00071 -0.00002
Ti12 -0.00028 -0.00009 -0.00054
Ti13 0.00155 0.00135 0.00044
Ti14 -0.00033 0.00026 -0.00191
Ti15 0.00011 0.00002 0.00085
Ti16 -0.00118 -0.00002 -0.00625
Ti17 -0.00076 0.00037 0.00083
Ti18 -0.00030 0.00055 0.00130
Ba1 -0.00232 -0.00036 0.00090
Ba2 -0.00022 0.00091 0.00163
Ba3 0.00009 0.00025 -0.00054
Ba4 -0.00239 0.00026 -0.00295
Ba5 0.00108 0.00356 -0.00055
Ba6 0.00034 -0.00112 -0.00028
Ba7 -0.00201 0.00029 0.00170
Ba8 0.00053 -0.00356 -0.00081
Ba9 0.00030 -0.00038 0.00091
Ba10 -0.00024 -0.00349 -0.00102
Ba11 0.00020 -0.00074 0.00030
Ba12 -0.00022 0.00070 0.02613
Ba13 -0.00205 0.00035 0.00058
Ba14 0.00203 0.00251 -0.00213
Ba15 0.00045 -0.00029 -0.00063
Ba16 0.00001 -0.00247 -0.00095
Ba17 0.00047 -0.00103 -0.00148
Ba18 -0.00068 -0.00023 0.00026
Ba19 -0.00002 -0.00034 0.00067
Ba20 -0.00091 -0.00112 -0.00111
Ba21 -0.00060 0.00100 0.00015
Ba22 0.00116 0.00164 -0.00171
Ba23 0.00056 -0.00034 0.00110
Ba24 0.00005 -0.00016 -0.00049

Ba13 moved by 0.01493 0.00002 0.00140
Si1 0.00141 0.00121 -0.00034
Si2 -0.00010 0.00004 -0.00018
Si3 0.00060 -0.00004 -0.00070
Si4 -0.00032 -0.00272 0.00083
Si5 -0.00009 0.00015 -0.00021
Si6 0.00015 -0.00028 0.00006
Si7 -0.00019 0.00065 0.00010
Si8 -0.00005 -0.00002 -0.00014
Si9 -0.00032 -0.00075 -0.00036
Si10 0.00970 0.00437 -0.00956
Si11 0.00040 0.00061 0.00066
Si12 -0.00009 0.00071 -0.00067
Si13 0.00476 0.00207 0.00549
Si14 -0.00032 -0.00005 0.00027
Si15 -0.00006 0.00004 0.00075
Si16 -0.00078 -0.00150 0.00129
Si17 -0.00005 -0.00015 -0.00063
Si18 0.00052 -0.00013 0.00026
Ti1 0.00027 -0.00023 0.00027
Ti2 -0.00005 0.00031 0.00027
Ti3 -0.00013 0.00014 0.00105
Ti4 -0.00035 0.00077 -0.00184
Ti5 -0.00067 0.00019 0.00071
Ti6 0.00025 -0.00001 -0.00009
Ti7 0.00034 -0.00069 0.00105
Ti8 0.00142 0.00048 -0.00041
Ti9 0.00104 -0.00091 -0.00037
Ti10 -0.00035 0.00007 -0.00007
Ti11 -0.00015 -0.00111 -0.00014
Ti12 0.00038 -0.00005 -0.00073
Ti13 0.00178 0.00018 -0.00032
Ti14 -0.00064 0.00058 -0.00039
Ti15 -0.00006 0.00014 0.00028
Ti16 -0.00070 0.00063 -0.00020
Ti17 -0.00055 -0.00011 0.00056
Ti18 -0.00083 -0.00004 0.00249
Ba1 -0.00258 0.00028 0.00075
Ba2 -0.00068 -0.00003 -0.00050
Ba3 0.00024 0.00004 -0.00030
Ba4 -0.00007 0.00094 -0.00199
Ba5 0.00036 0.00449 -0.00089
Ba6 0.00117 -0.00059 -0.00002
Ba7 -0.00251 0.00115 0.00254
Ba8 0.00014 0.00026 -0.00055
Ba9 -0.00108 0.00027 0.00258
Ba10 0.00591 -0.00552 -0.00010
Ba11 -0.00041 -0.00175 0.00143
Ba12 -0.00014 -0.00044 -0.00068
Ba13 -0.04012 -0.00341 0.00588
Ba14 -0.00009 0.00012 0.00072
Ba15 0.00023 0.00003 -0.00329
Ba16 0.00018 0.00025 -0.00102
Ba17 0.01970 -0.00344 -0.00123
Ba18 -0.00026 -0.00009 0.00230
Ba19 0.00039 0.00125 -0.00032
Ba20 0.00009 -0.00039 -0.00072
Ba21 -0.00031 0.00207 -0.00056
Ba22 0.00089 0.00180 -0.00218
Ba23 0.00264 -0.00102 0.00002
Ba24 0.00013 -0.00080 -0.00090

Ba13 moved by -0.01493 -0.00002 -0.00140
Si1 0.00105 0.00189 -0.00108
Si2 -0.00014 0.00009 -0.00017
Si3 0.00062 -0.00013 -0.00104
Si4 0.00002 -0.00277 0.00187
Si5 -0.00004 0.00034 -0.00020
Si6 0.00016 -0.00016 -0.00007
Si7 -0.00001 0.00107 0.00028
Si8 -0.00017 0.00011 -0.00018
Si9 -0.00026 -0.00082 -0.00006
Si10 -0.00699 -0.00703 0.00568
Si11 0.00040 0.00072 0.00076
Si12 -0.00022 0.00079 -0.00042
Si13 -0.00609 -0.00134 -0.00283
Si14 0.00013 -0.00008 0.00012
Si15 0.00010 -0.00015 0.00058
Si16 0.00033 0.00081 -0.00173
Si17 -0.00003 -0.00024 -0.00064
Si18 0.00076 -0.00009 0.00045
Ti1 0.00053 -0.00029 0.00038
Ti2 -0.00014 0.00017 0.00045
Ti3 -0.00035 0.00048 0.00129
Ti4 -0.00112 0.00016 -0.00077
Ti5 -0.00087 -0.00022 0.00098
Ti6 0.00038 -0.00008 -0.00016
Ti7 0.00025 -0.00063 0.00073
Ti8 0.00118 0.00036 -0.00043
Ti9 0.00087 -0.00088 -0.00161
Ti10 0.00000 -0.00019 -0.00024
Ti11 -0.00002 -0.00041 -0.00024
Ti12 -0.00044 0.00036 -0.00104
Ti13 0.00189 0.00170 0.00073
Ti14 -0.00041 0.00050 -0.00036
Ti15 -0.00015 0.00016 0.00056
Ti16 -0.00110 0.00066 0.00003
Ti17 -0.00040 -0.00047 0.00074
Ti18 -0.00064 0.00006 0.00265
Ba1 -0.00203 -0.00085 0.00062
Ba2 0.00072 0.00064 0.00188
Ba3 0.00032 0.00048 -0.00023
Ba4 -0.00002 0.00097 -0.00217
Ba5 0.00176 0.00233 -0.00021
Ba6 0.00005 -0.00130 -0.00017
Ba7 -0.00214 -0.00015 0.00034
Ba8 0.00010 0.00022 -0.00067
Ba9 0.00132 -0.00029 0.00069
Ba10 -0.00648 -0.00118 -0.00191
Ba11 0.00092 0.00041 -0.00090
Ba12 -0.00023 -0.00053 -0.00087
Ba13 0.03574 0.00372 -0.00490
Ba14 -0.00039 0.00026 0.00045
Ba15 0.00047 -0.00044 0.00234
Ba16 0.00015 0.00049 -0.00112
Ba17 -0.01889 0.00129 -0.00125
Ba18 0.00092 -0.00070 0.00187
Ba19 -0.00045 -0.00194 0.00176
Ba20 0.00004 -0.00028 -0.00082
Ba21 -0.00103 0.00133 0.00085
Ba22 0.00137 0.00139 -0.00164
Ba23 -0.00151 0.00033 0.00201
Ba24 0.00019 -0.00066 -0.00098

Ba13 moved by 0.00016 0.01495 0.00126
Si1 0.00126 0.00184 -0.00069
Si2 -0.00010 0.00013 -0.00019
Si3 0.00060 -0.00010 -0.00080
Si4 0.00009 -0.00167 0.00105
Si5 -0.00010 0.00024 -0.00030
Si6 -0.00007 -0.00002 -0.00028
Si7 -0.00015 0.00099 0.00060
Si8 -0.00020 0.00014 -0.00029
Si9 -0.00035 -0.00074 0.00008
Si10 0.00735 0.00598 -0.00807
Si11 0.00035 0.00077 0.00069
Si12 -0.00020 0.00087 -0.00071
Si13 0.00159 0.00180 0.00133
Si14 -0.00015 -0.00018 0.00032
Si15 0.00026 -0.00016 0.00088
Si16 -0.00011 -0.00062 0.00011
Si17 -0.00001 -0.00020 -0.00063
Si18 0.00075 -0.00005 0.00012
Ti1 0.00040 -0.00025 0.00035
Ti2 -0.00015 0.00012 0.00039
Ti3 -0.00017 0.00030 0.00086
Ti4 -0.00091 0.00068 -0.00105
Ti5 -0.00093 0.00012 0.00081
Ti6 0.00037 0.00009 -0.00029
Ti7 0.00032 -0.00056 0.00085
Ti8 0.00134 0.00056 -0.00044
Ti9 0.00090 -0.00144 -0.00131
Ti10 -0.00029 -0.00007 -0.00007
Ti11 -0.00009 -0.00084 0.00014
Ti12 -0.00013 0.00002 -0.00122
Ti13 0.00198 0.00109 0.00048
Ti14 -0.00062 0.00013 -0.00083
Ti15 0.00004 0.00007 0.00030
Ti16 -0.00075 0.00060 0.00028
Ti17 -0.00054 -0.00021 0.00078
Ti18 -0.00064 0.00021 0.00250
Ba1 -0.00233 -0.00157 0.00049
Ba2 0.00031 0.00080 -0.00002
Ba3 0.00031 0.00048 -0.00057
Ba4 -0.00003 0.00096 -0.00204
Ba5 0.00158 0.01072 -0.00187
Ba6 0.00081 -0.00068 -0.00029
Ba7 -0.00199 0.00366 0.00327
Ba8 0.00017 0.00031 -0.00061
Ba9 -0.00018 -0.00052 0.00571
Ba10 -0.00210 -0.00004 -0.00197
Ba11 0.00070 0.00253 -0.00182
Ba12 -0.00012 -0.00053 -0.00091
Ba13 -0.00602 -0.02769 0.00674
Ba14 -0.00007 -0.00012 0.00024
Ba15 0.00081 -0.00186 -0.00154
Ba16 0.00011 0.00038 -0.00100
Ba17 -0.00408 -0.00179 -0.00047
Ba18 0.00051 -0.00126 0.00131
Ba19 0.00111 0.00111 0.00120
Ba20 0.00000 -0.00036 -0.00086
Ba21 0.00010 0.00225 -0.00038
Ba22 0.00074 0.00384 -0.00129
Ba23 -0.00140 0.00054 0.00177
Ba24 0.00007 -0.00077 -0.00088

Ba13 moved by -0.00016 -0.01495 -0.00126
Si1 0.00122 0.00127 -0.00073
Si2 -0.00014 -0.00001 -0.00016
Si3 0.00062 -0.00007 -0.00095
Si4 -0.00038 -0.00380 0.00167
Si5 -0.00003 0.00025 -0.00012
Si6 0.00038 -0.00042 0.00027
Si7 -0.00004 0.00072 -0.00022
Si8 -0.00001 -0.00006 -0.00003
Si9 -0.00023 -0.00082 -0.00049
Si10 -0.00461 -0.00878 0.00427
Si11 0.00045 0.00055 0.00072
Si12 -0.00011 0.00063 -0.00039
Si13 -0.00317 -0.00115 0.00103
Si14 -0.00004 0.00005 0.00007
Si15 -0.00022 0.00005 0.00045
Si16 -0.00035 -0.00005 -0.00057
Si17 -0.00007 -0.00019 -0.00064
Si18 0.00052 -0.00017 0.00058
Ti1 0.00040 -0.00027 0.00030
Ti2 -0.00005 0.00036 0.00034
Ti3 -0.00030 0.00031 0.00147
Ti4 -0.00055 0.00024 -0.00156
Ti5 -0.00061 -0.00014 0.00087
Ti6 0.00027 -0.00018 0.00004
Ti7 0.00027 -0.00076 0.00092
Ti8 0.00127 0.00028 -0.00040
Ti9 0.00103 -0.00035 -0.00066
Ti10 -0.00007 -0.00005 -0.00023
Ti11 -0.00009 -0.00068 -0.00052
Ti12 0.00007 0.00029 -0.00056
Ti13 0.00167 0.00080 -0.00009
Ti14 -0.00043 0.00095 0.00008
Ti15 -0.00026 0.00024 0.00056
Ti16 -0.00106 0.00068 -0.00046
Ti17 -0.00041 -0.00038 0.00051
Ti18 -0.00083 -0.00018 0.00263
Ba1 -0.00229 0.00099 0.00089
Ba2 -0.00026 -0.00020 0.00136
Ba3 0.00026 0.00002 0.00004
Ba4 -0.00007 0.00096 -0.00212
Ba5 0.00057 -0.00373 0.00071
Ba6 0.00041 -0.00120 0.00008
Ba7 -0.00265 -0.00259 -0.00033
Ba8 0.00007 0.00017 -0.00061
Ba9 0.00043 0.00052 -0.00251
Ba10 0.00150 -0.00674 -0.00001
Ba11 -0.00020 -0.00394 0.00243
Ba12 -0.00025 -0.00044 -0.00064
Ba13 0.00212 0.02802 -0.00566
Ba14 -0.00040 0.00050 0.00094
Ba15 -0.00016 0.00143 0.00063
Ba16 0.00021 0.00036 -0.00114
Ba17 0.00465 -0.00020 -0.00189
Ba18 0.00015 0.00046 0.00287
Ba19 -0.00116 -0.00175 0.00022
Ba20 0.00013 -0.00030 -0.00067
Ba21 -0.00145 0.00114 0.00068
Ba22 0.00151 -0.00074 -0.00255
Ba23 0.00252 -0.00123 0.00025
Ba24 0.00025 -0.00069 -0.00100

Ba13 moved by 0.00261 0.00430 0.01413
Si1 0.00100 0.00153 -0.00070
Si2 -0.00015 0.00008 -0.00017
Si3 0.00063 -0.00014 -0.00100
Si4 0.00001 -0.00249 0.00107
Si5 -0.00010 0.00021 -0.00024
Si6 0.00027 -0.00020 -0.00008
Si7 -0.00012 0.00106 0.00034
Si8 -0.00011 0.00004 -0.00023
Si9 -0.00041 -0.00074 -0.00012
Si10 -0.00311 -0.00563 0.00558
Si11 0.00038 0.00071 0.00092
Si12 -0.00011 0.00081 -0.00077
Si13 0.00392 0.00188 0.00640
Si14 -0.00018 -0.00001 0.00032
Si15 0.00016 -0.00038 0.00025
Si16 -0.00052 -0.00072 0.00166
Si17 0.00005 -0.00019 -0.00058
Si18 0.00090 -0.00006 0.00001
Ti1 0.00036 -0.00018 0.00030
Ti2 -0.00005 0.00015 0.00022
Ti3 -0.00032 0.00031 0.00105
Ti4 -0.00038 0.00047 -0.00140
Ti5 -0.00050 0.00028 0.00090
Ti6 0.00061 -0.00024 -0.00024
Ti7 0.00024 -0.00047 0.00111
Ti8 0.00134 0.00033 -0.00056
Ti9 0.00068 -0.00096 -0.00056
Ti10 -0.00023 -0.00017 0.00010
Ti11 -0.00004 -0.00101 0.00003
Ti12 -0.00017 0.00014 -0.00102
Ti13 0.00219 0.00066 0.00062
Ti14 -0.00068 0.00013 -0.00104
Ti15 -0.00027 0.00006 0.00061
Ti16 -0.00071 0.00069 -0.00019
Ti17 -0.00041 -0.00006 0.00051
Ti18 -0.00087 0.00023 0.00307
Ba1 -0.00243 -0.00068 0.00074
Ba2 -0.00140 0.00067 -0.00034
Ba3 0.00024 0.00042 -0.00044
Ba4 -0.00023 0.00099 -0.00207
Ba5 0.00065 0.00505 -0.00188
Ba6 0.00085 -0.00047 0.00019
Ba7 -0.00172 0.00348 0.00359
Ba8 0.00022 0.00039 -0.00073
Ba9 0.00022 0.00125 0.01044
Ba10 0.00203 -0.00376 -0.00067
Ba11 0.00041 -0.00228 0.00071
Ba12 -0.00010 -0.00054 -0.00090
Ba13 -0.00184 -0.00018 -0.02954
Ba14 -0.00018 -0.00014 0.00040
Ba15 -0.00280 -0.00132 0.00650
Ba16 0.00015 0.00032 -0.00113
Ba17 0.00207 -0.00158 -0.00257
Ba18 0.00037 -0.00108 0.00158
Ba19 0.00023 -0.00014 0.00052
Ba20 0.00018 -0.00033 -0.00088
Ba21 -0.00096 0.00136 0.00045
Ba22 0.00099 0.00302 -0.00121
Ba23 -0.00053 0.00028 0.00181
Ba24 0.00028 -0.00081 -0.00074

Ba13 moved by -0.00261 -0.00430 -0.01413
Si1 0.00147 0.00157 -0.00072
Si2 -0.00009 0.00005 -0.00018
Si3 0.00059 -0.00003 -0.00074
Si4 -0.00030 -0.00299 0.00164
Si5 -0.00003 0.00028 -0.00017
Si6 0.00005 -0.00024 0.00007
Si7 -0.00006 0.00066 0.00004
Si8 -0.00011 0.00005 -0.00009
Si9 -0.00018 -0.00082 -0.00030
Si10 0.00584 0.00291 -0.00928
Si11 0.00042 0.00062 0.00049
Si12 -0.00020 0.00071 -0.00033
Si13 -0.00516 -0.00122 -0.00367
Si14 -0.00001 -0.00011 0.00007
Si15 -0.00012 0.00027 0.00107
Si16 0.00005 0.00002 -0.00211
Si17 -0.00014 -0.00020 -0.00069
Si18 0.00039 -0.00016 0.00068
Ti1 0.00044 -0.00034 0.00036
Ti2 -0.00015 0.00033 0.00051
Ti3 -0.00015 0.00031 0.00129
Ti4 -0.00108 0.00045 -0.00120
Ti5 -0.00104 -0.00031 0.00078
Ti6 0.00002 0.00015 -0.00001
Ti7 0.00035 -0.00085 0.00066
Ti8 0.00127 0.00050 -0.00028
Ti9 0.00124 -0.00084 -0.00141
Ti10 -0.00013 0.00005 -0.00038
Ti11 -0.00013 -0.00051 -0.00041
Ti12 0.00012 0.00018 -0.00076
Ti13 0.00145 0.00122 -0.00022
Ti14 -0.00038 0.00095 0.00029
Ti15 0.00005 0.00024 0.00024
Ti16 -0.00109 0.00059 0.00002
Ti17 -0.00055 -0.00052 0.00078
Ti18 -0.00060 -0.00020 0.00207
Ba1 -0.00219 0.00009 0.00063
Ba2 0.00145 -0.00006 0.00171
Ba3 0.00032 0.00009 -0.00009
Ba4 0.00013 0.00093 -0.00210
Ba5 0.00151 0.00178 0.00077
Ba6 0.00037 -0.00141 -0.00041
Ba7 -0.00293 -0.00240 -0.00065
Ba8 0.00002 0.00008 -0.00048
Ba9 0.00004 -0.00129 -0.00742
Ba10 -0.00262 -0.00302 -0.00130
Ba11 0.00011 0.00092 -0.00018
Ba12 -0.00028 -0.00043 -0.00066
Ba13 -0.00232 0.00054 0.03020
Ba14 -0.00031 0.00053 0.00078
Ba15 0.00339 0.00086 -0.00730
Ba16 0.00018 0.00043 -0.00101
Ba17 -0.00155 -0.00044 0.00022
Ba18 0.00030 0.00030 0.00260
Ba19 -0.00024 -0.00050 0.00091
Ba20 -0.00006 -0.00034 -0.00065
Ba21 -0.00038 0.00204 -0.00016
Ba22 0.00127 0.00015 -0.00261
Ba23 0.00166 -0.00096 0.00021
Ba24 0.00004 -0.00065 -0.00115

Ba14 moved by 0.01493 0.00002 0.00140
Si1 0.01224 0.00861 -0.00848
Si2 -0.00010 0.00011 -0.00013
Si3 0.00074 -0.00017 -0.00094
Si4 0.00006 -0.00288 0.00153
Si5 -0.00008 0.00022 -0.00021
Si6 0.00007 -0.00018 -0.00001
Si7 -0.00011 0.00093 0.00032
Si8 -0.00015 0.00003 -0.00024
Si9 -0.00040 -0.00066 -0.00028
Si10 0.00141 -0.00241 -0.00184
Si11 0.00014 0.00085 0.00046
Si12 -0.00018 0.00080 -0.00056
Si13 -0.00078 0.00022 0.00114
Si14 -0.00019 0.00002 -0.00013
Si15 0.00000 -0.00008 0.00073
Si16 -0.00017 -0.00036 -0.00028
Si17 -0.00033 -0.00021 -0.00041
Si18 0.00061 -0.00010 0.00034
Ti1 0.00047 -0.00028 0.00034
Ti2 -0.00062 0.00006 0.00080
Ti3 -0.00005 0.00033 0.00110
Ti4 -0.00071 0.00046 -0.00138
Ti5 -0.00080 0.00003 0.00098
Ti6 0.00024 -0.00018 -0.00017
Ti7 0.00008 -0.00067 0.00072
Ti8 0.00140 0.00065 -0.00001
Ti9 0.00095 -0.00088 -0.00090
Ti10 -0.00010 -0.00014 -0.00007
Ti11 -0.00010 -0.00093 -0.00020
Ti12 -0.00005 0.00005 -0.00109
Ti13 0.00189 0.00087 0.00017
Ti14 -0.00052 0.00059 -0.00075
Ti15 -0.00013 0.00016 0.00045
Ti16 -0.00096 0.00051 -0.00031
Ti17 -0.00041 -0.00033 0.00067
Ti18 -0.00069 -0.00003 0.00261
Ba1 -0.00265 -0.00011 -0.00079
Ba2 -0.00026 0.00109 0.00093
Ba3 0.00029 0.00024 -0.00006
Ba4 0.00020 0.00026 -0.00243
Ba5 0.00129 0.00376 -0.00030
Ba6 -0.00050 -0.00035 0.00043
Ba7 -0.00232 0.00040 0.00139
Ba8 0.00039 0.00027 -0.00055
Ba9 -0.00036 0.00034 0.00201
Ba10 0.00006 -0.00271 -0.00189
Ba11 0.00027 -0.00055 0.00045
Ba12 0.00049 0.00045 -0.00333
Ba13 -0.00176 0.00036 0.00045
Ba14 -0.03176 -0.00479 0.00754
Ba15 0.00027 -0.00017 -0.00041
Ba16 0.00047 -0.00006 -0.00171
Ba17 -0.00036 -0.00093 -0.00112
Ba18 0.01828 -0.00178 0.00303
Ba19 0.00002 -0.00032 0.00071
Ba20 0.00041 0.00005 0.00381
Ba21 0.00428 -0.00061 0.00055
Ba22 -0.00025 0.00132 -0.00261
Ba23 0.00060 -0.00027 0.00121
Ba24 0.00022 -0.00092 -0.00132

Ba14 moved by -0.01493 -0.00002 -0.00140
Si1 -0.00992 -0.00573 0.00732
Si2 -0.00014 0.00001 -0.00022
Si3 0.00048 0.00000 -0.00081
Si4 -0.00035 -0.00260 0.00117
Si5 -0.00005 0.00027 -0.00021
Si6 0.00024 -0.00026 0.00001
Si7 -0.00008 0.00079 0.00006
Si8 -0.00007 0.00006 -0.00008
Si9 -0.00018 -0.00091 -0.00014
Si10 0.00121 -0.00040 -0.00179
Si11 0.00067 0.00046 0.00095
Si12 -0.00013 0.00071 -0.00054
Si13 -0.00077 0.00047 0.00125
Si14 0.00000 -0.00014 0.00053
Si15 0.00003 -0.00002 0.00060
Si16 -0.00029 -0.00032 -0.00018
Si17 0.00025 -0.00018 -0.00086
Si18 0.00068 -0.00013 0.00035
Ti1 0.00033 -0.00024 0.00031
Ti2 0.00043 0.00042 -0.00008
Ti3 -0.00043 0.00029 0.00125
Ti4 -0.00076 0.00047 -0.00123
Ti5 -0.00074 -0.00007 0.00071
Ti6 0.00040 0.00009 -0.00008
Ti7 0.00052 -0.00066 0.00106
Ti8 0.00120 0.00020 -0.00084
Ti9 0.00097 -0.00092 -0.00107
Ti10 -0.00026 0.00003 -0.00023
Ti11 -0.00008 -0.00060 -0.00018
Ti12 0.00000 0.00027 -0.00069
Ti13 0.00174 0.00100 0.00026
Ti14 -0.00053 0.00048 0.00001
Ti15 -0.00009 0.00015 0.00039
Ti16 -0.00084 0.00078 0.00012
Ti17 -0.00054 -0.00026 0.00063
Ti18 -0.00078 0.00005 0.00252
Ba1 -0.00198 -0.00047 0.00216
Ba2 0.00031 -0.00049 0.00042
Ba3 0.00027 0.00027 -0.00048
Ba4 -0.00031 0.00167 -0.00174
Ba5 0.00085 0.00307 -0.00081
Ba6 0.00173 -0.00154 -0.00062
Ba7 -0.00233 0.00062 0.00151
Ba8 -0.00014 0.00022 -0.00067
Ba9 0.00059 -0.00041 0.00117
Ba10 -0.00063 -0.00404 -0.00007
Ba11 0.00025 -0.00082 0.00010
Ba12 -0.00087 -0.00145 0.00182
Ba13 -0.00209 0.00010 0.00050
Ba14 0.03147 0.00542 -0.00675
Ba15 0.00037 -0.00024 -0.00049
Ba16 -0.00014 0.00081 -0.00043
Ba17 0.00095 -0.00110 -0.00126
Ba18 -0.01769 0.00104 0.00125
Ba19 -0.00005 -0.00033 0.00072
Ba20 -0.00025 -0.00073 -0.00533
Ba21 -0.00561 0.00394 -0.00024
Ba22 0.00252 0.00186 -0.00128
Ba23 0.00055 -0.00042 0.00080
Ba24 0.00010 -0.00054 -0.00056

Ba14 moved by 0.00016 0.01495 0.00126
Si1 0.00873 0.00925 -0.00731
Si2 -0.00007 0.00017 -0.00022
Si3 0.00070 -0.00009 -0.00081
Si4 -0.00014 -0.00281 0.00164
Si5 0.00000 0.00018 -0.00019
Si6 0.00017 -0.00022 0.00000
Si7 -0.00015 0.00089 0.00014
Si8 -0.00014 0.00004 -0.00032
Si9 -0.00026 -0.00085 -0.00023
Si10 0.00092 -0.00050 -0.00185
Si11 0.00050 0.00069 0.00062
Si12 -0.00024 0.00079 -0.00050
Si13 -0.00088 0.00030 0.00121
Si14 0.00007 -0.00022 0.00018
Si15 0.00008 -0.00018 0.00071
Si16 -0.00017 -0.00038 -0.00030
Si17 -0.00012 -0.00018 -0.00051
Si18 0.00069 -0.00013 0.00036
Ti1 0.00047 -0.00043 0.00036
Ti2 0.00004 0.00011 -0.00006
Ti3 -0.00039 0.00032 0.00132
Ti4 -0.00073 0.00040 -0.00121
Ti5 -0.00078 0.00007 0.00080
Ti6 0.00012 -0.00015 -0.00006
Ti7 0.00024 -0.00073 0.00098
Ti8 0.00137 0.00040 -0.00022
Ti9 0.00100 -0.00082 -0.00097
Ti10 -0.00013 -0.00010 -0.00020
Ti11 -0.00021 -0.00084 -0.00009
Ti12 -0.00002 0.00006 -0.00085
Ti13 0.00187 0.00089 0.00005
Ti14 -0.00063 0.00074 -0.00033
Ti15 -0.00018 0.00018 0.00037
Ti16 -0.00083 0.00061 -0.00032
Ti17 -0.00071 -0.00049 0.00113
Ti18 -0.00068 0.00008 0.00281
Ba1 -0.00197 0.00018 0.00054
Ba2 -0.00031 -0.00150 0.00027
Ba3 0.00035 0.00034 -0.00033
Ba4 -0.00015 0.00081 -0.00159
Ba5 0.00113 0.00426 -0.00126
Ba6 0.00159 0.00630 0.00029
Ba7 -0.00235 0.00049 0.00158
Ba8 0.00014 -0.00036 -0.00065
Ba9 0.00011 0.00441 0.00286
Ba10 0.00055 -0.00225 -0.00131
Ba11 0.00031 -0.00079 0.00034
Ba12 0.00123 0.00078 -0.00367
Ba13 -0.00196 -0.00009 0.00021
Ba14 -0.00547 -0.02295 0.00588
Ba15 0.00036 -0.00015 -0.00049
Ba16 -0.00077 0.00180 0.00038
Ba17 0.00036 -0.00189 -0.00192
Ba18 -0.00099 -0.00098 0.00284
Ba19 -0.00002 -0.00033 0.00092
Ba20 0.00021 -0.00049 0.00054
Ba21 -0.00279 0.00565 0.00023
Ba22 0.00037 0.00105 -0.00037
Ba23 0.00064 -0.00031 0.00088
Ba24 -0.00012 -0.00106 -0.00232

Ba14 moved by -0.00016 -0.01495 -0.00126
Si1 -0.00646 -0.00623 0.00608
Si2 -0.00017 -0.00005 -0.00013
Si3 0.00051 -0.00008 -0.00094
Si4 -0.00015 -0.00268 0.00106
Si5 -0.00013 0.00031 -0.00023
Si6 0.00013 -0.00022 -0.00001
Si7 -0.00004 0.00083 0.00024
Si8 -0.00008 0.00005 0.00000
Si9 -0.00032 -0.00072 -0.00019
Si10 0.00169 -0.00233 -0.00180
Si11 0.00031 0.00063 0.00079
Si12 -0.00007 0.00072 -0.00060
Si13 -0.00067 0.00039 0.00117
Si14 -0.00026 0.00009 0.00022
Si15 -0.00005 0.00007 0.00061
Si16 -0.00029 -0.00031 -0.00016
Si17 0.00004 -0.00020 -0.00075
Si18 0.00059 -0.00009 0.00034
Ti1 0.00033 -0.00009 0.00030
Ti2 -0.00022 0.00037 0.00078
Ti3 -0.00009 0.00030 0.00103
Ti4 -0.00073 0.00053 -0.00140
Ti5 -0.00076 -0.00010 0.00089
Ti6 0.00052 0.00005 -0.00019
Ti7 0.00035 -0.00060 0.00079
Ti8 0.00124 0.00044 -0.00062
Ti9 0.00092 -0.00098 -0.00100
Ti10 -0.00023 -0.00001 -0.00009
Ti11 0.00003 -0.00069 -0.00030
Ti12 -0.00004 0.00026 -0.00094
Ti13 0.00176 0.00098 0.00038
Ti14 -0.00043 0.00034 -0.00042
Ti15 -0.00004 0.00012 0.00048
Ti16 -0.00098 0.00068 0.00014
Ti17 -0.00024 -0.00009 0.00017
Ti18 -0.00079 -0.00005 0.00233
Ba1 -0.00265 -0.00076 0.00084
Ba2 0.00035 0.00212 0.00108
Ba3 0.00021 0.00018 -0.00020
Ba4 0.00005 0.00111 -0.00259
Ba5 0.00102 0.00256 0.00017
Ba6 -0.00039 -0.00837 -0.00048
Ba7 -0.00230 0.00053 0.00132
Ba8 0.00010 0.00084 -0.00056
Ba9 0.00014 -0.00435 0.00038
Ba10 -0.00112 -0.00451 -0.00066
Ba11 0.00020 -0.00058 0.00021
Ba12 -0.00161 -0.00176 0.00211
Ba13 -0.00189 0.00055 0.00074
Ba14 0.00517 0.02355 -0.00491
Ba15 0.00028 -0.00027 -0.00040
Ba16 0.00109 -0.00104 -0.00254
Ba17 0.00023 -0.00015 -0.00046
Ba18 0.00165 0.00017 0.00129
Ba19 -0.00001 -0.00032 0.00052
Ba20 -0.00007 -0.00017 -0.00204
Ba21 0.00147 -0.00229 0.00007
Ba22 0.00190 0.00211 -0.00350
Ba23 0.00052 -0.00038 0.00112
Ba24 0.00044 -0.00041 0.00044

Ba14 moved by 0.00261 0.00430 0.01413
Si1 -0.00145 -0.00222 0.00307
Si2 -0.00022 -0.00005 0.00037
Si3 0.00060 0.00001 -0.00082
Si4 -0.00028 -0.00277 0.00145
Si5 -0.00002 0.00005 -0.00025
Si6 0.00021 -0.00027 -0.00001
Si7 -0.00009 0.00081 0.00025
Si8 -0.00026 -0.00002 -0.00025
Si9 -0.00038 -0.00074 -0.00021
Si10 0.00115 -0.00109 -0.00190
Si11 0.00055 0.00071 0.00106
Si12 -0.00016 0.00089 -0.00053
Si13 -0.00076 0.00040 0.00132
Si14 -0.00003 -0.00003 0.00057
Si15 0.00009 -0.00006 0.00062
Si16 -0.00017 -0.00038 -0.00025
Si17 -0.00032 -0.00035 -0.00022
Si18 0.00065 -0.00008 0.00048
Ti1 0.00053 -0.00005 0.00022
Ti2 -0.00032 0.00012 0.00030
Ti3 -0.00018 0.00023 0.00125
Ti4 -0.00066 0.00029 -0.00140
Ti5 -0.00079 0.00024 0.00086
Ti6 0.00003 -0.00014 0.00023
Ti7 0.00030 -0.00047 0.00068
Ti8 0.00145 0.00058 -0.00067
Ti9 0.00094 -0.00078 -0.00087
Ti10 0.00005 -0.00022 -0.00025
Ti11 -0.00024 -0.00109 0.00019
Ti12 -0.00003 0.00026 -0.00080
Ti13 0.00213 0.00064 0.00008
Ti14 -0.00071 0.00090 -0.00047
Ti15 -0.00015 0.00003 0.00046
Ti16 -0.00103 0.00081 -0.00259
Ti17 -0.00070 -0.00070 0.00116
Ti18 -0.00061 -0.00034 0.00309
Ba1 -0.00329 0.00050 -0.00008
Ba2 0.00004 0.00016 0.00074
Ba3 0.00035 0.00017 -0.00016
Ba4 -0.00010 0.00122 -0.00239
Ba5 0.00100 0.00248 0.00095
Ba6 0.00089 0.00169 -0.00065
Ba7 -0.00235 0.00041 0.00142
Ba8 0.00007 0.00015 -0.00053
Ba9 0.00022 0.00222 0.00222
Ba10 -0.00055 -0.00386 -0.00091
Ba11 0.00016 -0.00058 0.00039
Ba12 -0.00258 -0.00182 0.00167
Ba13 -0.00177 -0.00015 0.00028
Ba14 0.00143 -0.00062 -0.02006
Ba15 0.00022 -0.00031 -0.00039
Ba16 -0.00184 0.00200 0.00084
Ba17 0.00021 -0.00198 -0.00210
Ba18 0.00379 0.00007 0.00130
Ba19 0.00009 -0.00031 0.00086
Ba20 0.00385 -0.00014 0.00426
Ba21 -0.00004 0.00207 0.00082
Ba22 0.00042 0.00313 0.00619
Ba23 0.00056 -0.00030 0.00104
Ba24 0.00007 -0.00133 -0.00197

Ba14 moved by -0.00261 -0.00430 -0.01413
Si1 0.00393 0.00534 -0.00453
Si2 -0.00002 0.00018 -0.00072
Si3 0.00062 -0.00018 -0.00093
Si4 -0.00002 -0.00272 0.00126
Si5 -0.00011 0.00044 -0.00017
Si6 0.00010 -0.00017 0.00001
Si7 -0.00010 0.00090 0.00013
Si8 0.00004 0.00011 -0.00007
Si9 -0.00020 -0.00083 -0.00021
Si10 0.00147 -0.00172 -0.00174
Si11 0.00025 0.00061 0.00036
Si12 -0.00016 0.00062 -0.00057
Si13 -0.00079 0.00028 0.00106
Si14 -0.00015 -0.00010 -0.00017
Si15 -0.00006 -0.00004 0.00071
Si16 -0.00029 -0.00030 -0.00021
Si17 0.00024 -0.00004 -0.00105
Si18 0.00063 -0.00014 0.00021
Ti1 0.00027 -0.00047 0.00043
Ti2 0.00014 0.00037 0.00042
Ti3 -0.00030 0.00039 0.00110
Ti4 -0.00080 0.00064 -0.00121
Ti5 -0.00074 -0.00027 0.00082
Ti6 0.00062 0.00005 -0.00049
Ti7 0.00029 -0.00086 0.00109
Ti8 0.00115 0.00025 -0.00017
Ti9 0.00098 -0.00103 -0.00110
Ti10 -0.00042 0.00011 -0.00004
Ti11 0.00006 -0.00042 -0.00058
Ti12 -0.00002 0.00005 -0.00098
Ti13 0.00150 0.00125 0.00034
Ti14 -0.00034 0.00016 -0.00027
Ti15 -0.00007 0.00028 0.00038
Ti16 -0.00078 0.00047 0.00249
Ti17 -0.00025 0.00012 0.00012
Ti18 -0.00087 0.00038 0.00203
Ba1 -0.00133 -0.00108 0.00145
Ba2 0.00001 0.00045 0.00061
Ba3 0.00021 0.00035 -0.00038
Ba4 0.00001 0.00069 -0.00179
Ba5 0.00116 0.00435 -0.00204
Ba6 0.00033 -0.00359 0.00047
Ba7 -0.00230 0.00060 0.00147
Ba8 0.00019 0.00033 -0.00069
Ba9 0.00003 -0.00226 0.00096
Ba10 -0.00002 -0.00288 -0.00106
Ba11 0.00036 -0.00080 0.00017
Ba12 0.00222 0.00084 -0.00320
Ba13 -0.00208 0.00060 0.00067
Ba14 -0.00197 0.00099 0.02117
Ba15 0.00043 -0.00010 -0.00051
Ba16 0.00221 -0.00126 -0.00302
Ba17 0.00038 -0.00006 -0.00029
Ba18 -0.00309 -0.00088 0.00284
Ba19 -0.00012 -0.00034 0.00058
Ba20 -0.00377 -0.00053 -0.00588
Ba21 -0.00130 0.00134 -0.00052
Ba22 0.00178 0.00005 -0.00986
Ba23 0.00059 -0.00039 0.00097
Ba24 0.00024 -0.00014 0.00009

Ba15 moved by 0.01493 0.00002 0.00140
Si1 0.00119 0.00147 -0.00067
Si2 -0.00003 -0.00001 -0.00011
Si3 0.00046 0.00008 -0.00090
Si4 -0.00018 -0.00271 0.00120
Si5 -0.00022 0.00025 -0.00017
Si6 0.00037 0.00007 0.00012
Si7 0.00008 0.00078 0.00042
Si8 -0.00021 -0.00008 -0.00053
Si9 -0.00019 -0.00058 -0.00061
Si10 0.00130 -0.00168 -0.00146
Si11 0.00008 0.00072 0.00162
Si12 0.00722 0.00130 0.01001
Si13 0.00334 0.00207 -0.00094
Si14 0.00019 -0.00029 0.00004
Si15 0.00950 -0.00613 -0.00826
Si16 0.02529 -0.00789 0.01326
Si17 -0.00004 -0.00031 -0.00060
Si18 0.00248 0.00187 -0.00040
Ti1 0.00017 -0.00031 0.00024
Ti2 -0.00005 -0.00013 0.00032
Ti3 -0.00011 0.00008 0.00109
Ti4 -0.00014 0.00026 -0.00110
Ti5 -0.00005 0.00033 0.00075
Ti6 0.00037 0.00004 -0.00049
Ti7 -0.00017 -0.00065 0.00068
Ti8 0.00160 0.00073 -0.00003
Ti9 0.00181 -0.00260 0.00198
Ti10 0.00082 -0.00053 -0.00327
Ti11 0.00057 -0.00075 0.00024
Ti12 0.00343 -0.00072 -0.00190
Ti13 0.00258 0.00006 0.00066
Ti14 -0.00026 -0.00099 -0.00152
Ti15 0.00086 0.00085 -0.00019
Ti16 -0.00136 0.00082 0.00069
Ti17 -0.00046 0.00028 0.00017
Ti18 -0.00033 -0.00031 0.00184
Ba1 -0.00234 -0.00022 0.00040
Ba2 0.00006 0.00028 0.00078
Ba3 0.00001 0.00028 -0.00025
Ba4 -0.00010 0.00097 -0.00214
Ba5 0.00112 0.00322 -0.00043
Ba6 0.00057 -0.00102 -0.00010
Ba7 -0.00181 0.00238 0.00172
Ba8 0.00018 0.00021 -0.00040
Ba9 -0.00004 0.00003 0.00165
Ba10 -0.00035 -0.00306 -0.00157
Ba11 0.00029 -0.00469 -0.00053
Ba12 -0.00019 -0.00047 -0.00089
Ba13 -0.00209 0.00084 -0.00222
Ba14 -0.00028 0.00023 0.00048
Ba15 -0.06646 0.01094 -0.01271
Ba16 0.00002 0.00034 -0.00095
Ba17 0.00007 -0.00124 -0.00199
Ba18 0.00033 -0.00038 0.00205
Ba19 0.00776 0.00968 0.00533
Ba20 0.00006 -0.00032 -0.00097
Ba21 -0.00063 0.00175 0.00008
Ba22 0.00150 0.00186 -0.00177
Ba23 0.00214 -0.00637 0.00308
Ba24 0.00023 -0.00067 -0.00081

Ba15 moved by -0.01493 -0.00002 -0.00140
Si1 0.00126 0.00164 -0.00075
Si2 -0.00020 0.00014 -0.00024
Si3 0.00076 -0.00025 -0.00085
Si4 -0.00012 -0.00277 0.00151
Si5 0.00009 0.00024 -0.00024
Si6 -0.00007 -0.00051 -0.00013
Si7 -0.00028 0.00094 -0.00004
Si8 -0.00001 0.00017 0.00021
Si9 -0.00040 -0.00099 0.00019
Si10 0.00132 -0.00114 -0.00218
Si11 0.00072 0.00061 -0.00020
Si12 -0.00739 0.00018 -0.01077
Si13 -0.00445 -0.00133 0.00320
Si14 -0.00038 0.00016 0.00036
Si15 -0.00952 0.00617 0.00979
Si16 -0.02457 0.00686 -0.01326
Si17 -0.00003 -0.00007 -0.00068
Si18 -0.00115 -0.00212 0.00112
Ti1 0.00062 -0.00020 0.00041
Ti2 -0.00014 0.00061 0.00040
Ti3 -0.00036 0.00054 0.00125
Ti4 -0.00132 0.00067 -0.00149
Ti5 -0.00147 -0.00037 0.00095
Ti6 0.00027 -0.00008 0.00032
Ti7 0.00077 -0.00068 0.00109
Ti8 0.00098 0.00008 -0.00083
Ti9 0.00008 0.00074 -0.00390
Ti10 -0.00117 0.00041 0.00282
Ti11 -0.00074 -0.00077 -0.00060
Ti12 -0.00352 0.00100 0.00024
Ti13 0.00112 0.00180 -0.00020
Ti14 -0.00080 0.00206 0.00083
Ti15 -0.00104 -0.00053 0.00102
Ti16 -0.00043 0.00046 -0.00087
Ti17 -0.00046 -0.00086 0.00112
Ti18 -0.00115 0.00031 0.00328
Ba1 -0.00227 -0.00038 0.00097
Ba2 -0.00001 0.00033 0.00057
Ba3 0.00054 0.00023 -0.00028
Ba4 0.00000 0.00094 -0.00202
Ba5 0.00102 0.00362 -0.00068
Ba6 0.00065 -0.00087 -0.00010
Ba7 -0.00288 -0.00135 0.00117
Ba8 0.00007 0.00027 -0.00082
Ba9 0.00028 -0.00006 0.00154
Ba10 -0.00023 -0.00369 -0.00041
Ba11 0.00021 0.00330 0.00106
Ba12 -0.00018 -0.00050 -0.00065
Ba13 -0.00184 -0.00039 0.00329
Ba14 -0.00021 0.00015 0.00070
Ba15 0.06543 -0.01090 0.01074
Ba16 0.00031 0.00040 -0.00119
Ba17 0.00052 -0.00078 -0.00038
Ba18 0.00034 -0.00041 0.00211
Ba19 -0.00785 -0.01053 -0.00399
Ba20 0.00006 -0.00035 -0.00057
Ba21 -0.00071 0.00164 0.00022
Ba22 0.00077 0.00132 -0.00205
Ba23 -0.00094 0.00568 -0.00107
Ba24 0.00008 -0.00079 -0.00107

Ba15 moved by 0.00016 0.01495 0.00126
Si1 0.00139 0.00157 -0.00049
Si2 0.00006 0.00005 -0.00018
Si3 0.00025 -0.00017 -0.00080
Si4 -0.00007 -0.00235 0.00137
Si5 -0.00013 0.00019 0.00005
Si6 0.00052 -0.00058 -0.00059
Si7 0.00029 0.00186 0.00028
Si8 0.00021 0.00015 0.00049
Si9 0.00003 -0.00043 0.00047
Si10 0.00112 -0.00168 -0.00185
Si11 0.00028 0.00088 0.00037
Si12 0.00144 0.00026 0.00093
Si13 0.00274 0.00136 0.00168
Si14 0.00037 -0.00047 0.00022
Si15 -0.01113 0.00551 0.01297
Si16 -0.00868 0.00380 -0.00417
Si17 -0.00026 -0.00007 -0.00039
Si18 0.00430 0.00889 -0.00632
Ti1 0.00010 -0.00063 0.00019
Ti2 -0.00022 0.00036 0.00004
Ti3 -0.00041 0.00097 0.00126
Ti4 -0.00148 -0.00326 0.00020
Ti5 -0.00001 -0.00015 0.00063
Ti6 -0.00044 0.00292 0.00131
Ti7 0.00066 -0.00026 0.00152
Ti8 0.00174 0.00110 0.00012
Ti9 -0.00316 0.00374 -0.00569
Ti10 -0.00129 0.00149 -0.00112
Ti11 -0.00042 -0.00144 -0.00078
Ti12 0.00085 0.00186 -0.00028
Ti13 0.00364 0.00229 0.00114
Ti14 0.00049 0.00028 0.00071
Ti15 0.00032 0.00050 0.00009
Ti16 -0.00129 0.00095 0.00088
Ti17 0.00016 -0.00033 0.00010
Ti18 0.00008 0.00006 0.00221
Ba1 -0.00206 -0.00021 0.00094
Ba2 0.00003 0.00045 0.00077
Ba3 0.00050 0.00004 -0.00008
Ba4 -0.00008 0.00075 -0.00225
Ba5 0.00088 0.00333 0.00020
Ba6 0.00054 -0.00100 -0.00004
Ba7 -0.00010 0.00498 0.00017
Ba8 0.00009 0.00038 -0.00072
Ba9 0.00007 -0.00004 0.00166
Ba10 0.00008 -0.00352 -0.00056
Ba11 -0.00341 0.00526 0.00246
Ba12 -0.00026 -0.00046 -0.00067
Ba13 -0.00194 -0.00150 0.00048
Ba14 -0.00020 0.00026 0.00045
Ba15 0.01065 -0.05454 -0.00896
Ba16 -0.00001 0.00012 -0.00087
Ba17 0.00035 -0.00070 -0.00173
Ba18 0.00034 -0.00036 0.00212
Ba19 0.00609 0.00764 0.00592
Ba20 0.00014 -0.00033 -0.00081
Ba21 -0.00061 0.00176 0.00006
Ba22 0.00111 0.00113 -0.00295
Ba23 -0.00439 0.00812 -0.00129
Ba24 0.00013 -0.00081 -0.00086

Ba15 moved by -0.00016 -0.01495 -0.00126
Si1 0.00107 0.00154 -0.00094
Si2 -0.00030 0.00008 -0.00016
Si3 0.00097 -0.00001 -0.00094
Si4 -0.00022 -0.00313 0.00134
Si5 0.00000 0.00029 -0.00046
Si6 -0.00021 0.00014 0.00060
Si7 -0.00049 -0.00015 0.00010
Si8 -0.00044 -0.00007 -0.00081
Si9 -0.00060 -0.00112 -0.00089
Si10 0.00151 -0.00113 -0.00179
Si11 0.00053 0.00044 0.00106
Si12 -0.00178 0.00122 -0.00207
Si13 -0.00432 -0.00070 0.00071
Si14 -0.00055 0.00033 0.00020
Si15 0.01097 -0.00562 -0.01141
Si16 0.00823 -0.00445 0.00369
Si17 0.00018 -0.00032 -0.00089
Si18 -0.00320 -0.00944 0.00731
Ti1 0.00069 0.00011 0.00045
Ti2 0.00003 0.00013 0.00070
Ti3 -0.00005 -0.00036 0.00108
Ti4 0.00006 0.00421 -0.00283
Ti5 -0.00154 0.00009 0.00109
Ti6 0.00105 -0.00294 -0.00143
Ti7 -0.00006 -0.00106 0.00026
Ti8 0.00085 -0.00027 -0.00097
Ti9 0.00514 -0.00561 0.00380
Ti10 0.00094 -0.00158 0.00065
Ti11 0.00023 -0.00007 0.00039
Ti12 -0.00088 -0.00157 -0.00151
Ti13 0.00006 -0.00040 -0.00069
Ti14 -0.00153 0.00082 -0.00146
Ti15 -0.00053 -0.00020 0.00077
Ti16 -0.00051 0.00035 -0.00104
Ti17 -0.00112 -0.00026 0.00119
Ti18 -0.00154 -0.00006 0.00288
Ba1 -0.00256 -0.00039 0.00043
Ba2 0.00002 0.00017 0.00058
Ba3 0.00006 0.00047 -0.00046
Ba4 -0.00002 0.00117 -0.00192
Ba5 0.00126 0.00350 -0.00130
Ba6 0.00068 -0.00089 -0.00015
Ba7 -0.00451 -0.00390 0.00268
Ba8 0.00016 0.00009 -0.00050
Ba9 0.00017 0.00001 0.00152
Ba10 -0.00065 -0.00322 -0.00141
Ba11 0.00392 -0.00670 -0.00190
Ba12 -0.00011 -0.00052 -0.00089
Ba13 -0.00196 0.00196 0.00058
Ba14 -0.00029 0.00012 0.00072
Ba15 -0.00950 0.05440 0.00756
Ba16 0.00035 0.00062 -0.00127
Ba17 0.00024 -0.00134 -0.00063
Ba18 0.00033 -0.00044 0.00204
Ba19 -0.00624 -0.00836 -0.00457
Ba20 -0.00001 -0.00034 -0.00073
Ba21 -0.00073 0.00163 0.00024
Ba22 0.00117 0.00205 -0.00086
Ba23 0.00538 -0.00865 0.00325
Ba24 0.00019 -0.00065 -0.00102

Ba15 moved by 0.00261 0.00430 0.01413
Si1 0.00114 0.00149 -0.00067
Si2 0.00006 -0.00015 -0.00025
Si3 0.00050 0.00005 -0.00064
Si4 -0.00006 -0.00225 0.00154
Si5 -0.00034 0.00012 -0.00026
Si6 -0.00007 -0.00052 -0.00021
Si7 0.00028 0.00081 0.00016
Si8 -0.00013 -0.00023 -0.00032
Si9 0.00020 -0.00034 0.00006
Si10 0.00154 -0.00129 -0.00168
Si11 0.00047 0.00068 0.00009
Si12 0.01105 0.00041 0.01441
Si13 0.00102 -0.00012 0.00207
Si14 0.00029 -0.00077 -0.00014
Si15 -0.01395 0.00863 0.01876
Si16 0.00871 -0.00131 0.00338
Si17 -0.00035 -0.00016 -0.00044
Si18 -0.00133 -0.00328 0.00412
Ti1 0.00008 -0.00052 0.00020
Ti2 -0.00035 0.00013 0.00031
Ti3 -0.00015 0.00039 0.00105
Ti4 -0.00038 -0.00024 -0.00014
Ti5 -0.00066 -0.00037 0.00085
Ti6 -0.00114 0.00344 0.00521
Ti7 0.00073 -0.00034 0.00107
Ti8 0.00162 0.00105 0.00013
Ti9 0.00311 -0.00269 0.00275
Ti10 -0.00164 -0.00064 0.00725
Ti11 0.00004 -0.00073 -0.00030
Ti12 0.00180 0.00050 0.00285
Ti13 0.00148 -0.00109 0.00065
Ti14 0.00048 0.00036 0.00112
Ti15 0.00021 0.00053 0.00016
Ti16 -0.00176 0.00260 0.00209
Ti17 -0.00036 -0.00075 0.00143
Ti18 0.00115 -0.00022 0.00191
Ba1 -0.00228 -0.00011 0.00063
Ba2 0.00019 0.00041 0.00085
Ba3 0.00021 0.00029 -0.00017
Ba4 -0.00005 0.00077 -0.00225
Ba5 0.00133 0.00396 -0.00054
Ba6 0.00068 -0.00096 -0.00006
Ba7 -0.00222 0.00108 0.00125
Ba8 -0.00006 0.00014 -0.00040
Ba9 -0.00007 0.00000 0.00164
Ba10 -0.00041 -0.00281 -0.00175
Ba11 -0.00301 0.00388 0.00182
Ba12 -0.00020 -0.00042 -0.00061
Ba13 -0.00519 -0.00173 0.00765
Ba14 -0.00021 0.00017 0.00059
Ba15 -0.01204 -0.01546 -0.07709
Ba16 -0.00005 0.00023 -0.00096
Ba17 0.00001 -0.00088 -0.00163
Ba18 0.00036 -0.00033 0.00216
Ba19 0.00780 0.00926 0.00437
Ba20 -0.00006 -0.00030 -0.00074
Ba21 -0.00065 0.00186 -0.00002
Ba22 0.00129 0.00066 -0.00297
Ba23 0.00105 -0.00200 0.00031
Ba24 0.00024 -0.00087 -0.00069

Ba15 moved by -0.00261 -0.00430 -0.01413
Si1 0.00131 0.00162 -0.00075
Si2 -0.00030 0.00027 -0.00010
Si3 0.00071 -0.00022 -0.00110
Si4 -0.00024 -0.00324 0.00116
Si5 0.00021 0.00036 -0.00015
Si6 0.00038 0.00008 0.00021
Si7 -0.00047 0.00091 0.00022
Si8 -0.00008 0.00031 0.00003
Si9 -0.00076 -0.00122 -0.00049
Si10 0.00107 -0.00153 -0.00196
Si11 0.00033 0.00066 0.00133
Si12 -0.01079 0.00102 -0.01473
Si13 -0.00264 0.00078 0.00030
Si14 -0.00045 0.00063 0.00059
Si15 0.01343 -0.00847 -0.01698
Si16 -0.00920 0.00065 -0.00389
Si17 0.00027 -0.00024 -0.00083
Si18 0.00259 0.00303 -0.00344
Ti1 0.00071 0.00000 0.00044
Ti2 0.00016 0.00035 0.00043
Ti3 -0.00031 0.00022 0.00128
Ti4 -0.00108 0.00117 -0.00247
Ti5 -0.00087 0.00035 0.00084
Ti6 0.00176 -0.00338 -0.00524
Ti7 -0.00014 -0.00098 0.00070
Ti8 0.00099 -0.00022 -0.00098
Ti9 -0.00117 0.00088 -0.00470
Ti10 0.00125 0.00046 -0.00746
Ti11 -0.00019 -0.00077 -0.00006
Ti12 -0.00179 -0.00015 -0.00459
Ti13 0.00218 0.00294 -0.00019
Ti14 -0.00150 0.00073 -0.00181
Ti15 -0.00041 -0.00019 0.00067
Ti16 -0.00008 -0.00127 -0.00222
Ti17 -0.00059 0.00014 -0.00012
Ti18 -0.00260 0.00021 0.00319
Ba1 -0.00234 -0.00049 0.00075
Ba2 -0.00014 0.00020 0.00050
Ba3 0.00034 0.00022 -0.00036
Ba4 -0.00005 0.00114 -0.00192
Ba5 0.00081 0.00288 -0.00057
Ba6 0.00054 -0.00093 -0.00014
Ba7 -0.00243 -0.00008 0.00163
Ba8 0.00030 0.00034 -0.00082
Ba9 0.00031 -0.00003 0.00155
Ba10 -0.00017 -0.00394 -0.00022
Ba11 0.00355 -0.00528 -0.00125
Ba12 -0.00017 -0.00056 -0.00095
Ba13 0.00139 0.00224 -0.00675
Ba14 -0.00028 0.00021 0.00057
Ba15 0.01265 0.01499 0.07449
Ba16 0.00038 0.00051 -0.00118
Ba17 0.00058 -0.00116 -0.00074
Ba18 0.00031 -0.00047 0.00200
Ba19 -0.00797 -0.01005 -0.00294
Ba20 0.00019 -0.00037 -0.00080
Ba21 -0.00069 0.00153 0.00032
Ba22 0.00098 0.00253 -0.00084
Ba23 0.00014 0.00123 0.00171
Ba24 0.00007 -0.00059 -0.00118

Ba16 moved by 0.01493 0.00002 0.00140
Si1 0.00168 0.00153 -0.00077
Si2 -0.00003 0.00015 0.00018
Si3 0.00072 -0.00005 -0.00081
Si4 -0.00016 -0.00280 0.00133
Si5 0.00019 0.00042 -0.00008
Si6 0.00035 -0.00036 0.00008
Si7 -0.00015 0.00080 0.00018
Si8 0.00172 -0.00245 -0.00444
Si9 -0.00074 -0.00074 -0.00001
Si10 0.00097 -0.00163 -0.00179
Si11 0.01021 -0.00250 0.01522
Si12 0.00071 0.00133 -0.00055
Si13 -0.00090 0.00036 0.00125
Si14 0.00482 0.00438 -0.00683
Si15 0.00002 0.00005 0.00039
Si16 -0.00028 -0.00053 -0.00012
Si17 -0.00036 -0.00083 -0.00011
Si18 0.00104 -0.00035 0.00060
Ti1 0.00032 -0.00005 0.00082
Ti2 -0.00038 0.00014 0.00061
Ti3 0.00013 0.00041 0.00113
Ti4 -0.00075 0.00068 -0.00124
Ti5 -0.00092 0.00042 0.00105
Ti6 0.00048 0.00002 0.00059
Ti7 0.00056 -0.00263 -0.00054
Ti8 0.00069 0.00052 -0.00132
Ti9 0.00081 -0.00149 -0.00134
Ti10 -0.00039 0.00006 0.00008
Ti11 0.00340 -0.00007 0.00229
Ti12 0.00073 -0.00005 -0.00236
Ti13 0.00194 0.00075 0.00015
Ti14 0.00046 0.00021 -0.00008
Ti15 -0.00050 0.00080 0.00071
Ti16 -0.00018 0.00037 -0.00002
Ti17 0.00081 0.00058 0.00194
Ti18 -0.00058 -0.00019 0.00287
Ba1 -0.00225 -0.00025 0.00074
Ba2 0.00015 0.00100 0.00037
Ba3 0.00023 0.00022 -0.00037
Ba4 0.00015 0.00112 -0.00220
Ba5 0.00105 0.00331 -0.00043
Ba6 0.00133 -0.00016 -0.00201
Ba7 -0.00216 0.00051 0.00151
Ba8 -0.00132 0.00037 -0.00072
Ba9 0.00016 -0.00010 0.00167
Ba10 -0.00038 -0.00342 -0.00103
Ba11 0.00027 -0.00059 0.00032
Ba12 -0.00107 -0.00026 -0.00054
Ba13 -0.00191 0.00018 0.00047
Ba14 0.00017 -0.00045 -0.00125
Ba15 0.00020 -0.00035 -0.00059
Ba16 -0.04083 0.00244 -0.00652
Ba17 0.00029 -0.00093 -0.00109
Ba18 0.00024 -0.00072 0.00172
Ba19 -0.00013 -0.00032 0.00045
Ba20 0.00997 -0.00085 -0.00059
Ba21 -0.00097 0.00142 0.00344
Ba22 0.00121 0.00167 -0.00175
Ba23 0.00061 -0.00032 0.00113
Ba24 0.00855 -0.00074 -0.00181

Ba16 moved by -0.01493 -0.00002 -0.00140
Si1 0.00079 0.00157 -0.00063
Si2 -0.00021 -0.00002 -0.00054
Si3 0.00050 -0.00012 -0.00093
Si4 -0.00013 -0.00269 0.00137
Si5 -0.00032 0.00006 -0.00034
Si6 -0.00004 -0.00007 -0.00009
Si7 -0.00004 0.00092 0.00019
Si8 -0.00196 0.00257 0.00415
Si9 0.00016 -0.00083 -0.00042
Si10 0.00164 -0.00119 -0.00185
Si11 -0.00968 0.00387 -0.01439
Si12 -0.00102 0.00019 -0.00057
Si13 -0.00065 0.00033 0.00114
Si14 -0.00501 -0.00442 0.00707
Si15 0.00001 -0.00016 0.00093
Si16 -0.00018 -0.00015 -0.00035
Si17 0.00028 0.00044 -0.00114
Si18 0.00024 0.00013 0.00010
Ti1 0.00047 -0.00047 -0.00016
Ti2 0.00018 0.00035 0.00011
Ti3 -0.00061 0.00020 0.00120
Ti4 -0.00071 0.00025 -0.00136
Ti5 -0.00061 -0.00045 0.00064
Ti6 0.00015 -0.00012 -0.00083
Ti7 0.00003 0.00132 0.00233
Ti8 0.00192 0.00032 0.00050
Ti9 0.00112 -0.00032 -0.00062
Ti10 0.00001 -0.00019 -0.00027
Ti11 -0.00349 -0.00148 -0.00275
Ti12 -0.00078 0.00039 0.00058
Ti13 0.00170 0.00112 0.00028
Ti14 -0.00149 0.00089 -0.00067
Ti15 0.00029 -0.00051 0.00015
Ti16 -0.00165 0.00093 -0.00016
Ti17 -0.00178 -0.00119 -0.00067
Ti18 -0.00089 0.00021 0.00226
Ba1 -0.00238 -0.00035 0.00063
Ba2 -0.00009 -0.00038 0.00097
Ba3 0.00033 0.00029 -0.00016
Ba4 -0.00026 0.00080 -0.00196
Ba5 0.00108 0.00353 -0.00068
Ba6 -0.00011 -0.00172 0.00180
Ba7 -0.00249 0.00051 0.00139
Ba8 0.00158 0.00015 -0.00048
Ba9 0.00008 0.00006 0.00152
Ba10 -0.00018 -0.00333 -0.00093
Ba11 0.00025 -0.00078 0.00023
Ba12 0.00072 -0.00075 -0.00101
Ba13 -0.00194 0.00027 0.00048
Ba14 -0.00066 0.00083 0.00240
Ba15 0.00044 -0.00006 -0.00030
Ba16 0.04137 -0.00186 0.00509
Ba17 0.00030 -0.00110 -0.00128
Ba18 0.00044 -0.00009 0.00244
Ba19 0.00010 -0.00033 0.00098
Ba20 -0.00986 0.00029 -0.00097
Ba21 -0.00038 0.00199 -0.00315
Ba22 0.00106 0.00151 -0.00207
Ba23 0.00055 -0.00037 0.00087
Ba24 -0.00823 -0.00081 -0.00009

Ba16 moved by 0.00016 0.01495 0.00126
Si1 0.00101 0.00140 -0.00050
Si2 -0.00002 -0.00026 -0.00042
Si3 0.00082 -0.00050 -0.00104
Si4 -0.00017 -0.00266 0.00130
Si5 -0.00002 0.00027 0.00026
Si6 -0.00032 -0.00023 -0.00018
Si7 -0.00022 0.00094 0.00042
Si8 -0.00262 0.00777 0.01124
Si9 -0.00021 -0.00070 -0.00015
Si10 0.00111 -0.00133 -0.00222
Si11 -0.00080 0.00046 -0.00099
Si12 -0.00039 0.00054 -0.00039
Si13 -0.00077 0.00034 0.00109
Si14 0.00411 0.00457 -0.00853
Si15 -0.00025 0.00014 0.00061
Si16 -0.00016 -0.00030 -0.00043
Si17 -0.00022 0.00038 -0.00132
Si18 0.00058 -0.00056 0.00008
Ti1 0.00023 0.00012 0.00031
Ti2 -0.00020 0.00044 0.00067
Ti3 0.00029 0.00044 0.00132
Ti4 -0.00089 0.00071 -0.00131
Ti5 -0.00083 0.00133 0.00271
Ti6 0.00084 0.00070 0.00012
Ti7 -0.00029 -0.00058 0.00158
Ti8 0.00152 -0.00002 -0.00049
Ti9 0.00085 -0.00059 -0.00217
Ti10 -0.00080 0.00043 0.00180
Ti11 0.00043 -0.00013 0.00091
Ti12 -0.00023 -0.00008 0.00066
Ti13 0.00172 0.00122 0.00011
Ti14 -0.00108 0.00113 -0.00162
Ti15 0.00038 0.00095 0.00107
Ti16 0.00046 0.00235 -0.00151
Ti17 0.00061 0.00000 -0.00213
Ti18 -0.00127 0.00030 0.00223
Ba1 -0.00220 -0.00046 0.00076
Ba2 0.00027 -0.00051 0.00136
Ba3 0.00033 -0.00004 -0.00036
Ba4 0.00005 -0.00025 -0.00206
Ba5 0.00105 0.00349 -0.00035
Ba6 0.00139 -0.00034 -0.00178
Ba7 -0.00216 0.00055 0.00146
Ba8 0.00054 0.00773 0.00024
Ba9 0.00013 -0.00019 0.00172
Ba10 -0.00024 -0.00338 -0.00089
Ba11 0.00044 -0.00059 0.00033
Ba12 -0.00076 0.00685 0.00015
Ba13 -0.00204 0.00025 0.00042
Ba14 -0.00087 0.00159 0.00215
Ba15 0.00030 -0.00043 -0.00052
Ba16 0.00168 -0.03698 -0.00488
Ba17 0.00045 -0.00093 -0.00119
Ba18 -0.00003 -0.00070 0.00154
Ba19 0.00000 -0.00027 0.00071
Ba20 0.00100 0.00117 -0.00047
Ba21 -0.00083 0.00196 -0.00088
Ba22 0.00103 0.00154 -0.00198
Ba23 0.00048 -0.00044 0.00114
Ba24 -0.00323 0.00137 0.00028

Ba16 moved by -0.00016 -0.01495 -0.00126
Si1 0.00145 0.00171 -0.00092
Si2 -0.00024 0.00039 0.00007
Si3 0.00039 0.00033 -0.00071
Si4 -0.00013 -0.00283 0.00140
Si5 -0.00013 0.00022 -0.00069
Si6 0.00064 -0.00021 0.00016
Si7 0.00004 0.00078 -0.00004
Si8 0.00257 -0.00784 -0.01199
Si9 -0.00038 -0.00087 -0.00027
Si10 0.00151 -0.00148 -0.00141
Si11 0.00164 0.00082 0.00246
Si12 0.00008 0.00096 -0.00071
Si13 -0.00078 0.00035 0.00129
Si14 -0.00419 -0.00463 0.00876
Si15 0.00027 -0.00024 0.00072
Si16 -0.00029 -0.00037 -0.00003
Si17 0.00013 -0.00077 0.00005
Si18 0.00072 0.00033 0.00061
Ti1 0.00057 -0.00063 0.00035
Ti2 0.00001 0.00004 0.00010
Ti3 -0.00077 0.00018 0.00103
Ti4 -0.00057 0.00022 -0.00129
Ti5 -0.00073 -0.00138 -0.00105
Ti6 -0.00021 -0.00078 -0.00039
Ti7 0.00088 -0.00073 0.00020
Ti8 0.00108 0.00081 -0.00032
Ti9 0.00108 -0.00122 0.00022
Ti10 0.00044 -0.00057 -0.00198
Ti11 -0.00061 -0.00138 -0.00129
Ti12 0.00019 0.00040 -0.00243
Ti13 0.00191 0.00067 0.00032
Ti14 0.00003 -0.00005 0.00085
Ti15 -0.00061 -0.00066 -0.00023
Ti16 -0.00224 -0.00100 0.00120
Ti17 -0.00158 -0.00057 0.00346
Ti18 -0.00021 -0.00028 0.00291
Ba1 -0.00243 -0.00013 0.00061
Ba2 -0.00022 0.00112 -0.00001
Ba3 0.00023 0.00055 -0.00017
Ba4 -0.00015 0.00217 -0.00210
Ba5 0.00109 0.00334 -0.00076
Ba6 -0.00017 -0.00156 0.00159
Ba7 -0.00249 0.00047 0.00143
Ba8 -0.00029 -0.00736 -0.00149
Ba9 0.00010 0.00016 0.00146
Ba10 -0.00033 -0.00338 -0.00108
Ba11 0.00007 -0.00078 0.00022
Ba12 0.00039 -0.00769 -0.00168
Ba13 -0.00181 0.00021 0.00052
Ba14 0.00039 -0.00122 -0.00097
Ba15 0.00033 0.00003 -0.00038
Ba16 -0.00162 0.03775 0.00326
Ba17 0.00014 -0.00110 -0.00119
Ba18 0.00070 -0.00009 0.00262
Ba19 -0.00003 -0.00038 0.00072
Ba20 -0.00088 -0.00187 -0.00106
Ba21 -0.00052 0.00145 0.00113
Ba22 0.00124 0.00163 -0.00183
Ba23 0.00067 -0.00026 0.00086
Ba24 0.00358 -0.00279 -0.00217

Ba16 moved by 0.00261 0.00430 0.01413
Si1 0.00083 0.00163 -0.00005
Si2 0.00000 -0.00029 -0.00024
Si3 0.00064 -0.00033 -0.00093
Si4 -0.00015 -0.00266 0.00129
Si5 0.00009 0.00041 0.00006
Si6 -0.00017 0.00010 0.00009
Si7 -0.00002 0.00095 0.00041
Si8 -0.00411 0.00862 0.01223
Si9 -0.00061 -0.00081 0.00014
Si10 0.00121 -0.00199 -0.00116
Si11 0.01062 -0.00233 0.01625
Si12 -0.00002 0.00000 -0.00068
Si13 -0.00078 0.00030 0.00122
Si14 -0.00334 -0.00404 0.00615
Si15 0.00037 0.00024 0.00051
Si16 -0.00032 -0.00005 -0.00042
Si17 0.00021 -0.00032 -0.00053
Si18 0.00095 -0.00016 0.00007
Ti1 0.00034 -0.00005 0.00040
Ti2 0.00001 0.00018 0.00034
Ti3 0.00028 0.00004 0.00099
Ti4 -0.00076 0.00059 -0.00131
Ti5 -0.00122 0.00111 0.00239
Ti6 0.00027 -0.00007 -0.00038
Ti7 0.00000 -0.00098 0.00080
Ti8 0.00166 0.00101 -0.00197
Ti9 0.00099 0.00006 -0.00101
Ti10 -0.00026 -0.00118 0.00864
Ti11 -0.00175 0.00045 0.00277
Ti12 0.00120 -0.00023 -0.00114
Ti13 0.00138 0.00071 0.00025
Ti14 0.00004 0.00110 0.00037
Ti15 0.00040 0.00061 0.00083
Ti16 -0.00175 -0.00124 0.00364
Ti17 0.00000 0.00094 0.00305
Ti18 -0.00097 0.00004 0.00252
Ba1 -0.00222 -0.00038 0.00092
Ba2 -0.00020 0.00125 0.00063
Ba3 0.00027 0.00016 -0.00046
Ba4 0.00010 0.00042 -0.00245
Ba5 0.00126 0.00348 -0.00057
Ba6 -0.00045 -0.00130 0.00037
Ba7 -0.00221 0.00057 0.00151
Ba8 0.00014 0.00270 -0.00063
Ba9 0.00023 0.00017 0.00153
Ba10 -0.00015 -0.00356 -0.00128
Ba11 0.00044 -0.00067 0.00027
Ba12 -0.00095 0.00220 -0.00069
Ba13 -0.00190 0.00029 0.00037
Ba14 -0.00111 0.00169 0.00235
Ba15 0.00040 -0.00012 -0.00046
Ba16 -0.00617 -0.00874 -0.06017
Ba17 0.00023 -0.00090 -0.00109
Ba18 -0.00021 -0.00120 0.00082
Ba19 -0.00011 -0.00029 0.00069
Ba20 0.00317 0.00090 -0.00084
Ba21 0.00101 0.00074 0.00428
Ba22 0.00091 0.00165 -0.00201
Ba23 0.00058 -0.00040 0.00103
Ba24 0.00166 -0.00099 0.00026

Ba16 moved by -0.00261 -0.00430 -0.01413
Si1 0.00162 0.00147 -0.00136
Si2 -0.00024 0.00042 -0.00011
Si3 0.00058 0.00016 -0.00082
Si4 -0.00014 -0.00283 0.00141
Si5 -0.00022 0.00007 -0.00049
Si6 0.00049 -0.00054 -0.00012
Si7 -0.00018 0.00077 -0.00003
Si8 0.00419 -0.00890 -0.01309
Si9 0.00003 -0.00076 -0.00057
Si10 0.00141 -0.00082 -0.00247
Si11 -0.01029 0.00380 -0.01540
Si12 -0.00027 0.00152 -0.00045
Si13 -0.00077 0.00039 0.00116
Si14 0.00321 0.00400 -0.00578
Si15 -0.00035 -0.00035 0.00082
Si16 -0.00014 -0.00063 -0.00003
Si17 -0.00029 -0.00008 -0.00074
Si18 0.00032 -0.00008 0.00061
Ti1 0.00046 -0.00046 0.00026
Ti2 -0.00021 0.00029 0.00040
Ti3 -0.00076 0.00057 0.00136
Ti4 -0.00070 0.00033 -0.00130
Ti5 -0.00033 -0.00117 -0.00073
Ti6 0.00037 0.00000 0.00012
Ti7 0.00059 -0.00032 0.00097
Ti8 0.00094 -0.00018 0.00112
Ti9 0.00096 -0.00188 -0.00096
Ti10 -0.00011 0.00106 -0.00905
Ti11 0.00162 -0.00203 -0.00324
Ti12 -0.00128 0.00056 -0.00068
Ti13 0.00225 0.00118 0.00017
Ti14 -0.00109 -0.00003 -0.00112
Ti15 -0.00064 -0.00032 0.00002
Ti16 -0.00005 0.00258 -0.00388
Ti17 -0.00099 -0.00156 -0.00192
Ti18 -0.00050 0.00000 0.00262
Ba1 -0.00240 -0.00021 0.00046
Ba2 0.00026 -0.00063 0.00072
Ba3 0.00029 0.00036 -0.00007
Ba4 -0.00020 0.00149 -0.00171
Ba5 0.00088 0.00336 -0.00054
Ba6 0.00164 -0.00060 -0.00056
Ba7 -0.00244 0.00045 0.00138
Ba8 0.00012 -0.00218 -0.00057
Ba9 0.00001 -0.00019 0.00166
Ba10 -0.00041 -0.00320 -0.00069
Ba11 0.00007 -0.00070 0.00028
Ba12 0.00058 -0.00317 -0.00088
Ba13 -0.00195 0.00016 0.00058
Ba14 0.00058 -0.00128 -0.00115
Ba15 0.00024 -0.00029 -0.00044
Ba16 0.00669 0.00969 0.05956
Ba17 0.00036 -0.00113 -0.00128
Ba18 0.00087 0.00039 0.00334
Ba19 0.00008 -0.00037 0.00075
Ba20 -0.00302 -0.00158 -0.00071
Ba21 -0.00231 0.00263 -0.00391
Ba22 0.00136 0.00153 -0.00181
Ba23 0.00057 -0.00029 0.00097
Ba24 -0.00138 -0.00045 -0.00214

Ba17 moved by 0.01493 0.00002 0.00140
Si1 0.00114 0.00119 -0.00075
Si2 -0.00010 0.00013 -0.00021
Si3 0.00063 -0.00021 -0.00091
Si4 -0.00014 -0.00283 0.00180
Si5 -0.00007 0.00029 -0.00022
Si6 0.00011 -0.00010 -0.00022
Si7 -0.00002 0.00081 0.00025
Si8 -0.00021 0.00010 -0.00010
Si9 -0.00031 -0.00068 -0.00022
Si10 0.00455 -0.00116 -0.00242
Si11 0.00036 0.00070 0.00083
Si12 -0.00029 0.00091 -0.00044
Si13 0.00090 -0.00001 0.00184
Si14 -0.00009 -0.00018 0.00021
Si15 -0.00002 -0.00010 0.00078
Si16 -0.00010 0.00005 -0.00110
Si17 -0.00005 -0.00023 -0.00069
Si18 0.00074 -0.00021 0.00040
Ti1 0.00030 -0.00023 0.00040
Ti2 -0.00005 0.00007 0.00057
Ti3 -0.00025 0.00032 0.00131
Ti4 -0.00125 0.00012 -0.00087
Ti5 -0.00092 0.00004 0.00076
Ti6 0.00028 0.00012 -0.00015
Ti7 0.00037 -0.00066 0.00101
Ti8 0.00124 0.00058 -0.00051
Ti9 0.00070 -0.00100 -0.00147
Ti10 -0.00032 -0.00014 -0.00056
Ti11 0.00007 -0.00077 -0.00015
Ti12 0.00006 0.00017 -0.00095
Ti13 0.00196 0.00094 0.00054
Ti14 -0.00044 0.00060 -0.00043
Ti15 -0.00009 0.00014 0.00036
Ti16 -0.00090 0.00070 0.00012
Ti17 -0.00049 -0.00042 0.00074
Ti18 -0.00057 0.00009 0.00273
Ba1 -0.00243 0.00004 0.00077
Ba2 -0.00126 0.00095 0.00110
Ba3 0.00054 0.00016 -0.00025
Ba4 -0.00013 0.00083 -0.00215
Ba5 0.00103 0.00395 -0.00067
Ba6 0.00077 -0.00227 0.00079
Ba7 -0.00258 0.00072 0.00176
Ba8 0.00007 0.00032 -0.00055
Ba9 0.00366 0.00003 0.00204
Ba10 -0.00162 0.00074 -0.00132
Ba11 0.00169 0.00097 -0.00190
Ba12 -0.00010 -0.00050 -0.00095
Ba13 0.01728 -0.00412 0.00007
Ba14 -0.00089 0.00020 0.00052
Ba15 0.00005 -0.00017 -0.00075
Ba16 0.00017 0.00054 -0.00118
Ba17 -0.02685 -0.00012 -0.00268
Ba18 0.00080 0.00010 0.00263
Ba19 0.00022 -0.00174 0.00306
Ba20 0.00003 -0.00037 -0.00081
Ba21 -0.00054 0.00190 0.00038
Ba22 0.00286 -0.00028 -0.00190
Ba23 0.00025 -0.00033 0.00089
Ba24 0.00022 -0.00065 -0.00122

Ba17 moved by -0.01493 -0.00002 -0.00140
Si1 0.00131 0.00193 -0.00067
Si2 -0.00014 0.00000 -0.00014
Si3 0.00059 0.00004 -0.00084
Si4 -0.00016 -0.00266 0.00091
Si5 -0.00006 0.00020 -0.00020
Si6 0.00020 -0.00034 0.00021
Si7 -0.00017 0.00091 0.00013
Si8 -0.00001 -0.00001 -0.00023
Si9 -0.00027 -0.00090 -0.00020
Si10 -0.00199 -0.00161 -0.00124
Si11 0.00045 0.00063 0.00058
Si12 -0.00002 0.00060 -0.00066
Si13 -0.00248 0.00070 0.00054
Si14 -0.00010 0.00005 0.00019
Si15 0.00006 0.00000 0.00054
Si16 -0.00035 -0.00073 0.00062
Si17 -0.00003 -0.00016 -0.00058
Si18 0.00055 -0.00002 0.00030
Ti1 0.00051 -0.00029 0.00025
Ti2 -0.00014 0.00041 0.00016
Ti3 -0.00023 0.00030 0.00103
Ti4 -0.00021 0.00081 -0.00172
Ti5 -0.00062 -0.00008 0.00093
Ti6 0.00036 -0.00022 -0.00010
Ti7 0.00022 -0.00067 0.00076
Ti8 0.00136 0.00026 -0.00033
Ti9 0.00122 -0.00081 -0.00052
Ti10 -0.00004 0.00002 0.00026
Ti11 -0.00023 -0.00075 -0.00023
Ti12 -0.00011 0.00014 -0.00083
Ti13 0.00167 0.00094 -0.00011
Ti14 -0.00061 0.00047 -0.00031
Ti15 -0.00013 0.00016 0.00050
Ti16 -0.00091 0.00059 -0.00028
Ti17 -0.00046 -0.00017 0.00055
Ti18 -0.00090 -0.00006 0.00240
Ba1 -0.00217 -0.00063 0.00060
Ba2 0.00132 -0.00034 0.00027
Ba3 0.00002 0.00036 -0.00028
Ba4 0.00004 0.00108 -0.00202
Ba5 0.00111 0.00289 -0.00044
Ba6 0.00044 0.00039 -0.00100
Ba7 -0.00206 0.00029 0.00112
Ba8 0.00018 0.00016 -0.00067
Ba9 -0.00341 -0.00005 0.00110
Ba10 0.00102 -0.00752 -0.00064
Ba11 -0.00118 -0.00235 0.00246
Ba12 -0.00028 -0.00047 -0.00060
Ba13 -0.02140 0.00481 0.00094
Ba14 0.00040 0.00018 0.00065
Ba15 0.00059 -0.00024 -0.00015
Ba16 0.00015 0.00020 -0.00096
Ba17 0.02781 -0.00210 0.00030
Ba18 -0.00013 -0.00088 0.00156
Ba19 -0.00026 0.00110 -0.00165
Ba20 0.00010 -0.00030 -0.00072
Ba21 -0.00080 0.00149 -0.00008
Ba22 -0.00060 0.00339 -0.00192
Ba23 0.00090 -0.00035 0.00111
Ba24 0.00009 -0.00081 -0.00067

Ba17 moved by 0.00016 0.01495 0.00126
Si1 0.00054 0.00227 0.00020
Si2 -0.00004 0.00009 -0.00018
Si3 0.00046 0.00000 -0.00104
Si4 -0.00015 -0.00227 0.00063
Si5 -0.00005 0.00039 -0.00021
Si6 -0.00016 -0.00010 -0.00012
Si7 -0.00010 0.00100 0.00041
Si8 -0.00015 0.00008 -0.00006
Si9 -0.00025 -0.00068 -0.00030
Si10 0.00268 0.00056 -0.00080
Si11 0.00044 0.00076 0.00076
Si12 -0.00009 0.00029 -0.00075
Si13 -0.00085 0.00391 0.00281
Si14 -0.00022 0.00000 0.00048
Si15 -0.00004 0.00011 0.00077
Si16 -0.00042 -0.00098 0.00048
Si17 -0.00001 -0.00024 -0.00050
Si18 0.00058 0.00006 0.00053
Ti1 0.00058 -0.00038 0.00035
Ti2 -0.00019 0.00020 0.00034
Ti3 -0.00024 0.00025 0.00125
Ti4 -0.00089 0.00049 -0.00080
Ti5 -0.00078 -0.00009 0.00080
Ti6 0.00035 -0.00010 0.00004
Ti7 0.00036 -0.00099 0.00095
Ti8 0.00136 0.00051 -0.00073
Ti9 0.00099 -0.00104 -0.00162
Ti10 -0.00027 -0.00021 -0.00011
Ti11 -0.00015 -0.00053 0.00056
Ti12 -0.00006 -0.00020 -0.00132
Ti13 0.00152 0.00116 0.00062
Ti14 -0.00038 0.00041 -0.00074
Ti15 0.00001 0.00006 0.00062
Ti16 -0.00085 0.00071 -0.00036
Ti17 -0.00048 -0.00041 0.00073
Ti18 -0.00080 0.00011 0.00290
Ba1 -0.00177 0.00208 0.00048
Ba2 0.00048 0.00002 -0.00112
Ba3 -0.00015 -0.00049 0.00007
Ba4 0.00003 0.00103 -0.00204
Ba5 0.00128 0.00244 -0.00057
Ba6 0.00019 -0.00104 0.00020
Ba7 -0.00204 0.00051 0.00138
Ba8 0.00004 0.00019 -0.00048
Ba9 -0.00030 0.00059 0.00124
Ba10 0.00178 0.00730 -0.00001
Ba11 0.00203 0.00046 -0.00097
Ba12 -0.00019 -0.00057 -0.00071
Ba13 -0.00406 -0.00054 0.00040
Ba14 -0.00008 -0.00066 -0.00028
Ba15 0.00001 0.00007 -0.00037
Ba16 0.00025 0.00045 -0.00099
Ba17 0.00094 -0.02330 -0.00135
Ba18 0.00029 0.00237 0.00528
Ba19 -0.00062 0.00149 -0.00299
Ba20 -0.00004 -0.00035 -0.00096
Ba21 -0.00073 0.00155 0.00030
Ba22 0.00040 0.00278 -0.00182
Ba23 0.00002 -0.00082 -0.00020
Ba24 -0.00002 -0.00074 -0.00109

Ba17 moved by -0.00016 -0.01495 -0.00126
Si1 0.00193 0.00084 -0.00164
Si2 -0.00020 0.00003 -0.00017
Si3 0.00075 -0.00017 -0.00071
Si4 -0.00014 -0.00320 0.00208
Si5 -0.00008 0.00010 -0.00021
Si6 0.00047 -0.00034 0.00011
Si7 -0.00009 0.00071 -0.00003
Si8 -0.00006 0.00001 -0.00026
Si9 -0.00033 -0.00089 -0.00012
Si10 -0.00012 -0.00321 -0.00293
Si11 0.00036 0.00056 0.00065
Si12 -0.00022 0.00121 -0.00035
Si13 -0.00072 -0.00319 -0.00034
Si14 0.00003 -0.00013 -0.00008
Si15 0.00007 -0.00022 0.00056
Si16 -0.00004 0.00030 -0.00094
Si17 -0.00007 -0.00015 -0.00078
Si18 0.00071 -0.00028 0.00017
Ti1 0.00022 -0.00014 0.00031
Ti2 -0.00001 0.00028 0.00038
Ti3 -0.00024 0.00036 0.00109
Ti4 -0.00057 0.00044 -0.00180
Ti5 -0.00076 0.00005 0.00088
Ti6 0.00029 0.00001 -0.00029
Ti7 0.00023 -0.00033 0.00083
Ti8 0.00124 0.00032 -0.00010
Ti9 0.00093 -0.00076 -0.00034
Ti10 -0.00009 0.00009 -0.00019
Ti11 -0.00003 -0.00099 -0.00094
Ti12 0.00000 0.00051 -0.00046
Ti13 0.00211 0.00071 -0.00019
Ti14 -0.00067 0.00068 0.00000
Ti15 -0.00023 0.00024 0.00024
Ti16 -0.00096 0.00058 0.00018
Ti17 -0.00047 -0.00018 0.00056
Ti18 -0.00067 -0.00008 0.00224
Ba1 -0.00285 -0.00278 0.00090
Ba2 -0.00045 0.00056 0.00254
Ba3 0.00071 0.00101 -0.00062
Ba4 -0.00012 0.00088 -0.00213
Ba5 0.00086 0.00440 -0.00055
Ba6 0.00101 -0.00083 -0.00041
Ba7 -0.00261 0.00051 0.00151
Ba8 0.00021 0.00028 -0.00074
Ba9 0.00056 -0.00063 0.00195
Ba10 -0.00234 -0.01381 -0.00195
Ba11 -0.00152 -0.00183 0.00154
Ba12 -0.00019 -0.00040 -0.00084
Ba13 0.00025 0.00096 0.00056
Ba14 -0.00041 0.00106 0.00146
Ba15 0.00063 -0.00048 -0.00052
Ba16 0.00008 0.00030 -0.00116
Ba17 -0.00030 0.02106 -0.00104
Ba18 0.00039 -0.00321 -0.00117
Ba19 0.00058 -0.00212 0.00441
Ba20 0.00016 -0.00032 -0.00057
Ba21 -0.00061 0.00184 0.00000
Ba22 0.00186 0.00034 -0.00201
Ba23 0.00112 0.00014 0.00218
Ba24 0.00033 -0.00072 -0.00080

Ba17 moved by 0.00261 0.00430 0.01413
Si1 0.00091 0.00198 -0.00092
Si2 -0.00013 0.00007 -0.00009
Si3 0.00076 -0.00033 -0.00088
Si4 -0.00024 -0.00280 0.00101
Si5 -0.00003 0.00033 -0.00012
Si6 0.00037 -0.00016 0.00007
Si7 -0.00005 0.00093 0.00036
Si8 -0.00016 0.00007 -0.00010
Si9 -0.00023 -0.00078 -0.00019
Si10 0.00181 -0.00203 -0.00075
Si11 0.00051 0.00085 0.00079
Si12 0.00023 0.00061 -0.00074
Si13 -0.00017 0.00250 0.00483
Si14 -0.00017 -0.00012 0.00048
Si15 -0.00003 0.00012 0.00075
Si16 -0.00069 -0.00045 0.00200
Si17 -0.00008 -0.00023 -0.00053
Si18 0.00059 -0.00037 0.00007
Ti1 0.00037 -0.00024 0.00034
Ti2 -0.00013 0.00023 0.00034
Ti3 -0.00016 0.00018 0.00126
Ti4 -0.00103 0.00079 -0.00183
Ti5 -0.00074 0.00028 0.00064
Ti6 0.00043 -0.00007 -0.00022
Ti7 0.00008 -0.00075 0.00087
Ti8 0.00137 0.00060 -0.00067
Ti9 0.00143 -0.00095 -0.00080
Ti10 -0.00031 -0.00022 -0.00022
Ti11 -0.00013 -0.00088 0.00036
Ti12 -0.00038 -0.00016 -0.00185
Ti13 0.00081 0.00180 0.00159
Ti14 -0.00038 0.00016 -0.00090
Ti15 -0.00034 0.00035 0.00032
Ti16 -0.00084 0.00072 -0.00007
Ti17 -0.00023 -0.00035 0.00051
Ti18 -0.00064 0.00015 0.00267
Ba1 -0.00240 0.00016 0.00097
Ba2 -0.00125 -0.00137 0.00678
Ba3 0.00047 0.00054 -0.00026
Ba4 0.00005 0.00080 -0.00215
Ba5 0.00136 0.00332 -0.00024
Ba6 0.00114 -0.00097 0.00025
Ba7 -0.00222 0.00028 0.00155
Ba8 -0.00016 0.00012 -0.00069
Ba9 0.00191 0.00044 0.00387
Ba10 0.00006 0.00106 -0.00169
Ba11 -0.00066 -0.00112 0.00084
Ba12 -0.00023 -0.00047 -0.00051
Ba13 0.00098 0.00002 -0.00122
Ba14 -0.00017 -0.00065 -0.00038
Ba15 -0.00053 -0.00060 -0.00062
Ba16 0.00027 0.00042 -0.00099
Ba17 -0.00345 -0.00560 -0.02364
Ba18 0.00045 0.00268 0.00574
Ba19 0.00113 -0.00279 0.00646
Ba20 -0.00003 -0.00023 -0.00079
Ba21 -0.00068 0.00205 0.00016
Ba22 0.00143 0.00150 -0.00128
Ba23 -0.00011 -0.00080 0.00057
Ba24 0.00022 -0.00061 -0.00110

Ba17 moved by -0.00261 -0.00430 -0.01413
Si1 0.00155 0.00114 -0.00050
Si2 -0.00011 0.00006 -0.00026
Si3 0.00045 0.00016 -0.00086
Si4 -0.00005 -0.00268 0.00169
Si5 -0.00010 0.00016 -0.00029
Si6 -0.00006 -0.00028 -0.00008
Si7 -0.00014 0.00079 0.00002
Si8 -0.00005 0.00002 -0.00022
Si9 -0.00034 -0.00079 -0.00024
Si10 0.00079 -0.00075 -0.00289
Si11 0.00029 0.00048 0.00062
Si12 -0.00055 0.00090 -0.00035
Si13 -0.00151 -0.00169 -0.00212
Si14 -0.00002 -0.00001 -0.00009
Si15 0.00007 -0.00023 0.00057
Si16 0.00024 -0.00022 -0.00243
Si17 0.00000 -0.00016 -0.00075
Si18 0.00069 0.00013 0.00062
Ti1 0.00043 -0.00028 0.00031
Ti2 -0.00007 0.00025 0.00039
Ti3 -0.00032 0.00043 0.00108
Ti4 -0.00044 0.00014 -0.00077
Ti5 -0.00080 -0.00031 0.00105
Ti6 0.00021 -0.00002 -0.00003
Ti7 0.00050 -0.00057 0.00090
Ti8 0.00123 0.00024 -0.00016
Ti9 0.00050 -0.00086 -0.00118
Ti10 -0.00005 0.00010 -0.00007
Ti11 -0.00004 -0.00064 -0.00073
Ti12 0.00032 0.00047 0.00006
Ti13 0.00280 0.00008 -0.00112
Ti14 -0.00067 0.00091 0.00016
Ti15 0.00012 -0.00005 0.00053
Ti16 -0.00097 0.00057 -0.00011
Ti17 -0.00072 -0.00023 0.00078
Ti18 -0.00083 -0.00012 0.00246
Ba1 -0.00222 -0.00076 0.00041
Ba2 0.00132 0.00203 -0.00550
Ba3 0.00009 -0.00002 -0.00028
Ba4 -0.00015 0.00111 -0.00201
Ba5 0.00078 0.00350 -0.00086
Ba6 0.00007 -0.00092 -0.00046
Ba7 -0.00243 0.00073 0.00134
Ba8 0.00041 0.00037 -0.00052
Ba9 -0.00169 -0.00047 -0.00074
Ba10 -0.00064 -0.00780 -0.00029
Ba11 0.00118 -0.00025 -0.00030
Ba12 -0.00014 -0.00050 -0.00104
Ba13 -0.00474 0.00043 0.00217
Ba14 -0.00031 0.00105 0.00156
Ba15 0.00117 0.00019 -0.00026
Ba16 0.00006 0.00033 -0.00115
Ba17 0.00414 0.00341 0.02102
Ba18 0.00023 -0.00355 -0.00165
Ba19 -0.00116 0.00212 -0.00496
Ba20 0.00015 -0.00044 -0.00074
Ba21 -0.00066 0.00135 0.00013
Ba22 0.00081 0.00168 -0.00254
Ba23 0.00124 0.00013 0.00145
Ba24 0.00009 -0.00085 -0.00078

Ba18 moved by 0.01493 0.00002 0.00140
Si1 0.00585 -0.00184 0.00064
Si2 -0.00032 -0.00006 -0.00020
Si3 0.00049 -0.00006 -0.00091
Si4 -0.00001 -0.00228 0.00104
Si5 -0.00003 0.00025 -0.00026
Si6 0.00015 -0.00023 0.00005
Si7 -0.00019 0.00093 0.00011
Si8 -0.00015 0.00008 -0.00007
Si9 -0.00029 -0.00084 -0.00028
Si10 0.00145 -0.00094 -0.00170
Si11 0.00049 0.00056 0.00071
Si12 -0.00019 0.00068 -0.00058
Si13 -0.00064 0.00046 0.00099
Si14 -0.00009 -0.00009 0.00021
Si15 0.00005 -0.00002 0.00065
Si16 -0.00028 -0.00037 -0.00011
Si17 0.00024 -0.00012 -0.00076
Si18 0.00057 -0.00005 0.00036
Ti1 0.00037 -0.00027 0.00043
Ti2 0.00000 0.00009 0.00006
Ti3 -0.00025 0.00035 0.00118
Ti4 -0.00058 0.00033 -0.00134
Ti5 -0.00070 0.00007 0.00064
Ti6 0.00043 -0.00008 -0.00009
Ti7 0.00043 -0.00067 0.00081
Ti8 0.00121 0.00026 -0.00050
Ti9 0.00105 -0.00090 -0.00096
Ti10 -0.00015 -0.00008 -0.00030
Ti11 0.00008 -0.00074 -0.00031
Ti12 -0.00003 0.00019 -0.00085
Ti13 0.00175 0.00099 0.00023
Ti14 -0.00058 0.00049 -0.00025
Ti15 -0.00011 0.00015 0.00047
Ti16 -0.00093 0.00080 -0.00021
Ti17 -0.00056 -0.00037 0.00073
Ti18 -0.00077 0.00002 0.00265
Ba1 -0.00373 -0.00061 0.00161
Ba2 -0.00030 0.00011 0.00076
Ba3 0.00019 0.00029 -0.00035
Ba4 0.00036 0.00109 -0.00189
Ba5 0.00142 0.00170 0.00022
Ba6 0.00064 -0.00106 -0.00027
Ba7 -0.00228 0.00068 0.00142
Ba8 -0.00010 0.00052 -0.00089
Ba9 0.00287 -0.00110 0.00145
Ba10 0.00000 -0.00368 -0.00055
Ba11 0.00020 -0.00087 0.00042
Ba12 -0.00031 -0.00022 0.00044
Ba13 -0.00251 0.00033 0.00053
Ba14 0.01780 -0.00137 0.00125
Ba15 0.00031 -0.00020 -0.00041
Ba16 0.00008 0.00000 -0.00164
Ba17 0.00078 -0.00080 -0.00086
Ba18 -0.02697 0.00478 -0.00301
Ba19 0.00004 -0.00023 0.00072
Ba20 0.00078 -0.00037 -0.00128
Ba21 -0.00216 0.00337 0.00002
Ba22 0.00450 0.00206 0.00022
Ba23 0.00056 -0.00040 0.00074
Ba24 0.00005 -0.00069 -0.00095

Ba18 moved by -0.01493 -0.00002 -0.00140
Si1 -0.00330 0.00479 -0.00201
Si2 0.00008 0.00019 -0.00014
Si3 0.00073 -0.00011 -0.00084
Si4 -0.00028 -0.00321 0.00166
Si5 -0.00010 0.00024 -0.00016
Si6 0.00016 -0.00020 -0.00006
Si7 -0.00001 0.00079 0.00028
Si8 -0.00006 0.00001 -0.00026
Si9 -0.00030 -0.00073 -0.00014
Si10 0.00117 -0.00189 -0.00194
Si11 0.00032 0.00076 0.00070
Si12 -0.00013 0.00083 -0.00052
Si13 -0.00091 0.00023 0.00139
Si14 -0.00010 -0.00004 0.00018
Si15 -0.00002 -0.00009 0.00067
Si16 -0.00018 -0.00031 -0.00035
Si17 -0.00033 -0.00027 -0.00051
Si18 0.00071 -0.00018 0.00033
Ti1 0.00043 -0.00025 0.00022
Ti2 -0.00020 0.00039 0.00068
Ti3 -0.00023 0.00026 0.00116
Ti4 -0.00088 0.00060 -0.00127
Ti5 -0.00084 -0.00010 0.00105
Ti6 0.00021 -0.00001 -0.00017
Ti7 0.00016 -0.00065 0.00096
Ti8 0.00140 0.00057 -0.00033
Ti9 0.00087 -0.00090 -0.00101
Ti10 -0.00021 -0.00004 0.00001
Ti11 -0.00026 -0.00079 -0.00007
Ti12 -0.00002 0.00013 -0.00093
Ti13 0.00188 0.00089 0.00019
Ti14 -0.00047 0.00059 -0.00049
Ti15 -0.00011 0.00015 0.00037
Ti16 -0.00088 0.00049 0.00004
Ti17 -0.00039 -0.00022 0.00056
Ti18 -0.00070 0.00001 0.00248
Ba1 -0.00089 0.00003 -0.00026
Ba2 0.00033 0.00049 0.00059
Ba3 0.00038 0.00023 -0.00019
Ba4 -0.00045 0.00082 -0.00228
Ba5 0.00072 0.00513 -0.00132
Ba6 0.00058 -0.00083 0.00007
Ba7 -0.00237 0.00034 0.00147
Ba8 0.00035 -0.00004 -0.00033
Ba9 -0.00263 0.00113 0.00173
Ba10 -0.00056 -0.00308 -0.00142
Ba11 0.00031 -0.00050 0.00012
Ba12 -0.00008 -0.00076 -0.00198
Ba13 -0.00135 0.00012 0.00042
Ba14 -0.01821 0.00163 -0.00014
Ba15 0.00033 -0.00021 -0.00048
Ba16 0.00024 0.00074 -0.00050
Ba17 -0.00019 -0.00124 -0.00152
Ba18 0.02752 -0.00536 0.00715
Ba19 -0.00007 -0.00042 0.00072
Ba20 -0.00066 -0.00030 -0.00024
Ba21 0.00084 0.00008 0.00029
Ba22 -0.00225 0.00111 -0.00399
Ba23 0.00059 -0.00029 0.00126
Ba24 0.00027 -0.00077 -0.00093

Ba18 moved by 0.00016 0.01495 0.00126
Si1 -0.00096 0.00832 -0.00260
Si2 -0.00012 -0.00004 -0.00030
Si3 0.00060 -0.00010 -0.00087
Si4 -0.00014 -0.00283 0.00164
Si5 -0.00007 0.00025 -0.00044
Si6 0.00021 -0.00026 -0.00004
Si7 -0.00018 0.00089 0.00015
Si8 -0.00004 -0.00001 -0.00018
Si9 -0.00029 -0.00083 -0.00016
Si10 0.00126 0.00033 -0.00100
Si11 0.00048 0.00061 0.00077
Si12 -0.00015 0.00079 -0.00052
Si13 -0.00109 0.00030 0.00159
Si14 -0.00013 -0.00002 0.00036
Si15 0.00005 -0.00006 0.00067
Si16 -0.00026 -0.00027 -0.00039
Si17 -0.00005 -0.00032 -0.00064
Si18 0.00069 -0.00017 0.00027
Ti1 0.00042 -0.00018 0.00043
Ti2 -0.00001 0.00018 0.00018
Ti3 -0.00019 0.00039 0.00114
Ti4 -0.00074 0.00038 -0.00139
Ti5 -0.00082 -0.00002 0.00091
Ti6 0.00034 -0.00005 -0.00005
Ti7 0.00026 -0.00057 0.00085
Ti8 0.00142 0.00048 -0.00080
Ti9 0.00088 -0.00086 -0.00087
Ti10 -0.00021 0.00003 -0.00016
Ti11 -0.00010 -0.00084 -0.00033
Ti12 0.00000 0.00023 -0.00076
Ti13 0.00176 0.00082 0.00012
Ti14 -0.00047 0.00053 -0.00033
Ti15 -0.00010 0.00015 0.00036
Ti16 -0.00100 0.00073 -0.00022
Ti17 -0.00045 -0.00025 0.00070
Ti18 -0.00070 -0.00004 0.00264
Ba1 -0.00221 -0.00027 -0.00169
Ba2 0.00011 0.00526 0.00041
Ba3 0.00034 0.00027 -0.00045
Ba4 -0.00017 0.00110 -0.00170
Ba5 0.00016 0.00381 -0.00047
Ba6 0.00004 -0.00131 -0.00044
Ba7 -0.00243 0.00065 0.00139
Ba8 0.00056 -0.00016 -0.00026
Ba9 -0.00066 0.00104 0.00088
Ba10 -0.00034 -0.00337 -0.00064
Ba11 0.00031 -0.00063 0.00020
Ba12 -0.00061 -0.00008 -0.00083
Ba13 -0.00155 -0.00065 -0.00011
Ba14 -0.00147 -0.00038 0.00146
Ba15 0.00033 -0.00017 -0.00038
Ba16 -0.00011 0.00009 -0.00189
Ba17 0.00058 0.00183 0.00155
Ba18 0.00456 -0.02366 0.00247
Ba19 -0.00012 -0.00022 0.00040
Ba20 0.00010 -0.00010 0.00001
Ba21 0.00057 0.00854 0.00177
Ba22 0.00097 0.00218 -0.00226
Ba23 0.00073 -0.00045 0.00099
Ba24 0.00020 -0.00098 -0.00119

Ba18 moved by -0.00016 -0.01495 -0.00126
Si1 0.00365 -0.00555 0.00136
Si2 -0.00013 0.00016 -0.00005
Si3 0.00061 -0.00007 -0.00087
Si4 -0.00015 -0.00266 0.00107
Si5 -0.00006 0.00024 0.00002
Si6 0.00010 -0.00018 0.00004
Si7 -0.00001 0.00083 0.00023
Si8 -0.00018 0.00010 -0.00014
Si9 -0.00030 -0.00074 -0.00026
Si10 0.00136 -0.00314 -0.00263
Si11 0.00033 0.00071 0.00064
Si12 -0.00017 0.00072 -0.00058
Si13 -0.00046 0.00040 0.00080
Si14 -0.00006 -0.00011 0.00003
Si15 -0.00002 -0.00004 0.00065
Si16 -0.00020 -0.00041 -0.00008
Si17 -0.00003 -0.00007 -0.00063
Si18 0.00060 -0.00005 0.00043
Ti1 0.00038 -0.00034 0.00022
Ti2 -0.00018 0.00030 0.00055
Ti3 -0.00029 0.00023 0.00120
Ti4 -0.00072 0.00055 -0.00121
Ti5 -0.00072 -0.00001 0.00078
Ti6 0.00031 -0.00004 -0.00021
Ti7 0.00033 -0.00075 0.00092
Ti8 0.00118 0.00036 -0.00003
Ti9 0.00104 -0.00094 -0.00110
Ti10 -0.00015 -0.00014 -0.00014
Ti11 -0.00007 -0.00068 -0.00006
Ti12 -0.00005 0.00008 -0.00102
Ti13 0.00188 0.00105 0.00030
Ti14 -0.00059 0.00055 -0.00042
Ti15 -0.00012 0.00015 0.00048
Ti16 -0.00081 0.00056 0.00005
Ti17 -0.00049 -0.00033 0.00060
Ti18 -0.00077 0.00007 0.00249
Ba1 -0.00240 -0.00030 0.00304
Ba2 -0.00006 -0.00453 0.00093
Ba3 0.00022 0.00025 -0.00008
Ba4 0.00008 0.00081 -0.00247
Ba5 0.00200 0.00300 -0.00062
Ba6 0.00119 -0.00058 0.00023
Ba7 -0.00222 0.00037 0.00150
Ba8 -0.00031 0.00063 -0.00095
Ba9 0.00090 -0.00102 0.00231
Ba10 -0.00022 -0.00338 -0.00134
Ba11 0.00020 -0.00074 0.00035
Ba12 0.00025 -0.00089 -0.00072
Ba13 -0.00230 0.00110 0.00105
Ba14 0.00099 0.00079 -0.00029
Ba15 0.00031 -0.00025 -0.00051
Ba16 0.00043 0.00065 -0.00025
Ba17 0.00001 -0.00383 -0.00387
Ba18 -0.00413 0.02311 0.00151
Ba19 0.00010 -0.00042 0.00103
Ba20 0.00003 -0.00056 -0.00155
Ba21 -0.00192 -0.00527 -0.00150
Ba22 0.00126 0.00099 -0.00159
Ba23 0.00043 -0.00024 0.00101
Ba24 0.00011 -0.00048 -0.00069

Ba18 moved by 0.00261 0.00430 0.01413
Si1 0.00206 0.00041 0.00110
Si2 -0.00034 -0.00003 0.00001
Si3 0.00055 -0.00012 -0.00090
Si4 0.00005 -0.00295 0.00149
Si5 -0.00008 0.00032 -0.00028
Si6 0.00003 -0.00022 0.00007
Si7 -0.00008 0.00099 0.00011
Si8 -0.00012 0.00008 -0.00018
Si9 -0.00032 -0.00081 -0.00014
Si10 0.00150 -0.00075 -0.00186
Si11 0.00040 0.00057 0.00090
Si12 -0.00014 0.00071 -0.00052
Si13 -0.00100 0.00037 0.00129
Si14 -0.00002 -0.00013 0.00040
Si15 0.00007 0.00000 0.00067
Si16 -0.00034 -0.00032 -0.00023
Si17 0.00007 -0.00031 -0.00003
Si18 0.00070 -0.00009 0.00016
Ti1 0.00046 -0.00021 0.00020
Ti2 -0.00002 0.00023 -0.00010
Ti3 -0.00026 0.00034 0.00132
Ti4 -0.00094 0.00052 -0.00127
Ti5 -0.00071 -0.00005 0.00075
Ti6 0.00029 -0.00017 -0.00003
Ti7 0.00042 -0.00076 0.00118
Ti8 0.00144 0.00030 -0.00020
Ti9 0.00097 -0.00086 -0.00088
Ti10 -0.00012 0.00008 -0.00011
Ti11 -0.00021 -0.00060 -0.00018
Ti12 0.00000 0.00015 -0.00081
Ti13 0.00170 0.00093 0.00006
Ti14 -0.00065 0.00045 -0.00049
Ti15 -0.00017 0.00020 0.00045
Ti16 -0.00103 0.00069 -0.00005
Ti17 -0.00052 -0.00039 0.00074
Ti18 -0.00087 0.00002 0.00265
Ba1 -0.00278 -0.00443 0.00641
Ba2 0.00033 0.00125 0.00057
Ba3 0.00034 0.00020 -0.00013
Ba4 -0.00021 0.00085 -0.00220
Ba5 0.00158 0.00364 -0.00017
Ba6 0.00076 -0.00148 0.00000
Ba7 -0.00227 0.00053 0.00163
Ba8 0.00003 0.00051 -0.00076
Ba9 0.00016 0.00052 0.00167
Ba10 -0.00049 -0.00355 -0.00078
Ba11 0.00099 -0.00084 -0.00043
Ba12 0.00102 -0.00022 0.00088
Ba13 -0.00169 -0.00069 -0.00001
Ba14 0.00338 0.00056 -0.00018
Ba15 0.00029 -0.00016 -0.00034
Ba16 -0.00016 -0.00017 -0.00244
Ba17 0.00069 0.00256 0.00236
Ba18 -0.00627 -0.00451 -0.01368
Ba19 -0.00012 -0.00037 0.00019
Ba20 -0.00029 0.00046 0.00089
Ba21 -0.00106 0.00606 0.00059
Ba22 0.00214 0.00232 0.00100
Ba23 0.00064 -0.00029 0.00088
Ba24 0.00025 -0.00131 -0.00124

Ba18 moved by -0.00261 -0.00430 -0.01413
Si1 0.00039 0.00273 -0.00256
Si2 0.00010 0.00016 -0.00036
Si3 0.00067 -0.00005 -0.00085
Si4 -0.00034 -0.00254 0.00121
Si5 -0.00005 0.00017 -0.00014
Si6 0.00028 -0.00022 -0.00007
Si7 -0.00011 0.00073 0.00027
Si8 -0.00009 0.00001 -0.00014
Si9 -0.00026 -0.00076 -0.00028
Si10 0.00112 -0.00207 -0.00178
Si11 0.00040 0.00075 0.00052
Si12 -0.00017 0.00079 -0.00058
Si13 -0.00054 0.00032 0.00109
Si14 -0.00017 0.00000 -0.00002
Si15 -0.00004 -0.00011 0.00066
Si16 -0.00012 -0.00037 -0.00023
Si17 -0.00015 -0.00008 -0.00125
Si18 0.00058 -0.00014 0.00053
Ti1 0.00034 -0.00031 0.00046
Ti2 -0.00018 0.00025 0.00084
Ti3 -0.00021 0.00027 0.00102
Ti4 -0.00053 0.00041 -0.00134
Ti5 -0.00083 0.00002 0.00093
Ti6 0.00035 0.00007 -0.00023
Ti7 0.00017 -0.00056 0.00059
Ti8 0.00116 0.00054 -0.00062
Ti9 0.00096 -0.00095 -0.00109
Ti10 -0.00024 -0.00019 -0.00019
Ti11 0.00004 -0.00092 -0.00021
Ti12 -0.00005 0.00016 -0.00097
Ti13 0.00193 0.00095 0.00036
Ti14 -0.00040 0.00063 -0.00025
Ti15 -0.00005 0.00011 0.00040
Ti16 -0.00078 0.00060 -0.00012
Ti17 -0.00042 -0.00019 0.00055
Ti18 -0.00061 0.00001 0.00248
Ba1 -0.00185 0.00377 -0.00497
Ba2 -0.00029 -0.00065 0.00076
Ba3 0.00022 0.00032 -0.00040
Ba4 0.00012 0.00107 -0.00197
Ba5 0.00056 0.00320 -0.00093
Ba6 0.00045 -0.00040 -0.00021
Ba7 -0.00238 0.00049 0.00127
Ba8 0.00022 -0.00004 -0.00046
Ba9 0.00010 -0.00055 0.00151
Ba10 -0.00007 -0.00323 -0.00119
Ba11 -0.00047 -0.00053 0.00098
Ba12 -0.00142 -0.00073 -0.00248
Ba13 -0.00216 0.00114 0.00095
Ba14 -0.00392 -0.00017 0.00138
Ba15 0.00035 -0.00025 -0.00055
Ba16 0.00048 0.00091 0.00031
Ba17 -0.00011 -0.00453 -0.00466
Ba18 0.00698 0.00374 0.01782
Ba19 0.00009 -0.00027 0.00123
Ba20 0.00045 -0.00114 -0.00247
Ba21 -0.00027 -0.00269 -0.00027
Ba22 0.00015 0.00085 -0.00478
Ba23 0.00051 -0.00040 0.00111
Ba24 0.00007 -0.00015 -0.00064

Ba19 moved by 0.01493 0.00002 0.00140
Si1 0.00114 0.00147 -0.00066
Si2 -0.00017 0.00008 -0.00022
Si3 0.00027 -0.00075 -0.00062
Si4 0.00093 -0.00356 0.00036
Si5 -0.00027 0.00021 0.00000
Si6 0.00001 0.00045 0.00057
Si7 -0.00038 0.00105 0.00071
Si8 -0.00011 -0.00017 0.00024
Si9 -0.00016 -0.00077 -0.00013
Si10 0.00143 -0.00156 -0.00174
Si11 0.00016 0.00066 0.00047
Si12 0.00041 0.00224 0.00073
Si13 0.00227 -0.00410 0.00274
Si14 -0.00025 0.00012 -0.00010
Si15 -0.00087 -0.00016 0.00043
Si16 0.01340 -0.00775 -0.01027
Si17 -0.00006 -0.00020 -0.00071
Si18 0.00262 0.00058 0.00777
Ti1 0.00018 -0.00018 0.00001
Ti2 0.00003 0.00073 0.00022
Ti3 -0.00024 -0.00041 0.00131
Ti4 0.00138 -0.00336 0.00502
Ti5 -0.00083 -0.00054 0.00149
Ti6 0.00112 -0.00056 -0.00133
Ti7 0.00039 -0.00089 0.00151
Ti8 0.00106 0.00077 -0.00026
Ti9 0.00061 -0.00175 -0.00359
Ti10 0.00008 0.00020 0.00043
Ti11 0.00035 -0.00032 0.00018
Ti12 -0.00044 -0.00025 -0.00230
Ti13 0.00114 0.00109 0.00188
Ti14 -0.00054 0.00095 0.00062
Ti15 0.00210 0.00255 -0.00365
Ti16 -0.00057 0.00065 -0.00017
Ti17 -0.00075 -0.00079 0.00082
Ti18 -0.00060 -0.00007 0.00274
Ba1 -0.00258 0.00029 0.00139
Ba2 0.00003 0.00029 0.00058
Ba3 0.00100 0.00229 -0.00065
Ba4 0.00014 0.00106 -0.00197
Ba5 0.00102 0.00376 -0.00066
Ba6 0.00060 -0.00091 -0.00005
Ba7 -0.00241 0.00099 0.00120
Ba8 -0.00004 0.00010 -0.00053
Ba9 0.00005 -0.00008 0.00178
Ba10 -0.00027 -0.00319 -0.00097
Ba11 0.02365 0.00329 -0.00002
Ba12 -0.00027 -0.00048 -0.00076
Ba13 -0.00157 0.00144 0.00027
Ba14 -0.00022 0.00020 0.00070
Ba15 0.00810 0.00600 0.00503
Ba16 0.00003 0.00039 -0.00116
Ba17 0.00056 -0.00215 0.00090
Ba18 0.00040 -0.00053 0.00194
Ba19 -0.05512 0.00106 -0.00639
Ba20 0.00015 -0.00039 -0.00071
Ba21 -0.00063 0.00172 0.00012
Ba22 0.00155 0.00021 -0.00440
Ba23 0.00081 -0.00031 0.00101
Ba24 0.00016 -0.00074 -0.00117

Ba19 moved by -0.01493 -0.00002 -0.00140
Si1 0.00132 0.00164 -0.00077
Si2 -0.00007 0.00005 -0.00013
Si3 0.00096 0.00058 -0.00114
Si4 -0.00122 -0.00191 0.00232
Si5 0.00012 0.00028 -0.00042
Si6 0.00032 -0.00087 -0.00058
Si7 0.00019 0.00068 -0.00030
Si8 -0.00011 0.00025 -0.00057
Si9 -0.00043 -0.00081 -0.00029
Si10 0.00119 -0.00126 -0.00189
Si11 0.00064 0.00067 0.00095
Si12 -0.00074 -0.00074 -0.00184
Si13 -0.00387 0.00498 -0.00035
Si14 0.00006 -0.00025 0.00050
Si15 0.00091 0.00005 0.00089
Si16 -0.01417 0.00726 0.01011
Si17 -0.00002 -0.00019 -0.00057
Si18 -0.00135 -0.00078 -0.00692
Ti1 0.00062 -0.00033 0.00064
Ti2 -0.00023 -0.00025 0.00051
Ti3 -0.00024 0.00102 0.00102
Ti4 -0.00287 0.00421 -0.00750
Ti5 -0.00068 0.00049 0.00018
Ti6 -0.00047 0.00048 0.00109
Ti7 0.00020 -0.00045 0.00026
Ti8 0.00154 0.00006 -0.00058
Ti9 0.00132 -0.00005 0.00152
Ti10 -0.00046 -0.00032 -0.00074
Ti11 -0.00052 -0.00118 -0.00054
Ti12 0.00037 0.00053 0.00047
Ti13 0.00250 0.00077 -0.00148
Ti14 -0.00052 0.00014 -0.00135
Ti15 -0.00230 -0.00225 0.00454
Ti16 -0.00123 0.00065 -0.00001
Ti17 -0.00021 0.00022 0.00047
Ti18 -0.00086 0.00009 0.00238
Ba1 -0.00201 -0.00085 0.00001
Ba2 0.00002 0.00032 0.00077
Ba3 -0.00042 -0.00175 0.00014
Ba4 -0.00024 0.00086 -0.00220
Ba5 0.00113 0.00308 -0.00045
Ba6 0.00062 -0.00098 -0.00015
Ba7 -0.00222 0.00002 0.00169
Ba8 0.00029 0.00038 -0.00069
Ba9 0.00019 0.00005 0.00141
Ba10 -0.00029 -0.00356 -0.00100
Ba11 -0.02329 -0.00483 0.00048
Ba12 -0.00010 -0.00049 -0.00079
Ba13 -0.00225 -0.00095 0.00066
Ba14 -0.00026 0.00018 0.00047
Ba15 -0.00738 -0.00624 -0.00579
Ba16 0.00029 0.00035 -0.00098
Ba17 0.00002 0.00010 -0.00323
Ba18 0.00027 -0.00027 0.00222
Ba19 0.05547 -0.00211 0.00736
Ba20 -0.00003 -0.00028 -0.00082
Ba21 -0.00072 0.00167 0.00018
Ba22 0.00075 0.00295 0.00056
Ba23 0.00033 -0.00039 0.00099
Ba24 0.00015 -0.00071 -0.00071

Ba19 moved by 0.00016 0.01495 0.00126
Si1 0.00132 0.00168 -0.00089
Si2 -0.00016 -0.00020 -0.00018
Si3 0.00173 -0.00023 -0.00092
Si4 0.00015 0.00005 0.00274
Si5 -0.00006 0.00025 -0.00034
Si6 0.00102 0.00012 0.00002
Si7 -0.00091 0.00190 0.00009
Si8 -0.00005 0.00010 -0.00039
Si9 -0.00036 -0.00061 -0.00004
Si10 0.00136 -0.00158 -0.00224
Si11 0.00025 0.00056 0.00049
Si12 -0.00026 0.00033 -0.00084
Si13 -0.00479 0.00712 -0.00016
Si14 -0.00023 -0.00003 0.00045
Si15 0.00025 -0.00024 0.00039
Si16 -0.00997 0.00239 0.00673
Si17 -0.00015 -0.00026 -0.00066
Si18 -0.00010 0.00075 -0.00132
Ti1 0.00020 0.00001 0.00034
Ti2 -0.00021 0.00075 0.00051
Ti3 -0.00024 0.00016 0.00147
Ti4 -0.00530 0.00298 -0.00845
Ti5 -0.00080 -0.00025 0.00074
Ti6 0.00075 -0.00090 -0.00081
Ti7 0.00012 -0.00047 0.00077
Ti8 0.00138 0.00047 -0.00050
Ti9 0.00076 -0.00129 -0.00005
Ti10 0.00017 0.00032 0.00073
Ti11 0.00010 -0.00070 -0.00068
Ti12 -0.00079 0.00059 0.00042
Ti13 0.00321 0.00083 -0.00112
Ti14 -0.00057 0.00062 -0.00068
Ti15 -0.00125 0.00173 0.00115
Ti16 -0.00025 0.00063 -0.00015
Ti17 0.00034 -0.00025 0.00036
Ti18 -0.00128 -0.00071 0.00250
Ba1 -0.00148 0.00235 0.00345
Ba2 -0.00018 0.00023 0.00063
Ba3 0.00236 0.00401 -0.00125
Ba4 0.00002 0.00089 -0.00198
Ba5 0.00073 0.00356 -0.00034
Ba6 0.00064 -0.00085 -0.00016
Ba7 -0.00183 0.00008 0.00141
Ba8 0.00010 0.00025 -0.00068
Ba9 0.00020 0.00009 0.00174
Ba10 -0.00003 -0.00425 -0.00080
Ba11 0.00381 -0.00072 0.00142
Ba12 -0.00016 -0.00049 -0.00076
Ba13 -0.00034 0.00174 -0.00011
Ba14 -0.00024 0.00020 0.00061
Ba15 0.01042 0.00772 0.00601
Ba16 0.00014 0.00042 -0.00105
Ba17 -0.00069 0.00069 -0.00359
Ba18 0.00045 -0.00032 0.00194
Ba19 0.00094 -0.03330 -0.00445
Ba20 0.00001 -0.00041 -0.00066
Ba21 -0.00066 0.00174 0.00014
Ba22 -0.00028 0.00170 -0.00081
Ba23 0.00047 -0.00131 0.00068
Ba24 0.00018 -0.00068 -0.00090

Ba19 moved by -0.00016 -0.01495 -0.00126
Si1 0.00113 0.00143 -0.00053
Si2 -0.00008 0.00032 -0.00018
Si3 -0.00052 0.00008 -0.00084
Si4 -0.00038 -0.00574 -0.00007
Si5 -0.00007 0.00024 -0.00008
Si6 -0.00069 -0.00056 -0.00005
Si7 0.00073 -0.00019 0.00028
Si8 -0.00017 -0.00001 0.00007
Si9 -0.00022 -0.00096 -0.00039
Si10 0.00124 -0.00124 -0.00139
Si11 0.00055 0.00076 0.00093
Si12 -0.00006 0.00119 -0.00026
Si13 0.00302 -0.00612 0.00252
Si14 0.00004 -0.00010 -0.00005
Si15 -0.00021 0.00013 0.00092
Si16 0.00937 -0.00310 -0.00710
Si17 0.00007 -0.00014 -0.00062
Si18 0.00139 -0.00095 0.00197
Ti1 0.00061 -0.00053 0.00031
Ti2 0.00002 -0.00028 0.00022
Ti3 -0.00026 0.00046 0.00085
Ti4 0.00390 -0.00202 0.00594
Ti5 -0.00075 0.00020 0.00092
Ti6 -0.00012 0.00081 0.00056
Ti7 0.00048 -0.00084 0.00099
Ti8 0.00122 0.00037 -0.00033
Ti9 0.00116 -0.00050 -0.00192
Ti10 -0.00053 -0.00043 -0.00103
Ti11 -0.00027 -0.00082 0.00029
Ti12 0.00071 -0.00027 -0.00219
Ti13 0.00045 0.00106 0.00151
Ti14 -0.00048 0.00045 -0.00006
Ti15 0.00103 -0.00143 -0.00023
Ti16 -0.00153 0.00066 -0.00002
Ti17 -0.00128 -0.00035 0.00096
Ti18 -0.00020 0.00077 0.00262
Ba1 -0.00312 -0.00295 -0.00213
Ba2 0.00023 0.00038 0.00073
Ba3 -0.00180 -0.00360 0.00080
Ba4 -0.00012 0.00102 -0.00218
Ba5 0.00142 0.00327 -0.00077
Ba6 0.00057 -0.00104 -0.00004
Ba7 -0.00281 0.00093 0.00148
Ba8 0.00014 0.00024 -0.00054
Ba9 0.00004 -0.00012 0.00144
Ba10 -0.00054 -0.00252 -0.00116
Ba11 -0.00338 -0.00060 -0.00086
Ba12 -0.00021 -0.00048 -0.00079
Ba13 -0.00348 -0.00128 0.00104
Ba14 -0.00025 0.00018 0.00056
Ba15 -0.00954 -0.00801 -0.00677
Ba16 0.00019 0.00032 -0.00110
Ba17 0.00130 -0.00271 0.00122
Ba18 0.00023 -0.00048 0.00223
Ba19 -0.00093 0.03242 0.00571
Ba20 0.00011 -0.00026 -0.00088
Ba21 -0.00069 0.00165 0.00016
Ba22 0.00256 0.00148 -0.00303
Ba23 0.00066 0.00061 0.00132
Ba24 0.00014 -0.00078 -0.00098

Ba19 moved by 0.00261 0.00430 0.01413
Si1 0.00118 0.00147 -0.00049
Si2 -0.00027 -0.00012 -0.00024
Si3 -0.00014 -0.00027 -0.00056
Si4 0.00040 -0.00303 0.00306
Si5 -0.00029 0.00000 -0.00024
Si6 0.00006 0.00030 -0.00045
Si7 -0.00068 0.00062 -0.00037
Si8 0.00016 0.00002 0.00024
Si9 -0.00038 -0.00104 -0.00033
Si10 0.00127 -0.00151 -0.00121
Si11 0.00020 0.00072 0.00056
Si12 -0.00021 0.00001 -0.00094
Si13 -0.00119 0.00079 0.00192
Si14 -0.00034 0.00021 0.00035
Si15 0.00022 0.00012 0.00013
Si16 -0.00980 0.00590 0.00530
Si17 0.00008 -0.00039 -0.00074
Si18 0.00114 0.00120 0.01641
Ti1 0.00076 -0.00068 -0.00004
Ti2 0.00001 0.00049 0.00077
Ti3 0.00013 0.00063 0.00081
Ti4 0.00126 -0.00311 0.00104
Ti5 -0.00055 -0.00073 0.00231
Ti6 0.00062 -0.00068 -0.00095
Ti7 0.00093 0.00010 0.00081
Ti8 0.00073 0.00043 -0.00032
Ti9 0.00079 -0.00169 -0.00279
Ti10 -0.00009 -0.00014 0.00126
Ti11 0.00015 -0.00020 -0.00018
Ti12 -0.00027 -0.00010 0.00097
Ti13 0.00208 -0.00016 0.00009
Ti14 -0.00055 0.00101 -0.00002
Ti15 0.00004 -0.00101 0.00456
Ti16 -0.00042 0.00041 0.00016
Ti17 0.00057 -0.00038 0.00197
Ti18 -0.00094 0.00014 0.00217
Ba1 -0.00116 0.00236 0.00305
Ba2 0.00012 0.00009 0.00047
Ba3 0.00131 0.00086 -0.00045
Ba4 0.00007 0.00106 -0.00195
Ba5 0.00076 0.00351 -0.00036
Ba6 0.00065 -0.00094 -0.00008
Ba7 -0.00227 0.00065 0.00121
Ba8 0.00000 -0.00002 -0.00038
Ba9 0.00018 0.00000 0.00167
Ba10 -0.00014 -0.00303 -0.00110
Ba11 0.00834 0.00090 -0.00022
Ba12 -0.00016 -0.00051 -0.00072
Ba13 -0.00235 0.00133 0.00012
Ba14 -0.00025 0.00037 0.00069
Ba15 0.00869 0.00777 0.00368
Ba16 -0.00010 0.00039 -0.00106
Ba17 0.00159 -0.00458 0.00481
Ba18 0.00042 -0.00065 0.00160
Ba19 -0.01162 -0.01064 -0.04428
Ba20 0.00005 -0.00035 -0.00070
Ba21 -0.00066 0.00166 0.00014
Ba22 -0.00105 0.00169 -0.00139
Ba23 0.00076 -0.00045 0.00120
Ba24 0.00013 -0.00083 -0.00102

Ba19 moved by -0.00261 -0.00430 -0.01413
Si1 0.00127 0.00164 -0.00094
Si2 0.00003 0.00025 -0.00012
Si3 0.00136 0.00010 -0.00119
Si4 -0.00071 -0.00243 -0.00037
Si5 0.00017 0.00049 -0.00018
Si6 0.00025 -0.00074 0.00043
Si7 0.00049 0.00109 0.00076
Si8 -0.00036 0.00006 -0.00056
Si9 -0.00020 -0.00053 -0.00009
Si10 0.00134 -0.00131 -0.00242
Si11 0.00059 0.00061 0.00085
Si12 -0.00012 0.00153 -0.00015
Si13 -0.00033 -0.00013 0.00050
Si14 0.00014 -0.00034 0.00003
Si15 -0.00018 -0.00023 0.00117
Si16 0.00922 -0.00654 -0.00578
Si17 -0.00016 -0.00001 -0.00054
Si18 0.00032 -0.00149 -0.01484
Ti1 0.00004 0.00018 0.00069
Ti2 -0.00020 0.00000 -0.00003
Ti3 -0.00062 -0.00002 0.00151
Ti4 -0.00272 0.00400 -0.00362
Ti5 -0.00099 0.00068 -0.00059
Ti6 0.00002 0.00058 0.00070
Ti7 -0.00032 -0.00141 0.00096
Ti8 0.00186 0.00041 -0.00052
Ti9 0.00114 -0.00011 0.00076
Ti10 -0.00027 0.00003 -0.00153
Ti11 -0.00033 -0.00131 -0.00019
Ti12 0.00017 0.00046 -0.00264
Ti13 0.00155 0.00201 0.00035
Ti14 -0.00050 0.00006 -0.00071
Ti15 -0.00025 0.00131 -0.00360
Ti16 -0.00136 0.00088 -0.00034
Ti17 -0.00152 -0.00022 -0.00062
Ti18 -0.00054 -0.00012 0.00296
Ba1 -0.00344 -0.00301 -0.00172
Ba2 -0.00007 0.00053 0.00088
Ba3 -0.00076 -0.00035 -0.00005
Ba4 -0.00016 0.00085 -0.00221
Ba5 0.00139 0.00333 -0.00075
Ba6 0.00057 -0.00095 -0.00013
Ba7 -0.00237 0.00037 0.00169
Ba8 0.00024 0.00050 -0.00084
Ba9 0.00006 -0.00003 0.00151
Ba10 -0.00042 -0.00373 -0.00086
Ba11 -0.00791 -0.00224 0.00078
Ba12 -0.00021 -0.00046 -0.00083
Ba13 -0.00151 -0.00088 0.00083
Ba14 -0.00024 0.00001 0.00047
Ba15 -0.00789 -0.00804 -0.00454
Ba16 0.00043 0.00036 -0.00108
Ba17 -0.00101 0.00262 -0.00725
Ba18 0.00025 -0.00015 0.00259
Ba19 0.01144 0.00983 0.04460
Ba20 0.00007 -0.00032 -0.00084
Ba21 -0.00069 0.00173 0.00016
Ba22 0.00336 0.00148 -0.00245
Ba23 0.00038 -0.00025 0.00080
Ba24 0.00018 -0.00063 -0.00087

Ba20 moved by 0.01493 0.00002 0.00140
Si1 0.00082 0.00159 -0.00097
Si2 -0.00032 -0.00032 -0.00022
Si3 0.00075 0.00009 -0.00075
Si4 -0.00010 -0.00281 0.00141
Si5 -0.00015 0.00011 -0.00009
Si6 0.00029 -0.00025 -0.00007
Si7 -0.00004 0.00080 0.00008
Si8 -0.00056 0.00078 0.00029
Si9 -0.00007 -0.00131 -0.00016
Si10 0.00162 -0.00118 -0.00178
Si11 0.00617 -0.00266 -0.00629
Si12 -0.00010 0.00065 -0.00061
Si13 -0.00068 0.00025 0.00119
Si14 0.00414 0.00133 0.00770
Si15 -0.00017 -0.00001 0.00082
Si16 -0.00031 -0.00019 -0.00021
Si17 0.00140 0.00382 -0.00537
Si18 0.00077 -0.00024 0.00056
Ti1 0.00037 -0.00069 0.00050
Ti2 0.00083 0.00096 -0.00042
Ti3 -0.00083 -0.00031 0.00145
Ti4 -0.00099 0.00062 -0.00120
Ti5 -0.00077 -0.00023 0.00104
Ti6 0.00147 0.00058 -0.00049
Ti7 0.00104 -0.00009 0.00171
Ti8 0.00182 0.00037 0.00097
Ti9 0.00095 -0.00038 -0.00036
Ti10 0.00148 -0.00072 -0.00064
Ti11 0.00079 -0.00107 -0.00182
Ti12 0.00005 0.00070 0.00085
Ti13 0.00085 0.00167 0.00017
Ti14 0.00029 0.00007 -0.00163
Ti15 -0.00011 -0.00033 0.00062
Ti16 0.00019 -0.00040 0.00047
Ti17 -0.00117 -0.00109 -0.00004
Ti18 -0.00045 0.00070 0.00227
Ba1 -0.00238 -0.00034 0.00075
Ba2 0.00017 0.00033 0.00044
Ba3 0.00028 0.00024 -0.00034
Ba4 -0.00124 0.00185 -0.00208
Ba5 0.00120 0.00346 -0.00064
Ba6 0.00069 -0.00078 -0.00012
Ba7 -0.00240 0.00053 0.00125
Ba8 0.00037 0.00025 -0.00052
Ba9 -0.00016 -0.00040 0.00140
Ba10 -0.00034 -0.00326 -0.00086
Ba11 0.00015 -0.00072 0.00017
Ba12 0.00868 -0.00275 -0.00064
Ba13 -0.00191 0.00014 0.00061
Ba14 0.00007 0.00007 0.00510
Ba15 0.00032 -0.00012 -0.00060
Ba16 0.00999 0.00108 0.00012
Ba17 0.00026 -0.00113 -0.00124
Ba18 0.00105 -0.00027 0.00168
Ba19 0.00008 -0.00036 0.00071
Ba20 -0.03388 0.00026 -0.00172
Ba21 -0.00081 0.00211 -0.00055
Ba22 0.00119 0.00163 -0.00233
Ba23 0.00064 -0.00035 0.00095
Ba24 -0.00128 -0.00225 -0.00054

Ba20 moved by -0.01493 -0.00002 -0.00140
Si1 0.00165 0.00151 -0.00046
Si2 0.00009 0.00043 -0.00013
Si3 0.00047 -0.00026 -0.00100
Si4 -0.00019 -0.00267 0.00129
Si5 0.00001 0.00038 -0.00033
Si6 0.00002 -0.00019 0.00007
Si7 -0.00016 0.00091 0.00030
Si8 0.00035 -0.00068 -0.00060
Si9 -0.00052 -0.00026 -0.00027
Si10 0.00100 -0.00163 -0.00186
Si11 -0.00532 0.00389 0.00753
Si12 -0.00023 0.00086 -0.00049
Si13 -0.00086 0.00044 0.00120
Si14 -0.00448 -0.00147 -0.00767
Si15 0.00021 -0.00011 0.00050
Si16 -0.00015 -0.00048 -0.00027
Si17 -0.00151 -0.00419 0.00408
Si18 0.00051 0.00001 0.00013
Ti1 0.00043 0.00018 0.00015
Ti2 -0.00103 -0.00048 0.00118
Ti3 0.00036 0.00092 0.00091
Ti4 -0.00047 0.00031 -0.00141
Ti5 -0.00076 0.00020 0.00065
Ti6 -0.00084 -0.00069 0.00023
Ti7 -0.00044 -0.00122 0.00006
Ti8 0.00080 0.00052 -0.00185
Ti9 0.00097 -0.00142 -0.00160
Ti10 -0.00182 0.00060 0.00030
Ti11 -0.00097 -0.00044 0.00144
Ti12 -0.00010 -0.00038 -0.00262
Ti13 0.00278 0.00020 0.00025
Ti14 -0.00136 0.00100 0.00102
Ti15 -0.00011 0.00063 0.00022
Ti16 -0.00195 0.00170 -0.00065
Ti17 0.00020 0.00050 0.00136
Ti18 -0.00102 -0.00067 0.00285
Ba1 -0.00225 -0.00025 0.00062
Ba2 -0.00013 0.00028 0.00091
Ba3 0.00028 0.00028 -0.00019
Ba4 0.00112 0.00004 -0.00209
Ba5 0.00095 0.00337 -0.00047
Ba6 0.00053 -0.00111 -0.00007
Ba7 -0.00225 0.00049 0.00165
Ba8 -0.00012 0.00023 -0.00069
Ba9 0.00041 0.00036 0.00179
Ba10 -0.00022 -0.00350 -0.00110
Ba11 0.00037 -0.00066 0.00038
Ba12 -0.00904 0.00189 -0.00089
Ba13 -0.00195 0.00031 0.00034
Ba14 -0.00059 0.00031 -0.00390
Ba15 0.00032 -0.00029 -0.00029
Ba16 -0.00964 -0.00045 -0.00232
Ba17 0.00033 -0.00090 -0.00113
Ba18 -0.00036 -0.00053 0.00247
Ba19 -0.00011 -0.00028 0.00073
Ba20 0.03413 -0.00086 0.00066
Ba21 -0.00054 0.00129 0.00082
Ba22 0.00108 0.00155 -0.00149
Ba23 0.00051 -0.00034 0.00105
Ba24 0.00158 0.00082 -0.00132

Ba20 moved by 0.00016 0.01495 0.00126
Si1 0.00086 0.00130 -0.00087
Si2 -0.00050 0.00029 -0.00072
Si3 0.00078 0.00014 -0.00103
Si4 -0.00018 -0.00279 0.00132
Si5 -0.00023 0.00024 -0.00014
Si6 0.00016 -0.00021 0.00002
Si7 -0.00011 0.00075 0.00026
Si8 0.00054 0.00036 0.00023
Si9 0.00004 -0.00030 0.00011
Si10 0.00118 -0.00122 -0.00186
Si11 -0.00441 0.00450 0.00863
Si12 0.00049 0.00088 -0.00025
Si13 -0.00080 0.00037 0.00126
Si14 0.00157 0.00104 0.00167
Si15 0.00002 0.00019 0.00031
Si16 -0.00037 -0.00045 -0.00031
Si17 0.00281 0.00812 -0.01135
Si18 0.00052 0.00006 0.00020
Ti1 0.00059 0.00093 -0.00089
Ti2 0.00025 0.00073 0.00095
Ti3 -0.00045 0.00095 0.00054
Ti4 -0.00078 0.00023 -0.00158
Ti5 -0.00077 -0.00038 0.00078
Ti6 0.00007 -0.00071 -0.00064
Ti7 0.00057 -0.00061 0.00005
Ti8 0.00024 0.00132 0.00072
Ti9 0.00151 -0.00071 -0.00026
Ti10 -0.00009 0.00059 0.00127
Ti11 -0.00045 -0.00081 -0.00092
Ti12 0.00003 0.00105 -0.00181
Ti13 0.00192 -0.00006 0.00031
Ti14 0.00005 0.00156 0.00032
Ti15 0.00002 0.00028 0.00053
Ti16 -0.00088 0.00008 -0.00112
Ti17 -0.00188 0.00089 0.00193
Ti18 -0.00082 0.00005 0.00376
Ba1 -0.00232 -0.00018 0.00050
Ba2 0.00023 -0.00014 0.00042
Ba3 0.00035 0.00038 -0.00035
Ba4 -0.00043 0.00833 -0.00175
Ba5 0.00111 0.00343 -0.00069
Ba6 0.00121 -0.00083 0.00047
Ba7 -0.00231 0.00058 0.00140
Ba8 0.00028 -0.00077 -0.00050
Ba9 0.00005 -0.00007 0.00111
Ba10 -0.00025 -0.00337 -0.00097
Ba11 0.00022 -0.00072 0.00034
Ba12 -0.00088 0.00152 -0.00037
Ba13 -0.00198 0.00019 0.00049
Ba14 0.00046 0.00008 0.00116
Ba15 0.00031 -0.00021 -0.00041
Ba16 -0.00038 0.00188 -0.00009
Ba17 0.00024 -0.00106 -0.00106
Ba18 0.00017 -0.00018 0.00303
Ba19 -0.00006 -0.00039 0.00074
Ba20 0.00048 -0.03847 -0.00440
Ba21 0.00005 0.00256 -0.00127
Ba22 0.00103 0.00153 -0.00179
Ba23 0.00056 -0.00046 0.00090
Ba24 0.00035 0.00770 0.00165

Ba20 moved by -0.00016 -0.01495 -0.00126
Si1 0.00160 0.00181 -0.00055
Si2 0.00026 -0.00018 0.00037
Si3 0.00044 -0.00030 -0.00072
Si4 -0.00012 -0.00270 0.00138
Si5 0.00009 0.00025 -0.00027
Si6 0.00016 -0.00024 -0.00003
Si7 -0.00008 0.00097 0.00012
Si8 -0.00077 -0.00026 -0.00055
Si9 -0.00061 -0.00128 -0.00053
Si10 0.00143 -0.00159 -0.00178
Si11 0.00534 -0.00322 -0.00741
Si12 -0.00081 0.00062 -0.00087
Si13 -0.00075 0.00032 0.00112
Si14 -0.00176 -0.00114 -0.00125
Si15 0.00001 -0.00029 0.00102
Si16 -0.00009 -0.00023 -0.00015
Si17 -0.00272 -0.00832 0.00972
Si18 0.00077 -0.00029 0.00049
Ti1 0.00020 -0.00144 0.00152
Ti2 -0.00045 -0.00026 -0.00020
Ti3 -0.00003 -0.00034 0.00182
Ti4 -0.00068 0.00071 -0.00102
Ti5 -0.00077 0.00033 0.00091
Ti6 0.00058 0.00063 0.00039
Ti7 0.00003 -0.00071 0.00176
Ti8 0.00233 -0.00046 -0.00165
Ti9 0.00041 -0.00109 -0.00171
Ti10 -0.00028 -0.00071 -0.00157
Ti11 0.00029 -0.00079 0.00043
Ti12 -0.00006 -0.00074 0.00005
Ti13 0.00170 0.00197 0.00010
Ti14 -0.00110 -0.00049 -0.00090
Ti15 -0.00024 0.00001 0.00031
Ti16 -0.00091 0.00116 0.00093
Ti17 0.00093 -0.00148 -0.00061
Ti18 -0.00065 0.00000 0.00139
Ba1 -0.00230 -0.00041 0.00088
Ba2 -0.00018 0.00076 0.00092
Ba3 0.00022 0.00013 -0.00018
Ba4 0.00034 -0.00629 -0.00243
Ba5 0.00103 0.00340 -0.00041
Ba6 0.00001 -0.00107 -0.00067
Ba7 -0.00235 0.00044 0.00149
Ba8 -0.00003 0.00125 -0.00070
Ba9 0.00019 0.00004 0.00208
Ba10 -0.00032 -0.00339 -0.00100
Ba11 0.00029 -0.00065 0.00021
Ba12 0.00047 -0.00251 -0.00117
Ba13 -0.00187 0.00027 0.00046
Ba14 -0.00098 0.00029 -0.00004
Ba15 0.00032 -0.00021 -0.00048
Ba16 0.00071 -0.00108 -0.00207
Ba17 0.00035 -0.00097 -0.00131
Ba18 0.00050 -0.00062 0.00113
Ba19 0.00003 -0.00026 0.00070
Ba20 -0.00053 0.03772 0.00341
Ba21 -0.00141 0.00083 0.00159
Ba22 0.00124 0.00165 -0.00202
Ba23 0.00059 -0.00023 0.00110
Ba24 -0.00004 -0.00930 -0.00358

Ba20 moved by 0.00261 0.00430 0.01413
Si1 0.00079 0.00132 -0.00091
Si2 -0.00015 -0.00029 -0.00060
Si3 0.00059 -0.00009 -0.00096
Si4 -0.00012 -0.00274 0.00132
Si5 -0.00016 0.00038 -0.00003
Si6 0.00004 -0.00032 0.00007
Si7 -0.00027 0.00089 0.00021
Si8 0.00063 0.00052 0.00009
Si9 -0.00034 -0.00130 -0.00076
Si10 0.00128 -0.00167 -0.00163
Si11 -0.00568 0.00577 0.01090
Si12 0.00020 0.00064 -0.00043
Si13 -0.00082 0.00041 0.00122
Si14 0.00563 0.00154 0.01108
Si15 0.00011 0.00024 -0.00002
Si16 -0.00020 -0.00021 -0.00032
Si17 -0.00287 -0.00407 0.00359
Si18 0.00038 -0.00017 0.00049
Ti1 0.00030 -0.00043 0.00088
Ti2 0.00026 0.00012 0.00041
Ti3 -0.00012 0.00006 0.00130
Ti4 -0.00078 0.00047 -0.00163
Ti5 -0.00069 -0.00015 0.00093
Ti6 0.00043 0.00032 -0.00043
Ti7 0.00029 -0.00011 0.00071
Ti8 0.00214 -0.00039 0.00427
Ti9 0.00163 -0.00031 -0.00022
Ti10 -0.00027 0.00012 0.00174
Ti11 -0.00064 0.00035 0.00091
Ti12 -0.00035 0.00083 -0.00032
Ti13 0.00102 0.00068 0.00084
Ti14 -0.00090 0.00131 0.00971
Ti15 -0.00001 0.00039 0.00028
Ti16 -0.00132 -0.00040 0.00047
Ti17 -0.00100 0.00084 0.00087
Ti18 -0.00031 -0.00064 0.00245
Ba1 -0.00230 -0.00023 0.00041
Ba2 0.00018 -0.00018 0.00041
Ba3 0.00041 0.00024 -0.00011
Ba4 -0.00040 0.00387 -0.00244
Ba5 0.00107 0.00342 -0.00062
Ba6 0.00034 -0.00024 -0.00049
Ba7 -0.00227 0.00055 0.00157
Ba8 0.00032 0.00006 -0.00083
Ba9 -0.00016 -0.00030 0.00125
Ba10 -0.00024 -0.00338 -0.00106
Ba11 0.00006 -0.00076 0.00038
Ba12 0.00122 -0.00035 -0.00032
Ba13 -0.00188 0.00012 0.00041
Ba14 0.00382 0.00093 0.00550
Ba15 0.00013 -0.00024 -0.00039
Ba16 0.00189 0.00122 -0.00075
Ba17 0.00023 -0.00122 -0.00112
Ba18 -0.00022 0.00028 0.00387
Ba19 0.00004 -0.00026 0.00075
Ba20 -0.00194 -0.01037 -0.05245
Ba21 -0.00093 0.00159 0.00010
Ba22 0.00110 0.00142 -0.00212
Ba23 0.00070 -0.00023 0.00092
Ba24 0.00009 0.00014 0.00065

Ba20 moved by -0.00261 -0.00430 -0.01413
Si1 0.00167 0.00179 -0.00054
Si2 -0.00009 0.00043 0.00026
Si3 0.00063 -0.00008 -0.00078
Si4 -0.00017 -0.00275 0.00139
Si5 0.00003 0.00011 -0.00038
Si6 0.00028 -0.00012 -0.00007
Si7 0.00008 0.00083 0.00017
Si8 -0.00087 -0.00042 -0.00041
Si9 -0.00024 -0.00025 0.00032
Si10 0.00134 -0.00115 -0.00200
Si11 0.00679 -0.00465 -0.00981
Si12 -0.00055 0.00087 -0.00072
Si13 -0.00073 0.00028 0.00116
Si14 -0.00621 -0.00169 -0.01129
Si15 -0.00006 -0.00036 0.00133
Si16 -0.00025 -0.00047 -0.00013
Si17 0.00283 0.00373 -0.00484
Si18 0.00091 -0.00006 0.00020
Ti1 0.00050 -0.00008 -0.00023
Ti2 -0.00046 0.00036 0.00030
Ti3 -0.00035 0.00055 0.00105
Ti4 -0.00068 0.00046 -0.00097
Ti5 -0.00085 0.00011 0.00076
Ti6 0.00018 -0.00041 0.00017
Ti7 0.00031 -0.00120 0.00107
Ti8 0.00044 0.00126 -0.00519
Ti9 0.00028 -0.00150 -0.00175
Ti10 -0.00009 -0.00024 -0.00209
Ti11 0.00050 -0.00200 -0.00147
Ti12 0.00031 -0.00053 -0.00149
Ti13 0.00263 0.00120 -0.00044
Ti14 -0.00014 -0.00025 -0.01054
Ti15 -0.00021 -0.00008 0.00056
Ti16 -0.00047 0.00169 -0.00066
Ti17 0.00004 -0.00144 0.00044
Ti18 -0.00115 0.00068 0.00266
Ba1 -0.00232 -0.00036 0.00096
Ba2 -0.00013 0.00078 0.00093
Ba3 0.00015 0.00027 -0.00042
Ba4 0.00030 -0.00196 -0.00175
Ba5 0.00107 0.00342 -0.00049
Ba6 0.00088 -0.00165 0.00030
Ba7 -0.00237 0.00047 0.00133
Ba8 -0.00007 0.00042 -0.00038
Ba9 0.00039 0.00026 0.00192
Ba10 -0.00033 -0.00338 -0.00091
Ba11 0.00046 -0.00062 0.00017
Ba12 -0.00154 -0.00064 -0.00124
Ba13 -0.00197 0.00033 0.00054
Ba14 -0.00425 -0.00056 -0.00422
Ba15 0.00051 -0.00018 -0.00051
Ba16 -0.00155 -0.00045 -0.00138
Ba17 0.00036 -0.00080 -0.00125
Ba18 0.00087 -0.00106 0.00036
Ba19 -0.00007 -0.00040 0.00069
Ba20 0.00204 0.00993 0.05224
Ba21 -0.00043 0.00180 0.00021
Ba22 0.00117 0.00176 -0.00170
Ba23 0.00044 -0.00046 0.00108
Ba24 0.00023 -0.00155 -0.00252

Ba21 moved by 0.01493 0.00002 0.00140
Si1 0.01030 0.00683 0.00806
Si2 -0.00025 0.00009 -0.00016
Si3 0.00061 -0.00007 -0.00086
Si4 -0.00029 -0.00279 0.00126
Si5 0.00000 0.00012 -0.00017
Si6 0.00017 -0.00025 0.00000
Si7 -0.00012 0.00086 0.00016
Si8 -0.00055 0.00018 0.00000
Si9 -0.00025 -0.00079 -0.00029
Si10 0.00246 -0.00139 -0.00129
Si11 0.00044 0.00088 0.00033
Si12 -0.00015 0.00070 -0.00048
Si13 -0.00087 0.00022 0.00132
Si14 -0.00019 -0.00017 0.00029
Si15 0.00004 -0.00007 0.00062
Si16 -0.00018 -0.00035 -0.00028
Si17 -0.00006 -0.00010 -0.00086
Si18 0.00062 -0.00007 0.00040
Ti1 0.00028 -0.00023 0.00042
Ti2 -0.00013 0.00031 0.00060
Ti3 -0.00021 0.00043 0.00110
Ti4 -0.00072 0.00041 -0.00124
Ti5 -0.00065 -0.00004 0.00085
Ti6 0.00031 -0.00006 -0.00004
Ti7 0.00021 -0.00072 0.00128
Ti8 0.00122 0.00037 -0.00072
Ti9 0.00088 -0.00091 -0.00107
Ti10 -0.00028 -0.00003 -0.00009
Ti11 -0.00004 -0.00090 0.00011
Ti12 -0.00012 0.00002 -0.00080
Ti13 0.00182 0.00101 0.00021
Ti14 -0.00049 0.00054 -0.00022
Ti15 -0.00013 0.00019 0.00038
Ti16 -0.00066 0.00066 -0.00004
Ti17 -0.00028 -0.00029 0.00088
Ti18 -0.00074 0.00004 0.00248
Ba1 -0.00176 -0.00040 0.00069
Ba2 -0.00110 -0.00068 0.00069
Ba3 0.00024 0.00027 -0.00007
Ba4 0.00001 0.00120 -0.00198
Ba5 0.00353 0.00341 -0.00307
Ba6 0.02026 -0.00053 0.00118
Ba7 -0.00235 0.00046 0.00163
Ba8 0.00025 0.00002 -0.00130
Ba9 0.00001 0.00055 0.00203
Ba10 -0.00267 -0.00550 0.00101
Ba11 0.00019 -0.00072 0.00036
Ba12 0.00026 -0.00059 -0.00090
Ba13 -0.00158 0.00100 -0.00010
Ba14 0.00468 -0.00199 0.00107
Ba15 0.00035 -0.00016 -0.00046
Ba16 -0.00004 -0.00007 0.00127
Ba17 0.00045 -0.00106 -0.00121
Ba18 -0.00113 0.00106 0.00153
Ba19 0.00003 -0.00031 0.00072
Ba20 -0.00010 0.00030 -0.00120
Ba21 -0.03429 -0.00187 -0.01101
Ba22 0.00140 0.00204 -0.00080
Ba23 0.00050 -0.00029 0.00093
Ba24 0.00079 -0.00075 -0.00317

Ba21 moved by -0.01493 -0.00002 -0.00140
Si1 -0.00754 -0.00353 -0.00912
Si2 0.00001 0.00004 -0.00020
Si3 0.00060 -0.00010 -0.00089
Si4 0.00000 -0.00269 0.00145
Si5 -0.00014 0.00038 -0.00025
Si6 0.00014 -0.00019 0.00000
Si7 -0.00007 0.00085 0.00022
Si8 0.00034 -0.00009 -0.00032
Si9 -0.00033 -0.00078 -0.00014
Si10 0.00011 -0.00144 -0.00235
Si11 0.00037 0.00044 0.00108
Si12 -0.00016 0.00081 -0.00062
Si13 -0.00068 0.00047 0.00106
Si14 0.00000 0.00004 0.00010
Si15 0.00000 -0.00003 0.00071
Si16 -0.00028 -0.00034 -0.00018
Si17 -0.00003 -0.00029 -0.00041
Si18 0.00066 -0.00015 0.00030
Ti1 0.00052 -0.00029 0.00023
Ti2 -0.00006 0.00017 0.00012
Ti3 -0.00027 0.00019 0.00124
Ti4 -0.00074 0.00052 -0.00136
Ti5 -0.00088 0.00000 0.00083
Ti6 0.00034 -0.00003 -0.00022
Ti7 0.00038 -0.00061 0.00050
Ti8 0.00138 0.00048 -0.00012
Ti9 0.00104 -0.00089 -0.00090
Ti10 -0.00008 -0.00009 -0.00020
Ti11 -0.00013 -0.00063 -0.00048
Ti12 0.00007 0.00030 -0.00098
Ti13 0.00181 0.00087 0.00021
Ti14 -0.00056 0.00054 -0.00052
Ti15 -0.00009 0.00011 0.00047
Ti16 -0.00115 0.00063 -0.00013
Ti17 -0.00067 -0.00029 0.00041
Ti18 -0.00074 -0.00001 0.00266
Ba1 -0.00286 -0.00021 0.00068
Ba2 0.00113 0.00134 0.00067
Ba3 0.00032 0.00025 -0.00046
Ba4 -0.00011 0.00071 -0.00218
Ba5 -0.00140 0.00343 0.00198
Ba6 -0.01908 -0.00150 -0.00136
Ba7 -0.00229 0.00055 0.00126
Ba8 -0.00002 0.00047 0.00008
Ba9 0.00023 -0.00058 0.00114
Ba10 0.00208 -0.00122 -0.00302
Ba11 0.00033 -0.00065 0.00019
Ba12 -0.00064 -0.00038 -0.00066
Ba13 -0.00228 -0.00054 0.00105
Ba14 -0.00518 0.00242 0.00008
Ba15 0.00028 -0.00026 -0.00043
Ba16 0.00037 0.00081 -0.00340
Ba17 0.00014 -0.00097 -0.00116
Ba18 0.00179 -0.00187 0.00263
Ba19 -0.00005 -0.00034 0.00071
Ba20 0.00023 -0.00097 -0.00033
Ba21 0.03279 0.00508 0.01090
Ba22 0.00087 0.00116 -0.00300
Ba23 0.00065 -0.00040 0.00106
Ba24 -0.00049 -0.00070 0.00130

Ba21 moved by 0.00016 0.01495 0.00126
Si1 0.00430 0.00523 0.00368
Si2 -0.00019 -0.00009 -0.00022
Si3 0.00063 -0.00018 -0.00089
Si4 -0.00005 -0.00287 0.00135
Si5 -0.00025 0.00030 -0.00005
Si6 0.00016 -0.00018 -0.00005
Si7 -0.00004 0.00085 0.00016
Si8 -0.00002 -0.00001 0.00003
Si9 -0.00031 -0.00074 -0.00021
Si10 0.00243 0.00257 -0.00329
Si11 0.00044 0.00052 0.00079
Si12 -0.00014 0.00078 -0.00055
Si13 -0.00084 0.00026 0.00122
Si14 -0.00026 0.00000 0.00006
Si15 0.00004 0.00000 0.00066
Si16 -0.00022 -0.00022 -0.00025
Si17 0.00003 -0.00017 -0.00073
Si18 0.00062 -0.00009 0.00039
Ti1 0.00034 -0.00026 0.00029
Ti2 -0.00001 0.00034 0.00044
Ti3 -0.00029 0.00034 0.00122
Ti4 -0.00069 0.00044 -0.00130
Ti5 -0.00066 -0.00011 0.00075
Ti6 0.00033 -0.00010 -0.00011
Ti7 0.00040 -0.00060 0.00116
Ti8 0.00141 0.00070 -0.00070
Ti9 0.00095 -0.00090 -0.00099
Ti10 -0.00020 -0.00011 -0.00030
Ti11 -0.00037 -0.00071 -0.00045
Ti12 -0.00004 0.00025 -0.00091
Ti13 0.00182 0.00092 0.00022
Ti14 -0.00055 0.00048 -0.00028
Ti15 -0.00008 0.00008 0.00029
Ti16 -0.00079 0.00046 -0.00014
Ti17 -0.00055 -0.00033 0.00089
Ti18 -0.00085 0.00001 0.00247
Ba1 -0.00248 0.00021 0.00049
Ba2 -0.00084 0.00724 0.00174
Ba3 0.00027 0.00017 -0.00022
Ba4 0.00003 0.00096 -0.00217
Ba5 0.00179 0.00313 -0.00084
Ba6 0.00074 -0.00248 0.00039
Ba7 -0.00242 0.00042 0.00155
Ba8 -0.00010 0.00036 -0.00132
Ba9 0.00043 -0.00025 0.00203
Ba10 -0.00173 -0.00449 -0.00425
Ba11 0.00017 -0.00060 0.00042
Ba12 0.00013 -0.00110 0.00010
Ba13 -0.00156 0.00078 -0.00009
Ba14 -0.00240 0.00421 0.00021
Ba15 0.00036 -0.00016 -0.00031
Ba16 0.00023 0.00060 -0.00176
Ba17 0.00049 -0.00118 -0.00081
Ba18 0.00174 0.00652 0.00444
Ba19 0.00001 -0.00027 0.00066
Ba20 0.00046 0.00045 -0.00121
Ba21 -0.00515 -0.02209 -0.00274
Ba22 0.00247 0.00173 -0.00215
Ba23 0.00075 -0.00044 0.00083
Ba24 0.00009 -0.00058 0.00033

Ba21 moved by -0.00016 -0.01495 -0.00126
Si1 -0.00175 -0.00211 -0.00502
Si2 -0.00005 0.00021 -0.00012
Si3 0.00059 0.00001 -0.00086
Si4 -0.00024 -0.00261 0.00135
Si5 0.00012 0.00019 -0.00037
Si6 0.00015 -0.00026 0.00004
Si7 -0.00015 0.00087 0.00022
Si8 -0.00019 0.00010 -0.00035
Si9 -0.00027 -0.00083 -0.00021
Si10 0.00007 -0.00557 -0.00023
Si11 0.00037 0.00080 0.00062
Si12 -0.00017 0.00073 -0.00055
Si13 -0.00071 0.00043 0.00117
Si14 0.00007 -0.00013 0.00033
Si15 0.00000 -0.00011 0.00067
Si16 -0.00024 -0.00047 -0.00021
Si17 -0.00012 -0.00022 -0.00054
Si18 0.00066 -0.00014 0.00031
Ti1 0.00046 -0.00026 0.00036
Ti2 -0.00018 0.00014 0.00029
Ti3 -0.00019 0.00028 0.00112
Ti4 -0.00078 0.00049 -0.00130
Ti5 -0.00088 0.00008 0.00094
Ti6 0.00031 0.00001 -0.00015
Ti7 0.00020 -0.00072 0.00062
Ti8 0.00119 0.00014 -0.00014
Ti9 0.00097 -0.00090 -0.00098
Ti10 -0.00016 -0.00001 0.00000
Ti11 0.00020 -0.00081 0.00008
Ti12 -0.00001 0.00006 -0.00088
Ti13 0.00181 0.00095 0.00020
Ti14 -0.00050 0.00059 -0.00048
Ti15 -0.00014 0.00023 0.00056
Ti16 -0.00101 0.00083 -0.00004
Ti17 -0.00040 -0.00025 0.00041
Ti18 -0.00062 0.00001 0.00267
Ba1 -0.00215 -0.00080 0.00089
Ba2 0.00090 -0.00676 -0.00039
Ba3 0.00030 0.00035 -0.00031
Ba4 -0.00014 0.00095 -0.00199
Ba5 0.00037 0.00371 -0.00030
Ba6 0.00045 0.00060 -0.00060
Ba7 -0.00223 0.00060 0.00134
Ba8 0.00035 0.00012 0.00010
Ba9 -0.00021 0.00021 0.00115
Ba10 0.00115 -0.00221 0.00224
Ba11 0.00034 -0.00077 0.00013
Ba12 -0.00051 0.00014 -0.00164
Ba13 -0.00230 -0.00034 0.00106
Ba14 0.00191 -0.00380 0.00096
Ba15 0.00028 -0.00026 -0.00058
Ba16 0.00012 0.00014 -0.00037
Ba17 0.00011 -0.00084 -0.00158
Ba18 -0.00104 -0.00717 -0.00021
Ba19 -0.00004 -0.00037 0.00078
Ba20 -0.00032 -0.00112 -0.00034
Ba21 0.00379 0.02554 0.00282
Ba22 -0.00019 0.00146 -0.00166
Ba23 0.00039 -0.00025 0.00117
Ba24 0.00023 -0.00086 -0.00221

Ba21 moved by 0.00261 0.00430 0.01413
Si1 0.01116 0.00814 0.01157
Si2 -0.00019 0.00002 -0.00043
Si3 0.00073 -0.00007 -0.00100
Si4 -0.00004 -0.00289 0.00148
Si5 -0.00034 0.00034 0.00032
Si6 0.00020 -0.00016 -0.00007
Si7 -0.00004 0.00090 0.00019
Si8 -0.00020 -0.00011 0.00034
Si9 -0.00028 -0.00081 -0.00023
Si10 0.00118 -0.00225 0.00062
Si11 0.00013 0.00042 0.00059
Si12 -0.00022 0.00073 -0.00058
Si13 -0.00081 0.00042 0.00130
Si14 -0.00035 -0.00009 0.00044
Si15 -0.00003 -0.00008 0.00071
Si16 -0.00029 -0.00027 -0.00029
Si17 -0.00001 -0.00006 -0.00069
Si18 0.00070 -0.00002 0.00032
Ti1 0.00019 -0.00024 0.00042
Ti2 -0.00008 0.00016 0.00058
Ti3 -0.00034 0.00029 0.00112
Ti4 -0.00069 0.00038 -0.00107
Ti5 -0.00060 -0.00015 0.00059
Ti6 0.00029 -0.00014 -0.00002
Ti7 0.00043 -0.00063 0.00122
Ti8 0.00135 0.00078 -0.00019
Ti9 0.00096 -0.00092 -0.00092
Ti10 -0.00037 0.00003 -0.00039
Ti11 -0.00001 -0.00090 -0.00057
Ti12 -0.00005 0.00041 -0.00080
Ti13 0.00177 0.00105 0.00030
Ti14 -0.00046 0.00061 -0.00046
Ti15 -0.00008 0.00003 0.00023
Ti16 -0.00107 0.00088 -0.00014
Ti17 -0.00053 -0.00067 0.00111
Ti18 -0.00079 -0.00009 0.00250
Ba1 -0.00225 0.00009 0.00113
Ba2 -0.00004 0.00281 0.00043
Ba3 0.00029 0.00017 -0.00021
Ba4 0.00007 0.00098 -0.00188
Ba5 -0.00097 0.00318 0.00215
Ba6 0.00536 -0.00145 -0.00175
Ba7 -0.00224 0.00043 0.00163
Ba8 -0.00005 0.00005 -0.00168
Ba9 0.00002 0.00018 0.00206
Ba10 0.00051 -0.00773 0.00572
Ba11 0.00001 -0.00065 0.00044
Ba12 0.00010 -0.00013 -0.00074
Ba13 -0.00245 0.00000 0.00079
Ba14 0.00029 0.00097 0.00115
Ba15 0.00028 -0.00025 -0.00054
Ba16 0.00276 -0.00088 0.00290
Ba17 0.00060 -0.00093 -0.00115
Ba18 0.00037 0.00331 0.00263
Ba19 -0.00003 -0.00031 0.00070
Ba20 -0.00051 -0.00132 -0.00049
Ba21 -0.01527 -0.00592 -0.03153
Ba22 0.00274 0.00151 -0.00181
Ba23 0.00060 -0.00036 0.00068
Ba24 -0.00144 0.00125 0.00127

Ba21 moved by -0.00261 -0.00430 -0.01413
Si1 -0.00812 -0.00472 -0.01245
Si2 -0.00004 0.00010 0.00008
Si3 0.00049 -0.00010 -0.00075
Si4 -0.00025 -0.00260 0.00123
Si5 0.00021 0.00015 -0.00075
Si6 0.00011 -0.00028 0.00007
Si7 -0.00015 0.00082 0.00019
Si8 -0.00002 0.00020 -0.00066
Si9 -0.00030 -0.00076 -0.00019
Si10 0.00147 -0.00056 -0.00426
Si11 0.00068 0.00091 0.00083
Si12 -0.00009 0.00077 -0.00052
Si13 -0.00074 0.00027 0.00109
Si14 0.00016 -0.00004 -0.00004
Si15 0.00006 -0.00002 0.00062
Si16 -0.00017 -0.00041 -0.00016
Si17 -0.00007 -0.00033 -0.00059
Si18 0.00058 -0.00021 0.00037
Ti1 0.00061 -0.00028 0.00023
Ti2 -0.00012 0.00033 0.00015
Ti3 -0.00014 0.00033 0.00122
Ti4 -0.00077 0.00054 -0.00153
Ti5 -0.00094 0.00012 0.00110
Ti6 0.00035 0.00004 -0.00024
Ti7 0.00017 -0.00070 0.00055
Ti8 0.00125 0.00006 -0.00065
Ti9 0.00096 -0.00089 -0.00105
Ti10 0.00001 -0.00015 0.00010
Ti11 -0.00017 -0.00062 0.00021
Ti12 0.00000 -0.00010 -0.00098
Ti13 0.00187 0.00083 0.00012
Ti14 -0.00059 0.00046 -0.00029
Ti15 -0.00014 0.00028 0.00062
Ti16 -0.00074 0.00040 -0.00002
Ti17 -0.00041 0.00009 0.00018
Ti18 -0.00068 0.00013 0.00264
Ba1 -0.00236 -0.00067 0.00028
Ba2 0.00008 -0.00220 0.00093
Ba3 0.00028 0.00035 -0.00032
Ba4 -0.00017 0.00094 -0.00229
Ba5 0.00309 0.00365 -0.00325
Ba6 -0.00419 -0.00042 0.00157
Ba7 -0.00241 0.00058 0.00126
Ba8 0.00028 0.00042 0.00046
Ba9 0.00023 -0.00022 0.00112
Ba10 -0.00109 0.00093 -0.00764
Ba11 0.00050 -0.00072 0.00011
Ba12 -0.00048 -0.00084 -0.00081
Ba13 -0.00140 0.00046 0.00016
Ba14 -0.00076 -0.00062 0.00003
Ba15 0.00035 -0.00016 -0.00035
Ba16 -0.00247 0.00166 -0.00513
Ba17 0.00000 -0.00109 -0.00122
Ba18 0.00031 -0.00410 0.00152
Ba19 0.00000 -0.00033 0.00074
Ba20 0.00065 0.00066 -0.00104
Ba21 0.01329 0.00902 0.03125
Ba22 -0.00045 0.00168 -0.00199
Ba23 0.00055 -0.00033 0.00131
Ba24 0.00181 -0.00273 -0.00319

Ba22 moved by 0.01493 0.00002 0.00140
Si1 0.00433 0.00146 -0.00140
Si2 -0.00010 0.00007 -0.00014
Si3 0.00079 -0.00008 -0.00069
Si4 0.00126 -0.00194 0.00132
Si5 -0.00005 0.00024 -0.00026
Si6 0.00031 -0.00033 0.00018
Si7 0.00040 0.00035 0.00016
Si8 -0.00023 0.00000 -0.00014
Si9 -0.00022 -0.00079 -0.00020
Si10 0.00146 -0.00113 -0.00192
Si11 0.00044 0.00068 0.00072
Si12 -0.00020 0.00075 -0.00062
Si13 -0.00041 0.00069 0.00106
Si14 -0.00021 0.00000 0.00029
Si15 0.00012 -0.00004 0.00074
Si16 0.00000 -0.00061 -0.00034
Si17 -0.00008 -0.00024 -0.00061
Si18 0.00039 0.00008 0.00034
Ti1 0.00034 -0.00007 0.00030
Ti2 0.00003 0.00021 0.00038
Ti3 -0.00036 0.00046 0.00138
Ti4 -0.00055 0.00036 -0.00128
Ti5 -0.00096 0.00016 0.00066
Ti6 0.00024 -0.00012 -0.00016
Ti7 0.00026 -0.00055 0.00072
Ti8 0.00116 0.00042 -0.00051
Ti9 0.00102 -0.00090 -0.00078
Ti10 -0.00023 -0.00011 -0.00015
Ti11 -0.00022 -0.00078 -0.00018
Ti12 -0.00004 0.00004 -0.00093
Ti13 0.00193 0.00085 0.00005
Ti14 -0.00052 0.00073 -0.00044
Ti15 -0.00021 0.00017 0.00052
Ti16 -0.00084 0.00067 -0.00002
Ti17 -0.00019 -0.00016 0.00082
Ti18 -0.00054 -0.00002 0.00274
Ba1 0.01582 0.00529 0.00127
Ba2 -0.00072 0.00024 0.00069
Ba3 0.00012 0.00027 -0.00108
Ba4 -0.00001 0.00100 -0.00208
Ba5 -0.00049 0.00026 -0.00154
Ba6 0.00074 -0.00132 0.00010
Ba7 -0.00244 0.00062 0.00109
Ba8 0.00006 0.00026 -0.00063
Ba9 0.00086 0.00007 0.00156
Ba10 -0.00030 -0.00368 -0.00112
Ba11 -0.00151 -0.00009 0.00526
Ba12 -0.00019 -0.00047 -0.00083
Ba13 -0.00219 -0.00010 0.00054
Ba14 -0.00174 -0.00046 0.00115
Ba15 0.00069 -0.00034 -0.00041
Ba16 0.00028 0.00028 -0.00131
Ba17 0.00199 -0.00174 -0.00088
Ba18 0.00384 -0.00067 0.00283
Ba19 0.00035 -0.00148 -0.00127
Ba20 0.00008 -0.00043 -0.00079
Ba21 -0.00043 0.00289 0.00143
Ba22 -0.02379 0.00008 -0.00577
Ba23 0.00038 -0.00022 0.00132
Ba24 0.00026 -0.00081 -0.00117

Ba22 moved by -0.01493 -0.00002 -0.00140
Si1 -0.00193 0.00159 -0.00008
Si2 -0.00015 0.00006 -0.00021
Si3 0.00043 -0.00009 -0.00107
Si4 -0.00156 -0.00355 0.00136
Si5 -0.00008 0.00025 -0.00015
Si6 0.00000 -0.00010 -0.00020
Si7 -0.00060 0.00137 0.00023
Si8 0.00001 0.00008 -0.00018
Si9 -0.00036 -0.00078 -0.00022
Si10 0.00114 -0.00168 -0.00171
Si11 0.00037 0.00064 0.00070
Si12 -0.00011 0.00075 -0.00048
Si13 -0.00114 0.00000 0.00133
Si14 0.00001 -0.00013 0.00010
Si15 -0.00008 -0.00006 0.00058
Si16 -0.00047 -0.00007 -0.00012
Si17 0.00000 -0.00015 -0.00067
Si18 0.00090 -0.00031 0.00037
Ti1 0.00046 -0.00044 0.00034
Ti2 -0.00022 0.00028 0.00035
Ti3 -0.00011 0.00015 0.00096
Ti4 -0.00092 0.00057 -0.00133
Ti5 -0.00058 -0.00020 0.00103
Ti6 0.00040 0.00002 -0.00010
Ti7 0.00033 -0.00077 0.00106
Ti8 0.00145 0.00042 -0.00032
Ti9 0.00090 -0.00091 -0.00120
Ti10 -0.00013 0.00000 -0.00015
Ti11 0.00005 -0.00075 -0.00020
Ti12 -0.00002 0.00028 -0.00086
Ti13 0.00171 0.00102 0.00038
Ti14 -0.00053 0.00033 -0.00031
Ti15 -0.00001 0.00013 0.00033
Ti16 -0.00097 0.00061 -0.00015
Ti17 -0.00076 -0.00042 0.00048
Ti18 -0.00093 0.00005 0.00239
Ba1 -0.02066 -0.00612 0.00013
Ba2 0.00076 0.00037 0.00065
Ba3 0.00045 0.00026 0.00054
Ba4 -0.00009 0.00091 -0.00209
Ba5 0.00261 0.00660 0.00045
Ba6 0.00047 -0.00057 -0.00029
Ba7 -0.00221 0.00040 0.00179
Ba8 0.00019 0.00022 -0.00059
Ba9 -0.00062 -0.00012 0.00165
Ba10 -0.00026 -0.00308 -0.00084
Ba11 0.00200 -0.00131 -0.00476
Ba12 -0.00018 -0.00050 -0.00072
Ba13 -0.00165 0.00055 0.00041
Ba14 0.00126 0.00084 0.00005
Ba15 -0.00005 -0.00007 -0.00048
Ba16 0.00005 0.00046 -0.00083
Ba17 -0.00141 -0.00022 -0.00149
Ba18 -0.00315 -0.00012 0.00129
Ba19 -0.00036 0.00083 0.00272
Ba20 0.00005 -0.00024 -0.00074
Ba21 -0.00092 0.00050 -0.00114
Ba22 0.02638 0.00330 0.00201
Ba23 0.00078 -0.00046 0.00067
Ba24 0.00006 -0.00065 -0.00071

Ba22 moved by 0.00016 0.01495 0.00126
Si1 -0.00006 0.00339 -0.00187
Si2 -0.00017 0.00001 -0.00011
Si3 0.00057 0.00002 -0.00086
Si4 0.00121 0.00007 -0.00157
Si5 -0.00011 0.00021 -0.00016
Si6 0.00007 -0.00043 0.00022
Si7 0.00002 0.00125 0.00055
Si8 -0.00006 0.00007 -0.00018
Si9 -0.00023 -0.00080 -0.00037
Si10 0.00199 -0.00036 -0.00278
Si11 0.00032 0.00067 0.00074
Si12 -0.00011 0.00071 -0.00063
Si13 -0.00063 0.00074 0.00188
Si14 -0.00010 -0.00005 0.00024
Si15 -0.00002 0.00002 0.00088
Si16 -0.00002 -0.00037 -0.00018
Si17 -0.00005 -0.00022 -0.00069
Si18 0.00067 -0.00008 0.00034
Ti1 0.00033 -0.00026 0.00030
Ti2 -0.00017 0.00022 0.00056
Ti3 -0.00019 0.00047 0.00106
Ti4 -0.00037 0.00036 -0.00196
Ti5 -0.00068 -0.00002 0.00118
Ti6 0.00014 0.00012 -0.00027
Ti7 0.00034 -0.00065 0.00086
Ti8 0.00115 0.00037 -0.00041
Ti9 0.00075 -0.00072 -0.00100
Ti10 -0.00017 -0.00007 -0.00038
Ti11 0.00004 -0.00070 -0.00007
Ti12 -0.00013 0.00013 -0.00082
Ti13 0.00169 0.00078 0.00010
Ti14 -0.00060 0.00062 -0.00016
Ti15 -0.00020 0.00009 0.00047
Ti16 -0.00087 0.00071 -0.00012
Ti17 -0.00029 -0.00020 0.00068
Ti18 -0.00066 -0.00010 0.00213
Ba1 0.00091 -0.00025 0.00069
Ba2 0.00007 -0.00073 0.00138
Ba3 0.00068 0.00045 -0.00036
Ba4 -0.00008 0.00098 -0.00207
Ba5 -0.00109 0.01369 0.00080
Ba6 0.00080 -0.00112 -0.00044
Ba7 -0.00216 -0.00021 0.00196
Ba8 0.00016 0.00020 -0.00054
Ba9 0.00043 0.00296 -0.00094
Ba10 -0.00028 -0.00421 -0.00121
Ba11 0.00148 -0.00063 0.00489
Ba12 -0.00015 -0.00054 -0.00084
Ba13 -0.00182 0.00253 0.00136
Ba14 -0.00084 -0.00041 0.00325
Ba15 0.00070 -0.00068 -0.00146
Ba16 0.00025 0.00032 -0.00102
Ba17 -0.00154 0.00026 -0.00127
Ba18 0.00096 0.00009 0.00287
Ba19 -0.00163 -0.00015 0.00110
Ba20 0.00008 -0.00037 -0.00096
Ba21 -0.00012 0.00183 -0.00007
Ba22 -0.00070 -0.01941 -0.00500
Ba23 0.00039 0.00006 0.00125
Ba24 0.00004 -0.00068 -0.00101

Ba22 moved by -0.00016 -0.01495 -0.00126
Si1 0.00246 -0.00045 0.00030
Si2 -0.00007 0.00012 -0.00024
Si3 0.00064 -0.00020 -0.00089
Si4 -0.00153 -0.00556 0.00437
Si5 -0.00002 0.00028 -0.00025
Si6 0.00025 -0.00001 -0.00022
Si7 -0.00022 0.00046 -0.00016
Si8 -0.00016 0.00002 -0.00014
Si9 -0.00035 -0.00077 -0.00006
Si10 0.00063 -0.00244 -0.00085
Si11 0.00049 0.00066 0.00067
Si12 -0.00020 0.00080 -0.00048
Si13 -0.00093 -0.00005 0.00051
Si14 -0.00009 -0.00008 0.00015
Si15 0.00005 -0.00013 0.00045
Si16 -0.00044 -0.00032 -0.00028
Si17 -0.00003 -0.00017 -0.00058
Si18 0.00061 -0.00014 0.00036
Ti1 0.00047 -0.00025 0.00036
Ti2 -0.00002 0.00026 0.00017
Ti3 -0.00029 0.00014 0.00129
Ti4 -0.00109 0.00056 -0.00065
Ti5 -0.00085 -0.00001 0.00050
Ti6 0.00050 -0.00021 0.00002
Ti7 0.00024 -0.00068 0.00092
Ti8 0.00145 0.00047 -0.00044
Ti9 0.00118 -0.00108 -0.00098
Ti10 -0.00019 -0.00005 0.00008
Ti11 -0.00022 -0.00082 -0.00031
Ti12 0.00008 0.00019 -0.00096
Ti13 0.00194 0.00109 0.00032
Ti14 -0.00046 0.00046 -0.00059
Ti15 -0.00003 0.00021 0.00038
Ti16 -0.00094 0.00057 -0.00005
Ti17 -0.00066 -0.00038 0.00061
Ti18 -0.00081 0.00013 0.00301
Ba1 -0.00552 -0.00029 0.00071
Ba2 -0.00002 0.00133 -0.00002
Ba3 -0.00011 0.00005 -0.00018
Ba4 -0.00002 0.00093 -0.00209
Ba5 0.00325 -0.00707 -0.00193
Ba6 0.00042 -0.00078 0.00025
Ba7 -0.00249 0.00123 0.00091
Ba8 0.00009 0.00028 -0.00068
Ba9 -0.00017 -0.00294 0.00407
Ba10 -0.00028 -0.00255 -0.00076
Ba11 -0.00101 -0.00078 -0.00438
Ba12 -0.00023 -0.00043 -0.00071
Ba13 -0.00201 -0.00199 -0.00039
Ba14 0.00033 0.00083 -0.00201
Ba15 -0.00006 0.00026 0.00055
Ba16 0.00008 0.00043 -0.00113
Ba17 0.00209 -0.00223 -0.00111
Ba18 -0.00026 -0.00089 0.00131
Ba19 0.00160 -0.00050 0.00034
Ba20 0.00004 -0.00030 -0.00057
Ba21 -0.00124 0.00154 0.00035
Ba22 0.00307 0.02279 0.00122
Ba23 0.00076 -0.00074 0.00074
Ba24 0.00028 -0.00078 -0.00087

Ba22 moved by 0.00261 0.00430 0.01413
Si1 0.00072 0.00333 0.00014
Si2 -0.00008 0.00012 -0.00017
Si3 0.00074 0.00000 -0.00072
Si4 -0.00066 -0.00595 0.00455
Si5 0.00000 0.00025 -0.00007
Si6 -0.00014 -0.00057 -0.00007
Si7 0.00039 0.00188 0.00028
Si8 0.00001 0.00012 -0.00022
Si9 -0.00018 -0.00077 -0.00035
Si10 0.00163 -0.00104 -0.00256
Si11 0.00038 0.00068 0.00070
Si12 -0.00026 0.00064 -0.00068
Si13 -0.00053 0.00107 0.00128
Si14 -0.00017 -0.00005 0.00034
Si15 0.00015 0.00009 0.00095
Si16 0.00006 -0.00064 -0.00030
Si17 -0.00001 -0.00022 -0.00070
Si18 0.00074 -0.00039 0.00026
Ti1 0.00032 -0.00027 0.00020
Ti2 -0.00017 0.00028 0.00057
Ti3 -0.00042 0.00055 0.00058
Ti4 -0.00063 0.00146 0.00007
Ti5 -0.00073 0.00005 0.00091
Ti6 0.00026 0.00002 0.00022
Ti7 0.00034 -0.00068 0.00072
Ti8 0.00137 0.00020 -0.00020
Ti9 0.00052 -0.00088 -0.00110
Ti10 -0.00016 -0.00016 -0.00043
Ti11 -0.00011 -0.00068 -0.00005
Ti12 -0.00027 0.00001 -0.00095
Ti13 0.00191 0.00086 0.00008
Ti14 -0.00047 0.00055 -0.00036
Ti15 0.00005 0.00029 0.00041
Ti16 -0.00082 0.00073 -0.00009
Ti17 -0.00034 -0.00019 0.00080
Ti18 -0.00089 -0.00008 0.00258
Ba1 0.00207 -0.00003 -0.00094
Ba2 -0.00026 0.00048 0.00047
Ba3 -0.00029 0.00054 -0.00043
Ba4 -0.00012 0.00087 -0.00187
Ba5 0.00002 0.00683 -0.00138
Ba6 0.00064 -0.00148 -0.00029
Ba7 -0.00217 0.00069 0.00134
Ba8 0.00010 0.00021 -0.00061
Ba9 0.00026 -0.00080 0.00261
Ba10 0.00000 -0.00410 -0.00096
Ba11 0.00487 0.00195 0.01077
Ba12 -0.00003 -0.00044 -0.00104
Ba13 -0.00224 0.00135 0.00130
Ba14 -0.00198 0.00069 0.00906
Ba15 0.00070 -0.00125 -0.00153
Ba16 0.00036 0.00028 -0.00120
Ba17 0.00002 -0.00074 -0.00055
Ba18 0.00276 -0.00084 0.00503
Ba19 -0.00274 0.00050 0.00113
Ba20 -0.00029 -0.00024 -0.00099
Ba21 0.00052 0.00170 0.00026
Ba22 -0.00496 -0.00545 -0.02704
Ba23 0.00013 -0.00056 0.00111
Ba24 0.00006 -0.00075 -0.00088

Ba22 moved by -0.00261 -0.00430 -0.01413
Si1 0.00164 -0.00043 -0.00173
Si2 -0.00016 0.00001 -0.00018
Si3 0.00047 -0.00017 -0.00102
Si4 0.00029 0.00034 -0.00169
Si5 -0.00013 0.00024 -0.00035
Si6 0.00045 0.00013 0.00005
Si7 -0.00058 -0.00015 0.00012
Si8 -0.00023 -0.00004 -0.00010
Si9 -0.00040 -0.00080 -0.00007
Si10 0.00099 -0.00179 -0.00107
Si11 0.00042 0.00065 0.00071
Si12 -0.00006 0.00087 -0.00042
Si13 -0.00102 -0.00037 0.00111
Si14 -0.00002 -0.00008 0.00006
Si15 -0.00012 -0.00020 0.00038
Si16 -0.00052 -0.00006 -0.00017
Si17 -0.00007 -0.00017 -0.00057
Si18 0.00055 0.00016 0.00044
Ti1 0.00048 -0.00024 0.00045
Ti2 -0.00003 0.00019 0.00015
Ti3 -0.00006 0.00007 0.00177
Ti4 -0.00082 -0.00051 -0.00269
Ti5 -0.00081 -0.00007 0.00079
Ti6 0.00038 -0.00011 -0.00047
Ti7 0.00024 -0.00064 0.00105
Ti8 0.00123 0.00064 -0.00065
Ti9 0.00140 -0.00093 -0.00088
Ti10 -0.00021 0.00004 0.00013
Ti11 -0.00006 -0.00083 -0.00033
Ti12 0.00021 0.00030 -0.00083
Ti13 0.00172 0.00101 0.00034
Ti14 -0.00058 0.00052 -0.00038
Ti15 -0.00027 0.00001 0.00044
Ti16 -0.00098 0.00055 -0.00009
Ti17 -0.00061 -0.00039 0.00049
Ti18 -0.00058 0.00011 0.00255
Ba1 -0.00669 -0.00055 0.00235
Ba2 0.00031 0.00013 0.00088
Ba3 0.00085 -0.00002 -0.00011
Ba4 0.00002 0.00104 -0.00230
Ba5 0.00212 0.00004 0.00031
Ba6 0.00058 -0.00040 0.00009
Ba7 -0.00247 0.00032 0.00155
Ba8 0.00014 0.00027 -0.00061
Ba9 -0.00002 0.00076 0.00057
Ba10 -0.00057 -0.00266 -0.00102
Ba11 -0.00427 -0.00328 -0.01003
Ba12 -0.00035 -0.00053 -0.00051
Ba13 -0.00161 -0.00089 -0.00035
Ba14 0.00152 -0.00031 -0.00801
Ba15 -0.00006 0.00083 0.00062
Ba16 -0.00004 0.00046 -0.00094
Ba17 0.00057 -0.00127 -0.00181
Ba18 -0.00211 0.00005 -0.00093
Ba19 0.00268 -0.00115 0.00032
Ba20 0.00043 -0.00043 -0.00053
Ba21 -0.00189 0.00167 0.00000
Ba22 0.00737 0.00888 0.02319
Ba23 0.00102 -0.00012 0.00089
Ba24 0.00025 -0.00071 -0.00100

Ba23 moved by 0.01493 0.00002 0.00140
Si1 0.00132 0.00104 0.00007
Si2 -0.00030 0.00014 -0.00027
Si3 0.00028 -0.00031 -0.00032
Si4 0.00007 -0.00495 0.00144
Si5 0.00013 0.00009 -0.00040
Si6 0.00019 -0.00041 0.00035
Si7 0.00344 0.00652 0.00378
Si8 0.00013 0.00014 0.00011
Si9 -0.00098 -0.00170 0.00101
Si10 0.00237 -0.00088 -0.00133
Si11 0.00047 0.00081 0.00053
Si12 0.00073 0.00139 0.00007
Si13 0.00386 0.00829 0.00188
Si14 -0.00038 -0.00008 0.00006
Si15 0.00026 -0.00032 0.00089
Si16 0.00152 -0.00060 -0.00116
Si17 -0.00012 0.00008 -0.00087
Si18 0.00096 0.00030 0.00000
Ti1 0.00103 -0.00009 0.00046
Ti2 0.00003 0.00055 0.00013
Ti3 0.00020 0.00102 0.00176
Ti4 -0.00070 0.00067 -0.00140
Ti5 -0.00060 0.00001 0.00101
Ti6 0.00080 -0.00009 -0.00198
Ti7 -0.00005 -0.00040 0.00088
Ti8 0.00152 0.00043 0.00031
Ti9 0.00141 -0.00151 -0.00051
Ti10 -0.00098 0.00026 0.00019
Ti11 -0.00005 -0.00093 -0.00073
Ti12 -0.00078 -0.00019 -0.00038
Ti13 0.00505 0.00621 -0.00613
Ti14 0.00116 0.00166 -0.00162
Ti15 -0.00041 0.00055 0.00122
Ti16 -0.00125 -0.00064 -0.00008
Ti17 -0.00048 -0.00068 0.00001
Ti18 -0.00266 0.00097 0.00185
Ba1 -0.00237 -0.00041 0.00078
Ba2 0.00001 0.00023 0.00061
Ba3 0.00079 -0.00278 -0.00284
Ba4 -0.00010 0.00101 -0.00203
Ba5 0.00317 0.00414 -0.00204
Ba6 0.00037 -0.00082 -0.00005
Ba7 0.01969 0.00200 0.00396
Ba8 0.00013 0.00031 -0.00081
Ba9 0.00009 -0.00018 0.00175
Ba10 -0.00227 -0.00468 0.00239
Ba11 0.00085 -0.00032 0.00023
Ba12 -0.00003 -0.00056 -0.00078
Ba13 0.00016 -0.00161 -0.00044
Ba14 -0.00020 0.00024 0.00055
Ba15 0.00186 -0.00546 0.00128
Ba16 0.00020 0.00028 -0.00105
Ba17 0.00001 -0.00162 -0.00170
Ba18 0.00029 -0.00025 0.00210
Ba19 0.00020 -0.00047 0.00094
Ba20 0.00011 -0.00037 -0.00064
Ba21 -0.00075 0.00186 0.00011
Ba22 0.00101 0.00146 -0.00230
Ba23 -0.04063 -0.00866 0.00000
Ba24 0.00021 -0.00069 -0.00086

Ba23 moved by -0.01493 -0.00002 -0.00140
Si1 0.00115 0.00207 -0.00148
Si2 0.00007 -0.00001 -0.00008
Si3 0.00094 0.00014 -0.00143
Si4 -0.00035 -0.00051 0.00128
Si5 -0.00026 0.00039 -0.00003
Si6 0.00012 -0.00003 -0.00036
Si7 -0.00364 -0.00478 -0.00345
Si8 -0.00035 -0.00005 -0.00043
Si9 0.00042 0.00014 -0.00142
Si10 0.00025 -0.00195 -0.00230
Si11 0.00034 0.00052 0.00090
Si12 -0.00099 0.00014 -0.00119
Si13 -0.00558 -0.00785 0.00045
Si14 0.00018 -0.00004 0.00034
Si15 -0.00015 0.00022 0.00050
Si16 -0.00197 -0.00009 0.00074
Si17 0.00005 -0.00048 -0.00041
Si18 0.00032 -0.00053 0.00070
Ti1 -0.00024 -0.00043 0.00019
Ti2 -0.00021 -0.00007 0.00060
Ti3 -0.00067 -0.00040 0.00059
Ti4 -0.00076 0.00025 -0.00121
Ti5 -0.00094 -0.00004 0.00068
Ti6 -0.00020 -0.00005 0.00171
Ti7 0.00064 -0.00090 0.00090
Ti8 0.00107 0.00041 -0.00115
Ti9 0.00051 -0.00030 -0.00145
Ti10 0.00062 -0.00037 -0.00049
Ti11 -0.00011 -0.00060 0.00037
Ti12 0.00073 0.00049 -0.00140
Ti13 -0.00143 -0.00444 0.00650
Ti14 -0.00222 -0.00057 0.00086
Ti15 0.00019 -0.00025 -0.00037
Ti16 -0.00056 0.00191 -0.00006
Ti17 -0.00046 0.00010 0.00127
Ti18 0.00119 -0.00097 0.00316
Ba1 -0.00225 -0.00019 0.00060
Ba2 0.00004 0.00039 0.00074
Ba3 -0.00021 0.00333 0.00232
Ba4 0.00000 0.00091 -0.00214
Ba5 -0.00102 0.00270 0.00092
Ba6 0.00084 -0.00107 -0.00015
Ba7 -0.02421 -0.00076 -0.00100
Ba8 0.00012 0.00016 -0.00041
Ba9 0.00015 0.00016 0.00144
Ba10 0.00170 -0.00208 -0.00432
Ba11 -0.00032 -0.00105 0.00030
Ba12 -0.00034 -0.00041 -0.00077
Ba13 -0.00397 0.00204 0.00136
Ba14 -0.00029 0.00014 0.00062
Ba15 -0.00129 0.00503 -0.00216
Ba16 0.00012 0.00046 -0.00110
Ba17 0.00058 -0.00039 -0.00067
Ba18 0.00037 -0.00055 0.00206
Ba19 -0.00024 -0.00018 0.00050
Ba20 0.00002 -0.00031 -0.00090
Ba21 -0.00060 0.00153 0.00019
Ba22 0.00127 0.00172 -0.00151
Ba23 0.04172 0.00813 0.00207
Ba24 0.00011 -0.00077 -0.00103

Ba23 moved by 0.00016 0.01495 0.00126
Si1 0.00131 0.00107 -0.00006
Si2 -0.00013 0.00031 0.00002
Si3 0.00069 0.00128 0.00174
Si4 -0.00202 -0.00624 0.00151
Si5 0.00007 0.00013 -0.00045
Si6 0.00005 -0.00025 -0.00034
Si7 0.00737 0.01107 0.00965
Si8 -0.00029 -0.00013 -0.00007
Si9 0.00084 -0.00142 -0.00185
Si10 0.00123 -0.00168 -0.00132
Si11 0.00057 0.00051 0.00052
Si12 0.00029 0.00178 -0.00088
Si13 0.00521 0.00934 0.00233
Si14 -0.00016 0.00013 0.00014
Si15 -0.00063 0.00121 0.00128
Si16 0.00279 -0.00020 0.00007
Si17 -0.00011 -0.00001 -0.00079
Si18 0.00106 -0.00073 0.00050
Ti1 0.00060 -0.00021 0.00026
Ti2 -0.00004 0.00030 0.00083
Ti3 -0.00030 -0.00001 0.00133
Ti4 -0.00169 0.00219 -0.00013
Ti5 -0.00061 -0.00053 0.00086
Ti6 0.00060 -0.00085 0.00076
Ti7 0.00042 -0.00074 0.00090
Ti8 0.00077 0.00007 -0.00002
Ti9 0.00126 -0.00092 -0.00141
Ti10 -0.00016 0.00041 -0.00113
Ti11 0.00023 -0.00082 -0.00021
Ti12 -0.00141 0.00019 -0.00035
Ti13 0.00305 -0.00016 -0.00028
Ti14 -0.00062 0.00177 -0.00053
Ti15 0.00033 -0.00028 -0.00019
Ti16 -0.00118 0.00099 -0.00008
Ti17 -0.00062 -0.00025 0.00076
Ti18 -0.00119 -0.00025 0.00496
Ba1 -0.00361 0.00278 -0.00130
Ba2 0.00016 0.00035 0.00077
Ba3 -0.00447 0.00525 0.00372
Ba4 0.00006 0.00102 -0.00214
Ba5 0.00196 0.00349 -0.00107
Ba6 0.00051 -0.00102 -0.00006
Ba7 0.00153 -0.00062 0.00249
Ba8 0.00010 0.00029 -0.00074
Ba9 -0.00003 -0.00008 0.00168
Ba10 -0.00121 -0.00426 0.00014
Ba11 0.00074 -0.00093 -0.00022
Ba12 -0.00006 -0.00045 -0.00082
Ba13 -0.00272 0.00112 0.00107
Ba14 -0.00015 0.00021 0.00061
Ba15 -0.00516 0.00820 -0.00375
Ba16 0.00020 0.00030 -0.00111
Ba17 0.00033 -0.00158 -0.00156
Ba18 0.00025 -0.00051 0.00218
Ba19 0.00000 -0.00133 0.00093
Ba20 0.00003 -0.00048 -0.00060
Ba21 -0.00062 0.00159 0.00012
Ba22 0.00132 0.00204 -0.00231
Ba23 -0.00678 -0.03182 -0.01545
Ba24 0.00004 -0.00068 -0.00093

Ba23 moved by -0.00016 -0.01495 -0.00126
Si1 0.00114 0.00203 -0.00133
Si2 -0.00011 -0.00019 -0.00037
Si3 0.00054 -0.00141 -0.00345
Si4 0.00171 0.00076 0.00124
Si5 -0.00020 0.00035 0.00002
Si6 0.00027 -0.00018 0.00034
Si7 -0.00730 -0.00904 -0.00890
Si8 0.00007 0.00021 -0.00025
Si9 -0.00143 -0.00013 0.00143
Si10 0.00137 -0.00114 -0.00231
Si11 0.00024 0.00081 0.00090
Si12 -0.00059 -0.00028 -0.00023
Si13 -0.00717 -0.00902 -0.00004
Si14 -0.00004 -0.00026 0.00025
Si15 0.00071 -0.00134 0.00012
Si16 -0.00328 -0.00051 -0.00054
Si17 0.00003 -0.00038 -0.00048
Si18 0.00022 0.00051 0.00020
Ti1 0.00019 -0.00030 0.00039
Ti2 -0.00014 0.00018 -0.00010
Ti3 -0.00018 0.00063 0.00101
Ti4 0.00021 -0.00123 -0.00244
Ti5 -0.00093 0.00051 0.00083
Ti6 0.00006 0.00074 -0.00102
Ti7 0.00017 -0.00059 0.00088
Ti8 0.00184 0.00077 -0.00079
Ti9 0.00067 -0.00088 -0.00055
Ti10 -0.00020 -0.00054 0.00085
Ti11 -0.00040 -0.00069 -0.00016
Ti12 0.00136 0.00012 -0.00146
Ti13 0.00069 0.00206 0.00052
Ti14 -0.00045 -0.00069 -0.00025
Ti15 -0.00053 0.00057 0.00103
Ti16 -0.00063 0.00031 -0.00009
Ti17 -0.00033 -0.00034 0.00055
Ti18 -0.00030 0.00025 0.00013
Ba1 -0.00103 -0.00332 0.00264
Ba2 -0.00011 0.00026 0.00057
Ba3 0.00495 -0.00467 -0.00417
Ba4 -0.00015 0.00089 -0.00202
Ba5 0.00018 0.00333 -0.00004
Ba6 0.00071 -0.00087 -0.00015
Ba7 -0.00621 0.00156 0.00039
Ba8 0.00015 0.00019 -0.00048
Ba9 0.00028 0.00005 0.00151
Ba10 0.00066 -0.00250 -0.00205
Ba11 -0.00020 -0.00043 0.00076
Ba12 -0.00031 -0.00052 -0.00073
Ba13 -0.00113 -0.00065 -0.00011
Ba14 -0.00033 0.00017 0.00055
Ba15 0.00592 -0.00876 0.00290
Ba16 0.00013 0.00045 -0.00103
Ba17 0.00027 -0.00047 -0.00081
Ba18 0.00042 -0.00029 0.00198
Ba19 -0.00005 0.00068 0.00050
Ba20 0.00009 -0.00020 -0.00093
Ba21 -0.00072 0.00180 0.00017
Ba22 0.00095 0.00114 -0.00151
Ba23 0.00795 0.03125 0.01707
Ba24 0.00028 -0.00078 -0.00095

Ba23 moved by 0.00261 0.00430 0.01413
Si1 0.00169 0.00114 -0.00008
Si2 0.00022 0.00024 0.00003
Si3 0.00151 0.00136 0.00143
Si4 -0.00080 -0.00548 0.00193
Si5 0.00021 0.00033 -0.00048
Si6 0.00001 -0.00020 -0.00038
Si7 0.00619 0.01670 0.01258
Si8 -0.00009 -0.00017 -0.00051
Si9 -0.00005 0.00022 -0.00113
Si10 0.00059 -0.00167 -0.00080
Si11 0.00033 0.00047 0.00094
Si12 -0.00043 0.00067 -0.00009
Si13 0.00085 0.00342 0.00228
Si14 0.00018 0.00003 0.00006
Si15 0.00081 0.00035 0.00473
Si16 0.00052 -0.00091 -0.00149
Si17 0.00007 -0.00029 -0.00074
Si18 0.00097 0.00017 0.00031
Ti1 0.00064 -0.00002 0.00042
Ti2 -0.00052 -0.00021 -0.00010
Ti3 0.00075 0.00061 0.00196
Ti4 -0.00124 0.00090 0.00017
Ti5 -0.00075 0.00024 0.00092
Ti6 -0.00008 0.00041 -0.00174
Ti7 0.00016 -0.00070 0.00060
Ti8 0.00107 -0.00004 -0.00033
Ti9 0.00123 -0.00064 -0.00094
Ti10 0.00016 -0.00056 0.00087
Ti11 -0.00057 -0.00075 -0.00013
Ti12 0.00060 0.00042 -0.00197
Ti13 -0.00240 -0.00110 0.00276
Ti14 -0.00024 0.00137 -0.00031
Ti15 -0.00039 -0.00014 -0.00006
Ti16 -0.00173 0.00051 -0.00015
Ti17 -0.00067 -0.00089 0.00105
Ti18 -0.00182 0.00131 0.01341
Ba1 -0.00199 -0.00003 0.00117
Ba2 0.00014 0.00024 0.00051
Ba3 -0.00209 0.00356 0.00144
Ba4 0.00004 0.00098 -0.00219
Ba5 -0.00049 0.00371 -0.00044
Ba6 0.00070 -0.00091 -0.00003
Ba7 0.00279 0.00191 0.00084
Ba8 0.00000 0.00029 -0.00056
Ba9 -0.00004 -0.00005 0.00178
Ba10 0.00001 -0.00211 0.01130
Ba11 0.00039 -0.00127 -0.00008
Ba12 -0.00015 -0.00039 -0.00091
Ba13 -0.00276 0.00079 0.00122
Ba14 -0.00003 0.00009 0.00062
Ba15 0.00090 -0.00068 -0.00153
Ba16 0.00031 0.00047 -0.00111
Ba17 0.00016 -0.00234 -0.00146
Ba18 0.00007 -0.00040 0.00204
Ba19 0.00000 -0.00096 0.00111
Ba20 0.00002 -0.00047 -0.00074
Ba21 -0.00071 0.00156 -0.00012
Ba22 0.00146 0.00193 -0.00211
Ba23 -0.00587 -0.02242 -0.04485
Ba24 0.00015 -0.00060 -0.00097

Ba23 moved by -0.00261 -0.00430 -0.01413
Si1 0.00077 0.00196 -0.00134
Si2 -0.00046 -0.00010 -0.00038
Si3 -0.00025 -0.00146 -0.00312
Si4 0.00050 -0.00007 0.00080
Si5 -0.00033 0.00016 0.00005
Si6 0.00029 -0.00024 0.00037
Si7 -0.00607 -0.01424 -0.01170
Si8 -0.00014 0.00025 0.00019
Si9 -0.00053 -0.00177 0.00067
Si10 0.00203 -0.00115 -0.00284
Si11 0.00047 0.00085 0.00048
Si12 0.00013 0.00084 -0.00103
Si13 -0.00250 -0.00289 0.00011
Si14 -0.00037 -0.00016 0.00035
Si15 -0.00072 -0.00054 -0.00316
Si16 -0.00099 0.00021 0.00106
Si17 -0.00015 -0.00010 -0.00054
Si18 0.00032 -0.00039 0.00039
Ti1 0.00016 -0.00049 0.00023
Ti2 0.00033 0.00070 0.00082
Ti3 -0.00123 0.00000 0.00037
Ti4 -0.00024 0.00003 -0.00273
Ti5 -0.00079 -0.00026 0.00079
Ti6 0.00071 -0.00055 0.00147
Ti7 0.00045 -0.00062 0.00117
Ti8 0.00153 0.00088 -0.00049
Ti9 0.00072 -0.00115 -0.00105
Ti10 -0.00052 0.00044 -0.00118
Ti11 0.00039 -0.00077 -0.00022
Ti12 -0.00066 -0.00011 0.00017
Ti13 0.00607 0.00292 -0.00247
Ti14 -0.00082 -0.00027 -0.00044
Ti15 0.00019 0.00042 0.00090
Ti16 -0.00010 0.00077 0.00000
Ti17 -0.00028 0.00030 0.00026
Ti18 0.00032 -0.00124 -0.00802
Ba1 -0.00264 -0.00057 0.00019
Ba2 -0.00010 0.00037 0.00084
Ba3 0.00264 -0.00301 -0.00199
Ba4 -0.00013 0.00094 -0.00197
Ba5 0.00264 0.00312 -0.00069
Ba6 0.00053 -0.00098 -0.00017
Ba7 -0.00735 -0.00094 0.00203
Ba8 0.00024 0.00019 -0.00066
Ba9 0.00029 0.00002 0.00140
Ba10 -0.00059 -0.00465 -0.01359
Ba11 0.00013 -0.00010 0.00063
Ba12 -0.00022 -0.00058 -0.00064
Ba13 -0.00107 -0.00036 -0.00030
Ba14 -0.00046 0.00029 0.00055
Ba15 -0.00030 0.00033 0.00060
Ba16 0.00003 0.00028 -0.00103
Ba17 0.00043 0.00034 -0.00091
Ba18 0.00060 -0.00039 0.00212
Ba19 -0.00005 0.00030 0.00033
Ba20 0.00010 -0.00020 -0.00080
Ba21 -0.00064 0.00183 0.00042
Ba22 0.00081 0.00126 -0.00170
Ba23 0.00673 0.02125 0.04631
Ba24 0.00016 -0.00086 -0.00092

Ba24 moved by 0.01493 0.00002 0.00140
Si1 0.00118 0.00152 -0.00063
Si2 -0.00060 0.00024 -0.00065
Si3 0.00077 -0.00023 -0.00129
Si4 -0.00016 -0.00261 0.00136
Si5 0.00030 -0.00013 0.00111
Si6 0.00020 -0.00029 0.00042
Si7 -0.00013 0.00075 0.00028
Si8 0.00146 -0.00023 -0.00167
Si9 -0.00024 -0.00074 -0.00014
Si10 0.00180 -0.00142 -0.00231
Si11 0.00079 0.00167 0.00152
Si12 -0.00001 0.00071 -0.00061
Si13 -0.00093 0.00032 0.00126
Si14 -0.00020 0.00008 -0.00006
Si15 0.00006 0.00021 0.00041
Si16 -0.00031 -0.00035 -0.00039
Si17 0.00032 -0.00042 -0.00056
Si18 0.00153 0.00013 -0.00003
Ti1 0.00025 0.00008 0.00048
Ti2 -0.00035 0.00000 0.00045
Ti3 -0.00049 0.00026 0.00102
Ti4 -0.00100 0.00019 -0.00131
Ti5 0.00073 -0.00025 0.00118
Ti6 -0.00018 -0.00020 -0.00015
Ti7 -0.00118 0.00137 0.00238
Ti8 0.00130 0.00025 0.00013
Ti9 0.00131 -0.00066 -0.00086
Ti10 0.00128 -0.00033 0.00008
Ti11 -0.00085 -0.00245 0.00086
Ti12 0.00105 0.00089 -0.00244
Ti13 0.00197 0.00076 0.00032
Ti14 -0.00072 0.00083 -0.00067
Ti15 -0.00014 -0.00028 -0.00041
Ti16 -0.00117 0.00119 -0.00179
Ti17 -0.00016 0.00027 0.00086
Ti18 -0.00080 0.00002 0.00254
Ba1 -0.00226 -0.00027 0.00056
Ba2 0.00077 0.00156 -0.00057
Ba3 0.00025 0.00022 -0.00026
Ba4 -0.00112 0.00020 -0.00230
Ba5 0.00113 0.00341 -0.00069
Ba6 0.00081 -0.00102 0.00344
Ba7 -0.00232 0.00047 0.00153
Ba8 0.01021 0.00070 0.00026
Ba9 -0.00035 0.00022 0.00148
Ba10 -0.00038 -0.00319 -0.00082
Ba11 0.00026 -0.00057 0.00012
Ba12 0.00008 0.00004 -0.00090
Ba13 -0.00197 0.00013 0.00065
Ba14 -0.00021 -0.00021 0.00050
Ba15 0.00040 -0.00024 -0.00034
Ba16 0.00837 -0.00306 0.00019
Ba17 0.00032 -0.00121 -0.00108
Ba18 0.00022 -0.00038 0.00217
Ba19 -0.00003 -0.00030 0.00068
Ba20 -0.00135 0.00010 -0.00054
Ba21 -0.00010 0.00188 -0.00151
Ba22 0.00122 0.00147 -0.00198
Ba23 0.00063 -0.00046 0.00102
Ba24 -0.02129 -0.00062 -0.00238

Ba24 moved by -0.01493 -0.00002 -0.00140
Si1 0.00129 0.00159 -0.00081
Si2 0.00036 -0.00013 0.00029
Si3 0.00044 0.00007 -0.00045
Si4 -0.00014 -0.00288 0.00134
Si5 -0.00043 0.00059 -0.00155
Si6 0.00011 -0.00014 -0.00043
Si7 -0.00006 0.00097 0.00010
Si8 -0.00177 0.00034 0.00130
Si9 -0.00034 -0.00083 -0.00029
Si10 0.00082 -0.00140 -0.00132
Si11 0.00002 -0.00027 -0.00012
Si12 -0.00030 0.00078 -0.00049
Si13 -0.00062 0.00037 0.00112
Si14 0.00002 -0.00022 0.00046
Si15 -0.00003 -0.00031 0.00091
Si16 -0.00014 -0.00032 -0.00009
Si17 -0.00041 0.00003 -0.00072
Si18 -0.00025 -0.00035 0.00071
Ti1 0.00055 -0.00058 0.00019
Ti2 0.00016 0.00050 0.00030
Ti3 0.00002 0.00035 0.00132
Ti4 -0.00045 0.00073 -0.00130
Ti5 -0.00227 0.00023 0.00053
Ti6 0.00082 0.00011 -0.00009
Ti7 0.00178 -0.00272 -0.00061
Ti8 0.00132 0.00059 -0.00098
Ti9 0.00061 -0.00115 -0.00112
Ti10 -0.00163 0.00021 -0.00038
Ti11 0.00067 0.00095 -0.00128
Ti12 -0.00110 -0.00059 0.00069
Ti13 0.00165 0.00111 0.00011
Ti14 -0.00032 0.00023 -0.00009
Ti15 -0.00009 0.00058 0.00128
Ti16 -0.00064 0.00010 0.00163
Ti17 -0.00086 -0.00086 0.00048
Ti18 -0.00067 0.00000 0.00258
Ba1 -0.00236 -0.00032 0.00082
Ba2 -0.00073 -0.00093 0.00192
Ba3 0.00031 0.00030 -0.00027
Ba4 0.00102 0.00173 -0.00187
Ba5 0.00102 0.00342 -0.00042
Ba6 0.00036 -0.00088 -0.00359
Ba7 -0.00233 0.00055 0.00136
Ba8 -0.00989 -0.00033 -0.00154
Ba9 0.00060 -0.00027 0.00173
Ba10 -0.00019 -0.00357 -0.00115
Ba11 0.00025 -0.00080 0.00042
Ba12 -0.00046 -0.00101 -0.00063
Ba13 -0.00188 0.00033 0.00029
Ba14 -0.00027 0.00060 0.00066
Ba15 0.00024 -0.00017 -0.00056
Ba16 -0.00801 0.00389 -0.00235
Ba17 0.00026 -0.00082 -0.00130
Ba18 0.00045 -0.00041 0.00200
Ba19 0.00000 -0.00035 0.00076
Ba20 0.00149 -0.00079 -0.00097
Ba21 -0.00127 0.00151 0.00180
Ba22 0.00105 0.00171 -0.00184
Ba23 0.00052 -0.00022 0.00098
Ba24 0.02167 -0.00087 0.00052

Ba24 moved by 0.00016 0.01495 0.00126
Si1 0.00121 0.00157 -0.00019
Si2 0.00027 0.00007 -0.00042
Si3 0.00019 0.00057 -0.00033
Si4 -0.00009 -0.00290 0.00141
Si5 0.00043 0.00044 -0.00225
Si6 0.00031 0.00009 0.00047
Si7 0.00006 0.00078 -0.00006
Si8 -0.00018 0.00020 -0.00045
Si9 -0.00034 -0.00086 -0.00019
Si10 0.00148 -0.00159 -0.00213
Si11 0.00159 0.00187 0.00256
Si12 -0.00056 0.00078 -0.00062
Si13 -0.00077 0.00045 0.00116
Si14 -0.00072 -0.00039 0.00082
Si15 0.00034 -0.00014 0.00016
Si16 -0.00033 -0.00053 -0.00014
Si17 0.00004 -0.00097 -0.00053
Si18 0.00052 -0.00038 0.00035
Ti1 0.00109 0.00025 0.00069
Ti2 -0.00065 0.00001 0.00043
Ti3 -0.00006 0.00056 0.00146
Ti4 -0.00049 0.00019 -0.00155
Ti5 -0.00039 0.00045 0.00165
Ti6 0.00011 -0.00029 -0.00057
Ti7 0.00013 -0.00058 0.00485
Ti8 0.00088 -0.00106 0.00021
Ti9 0.00152 -0.00083 -0.00010
Ti10 -0.00026 0.00022 -0.00101
Ti11 -0.00111 0.00320 -0.00375
Ti12 -0.00020 0.00072 -0.00099
Ti13 0.00198 0.00039 0.00069
Ti14 -0.00055 0.00126 -0.00069
Ti15 -0.00004 0.00043 0.00107
Ti16 0.00031 0.00115 -0.00042
Ti17 -0.00070 -0.00206 0.00097
Ti18 -0.00094 -0.00004 0.00266
Ba1 -0.00231 -0.00030 0.00059
Ba2 0.00008 0.00217 -0.00076
Ba3 0.00030 0.00025 -0.00021
Ba4 0.00016 0.00855 -0.00146
Ba5 0.00093 0.00340 -0.00075
Ba6 0.00074 0.00005 0.00013
Ba7 -0.00239 0.00057 0.00147
Ba8 -0.00092 0.00198 -0.00010
Ba9 0.00056 -0.00043 0.00217
Ba10 -0.00019 -0.00328 -0.00112
Ba11 0.00018 -0.00070 0.00040
Ba12 0.00038 -0.00209 -0.00103
Ba13 -0.00199 0.00020 0.00043
Ba14 -0.00040 -0.00019 0.00002
Ba15 0.00040 -0.00027 -0.00056
Ba16 0.00027 0.00257 -0.00194
Ba17 0.00034 -0.00105 -0.00106
Ba18 0.00042 -0.00061 0.00150
Ba19 -0.00004 -0.00026 0.00059
Ba20 -0.00133 0.00859 -0.00219
Ba21 -0.00110 0.00174 0.00250
Ba22 0.00103 0.00164 -0.00193
Ba23 0.00061 -0.00030 0.00111
Ba24 0.00018 -0.02523 -0.00305

Ba24 moved by -0.00016 -0.01495 -0.00126
Si1 0.00126 0.00154 -0.00125
Si2 -0.00051 0.00007 0.00008
Si3 0.00103 -0.00075 -0.00141
Si4 -0.00020 -0.00259 0.00129
Si5 -0.00053 0.00003 0.00181
Si6 0.00000 -0.00053 -0.00047
Si7 -0.00025 0.00094 0.00044
Si8 -0.00007 -0.00009 0.00012
Si9 -0.00023 -0.00071 -0.00023
Si10 0.00114 -0.00123 -0.00153
Si11 -0.00073 -0.00049 -0.00118
Si12 0.00026 0.00072 -0.00046
Si13 -0.00077 0.00024 0.00122
Si14 0.00052 0.00025 -0.00041
Si15 -0.00030 0.00004 0.00116
Si16 -0.00013 -0.00016 -0.00033
Si17 -0.00013 0.00058 -0.00072
Si18 0.00077 0.00015 0.00035
Ti1 -0.00030 -0.00076 -0.00004
Ti2 0.00047 0.00046 0.00030
Ti3 -0.00042 0.00006 0.00087
Ti4 -0.00097 0.00074 -0.00103
Ti5 -0.00115 -0.00049 0.00003
Ti6 0.00053 0.00019 0.00031
Ti7 0.00047 -0.00072 -0.00313
Ti8 0.00174 0.00192 -0.00098
Ti9 0.00041 -0.00098 -0.00182
Ti10 -0.00012 -0.00035 0.00071
Ti11 0.00093 -0.00466 0.00325
Ti12 0.00014 -0.00042 -0.00075
Ti13 0.00164 0.00149 -0.00026
Ti14 -0.00052 -0.00019 -0.00004
Ti15 -0.00020 -0.00012 -0.00020
Ti16 -0.00209 0.00015 0.00024
Ti17 -0.00024 0.00147 0.00036
Ti18 -0.00053 0.00007 0.00247
Ba1 -0.00232 -0.00029 0.00079
Ba2 -0.00004 -0.00154 0.00216
Ba3 0.00026 0.00027 -0.00032
Ba4 -0.00028 -0.00679 -0.00277
Ba5 0.00121 0.00343 -0.00036
Ba6 0.00048 -0.00192 -0.00030
Ba7 -0.00225 0.00044 0.00143
Ba8 0.00114 -0.00146 -0.00112
Ba9 -0.00032 0.00039 0.00103
Ba10 -0.00038 -0.00348 -0.00085
Ba11 0.00034 -0.00067 0.00015
Ba12 -0.00073 0.00112 -0.00050
Ba13 -0.00186 0.00025 0.00052
Ba14 -0.00007 0.00059 0.00116
Ba15 0.00023 -0.00014 -0.00033
Ba16 0.00001 -0.00187 -0.00021
Ba17 0.00025 -0.00098 -0.00130
Ba18 0.00024 -0.00017 0.00267
Ba19 0.00000 -0.00039 0.00084
Ba20 0.00146 -0.00912 0.00062
Ba21 -0.00025 0.00164 -0.00220
Ba22 0.00123 0.00154 -0.00189
Ba23 0.00054 -0.00039 0.00088
Ba24 0.00018 0.02363 0.00116

Ba24 moved by 0.00261 0.00430 0.01413
Si1 0.00121 0.00206 0.00044
Si2 0.00007 0.00045 -0.00066
Si3 0.00016 0.00027 0.00009
Si4 -0.00002 -0.00274 0.00154
Si5 0.00046 -0.00011 -0.00212
Si6 0.00047 0.00040 0.00063
Si7 0.00008 0.00081 -0.00006
Si8 0.00136 0.00037 0.00014
Si9 -0.00033 -0.00081 -0.00003
Si10 0.00094 -0.00161 -0.00116
Si11 -0.00040 0.00051 0.00159
Si12 0.00064 0.00027 0.00013
Si13 -0.00066 0.00019 0.00135
Si14 0.00015 -0.00067 0.00035
Si15 0.00003 0.00005 0.00079
Si16 -0.00020 -0.00043 -0.00091
Si17 0.00016 -0.00084 -0.00056
Si18 0.00053 -0.00059 0.00076
Ti1 0.00060 0.00025 0.00068
Ti2 -0.00056 0.00002 -0.00010
Ti3 0.00009 0.00035 0.00087
Ti4 -0.00067 0.00016 -0.00189
Ti5 -0.00062 0.00003 0.00249
Ti6 0.00002 0.00004 -0.00056
Ti7 0.00078 0.00137 0.01106
Ti8 0.00129 -0.00049 -0.00063
Ti9 0.00086 -0.00139 0.00039
Ti10 -0.00082 0.00012 0.00026
Ti11 0.00072 -0.00283 0.00682
Ti12 0.00000 0.00001 0.00056
Ti13 0.00125 0.00095 0.00034
Ti14 -0.00033 0.00075 -0.00037
Ti15 0.00018 0.00114 0.00182
Ti16 -0.00056 0.00071 -0.00118
Ti17 -0.00406 -0.00206 0.00697
Ti18 -0.00084 0.00014 0.00195
Ba1 -0.00214 -0.00048 0.00051
Ba2 -0.00046 -0.00047 0.00194
Ba3 0.00019 0.00030 -0.00012
Ba4 0.00029 0.00326 -0.00205
Ba5 0.00122 0.00360 -0.00104
Ba6 0.00349 -0.00045 0.00498
Ba7 -0.00230 0.00055 0.00131
Ba8 0.00178 0.00078 -0.00031
Ba9 -0.00016 0.00081 0.00102
Ba10 -0.00003 -0.00340 -0.00118
Ba11 0.00027 -0.00081 0.00009
Ba12 0.00002 -0.00062 -0.00136
Ba13 -0.00193 0.00024 0.00068
Ba14 -0.00058 -0.00120 -0.00017
Ba15 0.00046 -0.00017 -0.00026
Ba16 0.00076 0.00143 -0.00010
Ba17 0.00007 -0.00118 -0.00121
Ba18 0.00036 -0.00067 0.00170
Ba19 -0.00023 -0.00025 0.00063
Ba20 -0.00030 0.00458 -0.00037
Ba21 -0.00296 0.00273 0.00280
Ba22 0.00090 0.00151 -0.00181
Ba23 0.00068 -0.00034 0.00099
Ba24 -0.00140 -0.00657 -0.03851

Ba24 moved by -0.00261 -0.00430 -0.01413
Si1 0.00124 0.00105 -0.00185
Si2 -0.00033 -0.00035 0.00031
Si3 0.00106 -0.00043 -0.00184
Si4 -0.00027 -0.00275 0.00116
Si5 -0.00053 0.00057 0.00160
Si6 -0.00016 -0.00085 -0.00064
Si7 -0.00026 0.00091 0.00043
Si8 -0.00174 -0.00024 -0.00060
Si9 -0.00025 -0.00076 -0.00039
Si10 0.00165 -0.00120 -0.00249
Si11 0.00122 0.00082 -0.00021
Si12 -0.00096 0.00124 -0.00123
Si13 -0.00088 0.00051 0.00103
Si14 -0.00035 0.00054 0.00004
Si15 0.00000 -0.00016 0.00053
Si16 -0.00025 -0.00026 0.00045
Si17 -0.00025 0.00045 -0.00071
Si18 0.00075 0.00036 -0.00007
Ti1 0.00018 -0.00072 0.00000
Ti2 0.00037 0.00047 0.00086
Ti3 -0.00057 0.00028 0.00147
Ti4 -0.00079 0.00078 -0.00070
Ti5 -0.00094 -0.00005 -0.00078
Ti6 0.00062 -0.00014 0.00030
Ti7 -0.00026 -0.00286 -0.00967
Ti8 0.00132 0.00133 -0.00019
Ti9 0.00104 -0.00042 -0.00235
Ti10 0.00046 -0.00026 -0.00055
Ti11 -0.00091 0.00147 -0.00743
Ti12 -0.00006 0.00028 -0.00230
Ti13 0.00238 0.00093 0.00009
Ti14 -0.00074 0.00028 -0.00034
Ti15 -0.00045 -0.00083 -0.00093
Ti16 -0.00122 0.00057 0.00101
Ti17 0.00343 0.00153 -0.00586
Ti18 -0.00063 -0.00011 0.00318
Ba1 -0.00248 -0.00011 0.00086
Ba2 0.00052 0.00109 -0.00058
Ba3 0.00037 0.00022 -0.00040
Ba4 -0.00041 -0.00131 -0.00213
Ba5 0.00093 0.00324 -0.00008
Ba6 -0.00222 -0.00144 -0.00509
Ba7 -0.00235 0.00047 0.00158
Ba8 -0.00152 -0.00026 -0.00090
Ba9 0.00039 -0.00084 0.00216
Ba10 -0.00052 -0.00336 -0.00081
Ba11 0.00024 -0.00057 0.00046
Ba12 -0.00039 -0.00036 -0.00019
Ba13 -0.00192 0.00022 0.00027
Ba14 0.00009 0.00156 0.00132
Ba15 0.00018 -0.00024 -0.00063
Ba16 -0.00037 -0.00072 -0.00203
Ba17 0.00052 -0.00085 -0.00116
Ba18 0.00032 -0.00013 0.00246
Ba19 0.00019 -0.00039 0.00080
Ba20 0.00043 -0.00527 -0.00118
Ba21 0.00157 0.00067 -0.00248
Ba22 0.00137 0.00167 -0.00201
Ba23 0.00047 -0.00035 0.00100
Ba24 0.00165 0.00507 0.03736
```

### The stretched cell

Its vectors, as rows in Å, are:

```
 7.5758   0.0081   0.6883
 0.1306  12.5332   1.0347
 3.7555   6.2653  20.9244
```

It returned this stress in GPa, positive in tension:

```
 0.2678   0.0003   0.0005
 0.0003   0.2680  -0.0003
 0.0005  -0.0003   0.2695
```

So its pressure is -0.2686 GPa from the relaxed cell's 0.0001, at a volume +1.20% from it. The largest force left on an atom is 3.4 meV/Å. Its displaced cells returned these forces in eV/Å, with the shifts in Å:

```
at rest
Si1 0.00148 0.00183 -0.00045
Si2 -0.00038 0.00012 -0.00015
Si3 0.00029 -0.00035 -0.00047
Si4 -0.00015 -0.00258 0.00098
Si5 0.00013 0.00034 -0.00012
Si6 0.00013 -0.00051 0.00036
Si7 0.00013 0.00084 0.00041
Si8 -0.00030 -0.00021 0.00015
Si9 -0.00005 -0.00006 -0.00041
Si10 0.00154 -0.00139 -0.00145
Si11 0.00004 0.00052 0.00159
Si12 -0.00041 0.00026 0.00002
Si13 -0.00071 0.00028 0.00113
Si14 0.00055 0.00022 0.00032
Si15 -0.00007 -0.00051 0.00087
Si16 -0.00015 -0.00040 -0.00021
Si17 -0.00032 -0.00044 0.00031
Si18 0.00094 0.00023 0.00002
Ti1 0.00026 0.00051 -0.00043
Ti2 -0.00019 0.00112 0.00031
Ti3 0.00048 0.00049 0.00132
Ti4 -0.00085 0.00063 -0.00135
Ti5 0.00035 0.00059 0.00123
Ti6 0.00053 -0.00035 0.00044
Ti7 0.00019 -0.00139 -0.00096
Ti8 0.00063 -0.00030 -0.00025
Ti9 -0.00032 -0.00092 -0.00062
Ti10 -0.00014 0.00067 -0.00113
Ti11 -0.00008 0.00014 -0.00084
Ti12 0.00072 0.00065 -0.00050
Ti13 0.00124 0.00142 -0.00025
Ti14 0.00078 0.00060 0.00003
Ti15 0.00007 -0.00044 0.00077
Ti16 -0.00132 -0.00016 -0.00200
Ti17 -0.00048 -0.00060 0.00065
Ti18 -0.00102 -0.00049 0.00241
Ba1 -0.00244 -0.00034 0.00083
Ba2 -0.00011 0.00006 0.00005
Ba3 0.00005 0.00023 0.00012
Ba4 0.00004 0.00078 -0.00175
Ba5 0.00088 0.00330 -0.00034
Ba6 0.00066 -0.00089 0.00011
Ba7 -0.00183 0.00008 0.00100
Ba8 -0.00016 0.00064 -0.00030
Ba9 0.00019 0.00021 0.00136
Ba10 -0.00058 -0.00297 -0.00084
Ba11 0.00032 -0.00054 0.00007
Ba12 -0.00017 -0.00062 -0.00084
Ba13 -0.00173 0.00026 0.00072
Ba14 -0.00017 0.00009 0.00044
Ba15 0.00031 -0.00006 -0.00008
Ba16 0.00018 0.00015 -0.00083
Ba17 0.00029 -0.00109 -0.00141
Ba18 0.00036 -0.00016 0.00192
Ba19 0.00017 -0.00037 0.00066
Ba20 -0.00015 -0.00051 -0.00090
Ba21 -0.00079 0.00106 0.00000
Ba22 0.00101 0.00133 -0.00174
Ba23 0.00034 -0.00043 0.00084
Ba24 -0.00020 -0.00055 -0.00083

Si1 moved by 0.01494 0.00002 0.00136
Si1 -0.04704 0.00170 -0.00207
Si2 -0.00045 0.00017 -0.00006
Si3 0.00035 -0.00034 -0.00037
Si4 -0.00124 -0.00237 0.00122
Si5 0.00014 0.00038 -0.00001
Si6 0.00021 -0.00040 0.00041
Si7 0.00006 0.00089 0.00040
Si8 -0.00037 -0.00021 0.00020
Si9 -0.00011 -0.00003 -0.00047
Si10 0.00379 -0.00181 -0.00268
Si11 0.00011 0.00047 0.00173
Si12 -0.00039 0.00031 0.00007
Si13 -0.00082 0.00033 0.00122
Si14 0.00067 0.00024 0.00033
Si15 -0.00015 -0.00045 0.00096
Si16 -0.00028 -0.00038 -0.00026
Si17 -0.00041 -0.00044 0.00026
Si18 0.00100 0.00017 0.00006
Ti1 0.00036 0.00057 -0.00050
Ti2 -0.00012 0.00123 0.00008
Ti3 0.00046 0.00047 0.00117
Ti4 -0.00102 0.00061 -0.00089
Ti5 0.00042 0.00035 0.00120
Ti6 0.00048 -0.00022 0.00044
Ti7 0.00011 -0.00137 -0.00105
Ti8 0.00061 -0.00038 -0.00037
Ti9 -0.00043 -0.00083 -0.00060
Ti10 -0.00012 0.00062 -0.00115
Ti11 -0.00011 0.00022 -0.00078
Ti12 0.00080 0.00068 -0.00048
Ti13 0.00137 0.00152 -0.00022
Ti14 0.00072 0.00047 -0.00004
Ti15 -0.00001 -0.00056 0.00072
Ti16 -0.00136 -0.00027 -0.00206
Ti17 -0.00035 -0.00053 0.00066
Ti18 -0.00086 -0.00054 0.00238
Ba1 0.00653 -0.00427 -0.00659
Ba2 -0.00008 0.00053 0.00006
Ba3 0.00014 0.00031 0.00051
Ba4 -0.00019 0.00090 -0.00178
Ba5 0.01012 -0.00180 0.00986
Ba6 0.00153 -0.00131 -0.00056
Ba7 -0.00158 0.00009 0.00047
Ba8 -0.00008 0.00080 -0.00011
Ba9 0.00032 0.00028 0.00146
Ba10 0.00088 0.00092 -0.00204
Ba11 0.00036 -0.00040 -0.00015
Ba12 -0.00007 -0.00078 -0.00047
Ba13 -0.00156 0.00033 0.00042
Ba14 0.01015 0.00698 -0.00608
Ba15 0.00029 0.00014 -0.00025
Ba16 0.00062 -0.00004 -0.00110
Ba17 0.00023 -0.00159 -0.00158
Ba18 0.00510 -0.00259 0.00292
Ba19 0.00008 -0.00028 0.00061
Ba20 -0.00052 -0.00085 -0.00111
Ba21 0.00729 0.00320 0.00764
Ba22 0.00428 -0.00001 -0.00229
Ba23 0.00039 -0.00035 0.00138
Ba24 -0.00027 -0.00051 -0.00069

Si1 moved by -0.01494 -0.00002 -0.00136
Si1 0.04993 0.00203 0.00118
Si2 -0.00030 0.00007 -0.00025
Si3 0.00023 -0.00036 -0.00056
Si4 0.00094 -0.00280 0.00075
Si5 0.00013 0.00030 -0.00024
Si6 0.00005 -0.00061 0.00031
Si7 0.00020 0.00078 0.00042
Si8 -0.00023 -0.00022 0.00010
Si9 0.00001 -0.00009 -0.00035
Si10 -0.00069 -0.00100 -0.00023
Si11 -0.00002 0.00057 0.00146
Si12 -0.00043 0.00021 -0.00002
Si13 -0.00060 0.00023 0.00105
Si14 0.00043 0.00020 0.00031
Si15 0.00001 -0.00056 0.00078
Si16 -0.00002 -0.00041 -0.00016
Si17 -0.00024 -0.00044 0.00037
Si18 0.00088 0.00030 -0.00002
Ti1 0.00016 0.00045 -0.00035
Ti2 -0.00026 0.00100 0.00054
Ti3 0.00049 0.00050 0.00147
Ti4 -0.00069 0.00064 -0.00180
Ti5 0.00028 0.00082 0.00126
Ti6 0.00058 -0.00048 0.00045
Ti7 0.00026 -0.00141 -0.00088
Ti8 0.00064 -0.00023 -0.00014
Ti9 -0.00021 -0.00101 -0.00063
Ti10 -0.00016 0.00072 -0.00110
Ti11 -0.00005 0.00005 -0.00091
Ti12 0.00065 0.00063 -0.00053
Ti13 0.00112 0.00132 -0.00029
Ti14 0.00084 0.00074 0.00010
Ti15 0.00015 -0.00032 0.00081
Ti16 -0.00129 -0.00005 -0.00194
Ti17 -0.00061 -0.00066 0.00064
Ti18 -0.00118 -0.00044 0.00244
Ba1 -0.01148 0.00365 0.00849
Ba2 -0.00014 -0.00040 0.00005
Ba3 -0.00003 0.00015 -0.00028
Ba4 0.00027 0.00065 -0.00172
Ba5 -0.00793 0.00814 -0.01019
Ba6 -0.00020 -0.00054 0.00074
Ba7 -0.00208 0.00007 0.00152
Ba8 -0.00025 0.00047 -0.00049
Ba9 0.00005 0.00013 0.00126
Ba10 -0.00205 -0.00697 0.00040
Ba11 0.00028 -0.00067 0.00028
Ba12 -0.00027 -0.00045 -0.00120
Ba13 -0.00191 0.00019 0.00103
Ba14 -0.01038 -0.00662 0.00674
Ba15 0.00033 -0.00025 0.00009
Ba16 -0.00027 0.00034 -0.00056
Ba17 0.00034 -0.00060 -0.00124
Ba18 -0.00446 0.00251 0.00082
Ba19 0.00025 -0.00046 0.00070
Ba20 0.00022 -0.00017 -0.00069
Ba21 -0.00919 -0.00127 -0.00801
Ba22 -0.00224 0.00274 -0.00112
Ba23 0.00028 -0.00051 0.00029
Ba24 -0.00013 -0.00059 -0.00097

Si1 moved by 0.00016 0.01495 0.00123
Si1 0.00078 -0.04587 -0.00009
Si2 -0.00039 0.00011 -0.00017
Si3 0.00027 -0.00027 -0.00056
Si4 0.00012 -0.00275 0.00173
Si5 0.00025 0.00028 -0.00017
Si6 0.00018 -0.00052 0.00033
Si7 0.00013 0.00107 0.00056
Si8 -0.00036 -0.00011 0.00016
Si9 -0.00004 -0.00006 -0.00044
Si10 0.00216 0.00100 -0.00043
Si11 0.00000 0.00052 0.00157
Si12 -0.00036 0.00004 0.00001
Si13 -0.00041 0.00085 0.00055
Si14 0.00058 0.00020 0.00036
Si15 -0.00008 -0.00048 0.00089
Si16 -0.00034 -0.00059 0.00020
Si17 -0.00023 -0.00046 0.00041
Si18 0.00090 0.00030 0.00010
Ti1 0.00029 0.00058 -0.00036
Ti2 -0.00029 0.00103 0.00044
Ti3 0.00054 0.00053 0.00138
Ti4 -0.00085 0.00049 -0.00133
Ti5 0.00036 0.00064 0.00126
Ti6 0.00060 -0.00025 0.00034
Ti7 0.00026 -0.00148 -0.00098
Ti8 0.00050 -0.00036 -0.00025
Ti9 -0.00016 -0.00094 -0.00075
Ti10 -0.00024 0.00057 -0.00098
Ti11 -0.00002 0.00029 -0.00064
Ti12 0.00068 0.00049 -0.00056
Ti13 0.00139 0.00145 -0.00028
Ti14 0.00080 0.00059 -0.00005
Ti15 0.00006 -0.00046 0.00083
Ti16 -0.00131 -0.00007 -0.00202
Ti17 -0.00059 -0.00056 0.00041
Ti18 -0.00106 -0.00046 0.00254
Ba1 -0.00696 0.00469 0.00855
Ba2 0.00106 0.00132 0.00005
Ba3 0.00027 0.00007 -0.00040
Ba4 0.00021 0.00084 -0.00195
Ba5 -0.00442 0.00673 -0.00373
Ba6 0.00054 0.00200 0.00203
Ba7 -0.00180 -0.00037 0.00086
Ba8 -0.00032 0.00086 0.00013
Ba9 -0.00034 0.00224 0.00156
Ba10 0.00113 0.00790 -0.00619
Ba11 0.00023 -0.00051 -0.00031
Ba12 -0.00044 -0.00060 -0.00115
Ba13 -0.00197 0.00062 0.00062
Ba14 0.00642 0.00738 -0.00659
Ba15 0.00028 -0.00005 -0.00015
Ba16 0.00014 -0.00006 -0.00059
Ba17 -0.00013 -0.00042 -0.00109
Ba18 -0.00239 0.00655 -0.00069
Ba19 0.00017 -0.00023 0.00055
Ba20 -0.00013 -0.00074 -0.00110
Ba21 0.00390 0.00452 0.00517
Ba22 0.00074 0.00319 0.00001
Ba23 -0.00006 -0.00072 0.00064
Ba24 -0.00025 -0.00056 -0.00024

Si1 moved by -0.00016 -0.01495 -0.00123
Si1 0.00234 0.04964 -0.00073
Si2 -0.00037 0.00013 -0.00014
Si3 0.00030 -0.00043 -0.00038
Si4 -0.00043 -0.00242 0.00022
Si5 0.00002 0.00040 -0.00007
Si6 0.00008 -0.00049 0.00039
Si7 0.00012 0.00061 0.00026
Si8 -0.00024 -0.00031 0.00014
Si9 -0.00006 -0.00006 -0.00038
Si10 0.00091 -0.00382 -0.00248
Si11 0.00009 0.00052 0.00161
Si12 -0.00046 0.00049 0.00003
Si13 -0.00102 -0.00029 0.00173
Si14 0.00051 0.00024 0.00028
Si15 -0.00006 -0.00054 0.00085
Si16 0.00004 -0.00020 -0.00061
Si17 -0.00041 -0.00041 0.00021
Si18 0.00098 0.00017 -0.00005
Ti1 0.00022 0.00044 -0.00050
Ti2 -0.00009 0.00121 0.00018
Ti3 0.00042 0.00044 0.00126
Ti4 -0.00085 0.00076 -0.00136
Ti5 0.00034 0.00053 0.00120
Ti6 0.00046 -0.00045 0.00055
Ti7 0.00012 -0.00130 -0.00094
Ti8 0.00075 -0.00024 -0.00026
Ti9 -0.00048 -0.00090 -0.00049
Ti10 -0.00004 0.00077 -0.00127
Ti11 -0.00013 -0.00002 -0.00105
Ti12 0.00077 0.00082 -0.00045
Ti13 0.00110 0.00139 -0.00023
Ti14 0.00076 0.00062 0.00011
Ti15 0.00007 -0.00042 0.00070
Ti16 -0.00134 -0.00024 -0.00198
Ti17 -0.00037 -0.00063 0.00089
Ti18 -0.00098 -0.00051 0.00228
Ba1 0.00196 -0.00539 -0.00674
Ba2 -0.00127 -0.00119 0.00005
Ba3 -0.00017 0.00039 0.00064
Ba4 -0.00013 0.00071 -0.00154
Ba5 0.00630 -0.00016 0.00311
Ba6 0.00093 -0.00391 -0.00194
Ba7 -0.00186 0.00053 0.00116
Ba8 -0.00001 0.00042 -0.00072
Ba9 0.00072 -0.00183 0.00117
Ba10 -0.00251 -0.01429 0.00474
Ba11 0.00041 -0.00057 0.00044
Ba12 0.00010 -0.00064 -0.00052
Ba13 -0.00149 -0.00009 0.00082
Ba14 -0.00651 -0.00710 0.00725
Ba15 0.00035 -0.00006 -0.00002
Ba16 0.00021 0.00036 -0.00106
Ba17 0.00071 -0.00176 -0.00173
Ba18 0.00287 -0.00658 0.00436
Ba19 0.00018 -0.00051 0.00078
Ba20 -0.00016 -0.00027 -0.00071
Ba21 -0.00563 -0.00241 -0.00533
Ba22 0.00137 -0.00039 -0.00335
Ba23 0.00073 -0.00014 0.00102
Ba24 -0.00014 -0.00054 -0.00142

Si1 moved by 0.00254 0.00424 0.01416
Si1 -0.00389 -0.00760 -0.04719
Si2 -0.00032 0.00016 -0.00020
Si3 0.00041 -0.00032 -0.00027
Si4 -0.00012 -0.00290 0.00358
Si5 0.00014 0.00037 -0.00007
Si6 0.00024 -0.00043 0.00035
Si7 0.00031 0.00137 0.00004
Si8 -0.00028 -0.00017 0.00022
Si9 0.00004 0.00005 -0.00045
Si10 0.00108 -0.00104 -0.00364
Si11 0.00006 0.00056 0.00167
Si12 -0.00039 0.00026 0.00007
Si13 -0.00075 0.00025 0.00109
Si14 0.00058 0.00016 0.00034
Si15 -0.00018 -0.00044 0.00075
Si16 -0.00018 -0.00057 -0.00030
Si17 -0.00039 -0.00042 0.00020
Si18 0.00089 0.00021 0.00020
Ti1 0.00034 0.00055 -0.00036
Ti2 -0.00017 0.00117 0.00025
Ti3 0.00051 0.00062 0.00158
Ti4 -0.00102 0.00055 -0.00181
Ti5 0.00033 0.00075 0.00156
Ti6 0.00070 -0.00047 0.00040
Ti7 0.00017 -0.00142 -0.00104
Ti8 0.00045 -0.00036 -0.00029
Ti9 -0.00030 -0.00107 -0.00077
Ti10 -0.00020 0.00064 -0.00108
Ti11 0.00003 0.00026 -0.00086
Ti12 0.00076 0.00059 -0.00051
Ti13 0.00104 0.00148 -0.00019
Ti14 0.00072 0.00051 0.00004
Ti15 0.00001 -0.00047 0.00072
Ti16 -0.00123 -0.00027 -0.00175
Ti17 -0.00047 -0.00044 0.00056
Ti18 -0.00118 -0.00043 0.00223
Ba1 -0.01033 0.00472 0.01445
Ba2 0.00035 0.00060 -0.00010
Ba3 0.00023 0.00028 0.00000
Ba4 0.00012 0.00070 -0.00187
Ba5 0.00672 0.00125 0.00696
Ba6 0.00093 0.00063 0.00326
Ba7 -0.00176 -0.00053 0.00106
Ba8 -0.00023 0.00077 0.00007
Ba9 0.00014 0.00042 0.00103
Ba10 0.00012 -0.00088 0.00108
Ba11 0.00038 -0.00051 0.00011
Ba12 0.00011 -0.00054 -0.00118
Ba13 -0.00142 0.00041 0.00057
Ba14 -0.00380 -0.00314 0.00482
Ba15 0.00034 0.00019 -0.00019
Ba16 0.00018 0.00014 -0.00019
Ba17 0.00020 -0.00015 -0.00179
Ba18 0.00122 -0.00047 0.00363
Ba19 0.00019 -0.00043 0.00094
Ba20 -0.00040 -0.00089 -0.00077
Ba21 0.00773 0.00518 0.01116
Ba22 0.00078 0.00094 0.00028
Ba23 0.00068 -0.00016 0.00133
Ba24 -0.00021 -0.00021 0.00026

Si1 moved by -0.00254 -0.00424 -0.01416
Si1 0.00729 0.01134 0.04614
Si2 -0.00044 0.00008 -0.00011
Si3 0.00017 -0.00038 -0.00067
Si4 -0.00020 -0.00226 -0.00158
Si5 0.00013 0.00031 -0.00017
Si6 0.00002 -0.00058 0.00036
Si7 -0.00005 0.00031 0.00077
Si8 -0.00031 -0.00026 0.00008
Si9 -0.00014 -0.00017 -0.00037
Si10 0.00201 -0.00177 0.00078
Si11 0.00003 0.00048 0.00151
Si12 -0.00043 0.00026 -0.00002
Si13 -0.00067 0.00033 0.00118
Si14 0.00051 0.00027 0.00030
Si15 0.00005 -0.00057 0.00100
Si16 -0.00013 -0.00023 -0.00011
Si17 -0.00026 -0.00046 0.00042
Si18 0.00099 0.00026 -0.00015
Ti1 0.00018 0.00046 -0.00049
Ti2 -0.00021 0.00107 0.00036
Ti3 0.00045 0.00036 0.00107
Ti4 -0.00069 0.00070 -0.00088
Ti5 0.00037 0.00042 0.00089
Ti6 0.00036 -0.00022 0.00048
Ti7 0.00021 -0.00136 -0.00088
Ti8 0.00081 -0.00024 -0.00021
Ti9 -0.00034 -0.00077 -0.00046
Ti10 -0.00008 0.00070 -0.00117
Ti11 -0.00018 0.00001 -0.00082
Ti12 0.00069 0.00072 -0.00050
Ti13 0.00145 0.00137 -0.00033
Ti14 0.00084 0.00069 0.00002
Ti15 0.00012 -0.00042 0.00081
Ti16 -0.00141 -0.00005 -0.00226
Ti17 -0.00049 -0.00076 0.00074
Ti18 -0.00086 -0.00055 0.00259
Ba1 0.00505 -0.00523 -0.01237
Ba2 -0.00056 -0.00047 0.00020
Ba3 -0.00012 0.00018 0.00022
Ba4 -0.00003 0.00085 -0.00162
Ba5 -0.00478 0.00523 -0.00754
Ba6 0.00052 -0.00256 -0.00316
Ba7 -0.00191 0.00068 0.00094
Ba8 -0.00010 0.00050 -0.00067
Ba9 0.00023 0.00000 0.00169
Ba10 -0.00129 -0.00502 -0.00283
Ba11 0.00026 -0.00057 0.00002
Ba12 -0.00045 -0.00069 -0.00049
Ba13 -0.00203 0.00011 0.00087
Ba14 0.00353 0.00334 -0.00390
Ba15 0.00028 -0.00030 0.00002
Ba16 0.00017 0.00016 -0.00147
Ba17 0.00037 -0.00203 -0.00104
Ba18 -0.00050 0.00015 0.00024
Ba19 0.00014 -0.00030 0.00038
Ba20 0.00011 -0.00013 -0.00101
Ba21 -0.00986 -0.00333 -0.01167
Ba22 0.00138 0.00193 -0.00357
Ba23 0.00000 -0.00069 0.00033
Ba24 -0.00018 -0.00090 -0.00193

Si2 moved by 0.01494 0.00002 0.00136
Si1 0.00141 0.00181 -0.00038
Si2 -0.11965 0.00750 -0.01649
Si3 0.00255 0.00042 0.00145
Si4 -0.00001 -0.00217 0.00064
Si5 0.00581 -0.00058 0.00036
Si6 0.00283 -0.00015 -0.00008
Si7 -0.00006 0.00004 0.00136
Si8 -0.00062 0.00037 0.00072
Si9 -0.00010 -0.00193 -0.00190
Si10 0.00162 -0.00148 -0.00134
Si11 0.00042 0.00090 0.00139
Si12 -0.00059 0.00016 0.00006
Si13 -0.00079 0.00009 0.00111
Si14 0.00067 -0.00085 0.00066
Si15 0.00009 -0.00075 0.00104
Si16 -0.00008 -0.00031 -0.00034
Si17 0.00424 -0.00023 -0.00003
Si18 0.00124 -0.00082 0.00031
Ti1 0.02793 0.00079 -0.01663
Ti2 0.03387 0.01327 0.01010
Ti3 -0.00022 0.00245 0.00690
Ti4 -0.00029 0.00002 0.00085
Ti5 0.01203 -0.01536 0.01173
Ti6 0.00015 0.00015 0.00001
Ti7 0.00884 0.00760 0.00081
Ti8 0.00560 -0.00868 -0.00078
Ti9 -0.00128 -0.00098 -0.00151
Ti10 -0.00003 0.00169 -0.00110
Ti11 -0.00016 0.00105 -0.00064
Ti12 0.00111 0.00097 -0.00004
Ti13 0.00101 0.00178 -0.00029
Ti14 0.00053 0.00085 -0.00015
Ti15 0.00174 -0.00089 -0.00051
Ti16 0.00083 0.00135 -0.00252
Ti17 -0.00045 -0.00148 0.00132
Ti18 0.00031 -0.00148 0.00313
Ba1 -0.00238 -0.00035 0.00099
Ba2 -0.00031 0.00025 0.00049
Ba3 -0.00018 0.00005 0.00002
Ba4 0.00852 -0.00124 0.00639
Ba5 0.00089 0.00339 -0.00030
Ba6 0.00075 -0.00099 -0.00001
Ba7 -0.00195 -0.00007 0.00079
Ba8 0.00513 -0.00324 -0.00518
Ba9 0.00021 0.00033 0.00136
Ba10 -0.00058 -0.00302 -0.00085
Ba11 0.00025 -0.00054 -0.00004
Ba12 0.00050 0.00039 -0.00211
Ba13 -0.00171 0.00029 0.00067
Ba14 -0.00011 0.00015 0.00035
Ba15 0.00038 0.00014 0.00003
Ba16 0.00029 0.00024 -0.00073
Ba17 0.00031 -0.00102 -0.00144
Ba18 0.00020 -0.00016 0.00176
Ba19 0.00015 -0.00038 0.00050
Ba20 -0.00037 -0.00093 -0.00081
Ba21 -0.00090 0.00100 -0.00004
Ba22 0.00100 0.00128 -0.00168
Ba23 0.00011 -0.00046 0.00125
Ba24 -0.00072 -0.00018 -0.00066

Si2 moved by -0.01494 -0.00002 -0.00136
Si1 0.00155 0.00185 -0.00053
Si2 0.11987 -0.00723 0.01787
Si3 -0.00201 -0.00111 -0.00242
Si4 -0.00031 -0.00299 0.00131
Si5 -0.00552 0.00127 -0.00063
Si6 -0.00258 -0.00085 0.00079
Si7 0.00033 0.00165 -0.00051
Si8 -0.00001 -0.00083 -0.00039
Si9 0.00001 0.00180 0.00110
Si10 0.00147 -0.00130 -0.00156
Si11 -0.00033 0.00014 0.00179
Si12 -0.00024 0.00037 -0.00002
Si13 -0.00064 0.00047 0.00115
Si14 0.00044 0.00131 0.00000
Si15 -0.00022 -0.00025 0.00070
Si16 -0.00021 -0.00048 -0.00007
Si17 -0.00487 -0.00064 0.00065
Si18 0.00064 0.00126 -0.00027
Ti1 -0.02601 0.00013 0.01466
Ti2 -0.03665 -0.01210 -0.01026
Ti3 0.00125 -0.00154 -0.00415
Ti4 -0.00140 0.00122 -0.00351
Ti5 -0.01157 0.01725 -0.00976
Ti6 0.00095 -0.00083 0.00087
Ti7 -0.00835 -0.01009 -0.00279
Ti8 -0.00468 0.00841 0.00037
Ti9 0.00066 -0.00089 0.00028
Ti10 -0.00024 -0.00034 -0.00117
Ti11 0.00000 -0.00078 -0.00104
Ti12 0.00034 0.00033 -0.00095
Ti13 0.00147 0.00105 -0.00022
Ti14 0.00103 0.00038 0.00021
Ti15 -0.00160 0.00004 0.00205
Ti16 -0.00347 -0.00172 -0.00149
Ti17 -0.00054 0.00025 -0.00004
Ti18 -0.00234 0.00046 0.00165
Ba1 -0.00250 -0.00034 0.00068
Ba2 0.00009 -0.00012 -0.00039
Ba3 0.00028 0.00041 0.00020
Ba4 -0.00809 0.00270 -0.00944
Ba5 0.00087 0.00321 -0.00038
Ba6 0.00058 -0.00079 0.00023
Ba7 -0.00171 0.00023 0.00122
Ba8 -0.00545 0.00456 0.00466
Ba9 0.00017 0.00009 0.00136
Ba10 -0.00057 -0.00292 -0.00083
Ba11 0.00039 -0.00053 0.00019
Ba12 -0.00083 -0.00165 0.00047
Ba13 -0.00175 0.00023 0.00077
Ba14 -0.00023 0.00002 0.00054
Ba15 0.00025 -0.00024 -0.00020
Ba16 0.00006 0.00006 -0.00094
Ba17 0.00026 -0.00117 -0.00138
Ba18 0.00053 -0.00017 0.00208
Ba19 0.00019 -0.00035 0.00081
Ba20 0.00006 -0.00008 -0.00101
Ba21 -0.00068 0.00112 0.00003
Ba22 0.00101 0.00137 -0.00180
Ba23 0.00055 -0.00040 0.00043
Ba24 0.00032 -0.00091 -0.00099

Si2 moved by 0.00016 0.01495 0.00123
Si1 0.00153 0.00181 -0.00042
Si2 0.00596 -0.13177 -0.01844
Si3 -0.00085 -0.00055 0.00016
Si4 -0.00009 -0.00227 0.00097
Si5 0.00215 0.00133 -0.00031
Si6 0.00050 0.00297 0.00056
Si7 0.00023 0.00071 0.00131
Si8 -0.00200 0.00424 -0.00163
Si9 0.00046 0.00069 0.00239
Si10 0.00153 -0.00146 -0.00141
Si11 0.00052 0.00046 0.00137
Si12 -0.00018 0.00009 -0.00010
Si13 -0.00076 0.00038 0.00132
Si14 0.00183 0.00232 0.00043
Si15 -0.00022 -0.00032 0.00088
Si16 -0.00020 -0.00031 -0.00013
Si17 -0.00415 0.00208 0.00083
Si18 0.00080 0.00052 -0.00016
Ti1 0.00048 0.00137 0.00011
Ti2 0.02039 0.01182 0.00458
Ti3 -0.00058 0.00001 0.01263
Ti4 -0.00034 0.00017 -0.00194
Ti5 -0.01508 0.02337 -0.01761
Ti6 0.00170 0.00081 0.00281
Ti7 0.00950 0.01551 0.00237
Ti8 -0.01386 0.05207 0.01235
Ti9 -0.00200 0.00084 -0.00228
Ti10 -0.00019 0.00205 -0.00138
Ti11 -0.00057 0.00040 -0.00011
Ti12 0.00079 0.00047 -0.00062
Ti13 0.00169 0.00065 -0.00034
Ti14 -0.00031 0.00269 -0.00029
Ti15 0.00179 -0.00058 -0.00142
Ti16 -0.00120 0.00217 -0.00071
Ti17 0.00080 0.00066 0.00127
Ti18 -0.00152 -0.00096 0.00202
Ba1 -0.00250 -0.00043 0.00095
Ba2 0.00014 0.00025 0.00010
Ba3 0.00023 0.00056 -0.00001
Ba4 -0.00181 0.00109 -0.00314
Ba5 0.00094 0.00332 -0.00028
Ba6 0.00064 -0.00100 0.00017
Ba7 -0.00186 0.00000 0.00113
Ba8 -0.00475 0.00485 0.00517
Ba9 0.00009 0.00029 0.00128
Ba10 -0.00063 -0.00294 -0.00091
Ba11 0.00054 -0.00062 0.00001
Ba12 0.00084 0.00056 -0.00163
Ba13 -0.00176 0.00032 0.00070
Ba14 -0.00009 0.00021 0.00028
Ba15 0.00027 -0.00002 -0.00029
Ba16 0.00034 -0.00011 -0.00113
Ba17 0.00034 -0.00106 -0.00143
Ba18 0.00027 -0.00025 0.00192
Ba19 0.00018 -0.00064 0.00055
Ba20 -0.00051 -0.00022 -0.00131
Ba21 -0.00076 0.00092 -0.00003
Ba22 0.00101 0.00128 -0.00169
Ba23 0.00040 -0.00019 0.00092
Ba24 -0.00012 -0.00058 -0.00042

Si2 moved by -0.00016 -0.01495 -0.00123
Si1 0.00143 0.00184 -0.00049
Si2 -0.00723 0.13320 0.01993
Si3 0.00143 -0.00017 -0.00110
Si4 -0.00022 -0.00288 0.00098
Si5 -0.00189 -0.00063 0.00007
Si6 -0.00025 -0.00399 0.00023
Si7 0.00003 0.00095 -0.00048
Si8 0.00137 -0.00462 0.00194
Si9 -0.00057 -0.00078 -0.00322
Si10 0.00156 -0.00132 -0.00149
Si11 -0.00044 0.00059 0.00182
Si12 -0.00064 0.00044 0.00015
Si13 -0.00066 0.00019 0.00096
Si14 -0.00076 -0.00194 0.00022
Si15 0.00010 -0.00069 0.00088
Si16 -0.00010 -0.00048 -0.00028
Si17 0.00358 -0.00295 -0.00022
Si18 0.00108 -0.00006 0.00021
Ti1 -0.00004 -0.00030 -0.00088
Ti2 -0.02111 -0.00955 -0.00404
Ti3 0.00150 0.00100 -0.01009
Ti4 -0.00137 0.00113 -0.00073
Ti5 0.01513 -0.02163 0.01930
Ti6 -0.00067 -0.00153 -0.00198
Ti7 -0.00813 -0.01694 -0.00439
Ti8 0.01606 -0.05612 -0.01383
Ti9 0.00134 -0.00261 0.00101
Ti10 -0.00009 -0.00069 -0.00091
Ti11 0.00039 -0.00010 -0.00159
Ti12 0.00066 0.00083 -0.00039
Ti13 0.00079 0.00219 -0.00016
Ti14 0.00187 -0.00152 0.00034
Ti15 -0.00165 -0.00028 0.00291
Ti16 -0.00146 -0.00251 -0.00329
Ti17 -0.00170 -0.00185 0.00002
Ti18 -0.00052 0.00002 0.00281
Ba1 -0.00238 -0.00026 0.00073
Ba2 -0.00035 -0.00012 -0.00001
Ba3 -0.00012 -0.00010 0.00023
Ba4 0.00182 0.00049 -0.00044
Ba5 0.00081 0.00327 -0.00040
Ba6 0.00069 -0.00078 0.00006
Ba7 -0.00181 0.00017 0.00088
Ba8 0.00422 -0.00345 -0.00554
Ba9 0.00028 0.00013 0.00144
Ba10 -0.00052 -0.00300 -0.00076
Ba11 0.00010 -0.00046 0.00013
Ba12 -0.00122 -0.00185 0.00002
Ba13 -0.00170 0.00020 0.00074
Ba14 -0.00025 -0.00004 0.00060
Ba15 0.00035 -0.00009 0.00012
Ba16 0.00002 0.00042 -0.00053
Ba17 0.00024 -0.00112 -0.00139
Ba18 0.00045 -0.00008 0.00192
Ba19 0.00016 -0.00010 0.00077
Ba20 0.00021 -0.00078 -0.00050
Ba21 -0.00081 0.00120 0.00002
Ba22 0.00100 0.00138 -0.00179
Ba23 0.00028 -0.00067 0.00075
Ba24 -0.00029 -0.00056 -0.00127

Si2 moved by 0.00254 0.00424 0.01416
Si1 0.00157 0.00181 -0.00048
Si2 -0.02544 -0.04535 -0.09910
Si3 0.00073 -0.00139 0.00258
Si4 -0.00003 -0.00248 0.00074
Si5 0.00149 0.00149 -0.00118
Si6 0.00170 0.00093 0.00331
Si7 0.00051 0.00083 0.00187
Si8 -0.00055 0.00159 -0.00017
Si9 -0.00115 0.00178 0.00333
Si10 0.00167 -0.00153 -0.00126
Si11 0.00011 0.00049 0.00152
Si12 -0.00035 0.00016 -0.00009
Si13 -0.00083 0.00031 0.00113
Si14 0.00174 0.00126 0.00067
Si15 -0.00003 -0.00047 0.00149
Si16 -0.00005 -0.00046 -0.00014
Si17 -0.00027 0.00011 0.00064
Si18 0.00095 -0.00040 -0.00004
Ti1 -0.00838 0.00294 0.00372
Ti2 0.01500 0.01076 0.00615
Ti3 0.00643 0.00876 0.04806
Ti4 -0.00168 0.00006 -0.00029
Ti5 0.00772 -0.01088 0.00486
Ti6 0.00040 -0.00024 0.00098
Ti7 0.00008 -0.00050 0.00198
Ti8 -0.00467 0.02114 0.00485
Ti9 -0.00151 0.00073 -0.00119
Ti10 -0.00016 0.00122 -0.00123
Ti11 -0.00053 0.00046 0.00010
Ti12 0.00082 0.00048 -0.00061
Ti13 0.00142 0.00128 0.00001
Ti14 0.00041 0.00085 -0.00081
Ti15 0.00279 0.00001 -0.00052
Ti16 0.00032 0.00069 -0.00234
Ti17 0.00037 -0.00121 0.00104
Ti18 -0.00094 0.00031 0.00198
Ba1 -0.00258 -0.00036 0.00108
Ba2 -0.00033 0.00022 0.00018
Ba3 0.00093 -0.00005 -0.00078
Ba4 0.01014 -0.00193 0.00911
Ba5 0.00096 0.00326 -0.00026
Ba6 0.00061 -0.00092 0.00009
Ba7 -0.00211 -0.00006 0.00111
Ba8 -0.00772 0.00734 0.00880
Ba9 0.00008 0.00021 0.00175
Ba10 -0.00058 -0.00303 -0.00086
Ba11 0.00037 -0.00077 0.00031
Ba12 0.00139 0.00173 -0.00071
Ba13 -0.00173 0.00028 0.00071
Ba14 -0.00018 0.00006 0.00090
Ba15 0.00036 -0.00002 -0.00020
Ba16 0.00059 -0.00012 -0.00094
Ba17 0.00027 -0.00107 -0.00134
Ba18 0.00028 -0.00028 0.00207
Ba19 0.00012 -0.00043 0.00056
Ba20 -0.00029 -0.00101 -0.00123
Ba21 -0.00079 0.00097 -0.00026
Ba22 0.00104 0.00135 -0.00175
Ba23 0.00018 -0.00021 0.00107
Ba24 -0.00068 -0.00068 -0.00097

Si2 moved by -0.00254 -0.00424 -0.01416
Si1 0.00139 0.00185 -0.00042
Si2 0.02539 0.04683 0.10144
Si3 -0.00016 0.00067 -0.00354
Si4 -0.00029 -0.00270 0.00122
Si5 -0.00118 -0.00079 0.00096
Si6 -0.00147 -0.00199 -0.00256
Si7 -0.00026 0.00086 -0.00105
Si8 -0.00003 -0.00208 0.00053
Si9 0.00108 -0.00194 -0.00412
Si10 0.00142 -0.00125 -0.00164
Si11 -0.00001 0.00057 0.00167
Si12 -0.00048 0.00037 0.00012
Si13 -0.00060 0.00025 0.00114
Si14 -0.00064 -0.00080 -0.00002
Si15 -0.00009 -0.00053 0.00027
Si16 -0.00025 -0.00032 -0.00028
Si17 -0.00036 -0.00090 -0.00002
Si18 0.00092 0.00086 0.00006
Ti1 0.00907 -0.00191 -0.00457
Ti2 -0.01598 -0.00880 -0.00570
Ti3 -0.00588 -0.00844 -0.04832
Ti4 -0.00006 0.00128 -0.00242
Ti5 -0.00712 0.01211 -0.00242
Ti6 0.00068 -0.00049 -0.00008
Ti7 0.00034 -0.00222 -0.00398
Ti8 0.00598 -0.02230 -0.00543
Ti9 0.00087 -0.00258 -0.00003
Ti10 -0.00011 0.00012 -0.00103
Ti11 0.00036 -0.00026 -0.00179
Ti12 0.00065 0.00083 -0.00040
Ti13 0.00107 0.00155 -0.00052
Ti14 0.00111 0.00039 0.00090
Ti15 -0.00266 -0.00085 0.00203
Ti16 -0.00299 -0.00103 -0.00166
Ti17 -0.00132 0.00001 0.00023
Ti18 -0.00114 -0.00128 0.00282
Ba1 -0.00230 -0.00033 0.00059
Ba2 0.00011 -0.00009 -0.00009
Ba3 -0.00081 0.00051 0.00101
Ba4 -0.00965 0.00336 -0.01228
Ba5 0.00080 0.00334 -0.00042
Ba6 0.00072 -0.00086 0.00013
Ba7 -0.00155 0.00022 0.00089
Ba8 0.00712 -0.00587 -0.00919
Ba9 0.00029 0.00021 0.00098
Ba10 -0.00057 -0.00291 -0.00081
Ba11 0.00026 -0.00031 -0.00016
Ba12 -0.00169 -0.00288 -0.00099
Ba13 -0.00173 0.00023 0.00073
Ba14 -0.00016 0.00010 0.00000
Ba15 0.00027 -0.00009 0.00003
Ba16 -0.00024 0.00041 -0.00073
Ba17 0.00030 -0.00112 -0.00148
Ba18 0.00044 -0.00005 0.00178
Ba19 0.00021 -0.00032 0.00076
Ba20 0.00000 0.00000 -0.00060
Ba21 -0.00079 0.00115 0.00025
Ba22 0.00097 0.00130 -0.00173
Ba23 0.00049 -0.00064 0.00060
Ba24 0.00028 -0.00043 -0.00070

Si3 moved by 0.01494 0.00002 0.00136
Si1 0.00153 0.00179 -0.00030
Si2 0.00203 -0.00105 0.00056
Si3 -0.17752 -0.02047 0.00485
Si4 -0.00056 -0.00174 0.00049
Si5 0.00406 0.00214 0.00067
Si6 0.00634 0.00004 0.00009
Si7 0.00988 -0.01208 -0.01746
Si8 0.00031 0.00109 0.00073
Si9 0.00270 0.00061 -0.00012
Si10 0.00147 -0.00139 -0.00152
Si11 -0.00005 0.00074 0.00160
Si12 -0.00055 0.00002 0.00027
Si13 -0.00047 0.00058 0.00114
Si14 0.00052 0.00011 0.00004
Si15 0.00005 0.00077 0.00118
Si16 -0.00009 -0.00041 0.00013
Si17 0.00100 0.00133 -0.00106
Si18 0.00148 -0.00012 -0.00104
Ti1 0.04140 0.00995 -0.01474
Ti2 0.00211 -0.00528 0.00676
Ti3 0.03802 -0.01178 0.00723
Ti4 0.02577 0.02710 -0.01863
Ti5 0.01684 0.01737 0.01941
Ti6 0.00135 -0.00002 0.00048
Ti7 0.00345 -0.00355 -0.00363
Ti8 0.00092 0.00081 0.00171
Ti9 0.00056 -0.00084 -0.00078
Ti10 -0.00010 -0.00022 -0.00099
Ti11 -0.00016 -0.00037 -0.00115
Ti12 0.00035 -0.00023 -0.00116
Ti13 0.00108 0.00050 -0.00091
Ti14 0.00082 0.00089 0.00047
Ti15 0.01003 -0.01522 0.00250
Ti16 -0.00166 -0.00081 -0.00199
Ti17 -0.00075 -0.00094 0.00089
Ti18 0.00162 0.00904 0.00459
Ba1 -0.00237 -0.00035 0.00091
Ba2 -0.00009 0.00005 0.00003
Ba3 0.00719 0.00108 0.01130
Ba4 0.00096 0.00064 -0.00192
Ba5 0.00085 0.00333 -0.00025
Ba6 0.00062 -0.00088 0.00016
Ba7 -0.00121 -0.00006 0.00080
Ba8 -0.00024 0.00121 0.00000
Ba9 0.00019 0.00017 0.00137
Ba10 -0.00060 -0.00300 -0.00100
Ba11 0.00134 -0.00019 -0.00054
Ba12 -0.00001 -0.00100 0.00012
Ba13 -0.00170 0.00027 0.00073
Ba14 -0.00005 0.00019 0.00039
Ba15 0.00017 -0.00040 -0.00006
Ba16 0.00029 0.00037 -0.00087
Ba17 0.00028 -0.00126 -0.00123
Ba18 0.00026 -0.00018 0.00188
Ba19 -0.00002 0.00079 -0.00040
Ba20 0.00000 -0.00035 -0.00103
Ba21 -0.00079 0.00107 0.00011
Ba22 0.00118 0.00126 -0.00157
Ba23 0.00001 -0.00020 0.00190
Ba24 -0.00005 -0.00089 -0.00113

Si3 moved by -0.01494 -0.00002 -0.00136
Si1 0.00142 0.00187 -0.00060
Si2 -0.00276 0.00129 -0.00080
Si3 0.17780 0.01919 -0.00653
Si4 0.00024 -0.00350 0.00146
Si5 -0.00380 -0.00145 -0.00084
Si6 -0.00605 -0.00100 0.00062
Si7 -0.00966 0.01363 0.01791
Si8 -0.00091 -0.00152 -0.00044
Si9 -0.00283 -0.00079 -0.00073
Si10 0.00161 -0.00140 -0.00139
Si11 0.00013 0.00029 0.00158
Si12 -0.00026 0.00050 -0.00023
Si13 -0.00094 -0.00001 0.00112
Si14 0.00057 0.00033 0.00061
Si15 -0.00019 -0.00177 0.00055
Si16 -0.00021 -0.00039 -0.00055
Si17 -0.00166 -0.00224 0.00171
Si18 0.00040 0.00059 0.00110
Ti1 -0.04346 -0.00977 0.01507
Ti2 -0.00269 0.00777 -0.00638
Ti3 -0.03474 0.01177 -0.00433
Ti4 -0.02712 -0.02522 0.01542
Ti5 -0.01566 -0.01536 -0.01620
Ti6 -0.00027 -0.00070 0.00041
Ti7 -0.00302 0.00077 0.00172
Ti8 0.00032 -0.00146 -0.00222
Ti9 -0.00115 -0.00101 -0.00048
Ti10 -0.00019 0.00156 -0.00126
Ti11 -0.00001 0.00065 -0.00054
Ti12 0.00109 0.00156 0.00017
Ti13 0.00142 0.00237 0.00043
Ti14 0.00072 0.00033 -0.00042
Ti15 -0.01003 0.01496 -0.00089
Ti16 -0.00097 0.00051 -0.00200
Ti17 -0.00025 -0.00028 0.00038
Ti18 -0.00351 -0.00964 0.00022
Ba1 -0.00250 -0.00034 0.00076
Ba2 -0.00013 0.00007 0.00007
Ba3 -0.00727 -0.00067 -0.01152
Ba4 -0.00085 0.00092 -0.00159
Ba5 0.00091 0.00326 -0.00044
Ba6 0.00071 -0.00089 0.00007
Ba7 -0.00242 0.00021 0.00118
Ba8 -0.00010 0.00005 -0.00061
Ba9 0.00019 0.00025 0.00135
Ba10 -0.00055 -0.00295 -0.00067
Ba11 -0.00069 -0.00089 0.00067
Ba12 -0.00033 -0.00023 -0.00179
Ba13 -0.00175 0.00025 0.00071
Ba14 -0.00028 -0.00001 0.00050
Ba15 0.00045 0.00029 -0.00011
Ba16 0.00007 -0.00006 -0.00078
Ba17 0.00029 -0.00093 -0.00159
Ba18 0.00047 -0.00015 0.00197
Ba19 0.00036 -0.00152 0.00172
Ba20 -0.00031 -0.00066 -0.00078
Ba21 -0.00079 0.00106 -0.00012
Ba22 0.00083 0.00139 -0.00192
Ba23 0.00066 -0.00063 -0.00022
Ba24 -0.00035 -0.00021 -0.00052

Si3 moved by 0.00016 0.01495 0.00123
Si1 0.00149 0.00190 -0.00043
Si2 0.00068 0.00004 -0.00114
Si3 -0.02012 -0.19275 -0.00877
Si4 0.00147 -0.00522 -0.00085
Si5 0.00276 0.00401 -0.00164
Si6 0.00040 -0.00059 0.00208
Si7 -0.01612 0.01968 0.02289
Si8 -0.00111 0.00052 0.00076
Si9 0.00208 0.00115 0.00076
Si10 0.00156 -0.00138 -0.00132
Si11 -0.00007 0.00040 0.00151
Si12 -0.00062 0.00030 0.00007
Si13 -0.00065 -0.00001 0.00121
Si14 0.00073 0.00030 0.00049
Si15 -0.00083 0.00085 0.00097
Si16 -0.00007 -0.00022 -0.00053
Si17 0.00013 0.00141 -0.00104
Si18 0.00277 0.00369 0.00047
Ti1 0.01125 0.00359 -0.00592
Ti2 -0.00575 0.01419 -0.02023
Ti3 -0.01155 0.00712 0.00010
Ti4 0.02106 0.02011 -0.01887
Ti5 0.02251 0.02174 0.02666
Ti6 0.00090 0.00110 0.00055
Ti7 -0.00046 0.00159 -0.00059
Ti8 0.00014 -0.00056 -0.00084
Ti9 -0.00062 0.00006 -0.00063
Ti10 0.00031 0.00035 -0.00135
Ti11 -0.00103 -0.00009 -0.00111
Ti12 0.00092 0.00080 -0.00028
Ti13 0.00086 0.00194 0.00000
Ti14 0.00112 0.00105 -0.00001
Ti15 -0.02015 0.03491 0.00173
Ti16 -0.00213 0.00195 -0.00400
Ti17 0.00016 0.00278 0.00406
Ti18 0.00794 0.05182 0.00807
Ba1 -0.00243 -0.00042 0.00107
Ba2 -0.00011 -0.00004 0.00009
Ba3 0.00189 0.00014 0.00073
Ba4 0.00062 0.00078 -0.00244
Ba5 0.00089 0.00325 -0.00028
Ba6 0.00068 -0.00093 0.00000
Ba7 -0.00028 -0.00034 -0.00022
Ba8 -0.00025 0.00073 -0.00040
Ba9 0.00015 0.00029 0.00135
Ba10 -0.00056 -0.00295 -0.00097
Ba11 0.00094 -0.00009 -0.00050
Ba12 -0.00031 -0.00034 -0.00133
Ba13 -0.00169 0.00025 0.00063
Ba14 -0.00025 0.00008 0.00054
Ba15 0.00046 -0.00014 0.00005
Ba16 0.00022 -0.00027 -0.00098
Ba17 0.00019 -0.00099 -0.00166
Ba18 0.00037 -0.00017 0.00190
Ba19 -0.00040 -0.00053 0.00068
Ba20 0.00004 -0.00029 -0.00102
Ba21 -0.00078 0.00095 0.00001
Ba22 0.00099 0.00145 -0.00164
Ba23 0.00008 0.00095 0.00206
Ba24 -0.00040 0.00012 -0.00050

Si3 moved by -0.00016 -0.01495 -0.00123
Si1 0.00147 0.00175 -0.00048
Si2 -0.00140 0.00020 0.00083
Si3 0.02037 0.19276 0.00803
Si4 -0.00182 0.00003 0.00279
Si5 -0.00255 -0.00326 0.00154
Si6 -0.00013 -0.00043 -0.00134
Si7 0.01691 -0.01819 -0.02276
Si8 0.00052 -0.00093 -0.00046
Si9 -0.00221 -0.00126 -0.00158
Si10 0.00153 -0.00140 -0.00159
Si11 0.00015 0.00065 0.00167
Si12 -0.00020 0.00022 -0.00002
Si13 -0.00077 0.00058 0.00106
Si14 0.00036 0.00014 0.00015
Si15 0.00072 -0.00189 0.00077
Si16 -0.00023 -0.00056 0.00011
Si17 -0.00077 -0.00230 0.00167
Si18 -0.00084 -0.00319 -0.00042
Ti1 -0.01064 -0.00235 0.00504
Ti2 0.00543 -0.01202 0.02149
Ti3 0.01256 -0.00615 0.00245
Ti4 -0.02199 -0.01853 0.01557
Ti5 -0.02106 -0.02016 -0.02345
Ti6 0.00016 -0.00181 0.00033
Ti7 0.00091 -0.00438 -0.00134
Ti8 0.00113 -0.00005 0.00035
Ti9 -0.00001 -0.00186 -0.00060
Ti10 -0.00058 0.00100 -0.00089
Ti11 0.00087 0.00037 -0.00059
Ti12 0.00052 0.00050 -0.00074
Ti13 0.00162 0.00087 -0.00052
Ti14 0.00045 0.00016 0.00007
Ti15 0.01886 -0.03385 -0.00017
Ti16 -0.00048 -0.00234 0.00003
Ti17 -0.00114 -0.00395 -0.00272
Ti18 -0.01067 -0.05618 -0.00368
Ba1 -0.00244 -0.00026 0.00060
Ba2 -0.00010 0.00017 0.00002
Ba3 -0.00173 0.00035 -0.00037
Ba4 -0.00055 0.00078 -0.00105
Ba5 0.00086 0.00335 -0.00041
Ba6 0.00065 -0.00085 0.00022
Ba7 -0.00338 0.00049 0.00220
Ba8 -0.00008 0.00054 -0.00022
Ba9 0.00022 0.00013 0.00138
Ba10 -0.00059 -0.00300 -0.00070
Ba11 -0.00030 -0.00099 0.00064
Ba12 -0.00002 -0.00090 -0.00037
Ba13 -0.00177 0.00027 0.00081
Ba14 -0.00009 0.00009 0.00035
Ba15 0.00016 0.00003 -0.00021
Ba16 0.00013 0.00057 -0.00068
Ba17 0.00038 -0.00119 -0.00117
Ba18 0.00035 -0.00015 0.00194
Ba19 0.00073 -0.00022 0.00063
Ba20 -0.00035 -0.00072 -0.00079
Ba21 -0.00080 0.00117 -0.00001
Ba22 0.00103 0.00120 -0.00185
Ba23 0.00061 -0.00181 -0.00040
Ba24 0.00001 -0.00123 -0.00117

Si3 moved by 0.00254 0.00424 0.01416
Si1 0.00156 0.00174 -0.00021
Si2 0.00187 0.00026 0.00224
Si3 -0.01975 -0.05497 -0.12906
Si4 -0.00149 -0.00509 0.00443
Si5 0.00239 0.00166 0.00328
Si6 0.00167 0.00002 -0.00078
Si7 -0.02041 0.01897 0.03173
Si8 -0.00061 0.00060 0.00104
Si9 0.00335 0.00039 0.00053
Si10 0.00142 -0.00143 -0.00134
Si11 0.00011 0.00054 0.00147
Si12 -0.00029 0.00041 0.00015
Si13 -0.00084 0.00024 0.00134
Si14 0.00089 0.00025 0.00043
Si15 -0.00011 -0.00042 0.00106
Si16 -0.00018 -0.00020 -0.00008
Si17 -0.00038 -0.00081 0.00207
Si18 0.00190 0.00151 0.00097
Ti1 -0.00761 -0.00247 0.00053
Ti2 0.00692 -0.02183 0.03236
Ti3 -0.00040 -0.00010 0.00070
Ti4 -0.00486 -0.00529 0.00729
Ti5 0.02531 0.02751 0.02557
Ti6 0.00070 -0.00007 0.00051
Ti7 0.00110 0.00113 -0.00135
Ti8 0.00073 -0.00036 0.00034
Ti9 -0.00064 -0.00055 -0.00129
Ti10 -0.00046 0.00066 -0.00152
Ti11 -0.00031 -0.00015 -0.00108
Ti12 0.00117 0.00088 -0.00027
Ti13 0.00074 0.00115 0.00058
Ti14 0.00053 -0.00069 -0.00015
Ti15 -0.00417 0.00692 0.00158
Ti16 -0.00234 -0.00039 -0.00247
Ti17 -0.00120 0.00167 0.00308
Ti18 0.00500 0.02540 0.00251
Ba1 -0.00263 -0.00026 0.00089
Ba2 -0.00007 0.00005 0.00006
Ba3 0.00988 0.00047 0.01375
Ba4 0.00039 0.00095 -0.00226
Ba5 0.00104 0.00334 -0.00032
Ba6 0.00069 -0.00087 0.00006
Ba7 -0.00053 -0.00004 0.00010
Ba8 -0.00022 0.00089 -0.00016
Ba9 0.00014 0.00026 0.00139
Ba10 -0.00062 -0.00290 -0.00118
Ba11 0.00102 -0.00079 0.00000
Ba12 -0.00026 -0.00073 -0.00010
Ba13 -0.00154 0.00031 0.00054
Ba14 -0.00021 0.00015 0.00049
Ba15 0.00026 -0.00011 0.00015
Ba16 0.00026 -0.00008 -0.00089
Ba17 0.00025 -0.00120 -0.00141
Ba18 0.00031 -0.00017 0.00188
Ba19 0.00018 -0.00026 0.00076
Ba20 0.00004 -0.00054 -0.00103
Ba21 -0.00077 0.00103 -0.00008
Ba22 0.00116 0.00139 -0.00162
Ba23 0.00061 0.00206 0.00271
Ba24 -0.00070 -0.00001 0.00007

Si3 moved by -0.00254 -0.00424 -0.01416
Si1 0.00140 0.00192 -0.00070
Si2 -0.00257 0.00001 -0.00255
Si3 0.01767 0.05555 0.12840
Si4 0.00124 -0.00009 -0.00259
Si5 -0.00233 -0.00065 -0.00269
Si6 -0.00142 -0.00104 0.00148
Si7 0.02239 -0.01857 -0.03303
Si8 0.00001 -0.00102 -0.00073
Si9 -0.00344 -0.00052 -0.00136
Si10 0.00166 -0.00135 -0.00156
Si11 -0.00002 0.00049 0.00172
Si12 -0.00053 0.00011 -0.00012
Si13 -0.00058 0.00032 0.00093
Si14 0.00021 0.00019 0.00022
Si15 -0.00002 -0.00060 0.00066
Si16 -0.00014 -0.00060 -0.00034
Si17 -0.00030 -0.00006 -0.00147
Si18 -0.00002 -0.00103 -0.00091
Ti1 0.00843 0.00352 -0.00151
Ti2 -0.00713 0.02321 -0.03075
Ti3 0.00122 0.00094 0.00178
Ti4 0.00291 0.00624 -0.00976
Ti5 -0.02338 -0.02507 -0.02218
Ti6 0.00037 -0.00066 0.00039
Ti7 -0.00076 -0.00390 -0.00062
Ti8 0.00056 -0.00026 -0.00080
Ti9 0.00002 -0.00125 0.00003
Ti10 0.00019 0.00069 -0.00072
Ti11 0.00014 0.00042 -0.00060
Ti12 0.00029 0.00041 -0.00074
Ti13 0.00174 0.00170 -0.00108
Ti14 0.00100 0.00189 0.00021
Ti15 0.00444 -0.00805 -0.00010
Ti16 -0.00031 0.00005 -0.00157
Ti17 0.00023 -0.00282 -0.00178
Ti18 -0.00699 -0.02652 0.00247
Ba1 -0.00225 -0.00043 0.00079
Ba2 -0.00014 0.00008 0.00004
Ba3 -0.01032 0.00000 -0.01425
Ba4 -0.00031 0.00059 -0.00122
Ba5 0.00072 0.00325 -0.00036
Ba6 0.00064 -0.00090 0.00016
Ba7 -0.00314 0.00023 0.00187
Ba8 -0.00010 0.00040 -0.00040
Ba9 0.00023 0.00016 0.00133
Ba10 -0.00053 -0.00304 -0.00049
Ba11 -0.00035 -0.00029 0.00012
Ba12 -0.00007 -0.00051 -0.00157
Ba13 -0.00192 0.00021 0.00091
Ba14 -0.00013 0.00003 0.00040
Ba15 0.00037 0.00000 -0.00032
Ba16 0.00010 0.00039 -0.00076
Ba17 0.00033 -0.00098 -0.00141
Ba18 0.00042 -0.00016 0.00196
Ba19 0.00016 -0.00047 0.00054
Ba20 -0.00035 -0.00047 -0.00078
Ba21 -0.00080 0.00110 0.00007
Ba22 0.00085 0.00127 -0.00187
Ba23 0.00008 -0.00294 -0.00108
Ba24 0.00030 -0.00110 -0.00174

Si4 moved by 0.01494 0.00002 0.00136
Si1 0.00038 0.00215 -0.00007
Si2 -0.00026 0.00018 -0.00007
Si3 -0.00001 0.00125 -0.00201
Si4 -0.03004 -0.01248 -0.00216
Si5 0.00010 0.00025 -0.00017
Si6 0.00039 -0.00047 0.00151
Si7 0.00322 0.00293 -0.00612
Si8 -0.00016 -0.00038 0.00012
Si9 -0.00056 0.00037 -0.00085
Si10 0.00145 -0.00134 -0.00127
Si11 0.00004 0.00055 0.00155
Si12 -0.00029 0.00033 -0.00020
Si13 -0.00024 -0.00014 0.00126
Si14 0.00045 0.00018 0.00036
Si15 -0.00007 -0.00057 0.00064
Si16 -0.00022 -0.00012 0.00007
Si17 -0.00020 -0.00033 0.00023
Si18 0.00067 0.00101 0.00015
Ti1 0.00045 0.00030 -0.00104
Ti2 0.00050 0.00107 -0.00040
Ti3 0.00095 -0.00057 0.00444
Ti4 0.00839 0.00247 0.00277
Ti5 -0.00088 0.00040 0.00120
Ti6 0.00059 0.00005 0.00047
Ti7 -0.00009 -0.00174 -0.00078
Ti8 0.00045 0.00001 -0.00054
Ti9 -0.00023 -0.00088 -0.00010
Ti10 -0.00027 0.00055 -0.00088
Ti11 -0.00009 0.00008 -0.00103
Ti12 0.00066 0.00084 -0.00057
Ti13 0.00144 0.00110 -0.00032
Ti14 0.00123 0.00102 0.00018
Ti15 -0.00027 -0.00071 -0.00130
Ti16 -0.00154 -0.00019 -0.00198
Ti17 -0.00012 -0.00050 0.00065
Ti18 -0.00030 -0.00096 0.00191
Ba1 0.00248 -0.00121 0.00409
Ba2 -0.00007 0.00005 -0.00002
Ba3 0.00309 0.00344 0.00033
Ba4 -0.00010 0.00084 -0.00174
Ba5 0.00085 0.00433 0.00121
Ba6 0.00069 -0.00082 0.00000
Ba7 0.00158 -0.00324 0.00184
Ba8 -0.00005 0.00068 -0.00039
Ba9 0.00014 0.00021 0.00127
Ba10 -0.00030 -0.00315 -0.00066
Ba11 0.00452 0.00491 -0.00040
Ba12 -0.00030 -0.00058 -0.00080
Ba13 -0.00194 0.00056 0.00079
Ba14 0.00004 0.00010 0.00024
Ba15 0.00026 0.00004 -0.00002
Ba16 0.00015 0.00015 -0.00084
Ba17 0.00034 -0.00116 -0.00154
Ba18 0.00045 -0.00014 0.00210
Ba19 0.00112 -0.00014 0.00119
Ba20 -0.00010 -0.00057 -0.00088
Ba21 -0.00094 0.00114 0.00011
Ba22 0.00237 0.00196 -0.00169
Ba23 0.00042 -0.00255 0.00081
Ba24 -0.00022 -0.00051 -0.00070

Si4 moved by -0.01494 -0.00002 -0.00136
Si1 0.00259 0.00150 -0.00086
Si2 -0.00049 0.00007 -0.00023
Si3 0.00060 -0.00196 0.00106
Si4 0.02992 0.00709 0.00448
Si5 0.00017 0.00044 -0.00007
Si6 -0.00013 -0.00053 -0.00078
Si7 -0.00285 -0.00105 0.00679
Si8 -0.00044 -0.00005 0.00018
Si9 0.00046 -0.00050 0.00005
Si10 0.00163 -0.00145 -0.00164
Si11 0.00004 0.00049 0.00163
Si12 -0.00053 0.00019 0.00024
Si13 -0.00118 0.00071 0.00101
Si14 0.00064 0.00026 0.00028
Si15 -0.00007 -0.00045 0.00110
Si16 -0.00009 -0.00067 -0.00049
Si17 -0.00044 -0.00053 0.00040
Si18 0.00122 -0.00057 -0.00011
Ti1 0.00008 0.00073 0.00017
Ti2 -0.00089 0.00116 0.00104
Ti3 0.00002 0.00154 -0.00182
Ti4 -0.01012 -0.00120 -0.00555
Ti5 0.00156 0.00075 0.00125
Ti6 0.00048 -0.00075 0.00042
Ti7 0.00046 -0.00104 -0.00113
Ti8 0.00081 -0.00063 0.00003
Ti9 -0.00042 -0.00097 -0.00115
Ti10 0.00000 0.00079 -0.00137
Ti11 -0.00005 0.00019 -0.00066
Ti12 0.00078 0.00046 -0.00043
Ti13 0.00105 0.00174 -0.00020
Ti14 0.00033 0.00019 -0.00013
Ti15 0.00042 -0.00018 0.00284
Ti16 -0.00111 -0.00013 -0.00204
Ti17 -0.00085 -0.00069 0.00064
Ti18 -0.00178 -0.00004 0.00294
Ba1 -0.00748 0.00054 -0.00260
Ba2 -0.00014 0.00007 0.00012
Ba3 -0.00342 -0.00308 0.00002
Ba4 0.00018 0.00071 -0.00175
Ba5 0.00090 0.00227 -0.00190
Ba6 0.00063 -0.00096 0.00022
Ba7 -0.00518 0.00326 0.00016
Ba8 -0.00028 0.00059 -0.00021
Ba9 0.00023 0.00021 0.00146
Ba10 -0.00084 -0.00279 -0.00100
Ba11 -0.00374 -0.00575 0.00054
Ba12 -0.00003 -0.00065 -0.00088
Ba13 -0.00151 -0.00003 0.00064
Ba14 -0.00038 0.00007 0.00066
Ba15 0.00037 -0.00015 -0.00016
Ba16 0.00021 0.00016 -0.00082
Ba17 0.00023 -0.00102 -0.00128
Ba18 0.00028 -0.00020 0.00175
Ba19 -0.00075 -0.00055 0.00012
Ba20 -0.00021 -0.00045 -0.00093
Ba21 -0.00063 0.00099 -0.00012
Ba22 -0.00033 0.00073 -0.00187
Ba23 0.00025 0.00170 0.00085
Ba24 -0.00017 -0.00059 -0.00097

Si4 moved by 0.00016 0.01495 0.00123
Si1 0.00171 0.00174 -0.00059
Si2 0.00002 0.00043 -0.00022
Si3 0.00128 -0.00298 -0.00221
Si4 -0.01128 -0.04787 0.00783
Si5 -0.00011 0.00057 0.00097
Si6 0.00161 -0.00076 0.00183
Si7 0.00583 0.02010 -0.01762
Si8 -0.00037 -0.00027 0.00012
Si9 -0.00013 0.00019 -0.00117
Si10 0.00140 -0.00138 -0.00136
Si11 -0.00014 0.00052 0.00158
Si12 -0.00013 -0.00009 0.00002
Si13 -0.00068 0.00199 0.00147
Si14 0.00045 0.00031 0.00035
Si15 0.00032 -0.00012 0.00044
Si16 -0.00079 0.00000 0.00045
Si17 -0.00038 -0.00038 0.00053
Si18 0.00077 0.00095 0.00073
Ti1 -0.00044 0.00039 -0.00016
Ti2 -0.00118 0.00089 0.00181
Ti3 0.00040 -0.00087 -0.00154
Ti4 -0.00046 0.00824 0.01087
Ti5 0.00097 0.00118 0.00233
Ti6 0.00022 0.00005 0.00066
Ti7 -0.00033 -0.00208 -0.00112
Ti8 0.00126 -0.00046 -0.00026
Ti9 -0.00043 -0.00021 -0.00011
Ti10 -0.00038 0.00102 -0.00077
Ti11 0.00008 0.00056 -0.00099
Ti12 0.00088 0.00093 -0.00002
Ti13 0.00207 0.00200 -0.00090
Ti14 0.00076 0.00095 0.00049
Ti15 -0.00001 0.00000 0.00195
Ti16 -0.00150 -0.00080 -0.00224
Ti17 -0.00012 -0.00086 0.00057
Ti18 -0.00130 -0.00142 0.00381
Ba1 -0.00071 0.00100 0.00231
Ba2 -0.00009 0.00010 0.00018
Ba3 0.00152 0.00117 -0.00003
Ba4 0.00005 0.00080 -0.00178
Ba5 0.00190 0.00252 -0.00219
Ba6 0.00067 -0.00086 0.00022
Ba7 -0.00610 0.00630 0.00050
Ba8 -0.00020 0.00069 -0.00029
Ba9 0.00031 0.00024 0.00142
Ba10 -0.00056 -0.00346 -0.00073
Ba11 0.00623 0.00672 -0.00086
Ba12 -0.00035 -0.00056 -0.00094
Ba13 -0.00169 0.00129 0.00059
Ba14 -0.00034 0.00005 0.00054
Ba15 0.00028 0.00023 0.00039
Ba16 0.00012 0.00023 -0.00075
Ba17 0.00025 -0.00076 -0.00167
Ba18 0.00086 -0.00022 0.00165
Ba19 -0.00082 0.00315 -0.00033
Ba20 -0.00022 -0.00055 -0.00089
Ba21 -0.00079 0.00096 -0.00008
Ba22 0.00145 0.00327 -0.00378
Ba23 -0.00159 -0.00404 -0.00024
Ba24 -0.00007 -0.00072 -0.00081

Si4 moved by -0.00016 -0.01495 -0.00123
Si1 0.00124 0.00193 -0.00034
Si2 -0.00076 -0.00018 -0.00009
Si3 -0.00073 0.00226 0.00127
Si4 0.01079 0.04312 -0.00765
Si5 0.00037 0.00010 -0.00122
Si6 -0.00134 -0.00025 -0.00111
Si7 -0.00574 -0.01921 0.01959
Si8 -0.00023 -0.00017 0.00017
Si9 0.00001 -0.00030 0.00035
Si10 0.00168 -0.00141 -0.00154
Si11 0.00023 0.00052 0.00160
Si12 -0.00068 0.00061 0.00001
Si13 -0.00076 -0.00143 0.00079
Si14 0.00064 0.00013 0.00029
Si15 -0.00045 -0.00090 0.00130
Si16 0.00048 -0.00079 -0.00086
Si17 -0.00026 -0.00049 0.00010
Si18 0.00112 -0.00051 -0.00067
Ti1 0.00095 0.00064 -0.00067
Ti2 0.00076 0.00136 -0.00113
Ti3 0.00054 0.00176 0.00411
Ti4 -0.00129 -0.00684 -0.01319
Ti5 -0.00027 0.00001 0.00013
Ti6 0.00083 -0.00071 0.00022
Ti7 0.00070 -0.00071 -0.00080
Ti8 -0.00001 -0.00015 -0.00026
Ti9 -0.00020 -0.00162 -0.00112
Ti10 0.00010 0.00031 -0.00148
Ti11 -0.00023 -0.00028 -0.00068
Ti12 0.00056 0.00037 -0.00099
Ti13 0.00041 0.00085 0.00039
Ti14 0.00079 0.00025 -0.00043
Ti15 0.00017 -0.00089 -0.00042
Ti16 -0.00116 0.00048 -0.00176
Ti17 -0.00085 -0.00033 0.00073
Ti18 -0.00067 0.00041 0.00103
Ba1 -0.00410 -0.00165 -0.00059
Ba2 -0.00011 0.00003 -0.00007
Ba3 -0.00142 -0.00069 0.00028
Ba4 0.00004 0.00075 -0.00172
Ba5 -0.00015 0.00407 0.00152
Ba6 0.00065 -0.00092 0.00000
Ba7 0.00256 -0.00636 0.00159
Ba8 -0.00013 0.00058 -0.00032
Ba9 0.00006 0.00019 0.00130
Ba10 -0.00058 -0.00247 -0.00093
Ba11 -0.00524 -0.00758 0.00105
Ba12 0.00001 -0.00067 -0.00075
Ba13 -0.00176 -0.00077 0.00083
Ba14 0.00000 0.00013 0.00037
Ba15 0.00034 -0.00035 -0.00055
Ba16 0.00023 0.00008 -0.00091
Ba17 0.00032 -0.00141 -0.00115
Ba18 -0.00013 -0.00011 0.00219
Ba19 0.00099 -0.00365 0.00166
Ba20 -0.00008 -0.00047 -0.00092
Ba21 -0.00079 0.00117 0.00007
Ba22 0.00060 -0.00061 0.00026
Ba23 0.00230 0.00318 0.00193
Ba24 -0.00032 -0.00038 -0.00085

Si4 moved by 0.00254 0.00424 0.01416
Si1 0.00136 0.00235 0.00188
Si2 -0.00053 0.00024 -0.00034
Si3 -0.00032 -0.00283 0.00291
Si4 -0.00347 -0.00343 -0.08308
Si5 0.00038 0.00000 -0.00067
Si6 0.00255 -0.00052 0.00246
Si7 -0.00805 -0.01721 0.02277
Si8 -0.00016 -0.00038 0.00011
Si9 0.00014 -0.00039 -0.00056
Si10 0.00134 -0.00079 -0.00114
Si11 -0.00004 0.00062 0.00145
Si12 -0.00044 0.00028 0.00022
Si13 -0.00055 0.00121 0.00124
Si14 0.00066 0.00008 0.00030
Si15 0.00011 -0.00045 0.00099
Si16 -0.00002 -0.00058 -0.00036
Si17 -0.00032 -0.00061 0.00025
Si18 -0.00025 0.00311 0.00134
Ti1 0.00125 0.00100 -0.00060
Ti2 -0.00004 0.00120 0.00097
Ti3 0.00048 -0.00066 0.00562
Ti4 0.00190 0.00949 0.03477
Ti5 0.00013 0.00222 0.00500
Ti6 0.00078 -0.00013 0.00031
Ti7 -0.00033 -0.00145 -0.00143
Ti8 -0.00002 0.00017 -0.00049
Ti9 0.00016 -0.00033 0.00036
Ti10 -0.00039 0.00133 -0.00107
Ti11 -0.00001 0.00016 -0.00095
Ti12 0.00086 0.00069 -0.00069
Ti13 0.00149 0.00139 -0.00056
Ti14 0.00089 0.00037 0.00023
Ti15 -0.00089 0.00001 0.00216
Ti16 -0.00159 -0.00024 -0.00227
Ti17 0.00019 -0.00091 0.00045
Ti18 -0.00003 0.00158 0.00223
Ba1 0.00185 -0.00015 0.00578
Ba2 -0.00011 0.00007 0.00022
Ba3 -0.00039 0.00187 0.00138
Ba4 0.00006 0.00065 -0.00188
Ba5 0.00293 0.00182 -0.00256
Ba6 0.00071 -0.00087 0.00029
Ba7 -0.00205 0.00082 0.00173
Ba8 -0.00011 0.00068 -0.00039
Ba9 0.00011 0.00014 0.00126
Ba10 -0.00075 -0.00350 -0.00127
Ba11 0.00269 0.00290 0.00085
Ba12 -0.00019 -0.00053 -0.00078
Ba13 -0.00221 0.00034 0.00060
Ba14 0.00001 0.00037 0.00042
Ba15 0.00009 0.00003 0.00025
Ba16 0.00014 0.00013 -0.00085
Ba17 0.00066 -0.00159 -0.00169
Ba18 0.00022 0.00006 0.00198
Ba19 -0.00097 0.00183 0.00186
Ba20 -0.00013 -0.00054 -0.00094
Ba21 -0.00092 0.00103 0.00014
Ba22 0.00166 0.00061 -0.00066
Ba23 -0.00036 -0.00218 0.00105
Ba24 -0.00017 -0.00056 -0.00065

Si4 moved by -0.00254 -0.00424 -0.01416
Si1 0.00160 0.00131 -0.00284
Si2 -0.00022 0.00002 0.00004
Si3 0.00084 0.00208 -0.00380
Si4 0.00358 -0.00221 0.08207
Si5 -0.00013 0.00068 0.00043
Si6 -0.00223 -0.00047 -0.00171
Si7 0.00801 0.01807 -0.02132
Si8 -0.00044 -0.00006 0.00018
Si9 -0.00025 0.00028 -0.00028
Si10 0.00175 -0.00201 -0.00177
Si11 0.00012 0.00042 0.00173
Si12 -0.00038 0.00024 -0.00018
Si13 -0.00088 -0.00063 0.00103
Si14 0.00043 0.00036 0.00035
Si15 -0.00024 -0.00056 0.00075
Si16 -0.00029 -0.00022 -0.00006
Si17 -0.00032 -0.00027 0.00037
Si18 0.00210 -0.00260 -0.00126
Ti1 -0.00072 0.00003 -0.00028
Ti2 -0.00035 0.00104 -0.00031
Ti3 0.00051 0.00156 -0.00298
Ti4 -0.00357 -0.00721 -0.03470
Ti5 0.00055 -0.00105 -0.00257
Ti6 0.00029 -0.00056 0.00057
Ti7 0.00070 -0.00134 -0.00048
Ti8 0.00127 -0.00076 -0.00002
Ti9 -0.00079 -0.00148 -0.00158
Ti10 0.00012 0.00002 -0.00118
Ti11 -0.00014 0.00011 -0.00074
Ti12 0.00060 0.00062 -0.00032
Ti13 0.00101 0.00146 0.00004
Ti14 0.00067 0.00085 -0.00017
Ti15 0.00103 -0.00090 -0.00064
Ti16 -0.00106 -0.00008 -0.00174
Ti17 -0.00114 -0.00028 0.00084
Ti18 -0.00200 -0.00254 0.00260
Ba1 -0.00700 -0.00051 -0.00442
Ba2 -0.00010 0.00006 -0.00012
Ba3 0.00056 -0.00139 -0.00112
Ba4 0.00003 0.00090 -0.00161
Ba5 -0.00119 0.00480 0.00189
Ba6 0.00062 -0.00091 -0.00007
Ba7 -0.00167 -0.00064 0.00025
Ba8 -0.00022 0.00059 -0.00022
Ba9 0.00026 0.00028 0.00147
Ba10 -0.00038 -0.00243 -0.00038
Ba11 -0.00203 -0.00395 -0.00075
Ba12 -0.00015 -0.00071 -0.00091
Ba13 -0.00124 0.00019 0.00084
Ba14 -0.00035 -0.00019 0.00047
Ba15 0.00053 -0.00014 -0.00042
Ba16 0.00021 0.00017 -0.00081
Ba17 -0.00010 -0.00059 -0.00112
Ba18 0.00051 -0.00040 0.00187
Ba19 0.00130 -0.00253 -0.00056
Ba20 -0.00018 -0.00047 -0.00087
Ba21 -0.00066 0.00110 -0.00015
Ba22 0.00042 0.00213 -0.00296
Ba23 0.00103 0.00127 0.00062
Ba24 -0.00022 -0.00055 -0.00102

Si5 moved by 0.01494 0.00002 0.00136
Si1 0.00149 0.00194 -0.00048
Si2 0.00535 0.00209 -0.00046
Si3 0.00415 0.00200 0.00086
Si4 -0.00022 -0.00274 0.00125
Si5 -0.14605 -0.00823 -0.01622
Si6 0.00117 -0.00178 0.00250
Si7 0.00089 0.00095 -0.00016
Si8 0.00374 -0.00109 0.00016
Si9 0.00050 0.00079 0.00003
Si10 0.00158 -0.00143 -0.00136
Si11 -0.00001 0.00161 0.00248
Si12 -0.00045 0.00042 0.00036
Si13 -0.00078 0.00029 0.00121
Si14 0.00098 0.00022 0.00006
Si15 -0.00008 -0.00059 0.00077
Si16 0.00001 -0.00067 -0.00020
Si17 -0.00045 -0.00102 0.00024
Si18 0.00166 0.00055 -0.00182
Ti1 0.01394 0.01448 0.01400
Ti2 0.00692 -0.00799 0.00237
Ti3 0.00448 -0.00201 -0.00230
Ti4 0.00000 0.00029 -0.00351
Ti5 0.04315 0.00948 -0.01387
Ti6 0.00070 -0.00086 0.00077
Ti7 0.04325 -0.01496 0.00421
Ti8 0.00103 -0.00121 -0.00061
Ti9 0.00086 -0.00114 0.00073
Ti10 -0.00009 0.00137 -0.00086
Ti11 0.00134 -0.00092 -0.00119
Ti12 -0.00049 0.00130 -0.00145
Ti13 0.00159 0.00178 0.00030
Ti14 0.00071 0.00039 0.00021
Ti15 0.00221 -0.00492 0.00808
Ti16 -0.00148 -0.00168 -0.00241
Ti17 0.00428 0.00827 0.00165
Ti18 -0.00058 0.00137 0.00285
Ba1 -0.00260 -0.00035 0.00086
Ba2 -0.00019 0.00004 0.00009
Ba3 0.00036 0.00075 0.00023
Ba4 0.00377 0.00321 -0.00536
Ba5 0.00095 0.00335 -0.00030
Ba6 0.00051 -0.00085 0.00017
Ba7 -0.00210 0.00007 0.00086
Ba8 0.00433 0.00170 0.00609
Ba9 0.00016 0.00018 0.00137
Ba10 -0.00061 -0.00306 -0.00090
Ba11 0.00018 -0.00059 0.00030
Ba12 -0.00023 -0.00078 -0.00035
Ba13 -0.00176 0.00023 0.00069
Ba14 -0.00016 0.00016 0.00048
Ba15 0.00021 -0.00007 -0.00035
Ba16 0.00043 0.00025 -0.00072
Ba17 0.00027 -0.00107 -0.00136
Ba18 0.00038 -0.00018 0.00190
Ba19 0.00003 -0.00040 0.00044
Ba20 -0.00021 -0.00065 -0.00093
Ba21 -0.00072 0.00092 -0.00020
Ba22 0.00102 0.00130 -0.00169
Ba23 0.00051 -0.00034 0.00105
Ba24 0.00022 -0.00018 -0.00055

Si5 moved by -0.01494 -0.00002 -0.00136
Si1 0.00146 0.00172 -0.00043
Si2 -0.00612 -0.00185 0.00017
Si3 -0.00359 -0.00271 -0.00190
Si4 -0.00009 -0.00242 0.00071
Si5 0.14702 0.00837 0.01799
Si6 -0.00092 0.00078 -0.00181
Si7 -0.00064 0.00074 0.00100
Si8 -0.00434 0.00071 0.00016
Si9 -0.00059 -0.00090 -0.00085
Si10 0.00151 -0.00135 -0.00154
Si11 0.00011 -0.00060 0.00072
Si12 -0.00036 0.00010 -0.00032
Si13 -0.00065 0.00028 0.00106
Si14 0.00011 0.00022 0.00058
Si15 -0.00005 -0.00042 0.00097
Si16 -0.00031 -0.00013 -0.00022
Si17 -0.00022 0.00018 0.00040
Si18 0.00021 -0.00009 0.00186
Ti1 -0.01387 -0.01421 -0.01562
Ti2 -0.00721 0.00986 -0.00181
Ti3 -0.00344 0.00294 0.00491
Ti4 -0.00169 0.00100 0.00081
Ti5 -0.04020 -0.00765 0.01524
Ti6 0.00037 0.00016 0.00012
Ti7 -0.04556 0.01335 -0.00662
Ti8 0.00016 0.00061 0.00014
Ti9 -0.00150 -0.00066 -0.00201
Ti10 -0.00018 -0.00005 -0.00140
Ti11 -0.00149 0.00123 -0.00049
Ti12 0.00197 -0.00004 0.00044
Ti13 0.00090 0.00108 -0.00081
Ti14 0.00083 0.00083 -0.00019
Ti15 -0.00197 0.00398 -0.00647
Ti16 -0.00116 0.00133 -0.00159
Ti17 -0.00549 -0.00970 -0.00032
Ti18 -0.00145 -0.00231 0.00200
Ba1 -0.00228 -0.00034 0.00081
Ba2 -0.00002 0.00009 0.00001
Ba3 -0.00027 -0.00032 -0.00002
Ba4 -0.00367 -0.00172 0.00193
Ba5 0.00081 0.00325 -0.00039
Ba6 0.00082 -0.00093 0.00005
Ba7 -0.00156 0.00009 0.00115
Ba8 -0.00443 -0.00040 -0.00634
Ba9 0.00022 0.00023 0.00135
Ba10 -0.00054 -0.00288 -0.00077
Ba11 0.00047 -0.00048 -0.00016
Ba12 -0.00011 -0.00046 -0.00133
Ba13 -0.00170 0.00029 0.00075
Ba14 -0.00018 0.00001 0.00041
Ba15 0.00041 -0.00004 0.00018
Ba16 -0.00009 0.00005 -0.00094
Ba17 0.00030 -0.00111 -0.00146
Ba18 0.00034 -0.00015 0.00195
Ba19 0.00031 -0.00034 0.00088
Ba20 -0.00008 -0.00036 -0.00088
Ba21 -0.00085 0.00121 0.00019
Ba22 0.00099 0.00135 -0.00180
Ba23 0.00017 -0.00052 0.00062
Ba24 -0.00062 -0.00092 -0.00110

Si5 moved by 0.00016 0.01495 0.00123
Si1 0.00152 0.00176 -0.00040
Si2 -0.00130 0.00102 0.00087
Si3 0.00221 0.00310 -0.00045
Si4 -0.00021 -0.00222 0.00047
Si5 -0.01105 -0.14285 -0.00317
Si6 0.00110 -0.00018 -0.00008
Si7 -0.00064 0.00183 0.00206
Si8 0.00370 0.00231 0.00045
Si9 -0.00043 0.00071 0.00022
Si10 0.00166 -0.00141 -0.00151
Si11 -0.00099 0.00262 0.00226
Si12 -0.00060 0.00031 0.00015
Si13 -0.00063 0.00029 0.00093
Si14 0.00052 -0.00003 0.00058
Si15 0.00000 -0.00040 0.00079
Si16 0.00016 -0.00057 -0.00021
Si17 0.00112 0.00317 0.00227
Si18 0.00114 0.00083 -0.00245
Ti1 0.01666 0.02089 0.02087
Ti2 -0.00979 0.02050 -0.00146
Ti3 0.00197 0.00018 0.00205
Ti4 -0.00004 0.00103 -0.00270
Ti5 0.00165 0.00164 -0.00037
Ti6 0.00017 -0.00035 0.00032
Ti7 -0.02067 0.00521 -0.00280
Ti8 -0.00070 0.00140 -0.00037
Ti9 -0.00108 -0.00079 -0.00088
Ti10 0.00075 0.00250 -0.00063
Ti11 -0.00041 0.00256 -0.00070
Ti12 -0.00043 0.00233 -0.00225
Ti13 0.00132 0.00117 -0.00022
Ti14 0.00139 0.00190 0.00009
Ti15 -0.00157 0.00707 -0.01283
Ti16 -0.00133 0.00040 -0.00202
Ti17 0.01523 0.05631 0.00077
Ti18 -0.00122 0.00179 0.00607
Ba1 -0.00236 -0.00035 0.00090
Ba2 -0.00007 -0.00003 0.00012
Ba3 -0.00017 -0.00009 -0.00046
Ba4 0.00335 0.00473 -0.00654
Ba5 0.00074 0.00332 -0.00045
Ba6 0.00070 -0.00085 0.00031
Ba7 -0.00176 0.00005 0.00134
Ba8 0.00124 0.00181 0.00176
Ba9 0.00010 0.00018 0.00130
Ba10 -0.00056 -0.00299 -0.00083
Ba11 0.00028 -0.00041 0.00017
Ba12 0.00011 -0.00107 -0.00165
Ba13 -0.00181 0.00027 0.00069
Ba14 -0.00019 0.00005 0.00027
Ba15 0.00034 -0.00008 -0.00023
Ba16 0.00036 0.00020 -0.00066
Ba17 0.00030 -0.00099 -0.00136
Ba18 0.00035 -0.00017 0.00200
Ba19 0.00018 -0.00033 0.00040
Ba20 -0.00031 -0.00055 -0.00071
Ba21 -0.00090 0.00113 0.00015
Ba22 0.00099 0.00131 -0.00174
Ba23 0.00018 -0.00055 0.00095
Ba24 -0.00027 -0.00060 -0.00148

Si5 moved by -0.00016 -0.01495 -0.00123
Si1 0.00143 0.00190 -0.00050
Si2 0.00054 -0.00080 -0.00117
Si3 -0.00156 -0.00389 -0.00067
Si4 -0.00009 -0.00295 0.00148
Si5 0.01049 0.14229 0.00422
Si6 -0.00086 -0.00084 0.00082
Si7 0.00088 -0.00014 -0.00121
Si8 -0.00424 -0.00275 -0.00015
Si9 0.00033 -0.00084 -0.00104
Si10 0.00143 -0.00137 -0.00139
Si11 0.00105 -0.00152 0.00094
Si12 -0.00022 0.00021 -0.00011
Si13 -0.00079 0.00028 0.00135
Si14 0.00057 0.00047 0.00007
Si15 -0.00013 -0.00062 0.00096
Si16 -0.00045 -0.00022 -0.00020
Si17 -0.00181 -0.00411 -0.00164
Si18 0.00072 -0.00037 0.00247
Ti1 -0.01686 -0.02033 -0.02249
Ti2 0.01045 -0.01970 0.00196
Ti3 -0.00102 0.00079 0.00059
Ti4 -0.00167 0.00025 0.00004
Ti5 -0.00105 -0.00056 0.00284
Ti6 0.00090 -0.00035 0.00056
Ti7 0.02086 -0.00805 0.00085
Ti8 0.00198 -0.00203 -0.00015
Ti9 0.00045 -0.00107 -0.00033
Ti10 -0.00102 -0.00115 -0.00162
Ti11 0.00028 -0.00226 -0.00100
Ti12 0.00185 -0.00097 0.00120
Ti13 0.00116 0.00167 -0.00028
Ti14 0.00017 -0.00069 -0.00004
Ti15 0.00166 -0.00798 0.01411
Ti16 -0.00136 -0.00073 -0.00200
Ti17 -0.01517 -0.05391 0.00048
Ti18 -0.00083 -0.00284 -0.00132
Ba1 -0.00251 -0.00035 0.00077
Ba2 -0.00015 0.00015 -0.00001
Ba3 0.00027 0.00055 0.00069
Ba4 -0.00342 -0.00328 0.00322
Ba5 0.00101 0.00327 -0.00023
Ba6 0.00063 -0.00093 -0.00009
Ba7 -0.00190 0.00010 0.00066
Ba8 -0.00162 -0.00057 -0.00244
Ba9 0.00028 0.00024 0.00143
Ba10 -0.00059 -0.00295 -0.00084
Ba11 0.00037 -0.00066 -0.00004
Ba12 -0.00046 -0.00013 -0.00003
Ba13 -0.00165 0.00024 0.00075
Ba14 -0.00014 0.00012 0.00062
Ba15 0.00028 -0.00003 0.00006
Ba16 -0.00001 0.00009 -0.00099
Ba17 0.00027 -0.00119 -0.00147
Ba18 0.00037 -0.00016 0.00185
Ba19 0.00016 -0.00041 0.00092
Ba20 0.00002 -0.00046 -0.00110
Ba21 -0.00067 0.00099 -0.00017
Ba22 0.00102 0.00134 -0.00174
Ba23 0.00050 -0.00031 0.00073
Ba24 -0.00013 -0.00050 -0.00017

Si5 moved by 0.00254 0.00424 0.01416
Si1 0.00159 0.00178 -0.00040
Si2 0.00088 0.00064 -0.00101
Si3 0.00199 -0.00084 0.00270
Si4 -0.00015 -0.00145 0.00003
Si5 -0.03517 -0.03782 -0.08352
Si6 0.00057 -0.00049 0.00380
Si7 -0.00122 0.00183 0.00423
Si8 0.00297 0.00093 -0.00001
Si9 0.00050 0.00073 0.00034
Si10 0.00172 -0.00144 -0.00150
Si11 0.00009 0.00128 0.00226
Si12 -0.00077 0.00045 0.00024
Si13 -0.00066 0.00029 0.00113
Si14 0.00043 0.00037 0.00028
Si15 -0.00011 -0.00046 0.00080
Si16 -0.00010 -0.00066 -0.00041
Si17 0.00047 -0.00039 -0.00034
Si18 -0.00105 -0.00057 0.00084
Ti1 0.01768 0.02184 0.02140
Ti2 -0.00379 0.00845 0.00324
Ti3 0.00335 0.00029 0.00215
Ti4 -0.00178 0.00218 -0.00075
Ti5 -0.00482 0.00010 0.00238
Ti6 0.00037 -0.00025 0.00056
Ti7 0.00442 -0.00436 -0.00068
Ti8 0.00069 0.00085 -0.00070
Ti9 -0.00028 -0.00223 -0.00015
Ti10 0.00032 0.00158 -0.00133
Ti11 0.00053 0.00028 -0.00129
Ti12 -0.00013 0.00061 -0.00158
Ti13 0.00136 0.00164 -0.00021
Ti14 0.00069 0.00174 0.00052
Ti15 0.00485 -0.01334 0.02755
Ti16 -0.00162 0.00011 -0.00146
Ti17 0.00781 0.02154 0.00111
Ti18 -0.00190 0.00010 0.00458
Ba1 -0.00239 -0.00028 0.00093
Ba2 -0.00031 -0.00002 0.00048
Ba3 -0.00014 0.00029 -0.00020
Ba4 -0.00396 -0.00454 0.00410
Ba5 0.00081 0.00328 -0.00033
Ba6 0.00053 -0.00074 0.00055
Ba7 -0.00200 0.00021 0.00125
Ba8 0.00701 0.00199 0.01074
Ba9 0.00017 0.00010 0.00170
Ba10 -0.00060 -0.00295 -0.00073
Ba11 0.00025 -0.00052 0.00009
Ba12 -0.00040 -0.00028 -0.00097
Ba13 -0.00175 0.00020 0.00070
Ba14 -0.00018 0.00011 0.00033
Ba15 0.00035 0.00018 -0.00030
Ba16 0.00036 0.00063 -0.00062
Ba17 0.00027 -0.00108 -0.00131
Ba18 0.00033 -0.00038 0.00195
Ba19 0.00033 -0.00047 0.00052
Ba20 -0.00011 -0.00052 -0.00071
Ba21 -0.00080 0.00115 0.00043
Ba22 0.00094 0.00134 -0.00158
Ba23 0.00023 -0.00063 0.00075
Ba24 0.00130 -0.00238 -0.00259

Si5 moved by -0.00254 -0.00424 -0.01416
Si1 0.00136 0.00188 -0.00051
Si2 -0.00162 -0.00036 0.00071
Si3 -0.00113 -0.00017 -0.00443
Si4 -0.00016 -0.00373 0.00193
Si5 0.03643 0.03903 0.08531
Si6 -0.00035 -0.00054 -0.00302
Si7 0.00147 -0.00015 -0.00343
Si8 -0.00356 -0.00136 0.00032
Si9 -0.00060 -0.00087 -0.00118
Si10 0.00137 -0.00134 -0.00141
Si11 0.00001 -0.00025 0.00094
Si12 -0.00005 0.00008 -0.00020
Si13 -0.00077 0.00028 0.00113
Si14 0.00067 0.00007 0.00038
Si15 -0.00002 -0.00056 0.00095
Si16 -0.00020 -0.00012 -0.00002
Si17 -0.00111 -0.00048 0.00099
Si18 0.00294 0.00104 -0.00074
Ti1 -0.01821 -0.02191 -0.02321
Ti2 0.00323 -0.00611 -0.00253
Ti3 -0.00236 0.00070 0.00048
Ti4 0.00010 -0.00094 -0.00193
Ti5 0.00535 0.00109 0.00003
Ti6 0.00071 -0.00044 0.00034
Ti7 -0.00418 0.00168 -0.00128
Ti8 0.00052 -0.00151 0.00021
Ti9 -0.00035 0.00037 -0.00111
Ti10 -0.00057 -0.00023 -0.00094
Ti11 -0.00067 -0.00001 -0.00039
Ti12 0.00159 0.00071 0.00057
Ti13 0.00111 0.00119 -0.00029
Ti14 0.00086 -0.00051 -0.00047
Ti15 -0.00487 0.01307 -0.02680
Ti16 -0.00103 -0.00040 -0.00254
Ti17 -0.00884 -0.02261 -0.00003
Ti18 -0.00014 -0.00112 0.00019
Ba1 -0.00249 -0.00041 0.00075
Ba2 0.00009 0.00015 -0.00037
Ba3 0.00024 0.00014 0.00039
Ba4 0.00396 0.00599 -0.00755
Ba5 0.00094 0.00332 -0.00035
Ba6 0.00079 -0.00103 -0.00032
Ba7 -0.00167 -0.00006 0.00075
Ba8 -0.00686 -0.00065 -0.01080
Ba9 0.00020 0.00032 0.00102
Ba10 -0.00055 -0.00300 -0.00095
Ba11 0.00040 -0.00055 0.00005
Ba12 0.00008 -0.00097 -0.00072
Ba13 -0.00171 0.00032 0.00074
Ba14 -0.00016 0.00007 0.00055
Ba15 0.00027 -0.00029 0.00013
Ba16 -0.00001 -0.00034 -0.00104
Ba17 0.00031 -0.00111 -0.00152
Ba18 0.00040 0.00005 0.00189
Ba19 0.00000 -0.00026 0.00079
Ba20 -0.00020 -0.00050 -0.00109
Ba21 -0.00078 0.00098 -0.00044
Ba22 0.00107 0.00132 -0.00191
Ba23 0.00045 -0.00022 0.00092
Ba24 -0.00171 0.00129 0.00097

Si6 moved by 0.01494 0.00002 0.00136
Si1 0.00156 0.00187 -0.00037
Si2 0.00215 0.00037 0.00125
Si3 0.00643 -0.00004 -0.00014
Si4 0.00000 -0.00117 0.00323
Si5 0.00135 0.00125 0.00021
Si6 -0.15065 -0.00317 -0.02603
Si7 0.00078 0.00131 0.00106
Si8 0.00037 -0.00064 -0.00079
Si9 0.00078 -0.00046 -0.00046
Si10 0.00155 -0.00127 -0.00160
Si11 0.00027 0.00039 0.00154
Si12 -0.00031 -0.00038 0.00013
Si13 -0.00072 0.00053 0.00126
Si14 0.00051 0.00033 0.00023
Si15 0.00002 -0.00054 0.00100
Si16 0.00014 0.00053 -0.00034
Si17 -0.00020 -0.00151 0.00072
Si18 0.00578 -0.00140 0.00003
Ti1 0.01037 -0.01093 0.00976
Ti2 0.00210 0.00193 -0.00141
Ti3 0.01274 0.02368 0.00074
Ti4 0.03641 -0.00453 0.02049
Ti5 0.02384 -0.00175 -0.01605
Ti6 0.00047 0.00017 0.00020
Ti7 0.00226 -0.00043 0.01139
Ti8 -0.00010 -0.00067 -0.00166
Ti9 0.00135 -0.00907 -0.00071
Ti10 0.00028 0.00046 -0.00067
Ti11 -0.00031 0.00023 -0.00186
Ti12 0.00032 0.00182 -0.00017
Ti13 0.00128 0.00177 -0.00097
Ti14 0.00084 0.00152 0.00055
Ti15 0.03318 0.00881 0.00996
Ti16 -0.00170 0.00000 -0.00203
Ti17 0.00224 0.00063 0.00153
Ti18 -0.00061 -0.00036 0.00251
Ba1 -0.00250 -0.00023 0.00074
Ba2 -0.00008 0.00005 0.00007
Ba3 0.00956 -0.00865 -0.01137
Ba4 -0.00005 0.00057 -0.00133
Ba5 0.00092 0.00314 -0.00054
Ba6 0.00063 -0.00088 0.00015
Ba7 -0.00267 0.00024 0.00128
Ba8 -0.00039 0.00073 -0.00016
Ba9 0.00020 0.00017 0.00134
Ba10 -0.00063 -0.00292 -0.00087
Ba11 0.00024 -0.00103 0.00107
Ba12 -0.00020 -0.00031 -0.00095
Ba13 -0.00175 -0.00003 0.00091
Ba14 -0.00024 0.00010 0.00052
Ba15 0.00056 0.00029 -0.00044
Ba16 0.00041 -0.00035 -0.00107
Ba17 0.00020 -0.00142 -0.00108
Ba18 0.00038 -0.00010 0.00179
Ba19 0.00003 0.00053 0.00026
Ba20 -0.00003 -0.00049 -0.00107
Ba21 -0.00078 0.00106 0.00004
Ba22 0.00118 0.00123 -0.00207
Ba23 0.00038 -0.00058 0.00073
Ba24 -0.00011 -0.00039 -0.00046

Si6 moved by -0.01494 -0.00002 -0.00136
Si1 0.00140 0.00178 -0.00054
Si2 -0.00292 -0.00013 -0.00160
Si3 -0.00584 -0.00069 -0.00078
Si4 -0.00032 -0.00401 -0.00130
Si5 -0.00107 -0.00055 -0.00044
Si6 0.15206 0.00233 0.02659
Si7 -0.00053 0.00036 -0.00023
Si8 -0.00096 0.00023 0.00106
Si9 -0.00084 0.00034 -0.00037
Si10 0.00153 -0.00151 -0.00131
Si11 -0.00018 0.00064 0.00163
Si12 -0.00053 0.00088 -0.00008
Si13 -0.00070 0.00004 0.00100
Si14 0.00057 0.00011 0.00041
Si15 -0.00016 -0.00048 0.00074
Si16 -0.00043 -0.00133 -0.00007
Si17 -0.00046 0.00065 -0.00009
Si18 -0.00394 0.00190 0.00000
Ti1 -0.00967 0.01140 -0.01015
Ti2 -0.00250 0.00028 0.00204
Ti3 -0.01187 -0.02323 0.00199
Ti4 -0.04037 0.00606 -0.02481
Ti5 -0.02448 0.00302 0.01957
Ti6 0.00059 -0.00082 0.00070
Ti7 -0.00197 -0.00244 -0.01352
Ti8 0.00134 0.00008 0.00114
Ti9 -0.00180 0.00688 -0.00059
Ti10 -0.00054 0.00085 -0.00159
Ti11 0.00015 0.00003 0.00016
Ti12 0.00111 -0.00047 -0.00082
Ti13 0.00120 0.00107 0.00047
Ti14 0.00073 -0.00031 -0.00048
Ti15 -0.03081 -0.00862 -0.00772
Ti16 -0.00094 -0.00030 -0.00199
Ti17 -0.00318 -0.00179 -0.00019
Ti18 -0.00142 -0.00063 0.00231
Ba1 -0.00238 -0.00046 0.00093
Ba2 -0.00014 0.00007 0.00003
Ba3 -0.00940 0.00897 0.01138
Ba4 0.00014 0.00098 -0.00215
Ba5 0.00084 0.00346 -0.00014
Ba6 0.00070 -0.00090 0.00007
Ba7 -0.00101 -0.00009 0.00071
Ba8 0.00007 0.00054 -0.00041
Ba9 0.00018 0.00025 0.00138
Ba10 -0.00053 -0.00303 -0.00080
Ba11 0.00041 -0.00004 -0.00092
Ba12 -0.00013 -0.00092 -0.00073
Ba13 -0.00170 0.00054 0.00053
Ba14 -0.00009 0.00007 0.00037
Ba15 0.00007 -0.00040 0.00027
Ba16 -0.00006 0.00065 -0.00059
Ba17 0.00037 -0.00077 -0.00174
Ba18 0.00034 -0.00023 0.00206
Ba19 0.00028 -0.00128 0.00107
Ba20 -0.00027 -0.00052 -0.00074
Ba21 -0.00079 0.00106 -0.00005
Ba22 0.00084 0.00142 -0.00142
Ba23 0.00030 -0.00027 0.00094
Ba24 -0.00028 -0.00071 -0.00120

Si6 moved by 0.00016 0.01495 0.00123
Si1 0.00159 0.00180 -0.00039
Si2 -0.00009 0.00358 0.00056
Si3 0.00083 -0.00031 -0.00011
Si4 -0.00005 -0.00271 0.00119
Si5 -0.00099 0.00063 0.00033
Si6 -0.00338 -0.17155 -0.02645
Si7 0.00201 0.00118 0.00077
Si8 0.00019 0.00089 0.00313
Si9 -0.00143 0.00453 -0.00141
Si10 0.00153 -0.00138 -0.00146
Si11 -0.00021 0.00083 0.00169
Si12 0.00078 0.00167 -0.00068
Si13 -0.00074 0.00055 0.00112
Si14 0.00045 0.00032 0.00049
Si15 0.00002 -0.00052 0.00083
Si16 0.00045 0.00194 -0.00063
Si17 0.00004 0.00069 -0.00007
Si18 -0.00058 0.00280 -0.00050
Ti1 -0.00820 0.01644 -0.01173
Ti2 0.00009 0.00127 -0.00212
Ti3 0.02012 0.03789 0.00042
Ti4 -0.00442 0.00564 -0.00081
Ti5 0.00100 -0.00112 0.00127
Ti6 0.00013 -0.00086 0.00064
Ti7 0.00026 -0.00129 0.00818
Ti8 0.00034 0.00155 -0.00188
Ti9 -0.01753 0.07307 0.00828
Ti10 -0.00128 0.00169 -0.00087
Ti11 0.00111 0.00124 0.00169
Ti12 0.00016 0.00073 -0.00044
Ti13 0.00155 0.00220 -0.00087
Ti14 -0.00009 0.00166 -0.00003
Ti15 0.01853 0.00954 0.00546
Ti16 -0.00084 -0.00032 -0.00152
Ti17 -0.00073 -0.00068 0.00207
Ti18 -0.00050 -0.00012 0.00328
Ba1 -0.00221 -0.00026 0.00068
Ba2 -0.00007 0.00005 0.00011
Ba3 -0.00753 0.00588 0.01008
Ba4 0.00016 0.00091 -0.00158
Ba5 0.00095 0.00338 -0.00038
Ba6 0.00066 -0.00086 0.00013
Ba7 -0.00192 -0.00023 0.00125
Ba8 -0.00020 0.00092 -0.00007
Ba9 0.00015 0.00019 0.00143
Ba10 -0.00067 -0.00287 -0.00083
Ba11 0.00027 0.00030 0.00103
Ba12 0.00011 -0.00080 -0.00068
Ba13 -0.00176 0.00043 0.00068
Ba14 -0.00013 0.00009 0.00039
Ba15 0.00064 -0.00042 -0.00033
Ba16 0.00001 0.00011 -0.00046
Ba17 0.00040 -0.00101 -0.00139
Ba18 0.00035 -0.00021 0.00193
Ba19 0.00084 -0.00003 0.00092
Ba20 -0.00020 -0.00048 -0.00101
Ba21 -0.00081 0.00110 0.00005
Ba22 0.00094 0.00115 -0.00204
Ba23 0.00023 -0.00051 0.00088
Ba24 -0.00030 -0.00026 -0.00020

Si6 moved by -0.00016 -0.01495 -0.00123
Si1 0.00137 0.00185 -0.00052
Si2 -0.00063 -0.00329 -0.00091
Si3 -0.00023 -0.00036 -0.00086
Si4 -0.00027 -0.00244 0.00078
Si5 0.00127 0.00007 -0.00057
Si6 0.00452 0.16926 0.02545
Si7 -0.00179 0.00051 0.00005
Si8 -0.00080 -0.00130 -0.00279
Si9 0.00136 -0.00471 0.00058
Si10 0.00155 -0.00140 -0.00144
Si11 0.00030 0.00022 0.00149
Si12 -0.00157 -0.00113 0.00072
Si13 -0.00068 0.00002 0.00115
Si14 0.00065 0.00012 0.00015
Si15 -0.00016 -0.00050 0.00093
Si16 -0.00073 -0.00269 0.00018
Si17 -0.00069 -0.00155 0.00069
Si18 0.00241 -0.00234 0.00056
Ti1 0.00921 -0.01592 0.01154
Ti2 -0.00046 0.00093 0.00274
Ti3 -0.02066 -0.03891 0.00242
Ti4 0.00301 -0.00446 -0.00173
Ti5 -0.00009 0.00223 0.00109
Ti6 0.00094 0.00014 0.00024
Ti7 0.00018 -0.00160 -0.00973
Ti8 0.00091 -0.00220 0.00138
Ti9 0.01585 -0.07088 -0.00877
Ti10 0.00100 -0.00036 -0.00138
Ti11 -0.00123 -0.00093 -0.00334
Ti12 0.00128 0.00058 -0.00056
Ti13 0.00094 0.00065 0.00036
Ti14 0.00165 -0.00044 0.00010
Ti15 -0.01812 -0.01048 -0.00391
Ti16 -0.00182 -0.00001 -0.00250
Ti17 -0.00022 -0.00053 -0.00076
Ti18 -0.00155 -0.00088 0.00155
Ba1 -0.00267 -0.00043 0.00099
Ba2 -0.00014 0.00007 -0.00001
Ba3 0.00789 -0.00547 -0.01012
Ba4 -0.00007 0.00064 -0.00192
Ba5 0.00080 0.00321 -0.00030
Ba6 0.00066 -0.00092 0.00010
Ba7 -0.00175 0.00040 0.00076
Ba8 -0.00013 0.00036 -0.00054
Ba9 0.00022 0.00023 0.00129
Ba10 -0.00048 -0.00307 -0.00084
Ba11 0.00038 -0.00136 -0.00092
Ba12 -0.00044 -0.00043 -0.00101
Ba13 -0.00170 0.00009 0.00076
Ba14 -0.00021 0.00008 0.00050
Ba15 -0.00001 0.00031 0.00016
Ba16 0.00034 0.00019 -0.00120
Ba17 0.00017 -0.00117 -0.00143
Ba18 0.00037 -0.00012 0.00192
Ba19 -0.00049 -0.00071 0.00039
Ba20 -0.00011 -0.00054 -0.00080
Ba21 -0.00076 0.00102 -0.00006
Ba22 0.00108 0.00150 -0.00145
Ba23 0.00044 -0.00033 0.00079
Ba24 -0.00009 -0.00085 -0.00148

Si6 moved by 0.00254 0.00424 0.01416
Si1 0.00157 0.00180 -0.00043
Si2 -0.00053 0.00108 0.00325
Si3 0.00134 0.00141 -0.00190
Si4 0.00082 -0.00117 0.00288
Si5 0.00170 -0.00012 0.00327
Si6 -0.04133 -0.06511 -0.11072
Si7 0.00199 0.00139 0.00147
Si8 -0.00150 0.00245 0.00493
Si9 -0.00013 0.00129 -0.00042
Si10 0.00157 -0.00144 -0.00152
Si11 -0.00001 0.00053 0.00210
Si12 0.00020 0.00062 -0.00007
Si13 -0.00092 -0.00007 0.00153
Si14 0.00039 0.00019 0.00044
Si15 0.00002 -0.00065 0.00084
Si16 0.00019 -0.00016 -0.00091
Si17 -0.00042 -0.00116 0.00042
Si18 0.00176 0.00092 0.00045
Ti1 0.00942 -0.00780 0.00631
Ti2 0.00252 0.00170 -0.00061
Ti3 0.00311 0.01017 0.00086
Ti4 0.01973 -0.00139 0.01969
Ti5 -0.00864 0.00222 0.00202
Ti6 0.00043 -0.00047 0.00086
Ti7 0.00579 0.00818 0.04188
Ti8 -0.00014 0.00088 -0.00046
Ti9 -0.00663 0.02323 0.00208
Ti10 -0.00031 0.00079 -0.00185
Ti11 -0.00009 0.00036 -0.00015
Ti12 0.00072 0.00129 -0.00041
Ti13 0.00157 0.00168 -0.00051
Ti14 -0.00025 0.00099 0.00008
Ti15 0.01943 0.00798 0.00627
Ti16 -0.00119 0.00022 -0.00183
Ti17 0.00110 -0.00017 0.00113
Ti18 -0.00119 -0.00078 0.00237
Ba1 -0.00216 0.00026 0.00034
Ba2 -0.00003 0.00004 0.00004
Ba3 -0.01007 0.00996 0.01636
Ba4 -0.00017 0.00054 -0.00168
Ba5 0.00095 0.00333 -0.00027
Ba6 0.00065 -0.00083 0.00014
Ba7 -0.00234 -0.00037 0.00074
Ba8 -0.00002 0.00057 -0.00076
Ba9 0.00016 0.00025 0.00131
Ba10 -0.00066 -0.00283 -0.00066
Ba11 0.00051 -0.00002 0.00296
Ba12 -0.00031 -0.00096 -0.00053
Ba13 -0.00169 0.00004 0.00072
Ba14 -0.00019 0.00009 0.00043
Ba15 0.00056 -0.00058 -0.00026
Ba16 0.00024 -0.00012 -0.00065
Ba17 0.00011 -0.00122 -0.00123
Ba18 0.00041 -0.00020 0.00197
Ba19 0.00093 -0.00002 0.00017
Ba20 -0.00022 -0.00048 -0.00089
Ba21 -0.00078 0.00103 -0.00004
Ba22 0.00114 0.00141 -0.00193
Ba23 0.00072 -0.00076 0.00054
Ba24 0.00013 -0.00004 -0.00015

Si6 moved by -0.00254 -0.00424 -0.01416
Si1 0.00139 0.00185 -0.00048
Si2 -0.00020 -0.00077 -0.00357
Si3 -0.00081 -0.00209 0.00093
Si4 -0.00111 -0.00397 -0.00095
Si5 -0.00140 0.00080 -0.00344
Si6 0.04141 0.06299 0.11002
Si7 -0.00175 0.00023 -0.00063
Si8 0.00086 -0.00285 -0.00456
Si9 0.00005 -0.00136 -0.00042
Si10 0.00152 -0.00134 -0.00137
Si11 0.00009 0.00051 0.00109
Si12 -0.00102 -0.00011 0.00012
Si13 -0.00050 0.00064 0.00075
Si14 0.00070 0.00024 0.00021
Si15 -0.00015 -0.00037 0.00091
Si16 -0.00049 -0.00064 0.00048
Si17 -0.00024 0.00029 0.00021
Si18 0.00011 -0.00046 -0.00038
Ti1 -0.00882 0.00871 -0.00722
Ti2 -0.00288 0.00056 0.00117
Ti3 -0.00224 -0.00942 0.00190
Ti4 -0.02259 0.00281 -0.02290
Ti5 0.00946 -0.00105 0.00018
Ti6 0.00063 -0.00021 0.00003
Ti7 -0.00496 -0.01028 -0.04098
Ti8 0.00142 -0.00146 -0.00006
Ti9 0.00582 -0.02469 -0.00346
Ti10 0.00005 0.00056 -0.00044
Ti11 -0.00007 -0.00001 -0.00154
Ti12 0.00076 0.00003 -0.00057
Ti13 0.00089 0.00117 0.00000
Ti14 0.00180 0.00017 -0.00002
Ti15 -0.01892 -0.00866 -0.00484
Ti16 -0.00148 -0.00055 -0.00219
Ti17 -0.00200 -0.00101 0.00022
Ti18 -0.00087 -0.00021 0.00246
Ba1 -0.00273 -0.00096 0.00134
Ba2 -0.00018 0.00008 0.00007
Ba3 0.01063 -0.00981 -0.01650
Ba4 0.00026 0.00101 -0.00182
Ba5 0.00080 0.00326 -0.00041
Ba6 0.00068 -0.00094 0.00009
Ba7 -0.00133 0.00052 0.00126
Ba8 -0.00031 0.00070 0.00016
Ba9 0.00021 0.00017 0.00141
Ba10 -0.00049 -0.00312 -0.00101
Ba11 0.00014 -0.00097 -0.00298
Ba12 -0.00003 -0.00028 -0.00115
Ba13 -0.00177 0.00048 0.00072
Ba14 -0.00015 0.00009 0.00046
Ba15 0.00007 0.00047 0.00009
Ba16 0.00012 0.00041 -0.00101
Ba17 0.00046 -0.00096 -0.00160
Ba18 0.00031 -0.00013 0.00188
Ba19 -0.00060 -0.00072 0.00113
Ba20 -0.00009 -0.00054 -0.00092
Ba21 -0.00080 0.00109 0.00003
Ba22 0.00088 0.00124 -0.00155
Ba23 -0.00004 -0.00008 0.00114
Ba24 -0.00052 -0.00106 -0.00151

Si7 moved by 0.01494 0.00002 0.00136
Si1 0.00139 0.00184 -0.00028
Si2 -0.00053 0.00026 0.00037
Si3 0.01005 -0.01334 -0.01746
Si4 0.00298 0.00203 -0.00727
Si5 0.00093 -0.00020 -0.00117
Si6 0.00073 0.00132 0.00181
Si7 -0.10809 -0.00507 -0.00210
Si8 -0.00029 -0.00026 0.00014
Si9 0.00307 -0.00081 0.00004
Si10 0.00135 -0.00145 -0.00128
Si11 0.00008 0.00049 0.00166
Si12 -0.00015 0.00036 -0.00017
Si13 -0.00068 -0.00037 0.00129
Si14 0.00073 0.00049 0.00013
Si15 0.00038 0.00005 0.00080
Si16 -0.00022 -0.00026 -0.00046
Si17 0.00034 -0.00037 -0.00015
Si18 0.00109 0.00062 0.00054
Ti1 0.00221 -0.00130 -0.00349
Ti2 -0.00129 0.00060 0.00078
Ti3 0.02546 0.00489 0.03197
Ti4 0.00702 0.01031 0.00084
Ti5 -0.00003 0.00147 0.00268
Ti6 0.00161 0.00020 0.00095
Ti7 0.00012 -0.00085 -0.00071
Ti8 0.00187 -0.00183 0.00064
Ti9 -0.00032 -0.00071 -0.00082
Ti10 0.00008 0.00088 -0.00110
Ti11 0.00007 0.00038 -0.00089
Ti12 0.00034 0.00077 -0.00029
Ti13 0.00161 0.00319 0.00080
Ti14 0.00028 -0.00056 -0.00025
Ti15 0.00208 -0.00090 -0.00030
Ti16 -0.00087 0.00056 -0.00257
Ti17 -0.00057 -0.00003 0.00062
Ti18 0.00643 0.00725 -0.00417
Ba1 -0.00255 -0.00010 0.00071
Ba2 -0.00006 -0.00004 0.00000
Ba3 0.02514 -0.00905 0.00784
Ba4 -0.00002 0.00084 -0.00186
Ba5 0.00115 0.00330 -0.00021
Ba6 0.00064 -0.00084 0.00004
Ba7 0.01229 -0.00925 -0.00929
Ba8 -0.00022 0.00053 -0.00028
Ba9 0.00017 0.00024 0.00130
Ba10 -0.00062 -0.00275 -0.00102
Ba11 0.00170 0.00192 -0.00090
Ba12 -0.00012 -0.00064 -0.00073
Ba13 -0.00184 0.00023 0.00071
Ba14 -0.00016 0.00004 0.00045
Ba15 0.00048 0.00033 0.00014
Ba16 0.00009 0.00003 -0.00068
Ba17 0.00040 -0.00107 -0.00137
Ba18 0.00028 -0.00028 0.00200
Ba19 -0.00001 -0.00123 0.00028
Ba20 -0.00006 -0.00050 -0.00109
Ba21 -0.00082 0.00111 0.00005
Ba22 0.00139 0.00146 -0.00134
Ba23 0.00370 0.00648 0.00481
Ba24 -0.00022 -0.00043 -0.00069

Si7 moved by -0.01494 -0.00002 -0.00136
Si1 0.00156 0.00182 -0.00063
Si2 -0.00021 -0.00001 -0.00069
Si3 -0.00942 0.01283 0.01706
Si4 -0.00344 -0.00751 0.00949
Si5 -0.00068 0.00086 0.00090
Si6 -0.00044 -0.00230 -0.00104
Si7 0.10934 0.00716 0.00119
Si8 -0.00030 -0.00017 0.00016
Si9 -0.00319 0.00068 -0.00087
Si10 0.00173 -0.00133 -0.00162
Si11 0.00000 0.00055 0.00152
Si12 -0.00066 0.00017 0.00021
Si13 -0.00074 0.00094 0.00098
Si14 0.00037 -0.00004 0.00052
Si15 -0.00051 -0.00106 0.00092
Si16 -0.00008 -0.00054 0.00005
Si17 -0.00098 -0.00049 0.00078
Si18 0.00079 -0.00017 -0.00049
Ti1 -0.00172 0.00233 0.00264
Ti2 0.00085 0.00164 -0.00005
Ti3 -0.02410 -0.00386 -0.02822
Ti4 -0.00894 -0.00900 -0.00353
Ti5 0.00071 -0.00030 -0.00026
Ti6 -0.00054 -0.00102 -0.00003
Ti7 0.00024 -0.00192 -0.00120
Ti8 -0.00062 0.00122 -0.00118
Ti9 -0.00031 -0.00113 -0.00041
Ti10 -0.00035 0.00045 -0.00116
Ti11 -0.00022 -0.00011 -0.00079
Ti12 0.00110 0.00053 -0.00072
Ti13 0.00089 -0.00034 -0.00130
Ti14 0.00128 0.00178 0.00028
Ti15 -0.00194 0.00003 0.00186
Ti16 -0.00178 -0.00084 -0.00148
Ti17 -0.00040 -0.00116 0.00068
Ti18 -0.00877 -0.00872 0.00963
Ba1 -0.00232 -0.00059 0.00097
Ba2 -0.00015 0.00016 0.00010
Ba3 -0.02628 0.01002 -0.00799
Ba4 0.00011 0.00072 -0.00163
Ba5 0.00060 0.00329 -0.00047
Ba6 0.00068 -0.00094 0.00018
Ba7 -0.01556 0.00907 0.01092
Ba8 -0.00011 0.00074 -0.00032
Ba9 0.00020 0.00018 0.00143
Ba10 -0.00053 -0.00319 -0.00065
Ba11 -0.00103 -0.00300 0.00104
Ba12 -0.00022 -0.00059 -0.00095
Ba13 -0.00162 0.00028 0.00074
Ba14 -0.00018 0.00013 0.00043
Ba15 0.00014 -0.00044 -0.00030
Ba16 0.00026 0.00027 -0.00098
Ba17 0.00017 -0.00111 -0.00145
Ba18 0.00045 -0.00005 0.00185
Ba19 0.00035 0.00050 0.00103
Ba20 -0.00024 -0.00051 -0.00072
Ba21 -0.00076 0.00101 -0.00006
Ba22 0.00063 0.00120 -0.00218
Ba23 -0.00298 -0.00743 -0.00322
Ba24 -0.00017 -0.00067 -0.00097

Si7 moved by 0.00016 0.01495 0.00123
Si1 0.00149 0.00203 0.00001
Si2 -0.00114 0.00007 0.00010
Si3 -0.01604 0.01893 0.01952
Si4 0.00355 0.01785 -0.02306
Si5 0.00012 0.00136 0.00091
Si6 0.00064 -0.00018 0.00092
Si7 -0.00456 -0.11446 -0.02597
Si8 -0.00013 -0.00005 -0.00007
Si9 -0.00083 0.00087 -0.00136
Si10 0.00154 -0.00126 -0.00133
Si11 0.00007 0.00068 0.00148
Si12 -0.00037 0.00040 0.00021
Si13 -0.00064 0.00098 0.00080
Si14 0.00020 0.00004 0.00021
Si15 0.00088 0.00181 0.00039
Si16 -0.00004 -0.00021 0.00010
Si17 -0.00039 -0.00015 -0.00074
Si18 0.00079 0.00041 0.00119
Ti1 -0.00139 0.00042 -0.00056
Ti2 0.00043 0.00168 -0.00284
Ti3 0.00599 -0.00010 0.00854
Ti4 0.00808 0.03921 0.01209
Ti5 -0.00079 0.00069 0.00331
Ti6 0.00348 -0.00507 0.00295
Ti7 0.00082 -0.00191 -0.00016
Ti8 0.00080 -0.00069 0.00009
Ti9 -0.00090 -0.00088 -0.00092
Ti10 0.00019 0.00081 -0.00047
Ti11 0.00016 0.00027 -0.00089
Ti12 0.00091 0.00110 -0.00053
Ti13 0.00176 0.00259 -0.00092
Ti14 0.00089 0.00063 -0.00017
Ti15 0.00010 0.00129 0.00193
Ti16 -0.00080 0.00018 -0.00231
Ti17 -0.00082 -0.00041 0.00037
Ti18 0.01294 0.01408 -0.00946
Ba1 -0.00347 -0.00054 0.00077
Ba2 -0.00006 0.00008 -0.00004
Ba3 -0.00584 0.00390 -0.00036
Ba4 -0.00012 0.00072 -0.00139
Ba5 0.00096 0.00279 -0.00066
Ba6 0.00073 -0.00089 0.00012
Ba7 -0.01190 0.00353 0.00925
Ba8 0.00004 0.00052 -0.00009
Ba9 0.00008 0.00019 0.00133
Ba10 -0.00035 -0.00327 -0.00147
Ba11 0.00021 -0.00015 -0.00067
Ba12 -0.00008 -0.00072 -0.00097
Ba13 -0.00200 0.00044 0.00098
Ba14 -0.00007 0.00013 0.00040
Ba15 0.00032 0.00096 -0.00047
Ba16 0.00010 0.00024 -0.00075
Ba17 0.00022 -0.00094 -0.00138
Ba18 0.00036 -0.00015 0.00204
Ba19 0.00041 0.00080 0.00008
Ba20 -0.00021 -0.00062 -0.00080
Ba21 -0.00082 0.00105 0.00003
Ba22 0.00062 0.00170 -0.00094
Ba23 0.00413 0.00789 0.01250
Ba24 -0.00029 -0.00064 -0.00087

Si7 moved by -0.00016 -0.01495 -0.00123
Si1 0.00147 0.00162 -0.00092
Si2 0.00037 0.00019 -0.00043
Si3 0.01600 -0.01947 -0.01951
Si4 -0.00364 -0.02230 0.02384
Si5 0.00018 -0.00069 -0.00122
Si6 -0.00033 -0.00084 -0.00015
Si7 0.00523 0.11331 0.02655
Si8 -0.00045 -0.00038 0.00036
Si9 0.00068 -0.00099 0.00051
Si10 0.00154 -0.00152 -0.00157
Si11 0.00002 0.00036 0.00169
Si12 -0.00044 0.00013 -0.00018
Si13 -0.00079 -0.00041 0.00147
Si14 0.00089 0.00040 0.00045
Si15 -0.00102 -0.00283 0.00139
Si16 -0.00027 -0.00058 -0.00052
Si17 -0.00025 -0.00073 0.00137
Si18 0.00106 0.00008 -0.00111
Ti1 0.00193 0.00063 -0.00035
Ti2 -0.00083 0.00056 0.00348
Ti3 -0.00526 0.00086 -0.00609
Ti4 -0.00918 -0.03551 -0.01427
Ti5 0.00148 0.00047 -0.00081
Ti6 -0.00243 0.00444 -0.00211
Ti7 -0.00045 -0.00086 -0.00173
Ti8 0.00049 0.00012 -0.00055
Ti9 0.00026 -0.00096 -0.00031
Ti10 -0.00047 0.00053 -0.00179
Ti11 -0.00030 0.00001 -0.00080
Ti12 0.00052 0.00020 -0.00047
Ti13 0.00075 0.00025 0.00044
Ti14 0.00065 0.00055 0.00023
Ti15 0.00005 -0.00216 -0.00036
Ti16 -0.00187 -0.00054 -0.00167
Ti17 -0.00015 -0.00076 0.00093
Ti18 -0.01539 -0.01525 0.01481
Ba1 -0.00138 -0.00014 0.00093
Ba2 -0.00015 0.00004 0.00014
Ba3 0.00591 -0.00350 0.00060
Ba4 0.00020 0.00083 -0.00210
Ba5 0.00079 0.00380 -0.00002
Ba6 0.00059 -0.00088 0.00010
Ba7 0.00839 -0.00330 -0.00739
Ba8 -0.00037 0.00075 -0.00051
Ba9 0.00029 0.00023 0.00139
Ba10 -0.00081 -0.00268 -0.00018
Ba11 0.00042 -0.00094 0.00079
Ba12 -0.00025 -0.00052 -0.00071
Ba13 -0.00144 0.00008 0.00046
Ba14 -0.00027 0.00004 0.00049
Ba15 0.00030 -0.00104 0.00031
Ba16 0.00025 0.00007 -0.00091
Ba17 0.00036 -0.00124 -0.00145
Ba18 0.00036 -0.00017 0.00181
Ba19 -0.00008 -0.00152 0.00122
Ba20 -0.00010 -0.00040 -0.00102
Ba21 -0.00076 0.00108 -0.00004
Ba22 0.00140 0.00096 -0.00254
Ba23 -0.00359 -0.00897 -0.01123
Ba24 -0.00011 -0.00046 -0.00079

Si7 moved by 0.00254 0.00424 0.01416
Si1 0.00149 0.00205 -0.00070
Si2 0.00013 0.00087 0.00107
Si3 -0.02221 0.02217 0.03210
Si4 -0.00685 -0.01481 0.02099
Si5 -0.00057 0.00175 0.00346
Si6 0.00087 0.00016 0.00159
Si7 -0.00821 -0.04593 -0.15181
Si8 0.00003 -0.00008 0.00002
Si9 -0.00005 0.00095 -0.00068
Si10 0.00160 -0.00147 -0.00158
Si11 -0.00009 0.00053 0.00171
Si12 0.00005 -0.00013 0.00016
Si13 -0.00032 0.00112 0.00068
Si14 0.00047 0.00022 0.00021
Si15 0.00015 -0.00018 0.00028
Si16 -0.00052 -0.00006 -0.00017
Si17 -0.00107 -0.00064 0.00075
Si18 0.00102 -0.00018 0.00076
Ti1 -0.00122 0.00019 0.00120
Ti2 -0.00242 0.00182 0.00692
Ti3 0.03081 0.00344 0.04540
Ti4 0.00375 0.01513 0.00537
Ti5 -0.00005 0.00349 0.00434
Ti6 -0.00042 0.00164 0.00060
Ti7 0.00013 -0.00225 -0.00092
Ti8 0.00203 -0.00184 0.00087
Ti9 -0.00044 -0.00026 -0.00080
Ti10 0.00002 0.00064 -0.00081
Ti11 0.00008 0.00036 -0.00077
Ti12 0.00063 0.00125 -0.00017
Ti13 0.00158 0.00276 -0.00088
Ti14 0.00020 0.00038 -0.00032
Ti15 0.00038 0.00048 0.00026
Ti16 -0.00061 -0.00136 -0.00082
Ti17 -0.00064 -0.00109 0.00061
Ti18 -0.00417 -0.00354 0.01081
Ba1 -0.00149 -0.00091 0.00224
Ba2 -0.00008 0.00013 -0.00001
Ba3 0.01420 -0.00404 0.00415
Ba4 0.00012 0.00060 -0.00170
Ba5 0.00049 0.00290 0.00002
Ba6 0.00065 -0.00088 0.00015
Ba7 -0.01255 0.00557 0.00747
Ba8 -0.00007 0.00061 -0.00024
Ba9 0.00016 0.00007 0.00139
Ba10 -0.00050 -0.00304 -0.00094
Ba11 0.00000 0.00084 -0.00086
Ba12 -0.00036 -0.00059 -0.00143
Ba13 -0.00188 0.00070 0.00084
Ba14 -0.00007 0.00003 0.00047
Ba15 0.00058 0.00039 -0.00022
Ba16 0.00013 0.00035 -0.00061
Ba17 0.00034 -0.00091 -0.00129
Ba18 0.00032 -0.00022 0.00190
Ba19 0.00073 -0.00018 -0.00019
Ba20 -0.00025 -0.00048 -0.00087
Ba21 -0.00082 0.00105 0.00003
Ba22 0.00092 0.00166 -0.00148
Ba23 0.00405 0.00955 0.01243
Ba24 -0.00014 -0.00076 -0.00102

Si7 moved by -0.00254 -0.00424 -0.01416
Si1 0.00147 0.00159 -0.00021
Si2 -0.00090 -0.00058 -0.00135
Si3 0.02110 -0.02148 -0.03092
Si4 0.00691 0.01054 -0.01971
Si5 0.00086 -0.00107 -0.00373
Si6 -0.00062 -0.00114 -0.00087
Si7 0.00795 0.04512 0.14895
Si8 -0.00062 -0.00036 0.00027
Si9 -0.00009 -0.00104 -0.00017
Si10 0.00149 -0.00131 -0.00131
Si11 0.00019 0.00051 0.00147
Si12 -0.00088 0.00067 -0.00012
Si13 -0.00111 -0.00056 0.00160
Si14 0.00061 0.00021 0.00044
Si15 -0.00027 -0.00083 0.00147
Si16 0.00021 -0.00073 -0.00024
Si17 0.00041 -0.00023 -0.00016
Si18 0.00087 0.00062 -0.00070
Ti1 0.00173 0.00082 -0.00205
Ti2 0.00206 0.00042 -0.00613
Ti3 -0.02813 -0.00244 -0.04030
Ti4 -0.00554 -0.01343 -0.00807
Ti5 0.00080 -0.00220 -0.00177
Ti6 0.00156 -0.00247 0.00031
Ti7 0.00029 -0.00053 -0.00100
Ti8 -0.00077 0.00120 -0.00136
Ti9 -0.00020 -0.00158 -0.00045
Ti10 -0.00028 0.00070 -0.00146
Ti11 -0.00024 -0.00009 -0.00091
Ti12 0.00080 0.00005 -0.00084
Ti13 0.00091 0.00004 0.00038
Ti14 0.00138 0.00084 0.00035
Ti15 -0.00022 -0.00138 0.00126
Ti16 -0.00202 0.00110 -0.00320
Ti17 -0.00035 -0.00011 0.00068
Ti18 0.00223 0.00278 -0.00602
Ba1 -0.00335 0.00022 -0.00053
Ba2 -0.00013 -0.00001 0.00011
Ba3 -0.01414 0.00458 -0.00384
Ba4 -0.00002 0.00095 -0.00180
Ba5 0.00126 0.00371 -0.00071
Ba6 0.00068 -0.00090 0.00008
Ba7 0.00906 -0.00547 -0.00548
Ba8 -0.00028 0.00065 -0.00038
Ba9 0.00021 0.00035 0.00133
Ba10 -0.00065 -0.00291 -0.00072
Ba11 0.00064 -0.00195 0.00099
Ba12 0.00003 -0.00065 -0.00025
Ba13 -0.00157 -0.00018 0.00060
Ba14 -0.00026 0.00014 0.00041
Ba15 0.00004 -0.00049 0.00006
Ba16 0.00023 -0.00004 -0.00105
Ba17 0.00022 -0.00127 -0.00154
Ba18 0.00041 -0.00012 0.00195
Ba19 -0.00037 -0.00055 0.00150
Ba20 -0.00007 -0.00053 -0.00094
Ba21 -0.00076 0.00108 -0.00004
Ba22 0.00109 0.00100 -0.00200
Ba23 -0.00360 -0.01093 -0.01126
Ba24 -0.00026 -0.00033 -0.00064

Si8 moved by 0.01494 0.00002 0.00136
Si1 0.00141 0.00176 -0.00040
Si2 -0.00068 -0.00175 0.00015
Si3 0.00096 -0.00109 -0.00060
Si4 -0.00003 -0.00268 0.00113
Si5 0.00402 0.00416 0.00147
Si6 0.00082 0.00037 -0.00080
Si7 0.00011 0.00096 0.00071
Si8 -0.14818 -0.00687 -0.00607
Si9 -0.00016 0.00045 -0.00036
Si10 0.00155 -0.00131 -0.00155
Si11 0.00503 -0.00336 0.00204
Si12 0.00076 0.00076 -0.00008
Si13 -0.00071 0.00024 0.00125
Si14 0.00058 0.00199 0.00056
Si15 0.00002 -0.00024 0.00064
Si16 0.00071 -0.00046 -0.00122
Si17 -0.00067 -0.00035 0.00034
Si18 0.00245 -0.00031 0.00086
Ti1 0.00164 -0.00201 -0.00103
Ti2 0.00065 0.00255 0.00066
Ti3 0.00061 0.00048 0.00134
Ti4 -0.00120 -0.00017 -0.00118
Ti5 0.00577 0.01738 0.01450
Ti6 0.00026 -0.00091 -0.00041
Ti7 0.03647 -0.03127 -0.00885
Ti8 0.00142 -0.00032 -0.00060
Ti9 0.00040 -0.00014 -0.00838
Ti10 0.00534 -0.01190 0.00928
Ti11 0.04407 0.03158 -0.00107
Ti12 0.00244 -0.00096 0.00078
Ti13 0.00085 0.00092 -0.00030
Ti14 0.00285 0.00146 -0.00048
Ti15 0.00179 0.00098 0.00217
Ti16 -0.00067 -0.00036 -0.00126
Ti17 0.03040 -0.00045 0.00098
Ti18 -0.00111 -0.00021 0.00195
Ba1 -0.00249 -0.00032 0.00081
Ba2 -0.00031 -0.00005 0.00001
Ba3 0.00004 0.00004 -0.00005
Ba4 -0.00035 0.00082 -0.00140
Ba5 0.00088 0.00331 -0.00042
Ba6 0.00092 -0.00093 0.00037
Ba7 -0.00191 -0.00003 0.00116
Ba8 0.00157 0.00279 -0.00408
Ba9 0.00032 0.00027 0.00127
Ba10 -0.00055 -0.00302 -0.00084
Ba11 0.00033 -0.00040 0.00012
Ba12 -0.00001 -0.00061 -0.00074
Ba13 -0.00169 0.00016 0.00075
Ba14 -0.00018 0.00005 0.00029
Ba15 0.00019 0.00033 -0.00025
Ba16 0.00187 -0.00103 -0.00382
Ba17 0.00021 -0.00112 -0.00144
Ba18 0.00033 -0.00011 0.00189
Ba19 0.00019 -0.00033 0.00098
Ba20 -0.00060 0.00011 -0.00020
Ba21 -0.00115 0.00116 0.00002
Ba22 0.00091 0.00136 -0.00163
Ba23 0.00058 -0.00055 0.00083
Ba24 0.00093 -0.00078 0.00015

Si8 moved by -0.01494 -0.00002 -0.00136
Si1 0.00155 0.00189 -0.00051
Si2 -0.00011 0.00198 -0.00045
Si3 -0.00039 0.00042 -0.00033
Si4 -0.00028 -0.00250 0.00083
Si5 -0.00376 -0.00349 -0.00171
Si6 -0.00055 -0.00134 0.00153
Si7 0.00015 0.00072 0.00011
Si8 0.14652 0.00618 0.00777
Si9 0.00006 -0.00058 -0.00046
Si10 0.00154 -0.00147 -0.00135
Si11 -0.00494 0.00443 0.00118
Si12 -0.00161 -0.00024 0.00014
Si13 -0.00072 0.00033 0.00102
Si14 0.00051 -0.00155 0.00006
Si15 -0.00016 -0.00079 0.00111
Si16 -0.00101 -0.00035 0.00081
Si17 0.00001 -0.00052 0.00031
Si18 -0.00055 0.00082 -0.00074
Ti1 -0.00107 0.00304 0.00017
Ti2 -0.00105 -0.00032 -0.00006
Ti3 0.00036 0.00047 0.00129
Ti4 -0.00052 0.00144 -0.00146
Ti5 -0.00492 -0.01621 -0.01212
Ti6 0.00081 0.00020 0.00130
Ti7 -0.03463 0.02690 0.00654
Ti8 -0.00016 -0.00029 0.00010
Ti9 -0.00102 -0.00167 0.00690
Ti10 -0.00552 0.01337 -0.01168
Ti11 -0.04228 -0.02953 -0.00069
Ti12 -0.00102 0.00227 -0.00182
Ti13 0.00166 0.00193 -0.00022
Ti14 -0.00132 -0.00021 0.00052
Ti15 -0.00167 -0.00191 -0.00070
Ti16 -0.00200 0.00000 -0.00275
Ti17 -0.03412 -0.00076 -0.00035
Ti18 -0.00093 -0.00077 0.00286
Ba1 -0.00239 -0.00037 0.00085
Ba2 0.00010 0.00018 0.00010
Ba3 0.00006 0.00041 0.00028
Ba4 0.00044 0.00074 -0.00210
Ba5 0.00087 0.00328 -0.00026
Ba6 0.00040 -0.00085 -0.00016
Ba7 -0.00176 0.00019 0.00085
Ba8 -0.00186 -0.00154 0.00354
Ba9 0.00005 0.00015 0.00145
Ba10 -0.00061 -0.00292 -0.00084
Ba11 0.00032 -0.00068 0.00002
Ba12 -0.00033 -0.00060 -0.00094
Ba13 -0.00177 0.00036 0.00068
Ba14 -0.00016 0.00012 0.00060
Ba15 0.00042 -0.00045 0.00008
Ba16 -0.00150 0.00130 0.00216
Ba17 0.00037 -0.00106 -0.00139
Ba18 0.00040 -0.00022 0.00195
Ba19 0.00016 -0.00041 0.00033
Ba20 0.00031 -0.00113 -0.00161
Ba21 -0.00043 0.00096 -0.00002
Ba22 0.00110 0.00130 -0.00185
Ba23 0.00010 -0.00030 0.00085
Ba24 -0.00117 -0.00035 -0.00175

Si8 moved by 0.00016 0.01495 0.00123
Si1 0.00149 0.00193 -0.00043
Si2 0.00019 0.00430 0.00037
Si3 0.00160 0.00036 0.00002
Si4 -0.00031 -0.00262 0.00085
Si5 -0.00077 0.00287 0.00052
Si6 -0.00065 0.00060 0.00337
Si7 0.00007 0.00098 0.00052
Si8 -0.00786 -0.13769 -0.01362
Si9 0.00027 -0.00029 -0.00046
Si10 0.00147 -0.00147 -0.00145
Si11 -0.00006 0.00311 0.00104
Si12 0.00124 0.00227 -0.00099
Si13 -0.00065 0.00038 0.00091
Si14 -0.00021 0.00413 -0.00097
Si15 -0.00101 0.00062 -0.00008
Si16 0.00000 -0.00024 -0.00056
Si17 -0.00038 -0.00067 0.00044
Si18 0.00071 0.00294 0.00021
Ti1 0.00013 0.00166 -0.00047
Ti2 -0.00033 -0.00029 -0.00065
Ti3 -0.00036 0.00136 0.00127
Ti4 -0.00112 0.00091 0.00091
Ti5 0.01258 0.02971 0.02283
Ti6 0.00075 0.00038 0.00066
Ti7 -0.02233 0.01800 0.00321
Ti8 0.00067 0.00254 0.00018
Ti9 -0.00123 -0.00100 0.00002
Ti10 -0.00993 0.02555 -0.01906
Ti11 0.02817 0.01996 -0.00165
Ti12 0.00001 0.00104 -0.00018
Ti13 0.00112 0.00066 -0.00004
Ti14 0.00110 0.00133 0.00030
Ti15 -0.00159 -0.00089 0.00103
Ti16 -0.00166 -0.00061 -0.00105
Ti17 0.00268 0.00327 0.00128
Ti18 -0.00050 -0.00048 0.00261
Ba1 -0.00242 -0.00041 0.00085
Ba2 -0.00006 0.00001 -0.00011
Ba3 -0.00007 0.00033 0.00015
Ba4 -0.00032 0.00092 -0.00172
Ba5 0.00087 0.00333 -0.00036
Ba6 0.00063 -0.00098 0.00011
Ba7 -0.00186 0.00003 0.00087
Ba8 0.00363 0.00827 -0.00735
Ba9 0.00017 0.00025 0.00135
Ba10 -0.00055 -0.00305 -0.00081
Ba11 0.00068 -0.00049 -0.00004
Ba12 -0.00022 -0.00109 -0.00115
Ba13 -0.00178 0.00037 0.00070
Ba14 -0.00018 0.00008 0.00040
Ba15 0.00018 0.00012 -0.00042
Ba16 -0.00347 0.00802 0.00750
Ba17 0.00032 -0.00105 -0.00140
Ba18 0.00039 -0.00022 0.00196
Ba19 -0.00001 -0.00032 0.00070
Ba20 0.00061 -0.00014 -0.00058
Ba21 -0.00065 0.00104 -0.00012
Ba22 0.00096 0.00135 -0.00164
Ba23 0.00048 -0.00054 0.00062
Ba24 -0.00064 -0.00043 -0.00042

Si8 moved by -0.00016 -0.01495 -0.00123
Si1 0.00147 0.00173 -0.00048
Si2 -0.00098 -0.00412 -0.00070
Si3 -0.00104 -0.00107 -0.00094
Si4 0.00000 -0.00255 0.00111
Si5 0.00106 -0.00223 -0.00075
Si6 0.00091 -0.00162 -0.00264
Si7 0.00018 0.00069 0.00031
Si8 0.00644 0.13757 0.01574
Si9 -0.00037 0.00019 -0.00036
Si10 0.00162 -0.00132 -0.00145
Si11 0.00016 -0.00202 0.00217
Si12 -0.00206 -0.00173 0.00103
Si13 -0.00078 0.00020 0.00137
Si14 0.00127 -0.00366 0.00161
Si15 0.00088 -0.00164 0.00183
Si16 -0.00030 -0.00057 0.00016
Si17 -0.00027 -0.00020 0.00019
Si18 0.00117 -0.00249 -0.00015
Ti1 0.00036 -0.00066 -0.00040
Ti2 -0.00005 0.00254 0.00128
Ti3 0.00136 -0.00042 0.00138
Ti4 -0.00059 0.00035 -0.00360
Ti5 -0.01255 -0.02992 -0.02184
Ti6 0.00034 -0.00107 0.00024
Ti7 0.02370 -0.02121 -0.00527
Ti8 0.00059 -0.00315 -0.00072
Ti9 0.00056 -0.00085 -0.00110
Ti10 0.00907 -0.02296 0.01574
Ti11 -0.02733 -0.01935 -0.00012
Ti12 0.00144 0.00022 -0.00080
Ti13 0.00136 0.00218 -0.00046
Ti14 0.00042 -0.00013 -0.00025
Ti15 0.00176 0.00001 0.00049
Ti16 -0.00094 0.00030 -0.00295
Ti17 -0.00318 -0.00448 0.00014
Ti18 -0.00155 -0.00049 0.00221
Ba1 -0.00246 -0.00028 0.00082
Ba2 -0.00015 0.00012 0.00020
Ba3 0.00017 0.00012 0.00008
Ba4 0.00042 0.00064 -0.00177
Ba5 0.00088 0.00326 -0.00033
Ba6 0.00070 -0.00080 0.00011
Ba7 -0.00181 0.00014 0.00114
Ba8 -0.00411 -0.00719 0.00703
Ba9 0.00020 0.00017 0.00136
Ba10 -0.00060 -0.00290 -0.00087
Ba11 -0.00005 -0.00059 0.00019
Ba12 -0.00011 -0.00013 -0.00052
Ba13 -0.00168 0.00015 0.00074
Ba14 -0.00016 0.00009 0.00049
Ba15 0.00044 -0.00023 0.00023
Ba16 0.00366 -0.00753 -0.00883
Ba17 0.00025 -0.00113 -0.00142
Ba18 0.00033 -0.00011 0.00188
Ba19 0.00036 -0.00042 0.00061
Ba20 -0.00090 -0.00088 -0.00123
Ba21 -0.00093 0.00108 0.00011
Ba22 0.00105 0.00131 -0.00184
Ba23 0.00020 -0.00031 0.00104
Ba24 0.00020 -0.00067 -0.00126

Si8 moved by 0.00254 0.00424 0.01416
Si1 0.00151 0.00185 -0.00038
Si2 0.00025 -0.00060 0.00010
Si3 0.00125 0.00023 0.00026
Si4 -0.00020 -0.00263 0.00095
Si5 0.00055 0.00200 0.00008
Si6 -0.00119 0.00232 0.00506
Si7 0.00011 0.00070 0.00044
Si8 -0.02515 -0.04596 -0.09207
Si9 -0.00009 -0.00010 -0.00021
Si10 0.00152 -0.00139 -0.00155
Si11 0.00037 0.00112 0.00169
Si12 -0.00134 -0.00039 0.00211
Si13 -0.00072 0.00051 0.00102
Si14 0.00035 0.00336 -0.00117
Si15 -0.00008 -0.00047 0.00072
Si16 -0.00052 -0.00147 0.00024
Si17 -0.00033 -0.00021 0.00053
Si18 -0.00025 0.00168 0.00325
Ti1 0.00111 0.00069 -0.00034
Ti2 -0.00057 0.00051 -0.00026
Ti3 -0.00004 0.00087 0.00160
Ti4 -0.00096 -0.00017 0.00086
Ti5 0.01317 0.03576 0.02041
Ti6 0.00103 -0.00047 0.00041
Ti7 -0.00225 -0.00028 -0.00229
Ti8 0.00100 0.00117 0.00018
Ti9 -0.01378 -0.00586 0.03131
Ti10 0.00168 -0.00960 0.00324
Ti11 0.01833 0.01200 -0.00013
Ti12 0.00054 0.00108 0.00003
Ti13 0.00080 0.00106 -0.00007
Ti14 0.00092 0.00028 0.00001
Ti15 -0.00117 -0.00104 0.00010
Ti16 -0.00002 -0.00105 -0.00130
Ti17 0.01843 0.00115 0.00420
Ti18 -0.00060 -0.00049 0.00227
Ba1 -0.00237 -0.00039 0.00087
Ba2 -0.00007 -0.00013 0.00038
Ba3 0.00007 0.00036 0.00022
Ba4 0.00024 0.00034 -0.00151
Ba5 0.00086 0.00335 -0.00032
Ba6 0.00045 -0.00108 0.00106
Ba7 -0.00190 0.00004 0.00101
Ba8 -0.00379 -0.00693 0.00570
Ba9 0.00004 0.00028 0.00142
Ba10 -0.00063 -0.00297 -0.00070
Ba11 0.00014 -0.00051 -0.00005
Ba12 -0.00011 -0.00066 -0.00092
Ba13 -0.00171 0.00018 0.00068
Ba14 -0.00027 -0.00003 0.00040
Ba15 -0.00002 0.00065 -0.00049
Ba16 -0.00545 0.01175 0.01102
Ba17 0.00033 -0.00101 -0.00137
Ba18 0.00045 -0.00019 0.00188
Ba19 0.00048 -0.00058 0.00113
Ba20 0.00041 0.00004 -0.00062
Ba21 -0.00067 0.00119 0.00038
Ba22 0.00099 0.00133 -0.00176
Ba23 0.00070 -0.00034 0.00038
Ba24 -0.00178 -0.00082 -0.00013

Si8 moved by -0.00254 -0.00424 -0.01416
Si1 0.00145 0.00181 -0.00053
Si2 -0.00100 0.00090 -0.00042
Si3 -0.00068 -0.00092 -0.00120
Si4 -0.00011 -0.00254 0.00102
Si5 -0.00027 -0.00131 -0.00031
Si6 0.00145 -0.00334 -0.00438
Si7 0.00015 0.00097 0.00040
Si8 0.02478 0.04649 0.09403
Si9 0.00000 -0.00002 -0.00061
Si10 0.00157 -0.00139 -0.00135
Si11 -0.00027 -0.00008 0.00153
Si12 0.00049 0.00090 -0.00206
Si13 -0.00070 0.00005 0.00126
Si14 0.00073 -0.00295 0.00179
Si15 -0.00006 -0.00058 0.00106
Si16 0.00023 0.00069 -0.00068
Si17 -0.00032 -0.00067 0.00010
Si18 0.00227 -0.00125 -0.00302
Ti1 -0.00058 0.00037 -0.00049
Ti2 0.00018 0.00167 0.00086
Ti3 0.00099 0.00010 0.00106
Ti4 -0.00078 0.00142 -0.00360
Ti5 -0.01301 -0.03634 -0.01900
Ti6 0.00003 -0.00020 0.00049
Ti7 0.00252 -0.00242 0.00041
Ti8 0.00024 -0.00179 -0.00067
Ti9 0.01390 0.00423 -0.03395
Ti10 -0.00193 0.01115 -0.00545
Ti11 -0.01833 -0.01173 -0.00179
Ti12 0.00094 0.00021 -0.00099
Ti13 0.00168 0.00179 -0.00043
Ti14 0.00063 0.00092 0.00004
Ti15 0.00129 0.00017 0.00146
Ti16 -0.00260 0.00073 -0.00273
Ti17 -0.01980 -0.00236 -0.00280
Ti18 -0.00143 -0.00048 0.00255
Ba1 -0.00251 -0.00030 0.00080
Ba2 -0.00014 0.00025 -0.00027
Ba3 0.00003 0.00010 0.00002
Ba4 -0.00014 0.00122 -0.00199
Ba5 0.00090 0.00324 -0.00036
Ba6 0.00087 -0.00070 -0.00084
Ba7 -0.00176 0.00012 0.00100
Ba8 0.00345 0.00811 -0.00629
Ba9 0.00033 0.00014 0.00130
Ba10 -0.00052 -0.00297 -0.00098
Ba11 0.00052 -0.00056 0.00019
Ba12 -0.00022 -0.00057 -0.00076
Ba13 -0.00175 0.00033 0.00075
Ba14 -0.00007 0.00020 0.00048
Ba15 0.00063 -0.00075 0.00032
Ba16 0.00553 -0.01097 -0.01223
Ba17 0.00025 -0.00118 -0.00146
Ba18 0.00027 -0.00014 0.00196
Ba19 -0.00015 -0.00015 0.00019
Ba20 -0.00069 -0.00106 -0.00120
Ba21 -0.00090 0.00094 -0.00039
Ba22 0.00102 0.00133 -0.00172
Ba23 -0.00002 -0.00051 0.00129
Ba24 0.00145 -0.00028 -0.00143

Si9 moved by 0.01494 0.00002 0.00136
Si1 0.00140 0.00183 -0.00034
Si2 -0.00048 0.00097 -0.00120
Si3 0.00285 0.00167 0.00215
Si4 -0.00074 -0.00274 0.00133
Si5 0.00065 -0.00005 0.00055
Si6 0.00092 -0.00201 0.00057
Si7 0.00332 0.00002 0.00006
Si8 -0.00039 0.00012 0.00004
Si9 -0.15186 -0.00705 -0.00907
Si10 0.00153 -0.00129 -0.00147
Si11 0.00045 0.00056 0.00171
Si12 0.00003 0.00204 0.00043
Si13 -0.00070 0.00002 0.00020
Si14 0.00129 0.00036 -0.00208
Si15 0.00480 -0.00224 0.00147
Si16 -0.00002 -0.00064 -0.00001
Si17 0.00123 -0.00036 -0.00160
Si18 0.00092 -0.00031 0.00021
Ti1 0.00641 0.00537 0.00377
Ti2 0.00099 0.00241 0.00025
Ti3 0.02113 -0.01351 0.00053
Ti4 -0.00088 0.00126 -0.00067
Ti5 0.00121 -0.00094 0.00086
Ti6 0.04228 0.02642 0.00135
Ti7 -0.00108 -0.00037 -0.00139
Ti8 -0.00056 -0.00029 -0.00796
Ti9 -0.00024 -0.00101 -0.00069
Ti10 0.00142 0.00150 -0.00079
Ti11 0.00006 -0.00068 -0.00174
Ti12 0.00101 0.00071 0.00066
Ti13 0.00594 -0.00354 -0.00291
Ti14 0.00351 -0.00869 0.00901
Ti15 0.00031 -0.00061 0.00041
Ti16 0.00089 -0.00199 -0.00078
Ti17 -0.00015 -0.00021 -0.00039
Ti18 0.05080 -0.00032 0.01129
Ba1 -0.00250 -0.00046 0.00088
Ba2 -0.00015 -0.00001 0.00013
Ba3 0.00230 0.00361 -0.00303
Ba4 0.00033 0.00075 -0.00154
Ba5 0.00103 0.00322 -0.00039
Ba6 0.00064 -0.00087 0.00014
Ba7 0.00031 -0.00088 0.00244
Ba8 0.00006 0.00050 -0.00060
Ba9 0.00024 0.00018 0.00142
Ba10 -0.00058 -0.00309 -0.00083
Ba11 0.00049 -0.00021 0.00029
Ba12 0.00059 -0.00075 -0.00122
Ba13 -0.00176 0.00024 0.00065
Ba14 -0.00025 0.00012 0.00036
Ba15 0.00026 0.00038 0.00033
Ba16 -0.00024 0.00028 -0.00109
Ba17 0.00026 -0.00106 -0.00136
Ba18 0.00035 -0.00016 0.00190
Ba19 0.00034 -0.00041 0.00055
Ba20 0.00012 -0.00014 -0.00115
Ba21 -0.00076 0.00105 0.00001
Ba22 0.00106 0.00135 -0.00171
Ba23 -0.00027 0.00055 0.00090
Ba24 -0.00012 -0.00059 -0.00086

Si9 moved by -0.01494 -0.00002 -0.00136
Si1 0.00155 0.00183 -0.00056
Si2 -0.00028 -0.00075 0.00092
Si3 -0.00226 -0.00235 -0.00307
Si4 0.00042 -0.00242 0.00064
Si5 -0.00040 0.00071 -0.00081
Si6 -0.00066 0.00100 0.00014
Si7 -0.00308 0.00171 0.00072
Si8 -0.00020 -0.00053 0.00026
Si9 0.15169 0.00753 0.00686
Si10 0.00156 -0.00149 -0.00143
Si11 -0.00037 0.00049 0.00146
Si12 -0.00084 -0.00153 -0.00038
Si13 -0.00072 0.00055 0.00211
Si14 -0.00020 0.00007 0.00274
Si15 -0.00497 0.00122 0.00029
Si16 -0.00028 -0.00015 -0.00039
Si17 -0.00194 -0.00051 0.00211
Si18 0.00095 0.00077 -0.00016
Ti1 -0.00601 -0.00433 -0.00457
Ti2 -0.00137 -0.00016 0.00042
Ti3 -0.02117 0.01550 0.00239
Ti4 -0.00082 -0.00001 -0.00205
Ti5 -0.00052 0.00213 0.00159
Ti6 -0.04315 -0.02872 -0.00036
Ti7 0.00147 -0.00240 -0.00057
Ti8 0.00184 -0.00029 0.00778
Ti9 -0.00040 -0.00083 -0.00053
Ti10 -0.00169 -0.00020 -0.00143
Ti11 -0.00019 0.00094 0.00005
Ti12 0.00043 0.00058 -0.00167
Ti13 -0.00354 0.00636 0.00231
Ti14 -0.00197 0.00981 -0.00888
Ti15 -0.00018 -0.00026 0.00112
Ti16 -0.00351 0.00162 -0.00320
Ti17 -0.00082 -0.00100 0.00168
Ti18 -0.04958 -0.00067 -0.00569
Ba1 -0.00238 -0.00023 0.00078
Ba2 -0.00007 0.00013 -0.00002
Ba3 -0.00222 -0.00309 0.00321
Ba4 -0.00025 0.00079 -0.00196
Ba5 0.00073 0.00337 -0.00029
Ba6 0.00068 -0.00091 0.00008
Ba7 -0.00397 0.00103 -0.00048
Ba8 -0.00039 0.00078 0.00001
Ba9 0.00013 0.00023 0.00130
Ba10 -0.00057 -0.00285 -0.00084
Ba11 0.00016 -0.00087 -0.00015
Ba12 -0.00090 -0.00049 -0.00048
Ba13 -0.00169 0.00028 0.00079
Ba14 -0.00008 0.00005 0.00053
Ba15 0.00037 -0.00049 -0.00051
Ba16 0.00058 0.00003 -0.00057
Ba17 0.00031 -0.00112 -0.00146
Ba18 0.00037 -0.00017 0.00194
Ba19 0.00000 -0.00032 0.00076
Ba20 -0.00042 -0.00087 -0.00067
Ba21 -0.00081 0.00107 -0.00001
Ba22 0.00095 0.00131 -0.00178
Ba23 0.00091 -0.00139 0.00081
Ba24 -0.00027 -0.00051 -0.00080

Si9 moved by 0.00016 0.01495 0.00123
Si1 0.00149 0.00182 -0.00035
Si2 -0.00261 0.00093 0.00230
Si3 0.00104 0.00098 -0.00040
Si4 0.00028 -0.00236 0.00047
Si5 0.00098 0.00111 0.00041
Si6 -0.00029 0.00403 0.00047
Si7 -0.00063 0.00160 0.00135
Si8 0.00022 -0.00046 0.00009
Si9 -0.00778 -0.12872 -0.01719
Si10 0.00160 -0.00157 -0.00142
Si11 -0.00096 0.00088 0.00095
Si12 -0.00089 0.00366 0.00057
Si13 -0.00045 0.00075 0.00374
Si14 0.00086 0.00079 -0.00047
Si15 -0.00156 0.00207 0.00120
Si16 0.00033 0.00002 -0.00068
Si17 -0.00104 0.00229 0.00155
Si18 0.00054 0.00015 -0.00005
Ti1 0.00824 0.01680 0.01414
Ti2 -0.00071 0.00149 0.00209
Ti3 -0.01334 0.01328 0.00027
Ti4 -0.00152 0.00046 -0.00083
Ti5 0.00011 0.00251 0.00173
Ti6 0.02362 0.01795 -0.00096
Ti7 -0.00055 0.00059 -0.00111
Ti8 -0.00001 0.00240 0.00428
Ti9 -0.00047 0.00016 0.00029
Ti10 0.00113 0.00051 -0.00088
Ti11 0.00012 0.00065 -0.00125
Ti12 0.00013 0.00191 -0.00102
Ti13 -0.00643 0.02876 0.00977
Ti14 -0.00344 0.01447 -0.01385
Ti15 -0.00065 -0.00094 0.00012
Ti16 0.00111 0.00027 -0.00294
Ti17 -0.00043 -0.00075 0.00113
Ti18 0.00246 0.00188 0.00294
Ba1 -0.00238 -0.00028 0.00083
Ba2 -0.00013 0.00004 0.00010
Ba3 0.00251 0.00982 -0.00682
Ba4 -0.00043 0.00037 -0.00178
Ba5 0.00083 0.00331 -0.00047
Ba6 0.00062 -0.00085 0.00017
Ba7 -0.00043 0.00088 0.00297
Ba8 -0.00024 0.00088 -0.00038
Ba9 0.00020 0.00021 0.00130
Ba10 -0.00065 -0.00292 -0.00110
Ba11 0.00053 -0.00100 0.00057
Ba12 0.00015 -0.00108 -0.00137
Ba13 -0.00170 0.00029 0.00073
Ba14 -0.00006 0.00002 0.00048
Ba15 0.00050 0.00042 0.00033
Ba16 0.00023 0.00024 -0.00085
Ba17 0.00040 -0.00100 -0.00146
Ba18 0.00031 -0.00020 0.00193
Ba19 0.00028 -0.00017 0.00033
Ba20 -0.00062 0.00007 -0.00157
Ba21 -0.00078 0.00111 -0.00004
Ba22 0.00098 0.00131 -0.00174
Ba23 -0.00051 -0.00118 0.00216
Ba24 -0.00014 -0.00064 -0.00084

Si9 moved by -0.00016 -0.01495 -0.00123
Si1 0.00147 0.00183 -0.00056
Si2 0.00182 -0.00066 -0.00258
Si3 -0.00045 -0.00164 -0.00055
Si4 -0.00059 -0.00280 0.00149
Si5 -0.00070 -0.00043 -0.00067
Si6 0.00054 -0.00500 0.00024
Si7 0.00089 0.00005 -0.00052
Si8 -0.00082 0.00003 0.00020
Si9 0.00798 0.12968 0.01590
Si10 0.00148 -0.00121 -0.00149
Si11 0.00104 0.00016 0.00223
Si12 0.00010 -0.00317 -0.00052
Si13 -0.00097 -0.00021 -0.00152
Si14 0.00024 -0.00037 0.00112
Si15 0.00147 -0.00310 0.00057
Si16 -0.00065 -0.00083 0.00027
Si17 0.00038 -0.00317 -0.00096
Si18 0.00134 0.00033 0.00010
Ti1 -0.00724 -0.01474 -0.01382
Ti2 0.00028 0.00070 -0.00148
Ti3 0.01356 -0.01192 0.00247
Ti4 -0.00019 0.00079 -0.00184
Ti5 0.00062 -0.00131 0.00075
Ti6 -0.02360 -0.01904 0.00193
Ti7 0.00091 -0.00334 -0.00081
Ti8 0.00144 -0.00297 -0.00520
Ti9 -0.00019 -0.00199 -0.00150
Ti10 -0.00140 0.00086 -0.00138
Ti11 -0.00028 -0.00039 -0.00046
Ti12 0.00132 -0.00065 0.00002
Ti13 0.00954 -0.02747 -0.01126
Ti14 0.00533 -0.01417 0.01473
Ti15 0.00077 0.00003 0.00140
Ti16 -0.00374 -0.00055 -0.00111
Ti17 -0.00054 -0.00046 0.00016
Ti18 -0.00490 -0.00284 0.00177
Ba1 -0.00250 -0.00040 0.00085
Ba2 -0.00008 0.00009 0.00001
Ba3 -0.00225 -0.00907 0.00676
Ba4 0.00052 0.00117 -0.00171
Ba5 0.00093 0.00329 -0.00023
Ba6 0.00071 -0.00093 0.00005
Ba7 -0.00318 -0.00071 -0.00085
Ba8 -0.00009 0.00040 -0.00022
Ba9 0.00017 0.00021 0.00142
Ba10 -0.00050 -0.00302 -0.00058
Ba11 0.00013 -0.00009 -0.00043
Ba12 -0.00048 -0.00015 -0.00031
Ba13 -0.00176 0.00023 0.00071
Ba14 -0.00027 0.00015 0.00041
Ba15 0.00014 -0.00052 -0.00050
Ba16 0.00012 0.00006 -0.00081
Ba17 0.00017 -0.00118 -0.00136
Ba18 0.00042 -0.00013 0.00191
Ba19 0.00007 -0.00057 0.00098
Ba20 0.00033 -0.00108 -0.00023
Ba21 -0.00080 0.00101 0.00004
Ba22 0.00104 0.00134 -0.00175
Ba23 0.00119 0.00036 -0.00048
Ba24 -0.00025 -0.00046 -0.00083

Si9 moved by 0.00254 0.00424 0.01416
Si1 0.00142 0.00180 -0.00043
Si2 -0.00270 0.00281 0.00358
Si3 0.00116 0.00138 0.00056
Si4 -0.00055 -0.00324 0.00105
Si5 0.00082 0.00101 0.00066
Si6 0.00008 -0.00043 0.00072
Si7 0.00086 0.00007 0.00055
Si8 -0.00013 -0.00029 0.00032
Si9 -0.02674 -0.04563 -0.09652
Si10 0.00178 -0.00144 -0.00134
Si11 0.00010 0.00048 0.00128
Si12 -0.00145 0.00182 0.00124
Si13 -0.00051 0.00074 0.00258
Si14 -0.00114 -0.00210 0.00141
Si15 0.00040 -0.00064 0.00161
Si16 0.00034 0.00073 -0.00004
Si17 -0.00036 0.00014 0.00279
Si18 0.00085 -0.00001 0.00054
Ti1 0.00923 0.02204 0.01691
Ti2 -0.00043 0.00049 0.00074
Ti3 -0.00472 0.00449 0.00573
Ti4 -0.00053 0.00093 -0.00077
Ti5 0.00080 0.00018 0.00074
Ti6 0.01420 0.00991 0.00173
Ti7 -0.00080 -0.00006 -0.00160
Ti8 -0.01540 -0.00332 0.03102
Ti9 -0.00017 -0.00002 -0.00029
Ti10 0.00036 0.00057 -0.00192
Ti11 0.00021 -0.00074 -0.00146
Ti12 0.00077 0.00152 -0.00077
Ti13 -0.00429 0.02299 0.00921
Ti14 0.00398 -0.00992 0.00579
Ti15 0.00031 -0.00095 -0.00003
Ti16 0.00012 0.00019 -0.00165
Ti17 -0.00006 -0.00032 0.00098
Ti18 0.01949 0.00138 0.00008
Ba1 -0.00257 -0.00034 0.00072
Ba2 -0.00010 0.00002 0.00008
Ba3 -0.00017 -0.00368 0.00373
Ba4 0.00022 0.00049 -0.00203
Ba5 0.00114 0.00363 -0.00094
Ba6 0.00065 -0.00080 0.00015
Ba7 0.00365 -0.00196 0.01526
Ba8 -0.00004 0.00040 -0.00025
Ba9 0.00015 0.00019 0.00137
Ba10 -0.00064 -0.00312 -0.00058
Ba11 0.00037 -0.00061 0.00019
Ba12 -0.00035 -0.00080 -0.00065
Ba13 -0.00184 0.00051 0.00073
Ba14 -0.00023 0.00004 0.00047
Ba15 0.00002 0.00081 0.00022
Ba16 0.00027 0.00024 -0.00061
Ba17 0.00028 -0.00114 -0.00140
Ba18 0.00029 -0.00013 0.00199
Ba19 0.00029 -0.00020 0.00039
Ba20 -0.00010 0.00007 -0.00177
Ba21 -0.00085 0.00108 -0.00002
Ba22 0.00105 0.00117 -0.00183
Ba23 0.00129 -0.00181 0.00047
Ba24 -0.00012 -0.00059 -0.00069

Si9 moved by -0.00254 -0.00424 -0.01416
Si1 0.00154 0.00185 -0.00048
Si2 0.00190 -0.00253 -0.00381
Si3 -0.00057 -0.00207 -0.00147
Si4 0.00024 -0.00192 0.00093
Si5 -0.00053 -0.00034 -0.00089
Si6 0.00018 -0.00064 0.00001
Si7 -0.00062 0.00161 0.00026
Si8 -0.00045 -0.00014 -0.00002
Si9 0.02662 0.04534 0.09482
Si10 0.00131 -0.00134 -0.00156
Si11 -0.00001 0.00057 0.00190
Si12 0.00064 -0.00125 -0.00116
Si13 -0.00091 -0.00020 -0.00031
Si14 0.00224 0.00251 -0.00075
Si15 -0.00052 -0.00036 0.00016
Si16 -0.00066 -0.00155 -0.00040
Si17 -0.00044 -0.00097 -0.00234
Si18 0.00104 0.00046 -0.00048
Ti1 -0.00823 -0.01955 -0.01672
Ti2 0.00004 0.00170 -0.00014
Ti3 0.00588 -0.00373 -0.00332
Ti4 -0.00118 0.00030 -0.00190
Ti5 -0.00010 0.00102 0.00172
Ti6 -0.01337 -0.01063 -0.00060
Ti7 0.00117 -0.00268 -0.00035
Ti8 0.01576 0.00253 -0.03020
Ti9 -0.00046 -0.00183 -0.00094
Ti10 -0.00060 0.00075 -0.00032
Ti11 -0.00037 0.00098 -0.00026
Ti12 0.00067 -0.00019 -0.00023
Ti13 0.00711 -0.02102 -0.01004
Ti14 -0.00241 0.01104 -0.00585
Ti15 -0.00017 0.00010 0.00157
Ti16 -0.00279 -0.00053 -0.00242
Ti17 -0.00091 -0.00091 0.00030
Ti18 -0.02102 -0.00238 0.00455
Ba1 -0.00230 -0.00034 0.00094
Ba2 -0.00011 0.00011 0.00002
Ba3 0.00024 0.00418 -0.00350
Ba4 -0.00013 0.00105 -0.00146
Ba5 0.00062 0.00296 0.00027
Ba6 0.00068 -0.00098 0.00008
Ba7 -0.00762 0.00219 -0.01404
Ba8 -0.00029 0.00088 -0.00034
Ba9 0.00022 0.00023 0.00135
Ba10 -0.00052 -0.00283 -0.00111
Ba11 0.00027 -0.00046 -0.00006
Ba12 0.00003 -0.00043 -0.00103
Ba13 -0.00162 0.00001 0.00072
Ba14 -0.00011 0.00013 0.00042
Ba15 0.00061 -0.00091 -0.00038
Ba16 0.00008 0.00008 -0.00106
Ba17 0.00030 -0.00104 -0.00142
Ba18 0.00043 -0.00020 0.00186
Ba19 0.00005 -0.00055 0.00092
Ba20 -0.00019 -0.00107 -0.00005
Ba21 -0.00073 0.00105 0.00001
Ba22 0.00096 0.00149 -0.00165
Ba23 -0.00060 0.00096 0.00120
Ba24 -0.00027 -0.00051 -0.00096

Si10 moved by 0.01494 0.00002 0.00136
Si1 0.00374 0.00265 -0.00181
Si2 -0.00030 0.00010 -0.00001
Si3 0.00022 -0.00031 -0.00058
Si4 -0.00022 -0.00270 0.00084
Si5 0.00016 0.00044 0.00003
Si6 0.00012 -0.00052 0.00039
Si7 -0.00006 0.00084 0.00049
Si8 -0.00030 -0.00029 0.00013
Si9 -0.00009 -0.00002 -0.00016
Si10 -0.04777 -0.00190 -0.00446
Si11 0.00005 0.00040 0.00173
Si12 -0.00043 0.00021 -0.00005
Si13 -0.00175 -0.00006 0.00139
Si14 0.00052 0.00025 0.00040
Si15 -0.00013 -0.00039 0.00079
Si16 -0.00003 -0.00024 -0.00033
Si17 -0.00031 -0.00039 0.00041
Si18 0.00103 0.00019 -0.00003
Ti1 0.00037 0.00052 -0.00047
Ti2 -0.00022 0.00111 0.00039
Ti3 0.00045 0.00049 0.00130
Ti4 -0.00060 0.00061 -0.00138
Ti5 0.00027 0.00050 0.00133
Ti6 0.00060 -0.00034 0.00055
Ti7 0.00010 -0.00139 -0.00104
Ti8 0.00063 -0.00040 -0.00026
Ti9 -0.00039 -0.00087 -0.00046
Ti10 0.00006 0.00064 -0.00133
Ti11 -0.00006 0.00025 -0.00086
Ti12 0.00058 0.00066 -0.00035
Ti13 0.00114 0.00139 -0.00013
Ti14 0.00085 0.00056 -0.00013
Ti15 0.00010 -0.00044 0.00083
Ti16 -0.00136 -0.00010 -0.00224
Ti17 -0.00029 -0.00068 0.00077
Ti18 -0.00129 -0.00044 0.00233
Ba1 -0.00249 -0.00052 0.00049
Ba2 0.01067 -0.00540 -0.00732
Ba3 -0.00017 0.00028 -0.00003
Ba4 0.00009 0.00092 -0.00159
Ba5 0.00216 -0.00013 -0.00218
Ba6 0.00900 -0.00465 0.00772
Ba7 -0.00164 0.00008 0.00158
Ba8 -0.00042 0.00079 -0.00048
Ba9 0.00451 0.00218 0.00245
Ba10 0.00979 0.00090 0.01108
Ba11 0.00031 -0.00076 -0.00019
Ba12 -0.00046 -0.00054 -0.00111
Ba13 0.00584 0.00511 -0.00536
Ba14 -0.00009 -0.00024 0.00039
Ba15 0.00030 -0.00022 0.00017
Ba16 -0.00016 -0.00007 -0.00073
Ba17 0.00348 0.00077 -0.00202
Ba18 0.00052 -0.00015 0.00209
Ba19 0.00033 -0.00030 0.00068
Ba20 0.00011 -0.00059 -0.00095
Ba21 0.00018 0.00118 -0.00003
Ba22 0.00108 0.00179 -0.00173
Ba23 0.00144 -0.00040 0.00021
Ba24 0.00022 -0.00037 -0.00119

Si10 moved by -0.01494 -0.00002 -0.00136
Si1 -0.00077 0.00104 0.00089
Si2 -0.00045 0.00015 -0.00029
Si3 0.00036 -0.00039 -0.00035
Si4 -0.00010 -0.00247 0.00112
Si5 0.00010 0.00025 -0.00027
Si6 0.00014 -0.00049 0.00033
Si7 0.00031 0.00083 0.00034
Si8 -0.00030 -0.00014 0.00016
Si9 -0.00002 -0.00010 -0.00066
Si10 0.05067 -0.00100 0.00154
Si11 0.00003 0.00064 0.00145
Si12 -0.00039 0.00031 0.00010
Si13 0.00033 0.00062 0.00089
Si14 0.00057 0.00019 0.00025
Si15 0.00000 -0.00062 0.00095
Si16 -0.00027 -0.00056 -0.00009
Si17 -0.00033 -0.00049 0.00022
Si18 0.00085 0.00028 0.00008
Ti1 0.00014 0.00050 -0.00039
Ti2 -0.00017 0.00112 0.00023
Ti3 0.00051 0.00049 0.00133
Ti4 -0.00111 0.00064 -0.00132
Ti5 0.00043 0.00067 0.00112
Ti6 0.00047 -0.00035 0.00034
Ti7 0.00028 -0.00139 -0.00088
Ti8 0.00062 -0.00020 -0.00025
Ti9 -0.00024 -0.00097 -0.00077
Ti10 -0.00034 0.00069 -0.00093
Ti11 -0.00009 0.00002 -0.00083
Ti12 0.00086 0.00066 -0.00066
Ti13 0.00135 0.00145 -0.00039
Ti14 0.00071 0.00065 0.00019
Ti15 0.00003 -0.00045 0.00070
Ti16 -0.00129 -0.00022 -0.00177
Ti17 -0.00067 -0.00052 0.00053
Ti18 -0.00075 -0.00053 0.00249
Ba1 -0.00239 -0.00017 0.00118
Ba2 -0.01078 0.00540 0.00716
Ba3 0.00027 0.00018 0.00026
Ba4 0.00000 0.00063 -0.00190
Ba5 -0.00044 0.00679 0.00155
Ba6 -0.00798 0.00311 -0.00781
Ba7 -0.00202 0.00007 0.00042
Ba8 0.00009 0.00049 -0.00012
Ba9 -0.00422 -0.00200 0.00012
Ba10 -0.01040 -0.00659 -0.01230
Ba11 0.00034 -0.00031 0.00033
Ba12 0.00012 -0.00070 -0.00057
Ba13 -0.00936 -0.00469 0.00701
Ba14 -0.00025 0.00040 0.00050
Ba15 0.00033 0.00010 -0.00034
Ba16 0.00051 0.00037 -0.00093
Ba17 -0.00290 -0.00301 -0.00076
Ba18 0.00020 -0.00017 0.00176
Ba19 0.00001 -0.00043 0.00063
Ba20 -0.00042 -0.00043 -0.00086
Ba21 -0.00174 0.00101 0.00000
Ba22 0.00093 0.00086 -0.00176
Ba23 -0.00077 -0.00045 0.00145
Ba24 -0.00061 -0.00073 -0.00046

Si10 moved by 0.00016 0.01495 0.00123
Si1 0.00103 0.00440 -0.00095
Si2 -0.00045 0.00006 -0.00025
Si3 0.00029 -0.00033 -0.00051
Si4 -0.00015 -0.00262 0.00167
Si5 0.00010 0.00032 -0.00017
Si6 0.00025 -0.00049 0.00028
Si7 0.00009 0.00099 0.00028
Si8 -0.00023 -0.00029 0.00015
Si9 0.00005 -0.00023 -0.00042
Si10 0.00121 -0.04667 -0.00957
Si11 0.00008 0.00045 0.00173
Si12 -0.00038 0.00035 0.00013
Si13 -0.00130 0.00014 0.00053
Si14 0.00059 0.00022 0.00032
Si15 -0.00012 -0.00043 0.00079
Si16 0.00002 -0.00032 -0.00026
Si17 -0.00037 -0.00048 0.00024
Si18 0.00099 0.00018 0.00005
Ti1 0.00026 0.00041 -0.00039
Ti2 -0.00016 0.00113 0.00050
Ti3 0.00056 0.00055 0.00141
Ti4 -0.00079 0.00075 -0.00150
Ti5 0.00025 0.00064 0.00131
Ti6 0.00046 -0.00028 0.00059
Ti7 0.00022 -0.00123 -0.00104
Ti8 0.00041 -0.00036 -0.00018
Ti9 -0.00028 -0.00097 -0.00044
Ti10 0.00000 0.00071 -0.00128
Ti11 -0.00001 0.00011 -0.00102
Ti12 0.00070 0.00066 -0.00035
Ti13 0.00086 0.00149 -0.00013
Ti14 0.00077 0.00064 0.00016
Ti15 0.00005 -0.00051 0.00081
Ti16 -0.00142 -0.00001 -0.00195
Ti17 -0.00057 -0.00062 0.00083
Ti18 -0.00110 -0.00061 0.00211
Ba1 -0.00230 -0.00011 0.00098
Ba2 -0.00611 0.00510 0.00766
Ba3 0.00017 0.00032 0.00013
Ba4 0.00024 0.00083 -0.00145
Ba5 -0.00147 0.01261 0.00609
Ba6 -0.00421 0.00385 -0.00523
Ba7 -0.00168 -0.00003 0.00078
Ba8 -0.00015 0.00049 -0.00015
Ba9 0.00315 0.00616 0.00461
Ba10 0.00605 0.00012 0.00361
Ba11 0.00018 -0.00056 0.00029
Ba12 -0.00036 -0.00032 -0.00065
Ba13 0.00322 0.00711 -0.00560
Ba14 -0.00122 0.00101 0.00061
Ba15 0.00005 -0.00030 0.00003
Ba16 0.00002 0.00026 -0.00135
Ba17 0.00091 0.00054 -0.00230
Ba18 0.00087 0.00171 0.00190
Ba19 0.00010 -0.00051 0.00068
Ba20 0.00008 -0.00028 -0.00129
Ba21 -0.00137 0.00352 -0.00080
Ba22 0.00128 0.00220 -0.00173
Ba23 0.00087 -0.00066 0.00068
Ba24 -0.00025 -0.00075 -0.00098

Si10 moved by -0.00016 -0.01495 -0.00123
Si1 0.00191 -0.00070 0.00004
Si2 -0.00031 0.00018 -0.00005
Si3 0.00029 -0.00038 -0.00043
Si4 -0.00017 -0.00255 0.00030
Si5 0.00016 0.00036 -0.00008
Si6 0.00001 -0.00052 0.00044
Si7 0.00016 0.00069 0.00055
Si8 -0.00037 -0.00014 0.00015
Si9 -0.00015 0.00011 -0.00040
Si10 0.00207 0.04382 0.00669
Si11 0.00001 0.00059 0.00145
Si12 -0.00044 0.00017 -0.00008
Si13 -0.00013 0.00044 0.00173
Si14 0.00050 0.00022 0.00033
Si15 -0.00001 -0.00059 0.00096
Si16 -0.00032 -0.00047 -0.00015
Si17 -0.00028 -0.00039 0.00039
Si18 0.00089 0.00028 0.00000
Ti1 0.00026 0.00061 -0.00046
Ti2 -0.00022 0.00110 0.00012
Ti3 0.00040 0.00042 0.00122
Ti4 -0.00091 0.00050 -0.00119
Ti5 0.00044 0.00053 0.00114
Ti6 0.00060 -0.00042 0.00030
Ti7 0.00016 -0.00155 -0.00088
Ti8 0.00084 -0.00025 -0.00033
Ti9 -0.00036 -0.00087 -0.00080
Ti10 -0.00027 0.00062 -0.00098
Ti11 -0.00015 0.00017 -0.00067
Ti12 0.00075 0.00065 -0.00066
Ti13 0.00163 0.00135 -0.00037
Ti14 0.00079 0.00057 -0.00011
Ti15 0.00009 -0.00037 0.00073
Ti16 -0.00122 -0.00030 -0.00205
Ti17 -0.00040 -0.00057 0.00047
Ti18 -0.00095 -0.00036 0.00271
Ba1 -0.00258 -0.00059 0.00069
Ba2 0.00612 -0.00501 -0.00775
Ba3 -0.00006 0.00014 0.00010
Ba4 -0.00016 0.00072 -0.00204
Ba5 0.00301 -0.00569 -0.00650
Ba6 0.00539 -0.00561 0.00531
Ba7 -0.00199 0.00019 0.00122
Ba8 -0.00018 0.00078 -0.00045
Ba9 -0.00303 -0.00602 -0.00211
Ba10 -0.00705 -0.00605 -0.00523
Ba11 0.00046 -0.00051 -0.00015
Ba12 0.00003 -0.00091 -0.00103
Ba13 -0.00682 -0.00663 0.00721
Ba14 0.00089 -0.00085 0.00027
Ba15 0.00058 0.00019 -0.00020
Ba16 0.00033 0.00004 -0.00031
Ba17 -0.00025 -0.00285 -0.00043
Ba18 -0.00014 -0.00202 0.00196
Ba19 0.00024 -0.00022 0.00062
Ba20 -0.00038 -0.00074 -0.00051
Ba21 -0.00008 -0.00124 0.00069
Ba22 0.00073 0.00045 -0.00176
Ba23 -0.00020 -0.00020 0.00100
Ba24 -0.00014 -0.00036 -0.00066

Si10 moved by 0.00254 0.00424 0.01416
Si1 0.00082 0.00383 -0.00313
Si2 -0.00030 0.00012 0.00000
Si3 0.00021 -0.00022 -0.00042
Si4 -0.00002 -0.00255 0.00142
Si5 0.00021 0.00030 -0.00016
Si6 0.00003 -0.00051 0.00029
Si7 0.00026 0.00101 0.00019
Si8 -0.00037 -0.00024 0.00007
Si9 -0.00005 -0.00008 -0.00027
Si10 -0.00542 -0.01785 -0.05084
Si11 0.00001 0.00035 0.00165
Si12 -0.00060 0.00045 0.00017
Si13 -0.00121 -0.00161 0.00343
Si14 0.00061 0.00023 0.00020
Si15 -0.00011 -0.00053 0.00074
Si16 0.00039 0.00061 -0.00162
Si17 -0.00028 -0.00040 0.00024
Si18 0.00088 0.00026 0.00004
Ti1 0.00044 0.00055 -0.00043
Ti2 -0.00031 0.00096 0.00048
Ti3 0.00046 0.00061 0.00137
Ti4 -0.00088 0.00059 -0.00130
Ti5 0.00022 0.00038 0.00134
Ti6 0.00052 -0.00036 0.00054
Ti7 0.00034 -0.00143 -0.00098
Ti8 0.00041 -0.00050 -0.00027
Ti9 -0.00075 -0.00095 -0.00076
Ti10 0.00012 0.00071 -0.00109
Ti11 0.00000 0.00031 -0.00122
Ti12 0.00097 0.00090 0.00002
Ti13 0.00117 0.00120 -0.00023
Ti14 0.00079 0.00078 0.00018
Ti15 0.00019 -0.00041 0.00071
Ti16 -0.00121 0.00010 -0.00206
Ti17 -0.00058 -0.00067 0.00050
Ti18 -0.00125 -0.00064 0.00216
Ba1 -0.00218 -0.00024 0.00073
Ba2 -0.00775 0.00639 0.01046
Ba3 -0.00008 0.00019 0.00006
Ba4 0.00053 0.00080 -0.00195
Ba5 -0.00011 0.00864 0.00612
Ba6 0.00576 -0.00409 0.00732
Ba7 -0.00196 0.00024 0.00154
Ba8 -0.00023 0.00057 -0.00029
Ba9 0.00270 0.00445 0.00575
Ba10 0.01108 0.00023 0.00978
Ba11 0.00046 -0.00076 0.00030
Ba12 -0.00033 -0.00021 -0.00079
Ba13 -0.00611 -0.00253 0.00732
Ba14 -0.00048 0.00028 0.00048
Ba15 0.00047 -0.00018 0.00002
Ba16 0.00003 -0.00024 -0.00031
Ba17 0.00033 0.00049 -0.00100
Ba18 0.00068 0.00102 0.00160
Ba19 0.00019 -0.00080 0.00129
Ba20 -0.00002 -0.00053 -0.00082
Ba21 -0.00015 0.00109 0.00213
Ba22 0.00108 0.00085 -0.00219
Ba23 0.00095 -0.00005 0.00159
Ba24 -0.00056 -0.00090 -0.00014

Si10 moved by -0.00254 -0.00424 -0.01416
Si1 0.00213 -0.00015 0.00220
Si2 -0.00045 0.00012 -0.00031
Si3 0.00037 -0.00048 -0.00052
Si4 -0.00029 -0.00262 0.00056
Si5 0.00005 0.00038 -0.00009
Si6 0.00023 -0.00050 0.00042
Si7 -0.00001 0.00067 0.00063
Si8 -0.00024 -0.00019 0.00023
Si9 -0.00005 -0.00004 -0.00055
Si10 0.00826 0.01508 0.04798
Si11 0.00008 0.00069 0.00153
Si12 -0.00022 0.00007 -0.00012
Si13 -0.00023 0.00214 -0.00115
Si14 0.00048 0.00021 0.00044
Si15 -0.00002 -0.00048 0.00100
Si16 -0.00069 -0.00141 0.00120
Si17 -0.00036 -0.00048 0.00038
Si18 0.00100 0.00021 0.00001
Ti1 0.00008 0.00047 -0.00042
Ti2 -0.00007 0.00127 0.00014
Ti3 0.00051 0.00036 0.00127
Ti4 -0.00083 0.00066 -0.00139
Ti5 0.00048 0.00080 0.00111
Ti6 0.00055 -0.00034 0.00035
Ti7 0.00003 -0.00135 -0.00093
Ti8 0.00083 -0.00010 -0.00024
Ti9 0.00011 -0.00089 -0.00048
Ti10 -0.00039 0.00062 -0.00116
Ti11 -0.00015 -0.00004 -0.00046
Ti12 0.00048 0.00041 -0.00102
Ti13 0.00132 0.00164 -0.00029
Ti14 0.00076 0.00043 -0.00012
Ti15 -0.00005 -0.00048 0.00082
Ti16 -0.00144 -0.00041 -0.00195
Ti17 -0.00038 -0.00052 0.00080
Ti18 -0.00079 -0.00033 0.00266
Ba1 -0.00270 -0.00046 0.00093
Ba2 0.00792 -0.00644 -0.01057
Ba3 0.00018 0.00027 0.00019
Ba4 -0.00045 0.00075 -0.00154
Ba5 0.00170 -0.00179 -0.00669
Ba6 -0.00466 0.00249 -0.00724
Ba7 -0.00169 -0.00009 0.00044
Ba8 -0.00009 0.00072 -0.00028
Ba9 -0.00256 -0.00437 -0.00319
Ba10 -0.01169 -0.00599 -0.01117
Ba11 0.00018 -0.00031 -0.00016
Ba12 0.00000 -0.00103 -0.00090
Ba13 0.00254 0.00298 -0.00582
Ba14 0.00014 -0.00011 0.00041
Ba15 0.00015 0.00007 -0.00019
Ba16 0.00032 0.00054 -0.00136
Ba17 0.00028 -0.00273 -0.00180
Ba18 0.00004 -0.00135 0.00225
Ba19 0.00014 0.00007 0.00002
Ba20 -0.00029 -0.00048 -0.00099
Ba21 -0.00139 0.00108 -0.00212
Ba22 0.00093 0.00181 -0.00129
Ba23 -0.00028 -0.00081 0.00007
Ba24 0.00017 -0.00019 -0.00153

Si11 moved by 0.01494 0.00002 0.00136
Si1 0.00155 0.00178 -0.00043
Si2 0.00000 0.00058 -0.00030
Si3 0.00019 -0.00048 -0.00036
Si4 -0.00016 -0.00276 0.00094
Si5 0.00013 -0.00064 0.00029
Si6 0.00035 -0.00075 0.00039
Si7 0.00019 0.00087 0.00026
Si8 0.00478 -0.00039 -0.00037
Si9 0.00034 -0.00116 -0.00013
Si10 0.00157 -0.00134 -0.00150
Si11 -0.12678 0.01037 -0.01886
Si12 0.00174 0.00132 0.00200
Si13 -0.00046 0.00049 0.00101
Si14 0.00655 -0.00041 0.00050
Si15 0.00287 0.00000 0.00057
Si16 -0.00048 -0.00111 0.00030
Si17 -0.00041 0.00023 0.00088
Si18 0.00085 -0.00156 -0.00147
Ti1 0.00033 0.00160 -0.00047
Ti2 -0.00013 0.00224 0.00049
Ti3 0.00066 0.00075 0.00178
Ti4 -0.00120 0.00092 -0.00135
Ti5 0.00007 0.00090 0.00144
Ti6 0.00231 -0.00110 -0.00085
Ti7 0.00209 -0.00024 -0.00161
Ti8 0.00062 -0.00147 0.00027
Ti9 0.00092 -0.00188 0.00036
Ti10 0.03048 0.00020 -0.01885
Ti11 0.03588 0.01317 0.00903
Ti12 0.00027 0.00324 0.00670
Ti13 0.00183 0.00066 0.00205
Ti14 0.01379 -0.01680 0.01191
Ti15 -0.00036 0.00004 0.00068
Ti16 0.00596 0.00800 0.00055
Ti17 0.00455 -0.00922 -0.00046
Ti18 -0.00190 -0.00087 0.00136
Ba1 -0.00249 -0.00033 0.00082
Ba2 -0.00002 0.00006 -0.00011
Ba3 0.00001 0.00044 0.00006
Ba4 0.00003 0.00093 -0.00159
Ba5 0.00085 0.00334 -0.00031
Ba6 0.00041 -0.00106 0.00015
Ba7 -0.00182 0.00023 0.00096
Ba8 -0.00029 0.00024 -0.00020
Ba9 0.00017 0.00020 0.00137
Ba10 -0.00057 -0.00309 -0.00075
Ba11 0.00027 -0.00055 0.00032
Ba12 -0.00058 -0.00042 -0.00078
Ba13 -0.00175 0.00022 0.00074
Ba14 -0.00044 0.00015 0.00070
Ba15 0.00005 -0.00020 -0.00003
Ba16 0.01020 -0.00220 0.01025
Ba17 0.00024 -0.00106 -0.00130
Ba18 0.00044 -0.00009 0.00186
Ba19 -0.00006 -0.00053 0.00053
Ba20 0.00531 -0.00418 -0.00621
Ba21 -0.00075 0.00113 -0.00027
Ba22 0.00105 0.00125 -0.00176
Ba23 0.00040 -0.00031 0.00074
Ba24 0.00029 0.00064 -0.00194

Si11 moved by -0.01494 -0.00002 -0.00136
Si1 0.00141 0.00188 -0.00048
Si2 -0.00074 -0.00034 0.00000
Si3 0.00039 -0.00022 -0.00059
Si4 -0.00015 -0.00240 0.00102
Si5 0.00016 0.00134 -0.00052
Si6 -0.00009 -0.00025 0.00033
Si7 0.00007 0.00081 0.00057
Si8 -0.00535 -0.00004 0.00066
Si9 -0.00045 0.00101 -0.00070
Si10 0.00152 -0.00144 -0.00140
Si11 0.12781 -0.00927 0.02378
Si12 -0.00260 -0.00079 -0.00199
Si13 -0.00097 0.00009 0.00125
Si14 -0.00542 0.00086 0.00012
Si15 -0.00301 -0.00101 0.00116
Si16 0.00019 0.00033 -0.00069
Si17 -0.00027 -0.00113 -0.00021
Si18 0.00104 0.00202 0.00154
Ti1 0.00019 -0.00056 -0.00040
Ti2 -0.00026 -0.00001 0.00015
Ti3 0.00030 0.00022 0.00087
Ti4 -0.00052 0.00033 -0.00134
Ti5 0.00064 0.00031 0.00102
Ti6 -0.00123 0.00044 0.00173
Ti7 -0.00169 -0.00260 -0.00032
Ti8 0.00060 0.00082 -0.00080
Ti9 -0.00155 0.00001 -0.00163
Ti10 -0.02925 0.00102 0.01539
Ti11 -0.03852 -0.01401 -0.01148
Ti12 0.00130 -0.00198 -0.00763
Ti13 0.00068 0.00217 -0.00253
Ti14 -0.01249 0.01876 -0.01237
Ti15 0.00052 -0.00091 0.00085
Ti16 -0.00855 -0.00806 -0.00459
Ti17 -0.00587 0.00837 0.00185
Ti18 -0.00012 -0.00013 0.00347
Ba1 -0.00239 -0.00036 0.00084
Ba2 -0.00019 0.00006 0.00022
Ba3 0.00009 0.00002 0.00018
Ba4 0.00005 0.00061 -0.00190
Ba5 0.00091 0.00325 -0.00037
Ba6 0.00091 -0.00072 0.00007
Ba7 -0.00184 -0.00007 0.00105
Ba8 -0.00004 0.00104 -0.00041
Ba9 0.00020 0.00021 0.00135
Ba10 -0.00058 -0.00286 -0.00092
Ba11 0.00037 -0.00052 -0.00018
Ba12 0.00023 -0.00080 -0.00090
Ba13 -0.00171 0.00030 0.00071
Ba14 0.00010 0.00001 0.00019
Ba15 0.00057 0.00009 -0.00015
Ba16 -0.00950 0.00241 -0.01140
Ba17 0.00033 -0.00112 -0.00152
Ba18 0.00028 -0.00024 0.00198
Ba19 0.00040 -0.00021 0.00078
Ba20 -0.00560 0.00322 0.00448
Ba21 -0.00083 0.00100 0.00025
Ba22 0.00096 0.00140 -0.00173
Ba23 0.00027 -0.00056 0.00094
Ba24 -0.00070 -0.00177 0.00032

Si11 moved by 0.00016 0.01495 0.00123
Si1 0.00143 0.00182 -0.00039
Si2 0.00000 0.00005 -0.00024
Si3 0.00051 -0.00048 -0.00044
Si4 -0.00014 -0.00260 0.00107
Si5 0.00130 0.00241 -0.00010
Si6 0.00001 -0.00019 0.00035
Si7 0.00011 0.00099 0.00039
Si8 -0.00413 0.00229 0.00074
Si9 0.00001 0.00024 -0.00059
Si10 0.00145 -0.00144 -0.00159
Si11 0.00874 -0.13267 -0.01940
Si12 -0.00155 0.00000 0.00078
Si13 -0.00052 0.00076 0.00115
Si14 0.00225 0.00102 0.00011
Si15 0.00032 0.00306 0.00143
Si16 -0.00012 -0.00062 0.00084
Si17 -0.00195 0.00406 -0.00161
Si18 0.00126 0.00107 0.00271
Ti1 0.00043 0.00174 -0.00076
Ti2 -0.00062 0.00136 0.00073
Ti3 0.00031 0.00024 0.00124
Ti4 -0.00053 0.00001 -0.00133
Ti5 -0.00058 0.00245 0.00079
Ti6 0.00189 -0.00057 -0.00169
Ti7 0.00000 0.00038 -0.00007
Ti8 0.00171 0.00118 0.00061
Ti9 -0.00092 -0.00149 -0.00102
Ti10 0.00063 0.00157 -0.00022
Ti11 0.02193 0.01113 0.00329
Ti12 -0.00058 0.00040 0.01254
Ti13 0.00200 0.00098 -0.00064
Ti14 -0.01741 0.02609 -0.02116
Ti15 0.00123 0.00071 0.00317
Ti16 0.00774 0.01508 0.00284
Ti17 -0.01524 0.05326 0.01454
Ti18 -0.00261 0.00143 0.00039
Ba1 -0.00247 -0.00026 0.00083
Ba2 -0.00001 0.00029 -0.00009
Ba3 0.00007 0.00020 -0.00009
Ba4 0.00030 0.00056 -0.00211
Ba5 0.00093 0.00329 -0.00033
Ba6 0.00053 -0.00111 0.00011
Ba7 -0.00200 -0.00009 0.00102
Ba8 -0.00044 0.00074 -0.00073
Ba9 0.00016 0.00013 0.00144
Ba10 -0.00057 -0.00305 -0.00078
Ba11 0.00036 -0.00038 0.00015
Ba12 -0.00017 -0.00091 -0.00054
Ba13 -0.00178 0.00036 0.00076
Ba14 0.00000 0.00012 0.00052
Ba15 0.00048 0.00018 -0.00022
Ba16 -0.00160 0.00006 -0.00225
Ba17 0.00032 -0.00103 -0.00127
Ba18 0.00026 -0.00020 0.00188
Ba19 0.00017 -0.00049 0.00075
Ba20 -0.00446 0.00357 0.00507
Ba21 -0.00060 0.00098 -0.00023
Ba22 0.00102 0.00131 -0.00175
Ba23 0.00048 -0.00055 0.00069
Ba24 0.00066 0.00056 -0.00129

Si11 moved by -0.00016 -0.01495 -0.00123
Si1 0.00152 0.00183 -0.00051
Si2 -0.00075 0.00020 -0.00005
Si3 0.00006 -0.00022 -0.00047
Si4 -0.00017 -0.00257 0.00089
Si5 -0.00105 -0.00179 -0.00014
Si6 0.00026 -0.00081 0.00037
Si7 0.00015 0.00069 0.00043
Si8 0.00360 -0.00272 -0.00044
Si9 -0.00011 -0.00037 -0.00023
Si10 0.00164 -0.00134 -0.00131
Si11 -0.00904 0.13504 0.02441
Si12 0.00073 0.00050 -0.00074
Si13 -0.00090 -0.00019 0.00110
Si14 -0.00116 -0.00056 0.00055
Si15 -0.00045 -0.00407 0.00039
Si16 -0.00018 -0.00018 -0.00124
Si17 0.00127 -0.00490 0.00225
Si18 0.00061 -0.00057 -0.00267
Ti1 0.00009 -0.00069 -0.00012
Ti2 0.00021 0.00091 -0.00013
Ti3 0.00066 0.00072 0.00140
Ti4 -0.00117 0.00124 -0.00136
Ti5 0.00128 -0.00132 0.00167
Ti6 -0.00082 -0.00011 0.00254
Ti7 0.00035 -0.00319 -0.00186
Ti8 -0.00040 -0.00177 -0.00112
Ti9 0.00027 -0.00030 -0.00020
Ti10 -0.00099 -0.00018 -0.00194
Ti11 -0.02242 -0.01085 -0.00504
Ti12 0.00201 0.00094 -0.01367
Ti13 0.00049 0.00191 0.00015
Ti14 0.01826 -0.02427 0.02041
Ti15 -0.00112 -0.00162 -0.00169
Ti16 -0.00946 -0.01416 -0.00688
Ti17 0.01524 -0.05797 -0.01422
Ti18 0.00054 -0.00233 0.00438
Ba1 -0.00241 -0.00042 0.00083
Ba2 -0.00020 -0.00017 0.00019
Ba3 0.00003 0.00026 0.00033
Ba4 -0.00021 0.00098 -0.00138
Ba5 0.00083 0.00330 -0.00036
Ba6 0.00079 -0.00067 0.00012
Ba7 -0.00167 0.00024 0.00099
Ba8 0.00011 0.00056 0.00012
Ba9 0.00021 0.00028 0.00128
Ba10 -0.00058 -0.00289 -0.00089
Ba11 0.00029 -0.00070 -0.00001
Ba12 -0.00017 -0.00036 -0.00116
Ba13 -0.00168 0.00016 0.00068
Ba14 -0.00033 0.00004 0.00036
Ba15 0.00016 -0.00028 0.00004
Ba16 0.00185 0.00027 0.00050
Ba17 0.00026 -0.00115 -0.00155
Ba18 0.00046 -0.00013 0.00197
Ba19 0.00016 -0.00025 0.00057
Ba20 0.00397 -0.00447 -0.00666
Ba21 -0.00098 0.00114 0.00022
Ba22 0.00099 0.00134 -0.00173
Ba23 0.00019 -0.00032 0.00099
Ba24 -0.00109 -0.00170 -0.00032

Si11 moved by 0.00254 0.00424 0.01416
Si1 0.00160 0.00179 -0.00037
Si2 -0.00039 -0.00003 -0.00018
Si3 0.00036 -0.00047 -0.00055
Si4 -0.00018 -0.00262 0.00087
Si5 0.00124 0.00135 0.00028
Si6 0.00005 -0.00040 0.00085
Si7 0.00018 0.00078 0.00052
Si8 -0.00017 -0.00002 0.00040
Si9 0.00015 -0.00073 -0.00058
Si10 0.00165 -0.00127 -0.00150
Si11 -0.02865 -0.04665 -0.10720
Si12 -0.00022 -0.00077 0.00284
Si13 -0.00046 0.00065 0.00080
Si14 0.00196 0.00143 -0.00077
Si15 0.00192 0.00148 0.00331
Si16 0.00020 -0.00045 0.00151
Si17 -0.00056 0.00143 -0.00023
Si18 -0.00069 0.00236 0.00355
Ti1 0.00043 0.00094 -0.00048
Ti2 -0.00056 0.00180 0.00092
Ti3 0.00041 0.00026 0.00123
Ti4 -0.00078 0.00043 -0.00104
Ti5 0.00046 0.00095 0.00037
Ti6 0.00326 -0.00025 -0.00070
Ti7 0.00119 -0.00087 -0.00123
Ti8 0.00113 -0.00108 -0.00013
Ti9 -0.00019 -0.00025 -0.00085
Ti10 -0.00976 0.00301 0.00361
Ti11 0.01638 0.01039 0.00499
Ti12 0.00770 0.00993 0.05019
Ti13 0.00052 0.00066 0.00098
Ti14 0.00865 -0.01092 0.00372
Ti15 0.00007 -0.00009 0.00130
Ti16 -0.00248 0.00026 0.00192
Ti17 -0.00513 0.02156 0.00610
Ti18 -0.00203 0.00124 0.00176
Ba1 -0.00244 -0.00028 0.00084
Ba2 -0.00016 -0.00007 0.00020
Ba3 -0.00001 0.00015 0.00002
Ba4 0.00045 0.00066 -0.00185
Ba5 0.00078 0.00329 -0.00018
Ba6 0.00044 -0.00123 0.00056
Ba7 -0.00186 0.00003 0.00086
Ba8 -0.00022 0.00024 -0.00042
Ba9 0.00023 0.00018 0.00123
Ba10 -0.00061 -0.00300 -0.00075
Ba11 0.00023 -0.00048 0.00028
Ba12 -0.00053 -0.00077 -0.00077
Ba13 -0.00179 0.00026 0.00094
Ba14 -0.00041 0.00002 0.00095
Ba15 0.00119 -0.00028 -0.00078
Ba16 0.01316 -0.00304 0.01398
Ba17 0.00036 -0.00103 -0.00132
Ba18 0.00031 -0.00013 0.00208
Ba19 -0.00007 -0.00061 0.00064
Ba20 -0.00756 0.00663 0.00915
Ba21 -0.00101 0.00112 -0.00012
Ba22 0.00103 0.00134 -0.00176
Ba23 0.00021 -0.00063 0.00106
Ba24 0.00101 0.00182 -0.00107

Si11 moved by -0.00254 -0.00424 -0.01416
Si1 0.00136 0.00186 -0.00054
Si2 -0.00036 0.00027 -0.00012
Si3 0.00022 -0.00023 -0.00039
Si4 -0.00013 -0.00255 0.00109
Si5 -0.00096 -0.00065 -0.00051
Si6 0.00022 -0.00060 -0.00013
Si7 0.00008 0.00090 0.00030
Si8 -0.00042 -0.00032 -0.00010
Si9 -0.00027 0.00060 -0.00027
Si10 0.00144 -0.00151 -0.00140
Si11 0.02940 0.04899 0.11299
Si12 -0.00062 0.00127 -0.00282
Si13 -0.00097 -0.00008 0.00146
Si14 -0.00081 -0.00096 0.00144
Si15 -0.00208 -0.00254 -0.00151
Si16 -0.00051 -0.00034 -0.00192
Si17 -0.00008 -0.00236 0.00091
Si18 0.00259 -0.00194 -0.00348
Ti1 0.00010 0.00008 -0.00038
Ti2 0.00017 0.00038 -0.00030
Ti3 0.00057 0.00071 0.00140
Ti4 -0.00092 0.00081 -0.00166
Ti5 0.00022 0.00026 0.00210
Ti6 -0.00218 -0.00042 0.00155
Ti7 -0.00084 -0.00192 -0.00068
Ti8 0.00012 0.00048 -0.00040
Ti9 -0.00049 -0.00159 -0.00040
Ti10 0.00965 -0.00165 -0.00586
Ti11 -0.01712 -0.01042 -0.00681
Ti12 -0.00668 -0.00932 -0.05427
Ti13 0.00192 0.00227 -0.00149
Ti14 -0.00719 0.01219 -0.00370
Ti15 0.00007 -0.00082 0.00024
Ti16 -0.00012 -0.00050 -0.00592
Ti17 0.00422 -0.02329 -0.00486
Ti18 -0.00002 -0.00222 0.00306
Ba1 -0.00245 -0.00040 0.00082
Ba2 -0.00005 0.00019 -0.00010
Ba3 0.00011 0.00030 0.00022
Ba4 -0.00036 0.00088 -0.00165
Ba5 0.00097 0.00330 -0.00050
Ba6 0.00089 -0.00056 -0.00032
Ba7 -0.00180 0.00012 0.00115
Ba8 -0.00011 0.00103 -0.00019
Ba9 0.00015 0.00023 0.00149
Ba10 -0.00054 -0.00295 -0.00092
Ba11 0.00041 -0.00059 -0.00013
Ba12 0.00019 -0.00048 -0.00092
Ba13 -0.00167 0.00026 0.00050
Ba14 0.00007 0.00015 -0.00006
Ba15 -0.00055 0.00017 0.00060
Ba16 -0.01231 0.00318 -0.01523
Ba17 0.00021 -0.00115 -0.00151
Ba18 0.00041 -0.00019 0.00177
Ba19 0.00042 -0.00013 0.00067
Ba20 0.00697 -0.00744 -0.01073
Ba21 -0.00057 0.00101 0.00010
Ba22 0.00098 0.00132 -0.00172
Ba23 0.00045 -0.00024 0.00062
Ba24 -0.00138 -0.00285 -0.00061

Si12 moved by 0.01494 0.00002 0.00136
Si1 0.00150 0.00187 -0.00045
Si2 -0.00055 0.00034 -0.00013
Si3 0.00015 -0.00058 -0.00024
Si4 -0.00004 -0.00230 0.00086
Si5 0.00015 0.00019 -0.00044
Si6 0.00022 0.00059 0.00064
Si7 0.00033 0.00085 0.00087
Si8 0.00100 0.00144 -0.00134
Si9 0.00051 -0.00042 -0.00139
Si10 0.00153 -0.00133 -0.00165
Si11 0.00237 -0.00061 0.00202
Si12 -0.18068 -0.02002 0.00659
Si13 -0.00098 0.00045 0.00039
Si14 0.00470 0.00186 0.00092
Si15 0.00617 -0.00012 0.00059
Si16 0.00970 -0.01326 -0.01819
Si17 0.00012 0.00091 0.00086
Si18 0.00382 0.00091 0.00041
Ti1 0.00034 -0.00033 -0.00038
Ti2 -0.00037 0.00059 0.00004
Ti3 0.00029 -0.00025 0.00056
Ti4 -0.00091 -0.00025 -0.00204
Ti5 0.00041 0.00098 0.00171
Ti6 0.01023 -0.01487 0.00214
Ti7 -0.00021 -0.00223 -0.00092
Ti8 0.00041 -0.00063 0.00019
Ti9 0.00224 0.00899 0.00113
Ti10 0.04230 0.01014 -0.01566
Ti11 0.00269 -0.00618 0.00655
Ti12 0.03808 -0.01136 0.00526
Ti13 0.02912 0.02815 -0.01788
Ti14 0.01701 0.01693 0.01787
Ti15 0.00108 -0.00036 0.00078
Ti16 0.00195 -0.00233 -0.00491
Ti17 -0.00026 0.00049 0.00250
Ti18 -0.00010 -0.00027 0.00235
Ba1 -0.00240 -0.00039 0.00078
Ba2 -0.00008 0.00012 0.00006
Ba3 -0.00015 0.00010 0.00013
Ba4 0.00017 0.00099 -0.00174
Ba5 0.00093 0.00333 -0.00010
Ba6 0.00069 -0.00087 0.00004
Ba7 -0.00215 0.00115 -0.00003
Ba8 -0.00004 0.00073 -0.00041
Ba9 0.00023 0.00025 0.00140
Ba10 -0.00051 -0.00313 -0.00071
Ba11 -0.00006 -0.00001 0.00126
Ba12 -0.00006 -0.00088 -0.00119
Ba13 -0.00168 0.00021 0.00080
Ba14 -0.00021 0.00000 0.00048
Ba15 0.00742 0.00064 0.01107
Ba16 0.00105 -0.00010 -0.00079
Ba17 0.00014 -0.00108 -0.00100
Ba18 0.00033 -0.00014 0.00195
Ba19 0.00089 -0.00050 0.00046
Ba20 -0.00014 0.00018 -0.00069
Ba21 -0.00078 0.00108 -0.00009
Ba22 0.00097 0.00134 -0.00187
Ba23 0.00123 0.00002 0.00031
Ba24 -0.00013 -0.00104 0.00027

Si12 moved by -0.01494 -0.00002 -0.00136
Si1 0.00146 0.00178 -0.00046
Si2 -0.00020 -0.00011 -0.00017
Si3 0.00043 -0.00013 -0.00070
Si4 -0.00026 -0.00287 0.00110
Si5 0.00012 0.00049 0.00019
Si6 0.00004 -0.00159 0.00006
Si7 -0.00007 0.00082 -0.00005
Si8 -0.00161 -0.00190 0.00166
Si9 -0.00061 0.00031 0.00057
Si10 0.00155 -0.00145 -0.00124
Si11 -0.00226 0.00164 0.00122
Si12 0.17956 0.02000 -0.00731
Si13 -0.00046 0.00005 0.00186
Si14 -0.00361 -0.00142 -0.00019
Si15 -0.00628 -0.00086 0.00115
Si16 -0.01003 0.01233 0.01741
Si17 -0.00076 -0.00179 -0.00024
Si18 -0.00197 -0.00050 -0.00039
Ti1 0.00017 0.00135 -0.00047
Ti2 -0.00004 0.00164 0.00058
Ti3 0.00066 0.00124 0.00208
Ti4 -0.00078 0.00152 -0.00061
Ti5 0.00028 0.00021 0.00074
Ti6 -0.00930 0.01480 -0.00120
Ti7 0.00061 -0.00055 -0.00100
Ti8 0.00080 0.00000 -0.00072
Ti9 -0.00273 -0.01049 -0.00238
Ti10 -0.04522 -0.00965 0.01460
Ti11 -0.00302 0.00672 -0.00847
Ti12 -0.03428 0.01169 -0.00602
Ti13 -0.02626 -0.02467 0.01684
Ti14 -0.01496 -0.01489 -0.01705
Ti15 -0.00092 -0.00055 0.00077
Ti16 -0.00455 0.00201 0.00091
Ti17 -0.00070 -0.00174 -0.00121
Ti18 -0.00190 -0.00071 0.00244
Ba1 -0.00248 -0.00030 0.00088
Ba2 -0.00014 0.00001 0.00005
Ba3 0.00024 0.00035 0.00011
Ba4 -0.00008 0.00057 -0.00174
Ba5 0.00083 0.00327 -0.00058
Ba6 0.00064 -0.00091 0.00018
Ba7 -0.00151 -0.00099 0.00205
Ba8 -0.00029 0.00054 -0.00019
Ba9 0.00015 0.00016 0.00132
Ba10 -0.00064 -0.00281 -0.00096
Ba11 0.00070 -0.00106 -0.00111
Ba12 -0.00028 -0.00035 -0.00049
Ba13 -0.00178 0.00030 0.00065
Ba14 -0.00013 0.00018 0.00041
Ba15 -0.00697 -0.00079 -0.01168
Ba16 -0.00068 0.00040 -0.00089
Ba17 0.00044 -0.00110 -0.00182
Ba18 0.00040 -0.00018 0.00189
Ba19 -0.00051 -0.00025 0.00083
Ba20 -0.00017 -0.00121 -0.00112
Ba21 -0.00080 0.00104 0.00008
Ba22 0.00104 0.00131 -0.00161
Ba23 -0.00055 -0.00088 0.00136
Ba24 -0.00026 -0.00006 -0.00193

Si12 moved by 0.00016 0.01495 0.00123
Si1 0.00153 0.00160 -0.00039
Si2 -0.00048 -0.00005 -0.00020
Si3 0.00005 -0.00033 -0.00026
Si4 -0.00011 -0.00294 0.00112
Si5 0.00031 0.00039 0.00004
Si6 -0.00049 0.00083 0.00044
Si7 0.00026 0.00103 -0.00007
Si8 0.00032 0.00181 -0.00108
Si9 0.00176 0.00336 -0.00004
Si10 0.00147 -0.00131 -0.00126
Si11 0.00139 0.00039 0.00056
Si12 -0.02090 -0.19075 -0.00858
Si13 0.00059 -0.00228 -0.00026
Si14 0.00335 0.00421 -0.00107
Si15 0.00027 -0.00059 0.00288
Si16 -0.01585 0.01765 0.02265
Si17 -0.00117 0.00034 0.00101
Si18 0.00311 0.00126 0.00113
Ti1 0.00061 0.00014 -0.00077
Ti2 -0.00119 0.00092 -0.00018
Ti3 0.00087 0.00083 0.00178
Ti4 -0.00124 0.00118 -0.00100
Ti5 0.00065 0.00109 0.00121
Ti6 -0.01933 0.03483 0.00171
Ti7 -0.00022 0.00069 -0.00261
Ti8 0.00086 0.00321 0.00314
Ti9 0.00859 0.05050 0.00476
Ti10 0.01075 0.00384 -0.00668
Ti11 -0.00632 0.01253 -0.02178
Ti12 -0.01119 0.00752 -0.00193
Ti13 0.02384 0.02129 -0.01751
Ti14 0.02257 0.02161 0.02475
Ti15 0.00019 0.00097 0.00069
Ti16 -0.00217 0.00274 -0.00165
Ti17 -0.00124 -0.00088 0.00006
Ti18 -0.00117 0.00023 0.00219
Ba1 -0.00252 -0.00025 0.00080
Ba2 -0.00010 0.00008 -0.00003
Ba3 0.00012 0.00020 0.00024
Ba4 -0.00005 0.00044 -0.00193
Ba5 0.00081 0.00338 -0.00063
Ba6 0.00068 -0.00085 0.00018
Ba7 -0.00238 0.00043 0.00104
Ba8 0.00003 0.00104 -0.00051
Ba9 0.00018 0.00014 0.00134
Ba10 -0.00068 -0.00279 -0.00070
Ba11 0.00017 0.00071 0.00143
Ba12 -0.00041 -0.00002 -0.00042
Ba13 -0.00178 0.00034 0.00072
Ba14 -0.00014 0.00011 0.00056
Ba15 0.00168 -0.00049 0.00080
Ba16 0.00084 0.00003 -0.00169
Ba17 0.00047 -0.00151 -0.00148
Ba18 0.00030 -0.00013 0.00189
Ba19 0.00184 -0.00073 -0.00044
Ba20 -0.00026 -0.00036 -0.00108
Ba21 -0.00083 0.00109 -0.00004
Ba22 0.00102 0.00130 -0.00187
Ba23 0.00096 0.00047 0.00032
Ba24 -0.00016 -0.00046 -0.00131

Si12 moved by -0.00016 -0.01495 -0.00123
Si1 0.00143 0.00206 -0.00051
Si2 -0.00028 0.00030 -0.00010
Si3 0.00053 -0.00038 -0.00068
Si4 -0.00020 -0.00223 0.00085
Si5 -0.00004 0.00030 -0.00029
Si6 0.00077 -0.00187 0.00026
Si7 0.00000 0.00066 0.00089
Si8 -0.00091 -0.00225 0.00137
Si9 -0.00181 -0.00345 -0.00078
Si10 0.00162 -0.00147 -0.00166
Si11 -0.00127 0.00064 0.00262
Si12 0.01975 0.19193 0.00884
Si13 -0.00204 0.00282 0.00248
Si14 -0.00230 -0.00369 0.00186
Si15 -0.00038 -0.00043 -0.00112
Si16 0.01608 -0.01865 -0.02378
Si17 0.00052 -0.00121 -0.00037
Si18 -0.00126 -0.00078 -0.00108
Ti1 -0.00009 0.00089 -0.00007
Ti2 0.00080 0.00133 0.00078
Ti3 0.00008 0.00014 0.00086
Ti4 -0.00048 0.00005 -0.00170
Ti5 0.00006 0.00008 0.00125
Ti6 0.01899 -0.03357 -0.00080
Ti7 0.00064 -0.00355 0.00072
Ti8 0.00037 -0.00378 -0.00358
Ti9 -0.00992 -0.05568 -0.00642
Ti10 -0.01095 -0.00228 0.00440
Ti11 0.00625 -0.01231 0.02072
Ti12 0.01269 -0.00622 0.00084
Ti13 -0.02058 -0.01812 0.01641
Ti14 -0.02026 -0.01999 -0.02395
Ti15 -0.00006 -0.00186 0.00083
Ti16 -0.00039 -0.00307 -0.00237
Ti17 0.00031 -0.00032 0.00125
Ti18 -0.00087 -0.00117 0.00263
Ba1 -0.00236 -0.00044 0.00087
Ba2 -0.00011 0.00004 0.00013
Ba3 -0.00002 0.00026 0.00000
Ba4 0.00014 0.00111 -0.00156
Ba5 0.00095 0.00321 -0.00005
Ba6 0.00064 -0.00093 0.00004
Ba7 -0.00129 -0.00027 0.00095
Ba8 -0.00036 0.00023 -0.00008
Ba9 0.00019 0.00028 0.00138
Ba10 -0.00048 -0.00317 -0.00097
Ba11 0.00050 -0.00178 -0.00130
Ba12 0.00008 -0.00122 -0.00126
Ba13 -0.00166 0.00019 0.00073
Ba14 -0.00020 0.00007 0.00033
Ba15 -0.00099 0.00042 -0.00084
Ba16 -0.00049 0.00027 0.00003
Ba17 0.00009 -0.00067 -0.00133
Ba18 0.00042 -0.00020 0.00196
Ba19 -0.00149 -0.00001 0.00173
Ba20 -0.00004 -0.00066 -0.00074
Ba21 -0.00075 0.00103 0.00003
Ba22 0.00099 0.00135 -0.00161
Ba23 -0.00030 -0.00133 0.00135
Ba24 -0.00023 -0.00064 -0.00038

Si12 moved by 0.00254 0.00424 0.01416
Si1 0.00153 0.00176 -0.00040
Si2 -0.00039 0.00000 -0.00024
Si3 0.00042 -0.00035 -0.00029
Si4 -0.00034 -0.00265 0.00124
Si5 0.00049 0.00044 0.00000
Si6 0.00006 -0.00059 0.00051
Si7 0.00001 0.00106 0.00046
Si8 -0.00024 -0.00046 0.00193
Si9 0.00083 0.00126 0.00051
Si10 0.00144 -0.00127 -0.00130
Si11 0.00244 0.00080 0.00364
Si12 -0.01950 -0.05409 -0.13095
Si13 -0.00202 -0.00169 0.00479
Si14 0.00264 0.00189 0.00469
Si15 0.00150 0.00008 -0.00017
Si16 -0.02054 0.01790 0.03209
Si17 -0.00071 0.00043 0.00112
Si18 0.00432 0.00056 0.00084
Ti1 -0.00012 0.00035 -0.00088
Ti2 -0.00051 0.00073 -0.00002
Ti3 0.00116 0.00091 0.00166
Ti4 -0.00125 0.00038 -0.00061
Ti5 0.00031 -0.00030 0.00119
Ti6 -0.00341 0.00657 0.00129
Ti7 -0.00084 -0.00206 -0.00135
Ti8 -0.00031 0.00192 0.00231
Ti9 0.00551 0.02424 -0.00048
Ti10 -0.00837 -0.00232 0.00033
Ti11 0.00685 -0.02283 0.03107
Ti12 -0.00039 0.00029 -0.00164
Ti13 -0.00303 -0.00459 0.00845
Ti14 0.02590 0.02772 0.02427
Ti15 0.00012 0.00007 0.00087
Ti16 -0.00093 0.00241 -0.00251
Ti17 -0.00028 -0.00104 0.00094
Ti18 -0.00105 0.00007 0.00202
Ba1 -0.00237 -0.00038 0.00073
Ba2 -0.00007 0.00002 0.00008
Ba3 -0.00007 0.00004 0.00034
Ba4 0.00008 0.00062 -0.00189
Ba5 0.00088 0.00340 -0.00041
Ba6 0.00067 -0.00088 0.00017
Ba7 -0.00179 0.00007 0.00102
Ba8 -0.00001 0.00069 -0.00053
Ba9 0.00017 0.00020 0.00135
Ba10 -0.00063 -0.00292 -0.00071
Ba11 0.00042 0.00195 0.00218
Ba12 -0.00064 -0.00008 -0.00012
Ba13 -0.00184 0.00015 0.00058
Ba14 -0.00018 0.00010 0.00050
Ba15 0.00996 0.00021 0.01410
Ba16 0.00051 0.00024 -0.00119
Ba17 0.00044 -0.00138 -0.00157
Ba18 0.00031 -0.00013 0.00195
Ba19 0.00193 -0.00069 -0.00025
Ba20 -0.00021 -0.00004 -0.00079
Ba21 -0.00073 0.00109 -0.00007
Ba22 0.00096 0.00127 -0.00190
Ba23 0.00121 -0.00039 0.00108
Ba24 -0.00028 -0.00074 -0.00007

Si12 moved by -0.00254 -0.00424 -0.01416
Si1 0.00143 0.00190 -0.00051
Si2 -0.00036 0.00024 -0.00006
Si3 0.00016 -0.00036 -0.00065
Si4 0.00004 -0.00252 0.00073
Si5 -0.00021 0.00025 -0.00024
Si6 0.00021 -0.00043 0.00019
Si7 0.00023 0.00061 0.00035
Si8 -0.00039 0.00004 -0.00166
Si9 -0.00093 -0.00137 -0.00132
Si10 0.00164 -0.00151 -0.00160
Si11 -0.00230 0.00027 -0.00047
Si12 0.01604 0.05588 0.13120
Si13 0.00065 0.00225 -0.00265
Si14 -0.00178 -0.00109 -0.00315
Si15 -0.00164 -0.00111 0.00190
Si16 0.02199 -0.01998 -0.03462
Si17 0.00007 -0.00130 -0.00048
Si18 -0.00243 -0.00009 -0.00080
Ti1 0.00064 0.00069 0.00003
Ti2 0.00010 0.00150 0.00065
Ti3 -0.00019 0.00005 0.00097
Ti4 -0.00045 0.00089 -0.00207
Ti5 0.00037 0.00147 0.00126
Ti6 0.00461 -0.00752 -0.00044
Ti7 0.00121 -0.00075 -0.00061
Ti8 0.00156 -0.00248 -0.00279
Ti9 -0.00609 -0.02625 -0.00059
Ti10 0.00841 0.00368 -0.00274
Ti11 -0.00682 0.02224 -0.03180
Ti12 0.00171 0.00089 0.00048
Ti13 0.00528 0.00713 -0.00875
Ti14 -0.02312 -0.02524 -0.02329
Ti15 0.00002 -0.00098 0.00068
Ti16 -0.00173 -0.00273 -0.00154
Ti17 -0.00065 -0.00018 0.00039
Ti18 -0.00097 -0.00100 0.00278
Ba1 -0.00251 -0.00031 0.00094
Ba2 -0.00014 0.00011 0.00002
Ba3 0.00017 0.00040 -0.00011
Ba4 0.00002 0.00093 -0.00160
Ba5 0.00088 0.00319 -0.00027
Ba6 0.00065 -0.00089 0.00005
Ba7 -0.00187 0.00009 0.00098
Ba8 -0.00032 0.00058 -0.00007
Ba9 0.00020 0.00022 0.00137
Ba10 -0.00052 -0.00303 -0.00096
Ba11 0.00023 -0.00305 -0.00208
Ba12 0.00030 -0.00115 -0.00156
Ba13 -0.00162 0.00038 0.00087
Ba14 -0.00016 0.00007 0.00038
Ba15 -0.00988 -0.00029 -0.01501
Ba16 -0.00017 0.00005 -0.00045
Ba17 0.00014 -0.00081 -0.00126
Ba18 0.00041 -0.00019 0.00189
Ba19 -0.00160 -0.00002 0.00154
Ba20 -0.00008 -0.00096 -0.00098
Ba21 -0.00085 0.00103 0.00007
Ba22 0.00105 0.00138 -0.00159
Ba23 -0.00051 -0.00047 0.00058
Ba24 -0.00011 -0.00036 -0.00157

Si13 moved by 0.01494 0.00002 0.00136
Si1 0.00139 0.00210 -0.00056
Si2 -0.00045 0.00010 -0.00026
Si3 0.00054 -0.00027 -0.00065
Si4 0.00032 -0.00253 0.00107
Si5 0.00007 0.00040 -0.00007
Si6 0.00015 -0.00052 0.00017
Si7 0.00013 0.00086 0.00078
Si8 -0.00028 -0.00016 0.00011
Si9 -0.00014 0.00041 -0.00020
Si10 0.00053 -0.00202 -0.00139
Si11 0.00027 0.00070 0.00174
Si12 -0.00060 0.00157 -0.00138
Si13 -0.03228 -0.00891 -0.00131
Si14 0.00048 0.00027 0.00028
Si15 0.00035 -0.00024 0.00221
Si16 0.00228 0.00096 -0.00643
Si17 -0.00037 -0.00067 0.00032
Si18 0.00044 0.00064 -0.00045
Ti1 0.00019 0.00045 -0.00028
Ti2 -0.00014 0.00123 0.00015
Ti3 0.00029 0.00086 0.00141
Ti4 -0.00056 0.00029 -0.00143
Ti5 0.00056 0.00071 0.00155
Ti6 0.00037 -0.00089 -0.00149
Ti7 0.00000 -0.00153 -0.00100
Ti8 0.00125 -0.00007 -0.00030
Ti9 0.00094 -0.00108 -0.00130
Ti10 -0.00016 0.00070 -0.00204
Ti11 0.00053 0.00006 -0.00148
Ti12 0.00091 -0.00048 0.00230
Ti13 0.01069 0.00365 0.00262
Ti14 -0.00046 0.00021 0.00046
Ti15 -0.00019 -0.00018 0.00103
Ti16 -0.00171 -0.00052 -0.00189
Ti17 -0.00037 -0.00023 0.00030
Ti18 -0.00108 -0.00056 0.00290
Ba1 -0.00222 -0.00036 0.00083
Ba2 -0.00005 0.00017 0.00010
Ba3 0.00004 0.00020 0.00013
Ba4 0.00008 0.00086 -0.00173
Ba5 0.00102 0.00312 -0.00014
Ba6 0.00064 -0.00101 0.00021
Ba7 -0.00101 0.00059 0.00115
Ba8 -0.00018 0.00053 -0.00028
Ba9 0.00015 0.00020 0.00114
Ba10 -0.00061 -0.00415 0.00068
Ba11 0.00036 -0.00218 0.00015
Ba12 -0.00023 -0.00065 -0.00076
Ba13 0.00379 0.00219 0.00409
Ba14 -0.00020 -0.00001 0.00051
Ba15 0.00379 0.00347 0.00013
Ba16 0.00006 0.00014 -0.00081
Ba17 0.00172 -0.00088 -0.00014
Ba18 0.00047 -0.00039 0.00176
Ba19 0.00336 -0.00441 0.00079
Ba20 -0.00005 -0.00052 -0.00093
Ba21 -0.00085 0.00102 -0.00001
Ba22 0.00130 0.00154 -0.00159
Ba23 0.00512 0.00585 -0.00008
Ba24 -0.00037 -0.00057 -0.00070

Si13 moved by -0.01494 -0.00002 -0.00136
Si1 0.00157 0.00157 -0.00034
Si2 -0.00031 0.00015 -0.00005
Si3 0.00004 -0.00043 -0.00029
Si4 -0.00062 -0.00265 0.00090
Si5 0.00020 0.00028 -0.00017
Si6 0.00011 -0.00049 0.00054
Si7 0.00012 0.00083 0.00004
Si8 -0.00032 -0.00026 0.00019
Si9 0.00006 -0.00056 -0.00064
Si10 0.00257 -0.00075 -0.00155
Si11 -0.00019 0.00034 0.00145
Si12 -0.00020 -0.00104 0.00143
Si13 0.03100 0.00930 0.00392
Si14 0.00061 0.00018 0.00038
Si15 -0.00049 -0.00076 -0.00045
Si16 -0.00244 -0.00153 0.00583
Si17 -0.00028 -0.00020 0.00031
Si18 0.00144 -0.00018 0.00052
Ti1 0.00032 0.00057 -0.00058
Ti2 -0.00025 0.00101 0.00046
Ti3 0.00067 0.00012 0.00123
Ti4 -0.00114 0.00096 -0.00127
Ti5 0.00015 0.00047 0.00090
Ti6 0.00070 0.00018 0.00238
Ti7 0.00038 -0.00125 -0.00092
Ti8 -0.00001 -0.00053 -0.00020
Ti9 -0.00162 -0.00079 0.00010
Ti10 -0.00011 0.00065 -0.00024
Ti11 -0.00067 0.00021 -0.00019
Ti12 0.00054 0.00179 -0.00334
Ti13 -0.00825 -0.00077 -0.00318
Ti14 0.00202 0.00098 -0.00041
Ti15 0.00034 -0.00071 0.00051
Ti16 -0.00094 0.00020 -0.00210
Ti17 -0.00059 -0.00098 0.00099
Ti18 -0.00098 -0.00043 0.00190
Ba1 -0.00265 -0.00032 0.00084
Ba2 -0.00016 -0.00005 0.00001
Ba3 0.00007 0.00025 0.00011
Ba4 0.00001 0.00069 -0.00176
Ba5 0.00073 0.00348 -0.00055
Ba6 0.00069 -0.00077 0.00001
Ba7 -0.00263 -0.00039 0.00084
Ba8 -0.00015 0.00075 -0.00032
Ba9 0.00023 0.00023 0.00158
Ba10 -0.00056 -0.00180 -0.00234
Ba11 0.00029 0.00109 -0.00001
Ba12 -0.00010 -0.00058 -0.00092
Ba13 -0.00735 -0.00170 -0.00282
Ba14 -0.00014 0.00018 0.00037
Ba15 -0.00362 -0.00368 -0.00018
Ba16 0.00029 0.00016 -0.00085
Ba17 -0.00112 -0.00132 -0.00272
Ba18 0.00026 0.00007 0.00209
Ba19 -0.00294 0.00351 0.00054
Ba20 -0.00025 -0.00049 -0.00087
Ba21 -0.00073 0.00110 0.00000
Ba22 0.00071 0.00112 -0.00190
Ba23 -0.00428 -0.00645 0.00178
Ba24 -0.00002 -0.00053 -0.00096

Si13 moved by 0.00016 0.01495 0.00123
Si1 0.00156 0.00237 -0.00067
Si2 -0.00057 0.00023 -0.00012
Si3 0.00059 -0.00064 -0.00046
Si4 -0.00062 -0.00089 0.00154
Si5 0.00014 0.00033 -0.00012
Si6 0.00043 -0.00020 -0.00013
Si7 -0.00059 0.00145 0.00121
Si8 -0.00036 -0.00016 0.00037
Si9 -0.00044 0.00059 0.00009
Si10 0.00138 -0.00145 -0.00319
Si11 0.00022 0.00099 0.00178
Si12 -0.00019 -0.00230 -0.00102
Si13 -0.01077 -0.04817 0.00349
Si14 0.00044 0.00053 0.00117
Si15 0.00112 -0.00090 0.00193
Si16 0.00518 0.02038 -0.01879
Si17 -0.00033 -0.00057 0.00015
Si18 0.00096 0.00043 -0.00072
Ti1 0.00022 0.00105 -0.00007
Ti2 0.00007 0.00136 0.00032
Ti3 0.00055 0.00084 0.00166
Ti4 -0.00016 0.00098 -0.00196
Ti5 0.00037 0.00114 0.00171
Ti6 0.00005 0.00011 0.00185
Ti7 -0.00002 -0.00181 -0.00117
Ti8 0.00103 -0.00064 -0.00046
Ti9 -0.00143 -0.00150 0.00023
Ti10 -0.00035 0.00047 -0.00121
Ti11 -0.00055 -0.00019 0.00046
Ti12 0.00106 -0.00028 -0.00283
Ti13 0.00315 0.00947 0.00982
Ti14 0.00102 0.00104 0.00257
Ti15 0.00031 -0.00053 0.00103
Ti16 -0.00183 -0.00066 -0.00215
Ti17 -0.00018 -0.00093 0.00086
Ti18 -0.00122 -0.00008 0.00316
Ba1 -0.00215 0.00049 0.00067
Ba2 -0.00026 0.00015 0.00018
Ba3 0.00012 0.00028 0.00050
Ba4 0.00005 0.00091 -0.00155
Ba5 0.00151 0.00193 0.00043
Ba6 0.00078 -0.00106 0.00011
Ba7 -0.00283 0.00259 -0.00004
Ba8 -0.00024 0.00066 -0.00031
Ba9 0.00025 0.00027 0.00121
Ba10 -0.00255 -0.00514 0.00126
Ba11 -0.00188 -0.00419 -0.00076
Ba12 -0.00002 -0.00081 -0.00086
Ba13 0.00018 0.00160 0.00193
Ba14 -0.00030 0.00003 0.00054
Ba15 0.00190 0.00111 -0.00102
Ba16 0.00022 0.00015 -0.00087
Ba17 0.00014 0.00212 -0.00083
Ba18 0.00046 -0.00019 0.00191
Ba19 -0.00404 0.00618 0.00000
Ba20 -0.00025 -0.00049 -0.00082
Ba21 -0.00090 0.00098 0.00009
Ba22 0.00136 0.00173 -0.00116
Ba23 0.00847 0.00927 0.00006
Ba24 -0.00024 -0.00042 -0.00102

Si13 moved by -0.00016 -0.01495 -0.00123
Si1 0.00140 0.00128 -0.00023
Si2 -0.00018 0.00001 -0.00019
Si3 -0.00001 -0.00006 -0.00048
Si4 0.00029 -0.00428 0.00043
Si5 0.00012 0.00035 -0.00013
Si6 -0.00016 -0.00080 0.00084
Si7 0.00085 0.00023 -0.00038
Si8 -0.00024 -0.00027 -0.00008
Si9 0.00035 -0.00074 -0.00091
Si10 0.00173 -0.00133 0.00028
Si11 -0.00013 0.00006 0.00140
Si12 -0.00067 0.00283 0.00107
Si13 0.00903 0.04895 -0.00297
Si14 0.00065 -0.00009 -0.00053
Si15 -0.00126 -0.00013 -0.00020
Si16 -0.00562 -0.02183 0.01936
Si17 -0.00031 -0.00031 0.00046
Si18 0.00090 0.00004 0.00078
Ti1 0.00030 -0.00005 -0.00079
Ti2 -0.00046 0.00088 0.00030
Ti3 0.00040 0.00012 0.00098
Ti4 -0.00157 0.00027 -0.00073
Ti5 0.00032 0.00003 0.00074
Ti6 0.00105 -0.00081 -0.00097
Ti7 0.00039 -0.00096 -0.00075
Ti8 0.00022 0.00004 -0.00003
Ti9 0.00085 -0.00036 -0.00145
Ti10 0.00006 0.00087 -0.00102
Ti11 0.00037 0.00048 -0.00211
Ti12 0.00036 0.00153 0.00174
Ti13 -0.00066 -0.00643 -0.00988
Ti14 0.00054 0.00021 -0.00250
Ti15 -0.00018 -0.00033 0.00051
Ti16 -0.00082 0.00034 -0.00185
Ti17 -0.00077 -0.00028 0.00045
Ti18 -0.00082 -0.00089 0.00167
Ba1 -0.00271 -0.00117 0.00099
Ba2 0.00004 -0.00003 -0.00007
Ba3 -0.00002 0.00016 -0.00026
Ba4 0.00003 0.00064 -0.00194
Ba5 0.00026 0.00466 -0.00110
Ba6 0.00055 -0.00072 0.00011
Ba7 -0.00100 -0.00221 0.00207
Ba8 -0.00009 0.00062 -0.00028
Ba9 0.00012 0.00013 0.00150
Ba10 0.00135 -0.00080 -0.00291
Ba11 0.00255 0.00307 0.00092
Ba12 -0.00031 -0.00042 -0.00082
Ba13 -0.00359 -0.00104 -0.00044
Ba14 -0.00003 0.00014 0.00035
Ba15 -0.00127 -0.00119 0.00086
Ba16 0.00014 0.00016 -0.00079
Ba17 0.00046 -0.00431 -0.00201
Ba18 0.00026 -0.00013 0.00193
Ba19 0.00454 -0.00717 0.00140
Ba20 -0.00006 -0.00053 -0.00099
Ba21 -0.00068 0.00114 -0.00010
Ba22 0.00065 0.00092 -0.00234
Ba23 -0.00735 -0.00979 0.00174
Ba24 -0.00015 -0.00068 -0.00065

Si13 moved by 0.00254 0.00424 0.01416
Si1 0.00156 0.00149 -0.00043
Si2 -0.00046 0.00032 -0.00022
Si3 0.00041 -0.00037 -0.00032
Si4 -0.00009 -0.00178 0.00114
Si5 0.00018 0.00015 -0.00007
Si6 0.00031 -0.00046 0.00056
Si7 0.00009 0.00074 0.00031
Si8 -0.00020 -0.00040 0.00013
Si9 -0.00114 0.00256 0.00064
Si10 0.00133 -0.00225 0.00047
Si11 0.00005 0.00074 0.00136
Si12 -0.00146 -0.00185 0.00375
Si13 -0.00342 -0.00542 -0.08301
Si14 0.00091 -0.00005 -0.00023
Si15 0.00203 -0.00033 0.00289
Si16 -0.00964 -0.01741 0.02161
Si17 -0.00021 -0.00057 0.00015
Si18 0.00108 0.00007 -0.00020
Ti1 0.00013 0.00126 -0.00042
Ti2 -0.00012 0.00121 0.00035
Ti3 0.00054 0.00066 0.00113
Ti4 -0.00052 0.00052 -0.00180
Ti5 0.00021 0.00013 0.00149
Ti6 -0.00044 0.00018 0.00179
Ti7 0.00011 -0.00160 -0.00114
Ti8 0.00126 -0.00071 -0.00042
Ti9 0.00052 0.00125 -0.00137
Ti10 0.00057 0.00127 -0.00164
Ti11 0.00003 0.00023 -0.00073
Ti12 0.00134 -0.00023 0.00397
Ti13 0.00419 0.01054 0.03532
Ti14 0.00063 0.00222 0.00420
Ti15 0.00050 -0.00042 0.00049
Ti16 -0.00193 -0.00039 -0.00232
Ti17 -0.00091 -0.00010 0.00047
Ti18 -0.00060 -0.00024 0.00361
Ba1 -0.00277 -0.00008 0.00083
Ba2 0.00014 -0.00001 0.00027
Ba3 -0.00001 0.00040 0.00033
Ba4 0.00008 0.00083 -0.00173
Ba5 0.00050 0.00366 -0.00091
Ba6 0.00066 -0.00094 0.00023
Ba7 -0.00269 0.00179 0.00204
Ba8 -0.00023 0.00065 -0.00046
Ba9 -0.00021 -0.00008 0.00111
Ba10 0.00035 -0.00185 -0.00154
Ba11 -0.00106 -0.00277 0.00097
Ba12 -0.00024 -0.00063 -0.00083
Ba13 0.00300 0.00077 0.00599
Ba14 -0.00023 0.00007 0.00058
Ba15 -0.00056 0.00118 0.00106
Ba16 0.00019 0.00005 -0.00078
Ba17 0.00141 0.00028 0.00003
Ba18 0.00024 0.00012 0.00191
Ba19 0.00078 -0.00056 0.00134
Ba20 -0.00016 -0.00045 -0.00086
Ba21 -0.00072 0.00102 0.00008
Ba22 0.00108 0.00208 -0.00167
Ba23 0.00380 0.00409 0.00119
Ba24 -0.00019 -0.00054 -0.00072

Si13 moved by -0.00254 -0.00424 -0.01416
Si1 0.00140 0.00218 -0.00047
Si2 -0.00030 -0.00007 -0.00009
Si3 0.00017 -0.00033 -0.00062
Si4 -0.00022 -0.00338 0.00082
Si5 0.00008 0.00053 -0.00018
Si6 -0.00004 -0.00054 0.00015
Si7 0.00015 0.00094 0.00051
Si8 -0.00040 -0.00003 0.00016
Si9 0.00102 -0.00264 -0.00143
Si10 0.00176 -0.00052 -0.00341
Si11 0.00004 0.00032 0.00183
Si12 0.00058 0.00233 -0.00365
Si13 0.00242 0.00568 0.08247
Si14 0.00017 0.00049 0.00089
Si15 -0.00211 -0.00066 -0.00111
Si16 0.00905 0.01583 -0.02144
Si17 -0.00044 -0.00031 0.00047
Si18 0.00079 0.00040 0.00023
Ti1 0.00039 -0.00024 -0.00044
Ti2 -0.00027 0.00102 0.00026
Ti3 0.00042 0.00030 0.00152
Ti4 -0.00119 0.00073 -0.00089
Ti5 0.00050 0.00105 0.00096
Ti6 0.00152 -0.00087 -0.00091
Ti7 0.00027 -0.00118 -0.00078
Ti8 -0.00001 0.00011 -0.00010
Ti9 -0.00114 -0.00307 0.00016
Ti10 -0.00084 0.00008 -0.00063
Ti11 -0.00018 0.00005 -0.00091
Ti12 0.00012 0.00148 -0.00499
Ti13 -0.00171 -0.00662 -0.03311
Ti14 0.00092 -0.00100 -0.00417
Ti15 -0.00035 -0.00046 0.00104
Ti16 -0.00071 0.00006 -0.00168
Ti17 -0.00004 -0.00109 0.00083
Ti18 -0.00143 -0.00071 0.00122
Ba1 -0.00210 -0.00060 0.00084
Ba2 -0.00035 0.00013 -0.00016
Ba3 0.00011 0.00005 -0.00010
Ba4 0.00001 0.00073 -0.00176
Ba5 0.00126 0.00292 0.00024
Ba6 0.00067 -0.00083 -0.00002
Ba7 -0.00098 -0.00159 -0.00004
Ba8 -0.00010 0.00062 -0.00013
Ba9 0.00060 0.00051 0.00162
Ba10 -0.00152 -0.00413 -0.00011
Ba11 0.00171 0.00164 -0.00084
Ba12 -0.00010 -0.00061 -0.00085
Ba13 -0.00675 -0.00023 -0.00489
Ba14 -0.00011 0.00010 0.00030
Ba15 0.00126 -0.00126 -0.00120
Ba16 0.00016 0.00026 -0.00088
Ba17 -0.00075 -0.00255 -0.00308
Ba18 0.00048 -0.00045 0.00194
Ba19 -0.00051 -0.00015 -0.00005
Ba20 -0.00014 -0.00057 -0.00096
Ba21 -0.00086 0.00110 -0.00010
Ba22 0.00093 0.00056 -0.00183
Ba23 -0.00311 -0.00491 0.00045
Ba24 -0.00020 -0.00056 -0.00095

Si14 moved by 0.01494 0.00002 0.00136
Si1 0.00160 0.00187 -0.00044
Si2 -0.00031 0.00134 0.00077
Si3 0.00021 -0.00018 -0.00014
Si4 -0.00026 -0.00269 0.00115
Si5 0.00056 0.00035 -0.00033
Si6 0.00011 -0.00058 0.00023
Si7 0.00029 0.00048 0.00041
Si8 -0.00024 -0.00104 0.00006
Si9 0.00064 0.00033 -0.00234
Si10 0.00152 -0.00135 -0.00140
Si11 0.00606 0.00217 0.00139
Si12 0.00368 0.00280 0.00118
Si13 -0.00082 0.00023 0.00150
Si14 -0.14850 -0.00913 -0.01489
Si15 0.00092 -0.00185 0.00293
Si16 0.00072 -0.00012 -0.00079
Si17 0.00347 -0.00129 0.00066
Si18 0.00136 0.00107 0.00038
Ti1 0.00032 0.00142 -0.00026
Ti2 0.00101 -0.00035 -0.00015
Ti3 -0.00073 0.00132 0.00029
Ti4 -0.00031 0.00110 -0.00082
Ti5 0.00032 0.00029 0.00153
Ti6 0.00280 -0.00517 0.00842
Ti7 -0.00002 -0.00315 -0.00108
Ti8 0.00493 0.00844 0.00099
Ti9 0.00008 0.00068 -0.00004
Ti10 0.01431 0.01517 0.01387
Ti11 0.00692 -0.00913 0.00099
Ti12 0.00515 -0.00150 -0.00416
Ti13 0.00211 0.00078 -0.00275
Ti14 0.04550 0.01011 -0.01552
Ti15 0.00022 -0.00101 0.00100
Ti16 0.04137 -0.01427 0.00247
Ti17 -0.00038 -0.00146 0.00002
Ti18 0.00038 -0.00045 0.00377
Ba1 -0.00245 -0.00034 0.00084
Ba2 -0.00020 0.00011 0.00001
Ba3 -0.00002 0.00030 -0.00009
Ba4 0.00024 0.00092 -0.00173
Ba5 0.00089 0.00334 -0.00033
Ba6 0.00072 -0.00096 0.00013
Ba7 -0.00202 -0.00006 0.00087
Ba8 -0.00005 0.00064 -0.00023
Ba9 0.00027 0.00018 0.00130
Ba10 -0.00051 -0.00295 -0.00081
Ba11 0.00028 -0.00045 0.00021
Ba12 0.00017 0.00012 -0.00023
Ba13 -0.00193 0.00022 0.00071
Ba14 -0.00029 0.00021 0.00049
Ba15 0.00058 0.00043 0.00014
Ba16 0.00468 0.00361 -0.00525
Ba17 0.00031 -0.00116 -0.00144
Ba18 0.00036 -0.00020 0.00201
Ba19 -0.00005 -0.00046 0.00049
Ba20 0.00434 0.00066 0.00514
Ba21 -0.00088 0.00093 -0.00016
Ba22 0.00092 0.00134 -0.00180
Ba23 0.00002 -0.00051 0.00118
Ba24 -0.00034 -0.00113 -0.00033

Si14 moved by -0.01494 -0.00002 -0.00136
Si1 0.00136 0.00179 -0.00046
Si2 -0.00043 -0.00111 -0.00106
Si3 0.00037 -0.00052 -0.00080
Si4 -0.00005 -0.00248 0.00081
Si5 -0.00030 0.00033 0.00008
Si6 0.00016 -0.00044 0.00049
Si7 -0.00004 0.00119 0.00042
Si8 -0.00038 0.00065 0.00025
Si9 -0.00075 -0.00045 0.00150
Si10 0.00156 -0.00143 -0.00150
Si11 -0.00597 -0.00112 0.00181
Si12 -0.00451 -0.00230 -0.00125
Si13 -0.00061 0.00034 0.00076
Si14 0.15024 0.00905 0.01755
Si15 -0.00107 0.00085 -0.00122
Si16 -0.00103 -0.00066 0.00040
Si17 -0.00412 0.00047 0.00000
Si18 0.00053 -0.00058 -0.00033
Ti1 0.00021 -0.00040 -0.00061
Ti2 -0.00139 0.00262 0.00078
Ti3 0.00172 -0.00039 0.00234
Ti4 -0.00138 0.00018 -0.00187
Ti5 0.00038 0.00090 0.00089
Ti6 -0.00162 0.00441 -0.00744
Ti7 0.00041 0.00035 -0.00083
Ti8 -0.00394 -0.00931 -0.00146
Ti9 -0.00070 -0.00248 -0.00116
Ti10 -0.01507 -0.01462 -0.01692
Ti11 -0.00699 0.00904 -0.00273
Ti12 -0.00362 0.00277 0.00312
Ti13 0.00039 0.00210 0.00223
Ti14 -0.04160 -0.00821 0.01444
Ti15 -0.00008 0.00012 0.00053
Ti16 -0.04670 0.01516 -0.00693
Ti17 -0.00064 0.00027 0.00131
Ti18 -0.00242 -0.00049 0.00100
Ba1 -0.00243 -0.00035 0.00083
Ba2 -0.00001 0.00002 0.00010
Ba3 0.00012 0.00017 0.00033
Ba4 -0.00015 0.00062 -0.00177
Ba5 0.00086 0.00325 -0.00035
Ba6 0.00061 -0.00082 0.00009
Ba7 -0.00164 0.00022 0.00113
Ba8 -0.00027 0.00063 -0.00037
Ba9 0.00011 0.00023 0.00142
Ba10 -0.00064 -0.00300 -0.00087
Ba11 0.00037 -0.00063 -0.00007
Ba12 -0.00051 -0.00136 -0.00144
Ba13 -0.00153 0.00030 0.00073
Ba14 -0.00004 -0.00004 0.00039
Ba15 0.00003 -0.00056 -0.00034
Ba16 -0.00433 -0.00337 0.00368
Ba17 0.00026 -0.00102 -0.00138
Ba18 0.00036 -0.00013 0.00183
Ba19 0.00039 -0.00027 0.00082
Ba20 -0.00443 -0.00164 -0.00661
Ba21 -0.00071 0.00119 0.00015
Ba22 0.00109 0.00132 -0.00169
Ba23 0.00065 -0.00035 0.00049
Ba24 -0.00005 0.00003 -0.00132

Si14 moved by 0.00016 0.01495 0.00123
Si1 0.00150 0.00182 -0.00051
Si2 -0.00151 0.00225 0.00056
Si3 0.00015 -0.00026 -0.00043
Si4 -0.00018 -0.00248 0.00081
Si5 0.00009 0.00009 0.00012
Si6 0.00024 -0.00039 0.00029
Si7 0.00038 0.00064 0.00042
Si8 0.00130 0.00337 0.00198
Si9 0.00013 0.00067 -0.00303
Si10 0.00158 -0.00139 -0.00146
Si11 -0.00062 0.00122 0.00268
Si12 0.00131 0.00402 0.00042
Si13 -0.00063 0.00070 0.00066
Si14 -0.01143 -0.14560 -0.00177
Si15 0.00094 -0.00016 0.00035
Si16 -0.00101 0.00058 0.00139
Si17 0.00348 0.00195 0.00079
Si18 0.00057 0.00098 0.00059
Ti1 0.00133 0.00210 0.00017
Ti2 -0.00059 0.00385 0.00041
Ti3 -0.00069 0.00222 -0.00045
Ti4 -0.00076 0.00030 -0.00126
Ti5 0.00108 0.00179 0.00127
Ti6 -0.00136 0.00785 -0.01434
Ti7 0.00030 -0.00060 -0.00131
Ti8 0.01636 0.05799 0.00083
Ti9 -0.00048 0.00128 0.00320
Ti10 0.01683 0.02146 0.02095
Ti11 -0.00982 0.01908 -0.00237
Ti12 0.00229 0.00036 0.00045
Ti13 0.00203 0.00162 -0.00179
Ti14 0.00240 0.00197 -0.00172
Ti15 -0.00035 -0.00041 0.00071
Ti16 -0.02329 0.00647 -0.00432
Ti17 -0.00182 0.00095 0.00038
Ti18 -0.00196 -0.00037 0.00235
Ba1 -0.00249 -0.00036 0.00081
Ba2 -0.00006 -0.00004 -0.00002
Ba3 0.00001 0.00027 -0.00006
Ba4 0.00015 0.00073 -0.00137
Ba5 0.00093 0.00334 -0.00043
Ba6 0.00068 -0.00094 0.00009
Ba7 -0.00178 0.00018 0.00075
Ba8 -0.00039 0.00049 -0.00009
Ba9 0.00014 0.00029 0.00148
Ba10 -0.00060 -0.00305 -0.00093
Ba11 0.00008 -0.00066 0.00013
Ba12 0.00012 -0.00075 -0.00173
Ba13 -0.00172 0.00016 0.00080
Ba14 -0.00014 -0.00005 0.00056
Ba15 0.00012 -0.00038 -0.00072
Ba16 0.00424 0.00433 -0.00633
Ba17 0.00018 -0.00101 -0.00145
Ba18 0.00033 -0.00010 0.00184
Ba19 0.00032 -0.00034 0.00096
Ba20 0.00161 0.00051 0.00101
Ba21 -0.00088 0.00110 -0.00001
Ba22 0.00107 0.00135 -0.00173
Ba23 0.00029 -0.00023 0.00084
Ba24 -0.00001 -0.00075 -0.00146

Si14 moved by -0.00016 -0.01495 -0.00123
Si1 0.00145 0.00184 -0.00039
Si2 0.00073 -0.00196 -0.00085
Si3 0.00043 -0.00044 -0.00052
Si4 -0.00013 -0.00269 0.00115
Si5 0.00017 0.00059 -0.00035
Si6 0.00002 -0.00062 0.00043
Si7 -0.00012 0.00103 0.00041
Si8 -0.00194 -0.00386 -0.00168
Si9 -0.00025 -0.00079 0.00219
Si10 0.00151 -0.00139 -0.00145
Si11 0.00069 -0.00019 0.00051
Si12 -0.00205 -0.00358 -0.00057
Si13 -0.00079 -0.00013 0.00160
Si14 0.01177 0.14467 0.00370
Si15 -0.00110 -0.00086 0.00143
Si16 0.00069 -0.00137 -0.00178
Si17 -0.00406 -0.00284 -0.00017
Si18 0.00130 -0.00052 -0.00054
Ti1 -0.00080 -0.00107 -0.00102
Ti2 0.00022 -0.00159 0.00019
Ti3 0.00163 -0.00120 0.00304
Ti4 -0.00094 0.00095 -0.00141
Ti5 -0.00038 -0.00061 0.00117
Ti6 0.00237 -0.00856 0.01493
Ti7 0.00004 -0.00218 -0.00062
Ti8 -0.01409 -0.05494 -0.00131
Ti9 -0.00017 -0.00321 -0.00450
Ti10 -0.01783 -0.02057 -0.02397
Ti11 0.01072 -0.02022 0.00056
Ti12 -0.00084 0.00094 -0.00146
Ti13 0.00045 0.00124 0.00132
Ti14 -0.00098 -0.00086 0.00179
Ti15 0.00049 -0.00048 0.00082
Ti16 0.02041 -0.00686 0.00025
Ti17 0.00089 -0.00217 0.00090
Ti18 -0.00008 -0.00063 0.00250
Ba1 -0.00239 -0.00033 0.00086
Ba2 -0.00016 0.00017 0.00013
Ba3 0.00009 0.00020 0.00030
Ba4 -0.00007 0.00081 -0.00212
Ba5 0.00083 0.00326 -0.00025
Ba6 0.00064 -0.00084 0.00013
Ba7 -0.00188 -0.00002 0.00125
Ba8 0.00007 0.00079 -0.00052
Ba9 0.00024 0.00013 0.00124
Ba10 -0.00056 -0.00290 -0.00075
Ba11 0.00057 -0.00041 0.00002
Ba12 -0.00046 -0.00047 0.00007
Ba13 -0.00174 0.00036 0.00064
Ba14 -0.00020 0.00022 0.00033
Ba15 0.00050 0.00028 0.00054
Ba16 -0.00403 -0.00411 0.00485
Ba17 0.00040 -0.00117 -0.00138
Ba18 0.00039 -0.00023 0.00201
Ba19 0.00003 -0.00040 0.00036
Ba20 -0.00196 -0.00157 -0.00288
Ba21 -0.00069 0.00103 0.00000
Ba22 0.00094 0.00131 -0.00176
Ba23 0.00039 -0.00063 0.00082
Ba24 -0.00040 -0.00032 -0.00020

Si14 moved by 0.00254 0.00424 0.01416
Si1 0.00152 0.00187 -0.00046
Si2 -0.00040 0.00100 0.00047
Si3 -0.00003 -0.00015 -0.00030
Si4 -0.00014 -0.00254 0.00092
Si5 -0.00004 0.00051 -0.00016
Si6 0.00007 -0.00034 0.00040
Si7 0.00005 0.00062 0.00036
Si8 0.00052 -0.00041 -0.00050
Si9 -0.00222 -0.00063 0.00026
Si10 0.00163 -0.00138 -0.00158
Si11 0.00114 0.00090 0.00079
Si12 0.00102 -0.00009 0.00418
Si13 -0.00068 0.00123 0.00027
Si14 -0.03440 -0.03771 -0.08533
Si15 0.00068 -0.00046 0.00421
Si16 -0.00165 0.00087 0.00337
Si17 0.00286 0.00068 0.00049
Si18 0.00147 0.00104 0.00083
Ti1 0.00081 0.00144 -0.00068
Ti2 0.00027 0.00132 0.00012
Ti3 -0.00029 0.00018 0.00003
Ti4 -0.00050 0.00075 -0.00132
Ti5 0.00038 0.00163 0.00151
Ti6 0.00530 -0.01362 0.02779
Ti7 -0.00012 -0.00108 -0.00038
Ti8 0.00908 0.02312 0.00075
Ti9 -0.00114 -0.00045 0.00158
Ti10 0.01796 0.02280 0.02151
Ti11 -0.00333 0.00777 0.00184
Ti12 0.00357 0.00040 0.00052
Ti13 0.00040 0.00276 0.00012
Ti14 -0.00415 -0.00039 0.00149
Ti15 -0.00011 -0.00040 0.00086
Ti16 0.00252 -0.00325 -0.00215
Ti17 -0.00061 0.00076 0.00012
Ti18 -0.00086 -0.00184 0.00298
Ba1 -0.00247 -0.00030 0.00080
Ba2 -0.00007 -0.00015 -0.00006
Ba3 0.00008 0.00057 -0.00011
Ba4 0.00023 0.00135 -0.00137
Ba5 0.00089 0.00325 -0.00023
Ba6 0.00062 -0.00092 0.00022
Ba7 -0.00170 -0.00011 0.00077
Ba8 -0.00004 0.00048 -0.00006
Ba9 0.00020 0.00021 0.00150
Ba10 -0.00069 -0.00299 -0.00085
Ba11 0.00008 -0.00090 -0.00002
Ba12 0.00151 -0.00255 -0.00305
Ba13 -0.00172 0.00031 0.00083
Ba14 -0.00051 0.00001 0.00092
Ba15 0.00015 0.00001 -0.00050
Ba16 -0.00473 -0.00623 0.00610
Ba17 0.00025 -0.00085 -0.00122
Ba18 0.00033 -0.00003 0.00204
Ba19 -0.00011 -0.00018 0.00088
Ba20 0.00714 0.00044 0.00990
Ba21 -0.00077 0.00091 0.00025
Ba22 0.00108 0.00136 -0.00164
Ba23 0.00012 -0.00045 0.00080
Ba24 -0.00041 -0.00017 -0.00084

Si14 moved by -0.00254 -0.00424 -0.01416
Si1 0.00144 0.00179 -0.00044
Si2 -0.00034 -0.00075 -0.00076
Si3 0.00061 -0.00055 -0.00064
Si4 -0.00017 -0.00263 0.00104
Si5 0.00031 0.00018 -0.00007
Si6 0.00019 -0.00067 0.00032
Si7 0.00020 0.00107 0.00045
Si8 -0.00109 -0.00002 0.00081
Si9 0.00213 0.00051 -0.00104
Si10 0.00146 -0.00140 -0.00132
Si11 -0.00104 0.00018 0.00240
Si12 -0.00153 0.00026 -0.00500
Si13 -0.00075 -0.00067 0.00200
Si14 0.03653 0.03869 0.08809
Si15 -0.00084 -0.00057 -0.00239
Si16 0.00135 -0.00165 -0.00381
Si17 -0.00349 -0.00157 0.00014
Si18 0.00040 -0.00059 -0.00080
Ti1 -0.00027 -0.00041 -0.00019
Ti2 -0.00064 0.00091 0.00051
Ti3 0.00126 0.00080 0.00261
Ti4 -0.00121 0.00051 -0.00135
Ti5 0.00031 -0.00044 0.00094
Ti6 -0.00439 0.01354 -0.02771
Ti7 0.00052 -0.00168 -0.00154
Ti8 -0.00792 -0.02355 -0.00147
Ti9 0.00050 -0.00142 -0.00286
Ti10 -0.01931 -0.02257 -0.02474
Ti11 0.00298 -0.00738 -0.00346
Ti12 -0.00207 0.00092 -0.00153
Ti13 0.00212 0.00008 -0.00061
Ti14 0.00552 0.00161 -0.00146
Ti15 0.00025 -0.00048 0.00068
Ti16 -0.00530 0.00302 -0.00188
Ti17 -0.00039 -0.00202 0.00119
Ti18 -0.00117 0.00085 0.00182
Ba1 -0.00241 -0.00039 0.00087
Ba2 -0.00014 0.00027 0.00017
Ba3 0.00002 -0.00011 0.00035
Ba4 -0.00014 0.00020 -0.00212
Ba5 0.00086 0.00334 -0.00046
Ba6 0.00071 -0.00085 0.00000
Ba7 -0.00197 0.00027 0.00124
Ba8 -0.00029 0.00079 -0.00053
Ba9 0.00017 0.00021 0.00121
Ba10 -0.00046 -0.00296 -0.00083
Ba11 0.00058 -0.00017 0.00017
Ba12 -0.00185 0.00132 0.00141
Ba13 -0.00174 0.00021 0.00062
Ba14 0.00017 0.00016 -0.00003
Ba15 0.00047 -0.00015 0.00029
Ba16 0.00498 0.00643 -0.00772
Ba17 0.00032 -0.00133 -0.00160
Ba18 0.00040 -0.00030 0.00181
Ba19 0.00045 -0.00056 0.00044
Ba20 -0.00697 -0.00139 -0.01119
Ba21 -0.00082 0.00121 -0.00025
Ba22 0.00093 0.00129 -0.00185
Ba23 0.00054 -0.00041 0.00087
Ba24 0.00003 -0.00094 -0.00082

Si15 moved by 0.01494 0.00002 0.00136
Si1 0.00142 0.00183 -0.00057
Si2 -0.00022 -0.00005 -0.00004
Si3 0.00041 -0.00114 -0.00029
Si4 -0.00018 -0.00225 0.00108
Si5 0.00011 0.00041 -0.00020
Si6 0.00022 -0.00043 0.00040
Si7 0.00058 0.00175 0.00021
Si8 -0.00026 -0.00126 0.00043
Si9 0.00486 -0.00159 -0.00028
Si10 0.00148 -0.00145 -0.00148
Si11 0.00279 0.00078 0.00334
Si12 0.00577 0.00066 0.00036
Si13 -0.00036 0.00139 0.00309
Si14 0.00168 0.00113 0.00098
Si15 -0.15187 -0.00263 -0.02466
Si16 0.00028 -0.00018 0.00040
Si17 0.00047 -0.00073 -0.00033
Si18 0.00185 -0.00024 -0.00008
Ti1 0.00064 0.00019 0.00002
Ti2 -0.00073 0.00126 -0.00093
Ti3 0.00013 0.00133 0.00170
Ti4 -0.00081 0.00097 -0.00213
Ti5 0.00044 0.00146 0.00173
Ti6 0.03412 0.00932 0.00941
Ti7 -0.00018 -0.00106 -0.00097
Ti8 0.00336 0.00092 0.00020
Ti9 0.00014 -0.00079 -0.00058
Ti10 0.01039 -0.01115 0.00924
Ti11 0.00215 0.00109 -0.00278
Ti12 0.01245 0.02374 -0.00052
Ti13 0.03880 -0.00326 0.02166
Ti14 0.02419 -0.00225 -0.01757
Ti15 -0.00013 0.00033 0.00063
Ti16 0.00081 0.00046 0.00928
Ti17 -0.00125 -0.00083 -0.00076
Ti18 0.00080 -0.00841 0.00219
Ba1 -0.00240 -0.00038 0.00095
Ba2 -0.00017 0.00009 0.00007
Ba3 0.00044 0.00062 -0.00018
Ba4 0.00033 0.00032 -0.00208
Ba5 0.00076 0.00332 -0.00009
Ba6 0.00072 -0.00091 0.00018
Ba7 -0.00239 0.00070 0.00070
Ba8 -0.00010 0.00059 -0.00049
Ba9 0.00023 0.00020 0.00130
Ba10 -0.00045 -0.00300 -0.00122
Ba11 0.00044 -0.00086 -0.00015
Ba12 -0.00014 -0.00053 -0.00035
Ba13 -0.00177 0.00047 0.00071
Ba14 -0.00017 0.00014 0.00050
Ba15 0.01011 -0.00902 -0.01169
Ba16 0.00012 -0.00015 -0.00039
Ba17 0.00024 -0.00115 -0.00142
Ba18 0.00040 -0.00014 0.00197
Ba19 -0.00076 -0.00027 0.00089
Ba20 -0.00031 -0.00050 -0.00080
Ba21 -0.00077 0.00108 -0.00005
Ba22 0.00108 0.00133 -0.00156
Ba23 0.00039 -0.00096 0.00188
Ba24 -0.00017 -0.00028 -0.00092

Si15 moved by -0.01494 -0.00002 -0.00136
Si1 0.00154 0.00183 -0.00033
Si2 -0.00053 0.00029 -0.00027
Si3 0.00015 0.00042 -0.00065
Si4 -0.00012 -0.00292 0.00088
Si5 0.00015 0.00027 -0.00005
Si6 0.00003 -0.00059 0.00031
Si7 -0.00032 -0.00008 0.00060
Si8 -0.00035 0.00085 -0.00013
Si9 -0.00500 0.00150 -0.00055
Si10 0.00161 -0.00133 -0.00142
Si11 -0.00272 0.00026 -0.00020
Si12 -0.00658 -0.00017 -0.00029
Si13 -0.00107 -0.00085 -0.00086
Si14 -0.00057 -0.00068 -0.00031
Si15 0.15286 0.00182 0.02622
Si16 -0.00059 -0.00061 -0.00081
Si17 -0.00111 -0.00014 0.00092
Si18 0.00006 0.00071 0.00012
Ti1 -0.00010 0.00081 -0.00088
Ti2 0.00035 0.00096 0.00153
Ti3 0.00082 -0.00031 0.00095
Ti4 -0.00090 0.00027 -0.00056
Ti5 0.00027 -0.00027 0.00073
Ti6 -0.03081 -0.00892 -0.00782
Ti7 0.00056 -0.00170 -0.00096
Ti8 -0.00209 -0.00148 -0.00066
Ti9 -0.00077 -0.00107 -0.00066
Ti10 -0.01050 0.01191 -0.01103
Ti11 -0.00232 -0.00085 0.00111
Ti12 -0.01108 -0.02295 -0.00040
Ti13 -0.03858 0.00636 -0.02381
Ti14 -0.02397 0.00355 0.01869
Ti15 0.00027 -0.00117 0.00090
Ti16 -0.00356 -0.00087 -0.01346
Ti17 0.00027 -0.00035 0.00205
Ti18 -0.00265 0.00708 0.00256
Ba1 -0.00248 -0.00030 0.00071
Ba2 -0.00004 0.00003 0.00003
Ba3 -0.00034 -0.00017 0.00043
Ba4 -0.00025 0.00123 -0.00141
Ba5 0.00099 0.00327 -0.00059
Ba6 0.00060 -0.00087 0.00004
Ba7 -0.00129 -0.00055 0.00132
Ba8 -0.00023 0.00069 -0.00011
Ba9 0.00014 0.00022 0.00142
Ba10 -0.00071 -0.00295 -0.00046
Ba11 0.00022 -0.00022 0.00028
Ba12 -0.00019 -0.00070 -0.00132
Ba13 -0.00169 0.00005 0.00073
Ba14 -0.00017 0.00003 0.00039
Ba15 -0.00942 0.00877 0.01129
Ba16 0.00024 0.00045 -0.00127
Ba17 0.00034 -0.00104 -0.00141
Ba18 0.00033 -0.00018 0.00187
Ba19 0.00110 -0.00048 0.00041
Ba20 0.00001 -0.00052 -0.00098
Ba21 -0.00081 0.00105 0.00004
Ba22 0.00093 0.00133 -0.00192
Ba23 0.00027 0.00011 -0.00019
Ba24 -0.00023 -0.00082 -0.00075

Si15 moved by 0.00016 0.01495 0.00123
Si1 0.00154 0.00185 -0.00041
Si2 -0.00062 0.00031 -0.00008
Si3 0.00165 0.00106 -0.00102
Si4 -0.00023 -0.00222 0.00096
Si5 0.00004 0.00044 -0.00009
Si6 0.00013 -0.00051 0.00022
Si7 0.00074 0.00319 -0.00012
Si8 -0.00002 0.00086 -0.00018
Si9 -0.00165 0.00260 -0.00099
Si10 0.00166 -0.00132 -0.00153
Si11 0.00045 0.00405 0.00280
Si12 -0.00003 0.00032 0.00048
Si13 -0.00038 -0.00003 0.00154
Si14 -0.00066 0.00051 0.00081
Si15 -0.00304 -0.17256 -0.02544
Si16 0.00163 -0.00028 0.00029
Si17 -0.00008 0.00079 0.00312
Si18 -0.00040 0.00468 -0.00103
Ti1 -0.00106 0.00158 -0.00017
Ti2 0.00102 0.00215 0.00304
Ti3 -0.00003 0.00062 0.00135
Ti4 -0.00046 0.00135 -0.00192
Ti5 -0.00044 0.00161 0.00109
Ti6 0.01891 0.00944 0.00530
Ti7 0.00063 -0.00133 -0.00064
Ti8 0.00028 -0.00040 0.00112
Ti9 0.00015 -0.00059 0.00039
Ti10 -0.00883 0.01707 -0.01289
Ti11 0.00008 0.00048 -0.00305
Ti12 0.02015 0.03813 -0.00113
Ti13 -0.00196 0.00651 0.00010
Ti14 0.00126 -0.00105 -0.00002
Ti15 -0.00028 -0.00092 0.00084
Ti16 -0.00123 -0.00049 0.00665
Ti17 -0.00033 0.00156 -0.00095
Ti18 -0.01804 0.07433 0.01108
Ba1 -0.00238 -0.00034 0.00080
Ba2 -0.00006 0.00014 0.00009
Ba3 0.00021 -0.00003 -0.00014
Ba4 -0.00012 0.00075 -0.00134
Ba5 0.00104 0.00336 -0.00032
Ba6 0.00063 -0.00093 0.00008
Ba7 -0.00149 0.00046 0.00130
Ba8 -0.00019 0.00061 -0.00031
Ba9 0.00018 0.00026 0.00144
Ba10 -0.00057 -0.00320 -0.00079
Ba11 0.00018 -0.00079 0.00006
Ba12 -0.00021 -0.00047 -0.00039
Ba13 -0.00159 0.00021 0.00035
Ba14 -0.00019 -0.00001 0.00047
Ba15 -0.00711 0.00541 0.00972
Ba16 0.00026 0.00030 -0.00058
Ba17 0.00025 -0.00095 -0.00127
Ba18 0.00038 -0.00017 0.00198
Ba19 0.00004 -0.00063 0.00088
Ba20 -0.00014 -0.00030 -0.00070
Ba21 -0.00079 0.00111 -0.00005
Ba22 0.00097 0.00142 -0.00162
Ba23 0.00016 0.00073 0.00155
Ba24 0.00003 -0.00072 -0.00073

Si15 moved by -0.00016 -0.01495 -0.00123
Si1 0.00142 0.00180 -0.00049
Si2 -0.00013 -0.00006 -0.00023
Si3 -0.00104 -0.00174 0.00007
Si4 -0.00008 -0.00294 0.00100
Si5 0.00023 0.00023 -0.00016
Si6 0.00013 -0.00051 0.00051
Si7 -0.00046 -0.00147 0.00090
Si8 -0.00059 -0.00127 0.00047
Si9 0.00151 -0.00272 0.00019
Si10 0.00143 -0.00147 -0.00137
Si11 -0.00034 -0.00296 0.00034
Si12 -0.00076 0.00023 -0.00047
Si13 -0.00105 0.00061 0.00073
Si14 0.00177 -0.00006 -0.00017
Si15 0.00378 0.17021 0.02545
Si16 -0.00198 -0.00051 -0.00071
Si17 -0.00058 -0.00166 -0.00245
Si18 0.00230 -0.00428 0.00108
Ti1 0.00157 -0.00056 -0.00068
Ti2 -0.00138 0.00013 -0.00237
Ti3 0.00097 0.00036 0.00129
Ti4 -0.00125 -0.00009 -0.00077
Ti5 0.00114 -0.00043 0.00137
Ti6 -0.01758 -0.01021 -0.00440
Ti7 -0.00026 -0.00147 -0.00130
Ti8 0.00098 -0.00021 -0.00160
Ti9 -0.00079 -0.00127 -0.00163
Ti10 0.00906 -0.01623 0.01130
Ti11 -0.00020 -0.00024 0.00136
Ti12 -0.02020 -0.03882 0.00034
Ti13 0.00476 -0.00375 -0.00045
Ti14 0.00051 0.00219 -0.00002
Ti15 0.00043 0.00002 0.00068
Ti16 -0.00135 0.00008 -0.01028
Ti17 -0.00065 -0.00279 0.00225
Ti18 0.01495 -0.07124 -0.00552
Ba1 -0.00250 -0.00035 0.00087
Ba2 -0.00015 -0.00001 0.00002
Ba3 -0.00010 0.00049 0.00037
Ba4 0.00020 0.00080 -0.00215
Ba5 0.00072 0.00324 -0.00037
Ba6 0.00069 -0.00084 0.00014
Ba7 -0.00217 -0.00030 0.00070
Ba8 -0.00013 0.00066 -0.00028
Ba9 0.00020 0.00016 0.00128
Ba10 -0.00058 -0.00275 -0.00088
Ba11 0.00046 -0.00028 0.00008
Ba12 -0.00012 -0.00077 -0.00131
Ba13 -0.00187 0.00031 0.00110
Ba14 -0.00014 0.00019 0.00041
Ba15 0.00797 -0.00556 -0.01015
Ba16 0.00010 0.00000 -0.00108
Ba17 0.00032 -0.00123 -0.00155
Ba18 0.00034 -0.00016 0.00187
Ba19 0.00031 -0.00010 0.00044
Ba20 -0.00016 -0.00071 -0.00111
Ba21 -0.00078 0.00101 0.00004
Ba22 0.00104 0.00124 -0.00187
Ba23 0.00051 -0.00157 0.00009
Ba24 -0.00042 -0.00038 -0.00094

Si15 moved by 0.00254 0.00424 0.01416
Si1 0.00158 0.00187 -0.00060
Si2 -0.00032 0.00009 0.00047
Si3 0.00097 -0.00001 -0.00048
Si4 -0.00042 -0.00284 0.00128
Si5 0.00002 0.00030 -0.00016
Si6 0.00027 -0.00055 0.00028
Si7 0.00036 0.00124 -0.00022
Si8 -0.00044 -0.00096 0.00024
Si9 0.00081 0.00067 -0.00001
Si10 0.00150 -0.00145 -0.00157
Si11 0.00015 0.00189 0.00454
Si12 0.00059 0.00230 -0.00136
Si13 0.00053 0.00123 0.00304
Si14 0.00201 -0.00032 0.00371
Si15 -0.04109 -0.06515 -0.10604
Si16 0.00137 -0.00005 0.00073
Si17 -0.00161 0.00237 0.00500
Si18 0.00089 0.00139 -0.00003
Ti1 -0.00015 0.00087 -0.00110
Ti2 -0.00050 0.00124 0.00087
Ti3 0.00058 0.00090 0.00134
Ti4 -0.00058 0.00089 -0.00150
Ti5 -0.00057 0.00096 0.00123
Ti6 0.01973 0.00740 0.00579
Ti7 0.00020 -0.00078 -0.00078
Ti8 0.00224 0.00013 0.00017
Ti9 -0.00077 -0.00115 -0.00054
Ti10 0.00954 -0.00757 0.00579
Ti11 0.00322 0.00071 -0.00178
Ti12 0.00287 0.01037 -0.00091
Ti13 0.02196 0.00005 0.02089
Ti14 -0.00875 0.00186 0.00088
Ti15 0.00014 -0.00068 0.00108
Ti16 0.00453 0.00926 0.03757
Ti17 -0.00152 0.00063 0.00019
Ti18 -0.00700 0.02373 0.00520
Ba1 -0.00230 -0.00064 0.00078
Ba2 -0.00014 0.00009 0.00018
Ba3 0.00032 -0.00037 0.00002
Ba4 0.00012 0.00058 -0.00150
Ba5 0.00076 0.00327 -0.00018
Ba6 0.00067 -0.00090 0.00013
Ba7 -0.00108 0.00060 0.00046
Ba8 -0.00017 0.00058 -0.00024
Ba9 0.00021 0.00026 0.00133
Ba10 -0.00052 -0.00302 -0.00112
Ba11 0.00053 -0.00081 -0.00026
Ba12 0.00011 -0.00021 -0.00025
Ba13 -0.00155 0.00046 0.00013
Ba14 -0.00012 0.00011 0.00040
Ba15 -0.00961 0.00964 0.01637
Ba16 -0.00006 0.00005 -0.00076
Ba17 0.00037 -0.00095 -0.00131
Ba18 0.00036 -0.00016 0.00196
Ba19 -0.00016 -0.00074 0.00033
Ba20 0.00001 -0.00075 -0.00146
Ba21 -0.00082 0.00106 0.00004
Ba22 0.00103 0.00148 -0.00149
Ba23 0.00009 0.00052 0.00371
Ba24 -0.00039 -0.00101 -0.00050

Si15 moved by -0.00254 -0.00424 -0.01416
Si1 0.00138 0.00179 -0.00030
Si2 -0.00044 0.00015 -0.00077
Si3 -0.00039 -0.00070 -0.00047
Si4 0.00011 -0.00233 0.00069
Si5 0.00025 0.00037 -0.00008
Si6 -0.00001 -0.00048 0.00043
Si7 -0.00010 0.00044 0.00102
Si8 -0.00017 0.00055 0.00006
Si9 -0.00091 -0.00080 -0.00080
Si10 0.00159 -0.00133 -0.00133
Si11 -0.00004 -0.00076 -0.00137
Si12 -0.00145 -0.00176 0.00137
Si13 -0.00193 -0.00064 -0.00080
Si14 -0.00088 0.00075 -0.00300
Si15 0.04078 0.06305 0.10654
Si16 -0.00168 -0.00079 -0.00112
Si17 0.00094 -0.00322 -0.00430
Si18 0.00099 -0.00087 0.00005
Ti1 0.00068 0.00017 0.00021
Ti2 0.00010 0.00107 -0.00026
Ti3 0.00040 0.00008 0.00133
Ti4 -0.00115 0.00037 -0.00118
Ti5 0.00126 0.00018 0.00123
Ti6 -0.01829 -0.00789 -0.00500
Ti7 0.00016 -0.00200 -0.00115
Ti8 -0.00092 -0.00072 -0.00063
Ti9 0.00012 -0.00070 -0.00068
Ti10 -0.00973 0.00882 -0.00813
Ti11 -0.00335 -0.00041 0.00005
Ti12 -0.00151 -0.00930 0.00004
Ti13 -0.02062 0.00296 -0.02192
Ti14 0.01044 -0.00064 -0.00109
Ti15 0.00000 -0.00020 0.00045
Ti16 -0.00672 -0.00893 -0.03892
Ti17 0.00058 -0.00181 0.00108
Ti18 0.00479 -0.02435 -0.00051
Ba1 -0.00258 -0.00005 0.00088
Ba2 -0.00008 0.00003 -0.00008
Ba3 -0.00021 0.00082 0.00022
Ba4 -0.00003 0.00097 -0.00198
Ba5 0.00099 0.00332 -0.00051
Ba6 0.00066 -0.00087 0.00010
Ba7 -0.00260 -0.00044 0.00153
Ba8 -0.00016 0.00069 -0.00036
Ba9 0.00017 0.00016 0.00139
Ba10 -0.00063 -0.00293 -0.00056
Ba11 0.00012 -0.00024 0.00040
Ba12 -0.00044 -0.00102 -0.00143
Ba13 -0.00191 0.00005 0.00132
Ba14 -0.00022 0.00006 0.00049
Ba15 0.01068 -0.01004 -0.01691
Ba16 0.00042 0.00025 -0.00090
Ba17 0.00020 -0.00123 -0.00151
Ba18 0.00036 -0.00017 0.00188
Ba19 0.00051 0.00000 0.00098
Ba20 -0.00031 -0.00027 -0.00035
Ba21 -0.00076 0.00106 -0.00005
Ba22 0.00098 0.00117 -0.00200
Ba23 0.00057 -0.00130 -0.00219
Ba24 -0.00001 -0.00009 -0.00115

Si16 moved by 0.01494 0.00002 0.00136
Si1 0.00134 0.00167 -0.00042
Si2 -0.00034 0.00007 -0.00003
Si3 0.00039 -0.00029 -0.00052
Si4 -0.00022 -0.00318 0.00130
Si5 0.00031 0.00065 -0.00021
Si6 0.00040 0.00004 0.00043
Si7 0.00007 0.00102 -0.00002
Si8 0.00052 -0.00005 -0.00040
Si9 0.00006 0.00034 -0.00001
Si10 0.00162 -0.00125 -0.00107
Si11 -0.00029 0.00061 0.00216
Si12 0.00943 -0.01215 -0.01693
Si13 0.00188 0.00458 -0.00839
Si14 0.00147 -0.00040 -0.00091
Si15 0.00033 0.00126 0.00201
Si16 -0.10755 -0.00893 -0.00489
Si17 -0.00034 -0.00039 0.00033
Si18 0.00410 -0.00054 0.00058
Ti1 0.00051 0.00061 -0.00044
Ti2 -0.00020 0.00135 0.00021
Ti3 0.00019 0.00063 0.00143
Ti4 -0.00028 0.00212 -0.00033
Ti5 -0.00008 -0.00030 0.00084
Ti6 0.00257 -0.00094 -0.00085
Ti7 0.00084 -0.00053 -0.00147
Ti8 0.00049 0.00031 -0.00017
Ti9 0.00707 0.00695 -0.00797
Ti10 0.00226 -0.00101 -0.00424
Ti11 -0.00104 -0.00055 -0.00039
Ti12 0.02718 0.00550 0.03339
Ti13 0.00892 0.01052 0.00233
Ti14 0.00056 0.00168 0.00160
Ti15 0.00122 0.00043 0.00113
Ti16 -0.00163 0.00019 -0.00200
Ti17 0.00087 -0.00244 0.00163
Ti18 -0.00094 -0.00040 0.00200
Ba1 -0.00252 -0.00019 0.00101
Ba2 0.00000 0.00001 -0.00007
Ba3 0.00019 0.00060 0.00016
Ba4 -0.00002 0.00063 -0.00163
Ba5 0.00086 0.00346 -0.00055
Ba6 0.00061 -0.00083 0.00005
Ba7 -0.00216 -0.00056 0.00069
Ba8 -0.00006 0.00067 -0.00053
Ba9 0.00012 0.00011 0.00147
Ba10 -0.00056 -0.00313 -0.00047
Ba11 0.00361 0.00704 0.00472
Ba12 -0.00018 -0.00049 -0.00061
Ba13 -0.00197 0.00040 0.00069
Ba14 -0.00012 0.00013 0.00046
Ba15 0.02417 -0.00927 0.00744
Ba16 0.00014 0.00022 -0.00096
Ba17 0.00037 -0.00115 -0.00162
Ba18 0.00034 -0.00020 0.00182
Ba19 0.01363 -0.00843 -0.00878
Ba20 -0.00023 -0.00066 -0.00086
Ba21 -0.00075 0.00108 -0.00007
Ba22 0.00114 0.00151 -0.00159
Ba23 0.00197 0.00250 0.00028
Ba24 -0.00023 -0.00065 -0.00081

Si16 moved by -0.01494 -0.00002 -0.00136
Si1 0.00161 0.00199 -0.00049
Si2 -0.00042 0.00017 -0.00027
Si3 0.00019 -0.00040 -0.00042
Si4 -0.00009 -0.00199 0.00067
Si5 -0.00003 0.00004 -0.00003
Si6 -0.00013 -0.00104 0.00026
Si7 0.00018 0.00066 0.00084
Si8 -0.00112 -0.00036 0.00069
Si9 -0.00015 -0.00049 -0.00082
Si10 0.00147 -0.00153 -0.00183
Si11 0.00038 0.00044 0.00102
Si12 -0.01019 0.01286 0.01750
Si13 -0.00347 -0.00432 0.01085
Si14 -0.00039 0.00082 0.00153
Si15 -0.00044 -0.00224 -0.00021
Si16 0.10820 0.00854 0.00265
Si17 -0.00031 -0.00048 0.00029
Si18 -0.00223 0.00100 -0.00052
Ti1 0.00002 0.00041 -0.00043
Ti2 -0.00018 0.00089 0.00041
Ti3 0.00076 0.00033 0.00121
Ti4 -0.00140 -0.00086 -0.00235
Ti5 0.00079 0.00149 0.00159
Ti6 -0.00149 0.00027 0.00176
Ti7 -0.00047 -0.00222 -0.00050
Ti8 0.00076 -0.00092 -0.00033
Ti9 -0.00802 -0.00932 0.00741
Ti10 -0.00257 0.00235 0.00198
Ti11 0.00082 0.00083 -0.00119
Ti12 -0.02529 -0.00411 -0.03321
Ti13 -0.00664 -0.00762 -0.00283
Ti14 0.00098 -0.00048 -0.00159
Ti15 -0.00109 -0.00145 0.00043
Ti16 -0.00103 -0.00049 -0.00200
Ti17 -0.00183 0.00123 -0.00037
Ti18 -0.00110 -0.00059 0.00282
Ba1 -0.00236 -0.00049 0.00066
Ba2 -0.00021 0.00011 0.00018
Ba3 -0.00010 -0.00014 0.00008
Ba4 0.00011 0.00092 -0.00186
Ba5 0.00090 0.00314 -0.00013
Ba6 0.00072 -0.00095 0.00017
Ba7 -0.00150 0.00072 0.00131
Ba8 -0.00026 0.00061 -0.00008
Ba9 0.00025 0.00030 0.00125
Ba10 -0.00059 -0.00282 -0.00121
Ba11 -0.00291 -0.00821 -0.00465
Ba12 -0.00015 -0.00074 -0.00107
Ba13 -0.00147 0.00012 0.00078
Ba14 -0.00022 0.00004 0.00043
Ba15 -0.02473 0.00969 -0.00799
Ba16 0.00021 0.00008 -0.00070
Ba17 0.00020 -0.00103 -0.00120
Ba18 0.00039 -0.00013 0.00202
Ba19 -0.01291 0.00740 0.00973
Ba20 -0.00007 -0.00036 -0.00095
Ba21 -0.00083 0.00104 0.00006
Ba22 0.00087 0.00115 -0.00190
Ba23 -0.00128 -0.00337 0.00140
Ba24 -0.00016 -0.00045 -0.00086

Si16 moved by 0.00016 0.01495 0.00123
Si1 0.00150 0.00168 -0.00060
Si2 -0.00029 0.00022 -0.00027
Si3 0.00029 -0.00021 -0.00029
Si4 0.00018 -0.00211 0.00058
Si5 -0.00012 0.00018 -0.00032
Si6 0.00110 0.00183 -0.00030
Si7 0.00022 0.00103 0.00069
Si8 -0.00032 0.00003 -0.00102
Si9 -0.00040 0.00025 0.00080
Si10 0.00162 -0.00140 -0.00052
Si11 -0.00067 0.00038 0.00185
Si12 -0.01674 0.01877 0.02052
Si13 0.00223 0.02205 -0.02216
Si14 0.00068 0.00120 0.00160
Si15 0.00019 -0.00038 0.00131
Si16 -0.00751 -0.11496 -0.02700
Si17 -0.00008 -0.00023 0.00011
Si18 0.00034 0.00107 -0.00043
Ti1 0.00048 0.00060 0.00029
Ti2 0.00001 0.00125 0.00045
Ti3 0.00061 0.00087 0.00123
Ti4 -0.00029 0.00171 -0.00199
Ti5 0.00030 0.00067 0.00108
Ti6 0.00044 0.00185 0.00184
Ti7 0.00061 -0.00081 -0.00140
Ti8 0.00010 -0.00037 -0.00086
Ti9 0.01477 0.01475 -0.01347
Ti10 -0.00200 0.00044 -0.00107
Ti11 0.00045 0.00101 -0.00367
Ti12 0.00674 -0.00090 0.00733
Ti13 0.00941 0.03774 0.01066
Ti14 -0.00013 0.00130 0.00271
Ti15 0.00312 -0.00541 0.00340
Ti16 -0.00046 -0.00068 -0.00116
Ti17 -0.00032 -0.00071 0.00103
Ti18 -0.00150 -0.00061 0.00178
Ba1 -0.00272 -0.00020 0.00110
Ba2 0.00002 0.00004 0.00007
Ba3 -0.00004 0.00144 -0.00016
Ba4 0.00008 0.00083 -0.00167
Ba5 0.00056 0.00363 -0.00048
Ba6 0.00068 -0.00087 0.00003
Ba7 -0.00148 0.00112 0.00057
Ba8 -0.00019 0.00041 -0.00021
Ba9 -0.00001 0.00010 0.00121
Ba10 -0.00013 -0.00257 -0.00104
Ba11 0.00487 0.00921 0.01363
Ba12 -0.00031 -0.00060 -0.00096
Ba13 -0.00273 -0.00007 0.00082
Ba14 -0.00017 0.00004 0.00042
Ba15 -0.00548 0.00386 -0.00077
Ba16 -0.00004 0.00014 -0.00050
Ba17 0.00062 -0.00172 -0.00134
Ba18 0.00034 -0.00011 0.00194
Ba19 -0.00837 0.00206 0.00816
Ba20 -0.00003 -0.00064 -0.00074
Ba21 -0.00079 0.00119 0.00004
Ba22 0.00084 0.00135 -0.00204
Ba23 0.00013 0.00000 0.00010
Ba24 -0.00019 -0.00073 -0.00094

Si16 moved by -0.00016 -0.01495 -0.00123
Si1 0.00146 0.00198 -0.00030
Si2 -0.00046 0.00002 -0.00005
Si3 0.00029 -0.00048 -0.00065
Si4 -0.00049 -0.00305 0.00138
Si5 0.00038 0.00050 0.00010
Si6 -0.00085 -0.00283 0.00105
Si7 0.00003 0.00065 0.00014
Si8 -0.00027 -0.00045 0.00132
Si9 0.00027 -0.00035 -0.00159
Si10 0.00148 -0.00139 -0.00240
Si11 0.00075 0.00068 0.00131
Si12 0.01528 -0.01806 -0.01952
Si13 -0.00339 -0.02082 0.02323
Si14 0.00045 -0.00077 -0.00102
Si15 -0.00028 -0.00065 0.00049
Si16 0.00778 0.11136 0.02637
Si17 -0.00055 -0.00064 0.00051
Si18 0.00149 -0.00060 0.00044
Ti1 0.00003 0.00041 -0.00115
Ti2 -0.00040 0.00099 0.00017
Ti3 0.00033 0.00009 0.00141
Ti4 -0.00140 -0.00046 -0.00066
Ti5 0.00038 0.00046 0.00137
Ti6 0.00064 -0.00253 -0.00092
Ti7 -0.00024 -0.00201 -0.00049
Ti8 0.00114 -0.00021 0.00037
Ti9 -0.01583 -0.01678 0.01278
Ti10 0.00174 0.00092 -0.00123
Ti11 -0.00062 -0.00072 0.00200
Ti12 -0.00554 0.00197 -0.00859
Ti13 -0.00633 -0.03248 -0.01068
Ti14 0.00168 -0.00009 -0.00260
Ti15 -0.00301 0.00461 -0.00192
Ti16 -0.00219 0.00036 -0.00281
Ti17 -0.00058 -0.00046 0.00031
Ti18 -0.00054 -0.00037 0.00302
Ba1 -0.00215 -0.00049 0.00056
Ba2 -0.00024 0.00009 0.00004
Ba3 0.00014 -0.00096 0.00040
Ba4 0.00000 0.00073 -0.00182
Ba5 0.00120 0.00295 -0.00019
Ba6 0.00065 -0.00090 0.00019
Ba7 -0.00220 -0.00094 0.00142
Ba8 -0.00014 0.00086 -0.00039
Ba9 0.00039 0.00032 0.00152
Ba10 -0.00104 -0.00339 -0.00062
Ba11 -0.00436 -0.01055 -0.01394
Ba12 -0.00003 -0.00064 -0.00071
Ba13 -0.00071 0.00060 0.00065
Ba14 -0.00016 0.00013 0.00047
Ba15 0.00605 -0.00401 0.00061
Ba16 0.00039 0.00016 -0.00116
Ba17 -0.00006 -0.00045 -0.00147
Ba18 0.00038 -0.00021 0.00190
Ba19 0.00880 -0.00271 -0.00697
Ba20 -0.00028 -0.00038 -0.00107
Ba21 -0.00079 0.00093 -0.00005
Ba22 0.00117 0.00131 -0.00143
Ba23 0.00053 -0.00088 0.00157
Ba24 -0.00020 -0.00037 -0.00073

Si16 moved by 0.00254 0.00424 0.01416
Si1 0.00144 0.00215 -0.00069
Si2 -0.00048 0.00020 -0.00009
Si3 0.00059 -0.00060 -0.00026
Si4 0.00021 -0.00193 0.00055
Si5 0.00012 0.00036 -0.00039
Si6 0.00039 -0.00007 -0.00037
Si7 -0.00009 0.00121 0.00041
Si8 -0.00117 -0.00049 0.00044
Si9 0.00002 -0.00037 0.00028
Si10 0.00159 -0.00130 -0.00250
Si11 0.00010 0.00134 0.00311
Si12 -0.02309 0.02295 0.03363
Si13 -0.00738 -0.01200 0.02072
Si14 -0.00009 0.00158 0.00371
Si15 0.00055 0.00023 0.00186
Si16 -0.01055 -0.04724 -0.15886
Si17 -0.00003 -0.00037 0.00035
Si18 0.00110 0.00084 0.00019
Ti1 0.00054 0.00054 -0.00005
Ti2 -0.00012 0.00124 0.00032
Ti3 0.00016 0.00098 0.00151
Ti4 -0.00048 0.00178 -0.00193
Ti5 -0.00020 0.00067 0.00089
Ti6 0.00048 0.00091 0.00015
Ti7 0.00081 -0.00245 0.00025
Ti8 0.00045 -0.00082 -0.00044
Ti9 -0.00442 -0.00393 0.00824
Ti10 -0.00129 0.00033 0.00057
Ti11 -0.00157 0.00114 0.00594
Ti12 0.03317 0.00399 0.04733
Ti13 0.00553 0.01460 0.00579
Ti14 0.00038 0.00317 0.00383
Ti15 -0.00066 0.00119 0.00126
Ti16 -0.00119 -0.00090 -0.00211
Ti17 0.00105 -0.00225 0.00194
Ti18 -0.00095 0.00011 0.00201
Ba1 -0.00228 -0.00006 0.00091
Ba2 -0.00019 0.00006 0.00012
Ba3 0.00026 0.00079 0.00008
Ba4 0.00003 0.00096 -0.00147
Ba5 0.00126 0.00288 0.00016
Ba6 0.00075 -0.00093 0.00000
Ba7 -0.00145 0.00007 0.00006
Ba8 -0.00031 0.00057 -0.00019
Ba9 0.00026 0.00039 0.00138
Ba10 -0.00096 -0.00336 -0.00055
Ba11 0.00448 0.01142 0.01350
Ba12 -0.00007 -0.00085 -0.00106
Ba13 -0.00081 0.00029 0.00233
Ba14 -0.00023 0.00002 0.00045
Ba15 0.01402 -0.00419 0.00351
Ba16 0.00025 -0.00002 -0.00092
Ba17 -0.00050 -0.00090 0.00057
Ba18 0.00044 -0.00027 0.00193
Ba19 -0.00942 0.00459 0.00647
Ba20 -0.00010 -0.00066 -0.00093
Ba21 -0.00084 0.00107 -0.00004
Ba22 0.00089 0.00139 -0.00188
Ba23 -0.00012 0.00047 -0.00051
Ba24 -0.00030 -0.00047 -0.00151

Si16 moved by -0.00254 -0.00424 -0.01416
Si1 0.00152 0.00151 -0.00021
Si2 -0.00027 0.00004 -0.00021
Si3 -0.00003 -0.00008 -0.00068
Si4 -0.00053 -0.00324 0.00143
Si5 0.00015 0.00032 0.00015
Si6 -0.00011 -0.00092 0.00110
Si7 0.00033 0.00047 0.00042
Si8 0.00056 0.00007 -0.00017
Si9 -0.00011 0.00023 -0.00110
Si10 0.00150 -0.00148 -0.00041
Si11 -0.00004 -0.00026 0.00009
Si12 0.02056 -0.02101 -0.03146
Si13 0.00633 0.01348 -0.01910
Si14 0.00121 -0.00115 -0.00310
Si15 -0.00069 -0.00122 -0.00011
Si16 0.00968 0.04404 0.15467
Si17 -0.00060 -0.00052 0.00026
Si18 0.00075 -0.00036 -0.00018
Ti1 -0.00002 0.00048 -0.00081
Ti2 -0.00027 0.00099 0.00030
Ti3 0.00078 -0.00001 0.00112
Ti4 -0.00123 -0.00055 -0.00074
Ti5 0.00092 0.00050 0.00154
Ti6 0.00060 -0.00161 0.00072
Ti7 -0.00042 -0.00029 -0.00218
Ti8 0.00078 0.00022 -0.00006
Ti9 0.00387 0.00227 -0.00947
Ti10 0.00101 0.00100 -0.00283
Ti11 0.00146 -0.00086 -0.00746
Ti12 -0.02988 -0.00260 -0.04576
Ti13 -0.00312 -0.01132 -0.00633
Ti14 0.00122 -0.00185 -0.00365
Ti15 0.00085 -0.00221 0.00030
Ti16 -0.00142 0.00057 -0.00189
Ti17 -0.00200 0.00102 -0.00063
Ti18 -0.00109 -0.00108 0.00279
Ba1 -0.00259 -0.00062 0.00075
Ba2 -0.00002 0.00007 -0.00001
Ba3 -0.00016 -0.00033 0.00017
Ba4 0.00006 0.00059 -0.00202
Ba5 0.00049 0.00370 -0.00084
Ba6 0.00058 -0.00085 0.00022
Ba7 -0.00220 0.00010 0.00194
Ba8 -0.00003 0.00070 -0.00041
Ba9 0.00012 0.00003 0.00135
Ba10 -0.00021 -0.00260 -0.00111
Ba11 -0.00406 -0.01312 -0.01394
Ba12 -0.00027 -0.00038 -0.00062
Ba13 -0.00262 0.00023 -0.00086
Ba14 -0.00011 0.00015 0.00044
Ba15 -0.01345 0.00416 -0.00360
Ba16 0.00011 0.00032 -0.00075
Ba17 0.00108 -0.00128 -0.00340
Ba18 0.00028 -0.00005 0.00192
Ba19 0.00992 -0.00539 -0.00516
Ba20 -0.00022 -0.00037 -0.00089
Ba21 -0.00074 0.00105 0.00003
Ba22 0.00112 0.00127 -0.00159
Ba23 0.00078 -0.00135 0.00219
Ba24 -0.00009 -0.00063 -0.00016

Si17 moved by 0.01494 0.00002 0.00136
Si1 0.00140 0.00194 -0.00055
Si2 0.00411 -0.00376 0.00030
Si3 0.00150 -0.00002 -0.00065
Si4 -0.00004 -0.00262 0.00096
Si5 -0.00002 0.00196 0.00017
Si6 0.00031 -0.00016 0.00014
Si7 0.00082 0.00073 -0.00042
Si8 -0.00065 -0.00026 0.00024
Si9 0.00136 -0.00067 -0.00015
Si10 0.00156 -0.00144 -0.00140
Si11 -0.00002 -0.00128 0.00183
Si12 0.00010 -0.00050 -0.00017
Si13 -0.00077 0.00024 0.00126
Si14 0.00422 0.00387 0.00194
Si15 0.00077 0.00011 -0.00035
Si16 -0.00018 -0.00020 0.00005
Si17 -0.14706 -0.00696 -0.00409
Si18 0.00083 0.00086 -0.00003
Ti1 0.00623 -0.01173 0.01003
Ti2 0.04329 0.03368 -0.00029
Ti3 0.00210 -0.00095 0.00280
Ti4 -0.00117 0.00020 -0.00132
Ti5 0.00235 0.00112 0.00074
Ti6 0.00254 0.00133 0.00180
Ti7 0.00115 -0.00182 -0.00041
Ti8 0.03304 -0.00039 -0.00027
Ti9 -0.00040 -0.00073 -0.00104
Ti10 0.00103 -0.00152 -0.00164
Ti11 0.00050 0.00149 -0.00055
Ti12 0.00118 0.00105 -0.00036
Ti13 0.00100 0.00063 -0.00008
Ti14 0.00644 0.01733 0.01338
Ti15 -0.00037 -0.00110 -0.00004
Ti16 0.03589 -0.03070 -0.00947
Ti17 0.00023 -0.00050 0.00039
Ti18 -0.00130 0.00038 -0.00486
Ba1 -0.00248 -0.00033 0.00077
Ba2 -0.00012 0.00011 -0.00002
Ba3 0.00011 0.00060 0.00001
Ba4 0.00151 -0.00067 -0.00457
Ba5 0.00089 0.00335 -0.00034
Ba6 0.00068 -0.00084 0.00005
Ba7 -0.00199 0.00013 0.00123
Ba8 -0.00072 0.00115 0.00028
Ba9 0.00016 0.00021 0.00126
Ba10 -0.00056 -0.00298 -0.00089
Ba11 0.00041 -0.00065 0.00002
Ba12 -0.00057 -0.00066 -0.00188
Ba13 -0.00175 0.00030 0.00082
Ba14 -0.00040 0.00005 0.00029
Ba15 0.00035 -0.00026 -0.00036
Ba16 -0.00013 -0.00011 -0.00043
Ba17 0.00027 -0.00105 -0.00145
Ba18 0.00057 -0.00016 0.00200
Ba19 0.00015 -0.00050 0.00083
Ba20 0.00117 0.00135 -0.00419
Ba21 -0.00084 0.00109 0.00000
Ba22 0.00099 0.00130 -0.00172
Ba23 0.00016 -0.00053 0.00105
Ba24 0.00013 -0.00046 -0.00067

Si17 moved by -0.01494 -0.00002 -0.00136
Si1 0.00156 0.00172 -0.00035
Si2 -0.00487 0.00403 -0.00059
Si3 -0.00096 -0.00068 -0.00027
Si4 -0.00027 -0.00254 0.00099
Si5 0.00028 -0.00128 -0.00045
Si6 -0.00006 -0.00086 0.00059
Si7 -0.00057 0.00094 0.00125
Si8 0.00004 -0.00016 0.00007
Si9 -0.00143 0.00059 -0.00061
Si10 0.00153 -0.00134 -0.00150
Si11 0.00007 0.00231 0.00135
Si12 -0.00092 0.00105 0.00022
Si13 -0.00065 0.00032 0.00100
Si14 -0.00313 -0.00342 -0.00130
Si15 -0.00091 -0.00108 0.00210
Si16 -0.00011 -0.00059 -0.00046
Si17 0.14532 0.00583 0.00617
Si18 0.00105 -0.00040 0.00008
Ti1 -0.00561 0.01287 -0.01101
Ti2 -0.04172 -0.02964 0.00086
Ti3 -0.00119 0.00193 -0.00020
Ti4 -0.00051 0.00105 -0.00137
Ti5 -0.00167 0.00010 0.00169
Ti6 -0.00149 -0.00207 -0.00096
Ti7 -0.00078 -0.00100 -0.00152
Ti8 -0.03457 -0.00023 -0.00088
Ti9 -0.00024 -0.00111 -0.00020
Ti10 -0.00126 0.00285 -0.00062
Ti11 -0.00067 -0.00123 -0.00114
Ti12 0.00030 0.00023 -0.00064
Ti13 0.00147 0.00222 -0.00038
Ti14 -0.00473 -0.01613 -0.01337
Ti15 0.00050 0.00020 0.00157
Ti16 -0.03702 0.02874 0.00508
Ti17 -0.00119 -0.00070 0.00091
Ti18 -0.00071 -0.00132 0.00939
Ba1 -0.00240 -0.00036 0.00090
Ba2 -0.00009 0.00001 0.00013
Ba3 -0.00002 -0.00014 0.00023
Ba4 -0.00140 0.00219 0.00107
Ba5 0.00086 0.00325 -0.00034
Ba6 0.00065 -0.00094 0.00017
Ba7 -0.00167 0.00004 0.00077
Ba8 0.00040 0.00011 -0.00088
Ba9 0.00021 0.00021 0.00147
Ba10 -0.00059 -0.00296 -0.00078
Ba11 0.00024 -0.00042 0.00013
Ba12 0.00034 -0.00059 0.00023
Ba13 -0.00171 0.00022 0.00061
Ba14 0.00006 0.00013 0.00060
Ba15 0.00027 0.00015 0.00018
Ba16 0.00048 0.00043 -0.00124
Ba17 0.00030 -0.00113 -0.00138
Ba18 0.00015 -0.00017 0.00185
Ba19 0.00019 -0.00023 0.00049
Ba20 -0.00144 -0.00239 0.00243
Ba21 -0.00074 0.00103 -0.00001
Ba22 0.00102 0.00136 -0.00177
Ba23 0.00053 -0.00033 0.00061
Ba24 -0.00053 -0.00063 -0.00099

Si17 moved by 0.00016 0.01495 0.00123
Si1 0.00147 0.00181 -0.00043
Si2 -0.00012 0.00268 -0.00038
Si3 0.00207 0.00148 -0.00157
Si4 -0.00004 -0.00249 0.00075
Si5 -0.00040 0.00427 -0.00120
Si6 -0.00083 0.00067 -0.00058
Si7 0.00018 0.00105 0.00016
Si8 -0.00025 -0.00047 0.00048
Si9 -0.00011 0.00277 -0.00044
Si10 0.00160 -0.00144 -0.00141
Si11 0.00070 0.00475 0.00213
Si12 0.00093 0.00103 0.00053
Si13 -0.00094 0.00015 0.00107
Si14 -0.00032 0.00263 0.00100
Si15 -0.00068 0.00070 0.00397
Si16 -0.00011 -0.00021 -0.00018
Si17 -0.00743 -0.13953 -0.01542
Si18 0.00122 -0.00002 0.00010
Ti1 -0.00938 0.02559 -0.01829
Ti2 0.02782 0.02142 -0.00111
Ti3 -0.00027 0.00114 0.00165
Ti4 -0.00088 -0.00017 -0.00121
Ti5 0.00088 0.00158 0.00128
Ti6 -0.00095 -0.00063 0.00060
Ti7 -0.00032 -0.00171 -0.00006
Ti8 0.00227 0.00375 0.00044
Ti9 0.00014 -0.00119 -0.00037
Ti10 -0.00027 0.00190 -0.00102
Ti11 -0.00022 -0.00153 -0.00211
Ti12 -0.00023 0.00163 -0.00025
Ti13 0.00098 0.00157 0.00206
Ti14 0.01298 0.03060 0.02230
Ti15 0.00021 0.00025 0.00101
Ti16 -0.02369 0.01786 0.00208
Ti17 -0.00045 0.00200 0.00102
Ti18 -0.00218 -0.00005 0.00316
Ba1 -0.00246 -0.00033 0.00084
Ba2 -0.00007 0.00005 -0.00010
Ba3 -0.00005 0.00045 -0.00017
Ba4 -0.00353 0.00869 0.00769
Ba5 0.00090 0.00334 -0.00035
Ba6 0.00065 -0.00087 0.00010
Ba7 -0.00200 0.00013 0.00105
Ba8 0.00057 0.00142 -0.00015
Ba9 0.00018 0.00025 0.00134
Ba10 -0.00064 -0.00299 -0.00080
Ba11 0.00036 -0.00066 -0.00001
Ba12 -0.00039 -0.00064 -0.00027
Ba13 -0.00170 0.00025 0.00074
Ba14 -0.00017 0.00011 0.00028
Ba15 0.00018 0.00010 -0.00007
Ba16 -0.00037 0.00069 -0.00100
Ba17 0.00025 -0.00111 -0.00143
Ba18 0.00045 -0.00027 0.00188
Ba19 0.00018 -0.00041 0.00047
Ba20 0.00379 0.00704 -0.00753
Ba21 -0.00072 0.00109 0.00009
Ba22 0.00096 0.00132 -0.00178
Ba23 0.00060 -0.00026 0.00064
Ba24 -0.00035 -0.00122 -0.00124

Si17 moved by -0.00016 -0.01495 -0.00123
Si1 0.00148 0.00184 -0.00047
Si2 -0.00062 -0.00239 0.00010
Si3 -0.00149 -0.00216 0.00064
Si4 -0.00027 -0.00267 0.00122
Si5 0.00063 -0.00355 0.00095
Si6 0.00109 -0.00170 0.00130
Si7 0.00008 0.00061 0.00068
Si8 -0.00036 0.00005 -0.00017
Si9 0.00002 -0.00290 -0.00039
Si10 0.00149 -0.00134 -0.00149
Si11 -0.00065 -0.00376 0.00103
Si12 -0.00177 -0.00051 -0.00048
Si13 -0.00048 0.00042 0.00120
Si14 0.00144 -0.00223 -0.00034
Si15 0.00055 -0.00172 -0.00222
Si16 -0.00020 -0.00058 -0.00023
Si17 0.00594 0.13893 0.01786
Si18 0.00065 0.00050 -0.00005
Ti1 0.00928 -0.02329 0.01637
Ti2 -0.02717 -0.01881 0.00166
Ti3 0.00123 -0.00022 0.00102
Ti4 -0.00082 0.00142 -0.00148
Ti5 -0.00022 -0.00040 0.00117
Ti6 0.00204 -0.00005 0.00029
Ti7 0.00075 -0.00106 -0.00185
Ti8 -0.00057 -0.00438 -0.00083
Ti9 -0.00077 -0.00064 -0.00087
Ti10 -0.00003 -0.00059 -0.00126
Ti11 0.00007 0.00180 0.00044
Ti12 0.00173 -0.00036 -0.00076
Ti13 0.00149 0.00128 -0.00258
Ti14 -0.01210 -0.03082 -0.02374
Ti15 -0.00005 -0.00113 0.00053
Ti16 0.02199 -0.01856 -0.00622
Ti17 -0.00050 -0.00319 0.00024
Ti18 0.00009 -0.00094 0.00184
Ba1 -0.00242 -0.00036 0.00082
Ba2 -0.00013 0.00007 0.00020
Ba3 0.00015 0.00002 0.00039
Ba4 0.00347 -0.00696 -0.01084
Ba5 0.00085 0.00325 -0.00033
Ba6 0.00067 -0.00092 0.00012
Ba7 -0.00166 0.00003 0.00096
Ba8 -0.00089 -0.00016 -0.00046
Ba9 0.00020 0.00016 0.00138
Ba10 -0.00051 -0.00296 -0.00087
Ba11 0.00028 -0.00041 0.00014
Ba12 0.00003 -0.00059 -0.00140
Ba13 -0.00176 0.00027 0.00070
Ba14 -0.00017 0.00006 0.00059
Ba15 0.00044 -0.00022 -0.00010
Ba16 0.00074 -0.00037 -0.00066
Ba17 0.00033 -0.00107 -0.00140
Ba18 0.00027 -0.00006 0.00196
Ba19 0.00016 -0.00032 0.00085
Ba20 -0.00424 -0.00825 0.00599
Ba21 -0.00086 0.00104 -0.00010
Ba22 0.00105 0.00134 -0.00170
Ba23 0.00006 -0.00060 0.00104
Ba24 -0.00004 0.00013 -0.00042

Si17 moved by 0.00254 0.00424 0.01416
Si1 0.00142 0.00194 -0.00059
Si2 0.00012 0.00065 0.00012
Si3 -0.00049 -0.00119 0.00158
Si4 -0.00017 -0.00236 0.00081
Si5 -0.00001 0.00359 -0.00160
Si6 0.00024 -0.00049 0.00021
Si7 -0.00023 -0.00013 0.00102
Si8 -0.00034 -0.00020 0.00044
Si9 -0.00168 0.00157 0.00223
Si10 0.00165 -0.00148 -0.00150
Si11 0.00073 -0.00030 0.00166
Si12 0.00051 0.00094 0.00064
Si13 -0.00077 0.00011 0.00102
Si14 0.00122 0.00195 0.00078
Si15 -0.00103 0.00214 0.00550
Si16 -0.00014 -0.00050 -0.00005
Si17 -0.02329 -0.04854 -0.09095
Si18 0.00094 0.00013 0.00023
Ti1 0.00227 -0.00921 0.00424
Ti2 0.01769 0.01323 0.00114
Ti3 0.00017 0.00129 0.00199
Ti4 -0.00109 0.00019 -0.00121
Ti5 0.00054 0.00043 0.00108
Ti6 -0.00076 -0.00103 -0.00031
Ti7 0.00137 -0.00201 -0.00027
Ti8 0.01957 0.00122 0.00283
Ti9 0.00026 -0.00093 -0.00076
Ti10 0.00063 0.00090 -0.00099
Ti11 -0.00090 -0.00062 -0.00131
Ti12 0.00032 0.00102 -0.00041
Ti13 0.00132 0.00081 0.00225
Ti14 0.01324 0.03592 0.01980
Ti15 0.00058 -0.00067 0.00071
Ti16 -0.00351 0.00025 -0.00330
Ti17 -0.00018 0.00075 0.00118
Ti18 -0.01486 -0.00508 0.03367
Ba1 -0.00241 -0.00030 0.00081
Ba2 -0.00011 0.00006 -0.00015
Ba3 -0.00027 0.00087 -0.00031
Ba4 -0.00632 0.01365 0.01251
Ba5 0.00095 0.00330 -0.00033
Ba6 0.00085 -0.00096 0.00015
Ba7 -0.00151 -0.00010 0.00155
Ba8 0.00030 0.00137 -0.00005
Ba9 0.00032 0.00021 0.00140
Ba10 -0.00069 -0.00293 -0.00075
Ba11 0.00049 -0.00041 -0.00029
Ba12 -0.00296 -0.00085 -0.00179
Ba13 -0.00173 0.00030 0.00082
Ba14 -0.00006 0.00012 0.00075
Ba15 0.00029 0.00020 0.00000
Ba16 0.00039 -0.00038 -0.00060
Ba17 0.00023 -0.00100 -0.00134
Ba18 0.00026 -0.00021 0.00244
Ba19 0.00011 -0.00041 0.00055
Ba20 -0.00361 -0.00787 0.00455
Ba21 -0.00096 0.00101 0.00004
Ba22 0.00102 0.00126 -0.00179
Ba23 0.00018 -0.00053 0.00081
Ba24 -0.00011 -0.00066 -0.00088

Si17 moved by -0.00254 -0.00424 -0.01416
Si1 0.00153 0.00171 -0.00031
Si2 -0.00086 -0.00041 -0.00038
Si3 0.00104 0.00049 -0.00251
Si4 -0.00014 -0.00281 0.00116
Si5 0.00026 -0.00292 0.00133
Si6 0.00001 -0.00055 0.00053
Si7 0.00050 0.00181 -0.00022
Si8 -0.00025 -0.00023 -0.00013
Si9 0.00172 -0.00174 -0.00286
Si10 0.00143 -0.00130 -0.00140
Si11 -0.00064 0.00139 0.00150
Si12 -0.00134 -0.00040 -0.00060
Si13 -0.00066 0.00046 0.00125
Si14 -0.00012 -0.00152 -0.00012
Si15 0.00090 -0.00316 -0.00378
Si16 -0.00017 -0.00029 -0.00035
Si17 0.02295 0.04858 0.09316
Si18 0.00094 0.00034 -0.00017
Ti1 -0.00173 0.01046 -0.00507
Ti2 -0.01791 -0.01099 -0.00075
Ti3 0.00082 -0.00035 0.00070
Ti4 -0.00063 0.00107 -0.00148
Ti5 0.00015 0.00074 0.00136
Ti6 0.00182 0.00034 0.00121
Ti7 -0.00096 -0.00076 -0.00169
Ti8 -0.01876 -0.00184 -0.00319
Ti9 -0.00089 -0.00090 -0.00048
Ti10 -0.00089 0.00046 -0.00125
Ti11 0.00073 0.00082 -0.00039
Ti12 0.00113 0.00028 -0.00057
Ti13 0.00113 0.00202 -0.00280
Ti14 -0.01221 -0.03649 -0.02082
Ti15 -0.00045 -0.00018 0.00083
Ti16 0.00074 -0.00047 -0.00070
Ti17 -0.00079 -0.00196 0.00013
Ti18 0.01358 0.00429 -0.03015
Ba1 -0.00247 -0.00038 0.00085
Ba2 -0.00010 0.00006 0.00024
Ba3 0.00036 -0.00040 0.00054
Ba4 0.00611 -0.01157 -0.01548
Ba5 0.00081 0.00330 -0.00035
Ba6 0.00048 -0.00081 0.00006
Ba7 -0.00217 0.00025 0.00045
Ba8 -0.00061 -0.00010 -0.00056
Ba9 0.00006 0.00021 0.00133
Ba10 -0.00046 -0.00301 -0.00093
Ba11 0.00016 -0.00067 0.00042
Ba12 0.00265 -0.00038 0.00018
Ba13 -0.00173 0.00022 0.00062
Ba14 -0.00028 0.00004 0.00013
Ba15 0.00034 -0.00031 -0.00017
Ba16 -0.00004 0.00070 -0.00107
Ba17 0.00034 -0.00119 -0.00148
Ba18 0.00046 -0.00012 0.00140
Ba19 0.00023 -0.00032 0.00076
Ba20 0.00329 0.00677 -0.00635
Ba21 -0.00061 0.00111 -0.00006
Ba22 0.00099 0.00139 -0.00169
Ba23 0.00050 -0.00033 0.00087
Ba24 -0.00028 -0.00043 -0.00077

Si18 moved by 0.01494 0.00002 0.00136
Si1 0.00155 0.00180 -0.00049
Si2 -0.00005 -0.00003 -0.00016
Si3 0.00069 0.00145 0.00002
Si4 -0.00032 -0.00261 -0.00007
Si5 0.00089 0.00050 -0.00233
Si6 0.00492 -0.00214 0.00090
Si7 0.00032 0.00080 0.00055
Si8 0.00136 -0.00034 -0.00120
Si9 -0.00006 -0.00048 -0.00034
Si10 0.00164 -0.00133 -0.00154
Si11 -0.00005 0.00121 0.00002
Si12 0.00230 0.00232 0.00257
Si13 -0.00128 0.00024 0.00139
Si14 0.00092 -0.00016 0.00100
Si15 0.00080 -0.00197 0.00110
Si16 0.00307 -0.00100 -0.00042
Si17 -0.00042 -0.00014 0.00026
Si18 -0.15290 -0.00482 -0.00800
Ti1 0.00178 0.00126 -0.00008
Ti2 -0.00001 0.00033 -0.00055
Ti3 0.00089 0.00058 0.00230
Ti4 0.00441 -0.00541 -0.00426
Ti5 0.00269 -0.00851 0.00999
Ti6 0.00065 -0.00058 0.00012
Ti7 0.00225 -0.00292 -0.00036
Ti8 0.00073 0.00018 -0.00099
Ti9 0.05222 -0.00100 0.00952
Ti10 0.00584 0.00578 0.00289
Ti11 0.00124 0.00132 -0.00081
Ti12 0.02201 -0.01401 -0.00161
Ti13 0.00128 0.00195 0.00051
Ti14 0.00171 -0.00080 -0.00057
Ti15 0.04178 0.02609 0.00176
Ti16 -0.00231 0.00084 -0.00234
Ti17 -0.00121 -0.00068 -0.00844
Ti18 -0.00096 -0.00064 0.00222
Ba1 -0.00246 -0.00042 0.00086
Ba2 -0.00014 0.00009 0.00008
Ba3 -0.00010 0.00036 0.00052
Ba4 -0.00040 0.00078 -0.00189
Ba5 0.00081 0.00334 -0.00029
Ba6 0.00065 -0.00094 0.00010
Ba7 -0.00164 -0.00002 0.00088
Ba8 0.00004 0.00123 -0.00061
Ba9 0.00023 0.00018 0.00133
Ba10 -0.00056 -0.00301 -0.00083
Ba11 -0.00021 0.00016 0.00035
Ba12 -0.00007 -0.00069 -0.00095
Ba13 -0.00189 0.00032 0.00092
Ba14 -0.00021 0.00012 0.00047
Ba15 0.00246 0.00308 -0.00293
Ba16 0.00056 0.00003 -0.00053
Ba17 0.00039 -0.00114 -0.00148
Ba18 0.00030 -0.00014 0.00195
Ba19 0.00260 -0.00146 0.00228
Ba20 0.00003 -0.00063 -0.00116
Ba21 -0.00081 0.00105 0.00006
Ba22 0.00083 0.00132 -0.00168
Ba23 0.00053 -0.00001 0.00097
Ba24 0.00067 -0.00069 -0.00103

Si18 moved by -0.01494 -0.00002 -0.00136
Si1 0.00141 0.00186 -0.00042
Si2 -0.00071 0.00028 -0.00016
Si3 -0.00010 -0.00216 -0.00096
Si4 0.00001 -0.00256 0.00207
Si5 -0.00063 0.00017 0.00209
Si6 -0.00470 0.00112 -0.00017
Si7 -0.00006 0.00088 0.00029
Si8 -0.00202 -0.00009 0.00138
Si9 -0.00005 0.00035 -0.00049
Si10 0.00145 -0.00145 -0.00135
Si11 0.00013 -0.00019 0.00319
Si12 -0.00310 -0.00177 -0.00251
Si13 -0.00015 0.00034 0.00089
Si14 0.00015 0.00058 -0.00037
Si15 -0.00093 0.00097 0.00063
Si16 -0.00339 0.00026 -0.00005
Si17 -0.00021 -0.00073 0.00037
Si18 0.15467 0.00589 0.00659
Ti1 -0.00126 -0.00027 -0.00075
Ti2 -0.00036 0.00189 0.00116
Ti3 0.00006 0.00038 0.00033
Ti4 -0.00621 0.00664 0.00148
Ti5 -0.00199 0.00958 -0.00746
Ti6 0.00042 -0.00011 0.00077
Ti7 -0.00185 0.00009 -0.00153
Ti8 0.00051 -0.00080 0.00049
Ti9 -0.04955 -0.00085 -0.00994
Ti10 -0.00624 -0.00443 -0.00509
Ti11 -0.00139 -0.00104 -0.00082
Ti12 -0.02157 0.01637 0.00091
Ti13 0.00122 0.00089 -0.00106
Ti14 -0.00016 0.00202 0.00062
Ti15 -0.04357 -0.02857 -0.00011
Ti16 -0.00033 -0.00116 -0.00170
Ti17 0.00028 -0.00049 0.01006
Ti18 -0.00110 -0.00034 0.00261
Ba1 -0.00241 -0.00027 0.00080
Ba2 -0.00008 0.00003 0.00002
Ba3 0.00020 0.00009 -0.00029
Ba4 0.00048 0.00077 -0.00161
Ba5 0.00094 0.00325 -0.00039
Ba6 0.00067 -0.00083 0.00012
Ba7 -0.00203 0.00018 0.00113
Ba8 -0.00037 0.00005 0.00001
Ba9 0.00014 0.00024 0.00139
Ba10 -0.00059 -0.00293 -0.00084
Ba11 0.00082 -0.00121 -0.00018
Ba12 -0.00027 -0.00054 -0.00073
Ba13 -0.00157 0.00020 0.00052
Ba14 -0.00012 0.00005 0.00042
Ba15 -0.00184 -0.00312 0.00270
Ba16 -0.00022 0.00027 -0.00114
Ba17 0.00018 -0.00104 -0.00135
Ba18 0.00042 -0.00019 0.00189
Ba19 -0.00225 0.00072 -0.00101
Ba20 -0.00034 -0.00039 -0.00064
Ba21 -0.00077 0.00107 -0.00007
Ba22 0.00119 0.00133 -0.00181
Ba23 0.00014 -0.00086 0.00070
Ba24 -0.00104 -0.00041 -0.00065

Si18 moved by 0.00016 0.01495 0.00123
Si1 0.00142 0.00190 -0.00047
Si2 -0.00134 0.00045 -0.00074
Si3 -0.00018 0.00310 0.00002
Si4 0.00038 -0.00206 0.00381
Si5 0.00040 0.00081 -0.00111
Si6 -0.00148 0.00199 0.00069
Si7 0.00061 0.00113 -0.00012
Si8 -0.00090 0.00243 0.00125
Si9 -0.00056 -0.00014 -0.00050
Si10 0.00149 -0.00144 -0.00140
Si11 -0.00213 0.00138 0.00429
Si12 0.00036 0.00141 -0.00001
Si13 -0.00032 0.00044 0.00083
Si14 0.00136 0.00096 0.00089
Si15 -0.00055 0.00390 0.00083
Si16 -0.00090 0.00034 0.00035
Si17 0.00032 -0.00068 0.00018
Si18 -0.00460 -0.12703 -0.01894
Ti1 0.00158 0.00051 0.00007
Ti2 0.00004 0.00163 -0.00004
Ti3 -0.00009 0.00177 0.00081
Ti4 -0.00915 0.02888 0.00940
Ti5 -0.00320 0.01380 -0.01227
Ti6 -0.00037 -0.00074 -0.00023
Ti7 0.00258 -0.00092 -0.00214
Ti8 0.00064 -0.00079 0.00015
Ti9 0.00258 0.00141 0.00018
Ti10 0.00754 0.01652 0.01278
Ti11 -0.00074 0.00082 0.00073
Ti12 -0.01358 0.01390 -0.00184
Ti13 0.00051 0.00132 0.00000
Ti14 0.00049 0.00260 0.00108
Ti15 0.02270 0.01785 -0.00024
Ti16 -0.00193 0.00189 -0.00209
Ti17 -0.00135 0.00153 0.00570
Ti18 -0.00111 0.00051 0.00348
Ba1 -0.00240 -0.00022 0.00080
Ba2 0.00000 0.00005 0.00005
Ba3 -0.00001 0.00058 0.00051
Ba4 0.00025 0.00092 -0.00179
Ba5 0.00086 0.00335 -0.00035
Ba6 0.00066 -0.00085 0.00000
Ba7 -0.00176 0.00038 0.00079
Ba8 -0.00075 0.00091 -0.00094
Ba9 0.00012 0.00020 0.00136
Ba10 -0.00060 -0.00293 -0.00094
Ba11 -0.00012 -0.00102 0.00113
Ba12 -0.00009 -0.00074 -0.00088
Ba13 -0.00172 0.00033 0.00072
Ba14 -0.00016 0.00007 0.00049
Ba15 0.00258 0.00857 -0.00590
Ba16 -0.00005 -0.00034 -0.00072
Ba17 0.00022 -0.00092 -0.00168
Ba18 0.00042 -0.00024 0.00194
Ba19 0.00112 0.00021 0.00304
Ba20 -0.00025 -0.00033 -0.00098
Ba21 -0.00075 0.00108 0.00007
Ba22 0.00121 0.00135 -0.00207
Ba23 0.00069 -0.00101 0.00125
Ba24 0.00004 -0.00077 -0.00130

Si18 moved by -0.00016 -0.01495 -0.00123
Si1 0.00154 0.00175 -0.00043
Si2 0.00058 -0.00021 0.00044
Si3 0.00079 -0.00383 -0.00095
Si4 -0.00069 -0.00315 -0.00190
Si5 -0.00013 -0.00015 0.00088
Si6 0.00178 -0.00301 0.00005
Si7 -0.00037 0.00053 0.00094
Si8 0.00028 -0.00286 -0.00099
Si9 0.00047 0.00003 -0.00033
Si10 0.00160 -0.00134 -0.00150
Si11 0.00218 -0.00031 -0.00109
Si12 -0.00117 -0.00085 0.00004
Si13 -0.00110 0.00013 0.00144
Si14 -0.00025 -0.00052 -0.00026
Si15 0.00040 -0.00488 0.00091
Si16 0.00059 -0.00116 -0.00077
Si17 -0.00096 -0.00020 0.00044
Si18 0.00681 0.12863 0.01862
Ti1 -0.00107 0.00054 -0.00093
Ti2 -0.00042 0.00060 0.00064
Ti3 0.00105 -0.00085 0.00184
Ti4 0.00810 -0.02922 -0.01310
Ti5 0.00424 -0.01351 0.01553
Ti6 0.00143 0.00002 0.00111
Ti7 -0.00218 -0.00183 0.00018
Ti8 0.00061 0.00017 -0.00066
Ti9 -0.00362 -0.00322 -0.00155
Ti10 -0.00734 -0.01417 -0.01388
Ti11 0.00055 -0.00059 -0.00243
Ti12 0.01426 -0.01218 0.00094
Ti13 0.00197 0.00153 -0.00048
Ti14 0.00110 -0.00137 -0.00100
Ti15 -0.02361 -0.01913 0.00184
Ti16 -0.00074 -0.00218 -0.00191
Ti17 0.00058 -0.00270 -0.00486
Ti18 -0.00096 -0.00148 0.00135
Ba1 -0.00248 -0.00047 0.00086
Ba2 -0.00021 0.00007 0.00005
Ba3 0.00012 -0.00012 -0.00028
Ba4 -0.00017 0.00063 -0.00170
Ba5 0.00089 0.00325 -0.00034
Ba6 0.00067 -0.00093 0.00023
Ba7 -0.00189 -0.00023 0.00122
Ba8 0.00042 0.00037 0.00035
Ba9 0.00025 0.00022 0.00136
Ba10 -0.00055 -0.00301 -0.00074
Ba11 0.00079 -0.00003 -0.00097
Ba12 -0.00024 -0.00050 -0.00080
Ba13 -0.00175 0.00018 0.00073
Ba14 -0.00018 0.00010 0.00040
Ba15 -0.00180 -0.00841 0.00546
Ba16 0.00040 0.00063 -0.00095
Ba17 0.00036 -0.00126 -0.00116
Ba18 0.00030 -0.00009 0.00191
Ba19 -0.00072 -0.00094 -0.00161
Ba20 -0.00005 -0.00068 -0.00083
Ba21 -0.00083 0.00105 -0.00008
Ba22 0.00080 0.00130 -0.00141
Ba23 0.00000 0.00015 0.00042
Ba24 -0.00043 -0.00033 -0.00036

Si18 moved by 0.00254 0.00424 0.01416
Si1 0.00149 0.00190 -0.00032
Si2 -0.00033 0.00003 -0.00037
Si3 -0.00084 0.00129 0.00076
Si4 0.00000 -0.00191 0.00269
Si5 -0.00150 -0.00188 0.00102
Si6 0.00045 -0.00059 0.00111
Si7 0.00072 0.00192 0.00059
Si8 0.00021 0.00045 0.00312
Si9 -0.00007 -0.00027 0.00008
Si10 0.00150 -0.00137 -0.00143
Si11 -0.00225 0.00310 0.00513
Si12 0.00059 0.00190 0.00089
Si13 -0.00114 -0.00036 0.00118
Si14 0.00112 0.00082 0.00120
Si15 -0.00017 -0.00052 0.00119
Si16 0.00065 -0.00071 0.00013
Si17 -0.00022 -0.00040 0.00046
Si18 -0.02453 -0.04634 -0.10003
Ti1 0.00085 0.00032 -0.00115
Ti2 -0.00009 -0.00002 -0.00018
Ti3 0.00071 0.00135 0.00110
Ti4 -0.00641 0.02333 0.00820
Ti5 0.00313 -0.00912 0.00677
Ti6 0.00069 -0.00083 -0.00023
Ti7 0.00152 -0.00144 -0.00082
Ti8 0.00091 -0.00019 0.00019
Ti9 0.01975 0.00028 -0.00258
Ti10 0.00837 0.02176 0.01547
Ti11 -0.00048 -0.00030 -0.00030
Ti12 -0.00484 0.00545 0.00397
Ti13 0.00147 0.00153 0.00027
Ti14 0.00124 0.00030 -0.00039
Ti15 0.01372 0.00957 0.00283
Ti16 -0.00199 0.00126 -0.00250
Ti17 -0.01715 -0.00406 0.03436
Ti18 -0.00069 0.00031 0.00264
Ba1 -0.00277 0.00017 0.00084
Ba2 -0.00013 0.00001 0.00013
Ba3 -0.00032 0.00108 0.00019
Ba4 0.00012 0.00098 -0.00169
Ba5 0.00081 0.00329 -0.00034
Ba6 0.00064 -0.00086 0.00005
Ba7 -0.00164 0.00018 0.00087
Ba8 -0.00002 0.00108 -0.00130
Ba9 0.00020 0.00017 0.00144
Ba10 -0.00052 -0.00306 -0.00098
Ba11 0.00188 -0.00225 -0.00027
Ba12 -0.00015 -0.00067 -0.00087
Ba13 -0.00182 0.00013 0.00054
Ba14 -0.00017 0.00008 0.00060
Ba15 0.00028 -0.00320 0.00327
Ba16 0.00044 -0.00019 -0.00096
Ba17 0.00037 -0.00090 -0.00175
Ba18 0.00040 -0.00024 0.00178
Ba19 0.00585 -0.00304 0.01564
Ba20 0.00003 -0.00065 -0.00082
Ba21 -0.00074 0.00110 -0.00001
Ba22 0.00109 0.00133 -0.00188
Ba23 0.00020 -0.00041 0.00094
Ba24 -0.00038 -0.00069 -0.00049

Si18 moved by -0.00254 -0.00424 -0.01416
Si1 0.00146 0.00176 -0.00059
Si2 -0.00042 0.00023 0.00006
Si3 0.00143 -0.00194 -0.00166
Si4 -0.00030 -0.00330 -0.00073
Si5 0.00177 0.00253 -0.00126
Si6 -0.00017 -0.00041 -0.00037
Si7 -0.00049 -0.00027 0.00021
Si8 -0.00094 -0.00083 -0.00299
Si9 -0.00002 0.00014 -0.00090
Si10 0.00159 -0.00141 -0.00147
Si11 0.00229 -0.00203 -0.00188
Si12 -0.00139 -0.00136 -0.00083
Si13 -0.00028 0.00093 0.00111
Si14 0.00000 -0.00039 -0.00055
Si15 0.00004 -0.00055 0.00057
Si16 -0.00097 -0.00009 -0.00056
Si17 -0.00041 -0.00047 0.00017
Si18 0.02644 0.04673 0.09916
Ti1 -0.00030 0.00069 0.00032
Ti2 -0.00030 0.00222 0.00077
Ti3 0.00025 -0.00036 0.00154
Ti4 0.00506 -0.02296 -0.01122
Ti5 -0.00242 0.01020 -0.00442
Ti6 0.00037 0.00016 0.00112
Ti7 -0.00115 -0.00136 -0.00116
Ti8 0.00034 -0.00045 -0.00071
Ti9 -0.01986 -0.00216 0.00115
Ti10 -0.00817 -0.01897 -0.01668
Ti11 0.00032 0.00054 -0.00141
Ti12 0.00649 -0.00434 -0.00520
Ti13 0.00101 0.00129 -0.00076
Ti14 0.00032 0.00093 0.00045
Ti15 -0.01384 -0.01047 -0.00106
Ti16 -0.00067 -0.00155 -0.00153
Ti17 0.01525 0.00265 -0.03168
Ti18 -0.00134 -0.00130 0.00218
Ba1 -0.00210 -0.00085 0.00083
Ba2 -0.00007 0.00012 -0.00002
Ba3 0.00042 -0.00061 0.00006
Ba4 -0.00003 0.00058 -0.00181
Ba5 0.00094 0.00330 -0.00034
Ba6 0.00069 -0.00092 0.00017
Ba7 -0.00202 -0.00003 0.00114
Ba8 -0.00030 0.00021 0.00069
Ba9 0.00017 0.00025 0.00128
Ba10 -0.00063 -0.00288 -0.00070
Ba11 -0.00121 0.00117 0.00041
Ba12 -0.00018 -0.00057 -0.00081
Ba13 -0.00164 0.00040 0.00089
Ba14 -0.00016 0.00009 0.00029
Ba15 0.00031 0.00311 -0.00345
Ba16 -0.00008 0.00048 -0.00069
Ba17 0.00020 -0.00129 -0.00106
Ba18 0.00032 -0.00008 0.00206
Ba19 -0.00584 0.00237 -0.01513
Ba20 -0.00032 -0.00036 -0.00099
Ba21 -0.00083 0.00102 0.00000
Ba22 0.00092 0.00132 -0.00161
Ba23 0.00047 -0.00043 0.00073
Ba24 0.00001 -0.00040 -0.00116

Ti1 moved by 0.01494 0.00002 0.00136
Si1 0.00157 0.00187 -0.00039
Si2 0.02575 0.00133 -0.01366
Si3 0.04440 0.01160 -0.02064
Si4 -0.00014 -0.00335 0.00223
Si5 0.01437 0.01822 0.01360
Si6 0.00979 -0.01108 0.01187
Si7 0.00196 -0.00078 -0.00088
Si8 0.00096 -0.00043 0.00088
Si9 0.00587 0.00820 0.00678
Si10 0.00164 -0.00141 -0.00127
Si11 0.00011 0.00064 0.00170
Si12 -0.00027 0.00064 -0.00057
Si13 -0.00075 0.00029 0.00100
Si14 0.00060 0.00134 0.00054
Si15 0.00036 -0.00178 0.00068
Si16 0.00007 -0.00012 0.00000
Si17 0.00611 -0.01193 0.00523
Si18 0.00247 0.00160 -0.00014
Ti1 -0.16506 -0.01406 -0.00728
Ti2 0.00314 0.00031 -0.00444
Ti3 0.01804 0.00958 0.00809
Ti4 0.00453 -0.00274 0.00032
Ti5 0.00323 0.00759 0.00240
Ti6 0.00318 0.00282 0.00272
Ti7 0.00014 -0.01067 -0.00727
Ti8 0.00631 0.00159 -0.00124
Ti9 -0.00125 -0.00205 -0.00062
Ti10 0.00096 0.00101 -0.00109
Ti11 0.00026 -0.00034 -0.00044
Ti12 0.00159 0.00079 -0.00143
Ti13 0.00129 -0.00015 -0.00008
Ti14 0.00244 0.00319 -0.00085
Ti15 0.00244 -0.00148 0.00250
Ti16 -0.00069 -0.00594 0.00124
Ti17 -0.00074 -0.00380 0.00179
Ti18 0.00578 0.00152 0.00038
Ba1 -0.00261 -0.00037 0.00089
Ba2 -0.00014 0.00009 0.00019
Ba3 0.00075 -0.00080 -0.00026
Ba4 0.00014 0.00008 -0.00096
Ba5 0.00067 0.00322 -0.00041
Ba6 0.00069 -0.00095 0.00008
Ba7 -0.00172 0.00037 0.00103
Ba8 0.00124 0.00082 -0.00060
Ba9 0.00016 0.00022 0.00139
Ba10 -0.00045 -0.00304 -0.00082
Ba11 0.00002 -0.00079 0.00069
Ba12 0.00161 -0.00094 -0.00170
Ba13 -0.00187 0.00027 0.00067
Ba14 -0.00012 0.00014 0.00052
Ba15 0.00011 -0.00037 -0.00025
Ba16 0.00014 -0.00006 -0.00086
Ba17 0.00020 -0.00092 -0.00150
Ba18 0.00033 -0.00014 0.00196
Ba19 -0.00014 -0.00059 0.00117
Ba20 -0.00014 -0.00042 -0.00099
Ba21 -0.00088 0.00102 -0.00015
Ba22 0.00099 0.00126 -0.00190
Ba23 0.00088 -0.00021 0.00093
Ba24 -0.00032 0.00012 -0.00080

Ti1 moved by -0.01494 -0.00002 -0.00136
Si1 0.00140 0.00179 -0.00052
Si2 -0.02789 -0.00102 0.01429
Si3 -0.04130 -0.01164 0.01845
Si4 -0.00018 -0.00180 -0.00027
Si5 -0.01370 -0.01677 -0.01307
Si6 -0.00992 0.01054 -0.01158
Si7 -0.00164 0.00239 0.00162
Si8 -0.00150 -0.00005 -0.00059
Si9 -0.00597 -0.00851 -0.00776
Si10 0.00145 -0.00137 -0.00163
Si11 -0.00001 0.00038 0.00147
Si12 -0.00056 -0.00009 0.00060
Si13 -0.00067 0.00028 0.00127
Si14 0.00049 -0.00087 0.00013
Si15 -0.00050 0.00078 0.00107
Si16 -0.00037 -0.00066 -0.00043
Si17 -0.00677 0.01072 -0.00434
Si18 -0.00066 -0.00113 0.00017
Ti1 0.16448 0.01419 0.00680
Ti2 -0.00357 0.00195 0.00516
Ti3 -0.01775 -0.00865 -0.00591
Ti4 -0.00632 0.00405 -0.00302
Ti5 -0.00214 -0.00647 0.00006
Ti6 -0.00215 -0.00352 -0.00179
Ti7 0.00029 0.00804 0.00535
Ti8 -0.00528 -0.00254 0.00090
Ti9 0.00061 0.00019 -0.00063
Ti10 -0.00123 0.00033 -0.00116
Ti11 -0.00041 0.00060 -0.00128
Ti12 -0.00012 0.00051 0.00044
Ti13 0.00117 0.00300 -0.00041
Ti14 -0.00080 -0.00198 0.00085
Ti15 -0.00217 0.00069 -0.00091
Ti16 -0.00193 0.00549 -0.00530
Ti17 -0.00029 0.00263 -0.00051
Ti18 -0.00742 -0.00272 0.00426
Ba1 -0.00227 -0.00033 0.00078
Ba2 -0.00007 0.00003 -0.00008
Ba3 -0.00067 0.00122 0.00060
Ba4 -0.00003 0.00147 -0.00264
Ba5 0.00108 0.00337 -0.00027
Ba6 0.00064 -0.00083 0.00014
Ba7 -0.00194 -0.00021 0.00094
Ba8 -0.00160 0.00046 0.00000
Ba9 0.00022 0.00019 0.00133
Ba10 -0.00070 -0.00291 -0.00085
Ba11 0.00064 -0.00029 -0.00053
Ba12 -0.00195 -0.00029 0.00003
Ba13 -0.00159 0.00025 0.00077
Ba14 -0.00022 0.00003 0.00037
Ba15 0.00051 0.00027 0.00007
Ba16 0.00020 0.00037 -0.00080
Ba17 0.00037 -0.00126 -0.00133
Ba18 0.00039 -0.00018 0.00189
Ba19 0.00047 -0.00014 0.00016
Ba20 -0.00017 -0.00058 -0.00083
Ba21 -0.00069 0.00110 0.00014
Ba22 0.00101 0.00139 -0.00158
Ba23 -0.00020 -0.00065 0.00074
Ba24 -0.00008 -0.00124 -0.00085

Ti1 moved by 0.00016 0.01495 0.00123
Si1 0.00153 0.00190 -0.00043
Si2 -0.00127 0.00076 0.00262
Si3 0.00992 0.00261 -0.00628
Si4 -0.00049 -0.00274 0.00161
Si5 0.01470 0.02171 0.01667
Si6 -0.00942 0.01598 -0.01119
Si7 -0.00194 0.00072 0.00062
Si8 -0.00292 0.00094 0.00043
Si9 0.00342 0.01485 0.01734
Si10 0.00155 -0.00149 -0.00138
Si11 0.00111 0.00171 0.00148
Si12 -0.00125 -0.00015 0.00006
Si13 -0.00082 0.00080 0.00179
Si14 0.00146 0.00183 0.00065
Si15 -0.00036 0.00059 0.00092
Si16 -0.00005 -0.00024 -0.00020
Si17 -0.01006 0.02325 -0.01470
Si18 0.00179 0.00030 -0.00039
Ti1 -0.01480 -0.13838 -0.01589
Ti2 0.00460 0.00303 0.00250
Ti3 -0.00098 0.00668 0.00071
Ti4 -0.00087 0.00222 -0.00180
Ti5 0.00557 0.00240 0.00267
Ti6 0.00371 0.00291 0.00571
Ti7 0.00047 0.01056 0.00532
Ti8 0.01294 0.00726 -0.00662
Ti9 -0.00308 0.00334 -0.00312
Ti10 0.00045 0.00051 -0.00108
Ti11 -0.00159 -0.00068 -0.00143
Ti12 0.00029 0.00035 -0.00142
Ti13 0.00140 0.00219 -0.00015
Ti14 0.00170 -0.00295 -0.00091
Ti15 -0.00053 0.00254 0.00109
Ti16 -0.00232 0.00179 -0.00663
Ti17 0.00232 0.00119 0.00479
Ti18 -0.01191 0.00736 0.01051
Ba1 -0.00237 -0.00043 0.00079
Ba2 -0.00009 0.00021 0.00000
Ba3 -0.00063 0.00139 -0.00021
Ba4 0.00029 0.00131 -0.00235
Ba5 0.00089 0.00319 -0.00042
Ba6 0.00064 -0.00088 0.00003
Ba7 -0.00178 0.00042 0.00058
Ba8 -0.00092 0.00102 -0.00012
Ba9 0.00020 0.00028 0.00137
Ba10 -0.00065 -0.00295 -0.00099
Ba11 0.00060 -0.00019 -0.00036
Ba12 -0.00058 -0.00049 -0.00092
Ba13 -0.00170 0.00027 0.00080
Ba14 -0.00023 -0.00011 0.00072
Ba15 0.00029 -0.00042 -0.00023
Ba16 0.00040 0.00047 -0.00074
Ba17 0.00036 -0.00120 -0.00137
Ba18 0.00037 -0.00008 0.00193
Ba19 0.00032 -0.00002 0.00000
Ba20 -0.00050 0.00058 -0.00132
Ba21 -0.00076 0.00106 0.00003
Ba22 0.00116 0.00130 -0.00178
Ba23 0.00039 -0.00040 0.00103
Ba24 0.00008 -0.00001 -0.00035

Ti1 moved by -0.00016 -0.01495 -0.00123
Si1 0.00142 0.00176 -0.00047
Si2 0.00060 -0.00056 -0.00297
Si3 -0.00927 -0.00342 0.00529
Si4 0.00014 -0.00242 0.00038
Si5 -0.01373 -0.02044 -0.01607
Si6 0.00908 -0.01631 0.01122
Si7 0.00218 0.00097 0.00022
Si8 0.00227 -0.00137 -0.00018
Si9 -0.00377 -0.01607 -0.01912
Si10 0.00154 -0.00129 -0.00153
Si11 -0.00106 -0.00067 0.00168
Si12 0.00042 0.00065 -0.00003
Si13 -0.00061 -0.00025 0.00049
Si14 -0.00033 -0.00138 0.00001
Si15 0.00019 -0.00156 0.00085
Si16 -0.00025 -0.00055 -0.00021
Si17 0.00995 -0.02533 0.01617
Si18 0.00010 0.00018 0.00046
Ti1 0.01497 0.13996 0.01481
Ti2 -0.00487 -0.00101 -0.00201
Ti3 0.00199 -0.00568 0.00201
Ti4 -0.00082 -0.00094 -0.00089
Ti5 -0.00482 -0.00119 -0.00021
Ti6 -0.00267 -0.00368 -0.00490
Ti7 -0.00035 -0.01250 -0.00693
Ti8 -0.01227 -0.00839 0.00637
Ti9 0.00234 -0.00505 0.00190
Ti10 -0.00066 0.00084 -0.00118
Ti11 0.00144 0.00086 -0.00035
Ti12 0.00115 0.00087 0.00041
Ti13 0.00107 0.00060 -0.00047
Ti14 -0.00007 0.00464 0.00102
Ti15 0.00076 -0.00302 0.00044
Ti16 -0.00039 -0.00222 0.00262
Ti17 -0.00313 -0.00218 -0.00344
Ti18 0.01022 -0.00874 -0.00581
Ba1 -0.00251 -0.00026 0.00086
Ba2 -0.00013 -0.00009 0.00010
Ba3 0.00070 -0.00095 0.00057
Ba4 -0.00017 0.00027 -0.00127
Ba5 0.00087 0.00340 -0.00027
Ba6 0.00069 -0.00090 0.00019
Ba7 -0.00189 -0.00028 0.00144
Ba8 0.00061 0.00024 -0.00048
Ba9 0.00018 0.00014 0.00135
Ba10 -0.00051 -0.00299 -0.00068
Ba11 0.00004 -0.00087 0.00049
Ba12 0.00027 -0.00073 -0.00078
Ba13 -0.00175 0.00025 0.00064
Ba14 -0.00010 0.00027 0.00017
Ba15 0.00033 0.00032 0.00007
Ba16 -0.00007 -0.00017 -0.00091
Ba17 0.00022 -0.00099 -0.00145
Ba18 0.00035 -0.00025 0.00192
Ba19 0.00002 -0.00069 0.00130
Ba20 0.00023 -0.00161 -0.00048
Ba21 -0.00081 0.00106 -0.00004
Ba22 0.00086 0.00136 -0.00170
Ba23 0.00029 -0.00047 0.00064
Ba24 -0.00047 -0.00110 -0.00131

Ti1 moved by 0.00254 0.00424 0.01416
Si1 0.00143 0.00191 -0.00038
Si2 -0.01117 0.00056 0.00495
Si3 -0.00390 -0.00281 -0.00029
Si4 -0.00077 -0.00252 0.00125
Si5 0.01934 0.02835 0.02094
Si6 0.00734 -0.00891 0.00748
Si7 -0.00316 0.00028 0.00240
Si8 -0.00139 0.00002 0.00055
Si9 0.00443 0.01667 0.01751
Si10 0.00152 -0.00139 -0.00141
Si11 0.00032 0.00058 0.00162
Si12 -0.00055 -0.00007 -0.00043
Si13 -0.00061 0.00077 0.00118
Si14 0.00101 0.00145 0.00002
Si15 0.00040 -0.00011 0.00004
Si16 -0.00010 0.00034 0.00001
Si17 0.00682 -0.01200 0.00452
Si18 0.00182 0.00100 -0.00106
Ti1 -0.02700 -0.04539 -0.12659
Ti2 0.00240 -0.00070 0.00383
Ti3 0.00823 0.00803 0.00777
Ti4 0.00150 -0.00175 0.00229
Ti5 0.00347 0.00322 0.00586
Ti6 0.00317 0.00335 0.00394
Ti7 -0.00014 0.00613 0.00585
Ti8 0.00157 -0.00140 0.00292
Ti9 -0.00101 0.00063 -0.00089
Ti10 0.00022 0.00080 -0.00067
Ti11 -0.00134 0.00043 -0.00071
Ti12 0.00108 -0.00012 -0.00137
Ti13 0.00124 0.00108 0.00031
Ti14 -0.00073 0.00077 0.00149
Ti15 -0.00079 0.00053 0.00725
Ti16 -0.00242 -0.00070 -0.00323
Ti17 0.00000 -0.00215 0.00143
Ti18 -0.00634 0.00396 0.01356
Ba1 -0.00248 -0.00051 0.00094
Ba2 -0.00010 0.00013 -0.00005
Ba3 -0.00358 -0.00032 0.00809
Ba4 0.00027 0.00104 0.00617
Ba5 0.00073 0.00315 -0.00051
Ba6 0.00064 -0.00086 0.00001
Ba7 -0.00144 0.00076 0.00183
Ba8 -0.00075 0.00184 0.00125
Ba9 0.00014 0.00021 0.00130
Ba10 -0.00050 -0.00299 -0.00096
Ba11 0.00096 -0.00135 0.00091
Ba12 0.00001 -0.00125 -0.00023
Ba13 -0.00180 0.00026 0.00072
Ba14 -0.00016 0.00008 0.00043
Ba15 0.00023 -0.00030 -0.00020
Ba16 0.00065 0.00019 -0.00080
Ba17 0.00034 -0.00109 -0.00141
Ba18 0.00045 -0.00003 0.00178
Ba19 -0.00013 -0.00031 0.00023
Ba20 -0.00016 -0.00135 -0.00024
Ba21 -0.00072 0.00100 0.00008
Ba22 0.00103 0.00126 -0.00186
Ba23 0.00049 -0.00046 0.00098
Ba24 -0.00002 0.00009 -0.00040

Ti1 moved by -0.00254 -0.00424 -0.01416
Si1 0.00152 0.00174 -0.00053
Si2 0.01003 -0.00033 -0.00520
Si3 0.00434 0.00211 -0.00061
Si4 0.00048 -0.00267 0.00075
Si5 -0.01783 -0.02635 -0.02016
Si6 -0.00732 0.00825 -0.00689
Si7 0.00338 0.00137 -0.00162
Si8 0.00080 -0.00049 -0.00025
Si9 -0.00495 -0.01825 -0.01957
Si10 0.00156 -0.00139 -0.00150
Si11 -0.00024 0.00045 0.00154
Si12 -0.00027 0.00060 0.00047
Si13 -0.00082 -0.00021 0.00109
Si14 0.00008 -0.00099 0.00066
Si15 -0.00054 -0.00088 0.00168
Si16 -0.00019 -0.00112 -0.00042
Si17 -0.00741 0.01097 -0.00393
Si18 0.00004 -0.00054 0.00110
Ti1 0.02743 0.04630 0.12608
Ti2 -0.00256 0.00280 -0.00318
Ti3 -0.00754 -0.00709 -0.00520
Ti4 -0.00320 0.00306 -0.00492
Ti5 -0.00279 -0.00189 -0.00337
Ti6 -0.00212 -0.00415 -0.00307
Ti7 0.00041 -0.00849 -0.00780
Ti8 -0.00044 0.00081 -0.00345
Ti9 0.00037 -0.00251 -0.00036
Ti10 -0.00047 0.00053 -0.00158
Ti11 0.00119 -0.00022 -0.00096
Ti12 0.00037 0.00143 0.00037
Ti13 0.00122 0.00169 -0.00086
Ti14 0.00233 0.00048 -0.00144
Ti15 0.00098 -0.00136 -0.00572
Ti16 -0.00022 0.00041 -0.00078
Ti17 -0.00095 0.00094 -0.00016
Ti18 0.00444 -0.00512 -0.00872
Ba1 -0.00240 -0.00018 0.00071
Ba2 -0.00011 -0.00001 0.00014
Ba3 0.00374 0.00085 -0.00795
Ba4 -0.00022 0.00047 -0.00952
Ba5 0.00103 0.00344 -0.00017
Ba6 0.00069 -0.00091 0.00021
Ba7 -0.00226 -0.00062 0.00017
Ba8 0.00047 -0.00056 -0.00185
Ba9 0.00023 0.00020 0.00141
Ba10 -0.00065 -0.00295 -0.00071
Ba11 -0.00032 0.00029 -0.00080
Ba12 -0.00033 -0.00001 -0.00143
Ba13 -0.00165 0.00026 0.00073
Ba14 -0.00016 0.00009 0.00046
Ba15 0.00039 0.00020 0.00002
Ba16 -0.00031 0.00010 -0.00085
Ba17 0.00023 -0.00109 -0.00142
Ba18 0.00027 -0.00030 0.00207
Ba19 0.00047 -0.00042 0.00108
Ba20 -0.00014 0.00036 -0.00158
Ba21 -0.00086 0.00113 -0.00010
Ba22 0.00098 0.00139 -0.00163
Ba23 0.00018 -0.00042 0.00069
Ba24 -0.00038 -0.00117 -0.00122

Ti2 moved by 0.01494 0.00002 0.00136
Si1 0.00152 0.00174 -0.00042
Si2 0.03656 0.02119 0.00461
Si3 0.00226 -0.00894 0.01210
Si4 0.00044 -0.00345 0.00135
Si5 0.00738 -0.00963 -0.00175
Si6 0.00203 -0.00068 0.00289
Si7 -0.00078 0.00132 -0.00131
Si8 0.00062 -0.00041 -0.00041
Si9 0.00117 -0.00037 -0.00070
Si10 0.00153 -0.00133 -0.00158
Si11 0.00016 0.00018 0.00135
Si12 -0.00059 -0.00077 0.00000
Si13 -0.00068 0.00054 0.00114
Si14 0.00169 -0.00022 0.00071
Si15 -0.00065 0.00099 0.00029
Si16 -0.00017 -0.00018 -0.00018
Si17 0.04083 0.02546 0.00360
Si18 0.00102 0.00040 0.00003
Ti1 0.00310 0.00545 0.00055
Ti2 -0.12669 -0.02849 -0.01701
Ti3 0.01277 0.00262 -0.00727
Ti4 -0.00307 0.00313 -0.00352
Ti5 0.00208 -0.00126 0.00323
Ti6 0.00191 0.00090 0.00271
Ti7 0.00901 -0.00353 0.00127
Ti8 0.00365 -0.00108 -0.00117
Ti9 -0.00095 0.00128 -0.00074
Ti10 0.00022 -0.00034 -0.00212
Ti11 -0.00154 0.00011 -0.00153
Ti12 0.00165 0.00115 -0.00081
Ti13 0.00042 0.00137 -0.00069
Ti14 0.00422 0.00009 0.00114
Ti15 0.00254 -0.00091 0.00248
Ti16 -0.00532 0.00019 0.00167
Ti17 -0.00001 -0.00050 0.00014
Ti18 0.00140 -0.00246 0.00448
Ba1 -0.00246 -0.00036 0.00067
Ba2 -0.00010 0.00025 0.00000
Ba3 0.00057 -0.00011 0.00038
Ba4 0.00363 0.00165 -0.00363
Ba5 0.00080 0.00326 -0.00028
Ba6 0.00057 -0.00088 0.00014
Ba7 -0.00141 0.00006 0.00085
Ba8 0.00040 0.00033 -0.00103
Ba9 0.00022 0.00020 0.00126
Ba10 -0.00051 -0.00292 -0.00083
Ba11 0.00017 -0.00005 -0.00041
Ba12 -0.00163 -0.00430 0.00040
Ba13 -0.00172 0.00020 0.00076
Ba14 -0.00059 0.00016 0.00031
Ba15 0.00037 -0.00021 -0.00032
Ba16 -0.00010 0.00007 -0.00065
Ba17 0.00036 -0.00118 -0.00143
Ba18 0.00043 -0.00009 0.00187
Ba19 0.00027 -0.00048 0.00083
Ba20 0.00066 -0.00018 -0.00078
Ba21 -0.00078 0.00113 0.00000
Ba22 0.00115 0.00127 -0.00177
Ba23 0.00043 -0.00029 0.00025
Ba24 -0.00043 -0.00107 -0.00111

Ti2 moved by -0.01494 -0.00002 -0.00136
Si1 0.00143 0.00192 -0.00049
Si2 -0.03500 -0.01963 -0.00419
Si3 -0.00144 0.00812 -0.01316
Si4 -0.00076 -0.00170 0.00060
Si5 -0.00745 0.01072 0.00166
Si6 -0.00182 -0.00035 -0.00205
Si7 0.00097 0.00033 0.00215
Si8 -0.00126 -0.00003 0.00071
Si9 -0.00123 0.00026 -0.00005
Si10 0.00155 -0.00145 -0.00132
Si11 -0.00005 0.00090 0.00183
Si12 -0.00022 0.00130 0.00002
Si13 -0.00076 0.00002 0.00114
Si14 -0.00056 0.00065 -0.00007
Si15 0.00054 -0.00200 0.00149
Si16 -0.00012 -0.00061 -0.00023
Si17 -0.04349 -0.02788 -0.00306
Si18 0.00082 0.00000 0.00005
Ti1 -0.00255 -0.00420 -0.00145
Ti2 0.12592 0.03075 0.01763
Ti3 -0.01166 -0.00172 0.00968
Ti4 0.00131 -0.00177 0.00082
Ti5 -0.00135 0.00240 -0.00076
Ti6 -0.00085 -0.00155 -0.00177
Ti7 -0.00822 0.00073 -0.00316
Ti8 -0.00255 0.00021 0.00052
Ti9 0.00034 -0.00307 -0.00050
Ti10 -0.00045 0.00171 -0.00011
Ti11 0.00134 0.00013 -0.00021
Ti12 -0.00013 0.00017 -0.00020
Ti13 0.00204 0.00137 0.00021
Ti14 -0.00281 0.00118 -0.00115
Ti15 -0.00250 0.00025 -0.00104
Ti16 0.00256 -0.00081 -0.00579
Ti17 -0.00092 -0.00079 0.00112
Ti18 -0.00352 0.00149 0.00025
Ba1 -0.00241 -0.00032 0.00100
Ba2 -0.00011 -0.00013 0.00009
Ba3 -0.00046 0.00058 -0.00021
Ba4 -0.00348 -0.00006 0.00007
Ba5 0.00096 0.00334 -0.00040
Ba6 0.00076 -0.00089 0.00007
Ba7 -0.00224 0.00011 0.00115
Ba8 -0.00075 0.00088 0.00038
Ba9 0.00016 0.00022 0.00146
Ba10 -0.00064 -0.00302 -0.00084
Ba11 0.00048 -0.00101 0.00054
Ba12 0.00134 0.00310 -0.00206
Ba13 -0.00173 0.00032 0.00068
Ba14 0.00024 0.00000 0.00059
Ba15 0.00026 0.00011 0.00016
Ba16 0.00043 0.00022 -0.00102
Ba17 0.00022 -0.00100 -0.00139
Ba18 0.00030 -0.00024 0.00197
Ba19 0.00009 -0.00026 0.00049
Ba20 -0.00094 -0.00083 -0.00104
Ba21 -0.00079 0.00098 -0.00001
Ba22 0.00086 0.00139 -0.00172
Ba23 0.00024 -0.00052 0.00142
Ba24 0.00003 0.00001 -0.00053

Ti2 moved by 0.00016 0.01495 0.00123
Si1 0.00157 0.00174 -0.00040
Si2 0.01318 0.01086 0.00528
Si3 -0.00351 0.01302 -0.02509
Si4 -0.00028 -0.00271 0.00118
Si5 -0.00938 0.02075 0.00362
Si6 0.00078 -0.00061 0.00084
Si7 -0.00049 0.00102 0.00180
Si8 0.00123 -0.00166 -0.00035
Si9 0.00131 0.00055 -0.00144
Si10 0.00156 -0.00135 -0.00162
Si11 0.00113 0.00071 0.00213
Si12 -0.00093 0.00004 -0.00024
Si13 -0.00061 0.00052 0.00115
Si14 -0.00088 0.00296 -0.00004
Si15 -0.00002 0.00076 0.00062
Si16 0.00006 -0.00026 -0.00016
Si17 0.03093 0.01918 0.00171
Si18 0.00020 0.00083 -0.00126
Ti1 -0.00067 0.00297 -0.00245
Ti2 -0.03384 -0.11896 0.02583
Ti3 -0.00329 0.00044 0.00216
Ti4 -0.00024 0.00421 -0.00441
Ti5 0.00136 0.00519 -0.00297
Ti6 0.00313 -0.00458 -0.00128
Ti7 0.00481 0.00429 -0.00287
Ti8 0.00059 0.00122 -0.00434
Ti9 -0.00247 -0.00105 0.00016
Ti10 -0.00041 -0.00046 -0.00035
Ti11 -0.00017 0.00369 -0.00015
Ti12 0.00196 -0.00119 -0.00158
Ti13 0.00228 0.00285 0.00152
Ti14 0.00456 0.00242 0.00256
Ti15 -0.00084 0.00486 -0.00098
Ti16 -0.00385 0.01279 -0.00020
Ti17 -0.00235 0.00542 -0.00014
Ti18 -0.00142 0.00537 0.00283
Ba1 -0.00269 -0.00036 0.00067
Ba2 -0.00018 -0.00002 -0.00005
Ba3 -0.00004 -0.00023 0.00045
Ba4 0.00081 0.00183 -0.00059
Ba5 0.00103 0.00327 -0.00034
Ba6 0.00072 -0.00075 0.00029
Ba7 -0.00151 0.00010 0.00147
Ba8 -0.00064 -0.00016 0.00075
Ba9 0.00021 0.00009 0.00150
Ba10 -0.00066 -0.00296 -0.00061
Ba11 0.00002 -0.00050 0.00014
Ba12 -0.00206 0.00305 -0.00201
Ba13 -0.00165 0.00016 0.00066
Ba14 -0.00026 -0.00006 0.00039
Ba15 -0.00004 0.00007 -0.00018
Ba16 0.00011 0.00042 -0.00096
Ba17 0.00015 -0.00112 -0.00138
Ba18 0.00022 -0.00022 0.00193
Ba19 0.00055 0.00015 0.00068
Ba20 0.00051 0.00001 -0.00127
Ba21 -0.00070 0.00118 -0.00011
Ba22 0.00098 0.00130 -0.00167
Ba23 0.00060 -0.00033 0.00022
Ba24 -0.00046 -0.00077 -0.00101

Ti2 moved by -0.00016 -0.01495 -0.00123
Si1 0.00139 0.00191 -0.00051
Si2 -0.01361 -0.01048 -0.00554
Si3 0.00403 -0.01372 0.02345
Si4 -0.00005 -0.00243 0.00078
Si5 0.00871 -0.01855 -0.00367
Si6 -0.00055 -0.00047 -0.00007
Si7 0.00074 0.00062 -0.00087
Si8 -0.00182 0.00128 0.00064
Si9 -0.00146 -0.00066 0.00062
Si10 0.00153 -0.00144 -0.00128
Si11 -0.00105 0.00031 0.00104
Si12 0.00012 0.00049 0.00031
Si13 -0.00081 0.00004 0.00112
Si14 0.00208 -0.00258 0.00067
Si15 -0.00015 -0.00177 0.00112
Si16 -0.00037 -0.00054 -0.00026
Si17 -0.03291 -0.02050 -0.00107
Si18 0.00166 -0.00037 0.00128
Ti1 0.00133 -0.00191 0.00168
Ti2 0.03522 0.12076 -0.02468
Ti3 0.00431 0.00045 0.00057
Ti4 -0.00146 -0.00291 0.00174
Ti5 -0.00068 -0.00362 0.00519
Ti6 -0.00201 0.00388 0.00217
Ti7 -0.00422 -0.00698 0.00093
Ti8 0.00073 -0.00199 0.00389
Ti9 0.00184 -0.00079 -0.00139
Ti10 0.00015 0.00186 -0.00185
Ti11 -0.00001 -0.00341 -0.00156
Ti12 -0.00048 0.00250 0.00057
Ti13 0.00018 0.00002 -0.00198
Ti14 -0.00306 -0.00134 -0.00261
Ti15 0.00099 -0.00560 0.00254
Ti16 0.00105 -0.01409 -0.00406
Ti17 0.00130 -0.00658 0.00148
Ti18 -0.00059 -0.00654 0.00184
Ba1 -0.00219 -0.00033 0.00100
Ba2 -0.00004 0.00015 0.00015
Ba3 0.00015 0.00070 -0.00022
Ba4 -0.00074 -0.00027 -0.00295
Ba5 0.00073 0.00332 -0.00034
Ba6 0.00061 -0.00103 -0.00008
Ba7 -0.00214 0.00004 0.00053
Ba8 0.00033 0.00147 -0.00129
Ba9 0.00017 0.00033 0.00122
Ba10 -0.00048 -0.00298 -0.00106
Ba11 0.00062 -0.00057 -0.00001
Ba12 0.00175 -0.00438 0.00059
Ba13 -0.00182 0.00036 0.00079
Ba14 -0.00007 0.00024 0.00049
Ba15 0.00066 -0.00018 0.00002
Ba16 0.00025 -0.00011 -0.00069
Ba17 0.00042 -0.00106 -0.00143
Ba18 0.00050 -0.00010 0.00190
Ba19 -0.00022 -0.00088 0.00063
Ba20 -0.00081 -0.00103 -0.00056
Ba21 -0.00088 0.00094 0.00009
Ba22 0.00103 0.00135 -0.00181
Ba23 0.00006 -0.00053 0.00146
Ba24 0.00003 -0.00031 -0.00063

Ti2 moved by 0.00254 0.00424 0.01416
Si1 0.00131 0.00191 -0.00048
Si2 0.01860 0.01026 0.00515
Si3 0.00210 -0.01951 0.03048
Si4 -0.00076 -0.00144 0.00138
Si5 0.00041 0.00244 0.00366
Si6 -0.00095 -0.00275 0.00102
Si7 -0.00045 -0.00245 0.00785
Si8 0.00064 -0.00151 -0.00043
Si9 0.00042 0.00170 -0.00081
Si10 0.00161 -0.00121 -0.00141
Si11 0.00048 0.00088 0.00218
Si12 -0.00081 -0.00040 -0.00020
Si13 -0.00082 0.00040 0.00122
Si14 -0.00007 0.00107 0.00014
Si15 -0.00125 0.00253 0.00072
Si16 -0.00019 -0.00020 -0.00021
Si17 0.01509 0.00836 0.00277
Si18 0.00000 0.00015 -0.00056
Ti1 -0.00426 0.00380 0.00282
Ti2 -0.03838 -0.00741 -0.08804
Ti3 -0.00997 -0.00715 0.01115
Ti4 0.00168 -0.00296 -0.00060
Ti5 0.00140 0.00445 0.00625
Ti6 0.00509 -0.00269 -0.00046
Ti7 0.00245 0.00367 -0.00250
Ti8 -0.00192 -0.00240 -0.00446
Ti9 -0.00010 -0.00070 0.00002
Ti10 0.00003 -0.00065 -0.00082
Ti11 -0.00100 0.00179 -0.00084
Ti12 0.00232 0.00103 -0.00038
Ti13 0.00205 0.00152 0.00074
Ti14 0.00430 0.00586 0.00160
Ti15 0.00130 -0.00108 0.00548
Ti16 -0.00145 0.00298 0.00092
Ti17 -0.00057 0.00288 -0.00136
Ti18 0.00440 0.00018 0.00944
Ba1 -0.00239 -0.00033 0.00079
Ba2 0.00020 0.00004 0.00032
Ba3 0.00010 -0.00058 0.00023
Ba4 0.00303 0.00216 0.00125
Ba5 0.00101 0.00324 -0.00039
Ba6 0.00029 -0.00107 0.00020
Ba7 -0.00102 -0.00029 0.00131
Ba8 -0.00149 -0.00075 0.00076
Ba9 0.00003 0.00015 0.00212
Ba10 -0.00057 -0.00303 -0.00061
Ba11 0.00021 0.00001 0.00032
Ba12 -0.00176 -0.00369 0.00506
Ba13 -0.00176 0.00027 0.00057
Ba14 0.00011 -0.00029 0.00037
Ba15 0.00020 -0.00029 -0.00009
Ba16 0.00035 0.00046 -0.00099
Ba17 0.00044 -0.00113 -0.00146
Ba18 0.00014 -0.00031 0.00160
Ba19 0.00015 -0.00015 0.00102
Ba20 -0.00049 0.00014 -0.00099
Ba21 -0.00054 0.00115 0.00009
Ba22 0.00103 0.00140 -0.00157
Ba23 0.00027 0.00008 -0.00003
Ba24 -0.00025 -0.00056 -0.00136

Ti2 moved by -0.00254 -0.00424 -0.01416
Si1 0.00164 0.00174 -0.00042
Si2 -0.01891 -0.00977 -0.00539
Si3 -0.00178 0.01975 -0.03273
Si4 0.00049 -0.00369 0.00045
Si5 -0.00019 -0.00167 -0.00388
Si6 0.00117 0.00174 -0.00023
Si7 0.00076 0.00422 -0.00703
Si8 -0.00125 0.00109 0.00073
Si9 -0.00061 -0.00179 -0.00001
Si10 0.00147 -0.00158 -0.00148
Si11 -0.00040 0.00018 0.00103
Si12 0.00001 0.00093 0.00027
Si13 -0.00060 0.00017 0.00107
Si14 0.00122 -0.00059 0.00050
Si15 0.00115 -0.00362 0.00106
Si16 -0.00012 -0.00060 -0.00023
Si17 -0.01580 -0.00907 -0.00200
Si18 0.00190 0.00031 0.00063
Ti1 0.00476 -0.00279 -0.00368
Ti2 0.03800 0.00892 0.09076
Ti3 0.01099 0.00799 -0.00844
Ti4 -0.00347 0.00418 -0.00209
Ti5 -0.00075 -0.00348 -0.00367
Ti6 -0.00403 0.00197 0.00128
Ti7 -0.00198 -0.00634 0.00045
Ti8 0.00323 0.00167 0.00392
Ti9 -0.00048 -0.00110 -0.00126
Ti10 -0.00030 0.00201 -0.00144
Ti11 0.00085 -0.00153 -0.00086
Ti12 -0.00086 0.00029 -0.00066
Ti13 0.00043 0.00128 -0.00120
Ti14 -0.00287 -0.00475 -0.00164
Ti15 -0.00120 0.00024 -0.00389
Ti16 -0.00122 -0.00336 -0.00506
Ti17 -0.00038 -0.00414 0.00263
Ti18 -0.00668 -0.00150 -0.00561
Ba1 -0.00247 -0.00035 0.00091
Ba2 -0.00042 0.00008 -0.00022
Ba3 0.00001 0.00105 -0.00003
Ba4 -0.00295 -0.00062 -0.00481
Ba5 0.00075 0.00334 -0.00029
Ba6 0.00104 -0.00071 0.00002
Ba7 -0.00264 0.00044 0.00069
Ba8 0.00123 0.00210 -0.00126
Ba9 0.00035 0.00027 0.00059
Ba10 -0.00058 -0.00291 -0.00107
Ba11 0.00043 -0.00109 -0.00020
Ba12 0.00151 0.00236 -0.00657
Ba13 -0.00170 0.00026 0.00087
Ba14 -0.00045 0.00047 0.00051
Ba15 0.00043 0.00017 -0.00007
Ba16 -0.00001 -0.00018 -0.00067
Ba17 0.00013 -0.00105 -0.00137
Ba18 0.00059 -0.00003 0.00222
Ba19 0.00020 -0.00060 0.00026
Ba20 0.00020 -0.00114 -0.00084
Ba21 -0.00102 0.00097 -0.00010
Ba22 0.00098 0.00126 -0.00192
Ba23 0.00038 -0.00089 0.00171
Ba24 -0.00016 -0.00051 -0.00029

Ti3 moved by 0.01494 0.00002 0.00136
Si1 0.00145 0.00189 -0.00041
Si2 -0.00164 -0.00079 0.01144
Si3 0.03644 -0.01210 -0.00441
Si4 0.00054 -0.00290 0.00136
Si5 0.00356 0.00170 0.00195
Si6 0.01295 0.02050 -0.00529
Si7 0.02469 0.00432 0.02947
Si8 -0.00013 -0.00106 -0.00015
Si9 0.02199 -0.01391 -0.00558
Si10 0.00151 -0.00129 -0.00149
Si11 0.00027 0.00034 0.00151
Si12 -0.00073 0.00064 0.00071
Si13 -0.00090 0.00039 0.00119
Si14 -0.00072 -0.00104 0.00001
Si15 -0.00042 -0.00104 0.00118
Si16 -0.00040 -0.00024 -0.00052
Si17 0.00146 -0.00116 -0.00008
Si18 0.00141 -0.00042 0.00036
Ti1 0.01853 -0.00168 0.00621
Ti2 0.01212 -0.00174 -0.01090
Ti3 -0.15938 0.01374 -0.03070
Ti4 0.00394 0.00216 -0.00180
Ti5 0.00414 0.00581 0.00075
Ti6 0.00066 0.00340 -0.00123
Ti7 -0.00227 -0.00450 -0.00453
Ti8 0.00478 0.00189 0.00200
Ti9 -0.00044 -0.00338 -0.00133
Ti10 0.00057 0.00019 -0.00114
Ti11 0.00093 0.00082 0.00057
Ti12 -0.00004 0.00092 -0.00085
Ti13 0.00277 0.00066 0.00024
Ti14 0.00194 -0.00124 0.00006
Ti15 0.00570 0.00291 0.00222
Ti16 -0.00087 -0.00158 0.00104
Ti17 -0.00172 -0.00261 -0.00013
Ti18 0.00668 -0.00725 0.00571
Ba1 -0.00210 -0.00031 0.00060
Ba2 -0.00007 -0.00009 0.00012
Ba3 0.00305 0.00049 0.00149
Ba4 0.00046 0.00059 -0.00069
Ba5 0.00064 0.00333 -0.00027
Ba6 0.00060 -0.00096 0.00012
Ba7 -0.00182 -0.00046 0.00103
Ba8 0.00014 0.00069 -0.00076
Ba9 0.00021 0.00026 0.00141
Ba10 -0.00048 -0.00300 -0.00103
Ba11 -0.00019 -0.00189 0.00083
Ba12 0.00045 -0.00070 -0.00111
Ba13 -0.00161 0.00029 0.00060
Ba14 -0.00002 -0.00001 0.00049
Ba15 0.00045 -0.00020 0.00004
Ba16 0.00050 0.00064 -0.00052
Ba17 0.00027 -0.00111 -0.00130
Ba18 0.00035 -0.00012 0.00190
Ba19 0.00016 -0.00040 0.00096
Ba20 -0.00074 -0.00085 -0.00054
Ba21 -0.00076 0.00102 -0.00010
Ba22 0.00100 0.00142 -0.00206
Ba23 0.00063 -0.00061 0.00189
Ba24 -0.00051 -0.00034 -0.00056

Ti3 moved by -0.01494 -0.00002 -0.00136
Si1 0.00151 0.00177 -0.00049
Si2 0.00094 0.00112 -0.01183
Si3 -0.03808 0.01233 0.00346
Si4 -0.00089 -0.00217 0.00060
Si5 -0.00332 -0.00101 -0.00218
Si6 -0.01259 -0.02081 0.00609
Si7 -0.02495 -0.00283 -0.02984
Si8 -0.00044 0.00063 0.00044
Si9 -0.02105 0.01277 0.00446
Si10 0.00157 -0.00149 -0.00140
Si11 -0.00019 0.00069 0.00168
Si12 -0.00009 -0.00012 -0.00067
Si13 -0.00053 0.00018 0.00109
Si14 0.00185 0.00151 0.00067
Si15 0.00027 0.00000 0.00056
Si16 0.00010 -0.00056 0.00010
Si17 -0.00217 0.00025 0.00071
Si18 0.00045 0.00087 -0.00030
Ti1 -0.01739 0.00282 -0.00659
Ti2 -0.01285 0.00409 0.01210
Ti3 0.16160 -0.01339 0.03406
Ti4 -0.00555 -0.00104 -0.00087
Ti5 -0.00364 -0.00445 0.00164
Ti6 0.00035 -0.00414 0.00220
Ti7 0.00268 0.00182 0.00256
Ti8 -0.00344 -0.00267 -0.00239
Ti9 -0.00014 0.00147 0.00011
Ti10 -0.00083 0.00117 -0.00113
Ti11 -0.00111 -0.00053 -0.00229
Ti12 0.00153 0.00040 -0.00014
Ti13 -0.00028 0.00223 -0.00075
Ti14 -0.00035 0.00242 0.00003
Ti15 -0.00549 -0.00368 -0.00068
Ti16 -0.00188 0.00122 -0.00513
Ti17 0.00075 0.00138 0.00146
Ti18 -0.00863 0.00618 -0.00107
Ba1 -0.00277 -0.00039 0.00108
Ba2 -0.00014 0.00021 -0.00001
Ba3 -0.00298 -0.00002 -0.00142
Ba4 -0.00033 0.00095 -0.00280
Ba5 0.00113 0.00326 -0.00042
Ba6 0.00072 -0.00082 0.00010
Ba7 -0.00181 0.00063 0.00095
Ba8 -0.00051 0.00056 0.00014
Ba9 0.00016 0.00015 0.00132
Ba10 -0.00067 -0.00294 -0.00064
Ba11 0.00084 0.00084 -0.00069
Ba12 -0.00081 -0.00053 -0.00062
Ba13 -0.00185 0.00023 0.00083
Ba14 -0.00033 0.00018 0.00040
Ba15 0.00017 0.00008 -0.00021
Ba16 -0.00014 -0.00034 -0.00113
Ba17 0.00029 -0.00108 -0.00152
Ba18 0.00038 -0.00021 0.00194
Ba19 0.00014 -0.00036 0.00036
Ba20 0.00043 -0.00017 -0.00127
Ba21 -0.00082 0.00110 0.00009
Ba22 0.00101 0.00124 -0.00143
Ba23 0.00002 -0.00021 -0.00022
Ba24 0.00013 -0.00075 -0.00110

Ti3 moved by 0.00016 0.01495 0.00123
Si1 0.00144 0.00187 -0.00030
Si2 0.00083 -0.00056 0.01322
Si3 -0.01067 0.00623 -0.00110
Si4 -0.00095 -0.00414 0.00078
Si5 -0.00266 0.00009 0.00035
Si6 0.02484 0.03925 -0.00530
Si7 0.00681 0.00047 0.00655
Si8 -0.00029 0.00067 0.00032
Si9 -0.01434 0.01195 0.00312
Si10 0.00153 -0.00133 -0.00133
Si11 0.00037 0.00030 0.00135
Si12 -0.00126 0.00063 0.00056
Si13 -0.00034 0.00067 0.00114
Si14 0.00141 0.00185 -0.00076
Si15 0.00071 -0.00043 0.00115
Si16 -0.00003 -0.00006 0.00020
Si17 -0.00171 0.00021 0.00126
Si18 0.00106 0.00146 0.00053
Ti1 0.00970 0.00610 0.00486
Ti2 0.00206 0.00185 -0.00758
Ti3 0.01001 -0.12561 -0.01256
Ti4 0.00037 0.01289 -0.00655
Ti5 -0.00952 0.01726 0.01113
Ti6 -0.00210 0.01515 0.00332
Ti7 -0.00342 -0.00469 -0.00564
Ti8 -0.00684 0.00705 -0.00895
Ti9 0.00265 0.00249 -0.00117
Ti10 0.00019 0.00022 -0.00178
Ti11 0.00042 -0.00199 0.00043
Ti12 0.00104 0.00148 -0.00068
Ti13 -0.00033 0.00252 -0.00042
Ti14 -0.00050 0.00352 0.00124
Ti15 -0.00202 0.00183 0.00334
Ti16 -0.00383 -0.00368 -0.00180
Ti17 0.00008 -0.00052 -0.00188
Ti18 0.00069 0.00109 0.00530
Ba1 -0.00256 -0.00034 0.00072
Ba2 -0.00016 -0.00014 0.00012
Ba3 -0.00085 0.00199 0.00062
Ba4 -0.00033 0.00045 -0.00208
Ba5 0.00070 0.00322 -0.00032
Ba6 0.00051 -0.00092 0.00022
Ba7 -0.00212 0.00046 0.00063
Ba8 0.00047 0.00134 0.00013
Ba9 0.00018 0.00030 0.00142
Ba10 -0.00050 -0.00297 -0.00097
Ba11 -0.00029 -0.00035 0.00013
Ba12 0.00058 -0.00024 -0.00160
Ba13 -0.00190 0.00023 0.00074
Ba14 -0.00014 0.00012 0.00036
Ba15 0.00011 0.00061 -0.00016
Ba16 0.00030 0.00026 -0.00121
Ba17 0.00031 -0.00111 -0.00151
Ba18 0.00039 -0.00009 0.00194
Ba19 -0.00061 -0.00055 0.00111
Ba20 -0.00072 0.00012 -0.00126
Ba21 -0.00068 0.00109 -0.00006
Ba22 0.00120 0.00148 -0.00170
Ba23 0.00097 -0.00078 0.00126
Ba24 -0.00023 -0.00027 -0.00086

Ti3 moved by -0.00016 -0.01495 -0.00123
Si1 0.00152 0.00179 -0.00061
Si2 -0.00164 0.00080 -0.01342
Si3 0.01106 -0.00693 0.00014
Si4 0.00060 -0.00109 0.00118
Si5 0.00289 0.00056 -0.00056
Si6 -0.02320 -0.03823 0.00586
Si7 -0.00632 0.00125 -0.00564
Si8 -0.00027 -0.00106 -0.00002
Si9 0.01509 -0.01250 -0.00419
Si10 0.00156 -0.00145 -0.00157
Si11 -0.00029 0.00076 0.00182
Si12 0.00046 -0.00008 -0.00052
Si13 -0.00109 -0.00010 0.00115
Si14 -0.00030 -0.00143 0.00142
Si15 -0.00094 -0.00062 0.00063
Si16 -0.00028 -0.00075 -0.00062
Si17 0.00106 -0.00105 -0.00070
Si18 0.00078 -0.00098 -0.00047
Ti1 -0.00909 -0.00506 -0.00569
Ti2 -0.00256 0.00056 0.00814
Ti3 -0.01120 0.12451 0.01511
Ti4 -0.00210 -0.01100 0.00363
Ti5 0.01006 -0.01534 -0.00818
Ti6 0.00328 -0.01661 -0.00256
Ti7 0.00376 0.00187 0.00362
Ti8 0.00815 -0.00782 0.00886
Ti9 -0.00325 -0.00424 -0.00003
Ti10 -0.00043 0.00115 -0.00044
Ti11 -0.00059 0.00233 -0.00216
Ti12 0.00044 -0.00020 -0.00034
Ti13 0.00287 0.00028 -0.00009
Ti14 0.00211 -0.00239 -0.00115
Ti15 0.00205 -0.00267 -0.00179
Ti16 0.00121 0.00332 -0.00216
Ti17 -0.00103 -0.00074 0.00314
Ti18 -0.00270 -0.00226 -0.00056
Ba1 -0.00232 -0.00034 0.00095
Ba2 -0.00005 0.00027 -0.00001
Ba3 0.00092 -0.00149 -0.00038
Ba4 0.00043 0.00109 -0.00145
Ba5 0.00106 0.00337 -0.00036
Ba6 0.00082 -0.00086 0.00000
Ba7 -0.00151 -0.00032 0.00132
Ba8 -0.00080 -0.00007 -0.00072
Ba9 0.00019 0.00011 0.00130
Ba10 -0.00065 -0.00297 -0.00071
Ba11 0.00090 -0.00069 0.00000
Ba12 -0.00088 -0.00100 -0.00011
Ba13 -0.00156 0.00029 0.00071
Ba14 -0.00020 0.00005 0.00053
Ba15 0.00051 -0.00070 -0.00001
Ba16 0.00004 0.00003 -0.00046
Ba17 0.00027 -0.00107 -0.00131
Ba18 0.00034 -0.00023 0.00190
Ba19 0.00096 -0.00019 0.00021
Ba20 0.00042 -0.00113 -0.00057
Ba21 -0.00090 0.00103 0.00005
Ba22 0.00080 0.00116 -0.00179
Ba23 -0.00030 -0.00006 0.00046
Ba24 -0.00016 -0.00083 -0.00081

Ti3 moved by 0.00254 0.00424 0.01416
Si1 0.00130 0.00188 -0.00014
Si2 0.00095 0.00683 0.05109
Si3 0.00886 -0.00161 -0.00237
Si4 0.00215 -0.00597 0.00549
Si5 -0.00345 0.00109 0.00160
Si6 0.00854 0.01303 -0.00228
Si7 0.02940 0.00473 0.04166
Si8 -0.00029 -0.00021 0.00045
Si9 -0.00180 -0.00021 0.00477
Si10 0.00152 -0.00128 -0.00140
Si11 0.00061 0.00035 0.00138
Si12 -0.00144 0.00083 0.00062
Si13 -0.00052 0.00074 0.00084
Si14 -0.00030 -0.00103 -0.00066
Si15 0.00046 -0.00053 0.00094
Si16 -0.00007 -0.00037 0.00006
Si17 0.00093 -0.00009 0.00083
Si18 0.00196 -0.00001 -0.00001
Ti1 0.01199 0.00063 0.00769
Ti2 -0.00636 0.00063 0.00712
Ti3 -0.03955 -0.03384 -0.14755
Ti4 -0.00402 0.00143 0.00661
Ti5 -0.00610 0.01386 0.01423
Ti6 -0.00029 0.00795 0.00252
Ti7 -0.00274 -0.00783 -0.00663
Ti8 0.00544 -0.00236 0.00430
Ti9 0.00111 0.00055 -0.00094
Ti10 -0.00034 0.00013 -0.00166
Ti11 0.00004 -0.00142 0.00025
Ti12 0.00031 0.00089 -0.00041
Ti13 -0.00205 0.00511 0.00120
Ti14 0.00223 -0.00052 0.00183
Ti15 0.00046 -0.00047 0.00056
Ti16 -0.00126 -0.00243 -0.00141
Ti17 -0.00017 -0.00079 -0.00154
Ti18 -0.00197 -0.00208 0.00639
Ba1 -0.00224 -0.00026 0.00050
Ba2 -0.00025 -0.00007 0.00036
Ba3 -0.00093 0.00094 0.00413
Ba4 -0.00130 0.00201 -0.00185
Ba5 0.00074 0.00327 -0.00044
Ba6 0.00076 -0.00096 0.00019
Ba7 -0.00285 0.00068 0.00232
Ba8 0.00142 0.00037 0.00034
Ba9 0.00019 0.00033 0.00134
Ba10 -0.00058 -0.00289 -0.00098
Ba11 0.00041 -0.00042 -0.00075
Ba12 -0.00106 -0.00079 0.00111
Ba13 -0.00189 -0.00002 0.00070
Ba14 -0.00022 0.00020 0.00048
Ba15 0.00019 0.00019 -0.00023
Ba16 0.00025 0.00042 -0.00114
Ba17 0.00045 -0.00103 -0.00139
Ba18 0.00036 -0.00017 0.00204
Ba19 0.00012 -0.00025 0.00033
Ba20 -0.00021 -0.00097 -0.00066
Ba21 -0.00080 0.00110 -0.00005
Ba22 0.00137 0.00133 -0.00247
Ba23 0.00093 -0.00050 0.00181
Ba24 -0.00037 -0.00013 -0.00115

Ti3 moved by -0.00254 -0.00424 -0.01416
Si1 0.00166 0.00177 -0.00077
Si2 -0.00137 -0.00583 -0.04845
Si3 -0.00815 0.00079 0.00164
Si4 -0.00251 0.00096 -0.00367
Si5 0.00375 -0.00042 -0.00181
Si6 -0.00824 -0.01404 0.00305
Si7 -0.03089 -0.00314 -0.04321
Si8 -0.00033 -0.00027 -0.00011
Si9 0.00193 0.00011 -0.00560
Si10 0.00157 -0.00151 -0.00151
Si11 -0.00051 0.00067 0.00182
Si12 0.00061 -0.00029 -0.00059
Si13 -0.00089 -0.00018 0.00143
Si14 0.00139 0.00151 0.00132
Si15 -0.00058 -0.00047 0.00083
Si16 -0.00023 -0.00042 -0.00047
Si17 -0.00156 -0.00071 -0.00020
Si18 -0.00011 0.00043 0.00007
Ti1 -0.01107 0.00042 -0.00843
Ti2 0.00556 0.00144 -0.00655
Ti3 0.04172 0.03434 0.14953
Ti4 0.00213 -0.00002 -0.00917
Ti5 0.00677 -0.01220 -0.01173
Ti6 0.00139 -0.00910 -0.00147
Ti7 0.00309 0.00493 0.00442
Ti8 -0.00423 0.00144 -0.00489
Ti9 -0.00172 -0.00235 -0.00026
Ti10 0.00013 0.00124 -0.00058
Ti11 -0.00022 0.00171 -0.00196
Ti12 0.00114 0.00041 -0.00055
Ti13 0.00452 -0.00225 -0.00170
Ti14 -0.00075 0.00181 -0.00183
Ti15 -0.00027 -0.00040 0.00096
Ti16 -0.00142 0.00202 -0.00266
Ti17 -0.00083 -0.00039 0.00278
Ti18 -0.00011 0.00112 -0.00146
Ba1 -0.00262 -0.00043 0.00118
Ba2 0.00004 0.00020 -0.00024
Ba3 0.00102 -0.00047 -0.00396
Ba4 0.00138 -0.00043 -0.00161
Ba5 0.00102 0.00332 -0.00023
Ba6 0.00056 -0.00082 0.00004
Ba7 -0.00071 -0.00059 -0.00056
Ba8 -0.00172 0.00092 -0.00091
Ba9 0.00018 0.00008 0.00139
Ba10 -0.00057 -0.00306 -0.00069
Ba11 0.00027 -0.00067 0.00088
Ba12 0.00070 -0.00048 -0.00277
Ba13 -0.00157 0.00055 0.00075
Ba14 -0.00012 -0.00003 0.00040
Ba15 0.00045 -0.00031 0.00005
Ba16 0.00011 -0.00011 -0.00053
Ba17 0.00013 -0.00115 -0.00143
Ba18 0.00037 -0.00016 0.00180
Ba19 0.00023 -0.00050 0.00096
Ba20 -0.00010 -0.00006 -0.00114
Ba21 -0.00077 0.00103 0.00004
Ba22 0.00064 0.00132 -0.00102
Ba23 -0.00028 -0.00034 -0.00015
Ba24 -0.00003 -0.00096 -0.00049

Ti4 moved by 0.01494 0.00002 0.00136
Si1 0.00138 0.00184 -0.00067
Si2 0.00046 0.00067 -0.00121
Si3 0.02624 0.02007 -0.01430
Si4 0.00909 -0.00151 0.00525
Si5 0.00089 0.00111 -0.00139
Si6 0.04001 -0.00628 0.02039
Si7 0.00830 0.01047 0.00160
Si8 -0.00065 -0.00030 0.00036
Si9 -0.00007 -0.00072 0.00020
Si10 0.00180 -0.00134 -0.00154
Si11 -0.00031 0.00083 0.00166
Si12 -0.00051 -0.00005 -0.00022
Si13 -0.00043 0.00093 0.00121
Si14 0.00109 0.00029 0.00059
Si15 -0.00011 -0.00017 0.00107
Si16 0.00048 0.00007 -0.00013
Si17 -0.00064 -0.00045 0.00015
Si18 0.00638 -0.00703 -0.00377
Ti1 0.00562 0.00020 0.00159
Ti2 -0.00287 0.00125 0.00350
Ti3 0.00554 0.00148 -0.00234
Ti4 -0.11651 -0.02580 -0.01511
Ti5 0.00041 0.00394 0.00436
Ti6 -0.00011 0.00077 0.00009
Ti7 0.00593 -0.00243 -0.00302
Ti8 0.00057 -0.00234 0.00143
Ti9 0.00092 -0.00164 0.00079
Ti10 -0.00005 0.00061 -0.00123
Ti11 -0.00094 0.00169 -0.00004
Ti12 0.00259 -0.00044 -0.00360
Ti13 0.00231 0.00063 -0.00017
Ti14 0.00031 0.00051 0.00019
Ti15 0.00101 0.00283 0.01208
Ti16 -0.00134 0.00061 -0.00208
Ti17 -0.00020 -0.00323 -0.00111
Ti18 0.00195 0.00375 0.00090
Ba1 -0.00248 -0.00034 0.00124
Ba2 -0.00017 0.00002 0.00024
Ba3 0.00047 0.00191 -0.00080
Ba4 0.00028 0.00083 -0.00216
Ba5 0.00083 0.00336 -0.00008
Ba6 0.00064 -0.00088 0.00009
Ba7 -0.00214 0.00169 0.00078
Ba8 -0.00097 0.00041 -0.00085
Ba9 0.00021 0.00020 0.00129
Ba10 -0.00057 -0.00307 -0.00059
Ba11 0.00331 0.00241 -0.00609
Ba12 -0.00005 -0.00061 -0.00125
Ba13 -0.00151 0.00005 0.00109
Ba14 -0.00014 0.00006 0.00050
Ba15 0.00080 -0.00072 0.00049
Ba16 0.00017 -0.00002 -0.00079
Ba17 -0.00015 -0.00115 -0.00167
Ba18 0.00051 -0.00018 0.00172
Ba19 0.00258 -0.00549 0.00411
Ba20 -0.00040 -0.00055 -0.00093
Ba21 -0.00078 0.00110 0.00001
Ba22 0.00113 0.00165 -0.00170
Ba23 0.00036 -0.00118 0.00069
Ba24 -0.00043 -0.00034 -0.00081

Ti4 moved by -0.01494 -0.00002 -0.00136
Si1 0.00158 0.00181 -0.00025
Si2 -0.00123 -0.00040 0.00091
Si3 -0.02616 -0.02167 0.01419
Si4 -0.00940 -0.00365 -0.00323
Si5 -0.00065 -0.00047 0.00122
Si6 -0.03742 0.00501 -0.01784
Si7 -0.00784 -0.00886 -0.00083
Si8 0.00004 -0.00015 -0.00004
Si9 -0.00002 0.00062 -0.00101
Si10 0.00128 -0.00145 -0.00137
Si11 0.00038 0.00020 0.00151
Si12 -0.00030 0.00059 0.00026
Si13 -0.00099 -0.00035 0.00107
Si14 -0.00002 0.00015 0.00007
Si15 -0.00002 -0.00083 0.00068
Si16 -0.00081 -0.00089 -0.00030
Si17 -0.00001 -0.00044 0.00050
Si18 -0.00442 0.00757 0.00397
Ti1 -0.00518 0.00076 -0.00228
Ti2 0.00248 0.00105 -0.00298
Ti3 -0.00453 -0.00059 0.00506
Ti4 0.11261 0.02829 0.00960
Ti5 0.00030 -0.00276 -0.00219
Ti6 0.00120 -0.00149 0.00083
Ti7 -0.00546 -0.00041 0.00108
Ti8 0.00069 0.00172 -0.00192
Ti9 -0.00141 -0.00019 -0.00202
Ti10 -0.00025 0.00073 -0.00105
Ti11 0.00081 -0.00139 -0.00162
Ti12 -0.00114 0.00177 0.00256
Ti13 0.00017 0.00218 -0.00031
Ti14 0.00124 0.00071 -0.00015
Ti15 -0.00106 -0.00369 -0.01054
Ti16 -0.00128 -0.00089 -0.00195
Ti17 -0.00080 0.00204 0.00248
Ti18 -0.00404 -0.00475 0.00394
Ba1 -0.00240 -0.00035 0.00041
Ba2 -0.00004 0.00010 -0.00013
Ba3 -0.00040 -0.00156 0.00102
Ba4 -0.00021 0.00072 -0.00133
Ba5 0.00092 0.00325 -0.00061
Ba6 0.00069 -0.00089 0.00014
Ba7 -0.00152 -0.00154 0.00122
Ba8 0.00064 0.00086 0.00026
Ba9 0.00017 0.00023 0.00142
Ba10 -0.00059 -0.00287 -0.00108
Ba11 -0.00251 -0.00342 0.00625
Ba12 -0.00028 -0.00063 -0.00043
Ba13 -0.00194 0.00045 0.00035
Ba14 -0.00020 0.00011 0.00039
Ba15 -0.00018 0.00059 -0.00066
Ba16 0.00019 0.00032 -0.00087
Ba17 0.00074 -0.00102 -0.00116
Ba18 0.00021 -0.00015 0.00212
Ba19 -0.00217 0.00478 -0.00283
Ba20 0.00009 -0.00047 -0.00089
Ba21 -0.00079 0.00102 -0.00001
Ba22 0.00088 0.00100 -0.00175
Ba23 0.00033 0.00037 0.00096
Ba24 0.00005 -0.00076 -0.00085

Ti4 moved by 0.00016 0.01495 0.00123
Si1 0.00151 0.00170 -0.00055
Si2 -0.00075 -0.00035 -0.00047
Si3 0.02633 0.01863 -0.01603
Si4 0.00124 0.00501 0.01008
Si5 -0.00056 0.00050 0.00164
Si6 -0.00281 0.00471 -0.00081
Si7 0.00947 0.03772 0.00264
Si8 -0.00106 0.00030 -0.00054
Si9 0.00061 -0.00024 -0.00009
Si10 0.00154 -0.00128 -0.00152
Si11 0.00033 -0.00009 0.00155
Si12 -0.00134 0.00090 -0.00022
Si13 -0.00104 0.00062 0.00095
Si14 0.00104 -0.00011 0.00047
Si15 0.00022 0.00015 0.00089
Si16 0.00138 0.00057 0.00040
Si17 -0.00073 -0.00121 0.00015
Si18 -0.00726 0.02953 0.01874
Ti1 -0.00269 0.00228 -0.00260
Ti2 0.00252 0.00486 -0.00498
Ti3 0.00228 0.01186 -0.00102
Ti4 -0.02869 -0.13448 -0.00247
Ti5 -0.00174 0.00388 0.00457
Ti6 0.00116 -0.00096 0.00079
Ti7 0.00125 -0.00206 0.00142
Ti8 -0.00010 0.00089 -0.00004
Ti9 -0.00077 -0.00005 -0.00186
Ti10 -0.00132 0.00161 -0.00102
Ti11 -0.00012 0.00153 -0.00124
Ti12 -0.00060 0.00170 0.00366
Ti13 0.00021 0.00225 0.00037
Ti14 0.00116 -0.00009 -0.00021
Ti15 0.00492 0.00160 -0.00136
Ti16 -0.00160 0.00063 -0.00232
Ti17 -0.00224 0.00072 -0.00034
Ti18 -0.00040 0.00723 0.00147
Ba1 -0.00333 -0.00070 0.00051
Ba2 -0.00017 0.00006 -0.00021
Ba3 -0.00031 0.00208 -0.00227
Ba4 -0.00003 0.00103 -0.00218
Ba5 0.00093 0.00356 0.00003
Ba6 0.00070 -0.00099 0.00018
Ba7 -0.00139 0.00013 -0.00032
Ba8 0.00045 -0.00008 -0.00018
Ba9 0.00018 0.00026 0.00152
Ba10 -0.00034 -0.00293 -0.00057
Ba11 0.00568 -0.00136 -0.00272
Ba12 -0.00031 -0.00095 -0.00035
Ba13 -0.00148 0.00049 0.00058
Ba14 -0.00016 0.00005 0.00029
Ba15 0.00011 -0.00366 0.00042
Ba16 0.00041 0.00038 -0.00080
Ba17 -0.00004 -0.00105 -0.00106
Ba18 0.00026 -0.00026 0.00206
Ba19 -0.00250 0.00170 -0.00293
Ba20 0.00000 -0.00080 -0.00090
Ba21 -0.00082 0.00104 -0.00007
Ba22 0.00085 0.00118 -0.00077
Ba23 0.00040 0.00119 0.00072
Ba24 -0.00044 -0.00082 -0.00112

Ti4 moved by -0.00016 -0.01495 -0.00123
Si1 0.00145 0.00196 -0.00037
Si2 0.00001 0.00064 0.00022
Si3 -0.02661 -0.01967 0.01572
Si4 -0.00161 -0.01050 -0.00849
Si5 0.00082 0.00020 -0.00189
Si6 0.00305 -0.00564 0.00149
Si7 -0.00986 -0.03873 -0.00244
Si8 0.00041 -0.00075 0.00081
Si9 -0.00071 0.00008 -0.00073
Si10 0.00155 -0.00151 -0.00139
Si11 -0.00026 0.00113 0.00164
Si12 0.00051 -0.00035 0.00024
Si13 -0.00040 -0.00004 0.00133
Si14 0.00005 0.00055 0.00018
Si15 -0.00035 -0.00119 0.00086
Si16 -0.00167 -0.00137 -0.00083
Si17 0.00009 0.00033 0.00046
Si18 0.00853 -0.02742 -0.01748
Ti1 0.00332 -0.00124 0.00177
Ti2 -0.00293 -0.00258 0.00558
Ti3 -0.00135 -0.01159 0.00382
Ti4 0.02946 0.13793 -0.00132
Ti5 0.00247 -0.00276 -0.00229
Ti6 -0.00010 0.00026 0.00009
Ti7 -0.00079 -0.00074 -0.00327
Ti8 0.00137 -0.00146 -0.00047
Ti9 0.00006 -0.00161 0.00058
Ti10 0.00102 -0.00016 -0.00112
Ti11 -0.00001 -0.00126 -0.00043
Ti12 0.00201 -0.00036 -0.00460
Ti13 0.00230 0.00057 -0.00088
Ti14 0.00041 0.00128 0.00025
Ti15 -0.00495 -0.00244 0.00298
Ti16 -0.00105 -0.00095 -0.00169
Ti17 0.00125 -0.00188 0.00158
Ti18 -0.00173 -0.00839 0.00338
Ba1 -0.00158 0.00000 0.00115
Ba2 -0.00004 0.00007 0.00030
Ba3 0.00040 -0.00164 0.00248
Ba4 0.00011 0.00054 -0.00132
Ba5 0.00081 0.00302 -0.00072
Ba6 0.00063 -0.00079 0.00004
Ba7 -0.00231 0.00000 0.00233
Ba8 -0.00077 0.00133 -0.00042
Ba9 0.00019 0.00015 0.00120
Ba10 -0.00082 -0.00300 -0.00109
Ba11 -0.00511 0.00029 0.00295
Ba12 -0.00002 -0.00028 -0.00134
Ba13 -0.00197 0.00002 0.00087
Ba14 -0.00018 0.00012 0.00060
Ba15 0.00053 0.00360 -0.00058
Ba16 -0.00006 -0.00008 -0.00086
Ba17 0.00061 -0.00113 -0.00177
Ba18 0.00045 -0.00007 0.00178
Ba19 0.00288 -0.00249 0.00423
Ba20 -0.00030 -0.00021 -0.00092
Ba21 -0.00075 0.00108 0.00006
Ba22 0.00118 0.00147 -0.00267
Ba23 0.00028 -0.00206 0.00095
Ba24 0.00006 -0.00028 -0.00055

Ti4 moved by 0.00254 0.00424 0.01416
Si1 0.00192 0.00184 -0.00107
Si2 0.00158 -0.00058 0.00047
Si3 -0.00476 -0.00822 0.00884
Si4 0.00272 0.00762 0.03363
Si5 -0.00210 -0.00082 0.00154
Si6 0.02536 -0.00128 0.02094
Si7 0.00590 0.02463 0.00398
Si8 -0.00056 0.00189 0.00161
Si9 0.00073 0.00022 0.00008
Si10 0.00155 -0.00150 -0.00139
Si11 0.00003 0.00038 0.00190
Si12 -0.00141 0.00065 0.00067
Si13 -0.00081 -0.00007 0.00084
Si14 0.00127 0.00020 0.00031
Si15 -0.00072 -0.00078 0.00103
Si16 0.00136 -0.00060 -0.00061
Si17 -0.00048 -0.00054 0.00033
Si18 -0.00385 0.01724 0.01176
Ti1 0.00151 0.00024 0.00278
Ti2 -0.00202 -0.00074 0.00137
Ti3 0.00060 -0.00148 0.00940
Ti4 -0.02723 -0.03110 -0.14201
Ti5 -0.00107 -0.00171 0.02633
Ti6 0.00070 -0.00116 -0.00027
Ti7 0.00432 -0.00097 0.00164
Ti8 0.00066 -0.00169 -0.00085
Ti9 -0.00173 -0.00348 0.00018
Ti10 -0.00034 0.00106 -0.00058
Ti11 -0.00070 0.00207 -0.00057
Ti12 0.00132 0.00069 0.00161
Ti13 0.00114 0.00185 -0.00066
Ti14 0.00049 0.00035 -0.00048
Ti15 0.00183 0.00070 0.00847
Ti16 -0.00125 -0.00002 -0.00227
Ti17 -0.00359 0.00166 0.00214
Ti18 -0.00013 0.00095 0.00287
Ba1 -0.00301 -0.00120 0.00176
Ba2 -0.00004 0.00011 0.00002
Ba3 0.00016 0.00168 -0.00077
Ba4 -0.00010 0.00081 -0.00192
Ba5 0.00113 0.00334 0.00002
Ba6 0.00060 -0.00107 0.00005
Ba7 -0.00005 -0.00077 0.00002
Ba8 -0.00035 0.00072 0.00029
Ba9 0.00011 0.00037 0.00130
Ba10 -0.00030 -0.00275 -0.00051
Ba11 -0.00471 -0.00204 0.00251
Ba12 -0.00005 -0.00060 -0.00078
Ba13 -0.00208 0.00053 0.00064
Ba14 -0.00024 0.00015 0.00040
Ba15 0.00048 0.00011 0.00085
Ba16 0.00029 0.00016 -0.00083
Ba17 0.00057 -0.00064 -0.00209
Ba18 0.00034 -0.00028 0.00199
Ba19 0.00495 -0.00720 0.00351
Ba20 -0.00002 -0.00082 -0.00121
Ba21 -0.00073 0.00108 0.00016
Ba22 0.00084 0.00081 0.00030
Ba23 0.00021 0.00081 0.00176
Ba24 -0.00024 -0.00081 -0.00145

Ti4 moved by -0.00254 -0.00424 -0.01416
Si1 0.00102 0.00181 0.00014
Si2 -0.00229 0.00081 -0.00072
Si3 0.00534 0.00757 -0.00990
Si4 -0.00317 -0.01395 -0.03432
Si5 0.00221 0.00149 -0.00171
Si6 -0.02394 0.00011 -0.01956
Si7 -0.00575 -0.02374 -0.00311
Si8 0.00000 -0.00222 -0.00121
Si9 -0.00084 -0.00031 -0.00092
Si10 0.00153 -0.00129 -0.00151
Si11 0.00005 0.00064 0.00129
Si12 0.00059 -0.00012 -0.00062
Si13 -0.00061 0.00061 0.00145
Si14 -0.00017 0.00023 0.00033
Si15 0.00058 -0.00022 0.00069
Si16 -0.00167 -0.00018 0.00016
Si17 -0.00017 -0.00033 0.00030
Si18 0.00534 -0.01581 -0.01122
Ti1 -0.00100 0.00076 -0.00354
Ti2 0.00163 0.00300 -0.00068
Ti3 0.00043 0.00230 -0.00681
Ti4 0.02493 0.03339 0.13901
Ti5 0.00168 0.00287 -0.02263
Ti6 0.00037 0.00049 0.00116
Ti7 -0.00380 -0.00186 -0.00342
Ti8 0.00065 0.00106 0.00035
Ti9 0.00116 0.00169 -0.00138
Ti10 0.00002 0.00035 -0.00161
Ti11 0.00056 -0.00174 -0.00107
Ti12 0.00016 0.00063 -0.00263
Ti13 0.00135 0.00098 0.00015
Ti14 0.00107 0.00084 0.00052
Ti15 -0.00172 -0.00154 -0.00692
Ti16 -0.00138 -0.00029 -0.00175
Ti17 0.00259 -0.00283 -0.00075
Ti18 -0.00184 -0.00194 0.00192
Ba1 -0.00184 0.00052 -0.00010
Ba2 -0.00016 0.00001 0.00008
Ba3 -0.00012 -0.00126 0.00098
Ba4 0.00019 0.00075 -0.00157
Ba5 0.00061 0.00326 -0.00069
Ba6 0.00073 -0.00071 0.00017
Ba7 -0.00367 0.00095 0.00198
Ba8 0.00001 0.00054 -0.00090
Ba9 0.00026 0.00005 0.00142
Ba10 -0.00084 -0.00318 -0.00114
Ba11 0.00535 0.00096 -0.00223
Ba12 -0.00028 -0.00062 -0.00092
Ba13 -0.00137 -0.00002 0.00079
Ba14 -0.00010 0.00002 0.00049
Ba15 0.00014 -0.00020 -0.00100
Ba16 0.00006 0.00013 -0.00084
Ba17 0.00001 -0.00153 -0.00075
Ba18 0.00038 -0.00005 0.00186
Ba19 -0.00462 0.00648 -0.00216
Ba20 -0.00029 -0.00020 -0.00061
Ba21 -0.00085 0.00105 -0.00017
Ba22 0.00117 0.00185 -0.00378
Ba23 0.00047 -0.00170 -0.00013
Ba24 -0.00014 -0.00031 -0.00025

Ti5 moved by 0.01494 0.00002 0.00136
Si1 0.00155 0.00184 -0.00046
Si2 0.01153 -0.01803 0.01147
Si3 0.01616 0.02153 0.01747
Si4 -0.00140 -0.00182 0.00115
Si5 0.04050 0.00198 -0.01285
Si6 0.02460 0.00091 -0.01423
Si7 -0.00010 -0.00014 0.00059
Si8 0.00521 0.01356 0.01090
Si9 0.00072 -0.00029 -0.00003
Si10 0.00148 -0.00147 -0.00155
Si11 -0.00027 -0.00050 0.00198
Si12 -0.00028 0.00057 -0.00014
Si13 -0.00046 0.00037 0.00094
Si14 0.00056 0.00099 0.00016
Si15 0.00015 -0.00125 0.00010
Si16 -0.00057 -0.00040 -0.00075
Si17 0.00170 0.00015 -0.00002
Si18 0.00365 -0.00494 0.00451
Ti1 0.00271 0.00578 0.00127
Ti2 0.00158 0.00158 0.00143
Ti3 0.00472 -0.00824 -0.00241
Ti4 -0.00057 -0.00135 0.00028
Ti5 -0.15343 -0.01593 -0.01760
Ti6 0.00033 -0.00050 0.00048
Ti7 0.00888 0.00574 0.00106
Ti8 -0.00047 -0.00068 0.00143
Ti9 0.00659 -0.00029 0.00000
Ti10 0.00154 0.00151 -0.00343
Ti11 0.00249 0.00395 0.00094
Ti12 0.00182 -0.00053 0.00161
Ti13 0.00089 0.00180 -0.00075
Ti14 0.00132 0.00011 0.00052
Ti15 0.00839 -0.00098 -0.00440
Ti16 -0.00050 -0.00011 -0.00176
Ti17 0.00712 -0.00528 0.00020
Ti18 -0.00037 -0.00115 0.00195
Ba1 -0.00249 -0.00026 0.00085
Ba2 -0.00007 0.00008 -0.00002
Ba3 0.00055 0.00127 0.00097
Ba4 0.00103 0.00008 -0.00119
Ba5 0.00101 0.00334 -0.00045
Ba6 0.00057 -0.00071 -0.00010
Ba7 -0.00175 0.00005 0.00105
Ba8 0.00094 0.00091 0.00002
Ba9 0.00021 0.00029 0.00125
Ba10 -0.00061 -0.00305 -0.00083
Ba11 0.00142 -0.00079 0.00015
Ba12 -0.00024 -0.00080 -0.00083
Ba13 -0.00167 0.00007 0.00105
Ba14 -0.00019 0.00007 0.00045
Ba15 0.00099 0.00072 -0.00029
Ba16 0.00005 0.00026 -0.00119
Ba17 0.00016 -0.00106 -0.00141
Ba18 0.00039 -0.00020 0.00200
Ba19 0.00011 -0.00041 0.00103
Ba20 -0.00016 -0.00050 -0.00084
Ba21 -0.00068 0.00112 0.00009
Ba22 0.00080 0.00138 -0.00161
Ba23 0.00058 -0.00024 0.00075
Ba24 0.00129 -0.00011 -0.00093

Ti5 moved by -0.01494 -0.00002 -0.00136
Si1 0.00142 0.00182 -0.00044
Si2 -0.01197 0.01759 -0.01130
Si3 -0.01621 -0.02323 -0.01931
Si4 0.00106 -0.00327 0.00085
Si5 -0.04263 -0.00177 0.01370
Si6 -0.02305 -0.00203 0.01412
Si7 0.00040 0.00178 0.00023
Si8 -0.00596 -0.01378 -0.01037
Si9 -0.00087 0.00020 -0.00076
Si10 0.00160 -0.00131 -0.00136
Si11 0.00033 0.00149 0.00118
Si12 -0.00053 -0.00005 0.00017
Si13 -0.00096 0.00021 0.00134
Si14 0.00054 -0.00051 0.00049
Si15 -0.00026 0.00023 0.00166
Si16 0.00027 -0.00040 0.00034
Si17 -0.00229 -0.00098 0.00066
Si18 -0.00179 0.00579 -0.00463
Ti1 -0.00257 -0.00453 -0.00219
Ti2 -0.00200 0.00050 -0.00083
Ti3 -0.00368 0.00902 0.00498
Ti4 -0.00102 0.00246 -0.00257
Ti5 0.15596 0.01835 0.01982
Ti6 0.00072 -0.00019 0.00043
Ti7 -0.00823 -0.00859 -0.00268
Ti8 0.00172 0.00000 -0.00200
Ti9 -0.00704 -0.00136 -0.00133
Ti10 -0.00184 -0.00008 0.00108
Ti11 -0.00248 -0.00358 -0.00265
Ti12 -0.00035 0.00188 -0.00265
Ti13 0.00156 0.00103 0.00024
Ti14 0.00025 0.00115 -0.00046
Ti15 -0.00826 0.00006 0.00577
Ti16 -0.00214 -0.00023 -0.00228
Ti17 -0.00855 0.00446 0.00138
Ti18 -0.00167 0.00016 0.00291
Ba1 -0.00241 -0.00044 0.00083
Ba2 -0.00015 0.00005 0.00014
Ba3 -0.00051 -0.00086 -0.00082
Ba4 -0.00094 0.00143 -0.00227
Ba5 0.00075 0.00325 -0.00023
Ba6 0.00075 -0.00107 0.00033
Ba7 -0.00191 0.00014 0.00097
Ba8 -0.00126 0.00037 -0.00074
Ba9 0.00016 0.00013 0.00146
Ba10 -0.00055 -0.00290 -0.00085
Ba11 -0.00076 -0.00030 0.00000
Ba12 -0.00009 -0.00041 -0.00085
Ba13 -0.00179 0.00044 0.00039
Ba14 -0.00015 0.00009 0.00044
Ba15 -0.00039 -0.00082 0.00015
Ba16 0.00030 0.00002 -0.00047
Ba17 0.00041 -0.00114 -0.00141
Ba18 0.00033 -0.00013 0.00184
Ba19 0.00018 -0.00032 0.00025
Ba20 -0.00016 -0.00051 -0.00096
Ba21 -0.00090 0.00100 -0.00011
Ba22 0.00122 0.00128 -0.00186
Ba23 0.00009 -0.00060 0.00090
Ba24 -0.00169 -0.00097 -0.00070

Ti5 moved by 0.00016 0.01495 0.00123
Si1 0.00122 0.00187 -0.00021
Si2 -0.01388 0.02204 -0.01563
Si3 0.01589 0.02070 0.01988
Si4 -0.00053 -0.00204 0.00296
Si5 0.00810 0.00148 -0.00233
Si6 -0.00377 -0.00239 0.00339
Si7 0.00086 0.00080 0.00347
Si8 0.01547 0.02977 0.02926
Si9 -0.00152 0.00197 -0.00121
Si10 0.00149 -0.00131 -0.00167
Si11 0.00039 0.00238 0.00125
Si12 0.00014 0.00088 -0.00120
Si13 -0.00050 0.00094 0.00043
Si14 0.00019 0.00137 0.00116
Si15 0.00086 0.00050 0.00080
Si16 -0.00111 -0.00033 -0.00002
Si17 0.00019 0.00060 -0.00030
Si18 -0.00643 0.01431 -0.01281
Ti1 0.00732 0.00229 0.00089
Ti2 -0.00229 0.00465 0.00417
Ti3 0.00495 0.01626 0.01027
Ti4 0.00290 0.00427 -0.00320
Ti5 -0.01609 -0.14371 -0.03887
Ti6 0.00060 -0.00277 0.00085
Ti7 -0.00623 0.00053 -0.00497
Ti8 -0.00274 0.00249 -0.00684
Ti9 0.01044 0.00548 -0.00482
Ti10 0.00196 -0.00321 -0.00045
Ti11 -0.00093 0.00127 0.00466
Ti12 -0.00095 0.00400 -0.00251
Ti13 0.00135 0.00074 -0.00017
Ti14 0.00039 0.00115 -0.00007
Ti15 0.00466 0.00191 0.00182
Ti16 -0.00050 -0.00123 -0.00266
Ti17 -0.01725 0.00845 0.00712
Ti18 0.00074 0.00112 0.00649
Ba1 -0.00227 -0.00007 0.00037
Ba2 -0.00023 0.00007 0.00051
Ba3 -0.00160 -0.00009 0.00034
Ba4 -0.00024 0.00099 -0.00136
Ba5 0.00097 0.00331 -0.00039
Ba6 0.00068 -0.00079 -0.00006
Ba7 -0.00168 0.00021 0.00148
Ba8 -0.00099 0.00170 0.00098
Ba9 0.00028 0.00009 0.00122
Ba10 -0.00072 -0.00324 -0.00084
Ba11 0.00093 0.00020 0.00045
Ba12 -0.00041 -0.00002 -0.00166
Ba13 -0.00161 0.00034 0.00101
Ba14 -0.00013 0.00014 0.00068
Ba15 0.00062 -0.00012 -0.00048
Ba16 0.00054 0.00156 0.00005
Ba17 0.00033 -0.00118 -0.00111
Ba18 0.00044 -0.00017 0.00186
Ba19 -0.00016 -0.00057 0.00024
Ba20 -0.00035 -0.00089 -0.00088
Ba21 -0.00081 0.00098 -0.00012
Ba22 0.00112 0.00138 -0.00176
Ba23 0.00033 -0.00100 0.00123
Ba24 -0.00041 -0.00006 -0.00069

Ti5 moved by -0.00016 -0.01495 -0.00123
Si1 0.00174 0.00179 -0.00068
Si2 0.01388 -0.02253 0.01619
Si3 -0.01633 -0.02202 -0.02174
Si4 0.00020 -0.00309 -0.00096
Si5 -0.00791 -0.00067 0.00214
Si6 0.00397 0.00134 -0.00253
Si7 -0.00059 0.00080 -0.00280
Si8 -0.01524 -0.02880 -0.02751
Si9 0.00145 -0.00209 0.00043
Si10 0.00161 -0.00147 -0.00123
Si11 -0.00029 -0.00134 0.00191
Si12 -0.00093 -0.00033 0.00124
Si13 -0.00092 -0.00036 0.00183
Si14 0.00090 -0.00092 -0.00052
Si15 -0.00097 -0.00149 0.00092
Si16 0.00079 -0.00049 -0.00042
Si17 -0.00089 -0.00150 0.00086
Si18 0.00795 -0.01283 0.01210
Ti1 -0.00675 -0.00129 -0.00179
Ti2 0.00171 -0.00291 -0.00353
Ti3 -0.00361 -0.01612 -0.00813
Ti4 -0.00472 -0.00317 0.00100
Ti5 0.01697 0.14518 0.04092
Ti6 0.00044 0.00207 0.00007
Ti7 0.00667 -0.00328 0.00293
Ti8 0.00406 -0.00328 0.00641
Ti9 -0.01073 -0.00700 0.00326
Ti10 -0.00227 0.00405 -0.00182
Ti11 0.00095 -0.00089 -0.00620
Ti12 0.00235 -0.00267 0.00145
Ti13 0.00117 0.00210 -0.00032
Ti14 0.00112 0.00001 0.00013
Ti15 -0.00454 -0.00273 -0.00024
Ti16 -0.00216 0.00096 -0.00138
Ti17 0.01556 -0.00937 -0.00561
Ti18 -0.00290 -0.00217 -0.00170
Ba1 -0.00261 -0.00062 0.00129
Ba2 0.00002 0.00005 -0.00041
Ba3 0.00169 0.00057 -0.00011
Ba4 0.00027 0.00055 -0.00215
Ba5 0.00079 0.00328 -0.00030
Ba6 0.00064 -0.00098 0.00028
Ba7 -0.00198 -0.00005 0.00051
Ba8 0.00068 -0.00046 -0.00176
Ba9 0.00009 0.00032 0.00149
Ba10 -0.00043 -0.00271 -0.00084
Ba11 -0.00027 -0.00127 -0.00029
Ba12 0.00010 -0.00124 0.00003
Ba13 -0.00186 0.00019 0.00044
Ba14 -0.00020 0.00004 0.00021
Ba15 -0.00004 0.00005 0.00029
Ba16 -0.00019 -0.00122 -0.00166
Ba17 0.00024 -0.00100 -0.00173
Ba18 0.00028 -0.00016 0.00198
Ba19 0.00050 -0.00020 0.00112
Ba20 0.00003 -0.00014 -0.00092
Ba21 -0.00077 0.00114 0.00012
Ba22 0.00090 0.00128 -0.00174
Ba23 0.00035 0.00014 0.00043
Ba24 0.00001 -0.00106 -0.00096

Ti5 moved by 0.00254 0.00424 0.01416
Si1 0.00136 0.00185 -0.00007
Si2 0.00689 -0.01418 0.00434
Si3 0.02178 0.03021 0.02178
Si4 -0.00082 -0.00161 0.00502
Si5 -0.00426 -0.00074 0.00110
Si6 -0.01334 -0.00086 0.00273
Si7 0.00143 0.00227 0.00346
Si8 0.01647 0.03053 0.02171
Si9 -0.00062 0.00099 -0.00115
Si10 0.00160 -0.00131 -0.00146
Si11 0.00036 0.00051 0.00080
Si12 0.00021 0.00046 -0.00045
Si13 -0.00032 0.00091 0.00098
Si14 0.00073 0.00071 0.00076
Si15 0.00069 -0.00048 0.00068
Si16 -0.00081 -0.00049 -0.00047
Si17 -0.00026 0.00001 0.00002
Si18 0.00659 -0.01004 0.00532
Ti1 0.00345 0.00286 0.00424
Ti2 0.00083 -0.00191 0.00740
Ti3 0.00111 0.01134 0.01347
Ti4 0.00117 0.00257 0.02069
Ti5 -0.03498 -0.06829 -0.14638
Ti6 -0.00002 -0.00139 0.00039
Ti7 0.00438 0.00517 0.00507
Ti8 0.00001 0.00182 -0.00293
Ti9 0.00157 0.00076 0.00123
Ti10 -0.00047 -0.00112 0.00070
Ti11 0.00090 0.00335 0.00184
Ti12 0.00014 0.00236 0.00069
Ti13 0.00161 0.00133 -0.00046
Ti14 0.00103 0.00065 0.00111
Ti15 0.00358 -0.00275 0.00429
Ti16 -0.00149 -0.00072 -0.00277
Ti17 -0.01355 0.00544 0.00769
Ti18 -0.00122 -0.00110 0.00358
Ba1 -0.00245 -0.00019 0.00029
Ba2 -0.00027 0.00004 0.00005
Ba3 -0.00114 0.00139 0.00163
Ba4 0.00040 -0.00024 -0.00058
Ba5 0.00096 0.00317 -0.00061
Ba6 0.00066 -0.00078 -0.00008
Ba7 -0.00130 -0.00015 0.00144
Ba8 -0.00238 0.00053 0.01006
Ba9 0.00035 0.00007 0.00124
Ba10 -0.00074 -0.00323 -0.00103
Ba11 0.00001 -0.00071 0.00069
Ba12 -0.00049 -0.00090 -0.00058
Ba13 -0.00184 0.00020 0.00094
Ba14 -0.00002 0.00005 0.00050
Ba15 0.00050 -0.00014 -0.00013
Ba16 0.00035 0.00221 0.00031
Ba17 0.00022 -0.00112 -0.00148
Ba18 0.00020 -0.00014 0.00185
Ba19 0.00058 -0.00079 0.00189
Ba20 -0.00005 -0.00065 -0.00082
Ba21 -0.00077 0.00097 -0.00023
Ba22 0.00095 0.00163 -0.00191
Ba23 0.00042 -0.00058 0.00096
Ba24 0.00010 0.00029 0.00064

Ti5 moved by -0.00254 -0.00424 -0.01416
Si1 0.00160 0.00182 -0.00086
Si2 -0.00745 0.01404 -0.00460
Si3 -0.02262 -0.03236 -0.02376
Si4 0.00048 -0.00358 -0.00310
Si5 0.00449 0.00133 -0.00132
Si6 0.01398 -0.00017 -0.00195
Si7 -0.00116 -0.00076 -0.00283
Si8 -0.01625 -0.02917 -0.02025
Si9 0.00052 -0.00107 0.00033
Si10 0.00148 -0.00147 -0.00145
Si11 -0.00025 0.00047 0.00240
Si12 -0.00103 0.00005 0.00051
Si13 -0.00110 -0.00035 0.00130
Si14 0.00038 -0.00025 -0.00010
Si15 -0.00082 -0.00054 0.00106
Si16 0.00050 -0.00031 0.00004
Si17 -0.00038 -0.00089 0.00061
Si18 -0.00468 0.01080 -0.00531
Ti1 -0.00282 -0.00182 -0.00512
Ti2 -0.00122 0.00416 -0.00673
Ti3 -0.00002 -0.01082 -0.01114
Ti4 -0.00285 -0.00132 -0.02451
Ti5 0.03578 0.06963 0.15061
Ti6 0.00109 0.00064 0.00049
Ti7 -0.00375 -0.00772 -0.00705
Ti8 0.00126 -0.00244 0.00239
Ti9 -0.00217 -0.00257 -0.00250
Ti10 0.00024 0.00247 -0.00295
Ti11 -0.00101 -0.00301 -0.00355
Ti12 0.00132 -0.00107 -0.00164
Ti13 0.00086 0.00154 -0.00005
Ti14 0.00050 0.00060 -0.00106
Ti15 -0.00368 0.00181 -0.00279
Ti16 -0.00118 0.00038 -0.00128
Ti17 0.01230 -0.00647 -0.00664
Ti18 -0.00082 0.00019 0.00125
Ba1 -0.00242 -0.00050 0.00140
Ba2 0.00005 0.00009 0.00007
Ba3 0.00124 -0.00098 -0.00148
Ba4 -0.00037 0.00181 -0.00296
Ba5 0.00079 0.00343 -0.00007
Ba6 0.00066 -0.00099 0.00031
Ba7 -0.00238 0.00034 0.00057
Ba8 0.00198 0.00066 -0.01055
Ba9 0.00003 0.00035 0.00148
Ba10 -0.00041 -0.00271 -0.00065
Ba11 0.00061 -0.00038 -0.00052
Ba12 0.00013 -0.00036 -0.00110
Ba13 -0.00162 0.00032 0.00049
Ba14 -0.00032 0.00012 0.00039
Ba15 0.00011 0.00005 -0.00003
Ba16 0.00000 -0.00188 -0.00195
Ba17 0.00035 -0.00107 -0.00134
Ba18 0.00053 -0.00019 0.00199
Ba19 -0.00023 0.00004 -0.00059
Ba20 -0.00025 -0.00036 -0.00099
Ba21 -0.00081 0.00115 0.00022
Ba22 0.00107 0.00102 -0.00157
Ba23 0.00026 -0.00028 0.00069
Ba24 -0.00052 -0.00140 -0.00229

Ti6 moved by 0.01494 0.00002 0.00136
Si1 0.00142 0.00188 -0.00028
Si2 -0.00077 0.00156 -0.00062
Si3 0.00110 0.00006 -0.00056
Si4 -0.00013 -0.00290 0.00132
Si5 0.00035 -0.00003 -0.00021
Si6 0.00003 -0.00090 0.00044
Si7 0.00145 0.00421 -0.00185
Si8 -0.00069 -0.00001 0.00068
Si9 0.04377 0.02375 -0.00032
Si10 0.00162 -0.00145 -0.00146
Si11 0.00148 0.00147 0.00380
Si12 0.00964 -0.01907 -0.00023
Si13 -0.00098 -0.00004 0.00035
Si14 0.00268 -0.00370 0.00891
Si15 0.03115 0.01656 0.01015
Si16 0.00184 -0.00038 -0.00067
Si17 0.00192 -0.00182 -0.00111
Si18 0.00100 -0.00076 0.00043
Ti1 0.00301 0.00405 0.00118
Ti2 0.00100 0.00322 0.00418
Ti3 0.00051 -0.00192 0.00133
Ti4 -0.00156 0.00129 -0.00131
Ti5 0.00020 0.00075 0.00059
Ti6 -0.13386 -0.02931 -0.02090
Ti7 0.00028 -0.00147 -0.00122
Ti8 0.00304 -0.00239 0.00411
Ti9 -0.00053 -0.00122 -0.00045
Ti10 0.00268 0.00016 -0.00166
Ti11 0.00231 -0.00126 0.00071
Ti12 0.00672 -0.00109 -0.00020
Ti13 0.00316 0.00639 0.00039
Ti14 0.00832 0.00477 0.00185
Ti15 -0.00011 0.00046 0.00120
Ti16 0.00697 0.00154 -0.01045
Ti17 -0.00221 0.00034 0.00086
Ti18 0.00329 -0.00252 0.00391
Ba1 -0.00262 -0.00016 0.00072
Ba2 -0.00007 0.00005 0.00000
Ba3 0.00049 0.00057 0.00021
Ba4 -0.00023 0.00133 -0.00111
Ba5 0.00081 0.00316 -0.00057
Ba6 0.00070 -0.00084 0.00013
Ba7 0.00007 -0.00084 0.00173
Ba8 -0.00012 0.00071 -0.00022
Ba9 0.00015 0.00011 0.00140
Ba10 -0.00070 -0.00293 -0.00070
Ba11 0.00035 -0.00031 -0.00025
Ba12 -0.00054 -0.00059 -0.00103
Ba13 -0.00181 0.00027 0.00098
Ba14 -0.00023 -0.00006 0.00026
Ba15 0.00036 -0.00064 -0.00101
Ba16 0.00043 0.00077 -0.00114
Ba17 0.00022 -0.00106 -0.00132
Ba18 0.00045 -0.00015 0.00186
Ba19 0.00083 -0.00004 0.00071
Ba20 0.00101 -0.00084 -0.00088
Ba21 -0.00080 0.00108 -0.00002
Ba22 0.00096 0.00117 -0.00173
Ba23 0.00080 -0.00015 0.00012
Ba24 -0.00064 -0.00080 -0.00102

Ti6 moved by -0.01494 -0.00002 -0.00136
Si1 0.00154 0.00178 -0.00062
Si2 0.00003 -0.00133 0.00029
Si3 -0.00054 -0.00071 -0.00039
Si4 -0.00018 -0.00227 0.00064
Si5 -0.00007 0.00072 -0.00002
Si6 0.00020 -0.00012 0.00031
Si7 -0.00119 -0.00249 0.00268
Si8 0.00011 -0.00037 -0.00041
Si9 -0.04180 -0.02232 -0.00051
Si10 0.00147 -0.00134 -0.00145
Si11 -0.00142 -0.00045 -0.00062
Si12 -0.01025 0.01908 0.00019
Si13 -0.00044 0.00057 0.00188
Si14 -0.00162 0.00413 -0.00817
Si15 -0.03360 -0.01858 -0.00888
Si16 -0.00205 -0.00047 0.00024
Si17 -0.00262 0.00095 0.00174
Si18 0.00090 0.00123 -0.00035
Ti1 -0.00244 -0.00299 -0.00200
Ti2 -0.00146 -0.00093 -0.00358
Ti3 0.00050 0.00290 0.00127
Ti4 -0.00018 -0.00004 -0.00136
Ti5 0.00047 0.00043 0.00182
Ti6 0.13548 0.02869 0.02175
Ti7 0.00010 -0.00131 -0.00072
Ti8 -0.00166 0.00189 -0.00437
Ti9 -0.00009 -0.00059 -0.00075
Ti10 -0.00316 0.00109 -0.00059
Ti11 -0.00242 0.00144 -0.00240
Ti12 -0.00529 0.00222 -0.00084
Ti13 -0.00057 -0.00356 -0.00092
Ti14 -0.00685 -0.00360 -0.00180
Ti15 0.00029 -0.00130 0.00032
Ti16 -0.01002 -0.00201 0.00695
Ti17 0.00121 -0.00155 0.00045
Ti18 -0.00542 0.00166 0.00091
Ba1 -0.00226 -0.00053 0.00094
Ba2 -0.00014 0.00008 0.00010
Ba3 -0.00041 -0.00012 0.00004
Ba4 0.00031 0.00021 -0.00238
Ba5 0.00094 0.00343 -0.00010
Ba6 0.00063 -0.00094 0.00009
Ba7 -0.00379 0.00104 0.00021
Ba8 -0.00021 0.00056 -0.00039
Ba9 0.00022 0.00030 0.00132
Ba10 -0.00044 -0.00301 -0.00098
Ba11 0.00031 -0.00076 0.00037
Ba12 0.00023 -0.00065 -0.00069
Ba13 -0.00164 0.00025 0.00046
Ba14 -0.00010 0.00023 0.00062
Ba15 0.00026 0.00057 0.00089
Ba16 -0.00006 -0.00044 -0.00051
Ba17 0.00035 -0.00112 -0.00150
Ba18 0.00027 -0.00018 0.00198
Ba19 -0.00047 -0.00072 0.00059
Ba20 -0.00129 -0.00018 -0.00090
Ba21 -0.00078 0.00105 0.00001
Ba22 0.00105 0.00149 -0.00175
Ba23 -0.00017 -0.00070 0.00153
Ba24 0.00025 -0.00029 -0.00064

Ti6 moved by 0.00016 0.01495 0.00123
Si1 0.00162 0.00194 -0.00064
Si2 0.00012 0.00153 -0.00049
Si3 0.00065 0.00117 -0.00067
Si4 0.00025 -0.00218 0.00101
Si5 -0.00037 0.00031 0.00009
Si6 0.00061 -0.00099 0.00032
Si7 0.00053 -0.00397 0.00399
Si8 -0.00089 0.00058 -0.00011
Si9 0.02848 0.01840 0.00016
Si10 0.00156 -0.00131 -0.00148
Si11 -0.00084 0.00014 0.00190
Si12 -0.01432 0.03352 -0.00017
Si13 -0.00147 0.00080 0.00179
Si14 -0.00235 0.00838 -0.01326
Si15 0.00945 0.00945 0.00486
Si16 -0.00087 0.00181 0.00054
Si17 0.00163 -0.00068 -0.00078
Si18 0.00071 -0.00018 -0.00039
Ti1 0.00343 0.00403 0.00225
Ti2 0.00135 -0.00311 -0.00120
Ti3 0.00378 0.01660 0.00526
Ti4 0.00029 0.00014 -0.00235
Ti5 0.00024 -0.00181 0.00085
Ti6 -0.03240 -0.11410 -0.00110
Ti7 0.00045 -0.00316 -0.00075
Ti8 0.00277 0.00466 0.00669
Ti9 -0.00197 0.00381 -0.00076
Ti10 -0.00177 0.00391 -0.00051
Ti11 0.00023 0.00598 -0.00243
Ti12 0.00446 0.00314 -0.00205
Ti13 0.00627 0.00282 -0.00019
Ti14 0.00025 0.00326 -0.00219
Ti15 0.00104 -0.00051 0.00166
Ti16 -0.00403 0.00165 -0.00154
Ti17 -0.00042 -0.00022 0.00104
Ti18 -0.00752 0.00162 -0.00090
Ba1 -0.00245 -0.00035 0.00088
Ba2 -0.00013 -0.00005 -0.00005
Ba3 0.00042 0.00070 0.00016
Ba4 0.00087 0.00151 -0.00149
Ba5 0.00088 0.00324 -0.00015
Ba6 0.00062 -0.00081 -0.00001
Ba7 0.00017 0.00113 -0.00085
Ba8 -0.00046 0.00067 0.00000
Ba9 0.00025 0.00018 0.00147
Ba10 -0.00047 -0.00296 -0.00064
Ba11 0.00096 -0.00107 -0.00051
Ba12 -0.00081 -0.00032 0.00047
Ba13 -0.00166 0.00040 0.00049
Ba14 -0.00031 0.00001 0.00041
Ba15 0.00008 0.00268 0.00310
Ba16 0.00038 0.00093 -0.00115
Ba17 0.00044 -0.00115 -0.00145
Ba18 0.00038 -0.00016 0.00179
Ba19 -0.00039 -0.00119 0.00028
Ba20 0.00043 -0.00125 -0.00049
Ba21 -0.00080 0.00103 -0.00009
Ba22 0.00087 0.00142 -0.00162
Ba23 0.00022 -0.00121 0.00164
Ba24 -0.00042 -0.00078 -0.00066

Ti6 moved by -0.00016 -0.01495 -0.00123
Si1 0.00133 0.00172 -0.00026
Si2 -0.00083 -0.00128 0.00017
Si3 -0.00007 -0.00179 -0.00029
Si4 -0.00055 -0.00296 0.00094
Si5 0.00063 0.00037 -0.00033
Si6 -0.00035 -0.00001 0.00041
Si7 -0.00016 0.00565 -0.00311
Si8 0.00032 -0.00097 0.00042
Si9 -0.02756 -0.01817 -0.00103
Si10 0.00153 -0.00147 -0.00142
Si11 0.00093 0.00095 0.00130
Si12 0.01495 -0.03503 0.00017
Si13 0.00004 -0.00025 0.00051
Si14 0.00340 -0.00791 0.01430
Si15 -0.01013 -0.01051 -0.00314
Si16 0.00065 -0.00268 -0.00100
Si17 -0.00224 -0.00023 0.00139
Si18 0.00115 0.00063 0.00044
Ti1 -0.00285 -0.00299 -0.00309
Ti2 -0.00178 0.00537 0.00180
Ti3 -0.00275 -0.01487 -0.00247
Ti4 -0.00207 0.00115 -0.00038
Ti5 0.00048 0.00290 0.00157
Ti6 0.03142 0.11518 0.00164
Ti7 -0.00007 0.00038 -0.00116
Ti8 -0.00163 -0.00510 -0.00696
Ti9 0.00134 -0.00569 -0.00044
Ti10 0.00152 -0.00294 -0.00163
Ti11 -0.00034 -0.00582 0.00069
Ti12 -0.00311 -0.00191 0.00103
Ti13 -0.00380 -0.00023 -0.00024
Ti14 0.00138 -0.00206 0.00212
Ti15 -0.00087 -0.00038 -0.00013
Ti16 0.00123 -0.00225 -0.00259
Ti17 -0.00055 -0.00098 0.00027
Ti18 0.00555 -0.00261 0.00570
Ba1 -0.00243 -0.00034 0.00080
Ba2 -0.00007 0.00017 0.00015
Ba3 -0.00031 -0.00023 0.00009
Ba4 -0.00078 0.00006 -0.00199
Ba5 0.00087 0.00336 -0.00053
Ba6 0.00071 -0.00097 0.00023
Ba7 -0.00385 -0.00088 0.00277
Ba8 0.00013 0.00062 -0.00060
Ba9 0.00013 0.00023 0.00125
Ba10 -0.00068 -0.00298 -0.00103
Ba11 -0.00031 0.00002 0.00066
Ba12 0.00049 -0.00089 -0.00214
Ba13 -0.00181 0.00010 0.00096
Ba14 -0.00003 0.00016 0.00047
Ba15 0.00054 -0.00285 -0.00335
Ba16 -0.00002 -0.00063 -0.00050
Ba17 0.00014 -0.00103 -0.00138
Ba18 0.00035 -0.00016 0.00206
Ba19 0.00074 0.00044 0.00101
Ba20 -0.00072 0.00023 -0.00136
Ba21 -0.00078 0.00110 0.00008
Ba22 0.00114 0.00123 -0.00185
Ba23 0.00043 0.00037 0.00002
Ba24 0.00002 -0.00031 -0.00101

Ti6 moved by 0.00254 0.00424 0.01416
Si1 0.00151 0.00177 -0.00049
Si2 -0.00069 0.00297 -0.00040
Si3 0.00056 0.00023 -0.00049
Si4 -0.00001 -0.00231 0.00086
Si5 0.00032 0.00014 0.00001
Si6 -0.00002 -0.00057 0.00076
Si7 0.00095 0.00240 0.00035
Si8 -0.00132 0.00025 0.00021
Si9 0.01568 0.00748 0.00112
Si10 0.00165 -0.00125 -0.00143
Si11 -0.00110 -0.00131 0.00174
Si12 -0.00132 0.00787 0.00018
Si13 -0.00284 0.00158 0.00245
Si14 0.00471 -0.01441 0.02896
Si15 0.01546 0.00927 0.00624
Si16 -0.00118 0.00154 -0.00051
Si17 0.00199 -0.00054 -0.00129
Si18 0.00063 -0.00062 -0.00046
Ti1 0.00354 0.00680 0.00220
Ti2 0.00255 -0.00123 -0.00023
Ti3 -0.00031 0.00721 0.00391
Ti4 -0.00091 0.00101 -0.00238
Ti5 0.00033 0.00031 0.00086
Ti6 -0.04202 -0.03079 -0.09762
Ti7 0.00040 -0.00174 0.00003
Ti8 0.00754 0.00083 0.01465
Ti9 -0.00085 0.00270 -0.00173
Ti10 0.00081 0.00108 0.00528
Ti11 0.00141 -0.00030 0.00443
Ti12 0.00454 0.00341 -0.00232
Ti13 0.01317 0.00026 0.00610
Ti14 -0.00298 0.00249 0.00382
Ti15 0.00085 0.00062 0.00095
Ti16 -0.01146 -0.00470 0.01271
Ti17 -0.00087 -0.00101 0.00073
Ti18 -0.00135 -0.00226 0.00335
Ba1 -0.00272 -0.00024 0.00104
Ba2 -0.00007 -0.00017 -0.00001
Ba3 -0.00043 -0.00011 0.00040
Ba4 0.00044 0.00158 -0.00116
Ba5 0.00089 0.00330 -0.00072
Ba6 0.00048 -0.00088 0.00007
Ba7 -0.00501 0.00059 0.00512
Ba8 0.00005 0.00065 -0.00052
Ba9 0.00025 0.00012 0.00136
Ba10 -0.00038 -0.00307 -0.00063
Ba11 0.00136 -0.00133 -0.00079
Ba12 -0.00112 0.00003 0.00115
Ba13 -0.00168 0.00019 0.00064
Ba14 -0.00030 0.00006 0.00074
Ba15 -0.00049 0.00137 0.00561
Ba16 0.00098 0.00069 -0.00144
Ba17 0.00031 -0.00091 -0.00154
Ba18 0.00041 -0.00011 0.00190
Ba19 -0.00099 -0.00118 0.00011
Ba20 -0.00006 -0.00125 -0.00092
Ba21 -0.00072 0.00108 0.00006
Ba22 0.00090 0.00120 -0.00134
Ba23 -0.00114 0.00026 -0.00065
Ba24 -0.00033 -0.00105 -0.00107

Ti6 moved by -0.00254 -0.00424 -0.01416
Si1 0.00145 0.00188 -0.00041
Si2 -0.00005 -0.00269 0.00009
Si3 0.00002 -0.00093 -0.00041
Si4 -0.00032 -0.00286 0.00112
Si5 -0.00005 0.00053 -0.00026
Si6 0.00027 -0.00047 -0.00003
Si7 -0.00068 -0.00070 0.00041
Si8 0.00071 -0.00064 0.00009
Si9 -0.01581 -0.00771 -0.00212
Si10 0.00143 -0.00153 -0.00148
Si11 0.00120 0.00237 0.00145
Si12 0.00064 -0.00739 -0.00011
Si13 0.00144 -0.00101 -0.00020
Si14 -0.00329 0.01404 -0.02723
Si15 -0.01610 -0.01049 -0.00438
Si16 0.00090 -0.00235 0.00012
Si17 -0.00256 -0.00038 0.00188
Si18 0.00125 0.00108 0.00051
Ti1 -0.00294 -0.00569 -0.00309
Ti2 -0.00297 0.00353 0.00084
Ti3 0.00123 -0.00603 -0.00118
Ti4 -0.00081 0.00031 -0.00032
Ti5 0.00037 0.00087 0.00159
Ti6 0.04300 0.03078 0.09639
Ti7 -0.00003 -0.00109 -0.00198
Ti8 -0.00596 -0.00094 -0.01393
Ti9 0.00021 -0.00453 0.00052
Ti10 -0.00112 0.00029 -0.00756
Ti11 -0.00158 0.00055 -0.00610
Ti12 -0.00310 -0.00212 0.00129
Ti13 -0.01067 0.00246 -0.00664
Ti14 0.00464 -0.00130 -0.00373
Ti15 -0.00071 -0.00147 0.00059
Ti16 0.00839 0.00415 -0.01658
Ti17 -0.00012 -0.00024 0.00055
Ti18 -0.00056 0.00122 0.00162
Ba1 -0.00216 -0.00045 0.00062
Ba2 -0.00014 0.00029 0.00012
Ba3 0.00050 0.00055 -0.00014
Ba4 -0.00035 0.00000 -0.00234
Ba5 0.00086 0.00330 0.00004
Ba6 0.00085 -0.00090 0.00016
Ba7 0.00134 -0.00032 -0.00336
Ba8 -0.00038 0.00060 -0.00008
Ba9 0.00013 0.00030 0.00136
Ba10 -0.00077 -0.00287 -0.00105
Ba11 -0.00073 0.00028 0.00094
Ba12 0.00081 -0.00124 -0.00284
Ba13 -0.00178 0.00032 0.00081
Ba14 -0.00004 0.00011 0.00015
Ba15 0.00110 -0.00161 -0.00596
Ba16 -0.00061 -0.00041 -0.00022
Ba17 0.00026 -0.00126 -0.00129
Ba18 0.00031 -0.00022 0.00195
Ba19 0.00133 0.00044 0.00120
Ba20 -0.00019 0.00022 -0.00087
Ba21 -0.00086 0.00105 -0.00007
Ba22 0.00111 0.00146 -0.00215
Ba23 0.00180 -0.00111 0.00227
Ba24 -0.00007 -0.00005 -0.00059

Ti7 moved by 0.01494 0.00002 0.00136
Si1 0.00140 0.00190 -0.00049
Si2 0.00861 0.00932 -0.00445
Si3 0.00322 -0.00114 0.00012
Si4 -0.00038 -0.00308 0.00056
Si5 0.04617 -0.02201 0.00313
Si6 0.00254 -0.00037 0.00956
Si7 0.00011 0.00158 0.00012
Si8 0.03401 -0.02239 -0.00182
Si9 -0.00130 -0.00071 -0.00106
Si10 0.00143 -0.00138 -0.00127
Si11 0.00182 0.00037 0.00238
Si12 -0.00073 -0.00025 -0.00087
Si13 -0.00091 0.00006 0.00114
Si14 0.00036 0.00032 0.00005
Si15 -0.00044 -0.00004 0.00083
Si16 0.00042 -0.00006 0.00035
Si17 0.00055 -0.00099 0.00162
Si18 0.00300 0.00250 0.00041
Ti1 -0.00036 0.00147 -0.00022
Ti2 0.00877 0.00538 -0.00034
Ti3 -0.00209 -0.00338 -0.00064
Ti4 0.00428 0.00155 0.00200
Ti5 0.00863 -0.00683 0.00656
Ti6 0.00059 -0.00009 0.00068
Ti7 -0.13155 0.04461 -0.00696
Ti8 0.00274 0.00075 0.00063
Ti9 0.00231 -0.00149 0.00165
Ti10 0.00069 -0.00019 -0.00193
Ti11 -0.00429 -0.00144 0.00017
Ti12 0.00128 -0.00190 0.00024
Ti13 0.00126 0.00081 0.00021
Ti14 0.00172 0.00113 -0.00088
Ti15 0.00821 -0.00246 -0.00935
Ti16 -0.00195 0.00033 -0.00283
Ti17 0.00334 -0.00216 0.00110
Ti18 -0.00023 -0.00189 0.00196
Ba1 -0.00246 -0.00026 0.00099
Ba2 -0.00011 0.00009 -0.00016
Ba3 -0.00042 -0.00025 -0.00058
Ba4 0.00088 0.00182 -0.00272
Ba5 0.00085 0.00332 -0.00028
Ba6 0.00078 -0.00115 -0.00011
Ba7 -0.00132 0.00077 0.00145
Ba8 0.00099 0.00092 -0.00098
Ba9 0.00016 0.00028 0.00113
Ba10 -0.00057 -0.00299 -0.00084
Ba11 0.00044 -0.00053 -0.00054
Ba12 -0.00078 0.00018 -0.00062
Ba13 -0.00166 0.00030 0.00069
Ba14 -0.00035 0.00001 0.00049
Ba15 -0.00022 0.00030 0.00028
Ba16 0.00027 -0.00031 -0.00099
Ba17 0.00039 -0.00101 -0.00167
Ba18 0.00047 -0.00022 0.00206
Ba19 0.00023 -0.00062 0.00134
Ba20 0.00068 -0.00023 -0.00118
Ba21 -0.00083 0.00115 0.00014
Ba22 0.00093 0.00141 -0.00168
Ba23 0.00000 -0.00030 0.00063
Ba24 -0.00164 -0.00051 0.00078

Ti7 moved by -0.01494 -0.00002 -0.00136
Si1 0.00156 0.00176 -0.00042
Si2 -0.00969 -0.00945 0.00416
Si3 -0.00265 0.00032 -0.00116
Si4 0.00006 -0.00209 0.00137
Si5 -0.04308 0.02127 -0.00295
Si6 -0.00230 -0.00051 -0.00882
Si7 0.00014 0.00011 0.00073
Si8 -0.03607 0.02320 0.00240
Si9 0.00120 0.00064 0.00029
Si10 0.00166 -0.00140 -0.00163
Si11 -0.00171 0.00072 0.00082
Si12 -0.00008 0.00076 0.00095
Si13 -0.00052 0.00050 0.00114
Si14 0.00076 0.00007 0.00061
Si15 0.00030 -0.00100 0.00090
Si16 -0.00070 -0.00072 -0.00078
Si17 -0.00124 0.00016 -0.00099
Si18 -0.00112 -0.00194 -0.00036
Ti1 0.00099 -0.00048 -0.00062
Ti2 -0.00896 -0.00324 0.00101
Ti3 0.00314 0.00426 0.00336
Ti4 -0.00613 -0.00026 -0.00464
Ti5 -0.00784 0.00787 -0.00465
Ti6 0.00050 -0.00061 0.00021
Ti7 0.13025 -0.04715 0.00506
Ti8 -0.00155 -0.00127 -0.00117
Ti9 -0.00290 -0.00042 -0.00279
Ti10 -0.00100 0.00158 -0.00036
Ti11 0.00427 0.00204 -0.00198
Ti12 0.00021 0.00319 -0.00125
Ti13 0.00118 0.00205 -0.00070
Ti14 -0.00015 -0.00003 0.00092
Ti15 -0.00773 0.00157 0.01056
Ti16 -0.00072 -0.00066 -0.00118
Ti17 -0.00457 0.00110 0.00016
Ti18 -0.00183 0.00098 0.00284
Ba1 -0.00242 -0.00044 0.00068
Ba2 -0.00010 0.00004 0.00025
Ba3 0.00052 0.00071 0.00081
Ba4 -0.00077 -0.00024 -0.00079
Ba5 0.00090 0.00327 -0.00041
Ba6 0.00054 -0.00063 0.00033
Ba7 -0.00233 -0.00060 0.00057
Ba8 -0.00124 0.00034 0.00042
Ba9 0.00020 0.00015 0.00159
Ba10 -0.00058 -0.00296 -0.00083
Ba11 0.00023 -0.00056 0.00071
Ba12 0.00044 -0.00144 -0.00103
Ba13 -0.00180 0.00022 0.00075
Ba14 0.00002 0.00016 0.00039
Ba15 0.00083 -0.00038 -0.00045
Ba16 0.00008 0.00062 -0.00067
Ba17 0.00019 -0.00118 -0.00116
Ba18 0.00025 -0.00010 0.00178
Ba19 0.00010 -0.00011 -0.00003
Ba20 -0.00099 -0.00078 -0.00064
Ba21 -0.00074 0.00098 -0.00015
Ba22 0.00107 0.00125 -0.00180
Ba23 0.00068 -0.00055 0.00103
Ba24 0.00127 -0.00063 -0.00241

Ti7 moved by 0.00016 0.01495 0.00123
Si1 0.00149 0.00174 -0.00047
Si2 0.00875 0.01644 -0.00574
Si3 -0.00225 0.00249 0.00176
Si4 -0.00050 -0.00330 0.00115
Si5 -0.01277 0.00697 -0.00287
Si6 0.00096 -0.00069 0.01366
Si7 0.00076 0.00045 -0.00049
Si8 -0.03041 0.01999 0.00052
Si9 0.00086 0.00182 0.00019
Si10 0.00154 -0.00123 -0.00153
Si11 0.00126 0.00242 0.00137
Si12 -0.00116 0.00237 -0.00121
Si13 -0.00085 -0.00016 0.00106
Si14 -0.00126 0.00096 0.00082
Si15 0.00018 -0.00048 0.00148
Si16 0.00081 0.00029 -0.00162
Si17 -0.00063 -0.00067 -0.00014
Si18 -0.00056 0.00058 0.00015
Ti1 -0.01013 0.01168 0.00606
Ti2 -0.00237 0.00627 0.00433
Ti3 -0.00243 -0.00270 -0.00435
Ti4 -0.00210 0.00012 -0.00020
Ti5 0.00729 0.00161 0.00710
Ti6 0.00042 -0.00212 0.00075
Ti7 0.04658 -0.09749 -0.01760
Ti8 0.00299 0.00618 0.00314
Ti9 0.00052 0.00370 -0.00394
Ti10 -0.00522 0.00197 -0.00119
Ti11 0.00028 0.01375 -0.00144
Ti12 -0.00064 -0.00300 -0.00145
Ti13 0.00176 0.00184 -0.00035
Ti14 0.00088 -0.00026 -0.00051
Ti15 0.00082 0.00198 -0.00315
Ti16 -0.00115 0.00419 -0.00128
Ti17 0.00108 -0.00039 0.00518
Ti18 0.00061 -0.00035 0.00042
Ba1 -0.00254 -0.00019 0.00063
Ba2 -0.00029 -0.00008 0.00027
Ba3 -0.00001 0.00027 0.00219
Ba4 -0.00077 0.00236 -0.00355
Ba5 0.00104 0.00337 -0.00046
Ba6 0.00065 -0.00088 0.00007
Ba7 -0.00165 0.00021 0.00095
Ba8 -0.00112 0.00087 -0.00102
Ba9 0.00021 0.00002 0.00138
Ba10 -0.00049 -0.00294 -0.00088
Ba11 -0.00068 0.00002 -0.00034
Ba12 0.00021 -0.00026 -0.00135
Ba13 -0.00175 0.00032 0.00093
Ba14 -0.00016 0.00003 0.00067
Ba15 0.00023 0.00034 0.00010
Ba16 -0.00193 0.00029 -0.00086
Ba17 0.00027 -0.00139 -0.00143
Ba18 0.00034 -0.00007 0.00181
Ba19 -0.00005 -0.00026 0.00148
Ba20 0.00047 -0.00047 -0.00052
Ba21 -0.00082 0.00110 -0.00001
Ba22 0.00109 0.00136 -0.00179
Ba23 0.00058 -0.00051 0.00074
Ba24 0.00174 -0.00046 0.00137

Ti7 moved by -0.00016 -0.01495 -0.00123
Si1 0.00146 0.00192 -0.00044
Si2 -0.01043 -0.01748 0.00552
Si3 0.00287 -0.00321 -0.00271
Si4 0.00021 -0.00188 0.00080
Si5 0.01323 -0.00629 0.00267
Si6 -0.00074 -0.00026 -0.01297
Si7 -0.00051 0.00121 0.00133
Si8 0.02840 -0.02001 -0.00003
Si9 -0.00097 -0.00196 -0.00098
Si10 0.00154 -0.00155 -0.00135
Si11 -0.00107 -0.00132 0.00182
Si12 0.00031 -0.00180 0.00124
Si13 -0.00058 0.00071 0.00123
Si14 0.00235 -0.00053 -0.00012
Si15 -0.00034 -0.00057 0.00028
Si16 -0.00107 -0.00106 0.00118
Si17 -0.00001 -0.00024 0.00080
Si18 0.00234 -0.00020 -0.00011
Ti1 0.01089 -0.01152 -0.00740
Ti2 0.00209 -0.00417 -0.00369
Ti3 0.00348 0.00368 0.00717
Ti4 0.00034 0.00119 -0.00243
Ti5 -0.00647 -0.00031 -0.00461
Ti6 0.00067 0.00144 0.00015
Ti7 -0.04469 0.09490 0.01553
Ti8 -0.00182 -0.00688 -0.00371
Ti9 -0.00106 -0.00535 0.00273
Ti10 0.00489 -0.00055 -0.00111
Ti11 -0.00057 -0.01239 -0.00043
Ti12 0.00214 0.00432 0.00044
Ti13 0.00070 0.00106 -0.00013
Ti14 0.00064 0.00140 0.00059
Ti15 -0.00055 -0.00288 0.00478
Ti16 -0.00151 -0.00451 -0.00277
Ti17 -0.00187 -0.00066 -0.00388
Ti18 -0.00265 -0.00056 0.00438
Ba1 -0.00234 -0.00050 0.00104
Ba2 0.00008 0.00022 -0.00019
Ba3 0.00012 0.00017 -0.00197
Ba4 0.00088 -0.00083 0.00006
Ba5 0.00072 0.00321 -0.00022
Ba6 0.00068 -0.00090 0.00016
Ba7 -0.00202 -0.00003 0.00107
Ba8 0.00080 0.00040 0.00042
Ba9 0.00017 0.00039 0.00134
Ba10 -0.00066 -0.00301 -0.00079
Ba11 0.00129 -0.00110 0.00047
Ba12 -0.00056 -0.00100 -0.00031
Ba13 -0.00171 0.00019 0.00051
Ba14 -0.00017 0.00014 0.00021
Ba15 0.00037 -0.00042 -0.00027
Ba16 0.00228 0.00003 -0.00081
Ba17 0.00030 -0.00081 -0.00140
Ba18 0.00038 -0.00026 0.00204
Ba19 0.00040 -0.00046 -0.00017
Ba20 -0.00076 -0.00052 -0.00130
Ba21 -0.00076 0.00102 0.00000
Ba22 0.00092 0.00130 -0.00170
Ba23 0.00011 -0.00033 0.00092
Ba24 -0.00215 -0.00061 -0.00291

Ti7 moved by 0.00254 0.00424 0.01416
Si1 0.00140 0.00180 -0.00053
Si2 0.00528 0.00938 -0.00087
Si3 -0.00238 0.00069 0.00024
Si4 -0.00009 -0.00299 0.00050
Si5 0.00876 -0.00306 -0.00049
Si6 0.00842 0.00419 0.04105
Si7 0.00055 0.00158 -0.00011
Si8 -0.00962 0.00555 -0.00136
Si9 -0.00032 0.00029 -0.00088
Si10 0.00145 -0.00142 -0.00143
Si11 0.00014 0.00188 0.00121
Si12 -0.00061 -0.00075 -0.00038
Si13 -0.00081 -0.00006 0.00100
Si14 -0.00016 0.00008 0.00114
Si15 -0.00008 -0.00014 0.00113
Si16 -0.00036 -0.00066 0.00091
Si17 0.00022 0.00019 0.00078
Si18 0.00134 -0.00039 0.00049
Ti1 -0.00909 0.00896 0.00764
Ti2 0.00278 0.00164 0.00002
Ti3 -0.00366 -0.00489 -0.00412
Ti4 -0.00241 0.00260 0.00165
Ti5 0.00486 -0.00457 0.01064
Ti6 0.00019 -0.00069 0.00155
Ti7 -0.00657 -0.02895 -0.08896
Ti8 0.00235 0.00323 -0.00018
Ti9 0.00431 -0.00104 0.00579
Ti10 0.00149 -0.00266 -0.00152
Ti11 0.00217 0.00549 -0.00008
Ti12 0.00303 -0.00123 -0.00014
Ti13 0.00129 0.00130 -0.00030
Ti14 0.00127 0.00004 -0.00075
Ti15 -0.00689 -0.00124 0.01253
Ti16 -0.00255 0.00203 -0.00215
Ti17 -0.00276 0.00235 0.00334
Ti18 0.00066 -0.00138 0.00203
Ba1 -0.00265 -0.00026 0.00053
Ba2 -0.00021 0.00061 -0.00120
Ba3 0.00055 0.00061 0.00246
Ba4 -0.00052 0.00048 0.00018
Ba5 0.00112 0.00313 -0.00029
Ba6 0.00040 -0.00091 -0.00044
Ba7 -0.00176 0.00013 0.00126
Ba8 0.00025 0.00009 0.00024
Ba9 0.00044 0.00010 0.00177
Ba10 -0.00062 -0.00303 -0.00079
Ba11 0.00039 -0.00028 -0.00023
Ba12 -0.00108 -0.00103 -0.00139
Ba13 -0.00161 0.00027 0.00099
Ba14 -0.00029 0.00017 0.00034
Ba15 0.00001 0.00069 0.00007
Ba16 -0.00167 0.00070 -0.00090
Ba17 0.00039 -0.00109 -0.00154
Ba18 0.00031 -0.00021 0.00222
Ba19 0.00069 -0.00048 0.00096
Ba20 0.00092 -0.00106 -0.00090
Ba21 -0.00052 0.00132 0.00022
Ba22 0.00091 0.00134 -0.00188
Ba23 0.00031 -0.00043 0.00051
Ba24 0.00067 0.00201 0.00842

Ti7 moved by -0.00254 -0.00424 -0.01416
Si1 0.00156 0.00186 -0.00038
Si2 -0.00616 -0.00920 0.00032
Si3 0.00296 -0.00142 -0.00119
Si4 -0.00022 -0.00220 0.00145
Si5 -0.00864 0.00382 0.00024
Si6 -0.00884 -0.00576 -0.04320
Si7 -0.00029 0.00010 0.00095
Si8 0.00910 -0.00622 0.00172
Si9 0.00022 -0.00038 0.00004
Si10 0.00164 -0.00136 -0.00146
Si11 -0.00002 -0.00082 0.00192
Si12 -0.00013 0.00128 0.00042
Si13 -0.00062 0.00062 0.00127
Si14 0.00128 0.00036 -0.00043
Si15 -0.00008 -0.00091 0.00061
Si16 0.00007 -0.00010 -0.00133
Si17 -0.00084 -0.00105 -0.00012
Si18 0.00047 0.00083 -0.00052
Ti1 0.00970 -0.00818 -0.00854
Ti2 -0.00320 0.00052 0.00059
Ti3 0.00467 0.00596 0.00704
Ti4 0.00067 -0.00135 -0.00451
Ti5 -0.00396 0.00568 -0.00830
Ti6 0.00089 0.00001 -0.00068
Ti7 0.00698 0.02651 0.09050
Ti8 -0.00119 -0.00394 -0.00031
Ti9 -0.00493 -0.00075 -0.00709
Ti10 -0.00180 0.00400 -0.00076
Ti11 -0.00236 -0.00483 -0.00183
Ti12 -0.00153 0.00264 -0.00082
Ti13 0.00115 0.00154 -0.00017
Ti14 0.00026 0.00112 0.00082
Ti15 0.00736 0.00052 -0.01107
Ti16 -0.00006 -0.00235 -0.00187
Ti17 0.00191 -0.00353 -0.00216
Ti18 -0.00270 0.00041 0.00277
Ba1 -0.00222 -0.00043 0.00114
Ba2 -0.00001 -0.00047 0.00127
Ba3 -0.00046 -0.00018 -0.00229
Ba4 0.00062 0.00114 -0.00368
Ba5 0.00063 0.00345 -0.00039
Ba6 0.00092 -0.00087 0.00066
Ba7 -0.00189 0.00004 0.00076
Ba8 -0.00055 0.00126 -0.00090
Ba9 -0.00007 0.00031 0.00096
Ba10 -0.00053 -0.00292 -0.00089
Ba11 0.00025 -0.00081 0.00038
Ba12 0.00078 -0.00020 -0.00030
Ba13 -0.00184 0.00026 0.00045
Ba14 -0.00005 0.00000 0.00055
Ba15 0.00060 -0.00078 -0.00026
Ba16 0.00207 -0.00047 -0.00078
Ba17 0.00019 -0.00110 -0.00128
Ba18 0.00041 -0.00012 0.00162
Ba19 -0.00035 -0.00024 0.00035
Ba20 -0.00121 0.00002 -0.00090
Ba21 -0.00105 0.00081 -0.00023
Ba22 0.00110 0.00132 -0.00161
Ba23 0.00035 -0.00041 0.00115
Ba24 -0.00101 -0.00304 -0.00974

Ti8 moved by 0.01494 0.00002 0.00136
Si1 0.00147 0.00172 -0.00061
Si2 0.00508 -0.01360 -0.00205
Si3 0.00078 -0.00095 -0.00020
Si4 -0.00027 -0.00189 0.00010
Si5 0.00051 -0.00106 0.00029
Si6 -0.00067 -0.00088 -0.00024
Si7 0.00134 0.00089 0.00173
Si8 0.00043 -0.00016 0.00045
Si9 -0.00070 0.00081 -0.01395
Si10 0.00156 -0.00159 -0.00162
Si11 0.00011 0.00168 0.00180
Si12 -0.00050 0.00090 -0.00091
Si13 -0.00014 0.00062 0.00159
Si14 0.00490 0.01524 0.00427
Si15 0.00257 -0.00086 0.00226
Si16 -0.00027 -0.00097 -0.00020
Si17 0.03347 -0.00048 0.01530
Si18 0.00095 0.00026 0.00035
Ti1 0.00641 0.01287 -0.00389
Ti2 0.00305 0.00117 -0.00348
Ti3 0.00419 -0.00843 0.00892
Ti4 -0.00078 -0.00003 -0.00121
Ti5 -0.00065 -0.00343 0.00165
Ti6 0.00264 0.00177 0.00785
Ti7 0.00239 0.00126 -0.00027
Ti8 -0.07177 0.00926 -0.00980
Ti9 0.00005 -0.00195 -0.00080
Ti10 -0.00005 0.00443 -0.00059
Ti11 0.00073 -0.00181 -0.00096
Ti12 -0.00067 0.00067 -0.00029
Ti13 0.00152 0.00017 -0.00269
Ti14 0.00931 -0.01332 -0.00944
Ti15 -0.00147 -0.00005 0.00058
Ti16 0.00136 -0.00005 -0.00734
Ti17 -0.00081 -0.00013 0.00094
Ti18 -0.00427 -0.00171 0.01008
Ba1 -0.00244 -0.00039 0.00098
Ba2 -0.00002 -0.00010 -0.00009
Ba3 0.00012 0.00059 0.00017
Ba4 0.00151 0.00098 -0.00143
Ba5 0.00091 0.00337 -0.00023
Ba6 0.00075 -0.00085 0.00001
Ba7 -0.00199 0.00083 0.00208
Ba8 -0.00115 -0.00060 0.00002
Ba9 0.00030 0.00021 0.00140
Ba10 -0.00077 -0.00294 -0.00065
Ba11 0.00017 -0.00042 0.00001
Ba12 0.00115 0.00015 -0.00066
Ba13 -0.00164 0.00030 0.00072
Ba14 -0.00003 0.00012 0.00055
Ba15 0.00063 0.00039 0.00012
Ba16 -0.00049 0.00037 -0.00055
Ba17 0.00022 -0.00110 -0.00135
Ba18 0.00023 -0.00009 0.00210
Ba19 0.00000 -0.00026 0.00005
Ba20 0.00034 -0.00149 0.00058
Ba21 -0.00091 0.00115 0.00007
Ba22 0.00087 0.00120 -0.00154
Ba23 0.00063 -0.00088 0.00073
Ba24 -0.00020 -0.00091 -0.00074

Ti8 moved by -0.01494 -0.00002 -0.00136
Si1 0.00149 0.00194 -0.00029
Si2 -0.00546 0.01356 0.00190
Si3 -0.00014 0.00020 -0.00066
Si4 -0.00003 -0.00331 0.00190
Si5 -0.00023 0.00170 -0.00050
Si6 0.00092 -0.00013 0.00093
Si7 -0.00108 0.00076 -0.00096
Si8 -0.00103 -0.00026 -0.00014
Si9 0.00066 -0.00087 0.01329
Si10 0.00152 -0.00120 -0.00128
Si11 0.00004 -0.00056 0.00139
Si12 -0.00036 -0.00036 0.00093
Si13 -0.00130 -0.00006 0.00069
Si14 -0.00348 -0.01476 -0.00345
Si15 -0.00272 -0.00013 -0.00041
Si16 -0.00001 0.00019 -0.00021
Si17 -0.03154 -0.00033 -0.01410
Si18 0.00092 0.00021 -0.00031
Ti1 -0.00558 -0.01159 0.00286
Ti2 -0.00366 0.00153 0.00384
Ti3 -0.00309 0.00948 -0.00622
Ti4 -0.00094 0.00143 -0.00152
Ti5 0.00131 0.00462 0.00071
Ti6 -0.00148 -0.00261 -0.00708
Ti7 -0.00193 -0.00403 -0.00166
Ti8 0.06913 -0.00963 0.00912
Ti9 -0.00070 0.00013 -0.00039
Ti10 -0.00018 -0.00324 -0.00170
Ti11 -0.00092 0.00193 -0.00071
Ti12 0.00211 0.00059 -0.00069
Ti13 0.00098 0.00265 0.00218
Ti14 -0.00731 0.01434 0.00916
Ti15 0.00163 -0.00079 0.00094
Ti16 -0.00431 -0.00068 0.00326
Ti17 -0.00018 -0.00107 0.00031
Ti18 0.00209 0.00066 -0.00511
Ba1 -0.00245 -0.00029 0.00068
Ba2 -0.00019 0.00022 0.00018
Ba3 -0.00002 -0.00009 0.00008
Ba4 -0.00138 0.00060 -0.00212
Ba5 0.00085 0.00322 -0.00047
Ba6 0.00057 -0.00093 0.00022
Ba7 -0.00168 -0.00067 -0.00006
Ba8 0.00083 0.00180 -0.00063
Ba9 0.00008 0.00021 0.00132
Ba10 -0.00038 -0.00300 -0.00103
Ba11 0.00048 -0.00066 0.00012
Ba12 -0.00138 -0.00141 -0.00104
Ba13 -0.00181 0.00022 0.00072
Ba14 -0.00031 0.00004 0.00034
Ba15 -0.00001 -0.00052 -0.00029
Ba16 0.00085 -0.00003 -0.00113
Ba17 0.00036 -0.00108 -0.00147
Ba18 0.00050 -0.00024 0.00175
Ba19 0.00034 -0.00048 0.00127
Ba20 -0.00066 0.00052 -0.00248
Ba21 -0.00067 0.00097 -0.00008
Ba22 0.00115 0.00146 -0.00195
Ba23 0.00003 0.00003 0.00096
Ba24 -0.00021 -0.00017 -0.00090

Ti8 moved by 0.00016 0.01495 0.00123
Si1 0.00139 0.00177 -0.00048
Si2 -0.01016 0.05625 0.00903
Si3 0.00159 -0.00067 -0.00060
Si4 0.00010 -0.00278 0.00146
Si5 -0.00085 0.00197 0.00078
Si6 -0.00043 0.00117 0.00118
Si7 -0.00122 0.00056 -0.00076
Si8 -0.00040 0.00262 0.00094
Si9 -0.00065 0.00313 -0.00181
Si10 0.00146 -0.00143 -0.00164
Si11 -0.00091 0.00218 0.00049
Si12 -0.00085 0.00391 0.00150
Si13 -0.00044 -0.00005 0.00074
Si14 0.00854 0.05444 0.00675
Si15 0.00115 -0.00051 0.00120
Si16 0.00053 -0.00049 -0.00086
Si17 -0.00016 0.00364 0.00116
Si18 0.00135 -0.00024 0.00027
Ti1 0.00277 0.00845 -0.00413
Ti2 -0.00073 0.00261 -0.00270
Ti3 0.00338 0.00748 -0.00291
Ti4 -0.00261 0.00199 -0.00292
Ti5 -0.00005 0.00290 0.00258
Ti6 -0.00125 0.00491 0.00136
Ti7 0.00119 0.00543 0.00067
Ti8 0.01106 -0.17735 -0.01830
Ti9 0.00009 -0.00054 -0.00081
Ti10 -0.00268 0.00311 -0.00250
Ti11 -0.00008 0.00498 0.00025
Ti12 -0.00175 0.00080 -0.00036
Ti13 -0.00218 0.00265 0.00276
Ti14 -0.00414 0.00861 0.00414
Ti15 0.00112 -0.00003 -0.00032
Ti16 -0.00262 -0.00052 0.00212
Ti17 0.00005 -0.00178 0.00138
Ti18 0.00061 0.00113 0.00185
Ba1 -0.00228 -0.00046 0.00089
Ba2 -0.00002 0.00007 -0.00031
Ba3 0.00058 0.00010 -0.00048
Ba4 0.00109 0.00114 -0.00053
Ba5 0.00086 0.00327 -0.00025
Ba6 0.00066 -0.00091 0.00018
Ba7 -0.00225 0.00018 0.00105
Ba8 -0.00128 0.00191 0.00074
Ba9 0.00018 0.00011 0.00141
Ba10 -0.00062 -0.00296 -0.00058
Ba11 0.00008 -0.00036 -0.00024
Ba12 0.00007 -0.00208 -0.00167
Ba13 -0.00166 0.00037 0.00057
Ba14 0.00005 0.00008 0.00052
Ba15 0.00060 0.00061 0.00035
Ba16 0.00014 -0.00029 -0.00021
Ba17 0.00041 -0.00108 -0.00131
Ba18 0.00021 -0.00016 0.00185
Ba19 0.00058 -0.00036 0.00055
Ba20 -0.00003 0.00047 -0.00156
Ba21 -0.00087 0.00127 0.00030
Ba22 0.00100 0.00130 -0.00189
Ba23 0.00051 -0.00064 0.00045
Ba24 -0.00025 -0.00189 -0.00137

Ti8 moved by -0.00016 -0.01495 -0.00123
Si1 0.00156 0.00189 -0.00041
Si2 0.00865 -0.05255 -0.00843
Si3 -0.00104 -0.00005 -0.00030
Si4 -0.00040 -0.00239 0.00051
Si5 0.00119 -0.00129 -0.00102
Si6 0.00072 -0.00218 -0.00044
Si7 0.00144 0.00109 0.00158
Si8 -0.00018 -0.00302 -0.00062
Si9 0.00041 -0.00325 0.00110
Si10 0.00163 -0.00135 -0.00125
Si11 0.00109 -0.00114 0.00273
Si12 -0.00001 -0.00341 -0.00153
Si13 -0.00099 0.00060 0.00152
Si14 -0.00824 -0.05774 -0.00632
Si15 -0.00133 -0.00047 0.00064
Si16 -0.00083 -0.00032 0.00046
Si17 -0.00059 -0.00448 -0.00050
Si18 0.00053 0.00069 -0.00022
Ti1 -0.00195 -0.00695 0.00309
Ti2 0.00010 -0.00041 0.00315
Ti3 -0.00237 -0.00640 0.00538
Ti4 0.00089 -0.00067 0.00025
Ti5 0.00063 -0.00148 -0.00024
Ti6 0.00247 -0.00590 -0.00057
Ti7 -0.00071 -0.00796 -0.00260
Ti8 -0.00852 0.17721 0.01812
Ti9 -0.00072 -0.00135 -0.00040
Ti10 0.00240 -0.00199 0.00014
Ti11 -0.00016 -0.00496 -0.00196
Ti12 0.00321 0.00050 -0.00065
Ti13 0.00464 0.00016 -0.00318
Ti14 0.00603 -0.00775 -0.00448
Ti15 -0.00100 -0.00079 0.00185
Ti16 -0.00027 0.00014 -0.00621
Ti17 -0.00097 0.00056 -0.00014
Ti18 -0.00258 -0.00213 0.00294
Ba1 -0.00260 -0.00023 0.00077
Ba2 -0.00019 0.00006 0.00040
Ba3 -0.00047 0.00038 0.00071
Ba4 -0.00098 0.00041 -0.00295
Ba5 0.00090 0.00332 -0.00043
Ba6 0.00067 -0.00087 0.00004
Ba7 -0.00144 -0.00002 0.00095
Ba8 0.00094 -0.00063 -0.00133
Ba9 0.00019 0.00031 0.00131
Ba10 -0.00054 -0.00299 -0.00109
Ba11 0.00057 -0.00072 0.00037
Ba12 -0.00032 0.00080 -0.00001
Ba13 -0.00180 0.00015 0.00087
Ba14 -0.00037 0.00008 0.00037
Ba15 0.00001 -0.00071 -0.00051
Ba16 0.00020 0.00058 -0.00144
Ba17 0.00016 -0.00111 -0.00152
Ba18 0.00051 -0.00017 0.00199
Ba19 -0.00025 -0.00040 0.00076
Ba20 -0.00027 -0.00150 -0.00030
Ba21 -0.00072 0.00085 -0.00031
Ba22 0.00101 0.00136 -0.00159
Ba23 0.00018 -0.00020 0.00123
Ba24 -0.00012 0.00081 -0.00028

Ti8 moved by 0.00254 0.00424 0.01416
Si1 0.00135 0.00180 -0.00051
Si2 -0.00290 0.02529 0.00352
Si3 0.00250 -0.00114 -0.00004
Si4 -0.00035 -0.00249 0.00079
Si5 -0.00038 0.00050 -0.00014
Si6 -0.00146 -0.00161 0.00099
Si7 0.00069 0.00099 0.00116
Si8 -0.00056 0.00098 0.00079
Si9 -0.00988 0.00293 0.02684
Si10 0.00152 -0.00136 -0.00156
Si11 0.00030 0.00198 0.00112
Si12 -0.00027 0.00433 0.00182
Si13 -0.00059 0.00005 0.00102
Si14 0.00471 0.01943 0.00350
Si15 0.00110 0.00069 0.00114
Si16 0.00011 -0.00109 -0.00042
Si17 0.00539 0.00104 0.00577
Si18 0.00034 0.00045 0.00060
Ti1 0.00047 -0.00165 0.00321
Ti2 -0.00033 -0.00187 -0.00410
Ti3 0.00326 -0.00763 0.00824
Ti4 0.00026 0.00121 -0.00272
Ti5 0.00174 -0.00542 0.00061
Ti6 0.00301 0.00636 0.01303
Ti7 0.00179 0.00412 -0.00151
Ti8 -0.01054 -0.05911 -0.08064
Ti9 -0.00073 -0.00100 0.00075
Ti10 0.00019 0.00515 -0.00211
Ti11 -0.00028 0.00007 -0.00231
Ti12 -0.00065 -0.00126 -0.00167
Ti13 -0.00172 0.00012 0.00218
Ti14 0.00019 0.00621 0.00513
Ti15 0.00039 0.00015 0.00072
Ti16 -0.00033 0.00387 0.00137
Ti17 -0.00031 -0.00066 0.00130
Ti18 0.00424 -0.00076 -0.00027
Ba1 -0.00237 -0.00046 0.00060
Ba2 0.00005 0.00051 0.00040
Ba3 -0.00038 0.00000 0.00079
Ba4 0.00043 -0.00206 0.00071
Ba5 0.00094 0.00346 -0.00050
Ba6 0.00101 -0.00083 0.00021
Ba7 -0.00170 0.00000 0.00302
Ba8 -0.00158 0.00231 0.00009
Ba9 0.00023 0.00028 0.00148
Ba10 -0.00072 -0.00292 -0.00080
Ba11 -0.00016 -0.00022 0.00031
Ba12 0.00037 -0.00199 0.00417
Ba13 -0.00169 0.00029 0.00051
Ba14 0.00033 0.00028 0.00020
Ba15 0.00076 0.00068 0.00039
Ba16 -0.00062 0.00012 -0.00190
Ba17 0.00023 -0.00135 -0.00153
Ba18 0.00019 -0.00052 0.00243
Ba19 0.00044 -0.00043 0.00066
Ba20 0.00078 0.00054 0.00323
Ba21 -0.00110 0.00089 0.00039
Ba22 0.00087 0.00137 -0.00155
Ba23 0.00114 -0.00014 0.00051
Ba24 0.00032 -0.00046 -0.00142

Ti8 moved by -0.00254 -0.00424 -0.01416
Si1 0.00161 0.00186 -0.00038
Si2 0.00201 -0.02454 -0.00382
Si3 -0.00190 0.00041 -0.00086
Si4 0.00004 -0.00266 0.00120
Si5 0.00069 0.00017 -0.00006
Si6 0.00176 0.00058 -0.00026
Si7 -0.00046 0.00069 -0.00037
Si8 -0.00004 -0.00140 -0.00046
Si9 0.01053 -0.00292 -0.02896
Si10 0.00157 -0.00142 -0.00133
Si11 -0.00015 -0.00094 0.00208
Si12 -0.00056 -0.00381 -0.00177
Si13 -0.00085 0.00050 0.00127
Si14 -0.00356 -0.01919 -0.00270
Si15 -0.00129 -0.00165 0.00066
Si16 -0.00039 0.00027 0.00001
Si17 -0.00564 -0.00193 -0.00517
Si18 0.00154 0.00003 -0.00056
Ti1 0.00000 0.00253 -0.00403
Ti2 -0.00021 0.00432 0.00455
Ti3 -0.00238 0.00875 -0.00545
Ti4 -0.00199 0.00019 0.00000
Ti5 -0.00106 0.00659 0.00179
Ti6 -0.00222 -0.00788 -0.01331
Ti7 -0.00129 -0.00694 -0.00055
Ti8 0.01100 0.05888 0.08277
Ti9 0.00008 -0.00083 -0.00196
Ti10 -0.00049 -0.00394 -0.00023
Ti11 0.00007 0.00012 0.00063
Ti12 0.00218 0.00250 0.00066
Ti13 0.00423 0.00270 -0.00270
Ti14 0.00139 -0.00492 -0.00489
Ti15 -0.00027 -0.00098 0.00082
Ti16 -0.00240 -0.00443 -0.00554
Ti17 -0.00067 -0.00056 -0.00011
Ti18 -0.00614 -0.00020 0.00501
Ba1 -0.00251 -0.00022 0.00107
Ba2 -0.00026 -0.00038 -0.00030
Ba3 0.00052 0.00050 -0.00056
Ba4 -0.00033 0.00366 -0.00416
Ba5 0.00082 0.00313 -0.00019
Ba6 0.00032 -0.00094 0.00002
Ba7 -0.00200 0.00015 -0.00107
Ba8 0.00128 -0.00111 -0.00074
Ba9 0.00015 0.00014 0.00124
Ba10 -0.00043 -0.00302 -0.00088
Ba11 0.00082 -0.00086 -0.00017
Ba12 -0.00068 0.00075 -0.00583
Ba13 -0.00176 0.00022 0.00092
Ba14 -0.00065 -0.00014 0.00070
Ba15 -0.00012 -0.00077 -0.00053
Ba16 0.00099 0.00021 0.00021
Ba17 0.00034 -0.00084 -0.00131
Ba18 0.00052 0.00019 0.00142
Ba19 -0.00012 -0.00033 0.00065
Ba20 -0.00112 -0.00149 -0.00516
Ba21 -0.00048 0.00122 -0.00040
Ba22 0.00114 0.00129 -0.00194
Ba23 -0.00049 -0.00071 0.00120
Ba24 -0.00070 -0.00059 -0.00021

Ti9 moved by 0.01494 0.00002 0.00136
Si1 0.00137 0.00198 -0.00047
Si2 -0.00137 -0.00164 -0.00076
Si3 0.00118 -0.00065 -0.00096
Si4 -0.00006 -0.00269 0.00160
Si5 0.00143 -0.00045 -0.00002
Si6 0.00182 -0.01606 -0.00156
Si7 0.00010 0.00021 0.00046
Si8 0.00071 -0.00006 -0.01159
Si9 -0.00001 -0.00014 -0.00023
Si10 0.00153 -0.00129 -0.00194
Si11 0.00136 -0.00014 0.00169
Si12 0.00190 0.00977 0.00294
Si13 0.00043 -0.00088 0.00210
Si14 0.00109 0.00048 -0.00051
Si15 0.00045 0.00010 0.00014
Si16 0.00776 0.01465 -0.00983
Si17 -0.00048 0.00001 0.00082
Si18 0.05010 0.00188 0.01077
Ti1 -0.00070 -0.00246 -0.00008
Ti2 -0.00094 -0.00103 0.00134
Ti3 0.00024 0.00330 0.00194
Ti4 0.00053 0.00022 -0.00301
Ti5 0.00738 0.01092 -0.00094
Ti6 0.00035 -0.00198 0.00032
Ti7 0.00250 -0.00145 0.00409
Ti8 0.00101 0.00013 -0.00075
Ti9 -0.09806 0.00157 -0.00858
Ti10 0.00688 -0.01005 -0.00366
Ti11 0.00148 -0.00004 0.00569
Ti12 0.00930 0.00289 -0.00259
Ti13 0.00420 0.00240 0.00044
Ti14 0.00166 0.00275 -0.00056
Ti15 0.00479 -0.00801 0.00244
Ti16 -0.00122 0.00108 -0.00137
Ti17 -0.00435 0.00066 0.00539
Ti18 -0.00052 -0.00084 0.00259
Ba1 -0.00240 -0.00015 0.00086
Ba2 -0.00013 -0.00008 -0.00007
Ba3 0.00014 0.00096 0.00173
Ba4 0.00022 0.00026 -0.00165
Ba5 0.00113 0.00312 -0.00031
Ba6 0.00073 -0.00088 0.00006
Ba7 -0.00160 -0.00026 0.00087
Ba8 0.00015 0.00045 0.00021
Ba9 0.00027 0.00026 0.00145
Ba10 -0.00065 -0.00297 -0.00069
Ba11 -0.00174 -0.00084 0.00008
Ba12 -0.00033 -0.00070 -0.00091
Ba13 -0.00161 0.00022 0.00048
Ba14 -0.00017 0.00012 0.00045
Ba15 0.00105 -0.00485 0.00384
Ba16 -0.00004 -0.00005 -0.00076
Ba17 -0.00002 -0.00118 -0.00085
Ba18 0.00044 -0.00022 0.00194
Ba19 -0.00039 -0.00058 0.00044
Ba20 -0.00013 0.00012 -0.00029
Ba21 -0.00087 0.00104 -0.00001
Ba22 0.00112 0.00114 -0.00209
Ba23 0.00089 -0.00019 0.00091
Ba24 0.00015 0.00013 -0.00107

Ti9 moved by -0.01494 -0.00002 -0.00136
Si1 0.00159 0.00167 -0.00043
Si2 0.00062 0.00187 0.00045
Si3 -0.00059 -0.00011 0.00002
Si4 -0.00024 -0.00246 0.00037
Si5 -0.00116 0.00117 -0.00020
Si6 -0.00169 0.01530 0.00221
Si7 0.00016 0.00144 0.00037
Si8 -0.00145 -0.00029 0.01181
Si9 -0.00012 0.00000 -0.00062
Si10 0.00156 -0.00149 -0.00096
Si11 -0.00127 0.00117 0.00149
Si12 -0.00287 -0.00931 -0.00279
Si13 -0.00183 0.00143 0.00021
Si14 0.00005 -0.00004 0.00114
Si15 -0.00060 -0.00114 0.00162
Si16 -0.00762 -0.01496 0.00886
Si17 -0.00015 -0.00087 -0.00017
Si18 -0.05143 -0.00161 -0.01141
Ti1 0.00120 0.00343 -0.00069
Ti2 0.00056 0.00329 -0.00074
Ti3 0.00080 -0.00240 0.00063
Ti4 -0.00234 0.00104 0.00017
Ti5 -0.00675 -0.00973 0.00348
Ti6 0.00073 0.00132 0.00059
Ti7 -0.00221 -0.00155 -0.00602
Ti8 0.00021 -0.00071 0.00024
Ti9 0.10063 -0.00380 0.00835
Ti10 -0.00737 0.01154 0.00159
Ti11 -0.00172 0.00065 -0.00701
Ti12 -0.00772 -0.00154 0.00156
Ti13 -0.00170 0.00037 -0.00091
Ti14 -0.00008 -0.00151 0.00060
Ti15 -0.00426 0.00677 -0.00090
Ti16 -0.00142 -0.00142 -0.00267
Ti17 0.00342 -0.00182 -0.00422
Ti18 -0.00151 -0.00017 0.00221
Ba1 -0.00247 -0.00054 0.00080
Ba2 -0.00009 0.00021 0.00018
Ba3 -0.00006 -0.00047 -0.00153
Ba4 -0.00016 0.00127 -0.00183
Ba5 0.00061 0.00347 -0.00037
Ba6 0.00059 -0.00090 0.00016
Ba7 -0.00208 0.00044 0.00114
Ba8 -0.00046 0.00081 -0.00080
Ba9 0.00011 0.00015 0.00127
Ba10 -0.00051 -0.00297 -0.00098
Ba11 0.00239 -0.00030 0.00005
Ba12 0.00000 -0.00054 -0.00076
Ba13 -0.00186 0.00029 0.00096
Ba14 -0.00016 0.00006 0.00044
Ba15 -0.00048 0.00480 -0.00404
Ba16 0.00041 0.00036 -0.00090
Ba17 0.00060 -0.00101 -0.00197
Ba18 0.00027 -0.00010 0.00191
Ba19 0.00071 -0.00016 0.00084
Ba20 -0.00019 -0.00114 -0.00154
Ba21 -0.00070 0.00109 0.00000
Ba22 0.00089 0.00151 -0.00140
Ba23 -0.00023 -0.00064 0.00075
Ba24 -0.00054 -0.00122 -0.00063

Ti9 moved by 0.00016 0.01495 0.00123
Si1 0.00159 0.00182 -0.00064
Si2 -0.00061 0.00158 0.00112
Si3 0.00037 0.00060 -0.00046
Si4 -0.00010 -0.00188 0.00146
Si5 0.00014 0.00057 -0.00153
Si6 -0.00795 0.06960 0.00545
Si7 0.00026 0.00077 0.00108
Si8 0.00011 -0.00005 -0.00268
Si9 -0.00021 0.00104 0.00028
Si10 0.00162 -0.00142 -0.00150
Si11 -0.00092 -0.00021 0.00265
Si12 0.00898 0.05473 0.00963
Si13 -0.00113 -0.00042 0.00366
Si14 0.00223 0.00282 -0.00003
Si15 0.00011 -0.00002 0.00047
Si16 0.00843 0.01523 -0.00917
Si17 -0.00017 -0.00070 0.00034
Si18 0.00224 0.00260 0.00049
Ti1 -0.00092 0.00435 0.00027
Ti2 0.00198 0.00102 0.00022
Ti3 -0.00210 0.00369 0.00234
Ti4 -0.00125 0.00145 -0.00425
Ti5 0.00096 0.00648 0.00129
Ti6 0.00002 0.00423 0.00292
Ti7 -0.00008 0.00284 -0.00168
Ti8 -0.00044 0.00010 -0.00018
Ti9 0.00024 -0.20789 -0.00545
Ti10 0.00075 0.00996 0.00180
Ti11 -0.00130 0.00649 -0.00012
Ti12 -0.00509 0.00289 -0.00104
Ti13 0.00553 0.00934 -0.00182
Ti14 0.00038 0.00257 -0.00114
Ti15 -0.00169 0.00167 -0.00110
Ti16 -0.00266 0.00005 -0.00268
Ti17 -0.00142 0.00157 -0.00023
Ti18 -0.00146 -0.00087 0.00236
Ba1 -0.00259 -0.00027 0.00099
Ba2 -0.00013 0.00013 0.00000
Ba3 -0.00032 0.00030 -0.00020
Ba4 -0.00026 0.00097 -0.00174
Ba5 0.00082 0.00315 -0.00040
Ba6 0.00065 -0.00096 0.00022
Ba7 -0.00181 -0.00077 0.00133
Ba8 0.00061 0.00076 -0.00124
Ba9 0.00021 0.00022 0.00130
Ba10 -0.00051 -0.00289 -0.00101
Ba11 0.00033 -0.00049 0.00198
Ba12 -0.00022 -0.00072 -0.00077
Ba13 -0.00173 -0.00028 0.00082
Ba14 -0.00016 0.00016 0.00055
Ba15 -0.00088 0.00438 -0.00268
Ba16 -0.00056 0.00030 0.00032
Ba17 0.00010 -0.00125 -0.00137
Ba18 0.00036 -0.00011 0.00197
Ba19 -0.00081 -0.00058 -0.00007
Ba20 0.00039 -0.00027 -0.00034
Ba21 -0.00080 0.00107 -0.00002
Ba22 0.00102 0.00149 -0.00167
Ba23 -0.00025 -0.00052 0.00124
Ba24 0.00013 -0.00041 -0.00136

Ti9 moved by -0.00016 -0.01495 -0.00123
Si1 0.00137 0.00184 -0.00026
Si2 -0.00012 -0.00137 -0.00145
Si3 0.00021 -0.00130 -0.00047
Si4 -0.00020 -0.00329 0.00050
Si5 0.00011 0.00012 0.00128
Si6 0.00915 -0.07471 -0.00537
Si7 -0.00001 0.00087 -0.00026
Si8 -0.00067 -0.00042 0.00283
Si9 0.00011 -0.00115 -0.00109
Si10 0.00148 -0.00136 -0.00140
Si11 0.00098 0.00122 0.00050
Si12 -0.00908 -0.05085 -0.00898
Si13 -0.00029 0.00101 -0.00137
Si14 -0.00109 -0.00233 0.00072
Si15 -0.00027 -0.00094 0.00128
Si16 -0.00829 -0.01572 0.00819
Si17 -0.00047 -0.00019 0.00029
Si18 -0.00020 -0.00214 -0.00035
Ti1 0.00147 -0.00349 -0.00107
Ti2 -0.00236 0.00122 0.00040
Ti3 0.00306 -0.00290 0.00035
Ti4 -0.00058 -0.00038 0.00153
Ti5 -0.00035 -0.00554 0.00124
Ti6 0.00109 -0.00481 -0.00200
Ti7 0.00043 -0.00580 -0.00011
Ti8 0.00169 -0.00069 -0.00037
Ti9 -0.00300 0.20633 0.00423
Ti10 -0.00131 -0.00817 -0.00382
Ti11 0.00116 -0.00592 -0.00136
Ti12 0.00662 -0.00159 0.00003
Ti13 -0.00294 -0.00627 0.00126
Ti14 0.00115 -0.00130 0.00117
Ti15 0.00191 -0.00260 0.00261
Ti16 0.00005 -0.00039 -0.00135
Ti17 0.00043 -0.00275 0.00155
Ti18 -0.00059 -0.00012 0.00246
Ba1 -0.00228 -0.00041 0.00067
Ba2 -0.00008 0.00000 0.00011
Ba3 0.00041 0.00014 0.00043
Ba4 0.00033 0.00059 -0.00175
Ba5 0.00093 0.00344 -0.00028
Ba6 0.00068 -0.00082 0.00000
Ba7 -0.00185 0.00091 0.00067
Ba8 -0.00092 0.00050 0.00066
Ba9 0.00016 0.00019 0.00142
Ba10 -0.00065 -0.00306 -0.00066
Ba11 0.00031 -0.00053 -0.00181
Ba12 -0.00012 -0.00052 -0.00091
Ba13 -0.00173 0.00080 0.00064
Ba14 -0.00018 0.00001 0.00033
Ba15 0.00151 -0.00447 0.00245
Ba16 0.00091 0.00000 -0.00198
Ba17 0.00047 -0.00094 -0.00145
Ba18 0.00036 -0.00022 0.00188
Ba19 0.00117 -0.00014 0.00135
Ba20 -0.00069 -0.00075 -0.00147
Ba21 -0.00077 0.00106 0.00001
Ba22 0.00099 0.00116 -0.00181
Ba23 0.00093 -0.00033 0.00044
Ba24 -0.00053 -0.00070 -0.00032

Ti9 moved by 0.00254 0.00424 0.01416
Si1 0.00151 0.00174 -0.00063
Si2 -0.00144 -0.00124 0.00014
Si3 0.00039 -0.00008 -0.00117
Si4 0.00028 -0.00202 0.00194
Si5 0.00157 0.00001 -0.00018
Si6 -0.00197 0.02479 0.00196
Si7 -0.00004 0.00043 0.00056
Si8 -0.01042 -0.00240 0.03184
Si9 -0.00017 0.00103 -0.00010
Si10 0.00172 -0.00120 -0.00175
Si11 0.00093 -0.00015 0.00163
Si12 0.00429 0.02225 0.00130
Si13 -0.00118 0.00073 0.00113
Si14 0.00152 0.00445 0.00114
Si15 0.00012 0.00067 0.00039
Si16 -0.00456 -0.00645 0.00950
Si17 -0.00067 -0.00019 0.00027
Si18 0.01872 0.00222 -0.00165
Ti1 -0.00031 -0.00119 0.00025
Ti2 0.00016 0.00136 0.00089
Ti3 -0.00095 0.00139 0.00173
Ti4 0.00054 -0.00033 -0.00155
Ti5 0.00207 0.00018 0.00377
Ti6 0.00060 0.00065 0.00000
Ti7 0.00199 -0.00392 0.00672
Ti8 0.00007 -0.00043 0.00112
Ti9 -0.01626 -0.05667 -0.09089
Ti10 -0.00180 0.00800 0.00805
Ti11 0.00057 0.00188 0.00805
Ti12 0.00388 0.00363 0.00109
Ti13 0.00151 0.00322 0.00057
Ti14 0.00046 0.00526 -0.00029
Ti15 0.00130 -0.00360 0.00201
Ti16 -0.00223 -0.00182 -0.00188
Ti17 0.00566 -0.00025 -0.00187
Ti18 -0.00109 -0.00066 0.00167
Ba1 -0.00272 -0.00015 0.00114
Ba2 -0.00019 0.00001 0.00036
Ba3 -0.00076 0.00002 -0.00007
Ba4 0.00030 0.00031 -0.00160
Ba5 0.00094 0.00335 -0.00043
Ba6 0.00070 -0.00086 0.00024
Ba7 -0.00177 -0.00013 0.00087
Ba8 0.00005 0.00207 -0.00079
Ba9 0.00031 0.00022 0.00132
Ba10 -0.00059 -0.00302 -0.00088
Ba11 -0.00257 0.00155 0.01015
Ba12 -0.00016 -0.00033 -0.00125
Ba13 -0.00128 -0.00023 0.00120
Ba14 -0.00010 0.00012 0.00057
Ba15 0.00231 -0.00424 0.00425
Ba16 -0.00050 -0.00099 -0.00010
Ba17 -0.00036 -0.00167 -0.00086
Ba18 0.00039 -0.00006 0.00196
Ba19 -0.00230 0.00051 -0.00100
Ba20 0.00054 0.00029 -0.00018
Ba21 -0.00087 0.00104 0.00005
Ba22 0.00122 0.00134 -0.00187
Ba23 0.00061 -0.00071 0.00105
Ba24 0.00003 0.00029 0.00012

Ti9 moved by -0.00254 -0.00424 -0.01416
Si1 0.00144 0.00191 -0.00027
Si2 0.00066 0.00148 -0.00045
Si3 0.00021 -0.00061 0.00025
Si4 -0.00060 -0.00317 -0.00001
Si5 -0.00130 0.00072 -0.00007
Si6 0.00248 -0.02628 -0.00121
Si7 0.00026 0.00121 0.00026
Si8 0.00904 0.00181 -0.03019
Si9 0.00007 -0.00118 -0.00072
Si10 0.00137 -0.00158 -0.00112
Si11 -0.00082 0.00119 0.00154
Si12 -0.00513 -0.02127 -0.00128
Si13 -0.00020 -0.00016 0.00115
Si14 -0.00042 -0.00392 -0.00044
Si15 -0.00027 -0.00168 0.00132
Si16 0.00460 0.00579 -0.01017
Si17 0.00003 -0.00068 0.00037
Si18 -0.01729 -0.00171 0.00187
Ti1 0.00076 0.00221 -0.00113
Ti2 -0.00052 0.00080 -0.00029
Ti3 0.00190 -0.00041 0.00105
Ti4 -0.00215 0.00168 -0.00116
Ti5 -0.00135 0.00115 -0.00130
Ti6 0.00049 -0.00125 0.00086
Ti7 -0.00142 0.00087 -0.00855
Ti8 0.00117 -0.00020 -0.00166
Ti9 0.01571 0.05435 0.08747
Ti10 0.00156 -0.00669 -0.01027
Ti11 -0.00054 -0.00105 -0.00897
Ti12 -0.00224 -0.00227 -0.00198
Ti13 0.00088 -0.00049 -0.00100
Ti14 0.00111 -0.00397 0.00042
Ti15 -0.00117 0.00256 -0.00052
Ti16 -0.00040 0.00149 -0.00212
Ti17 -0.00676 -0.00107 0.00310
Ti18 -0.00096 -0.00031 0.00316
Ba1 -0.00215 -0.00054 0.00052
Ba2 -0.00002 0.00011 -0.00025
Ba3 0.00084 0.00048 0.00032
Ba4 -0.00021 0.00124 -0.00189
Ba5 0.00081 0.00324 -0.00026
Ba6 0.00062 -0.00091 -0.00002
Ba7 -0.00190 0.00029 0.00114
Ba8 -0.00034 -0.00077 0.00018
Ba9 0.00006 0.00019 0.00140
Ba10 -0.00056 -0.00291 -0.00079
Ba11 0.00329 -0.00265 -0.01033
Ba12 -0.00018 -0.00090 -0.00042
Ba13 -0.00221 0.00074 0.00024
Ba14 -0.00023 0.00006 0.00032
Ba15 -0.00168 0.00417 -0.00439
Ba16 0.00084 0.00128 -0.00155
Ba17 0.00095 -0.00052 -0.00199
Ba18 0.00034 -0.00027 0.00188
Ba19 0.00269 -0.00126 0.00238
Ba20 -0.00085 -0.00129 -0.00164
Ba21 -0.00071 0.00108 -0.00005
Ba22 0.00079 0.00131 -0.00161
Ba23 0.00006 -0.00012 0.00061
Ba24 -0.00044 -0.00134 -0.00174

Ti10 moved by 0.01494 0.00002 0.00136
Si1 0.00150 0.00174 -0.00049
Si2 -0.00025 0.00005 -0.00019
Si3 0.00039 0.00012 -0.00102
Si4 -0.00025 -0.00277 0.00079
Si5 0.00019 0.00127 0.00005
Si6 0.00058 -0.00162 0.00036
Si7 0.00034 0.00123 0.00044
Si8 0.00564 -0.01187 0.00495
Si9 0.00153 0.00123 -0.00066
Si10 0.00171 -0.00129 -0.00124
Si11 0.02902 0.00243 -0.01360
Si12 0.04510 0.01215 -0.02072
Si13 -0.00090 0.00001 0.00195
Si14 0.01560 0.01870 0.01454
Si15 0.00998 -0.01141 0.01298
Si16 0.00209 -0.00223 -0.00116
Si17 0.00074 -0.00064 0.00099
Si18 0.00671 0.00817 0.00679
Ti1 0.00136 0.00106 -0.00038
Ti2 0.00002 0.00089 0.00053
Ti3 0.00123 0.00077 0.00081
Ti4 -0.00079 -0.00055 -0.00114
Ti5 0.00198 0.00284 0.00004
Ti6 0.00331 -0.00206 0.00214
Ti7 0.00070 -0.00677 0.00222
Ti8 0.00061 -0.00305 0.00084
Ti9 0.00699 0.00041 -0.00330
Ti10 -0.17138 -0.01397 -0.00604
Ti11 0.00335 -0.00015 -0.00478
Ti12 0.01801 0.00949 0.00581
Ti13 0.00686 -0.00203 0.00157
Ti14 0.00384 0.00748 0.00148
Ti15 0.00260 0.00246 0.00304
Ti16 -0.00203 -0.00945 -0.00763
Ti17 0.00649 0.00090 -0.00052
Ti18 -0.00213 -0.00170 0.00243
Ba1 -0.00260 -0.00022 0.00081
Ba2 -0.00010 0.00005 0.00016
Ba3 0.00008 -0.00022 0.00005
Ba4 -0.00005 0.00066 -0.00182
Ba5 0.00088 0.00334 -0.00048
Ba6 0.00058 -0.00090 0.00017
Ba7 -0.00213 -0.00020 0.00136
Ba8 -0.00018 0.00077 -0.00044
Ba9 0.00017 0.00021 0.00134
Ba10 -0.00054 -0.00290 -0.00105
Ba11 0.00089 -0.00035 0.00037
Ba12 -0.00016 -0.00028 -0.00101
Ba13 -0.00188 0.00018 0.00074
Ba14 -0.00010 0.00012 0.00065
Ba15 0.00102 -0.00123 -0.00064
Ba16 -0.00007 -0.00035 0.00009
Ba17 0.00013 -0.00117 -0.00152
Ba18 0.00037 -0.00020 0.00200
Ba19 0.00048 0.00005 0.00067
Ba20 0.00145 -0.00030 -0.00121
Ba21 -0.00085 0.00105 -0.00018
Ba22 0.00098 0.00132 -0.00174
Ba23 -0.00048 -0.00060 0.00151
Ba24 0.00138 -0.00064 -0.00174

Ti10 moved by -0.01494 -0.00002 -0.00136
Si1 0.00145 0.00191 -0.00042
Si2 -0.00048 0.00018 -0.00012
Si3 0.00018 -0.00081 0.00007
Si4 -0.00006 -0.00239 0.00117
Si5 0.00008 -0.00057 -0.00027
Si6 -0.00032 0.00062 0.00036
Si7 -0.00009 0.00046 0.00037
Si8 -0.00626 0.01111 -0.00442
Si9 -0.00168 -0.00135 -0.00017
Si10 0.00138 -0.00149 -0.00167
Si11 -0.03044 -0.00131 0.01777
Si12 -0.04332 -0.01095 0.01950
Si13 -0.00054 0.00056 0.00032
Si14 -0.01406 -0.01747 -0.01311
Si15 -0.01052 0.01088 -0.01167
Si16 -0.00234 0.00138 0.00066
Si17 -0.00133 -0.00029 -0.00037
Si18 -0.00484 -0.00788 -0.00690
Ti1 -0.00082 -0.00003 -0.00048
Ti2 -0.00043 0.00135 0.00006
Ti3 -0.00026 0.00020 0.00184
Ti4 -0.00094 0.00181 -0.00153
Ti5 -0.00119 -0.00166 0.00235
Ti6 -0.00213 0.00145 -0.00120
Ti7 -0.00028 0.00388 -0.00419
Ti8 0.00057 0.00245 -0.00134
Ti9 -0.00722 -0.00246 0.00188
Ti10 0.17011 0.01435 0.00413
Ti11 -0.00356 0.00045 0.00320
Ti12 -0.01719 -0.00822 -0.00728
Ti13 -0.00444 0.00494 -0.00210
Ti14 -0.00190 -0.00633 -0.00144
Ti15 -0.00249 -0.00335 -0.00147
Ti16 -0.00059 0.00928 0.00362
Ti17 -0.00773 -0.00247 0.00203
Ti18 0.00009 0.00072 0.00238
Ba1 -0.00228 -0.00047 0.00086
Ba2 -0.00011 0.00007 -0.00005
Ba3 0.00002 0.00069 0.00017
Ba4 0.00014 0.00089 -0.00167
Ba5 0.00087 0.00325 -0.00020
Ba6 0.00075 -0.00088 0.00005
Ba7 -0.00155 0.00036 0.00066
Ba8 -0.00017 0.00052 -0.00016
Ba9 0.00020 0.00020 0.00138
Ba10 -0.00061 -0.00304 -0.00063
Ba11 -0.00023 -0.00072 -0.00022
Ba12 -0.00018 -0.00097 -0.00066
Ba13 -0.00158 0.00034 0.00069
Ba14 -0.00024 0.00005 0.00024
Ba15 -0.00043 0.00109 0.00056
Ba16 0.00043 0.00064 -0.00185
Ba17 0.00044 -0.00100 -0.00129
Ba18 0.00036 -0.00013 0.00184
Ba19 -0.00014 -0.00079 0.00062
Ba20 -0.00178 -0.00070 -0.00061
Ba21 -0.00073 0.00108 0.00018
Ba22 0.00103 0.00133 -0.00175
Ba23 0.00116 -0.00027 0.00019
Ba24 -0.00177 -0.00046 0.00007

Ti10 moved by 0.00016 0.01495 0.00123
Si1 0.00142 0.00174 -0.00045
Si2 0.00062 0.00145 -0.00017
Si3 -0.00061 -0.00071 -0.00026
Si4 -0.00032 -0.00226 0.00161
Si5 0.00086 0.00219 0.00015
Si6 -0.00002 0.00057 0.00015
Si7 0.00036 0.00105 0.00031
Si8 -0.01034 0.02333 -0.01536
Si9 0.00087 -0.00019 -0.00068
Si10 0.00150 -0.00136 -0.00140
Si11 -0.00167 0.00124 0.00442
Si12 0.00925 0.00330 -0.00578
Si13 -0.00085 0.00001 0.00184
Si14 0.01566 0.02200 0.01783
Si15 -0.00998 0.01643 -0.01065
Si16 -0.00209 -0.00063 0.00000
Si17 -0.00259 0.00081 0.00057
Si18 0.00468 0.01472 0.01735
Ti1 0.00063 0.00036 -0.00025
Ti2 -0.00121 0.00006 -0.00062
Ti3 0.00004 -0.00003 0.00091
Ti4 -0.00094 0.00146 -0.00123
Ti5 0.00109 -0.00265 0.00043
Ti6 0.00009 0.00332 0.00047
Ti7 -0.00042 0.00010 -0.00484
Ti8 0.00427 0.00190 0.00322
Ti9 -0.01180 0.00765 0.00730
Ti10 -0.01523 -0.13880 -0.01595
Ti11 0.00447 0.00169 0.00074
Ti12 -0.00093 0.00655 -0.00089
Ti13 0.00086 0.00313 -0.00097
Ti14 0.00580 0.00239 0.00144
Ti15 0.00303 0.00260 0.00577
Ti16 -0.00091 0.01030 0.00381
Ti17 0.01196 0.00719 -0.00551
Ti18 -0.00398 0.00382 -0.00003
Ba1 -0.00235 -0.00033 0.00094
Ba2 -0.00016 0.00003 0.00014
Ba3 0.00020 -0.00013 0.00008
Ba4 0.00019 0.00085 -0.00159
Ba5 0.00090 0.00328 -0.00024
Ba6 0.00071 -0.00100 0.00025
Ba7 -0.00168 0.00028 0.00034
Ba8 -0.00055 0.00189 -0.00080
Ba9 0.00018 0.00024 0.00130
Ba10 -0.00052 -0.00291 -0.00079
Ba11 0.00037 -0.00019 0.00019
Ba12 0.00022 -0.00007 -0.00018
Ba13 -0.00159 0.00026 0.00058
Ba14 -0.00022 0.00005 0.00027
Ba15 -0.00035 0.00134 -0.00031
Ba16 0.00041 0.00083 -0.00161
Ba17 0.00017 -0.00123 -0.00153
Ba18 0.00032 -0.00009 0.00205
Ba19 0.00051 0.00005 0.00048
Ba20 -0.00085 0.00020 -0.00066
Ba21 -0.00076 0.00099 0.00011
Ba22 0.00098 0.00129 -0.00186
Ba23 0.00073 -0.00002 0.00023
Ba24 -0.00045 -0.00032 -0.00069

Ti10 moved by -0.00016 -0.01495 -0.00123
Si1 0.00153 0.00192 -0.00046
Si2 -0.00141 -0.00123 -0.00014
Si3 0.00118 -0.00002 -0.00068
Si4 0.00001 -0.00292 0.00037
Si5 -0.00056 -0.00151 -0.00038
Si6 0.00024 -0.00154 0.00061
Si7 -0.00010 0.00065 0.00052
Si8 0.01026 -0.02495 0.01651
Si9 -0.00097 0.00006 -0.00012
Si10 0.00159 -0.00142 -0.00150
Si11 0.00187 -0.00023 -0.00131
Si12 -0.01000 -0.00289 0.00579
Si13 -0.00062 0.00055 0.00045
Si14 -0.01385 -0.02097 -0.01633
Si15 0.00921 -0.01673 0.01172
Si16 0.00178 -0.00013 -0.00040
Si17 0.00190 -0.00170 0.00002
Si18 -0.00307 -0.01532 -0.01823
Ti1 -0.00005 0.00070 -0.00060
Ti2 0.00083 0.00209 0.00115
Ti3 0.00093 0.00092 0.00173
Ti4 -0.00078 -0.00027 -0.00158
Ti5 -0.00032 0.00432 0.00207
Ti6 0.00107 -0.00358 0.00038
Ti7 0.00076 -0.00297 0.00293
Ti8 -0.00286 -0.00229 -0.00369
Ti9 0.01156 -0.00990 -0.00870
Ti10 0.01451 0.14061 0.01349
Ti11 -0.00452 -0.00160 -0.00259
Ti12 0.00247 -0.00523 -0.00003
Ti13 0.00164 -0.00024 0.00046
Ti14 -0.00421 -0.00116 -0.00136
Ti15 -0.00295 -0.00355 -0.00433
Ti16 -0.00202 -0.00985 -0.00753
Ti17 -0.01351 -0.00894 0.00708
Ti18 0.00184 -0.00467 0.00487
Ba1 -0.00253 -0.00035 0.00073
Ba2 -0.00005 0.00010 -0.00004
Ba3 -0.00010 0.00059 0.00017
Ba4 -0.00011 0.00070 -0.00190
Ba5 0.00085 0.00331 -0.00044
Ba6 0.00061 -0.00078 -0.00003
Ba7 -0.00199 -0.00008 0.00163
Ba8 0.00025 -0.00063 0.00021
Ba9 0.00019 0.00018 0.00142
Ba10 -0.00064 -0.00304 -0.00089
Ba11 0.00028 -0.00089 -0.00007
Ba12 -0.00055 -0.00117 -0.00149
Ba13 -0.00187 0.00026 0.00086
Ba14 -0.00012 0.00012 0.00061
Ba15 0.00095 -0.00146 0.00027
Ba16 -0.00002 -0.00051 -0.00016
Ba17 0.00041 -0.00095 -0.00130
Ba18 0.00040 -0.00024 0.00180
Ba19 -0.00018 -0.00081 0.00085
Ba20 0.00057 -0.00123 -0.00116
Ba21 -0.00082 0.00113 -0.00011
Ba22 0.00103 0.00136 -0.00162
Ba23 -0.00006 -0.00084 0.00146
Ba24 0.00009 -0.00076 -0.00099

Ti10 moved by 0.00254 0.00424 0.01416
Si1 0.00144 0.00192 -0.00045
Si2 -0.00004 0.00028 -0.00021
Si3 0.00021 -0.00055 -0.00086
Si4 0.00002 -0.00219 0.00104
Si5 0.00062 0.00151 -0.00039
Si6 0.00067 -0.00008 -0.00058
Si7 0.00025 0.00155 0.00052
Si8 0.00667 -0.01190 0.00392
Si9 0.00084 0.00041 -0.00146
Si10 0.00137 -0.00151 -0.00129
Si11 -0.01191 0.00139 0.00716
Si12 -0.00463 -0.00227 0.00068
Si13 -0.00156 0.00010 0.00115
Si14 0.02054 0.02911 0.02218
Si15 0.00724 -0.00928 0.00840
Si16 -0.00337 -0.00086 0.00188
Si17 -0.00127 -0.00003 0.00069
Si18 0.00536 0.01625 0.01723
Ti1 0.00054 0.00056 0.00006
Ti2 -0.00139 0.00143 0.00037
Ti3 0.00051 -0.00018 0.00077
Ti4 -0.00100 0.00065 -0.00077
Ti5 -0.00140 0.00048 0.00281
Ti6 -0.00019 0.00035 0.00709
Ti7 -0.00059 -0.00184 -0.00177
Ti8 0.00222 -0.00132 0.00023
Ti9 -0.00556 0.00358 0.01003
Ti10 -0.02651 -0.04480 -0.12810
Ti11 0.00272 -0.00180 0.00289
Ti12 0.00820 0.00803 0.00578
Ti13 0.00417 -0.00085 0.00333
Ti14 0.00335 0.00323 0.00415
Ti15 0.00246 0.00305 0.00438
Ti16 -0.00131 0.00592 0.00511
Ti17 -0.00033 -0.00137 0.00356
Ti18 -0.00189 0.00114 0.00196
Ba1 -0.00251 -0.00031 0.00085
Ba2 -0.00017 0.00015 -0.00008
Ba3 0.00012 0.00003 0.00013
Ba4 0.00049 0.00078 -0.00167
Ba5 0.00096 0.00340 -0.00035
Ba6 0.00073 -0.00102 0.00013
Ba7 -0.00202 0.00011 0.00053
Ba8 -0.00014 -0.00036 0.00025
Ba9 0.00025 0.00035 0.00140
Ba10 -0.00046 -0.00305 -0.00111
Ba11 0.00060 -0.00008 0.00018
Ba12 0.00004 -0.00009 -0.00024
Ba13 -0.00168 0.00031 0.00081
Ba14 -0.00010 0.00004 0.00030
Ba15 -0.00332 -0.00112 0.00765
Ba16 -0.00037 0.00117 0.00727
Ba17 -0.00014 -0.00110 -0.00145
Ba18 0.00023 -0.00017 0.00204
Ba19 0.00074 0.00046 0.00162
Ba20 -0.00063 0.00090 0.00071
Ba21 -0.00074 0.00095 -0.00019
Ba22 0.00103 0.00114 -0.00195
Ba23 0.00049 -0.00126 0.00190
Ba24 0.00012 -0.00133 -0.00024

Ti10 moved by -0.00254 -0.00424 -0.01416
Si1 0.00151 0.00174 -0.00046
Si2 -0.00073 -0.00004 -0.00011
Si3 0.00037 -0.00015 -0.00008
Si4 -0.00033 -0.00298 0.00093
Si5 -0.00036 -0.00081 0.00017
Si6 -0.00040 -0.00090 0.00126
Si7 0.00002 0.00014 0.00030
Si8 -0.00722 0.01129 -0.00365
Si9 -0.00096 -0.00055 0.00063
Si10 0.00172 -0.00127 -0.00161
Si11 0.01162 -0.00034 -0.00394
Si12 0.00365 0.00281 -0.00059
Si13 0.00015 0.00045 0.00114
Si14 -0.01817 -0.02735 -0.02050
Si15 -0.00762 0.00863 -0.00677
Si16 0.00304 0.00004 -0.00232
Si17 0.00062 -0.00089 -0.00006
Si18 -0.00389 -0.01721 -0.01841
Ti1 0.00000 0.00046 -0.00092
Ti2 0.00100 0.00075 0.00026
Ti3 0.00045 0.00115 0.00188
Ti4 -0.00072 0.00054 -0.00196
Ti5 0.00213 0.00074 -0.00036
Ti6 0.00131 -0.00101 -0.00621
Ti7 0.00096 -0.00091 -0.00016
Ti8 -0.00094 0.00071 -0.00077
Ti9 0.00507 -0.00559 -0.01125
Ti10 0.02612 0.04592 0.12606
Ti11 -0.00266 0.00194 -0.00454
Ti12 -0.00701 -0.00678 -0.00687
Ti13 -0.00168 0.00375 -0.00377
Ti14 -0.00182 -0.00187 -0.00407
Ti15 -0.00235 -0.00404 -0.00286
Ti16 -0.00146 -0.00585 -0.00912
Ti17 -0.00071 0.00017 -0.00229
Ti18 -0.00016 -0.00215 0.00285
Ba1 -0.00237 -0.00037 0.00081
Ba2 -0.00003 -0.00002 0.00019
Ba3 -0.00004 0.00044 0.00011
Ba4 -0.00040 0.00076 -0.00181
Ba5 0.00080 0.00320 -0.00034
Ba6 0.00060 -0.00076 0.00010
Ba7 -0.00165 0.00004 0.00147
Ba8 -0.00019 0.00165 -0.00087
Ba9 0.00012 0.00007 0.00132
Ba10 -0.00069 -0.00290 -0.00057
Ba11 0.00005 -0.00101 -0.00005
Ba12 -0.00038 -0.00113 -0.00139
Ba13 -0.00177 0.00021 0.00062
Ba14 -0.00023 0.00013 0.00058
Ba15 0.00400 0.00109 -0.00791
Ba16 0.00066 -0.00088 -0.00878
Ba17 0.00071 -0.00109 -0.00138
Ba18 0.00050 -0.00016 0.00181
Ba19 -0.00042 -0.00122 -0.00031
Ba20 0.00037 -0.00190 -0.00252
Ba21 -0.00084 0.00117 0.00019
Ba22 0.00098 0.00151 -0.00153
Ba23 0.00018 0.00042 -0.00026
Ba24 -0.00051 0.00021 -0.00140

Ti11 moved by 0.01494 0.00002 0.00136
Si1 0.00145 0.00190 -0.00036
Si2 -0.00041 -0.00026 -0.00041
Si3 0.00019 -0.00132 -0.00043
Si4 -0.00020 -0.00245 0.00101
Si5 0.00150 -0.00005 0.00034
Si6 -0.00016 0.00092 0.00006
Si7 0.00026 0.00106 0.00050
Si8 0.04152 0.02596 0.00379
Si9 -0.00005 0.00005 -0.00019
Si10 0.00156 -0.00134 -0.00143
Si11 0.03893 0.02298 0.00695
Si12 0.00211 -0.00904 0.01250
Si13 -0.00018 -0.00006 0.00126
Si14 0.00763 -0.00991 -0.00088
Si15 0.00168 -0.00085 0.00408
Si16 -0.00099 -0.00006 -0.00112
Si17 0.00035 -0.00062 -0.00065
Si18 0.00232 -0.00023 -0.00041
Ti1 0.00074 -0.00095 -0.00137
Ti2 -0.00163 0.00117 -0.00044
Ti3 0.00166 0.00110 0.00116
Ti4 -0.00163 0.00054 -0.00182
Ti5 0.00285 0.00005 0.00217
Ti6 0.00284 -0.00024 0.00206
Ti7 -0.00428 -0.00134 0.00221
Ti8 0.00150 -0.00017 -0.00081
Ti9 0.00171 -0.00222 0.00076
Ti10 0.00285 0.00528 0.00016
Ti11 -0.12869 -0.02988 -0.02014
Ti12 0.01121 0.00200 -0.00875
Ti13 -0.00111 0.00440 -0.00298
Ti14 0.00209 -0.00217 0.00206
Ti15 0.00124 0.00152 0.00315
Ti16 0.00804 -0.00299 0.00021
Ti17 0.00295 -0.00189 -0.00065
Ti18 -0.00156 0.00185 0.00211
Ba1 -0.00243 -0.00045 0.00068
Ba2 -0.00031 -0.00023 0.00041
Ba3 0.00033 0.00007 0.00006
Ba4 -0.00019 0.00059 -0.00153
Ba5 0.00084 0.00337 -0.00032
Ba6 0.00025 -0.00083 0.00001
Ba7 -0.00190 -0.00017 0.00111
Ba8 0.00069 0.00119 -0.00036
Ba9 0.00018 0.00014 0.00131
Ba10 -0.00041 -0.00310 -0.00082
Ba11 0.00039 -0.00047 -0.00040
Ba12 -0.00024 -0.00106 -0.00108
Ba13 -0.00179 0.00027 0.00078
Ba14 -0.00014 -0.00001 0.00031
Ba15 0.00103 -0.00042 0.00001
Ba16 0.00395 0.00091 -0.00323
Ba17 0.00044 -0.00107 -0.00142
Ba18 0.00052 -0.00019 0.00179
Ba19 0.00069 -0.00027 0.00078
Ba20 0.00054 -0.00094 -0.00148
Ba21 -0.00075 0.00078 0.00009
Ba22 0.00086 0.00145 -0.00182
Ba23 0.00036 -0.00005 0.00024
Ba24 -0.00122 -0.00223 0.00113

Ti11 moved by -0.01494 -0.00002 -0.00136
Si1 0.00151 0.00176 -0.00055
Si2 -0.00034 0.00052 0.00010
Si3 0.00040 0.00063 -0.00053
Si4 -0.00012 -0.00272 0.00095
Si5 -0.00119 0.00071 -0.00059
Si6 0.00043 -0.00193 0.00070
Si7 0.00000 0.00062 0.00033
Si8 -0.04414 -0.02793 -0.00357
Si9 -0.00010 -0.00024 -0.00059
Si10 0.00153 -0.00144 -0.00147
Si11 -0.03642 -0.02054 -0.00302
Si12 -0.00270 0.00947 -0.01256
Si13 -0.00124 0.00065 0.00100
Si14 -0.00684 0.01077 0.00167
Si15 -0.00186 -0.00017 -0.00223
Si16 0.00063 -0.00078 0.00071
Si17 -0.00105 -0.00025 0.00130
Si18 -0.00040 0.00072 0.00053
Ti1 -0.00019 0.00203 0.00054
Ti2 0.00124 0.00104 0.00103
Ti3 -0.00066 -0.00014 0.00146
Ti4 -0.00012 0.00063 -0.00084
Ti5 -0.00228 0.00117 0.00021
Ti6 -0.00187 -0.00022 -0.00127
Ti7 0.00468 -0.00169 -0.00425
Ti8 -0.00022 -0.00054 0.00027
Ti9 -0.00240 0.00038 -0.00209
Ti10 -0.00308 -0.00372 -0.00246
Ti11 0.12794 0.03020 0.01832
Ti12 -0.00953 -0.00077 0.00749
Ti13 0.00355 -0.00146 0.00251
Ti14 -0.00046 0.00335 -0.00206
Ti15 -0.00112 -0.00237 -0.00161
Ti16 -0.01039 0.00259 -0.00417
Ti17 -0.00413 0.00039 0.00184
Ti18 -0.00047 -0.00279 0.00270
Ba1 -0.00245 -0.00023 0.00099
Ba2 0.00009 0.00037 -0.00029
Ba3 -0.00023 0.00040 0.00019
Ba4 0.00027 0.00095 -0.00197
Ba5 0.00092 0.00321 -0.00036
Ba6 0.00108 -0.00094 0.00023
Ba7 -0.00176 0.00033 0.00089
Ba8 -0.00100 0.00007 -0.00025
Ba9 0.00020 0.00027 0.00141
Ba10 -0.00075 -0.00285 -0.00085
Ba11 0.00025 -0.00057 0.00056
Ba12 -0.00008 -0.00014 -0.00057
Ba13 -0.00166 0.00025 0.00067
Ba14 -0.00019 0.00017 0.00057
Ba15 -0.00041 0.00032 -0.00024
Ba16 -0.00358 -0.00058 0.00154
Ba17 0.00012 -0.00111 -0.00141
Ba18 0.00020 -0.00014 0.00206
Ba19 -0.00033 -0.00046 0.00054
Ba20 -0.00086 -0.00007 -0.00038
Ba21 -0.00084 0.00134 -0.00012
Ba22 0.00115 0.00120 -0.00166
Ba23 0.00033 -0.00081 0.00143
Ba24 0.00089 0.00117 -0.00281

Ti11 moved by 0.00016 0.01495 0.00123
Si1 0.00156 0.00200 -0.00039
Si2 0.00054 0.00039 0.00006
Si3 -0.00023 -0.00059 -0.00061
Si4 -0.00022 -0.00216 0.00088
Si5 -0.00087 0.00278 -0.00056
Si6 0.00014 0.00081 0.00021
Si7 0.00036 0.00095 0.00058
Si8 0.02990 0.01902 0.00160
Si9 -0.00086 0.00052 -0.00141
Si10 0.00165 -0.00145 -0.00130
Si11 0.01450 0.01153 0.00745
Si12 -0.00406 0.01289 -0.02442
Si13 -0.00085 0.00005 0.00134
Si14 -0.00918 0.02016 0.00456
Si15 0.00072 -0.00040 0.00126
Si16 -0.00097 0.00010 0.00145
Si17 0.00112 -0.00215 -0.00023
Si18 0.00219 0.00113 -0.00088
Ti1 -0.00024 -0.00033 0.00029
Ti2 -0.00035 0.00467 0.00101
Ti3 0.00139 -0.00148 0.00019
Ti4 0.00060 0.00186 0.00006
Ti5 0.00402 0.00179 0.00374
Ti6 -0.00053 0.00564 -0.00112
Ti7 -0.00177 0.01103 0.00094
Ti8 -0.00116 0.00490 -0.00163
Ti9 -0.00016 0.00519 -0.00025
Ti10 -0.00047 0.00270 -0.00322
Ti11 -0.03438 -0.11904 0.02453
Ti12 -0.00240 0.00092 -0.00003
Ti13 0.00203 0.00519 -0.00337
Ti14 0.00169 0.00587 -0.00470
Ti15 0.00294 -0.00480 -0.00129
Ti16 0.00303 0.00509 -0.00432
Ti17 -0.00282 0.00164 -0.00237
Ti18 -0.00300 -0.00077 0.00284
Ba1 -0.00225 -0.00050 0.00093
Ba2 -0.00012 0.00008 0.00036
Ba3 -0.00018 0.00044 0.00003
Ba4 0.00003 0.00088 -0.00204
Ba5 0.00084 0.00334 -0.00015
Ba6 0.00053 -0.00112 0.00026
Ba7 -0.00163 0.00045 0.00093
Ba8 0.00132 0.00152 -0.00068
Ba9 0.00015 0.00018 0.00157
Ba10 -0.00048 -0.00303 -0.00078
Ba11 0.00028 -0.00058 -0.00029
Ba12 -0.00056 -0.00059 -0.00084
Ba13 -0.00201 0.00026 0.00053
Ba14 -0.00031 0.00003 0.00017
Ba15 0.00036 -0.00074 0.00021
Ba16 0.00105 0.00082 0.00042
Ba17 0.00032 -0.00083 -0.00157
Ba18 0.00036 -0.00026 0.00214
Ba19 0.00056 -0.00043 0.00110
Ba20 -0.00069 -0.00068 0.00058
Ba21 -0.00088 0.00113 -0.00017
Ba22 0.00094 0.00136 -0.00163
Ba23 0.00014 -0.00048 0.00089
Ba24 -0.00164 0.00310 -0.00292

Ti11 moved by -0.00016 -0.01495 -0.00123
Si1 0.00140 0.00166 -0.00052
Si2 -0.00129 -0.00017 -0.00036
Si3 0.00082 -0.00010 -0.00030
Si4 -0.00010 -0.00300 0.00108
Si5 0.00124 -0.00216 0.00030
Si6 0.00009 -0.00182 0.00049
Si7 -0.00010 0.00072 0.00024
Si8 -0.03179 -0.01985 -0.00128
Si9 0.00074 -0.00064 0.00056
Si10 0.00144 -0.00134 -0.00160
Si11 -0.01406 -0.01033 -0.00424
Si12 0.00320 -0.01237 0.02377
Si13 -0.00058 0.00055 0.00093
Si14 0.00935 -0.01821 -0.00368
Si15 -0.00088 -0.00068 0.00053
Si16 0.00066 -0.00093 -0.00178
Si17 -0.00176 0.00133 0.00087
Si18 -0.00037 -0.00065 0.00091
Ti1 0.00076 0.00143 -0.00109
Ti2 -0.00005 -0.00243 -0.00040
Ti3 -0.00042 0.00245 0.00244
Ti4 -0.00233 -0.00060 -0.00272
Ti5 -0.00339 -0.00074 -0.00138
Ti6 0.00160 -0.00619 0.00200
Ti7 0.00202 -0.01473 -0.00314
Ti8 0.00234 -0.00549 0.00116
Ti9 -0.00046 -0.00723 -0.00105
Ti10 0.00034 -0.00132 0.00108
Ti11 0.03585 0.11888 -0.02580
Ti12 0.00395 0.00028 -0.00087
Ti13 0.00045 -0.00230 0.00290
Ti14 -0.00015 -0.00426 0.00450
Ti15 -0.00276 0.00392 0.00283
Ti16 -0.00545 -0.00535 0.00031
Ti17 0.00199 -0.00301 0.00371
Ti18 0.00095 -0.00021 0.00197
Ba1 -0.00263 -0.00019 0.00074
Ba2 -0.00009 0.00006 -0.00025
Ba3 0.00028 0.00002 0.00021
Ba4 0.00007 0.00066 -0.00145
Ba5 0.00092 0.00325 -0.00054
Ba6 0.00080 -0.00065 -0.00004
Ba7 -0.00204 -0.00028 0.00107
Ba8 -0.00166 -0.00025 0.00006
Ba9 0.00023 0.00024 0.00114
Ba10 -0.00067 -0.00292 -0.00090
Ba11 0.00033 -0.00048 0.00044
Ba12 0.00021 -0.00063 -0.00083
Ba13 -0.00144 0.00026 0.00092
Ba14 -0.00003 0.00014 0.00071
Ba15 0.00027 0.00063 -0.00038
Ba16 -0.00073 -0.00049 -0.00213
Ba17 0.00025 -0.00136 -0.00124
Ba18 0.00037 -0.00006 0.00170
Ba19 -0.00021 -0.00033 0.00020
Ba20 0.00042 -0.00025 -0.00234
Ba21 -0.00070 0.00099 0.00015
Ba22 0.00107 0.00129 -0.00185
Ba23 0.00052 -0.00038 0.00077
Ba24 0.00123 -0.00436 0.00142

Ti11 moved by 0.00254 0.00424 0.01416
Si1 0.00157 0.00208 -0.00051
Si2 -0.00001 0.00076 0.00058
Si3 -0.00014 -0.00080 -0.00061
Si4 -0.00034 -0.00258 0.00094
Si5 -0.00019 0.00118 -0.00061
Si6 -0.00083 0.00235 0.00043
Si7 0.00016 0.00085 0.00056
Si8 0.01531 0.00912 0.00233
Si9 -0.00105 -0.00020 -0.00098
Si10 0.00159 -0.00153 -0.00175
Si11 0.01966 0.01083 0.00711
Si12 0.00240 -0.01957 0.03087
Si13 -0.00121 0.00137 0.00098
Si14 0.00056 0.00241 0.00405
Si15 -0.00133 -0.00251 0.00157
Si16 -0.00079 -0.00334 0.00752
Si17 0.00048 -0.00211 -0.00015
Si18 0.00148 0.00184 -0.00021
Ti1 0.00056 -0.00047 -0.00018
Ti2 -0.00107 0.00279 0.00030
Ti3 0.00217 0.00116 0.00146
Ti4 0.00011 0.00055 -0.00078
Ti5 0.00333 0.00563 0.00292
Ti6 0.00152 -0.00054 0.00574
Ti7 -0.00018 0.00172 0.00092
Ti8 0.00033 0.00231 -0.00251
Ti9 0.00507 0.00039 0.00660
Ti10 -0.00376 0.00320 0.00240
Ti11 -0.04043 -0.00820 -0.09104
Ti12 -0.00988 -0.00679 0.00948
Ti13 0.00410 -0.00197 0.00074
Ti14 0.00103 0.00293 0.00488
Ti15 0.00408 -0.00270 0.00004
Ti16 0.00149 0.00558 -0.00400
Ti17 -0.00248 -0.00275 -0.00273
Ti18 -0.00085 -0.00041 0.00288
Ba1 -0.00223 -0.00036 0.00089
Ba2 -0.00002 0.00032 -0.00008
Ba3 0.00005 0.00002 0.00018
Ba4 0.00002 0.00153 -0.00179
Ba5 0.00097 0.00305 -0.00005
Ba6 0.00036 -0.00129 0.00016
Ba7 -0.00210 0.00012 0.00141
Ba8 -0.00025 0.00128 -0.00030
Ba9 0.00024 0.00018 0.00137
Ba10 -0.00051 -0.00316 -0.00073
Ba11 0.00027 -0.00008 -0.00049
Ba12 -0.00026 -0.00072 -0.00094
Ba13 -0.00178 0.00055 0.00073
Ba14 -0.00027 0.00012 0.00072
Ba15 0.00075 -0.00079 -0.00001
Ba16 0.00334 0.00119 0.00130
Ba17 0.00034 -0.00040 -0.00118
Ba18 0.00028 -0.00031 0.00204
Ba19 0.00072 -0.00085 0.00090
Ba20 -0.00184 -0.00153 0.00103
Ba21 -0.00059 0.00082 -0.00027
Ba22 0.00095 0.00144 -0.00163
Ba23 -0.00018 -0.00044 0.00094
Ba24 -0.00075 -0.00326 0.00648

Ti11 moved by -0.00254 -0.00424 -0.01416
Si1 0.00140 0.00158 -0.00040
Si2 -0.00075 -0.00050 -0.00086
Si3 0.00074 0.00011 -0.00030
Si4 0.00004 -0.00259 0.00104
Si5 0.00051 -0.00045 0.00035
Si6 0.00113 -0.00344 0.00032
Si7 0.00009 0.00081 0.00025
Si8 -0.01595 -0.00935 -0.00187
Si9 0.00096 0.00006 0.00019
Si10 0.00149 -0.00125 -0.00118
Si11 -0.01911 -0.00953 -0.00388
Si12 -0.00349 0.02105 -0.03207
Si13 -0.00017 -0.00074 0.00116
Si14 0.00050 -0.00186 -0.00337
Si15 0.00116 0.00150 0.00024
Si16 0.00056 0.00263 -0.00796
Si17 -0.00114 0.00124 0.00079
Si18 0.00031 -0.00136 0.00024
Ti1 -0.00005 0.00155 -0.00067
Ti2 0.00069 -0.00055 0.00031
Ti3 -0.00123 -0.00018 0.00115
Ti4 -0.00186 0.00065 -0.00186
Ti5 -0.00274 -0.00459 -0.00056
Ti6 -0.00050 -0.00014 -0.00483
Ti7 0.00058 -0.00457 -0.00299
Ti8 0.00093 -0.00300 0.00199
Ti9 -0.00594 -0.00253 -0.00866
Ti10 0.00345 -0.00191 -0.00465
Ti11 0.04017 0.00766 0.09100
Ti12 0.01149 0.00803 -0.01038
Ti13 -0.00172 0.00479 -0.00122
Ti14 0.00051 -0.00187 -0.00473
Ti15 -0.00396 0.00179 0.00142
Ti16 -0.00408 -0.00584 -0.00011
Ti17 0.00157 0.00144 0.00400
Ti18 -0.00115 -0.00054 0.00191
Ba1 -0.00265 -0.00032 0.00078
Ba2 -0.00020 -0.00019 0.00019
Ba3 0.00005 0.00043 0.00006
Ba4 0.00006 -0.00002 -0.00171
Ba5 0.00079 0.00353 -0.00063
Ba6 0.00096 -0.00049 0.00007
Ba7 -0.00156 0.00004 0.00057
Ba8 -0.00005 0.00000 -0.00031
Ba9 0.00014 0.00023 0.00135
Ba10 -0.00066 -0.00280 -0.00092
Ba11 0.00035 -0.00094 0.00065
Ba12 -0.00009 -0.00049 -0.00073
Ba13 -0.00166 -0.00003 0.00074
Ba14 -0.00006 0.00005 0.00017
Ba15 -0.00014 0.00070 -0.00020
Ba16 -0.00305 -0.00089 -0.00297
Ba17 0.00022 -0.00179 -0.00164
Ba18 0.00044 -0.00002 0.00181
Ba19 -0.00037 0.00012 0.00041
Ba20 0.00163 0.00063 -0.00268
Ba21 -0.00100 0.00129 0.00024
Ba22 0.00106 0.00121 -0.00187
Ba23 0.00085 -0.00042 0.00070
Ba24 0.00048 0.00206 -0.00793

Ti12 moved by 0.01494 0.00002 0.00136
Si1 0.00155 0.00178 -0.00042
Si2 0.00005 0.00016 -0.00017
Si3 -0.00019 -0.00017 0.00005
Si4 -0.00023 -0.00238 0.00106
Si5 -0.00112 -0.00089 -0.00052
Si6 -0.00026 -0.00108 0.00058
Si7 -0.00022 0.00104 0.00034
Si8 0.00155 -0.00091 -0.00014
Si9 0.00032 -0.00073 -0.00025
Si10 0.00139 -0.00143 -0.00111
Si11 -0.00099 -0.00062 0.01468
Si12 0.03556 -0.01138 -0.00421
Si13 -0.00037 0.00038 0.00211
Si14 0.00440 0.00167 0.00227
Si15 0.01229 0.02034 -0.00517
Si16 0.02595 0.00346 0.03094
Si17 0.00015 -0.00138 0.00010
Si18 0.02362 -0.01411 -0.00550
Ti1 0.00101 -0.00002 -0.00011
Ti2 0.00054 0.00213 0.00156
Ti3 -0.00029 0.00082 0.00094
Ti4 0.00066 -0.00036 -0.00050
Ti5 0.00166 -0.00125 0.00106
Ti6 0.00643 0.00314 0.00222
Ti7 0.00049 -0.00312 0.00189
Ti8 -0.00069 -0.00273 -0.00089
Ti9 0.00770 -0.00726 0.00314
Ti10 0.01783 -0.00171 0.00531
Ti11 0.01042 -0.00210 -0.01215
Ti12 -0.15976 0.01351 -0.03801
Ti13 0.00619 0.00231 -0.00062
Ti14 0.00421 0.00592 -0.00018
Ti15 0.00022 0.00397 -0.00111
Ti16 -0.00380 -0.00293 -0.00512
Ti17 0.00410 0.00101 0.00337
Ti18 -0.00112 -0.00278 0.00140
Ba1 -0.00228 -0.00027 0.00078
Ba2 -0.00001 0.00009 -0.00009
Ba3 0.00019 -0.00005 0.00037
Ba4 0.00043 0.00128 -0.00138
Ba5 0.00078 0.00335 -0.00043
Ba6 0.00078 -0.00083 0.00011
Ba7 -0.00160 -0.00002 0.00128
Ba8 -0.00072 0.00016 0.00007
Ba9 0.00018 0.00023 0.00140
Ba10 -0.00059 -0.00281 -0.00097
Ba11 0.00090 -0.00074 0.00094
Ba12 -0.00064 -0.00056 -0.00054
Ba13 -0.00136 0.00015 0.00054
Ba14 -0.00020 0.00011 0.00046
Ba15 0.00324 0.00061 0.00131
Ba16 0.00071 -0.00006 0.00042
Ba17 0.00043 -0.00111 -0.00191
Ba18 0.00037 -0.00015 0.00193
Ba19 -0.00035 -0.00094 0.00102
Ba20 0.00011 -0.00056 -0.00124
Ba21 -0.00088 0.00105 0.00001
Ba22 0.00099 0.00124 -0.00197
Ba23 -0.00041 -0.00180 0.00187
Ba24 0.00069 -0.00070 -0.00087

Ti12 moved by -0.01494 -0.00002 -0.00136
Si1 0.00141 0.00188 -0.00050
Si2 -0.00080 0.00006 -0.00014
Si3 0.00077 -0.00053 -0.00099
Si4 -0.00008 -0.00278 0.00091
Si5 0.00144 0.00161 0.00030
Si6 0.00051 0.00005 0.00013
Si7 0.00048 0.00063 0.00046
Si8 -0.00220 0.00045 0.00044
Si9 -0.00044 0.00059 -0.00057
Si10 0.00170 -0.00135 -0.00181
Si11 0.00112 0.00173 -0.01158
Si12 -0.03860 0.01281 0.00427
Si13 -0.00107 0.00027 0.00013
Si14 -0.00335 -0.00122 -0.00162
Si15 -0.01233 -0.02065 0.00698
Si16 -0.02681 -0.00446 -0.03262
Si17 -0.00079 0.00050 0.00054
Si18 -0.02069 0.01352 0.00524
Ti1 -0.00047 0.00107 -0.00076
Ti2 -0.00096 0.00012 -0.00096
Ti3 0.00127 0.00016 0.00172
Ti4 -0.00235 0.00166 -0.00219
Ti5 -0.00093 0.00240 0.00144
Ti6 -0.00530 -0.00374 -0.00133
Ti7 -0.00019 0.00031 -0.00389
Ti8 0.00193 0.00207 0.00042
Ti9 -0.00827 0.00534 -0.00453
Ti10 -0.01745 0.00315 -0.00709
Ti11 -0.01094 0.00249 0.01097
Ti12 0.16243 -0.01273 0.03784
Ti13 -0.00357 0.00040 0.00017
Ti14 -0.00283 -0.00451 0.00016
Ti15 -0.00013 -0.00491 0.00272
Ti16 0.00117 0.00268 0.00102
Ti17 -0.00497 -0.00243 -0.00194
Ti18 -0.00086 0.00173 0.00344
Ba1 -0.00259 -0.00042 0.00088
Ba2 -0.00021 0.00004 0.00020
Ba3 -0.00010 0.00048 -0.00013
Ba4 -0.00034 0.00027 -0.00211
Ba5 0.00098 0.00322 -0.00025
Ba6 0.00055 -0.00095 0.00011
Ba7 -0.00210 0.00016 0.00072
Ba8 0.00039 0.00112 -0.00068
Ba9 0.00020 0.00018 0.00132
Ba10 -0.00058 -0.00314 -0.00070
Ba11 -0.00028 -0.00031 -0.00079
Ba12 0.00032 -0.00067 -0.00114
Ba13 -0.00209 0.00037 0.00091
Ba14 -0.00013 0.00007 0.00044
Ba15 -0.00266 -0.00071 -0.00164
Ba16 -0.00031 0.00035 -0.00207
Ba17 0.00014 -0.00105 -0.00090
Ba18 0.00035 -0.00018 0.00191
Ba19 0.00073 0.00021 0.00027
Ba20 -0.00045 -0.00047 -0.00059
Ba21 -0.00070 0.00107 -0.00002
Ba22 0.00103 0.00141 -0.00151
Ba23 0.00109 0.00096 -0.00020
Ba24 -0.00109 -0.00039 -0.00085

Ti12 moved by 0.00016 0.01495 0.00123
Si1 0.00151 0.00166 -0.00048
Si2 0.00001 -0.00004 -0.00037
Si3 -0.00070 -0.00018 -0.00006
Si4 0.00004 -0.00225 0.00088
Si5 0.00079 0.00188 -0.00086
Si6 0.00121 -0.00050 0.00084
Si7 0.00022 0.00123 0.00094
Si8 -0.00186 0.00020 0.00078
Si9 0.00005 0.00113 0.00009
Si10 0.00153 -0.00141 -0.00113
Si11 0.00188 0.00008 0.01623
Si12 -0.01114 0.00705 -0.00054
Si13 -0.00163 -0.00083 0.00112
Si14 -0.00189 0.00002 0.00068
Si15 0.02457 0.03935 -0.00477
Si16 0.00716 -0.00173 0.00684
Si17 0.00012 0.00058 0.00033
Si18 -0.01413 0.01258 0.00442
Ti1 0.00043 0.00026 -0.00124
Ti2 0.00020 -0.00085 0.00125
Ti3 0.00071 0.00130 0.00128
Ti4 -0.00218 0.00197 -0.00129
Ti5 -0.00075 0.00361 0.00243
Ti6 -0.00132 0.00193 0.00290
Ti7 -0.00223 -0.00508 -0.00140
Ti8 0.00088 -0.00002 -0.00251
Ti9 0.00161 0.00091 0.00171
Ti10 0.00901 0.00599 0.00411
Ti11 0.00135 0.00116 -0.00853
Ti12 0.00959 -0.12845 -0.01705
Ti13 0.00253 0.01425 -0.00620
Ti14 -0.00915 0.01735 0.00959
Ti15 -0.00266 0.01524 0.00357
Ti16 -0.00545 -0.00333 -0.00557
Ti17 -0.00700 0.00749 -0.00874
Ti18 0.00185 0.00310 0.00257
Ba1 -0.00253 -0.00025 0.00088
Ba2 -0.00002 -0.00010 0.00000
Ba3 -0.00009 0.00098 0.00009
Ba4 0.00020 0.00092 -0.00203
Ba5 0.00074 0.00347 -0.00049
Ba6 0.00076 -0.00084 0.00009
Ba7 -0.00253 -0.00032 0.00146
Ba8 -0.00076 0.00124 -0.00074
Ba9 0.00021 0.00020 0.00119
Ba10 -0.00041 -0.00273 -0.00077
Ba11 0.00118 -0.00051 0.00054
Ba12 -0.00021 -0.00041 -0.00067
Ba13 -0.00194 0.00010 0.00080
Ba14 -0.00030 -0.00002 0.00059
Ba15 -0.00067 0.00169 0.00024
Ba16 -0.00019 0.00003 -0.00120
Ba17 0.00031 -0.00144 -0.00173
Ba18 0.00039 -0.00007 0.00190
Ba19 -0.00030 0.00012 0.00034
Ba20 0.00051 0.00026 -0.00046
Ba21 -0.00092 0.00113 0.00027
Ba22 0.00093 0.00130 -0.00186
Ba23 -0.00002 -0.00041 0.00102
Ba24 0.00050 0.00000 -0.00127

Ti12 moved by -0.00016 -0.01495 -0.00123
Si1 0.00144 0.00199 -0.00043
Si2 -0.00075 0.00031 0.00006
Si3 0.00129 -0.00048 -0.00088
Si4 -0.00035 -0.00291 0.00110
Si5 -0.00050 -0.00122 0.00062
Si6 -0.00105 -0.00055 -0.00008
Si7 0.00004 0.00042 -0.00011
Si8 0.00125 -0.00059 -0.00055
Si9 -0.00019 -0.00125 -0.00091
Si10 0.00156 -0.00138 -0.00176
Si11 -0.00187 0.00093 -0.01291
Si12 0.01014 -0.00653 0.00055
Si13 0.00017 0.00133 0.00116
Si14 0.00295 0.00041 0.00000
Si15 -0.02333 -0.03833 0.00634
Si16 -0.00724 0.00101 -0.00715
Si17 -0.00073 -0.00142 0.00030
Si18 0.01687 -0.01256 -0.00463
Ti1 0.00013 0.00080 0.00042
Ti2 -0.00058 0.00316 -0.00065
Ti3 0.00026 -0.00035 0.00135
Ti4 0.00052 -0.00076 -0.00140
Ti5 0.00151 -0.00252 0.00005
Ti6 0.00226 -0.00258 -0.00200
Ti7 0.00264 0.00230 -0.00050
Ti8 0.00039 -0.00066 0.00197
Ti9 -0.00223 -0.00293 -0.00301
Ti10 -0.00919 -0.00463 -0.00635
Ti11 -0.00168 -0.00071 0.00673
Ti12 -0.01028 0.12762 0.01597
Ti13 -0.00008 -0.01072 0.00544
Ti14 0.01053 -0.01541 -0.00905
Ti15 0.00291 -0.01689 -0.00219
Ti16 0.00276 0.00294 0.00147
Ti17 0.00613 -0.00883 0.01051
Ti18 -0.00389 -0.00399 0.00227
Ba1 -0.00236 -0.00043 0.00080
Ba2 -0.00020 0.00023 0.00011
Ba3 0.00018 -0.00052 0.00015
Ba4 -0.00012 0.00062 -0.00147
Ba5 0.00101 0.00313 -0.00019
Ba6 0.00057 -0.00094 0.00013
Ba7 -0.00114 0.00048 0.00055
Ba8 0.00044 0.00004 0.00013
Ba9 0.00017 0.00022 0.00153
Ba10 -0.00073 -0.00321 -0.00091
Ba11 -0.00053 -0.00056 -0.00035
Ba12 -0.00012 -0.00082 -0.00102
Ba13 -0.00151 0.00042 0.00064
Ba14 -0.00003 0.00019 0.00030
Ba15 0.00128 -0.00175 -0.00041
Ba16 0.00054 0.00025 -0.00048
Ba17 0.00026 -0.00075 -0.00111
Ba18 0.00033 -0.00025 0.00194
Ba19 0.00067 -0.00089 0.00092
Ba20 -0.00080 -0.00128 -0.00134
Ba21 -0.00066 0.00100 -0.00028
Ba22 0.00108 0.00135 -0.00163
Ba23 0.00066 -0.00043 0.00065
Ba24 -0.00083 -0.00110 -0.00042

Ti12 moved by 0.00254 0.00424 0.01416
Si1 0.00152 0.00172 -0.00045
Si2 0.00023 -0.00003 -0.00035
Si3 -0.00071 -0.00008 0.00002
Si4 -0.00014 -0.00199 0.00065
Si5 -0.00071 -0.00093 -0.00082
Si6 0.00069 -0.00053 0.00055
Si7 0.00026 0.00093 0.00086
Si8 0.00074 0.00007 0.00050
Si9 0.00113 -0.00032 -0.00056
Si10 0.00161 -0.00130 -0.00086
Si11 0.00280 0.00860 0.05682
Si12 0.00811 -0.00107 -0.00234
Si13 0.00124 -0.00244 0.00589
Si14 -0.00291 0.00120 0.00212
Si15 0.00879 0.01329 -0.00196
Si16 0.03212 0.00357 0.04456
Si17 0.00000 -0.00010 0.00030
Si18 -0.00124 -0.00018 0.00559
Ti1 -0.00035 -0.00042 -0.00106
Ti2 -0.00029 -0.00029 0.00127
Ti3 0.00007 0.00060 0.00144
Ti4 -0.00393 0.00452 0.00029
Ti5 0.00203 -0.00074 0.00288
Ti6 0.00144 -0.00042 0.00001
Ti7 0.00018 -0.00366 -0.00017
Ti8 0.00075 -0.00038 -0.00227
Ti9 -0.00054 -0.00206 0.00281
Ti10 0.01107 0.00090 0.00680
Ti11 -0.00649 -0.00050 0.00619
Ti12 -0.04404 -0.03647 -0.15721
Ti13 -0.00212 0.00188 0.00743
Ti14 -0.00572 0.01347 0.01275
Ti15 -0.00063 0.00851 0.00266
Ti16 -0.00410 -0.00663 -0.00567
Ti17 0.00488 -0.00252 0.00559
Ti18 -0.00008 0.00112 0.00201
Ba1 -0.00257 -0.00047 0.00084
Ba2 -0.00005 -0.00012 0.00007
Ba3 -0.00007 0.00053 0.00009
Ba4 0.00012 0.00102 -0.00202
Ba5 0.00073 0.00354 -0.00046
Ba6 0.00056 -0.00093 0.00019
Ba7 -0.00178 0.00007 0.00041
Ba8 -0.00021 0.00037 -0.00023
Ba9 0.00018 0.00016 0.00130
Ba10 -0.00028 -0.00271 -0.00083
Ba11 0.00137 -0.00042 0.00098
Ba12 -0.00040 -0.00032 -0.00116
Ba13 -0.00150 -0.00003 0.00077
Ba14 -0.00039 0.00008 0.00061
Ba15 -0.00062 0.00084 0.00372
Ba16 -0.00123 0.00155 -0.00105
Ba17 0.00030 -0.00146 -0.00228
Ba18 0.00040 -0.00003 0.00194
Ba19 -0.00136 0.00061 0.00212
Ba20 0.00165 -0.00111 -0.00023
Ba21 -0.00077 0.00106 0.00019
Ba22 0.00094 0.00136 -0.00188
Ba23 0.00064 -0.00010 -0.00021
Ba24 -0.00135 -0.00080 0.00087

Ti12 moved by -0.00254 -0.00424 -0.01416
Si1 0.00144 0.00193 -0.00046
Si2 -0.00098 0.00024 0.00007
Si3 0.00128 -0.00060 -0.00096
Si4 -0.00016 -0.00317 0.00131
Si5 0.00099 0.00165 0.00059
Si6 -0.00041 -0.00046 0.00019
Si7 -0.00001 0.00075 -0.00003
Si8 -0.00134 -0.00043 -0.00019
Si9 -0.00125 0.00015 -0.00027
Si10 0.00147 -0.00148 -0.00206
Si11 -0.00235 -0.00675 -0.05046
Si12 -0.00880 0.00148 0.00261
Si13 -0.00266 0.00312 -0.00375
Si14 0.00404 -0.00076 -0.00145
Si15 -0.00885 -0.01427 0.00373
Si16 -0.03434 -0.00450 -0.04747
Si17 -0.00066 -0.00082 0.00039
Si18 0.00336 0.00066 -0.00556
Ti1 0.00093 0.00149 0.00021
Ti2 -0.00012 0.00254 -0.00068
Ti3 0.00088 0.00036 0.00124
Ti4 0.00220 -0.00325 -0.00295
Ti5 -0.00139 0.00200 -0.00047
Ti6 -0.00035 -0.00028 0.00087
Ti7 0.00018 0.00082 -0.00184
Ti8 0.00046 -0.00022 0.00169
Ti9 -0.00016 0.00022 -0.00388
Ti10 -0.01092 0.00047 -0.00895
Ti11 0.00587 0.00064 -0.00795
Ti12 0.04678 0.03734 0.15551
Ti13 0.00442 0.00118 -0.00776
Ti14 0.00723 -0.01178 -0.01270
Ti15 0.00079 -0.00986 -0.00095
Ti16 0.00141 0.00616 0.00134
Ti17 -0.00583 0.00098 -0.00439
Ti18 -0.00194 -0.00205 0.00286
Ba1 -0.00231 -0.00020 0.00083
Ba2 -0.00016 0.00025 0.00004
Ba3 0.00018 -0.00010 0.00014
Ba4 -0.00001 0.00054 -0.00147
Ba5 0.00103 0.00304 -0.00022
Ba6 0.00077 -0.00085 0.00003
Ba7 -0.00189 0.00009 0.00158
Ba8 -0.00012 0.00088 -0.00037
Ba9 0.00020 0.00025 0.00143
Ba10 -0.00089 -0.00324 -0.00084
Ba11 -0.00073 -0.00064 -0.00083
Ba12 0.00004 -0.00090 -0.00051
Ba13 -0.00194 0.00055 0.00068
Ba14 0.00005 0.00009 0.00028
Ba15 0.00121 -0.00094 -0.00396
Ba16 0.00156 -0.00121 -0.00056
Ba17 0.00027 -0.00072 -0.00053
Ba18 0.00033 -0.00029 0.00191
Ba19 0.00181 -0.00141 -0.00104
Ba20 -0.00191 0.00010 -0.00155
Ba21 -0.00081 0.00107 -0.00018
Ba22 0.00107 0.00128 -0.00161
Ba23 0.00009 -0.00077 0.00188
Ba24 0.00095 -0.00034 -0.00253

Ti13 moved by 0.01494 0.00002 0.00136
Si1 0.00163 0.00199 -0.00074
Si2 -0.00063 0.00054 -0.00003
Si3 0.00009 -0.00067 -0.00078
Si4 0.00004 -0.00180 0.00095
Si5 0.00052 0.00041 -0.00007
Si6 0.00008 -0.00028 0.00063
Si7 0.00057 0.00126 0.00049
Si8 -0.00068 -0.00028 -0.00020
Si9 0.00485 -0.00675 -0.00426
Si10 0.00144 -0.00176 -0.00140
Si11 0.00090 0.00133 0.00058
Si12 0.02681 0.02143 -0.01454
Si13 0.00868 0.00265 0.00517
Si14 0.00127 0.00094 -0.00088
Si15 0.04013 -0.00593 0.02090
Si16 0.00786 0.00826 0.00092
Si17 -0.00059 -0.00052 0.00073
Si18 0.00099 -0.00050 0.00053
Ti1 0.00032 0.00069 -0.00044
Ti2 -0.00111 0.00229 0.00109
Ti3 0.00235 -0.00086 -0.00195
Ti4 0.00022 -0.00038 -0.00138
Ti5 -0.00007 0.00066 0.00165
Ti6 0.00131 0.00370 0.01226
Ti7 0.00028 -0.00084 -0.00108
Ti8 0.00085 -0.00326 -0.00226
Ti9 0.00280 0.00325 -0.00201
Ti10 0.00541 -0.00009 0.00160
Ti11 -0.00298 0.00041 0.00271
Ti12 0.00596 0.00167 -0.00443
Ti13 -0.11667 -0.02624 -0.01316
Ti14 0.00120 0.00389 0.00227
Ti15 -0.00056 0.00070 0.00046
Ti16 0.00456 -0.00165 -0.00439
Ti17 -0.00019 -0.00268 0.00251
Ti18 0.00019 -0.00079 0.00373
Ba1 -0.00232 -0.00048 0.00122
Ba2 0.00002 0.00010 0.00001
Ba3 0.00036 -0.00030 0.00099
Ba4 -0.00009 0.00064 -0.00176
Ba5 0.00042 0.00320 -0.00052
Ba6 0.00058 -0.00090 0.00016
Ba7 0.00102 -0.00442 0.00511
Ba8 -0.00040 0.00057 -0.00028
Ba9 0.00016 0.00020 0.00132
Ba10 -0.00041 -0.00273 -0.00086
Ba11 0.00033 -0.00110 -0.00024
Ba12 -0.00029 -0.00025 -0.00062
Ba13 -0.00179 0.00040 0.00107
Ba14 -0.00014 0.00009 0.00073
Ba15 0.00118 0.00165 -0.00113
Ba16 0.00038 0.00008 -0.00130
Ba17 0.00047 -0.00123 -0.00225
Ba18 0.00033 -0.00023 0.00183
Ba19 -0.00035 0.00095 0.00065
Ba20 -0.00112 -0.00036 -0.00158
Ba21 -0.00077 0.00108 -0.00004
Ba22 0.00111 0.00118 -0.00161
Ba23 0.00351 0.00138 -0.00457
Ba24 0.00002 -0.00028 -0.00148

Ti13 moved by -0.01494 -0.00002 -0.00136
Si1 0.00133 0.00166 -0.00017
Si2 -0.00014 -0.00031 -0.00029
Si3 0.00049 -0.00002 -0.00015
Si4 -0.00035 -0.00335 0.00103
Si5 -0.00027 0.00027 -0.00016
Si6 0.00018 -0.00073 0.00008
Si7 -0.00034 0.00039 0.00032
Si8 0.00007 -0.00015 0.00052
Si9 -0.00487 0.00669 0.00358
Si10 0.00164 -0.00101 -0.00151
Si11 -0.00084 -0.00027 0.00261
Si12 -0.02814 -0.02183 0.01542
Si13 -0.01006 -0.00210 -0.00284
Si14 -0.00022 -0.00054 0.00159
Si15 -0.03791 0.00469 -0.01731
Si16 -0.00796 -0.00911 -0.00136
Si17 -0.00007 -0.00038 -0.00008
Si18 0.00088 0.00100 -0.00048
Ti1 0.00018 0.00033 -0.00044
Ti2 0.00073 -0.00003 -0.00045
Ti3 -0.00139 0.00187 0.00455
Ti4 -0.00193 0.00161 -0.00129
Ti5 0.00077 0.00053 0.00079
Ti6 -0.00040 -0.00440 -0.01138
Ti7 0.00011 -0.00190 -0.00086
Ti8 0.00037 0.00268 0.00186
Ti9 -0.00347 -0.00511 0.00081
Ti10 -0.00575 0.00138 -0.00369
Ti11 0.00284 -0.00008 -0.00451
Ti12 -0.00446 -0.00045 0.00352
Ti13 0.11685 0.03030 0.00984
Ti14 0.00043 -0.00265 -0.00248
Ti15 0.00073 -0.00161 0.00110
Ti16 -0.00713 0.00126 0.00038
Ti17 -0.00077 0.00147 -0.00122
Ti18 -0.00209 -0.00017 0.00109
Ba1 -0.00255 -0.00021 0.00045
Ba2 -0.00023 0.00002 0.00010
Ba3 -0.00027 0.00074 -0.00075
Ba4 0.00018 0.00090 -0.00173
Ba5 0.00134 0.00339 -0.00016
Ba6 0.00075 -0.00088 0.00006
Ba7 -0.00461 0.00460 -0.00314
Ba8 0.00006 0.00071 -0.00033
Ba9 0.00022 0.00022 0.00141
Ba10 -0.00074 -0.00323 -0.00082
Ba11 0.00032 0.00006 0.00038
Ba12 -0.00003 -0.00099 -0.00107
Ba13 -0.00166 0.00010 0.00034
Ba14 -0.00019 0.00008 0.00016
Ba15 -0.00062 -0.00185 0.00095
Ba16 -0.00004 0.00022 -0.00036
Ba17 0.00010 -0.00095 -0.00058
Ba18 0.00039 -0.00009 0.00201
Ba19 0.00071 -0.00170 0.00066
Ba20 0.00082 -0.00065 -0.00022
Ba21 -0.00081 0.00104 0.00004
Ba22 0.00090 0.00148 -0.00188
Ba23 -0.00269 -0.00214 0.00626
Ba24 -0.00041 -0.00083 -0.00018

Ti13 moved by 0.00016 0.01495 0.00123
Si1 0.00158 0.00185 -0.00042
Si2 -0.00003 -0.00066 -0.00010
Si3 -0.00069 0.00023 -0.00070
Si4 -0.00047 -0.00203 0.00081
Si5 0.00051 0.00007 0.00014
Si6 0.00042 0.00021 0.00034
Si7 0.00192 0.00187 0.00116
Si8 -0.00081 -0.00095 0.00008
Si9 -0.00703 0.02831 0.01714
Si10 0.00154 -0.00129 -0.00170
Si11 -0.00046 0.00011 0.00110
Si12 0.02589 0.01969 -0.01580
Si13 0.00095 0.00813 0.01031
Si14 -0.00046 0.00018 0.00195
Si15 -0.00257 0.00471 0.00033
Si16 0.00870 0.03412 0.00140
Si17 -0.00109 -0.00007 -0.00008
Si18 0.00153 0.00011 0.00013
Ti1 -0.00130 0.00141 -0.00062
Ti2 -0.00020 0.00271 0.00006
Ti3 -0.00063 0.00128 0.00529
Ti4 -0.00163 0.00148 -0.00104
Ti5 0.00070 -0.00010 0.00124
Ti6 0.00569 0.00135 -0.00143
Ti7 -0.00038 -0.00099 -0.00112
Ti8 -0.00071 0.00130 -0.00170
Ti9 0.00078 0.00673 -0.00110
Ti10 -0.00317 0.00250 -0.00319
Ti11 0.00306 0.00404 -0.00603
Ti12 0.00194 0.01255 -0.00332
Ti13 -0.02826 -0.13115 0.00313
Ti14 -0.00134 0.00333 0.00141
Ti15 0.00071 -0.00102 0.00102
Ti16 -0.00006 -0.00078 0.00008
Ti17 -0.00081 0.00039 0.00074
Ti18 -0.00154 0.00084 0.00089
Ba1 -0.00224 -0.00006 0.00058
Ba2 -0.00006 0.00013 0.00001
Ba3 -0.00011 -0.00333 0.00088
Ba4 0.00029 0.00101 -0.00165
Ba5 0.00080 0.00335 -0.00011
Ba6 0.00063 -0.00090 0.00016
Ba7 -0.00436 0.00191 -0.00270
Ba8 -0.00010 0.00041 -0.00037
Ba9 0.00014 0.00016 0.00157
Ba10 -0.00080 -0.00320 -0.00057
Ba11 0.00021 0.00146 0.00020
Ba12 -0.00053 -0.00068 -0.00123
Ba13 -0.00246 0.00033 0.00055
Ba14 -0.00023 0.00004 0.00019
Ba15 -0.00020 0.00152 -0.00257
Ba16 0.00000 0.00044 -0.00113
Ba17 0.00022 -0.00099 -0.00061
Ba18 0.00040 -0.00029 0.00193
Ba19 0.00045 -0.00034 -0.00046
Ba20 0.00061 -0.00151 -0.00095
Ba21 -0.00073 0.00106 0.00014
Ba22 0.00091 0.00117 -0.00177
Ba23 0.00524 -0.00102 -0.00192
Ba24 -0.00036 -0.00110 -0.00060

Ti13 moved by -0.00016 -0.01495 -0.00123
Si1 0.00138 0.00180 -0.00049
Si2 -0.00073 0.00090 -0.00020
Si3 0.00127 -0.00092 -0.00026
Si4 0.00015 -0.00313 0.00115
Si5 -0.00025 0.00061 -0.00037
Si6 -0.00017 -0.00124 0.00038
Si7 -0.00166 -0.00020 -0.00034
Si8 0.00021 0.00052 0.00020
Si9 0.00635 -0.02682 -0.01677
Si10 0.00154 -0.00149 -0.00118
Si11 0.00056 0.00098 0.00215
Si12 -0.02757 -0.01949 0.01648
Si13 -0.00244 -0.00786 -0.00841
Si14 0.00155 0.00028 -0.00131
Si15 0.00240 -0.00566 0.00141
Si16 -0.00963 -0.03751 -0.00240
Si17 0.00042 -0.00082 0.00070
Si18 0.00035 0.00032 -0.00008
Ti1 0.00179 -0.00028 -0.00013
Ti2 -0.00016 -0.00047 0.00057
Ti3 0.00155 -0.00028 -0.00259
Ti4 -0.00006 -0.00025 -0.00164
Ti5 0.00003 0.00125 0.00120
Ti6 -0.00476 -0.00201 0.00240
Ti7 0.00076 -0.00180 -0.00081
Ti8 0.00191 -0.00187 0.00114
Ti9 -0.00150 -0.00876 -0.00011
Ti10 0.00301 -0.00116 0.00096
Ti11 -0.00324 -0.00373 0.00432
Ti12 -0.00051 -0.01194 0.00245
Ti13 0.03310 0.13608 -0.00480
Ti14 0.00293 -0.00208 -0.00156
Ti15 -0.00059 0.00015 0.00049
Ti16 -0.00251 0.00044 -0.00399
Ti17 -0.00011 -0.00155 0.00055
Ti18 -0.00056 -0.00161 0.00389
Ba1 -0.00263 -0.00064 0.00110
Ba2 -0.00015 -0.00001 0.00009
Ba3 0.00022 0.00384 -0.00062
Ba4 -0.00020 0.00054 -0.00184
Ba5 0.00094 0.00325 -0.00058
Ba6 0.00069 -0.00088 0.00006
Ba7 0.00075 -0.00181 0.00468
Ba8 -0.00023 0.00086 -0.00024
Ba9 0.00023 0.00026 0.00115
Ba10 -0.00033 -0.00273 -0.00112
Ba11 0.00043 -0.00255 -0.00007
Ba12 0.00021 -0.00056 -0.00045
Ba13 -0.00102 0.00017 0.00089
Ba14 -0.00010 0.00013 0.00070
Ba15 0.00080 -0.00165 0.00239
Ba16 0.00033 -0.00012 -0.00054
Ba17 0.00036 -0.00122 -0.00222
Ba18 0.00032 -0.00004 0.00191
Ba19 -0.00012 -0.00042 0.00179
Ba20 -0.00090 0.00048 -0.00086
Ba21 -0.00084 0.00107 -0.00015
Ba22 0.00109 0.00148 -0.00171
Ba23 -0.00462 0.00015 0.00372
Ba24 -0.00004 0.00000 -0.00108

Ti13 moved by 0.00254 0.00424 0.01416
Si1 0.00156 0.00183 -0.00041
Si2 -0.00038 -0.00015 0.00018
Si3 -0.00071 -0.00007 0.00029
Si4 -0.00025 -0.00288 0.00082
Si5 0.00082 0.00030 -0.00010
Si6 -0.00045 -0.00081 0.00043
Si7 0.00172 0.00063 0.00001
Si8 -0.00056 -0.00025 0.00020
Si9 -0.00435 0.01610 0.01107
Si10 0.00166 -0.00132 -0.00153
Si11 0.00205 0.00007 0.00226
Si12 -0.00549 -0.00712 0.00919
Si13 0.00108 0.00876 0.03407
Si14 -0.00207 -0.00117 0.00183
Si15 0.02540 -0.00140 0.02177
Si16 0.00583 0.02033 0.00313
Si17 -0.00060 0.00166 0.00218
Si18 0.00180 0.00027 0.00045
Ti1 -0.00008 0.00091 0.00005
Ti2 -0.00082 0.00333 0.00094
Ti3 0.00082 0.00021 0.00330
Ti4 -0.00078 0.00131 -0.00185
Ti5 -0.00007 0.00048 0.00114
Ti6 0.00219 0.00033 0.00813
Ti7 0.00047 -0.00128 -0.00114
Ti8 -0.00212 0.00223 0.00107
Ti9 0.00108 0.00047 0.00010
Ti10 0.00128 0.00011 0.00222
Ti11 -0.00238 -0.00172 0.00064
Ti12 0.00077 -0.00181 0.00727
Ti13 -0.02510 -0.02561 -0.14047
Ti14 -0.00113 -0.00217 0.02424
Ti15 0.00008 -0.00125 0.00003
Ti16 0.00301 -0.00008 -0.00004
Ti17 -0.00030 -0.00213 0.00006
Ti18 -0.00286 -0.00289 0.00238
Ba1 -0.00265 -0.00011 0.00073
Ba2 0.00000 0.00012 -0.00011
Ba3 0.00019 0.00034 0.00108
Ba4 0.00018 0.00075 -0.00177
Ba5 0.00132 0.00304 -0.00036
Ba6 0.00063 -0.00091 0.00000
Ba7 0.00286 -0.00628 0.00430
Ba8 -0.00006 0.00032 -0.00062
Ba9 0.00005 0.00019 0.00156
Ba10 -0.00068 -0.00341 -0.00039
Ba11 0.00044 0.00133 0.00110
Ba12 -0.00023 -0.00054 -0.00123
Ba13 -0.00238 0.00055 0.00139
Ba14 -0.00021 -0.00004 0.00035
Ba15 0.00067 0.00145 -0.00112
Ba16 0.00010 0.00015 -0.00093
Ba17 0.00054 -0.00084 -0.00021
Ba18 0.00039 -0.00027 0.00182
Ba19 0.00156 -0.00112 0.00019
Ba20 -0.00020 -0.00071 -0.00041
Ba21 -0.00076 0.00106 0.00009
Ba22 0.00089 0.00121 -0.00182
Ba23 -0.00369 -0.00124 0.00333
Ba24 -0.00007 -0.00026 -0.00088

Ti13 moved by -0.00254 -0.00424 -0.01416
Si1 0.00140 0.00182 -0.00048
Si2 -0.00038 0.00036 -0.00049
Si3 0.00129 -0.00063 -0.00121
Si4 -0.00005 -0.00230 0.00115
Si5 -0.00055 0.00038 -0.00015
Si6 0.00071 -0.00019 0.00027
Si7 -0.00147 0.00105 0.00078
Si8 -0.00005 -0.00017 0.00010
Si9 0.00387 -0.01529 -0.01140
Si10 0.00144 -0.00147 -0.00136
Si11 -0.00194 0.00096 0.00098
Si12 0.00467 0.00770 -0.00926
Si13 -0.00267 -0.00939 -0.03445
Si14 0.00300 0.00159 -0.00112
Si15 -0.02439 0.00024 -0.01936
Si16 -0.00621 -0.02179 -0.00354
Si17 -0.00001 -0.00243 -0.00142
Si18 0.00007 0.00021 -0.00042
Ti1 0.00056 0.00018 -0.00084
Ti2 0.00042 -0.00105 -0.00028
Ti3 0.00017 0.00077 -0.00068
Ti4 -0.00092 -0.00007 -0.00083
Ti5 0.00075 0.00068 0.00128
Ti6 -0.00112 -0.00099 -0.00724
Ti7 -0.00008 -0.00150 -0.00080
Ti8 0.00334 -0.00280 -0.00145
Ti9 -0.00165 -0.00233 -0.00137
Ti10 -0.00155 0.00121 -0.00437
Ti11 0.00222 0.00202 -0.00228
Ti12 0.00073 0.00299 -0.00838
Ti13 0.02697 0.02945 0.13977
Ti14 0.00261 0.00337 -0.02298
Ti15 0.00007 0.00040 0.00152
Ti16 -0.00550 -0.00030 -0.00383
Ti17 -0.00060 0.00089 0.00126
Ti18 0.00088 0.00197 0.00248
Ba1 -0.00223 -0.00057 0.00094
Ba2 -0.00022 0.00000 0.00021
Ba3 -0.00009 0.00013 -0.00082
Ba4 -0.00010 0.00079 -0.00174
Ba5 0.00044 0.00356 -0.00034
Ba6 0.00069 -0.00087 0.00022
Ba7 -0.00653 0.00644 -0.00227
Ba8 -0.00027 0.00095 0.00002
Ba9 0.00032 0.00022 0.00116
Ba10 -0.00047 -0.00253 -0.00131
Ba11 0.00020 -0.00243 -0.00100
Ba12 -0.00010 -0.00072 -0.00049
Ba13 -0.00105 -0.00002 0.00007
Ba14 -0.00012 0.00021 0.00053
Ba15 -0.00010 -0.00158 0.00092
Ba16 0.00025 0.00016 -0.00072
Ba17 0.00004 -0.00136 -0.00264
Ba18 0.00033 -0.00006 0.00203
Ba19 -0.00126 0.00041 0.00112
Ba20 -0.00011 -0.00031 -0.00142
Ba21 -0.00081 0.00106 -0.00011
Ba22 0.00112 0.00145 -0.00166
Ba23 0.00432 0.00035 -0.00149
Ba24 -0.00031 -0.00083 -0.00080

Ti14 moved by 0.01494 0.00002 0.00136
Si1 0.00141 0.00184 -0.00051
Si2 -0.00065 -0.00101 -0.00025
Si3 0.00042 0.00000 -0.00087
Si4 0.00031 -0.00256 0.00103
Si5 0.00011 0.00100 -0.00034
Si6 0.00032 -0.00131 -0.00050
Si7 -0.00034 0.00100 -0.00020
Si8 0.00180 0.00018 -0.00017
Si9 0.00301 -0.00600 0.00471
Si10 0.00160 -0.00139 -0.00143
Si11 0.01331 -0.02072 0.01444
Si12 0.01515 0.02169 0.01832
Si13 -0.00194 0.00079 0.00149
Si14 0.04274 0.00216 -0.01253
Si15 0.02434 0.00078 -0.01424
Si16 -0.00021 -0.00109 -0.00007
Si17 0.00548 0.01341 0.01068
Si18 0.00177 0.00001 0.00040
Ti1 0.00198 0.00151 -0.00254
Ti2 0.00330 0.00500 0.00248
Ti3 0.00145 -0.00084 0.00329
Ti4 -0.00129 0.00101 -0.00174
Ti5 0.00089 0.00019 0.00163
Ti6 0.00875 -0.00080 -0.00464
Ti7 0.00102 -0.00136 -0.00068
Ti8 0.00786 -0.00486 -0.00017
Ti9 0.00054 -0.00139 -0.00098
Ti10 0.00259 0.00580 -0.00005
Ti11 0.00133 0.00051 -0.00053
Ti12 0.00462 -0.00814 -0.00423
Ti13 0.00181 -0.00073 0.00074
Ti14 -0.15536 -0.01291 -0.01861
Ti15 -0.00022 -0.00069 0.00063
Ti16 0.00719 0.00801 -0.00009
Ti17 -0.00166 -0.00035 0.00275
Ti18 0.00570 -0.00019 0.00324
Ba1 -0.00238 -0.00052 0.00117
Ba2 -0.00025 -0.00003 -0.00004
Ba3 0.00065 0.00097 -0.00023
Ba4 -0.00010 0.00062 -0.00206
Ba5 0.00089 0.00344 -0.00044
Ba6 0.00066 -0.00088 0.00007
Ba7 -0.00242 0.00023 0.00109
Ba8 -0.00012 0.00076 -0.00014
Ba9 0.00024 0.00027 0.00139
Ba10 -0.00061 -0.00283 -0.00065
Ba11 0.00050 -0.00035 0.00009
Ba12 0.00127 -0.00039 -0.00125
Ba13 -0.00180 0.00014 0.00056
Ba14 -0.00017 0.00002 0.00024
Ba15 0.00043 0.00097 0.00083
Ba16 0.00108 -0.00057 -0.00015
Ba17 0.00038 -0.00099 -0.00136
Ba18 0.00034 -0.00009 0.00179
Ba19 0.00022 -0.00042 0.00070
Ba20 0.00051 0.00004 -0.00068
Ba21 -0.00075 0.00104 0.00007
Ba22 0.00098 0.00125 -0.00166
Ba23 0.00176 -0.00053 0.00082
Ba24 -0.00041 -0.00066 -0.00061

Ti14 moved by -0.01494 -0.00002 -0.00136
Si1 0.00154 0.00181 -0.00040
Si2 -0.00014 0.00120 -0.00009
Si3 0.00017 -0.00072 -0.00008
Si4 -0.00061 -0.00260 0.00094
Si5 0.00016 -0.00027 0.00010
Si6 -0.00004 0.00030 0.00123
Si7 0.00060 0.00068 0.00103
Si8 -0.00234 -0.00056 0.00049
Si9 -0.00314 0.00625 -0.00568
Si10 0.00149 -0.00139 -0.00147
Si11 -0.01291 0.02100 -0.01074
Si12 -0.01659 -0.02216 -0.01918
Si13 0.00052 -0.00013 0.00082
Si14 -0.04410 -0.00222 0.01431
Si15 -0.02319 -0.00189 0.01516
Si16 -0.00005 0.00026 -0.00034
Si17 -0.00627 -0.01408 -0.00978
Si18 0.00007 0.00050 -0.00033
Ti1 -0.00148 -0.00038 0.00160
Ti2 -0.00353 -0.00266 -0.00188
Ti3 -0.00048 0.00189 -0.00068
Ti4 -0.00046 0.00023 -0.00095
Ti5 -0.00019 0.00102 0.00081
Ti6 -0.00768 0.00007 0.00536
Ti7 -0.00063 -0.00143 -0.00127
Ti8 -0.00706 0.00464 -0.00004
Ti9 -0.00116 -0.00046 -0.00021
Ti10 -0.00322 -0.00422 -0.00225
Ti11 -0.00152 -0.00041 -0.00121
Ti12 -0.00308 0.00928 0.00313
Ti13 0.00074 0.00341 -0.00089
Ti14 0.15883 0.01544 0.01837
Ti15 0.00035 -0.00019 0.00092
Ti16 -0.00961 -0.00841 -0.00367
Ti17 0.00068 -0.00093 -0.00149
Ti18 -0.00756 -0.00060 0.00148
Ba1 -0.00250 -0.00018 0.00049
Ba2 0.00004 0.00015 0.00014
Ba3 -0.00057 -0.00050 0.00051
Ba4 0.00018 0.00092 -0.00142
Ba5 0.00086 0.00315 -0.00025
Ba6 0.00067 -0.00089 0.00015
Ba7 -0.00127 -0.00007 0.00088
Ba8 -0.00022 0.00053 -0.00043
Ba9 0.00014 0.00015 0.00134
Ba10 -0.00054 -0.00312 -0.00101
Ba11 0.00012 -0.00071 0.00003
Ba12 -0.00161 -0.00083 -0.00041
Ba13 -0.00167 0.00037 0.00089
Ba14 -0.00016 0.00015 0.00065
Ba15 0.00012 -0.00113 -0.00108
Ba16 -0.00072 0.00083 -0.00147
Ba17 0.00019 -0.00120 -0.00146
Ba18 0.00039 -0.00024 0.00205
Ba19 0.00012 -0.00029 0.00062
Ba20 -0.00080 -0.00104 -0.00125
Ba21 -0.00084 0.00109 -0.00007
Ba22 0.00103 0.00140 -0.00183
Ba23 -0.00107 -0.00034 0.00086
Ba24 0.00002 -0.00042 -0.00105

Ti14 moved by 0.00016 0.01495 0.00123
Si1 0.00135 0.00181 -0.00052
Si2 -0.00011 0.00223 -0.00068
Si3 0.00077 0.00024 -0.00211
Si4 0.00032 -0.00215 0.00052
Si5 -0.00015 0.00157 0.00079
Si6 0.00110 0.00054 0.00029
Si7 -0.00108 0.00087 0.00032
Si8 0.00056 0.00058 -0.00062
Si9 -0.00750 0.01474 -0.01429
Si10 0.00147 -0.00136 -0.00124
Si11 -0.01475 0.02492 -0.01444
Si12 0.01468 0.02107 0.02072
Si13 -0.00125 0.00079 0.00317
Si14 0.00915 0.00173 -0.00260
Si15 -0.00448 -0.00232 0.00357
Si16 0.00082 0.00024 0.00231
Si17 0.01539 0.03052 0.02937
Si18 -0.00043 0.00238 -0.00072
Ti1 0.00269 -0.00370 0.00058
Ti2 -0.00103 0.00286 0.00582
Ti3 -0.00121 0.00370 -0.00042
Ti4 -0.00092 -0.00007 -0.00141
Ti5 -0.00016 0.00112 0.00127
Ti6 0.00487 0.00204 0.00127
Ti7 0.00074 -0.00222 -0.00147
Ti8 -0.01486 0.00790 0.00646
Ti9 0.00135 0.00054 0.00346
Ti10 0.00685 0.00241 0.00015
Ti11 -0.00297 0.00444 0.00126
Ti12 0.00535 0.01654 0.00795
Ti13 0.00486 0.00429 -0.00246
Ti14 -0.01306 -0.14755 -0.03683
Ti15 0.00000 -0.00263 0.00138
Ti16 -0.00910 0.00213 -0.00624
Ti17 -0.00362 0.00169 -0.00617
Ti18 0.00919 0.00526 -0.00074
Ba1 -0.00248 -0.00041 0.00108
Ba2 -0.00001 0.00009 0.00002
Ba3 0.00025 0.00010 -0.00036
Ba4 0.00046 0.00187 -0.00071
Ba5 0.00060 0.00346 -0.00041
Ba6 0.00067 -0.00086 0.00023
Ba7 -0.00213 -0.00012 0.00092
Ba8 -0.00043 0.00014 -0.00017
Ba9 0.00018 0.00027 0.00141
Ba10 -0.00046 -0.00283 -0.00097
Ba11 -0.00001 -0.00105 0.00032
Ba12 -0.00025 -0.00031 -0.00043
Ba13 -0.00165 -0.00014 0.00035
Ba14 -0.00017 0.00026 0.00072
Ba15 -0.00133 -0.00022 0.00025
Ba16 -0.00023 0.00056 -0.00022
Ba17 0.00036 -0.00119 -0.00181
Ba18 0.00034 -0.00018 0.00183
Ba19 0.00061 -0.00032 0.00118
Ba20 -0.00091 0.00039 0.00061
Ba21 -0.00077 0.00097 0.00004
Ba22 0.00117 0.00144 -0.00177
Ba23 0.00122 0.00074 0.00116
Ba24 0.00007 0.00020 -0.00099

Ti14 moved by -0.00016 -0.01495 -0.00123
Si1 0.00161 0.00184 -0.00039
Si2 -0.00063 -0.00199 0.00035
Si3 -0.00015 -0.00091 0.00116
Si4 -0.00063 -0.00299 0.00141
Si5 0.00042 -0.00089 -0.00103
Si6 -0.00082 -0.00152 0.00040
Si7 0.00131 0.00079 0.00048
Si8 -0.00121 -0.00103 0.00086
Si9 0.00706 -0.01382 0.01270
Si10 0.00161 -0.00142 -0.00166
Si11 0.01561 -0.02467 0.01854
Si12 -0.01649 -0.02118 -0.02162
Si13 -0.00016 -0.00014 -0.00086
Si14 -0.00813 -0.00116 0.00332
Si15 0.00429 0.00126 -0.00168
Si16 -0.00112 -0.00113 -0.00287
Si17 -0.01522 -0.02996 -0.02727
Si18 0.00233 -0.00190 0.00079
Ti1 -0.00219 0.00425 -0.00145
Ti2 0.00079 -0.00053 -0.00505
Ti3 0.00212 -0.00269 0.00300
Ti4 -0.00076 0.00132 -0.00125
Ti5 0.00080 0.00001 0.00119
Ti6 -0.00380 -0.00269 -0.00034
Ti7 -0.00038 -0.00053 -0.00051
Ti8 0.01541 -0.00829 -0.00673
Ti9 -0.00208 -0.00242 -0.00471
Ti10 -0.00703 -0.00112 -0.00245
Ti11 0.00258 -0.00466 -0.00292
Ti12 -0.00350 -0.01604 -0.00944
Ti13 -0.00251 -0.00165 0.00242
Ti14 0.01469 0.14916 0.03628
Ti15 0.00010 0.00176 0.00018
Ti16 0.00647 -0.00243 0.00212
Ti17 0.00275 -0.00307 0.00754
Ti18 -0.01092 -0.00595 0.00530
Ba1 -0.00240 -0.00028 0.00058
Ba2 -0.00021 0.00003 0.00008
Ba3 -0.00017 0.00041 0.00057
Ba4 -0.00038 -0.00029 -0.00273
Ba5 0.00116 0.00313 -0.00028
Ba6 0.00066 -0.00092 -0.00001
Ba7 -0.00153 0.00024 0.00113
Ba8 0.00009 0.00112 -0.00043
Ba9 0.00019 0.00015 0.00131
Ba10 -0.00069 -0.00313 -0.00070
Ba11 0.00065 -0.00004 -0.00019
Ba12 -0.00009 -0.00094 -0.00123
Ba13 -0.00181 0.00066 0.00108
Ba14 -0.00016 -0.00008 0.00018
Ba15 0.00195 0.00010 -0.00042
Ba16 0.00053 -0.00027 -0.00143
Ba17 0.00021 -0.00099 -0.00102
Ba18 0.00038 -0.00014 0.00201
Ba19 -0.00027 -0.00042 0.00012
Ba20 0.00064 -0.00142 -0.00260
Ba21 -0.00081 0.00116 -0.00005
Ba22 0.00084 0.00122 -0.00171
Ba23 -0.00053 -0.00158 0.00052
Ba24 -0.00045 -0.00132 -0.00063

Ti14 moved by 0.00254 0.00424 0.01416
Si1 0.00136 0.00175 -0.00044
Si2 -0.00043 0.00028 -0.00104
Si3 0.00087 -0.00016 -0.00124
Si4 0.00019 -0.00205 0.00091
Si5 0.00020 0.00082 0.00055
Si6 0.00090 -0.00042 0.00019
Si7 -0.00051 0.00071 0.00005
Si8 -0.00016 0.00033 -0.00013
Si9 0.00580 -0.01065 0.00500
Si10 0.00137 -0.00127 -0.00125
Si11 0.00840 -0.01572 0.00663
Si12 0.02055 0.03003 0.02260
Si13 -0.00100 0.00249 0.00513
Si14 -0.00376 -0.00087 0.00173
Si15 -0.01399 -0.00096 0.00321
Si16 0.00132 0.00178 0.00317
Si17 0.01651 0.03120 0.02220
Si18 0.00021 0.00182 -0.00074
Ti1 0.00032 -0.00146 0.00140
Ti2 0.00111 0.00456 0.00291
Ti3 0.00005 0.00213 0.00268
Ti4 -0.00076 0.00034 -0.00189
Ti5 0.00064 0.00053 0.00233
Ti6 0.00432 -0.00208 0.00389
Ti7 -0.00029 -0.00208 -0.00155
Ti8 -0.01150 0.00485 0.00683
Ti9 -0.00022 -0.00160 0.00055
Ti10 0.00340 0.00299 0.00288
Ti11 0.00072 -0.00315 0.00558
Ti12 0.00161 0.01123 0.01131
Ti13 0.00248 0.00141 0.02144
Ti14 -0.03399 -0.06589 -0.14727
Ti15 -0.00066 -0.00105 0.00041
Ti16 0.00074 0.00656 0.00347
Ti17 -0.00110 0.00184 -0.00171
Ti18 0.00115 0.00112 0.00446
Ba1 -0.00245 -0.00054 0.00103
Ba2 0.00004 0.00004 0.00002
Ba3 0.00045 0.00010 0.00024
Ba4 0.00014 0.00266 -0.00028
Ba5 0.00071 0.00352 -0.00058
Ba6 0.00063 -0.00078 0.00013
Ba7 -0.00154 -0.00037 0.00215
Ba8 -0.00013 0.00062 -0.00025
Ba9 0.00010 0.00026 0.00139
Ba10 -0.00017 -0.00284 -0.00091
Ba11 -0.00006 -0.00095 0.00043
Ba12 0.00022 0.00001 0.00059
Ba13 -0.00170 -0.00023 0.00010
Ba14 -0.00047 0.00016 0.00041
Ba15 -0.00123 0.00096 0.00153
Ba16 0.00038 -0.00103 0.00042
Ba17 0.00034 -0.00139 -0.00194
Ba18 0.00048 -0.00012 0.00173
Ba19 0.00116 -0.00070 0.00108
Ba20 -0.00241 -0.00057 0.00973
Ba21 -0.00064 0.00112 -0.00010
Ba22 0.00096 0.00152 -0.00178
Ba23 -0.00025 -0.00015 0.00135
Ba24 -0.00041 -0.00063 -0.00072

Ti14 moved by -0.00254 -0.00424 -0.01416
Si1 0.00159 0.00191 -0.00047
Si2 -0.00030 -0.00010 0.00075
Si3 -0.00029 -0.00056 0.00031
Si4 -0.00050 -0.00312 0.00106
Si5 0.00009 -0.00013 -0.00078
Si6 -0.00064 -0.00060 0.00053
Si7 0.00076 0.00095 0.00077
Si8 -0.00044 -0.00076 0.00042
Si9 -0.00588 0.01081 -0.00584
Si10 0.00171 -0.00151 -0.00166
Si11 -0.00813 0.01643 -0.00337
Si12 -0.02278 -0.03094 -0.02359
Si13 -0.00045 -0.00198 -0.00290
Si14 0.00486 0.00122 -0.00106
Si15 0.01424 -0.00009 -0.00139
Si16 -0.00161 -0.00273 -0.00379
Si17 -0.01634 -0.03025 -0.02037
Si18 0.00168 -0.00132 0.00079
Ti1 0.00025 0.00251 -0.00225
Ti2 -0.00146 -0.00224 -0.00230
Ti3 0.00092 -0.00116 0.00001
Ti4 -0.00096 0.00094 -0.00079
Ti5 0.00003 0.00070 0.00011
Ti6 -0.00347 0.00134 -0.00305
Ti7 0.00066 -0.00070 -0.00042
Ti8 0.01246 -0.00528 -0.00756
Ti9 -0.00041 -0.00019 -0.00177
Ti10 -0.00353 -0.00164 -0.00516
Ti11 -0.00090 0.00345 -0.00725
Ti12 -0.00003 -0.01037 -0.01262
Ti13 0.00004 0.00148 -0.02303
Ti14 0.03557 0.06711 0.14891
Ti15 0.00080 0.00011 0.00111
Ti16 -0.00315 -0.00668 -0.00749
Ti17 0.00016 -0.00307 0.00297
Ti18 -0.00316 -0.00206 0.00033
Ba1 -0.00242 -0.00014 0.00063
Ba2 -0.00025 0.00008 0.00008
Ba3 -0.00035 0.00037 0.00000
Ba4 -0.00006 -0.00106 -0.00320
Ba5 0.00104 0.00307 -0.00010
Ba6 0.00070 -0.00100 0.00010
Ba7 -0.00211 0.00050 -0.00017
Ba8 -0.00020 0.00065 -0.00034
Ba9 0.00028 0.00016 0.00133
Ba10 -0.00100 -0.00312 -0.00076
Ba11 0.00071 -0.00013 -0.00031
Ba12 -0.00058 -0.00126 -0.00225
Ba13 -0.00174 0.00076 0.00137
Ba14 0.00012 0.00001 0.00049
Ba15 0.00184 -0.00111 -0.00177
Ba16 -0.00008 0.00135 -0.00214
Ba17 0.00022 -0.00078 -0.00086
Ba18 0.00025 -0.00021 0.00211
Ba19 -0.00084 -0.00001 0.00024
Ba20 0.00205 -0.00054 -0.01144
Ba21 -0.00094 0.00100 0.00010
Ba22 0.00105 0.00113 -0.00170
Ba23 0.00091 -0.00072 0.00036
Ba24 0.00002 -0.00047 -0.00094

Ti15 moved by 0.01494 0.00002 0.00136
Si1 0.00140 0.00183 -0.00050
Si2 0.00098 0.00144 0.00195
Si3 0.01062 -0.02004 -0.00099
Si4 -0.00061 -0.00251 0.00014
Si5 0.00210 -0.00321 0.00835
Si6 0.03088 0.01661 0.00990
Si7 0.00209 0.00093 0.00029
Si8 0.00165 -0.00177 -0.00111
Si9 0.00014 -0.00086 -0.00001
Si10 0.00157 -0.00142 -0.00133
Si11 -0.00038 0.00194 0.00128
Si12 0.00059 0.00041 -0.00014
Si13 -0.00099 0.00052 0.00153
Si14 0.00073 -0.00020 0.00025
Si15 -0.00032 -0.00088 0.00114
Si16 0.00122 0.00308 -0.00224
Si17 -0.00087 -0.00031 0.00091
Si18 0.04471 0.02360 0.00033
Ti1 0.00268 -0.00012 -0.00101
Ti2 0.00235 -0.00016 0.00200
Ti3 0.00621 -0.00145 0.00118
Ti4 0.00119 0.00527 -0.00049
Ti5 0.00804 0.00506 0.00266
Ti6 0.00034 0.00067 0.00103
Ti7 0.00781 -0.00054 -0.00876
Ti8 -0.00099 0.00064 0.00009
Ti9 0.00419 -0.00297 0.00062
Ti10 0.00252 0.00400 0.00032
Ti11 0.00099 0.00254 0.00241
Ti12 0.00074 -0.00187 -0.00033
Ti13 0.00057 0.00211 -0.00040
Ti14 0.00053 0.00068 -0.00078
Ti15 -0.13351 -0.02919 -0.02062
Ti16 -0.00114 -0.00044 -0.00218
Ti17 0.00295 -0.00233 0.00497
Ti18 -0.00144 -0.00064 0.00239
Ba1 -0.00244 -0.00064 0.00102
Ba2 -0.00014 0.00011 -0.00006
Ba3 0.00019 -0.00017 -0.00087
Ba4 0.00019 0.00127 -0.00210
Ba5 0.00086 0.00330 -0.00039
Ba6 0.00073 -0.00091 0.00010
Ba7 -0.00130 0.00018 0.00088
Ba8 0.00103 0.00058 -0.00030
Ba9 0.00016 0.00020 0.00141
Ba10 -0.00047 -0.00301 -0.00069
Ba11 0.00070 -0.00066 -0.00043
Ba12 -0.00040 -0.00096 -0.00096
Ba13 -0.00166 0.00037 0.00053
Ba14 -0.00019 0.00003 0.00043
Ba15 0.00117 0.00032 -0.00003
Ba16 -0.00021 0.00070 -0.00033
Ba17 0.00034 -0.00098 -0.00171
Ba18 0.00039 -0.00015 0.00187
Ba19 0.00184 -0.00145 0.00123
Ba20 -0.00013 -0.00038 -0.00083
Ba21 -0.00080 0.00108 -0.00001
Ba22 0.00086 0.00127 -0.00148
Ba23 0.00013 -0.00005 0.00036
Ba24 -0.00039 -0.00047 -0.00047

Ti15 moved by -0.01494 -0.00002 -0.00136
Si1 0.00155 0.00182 -0.00041
Si2 -0.00174 -0.00123 -0.00226
Si3 -0.00984 0.01881 -0.00004
Si4 0.00031 -0.00269 0.00178
Si5 -0.00186 0.00388 -0.00849
Si6 -0.03292 -0.01863 -0.00965
Si7 -0.00175 0.00069 0.00052
Si8 -0.00230 0.00136 0.00139
Si9 -0.00022 0.00075 -0.00079
Si10 0.00151 -0.00137 -0.00157
Si11 0.00046 -0.00091 0.00188
Si12 -0.00144 0.00017 0.00017
Si13 -0.00044 0.00004 0.00073
Si14 0.00037 0.00065 0.00041
Si15 0.00015 -0.00015 0.00063
Si16 -0.00152 -0.00383 0.00182
Si17 0.00025 -0.00052 -0.00031
Si18 -0.04076 -0.02160 -0.00028
Ti1 -0.00235 0.00106 0.00016
Ti2 -0.00272 0.00231 -0.00137
Ti3 -0.00528 0.00225 0.00140
Ti4 -0.00277 -0.00402 -0.00223
Ti5 -0.00741 -0.00393 -0.00020
Ti6 0.00077 -0.00131 -0.00014
Ti7 -0.00778 -0.00236 0.00735
Ti8 0.00220 -0.00127 -0.00059
Ti9 -0.00492 0.00126 -0.00185
Ti10 -0.00272 -0.00262 -0.00254
Ti11 -0.00121 -0.00222 -0.00412
Ti12 0.00076 0.00317 -0.00072
Ti13 0.00189 0.00072 -0.00009
Ti14 0.00099 0.00054 0.00080
Ti15 0.13414 0.02841 0.02212
Ti16 -0.00150 0.00011 -0.00184
Ti17 -0.00380 0.00122 -0.00341
Ti18 -0.00058 -0.00030 0.00245
Ba1 -0.00243 -0.00005 0.00063
Ba2 -0.00007 0.00002 0.00016
Ba3 -0.00008 0.00066 0.00115
Ba4 -0.00008 0.00029 -0.00139
Ba5 0.00090 0.00329 -0.00029
Ba6 0.00060 -0.00086 0.00012
Ba7 -0.00236 -0.00004 0.00111
Ba8 -0.00134 0.00071 -0.00026
Ba9 0.00021 0.00022 0.00130
Ba10 -0.00068 -0.00294 -0.00097
Ba11 -0.00010 -0.00041 0.00054
Ba12 0.00006 -0.00027 -0.00071
Ba13 -0.00179 0.00014 0.00091
Ba14 -0.00014 0.00014 0.00046
Ba15 -0.00056 -0.00044 -0.00013
Ba16 0.00054 -0.00041 -0.00133
Ba17 0.00023 -0.00121 -0.00111
Ba18 0.00034 -0.00018 0.00198
Ba19 -0.00157 0.00075 0.00002
Ba20 -0.00017 -0.00064 -0.00099
Ba21 -0.00078 0.00104 0.00000
Ba22 0.00115 0.00139 -0.00200
Ba23 0.00055 -0.00081 0.00129
Ba24 0.00003 -0.00064 -0.00124

Ti15 moved by 0.00016 0.01495 0.00123
Si1 0.00135 0.00182 -0.00046
Si2 -0.00098 -0.00021 0.00044
Si3 -0.01392 0.03303 -0.00017
Si4 -0.00065 -0.00209 0.00152
Si5 -0.00251 0.00788 -0.01324
Si6 0.00918 0.00955 0.00512
Si7 -0.00041 0.00258 0.00091
Si8 0.00137 -0.00062 -0.00075
Si9 -0.00022 -0.00057 -0.00085
Si10 0.00155 -0.00146 -0.00140
Si11 0.00053 0.00190 0.00152
Si12 -0.00032 0.00170 0.00014
Si13 -0.00042 0.00022 0.00111
Si14 -0.00001 0.00024 0.00047
Si15 0.00069 -0.00096 0.00066
Si16 0.00061 -0.00542 0.00303
Si17 -0.00100 0.00032 -0.00004
Si18 0.02925 0.01873 0.00043
Ti1 -0.00074 0.00308 0.00054
Ti2 -0.00042 0.00628 -0.00152
Ti3 0.00403 0.00297 -0.00015
Ti4 0.00329 0.00230 -0.00072
Ti5 -0.00022 0.00326 -0.00159
Ti6 0.00137 -0.00041 0.00145
Ti7 -0.00262 0.00063 -0.00116
Ti8 0.00092 -0.00004 0.00022
Ti9 -0.00727 0.00132 -0.00318
Ti10 0.00278 0.00396 0.00146
Ti11 0.00219 -0.00425 -0.00233
Ti12 0.00464 0.01689 0.00397
Ti13 0.00241 0.00096 -0.00129
Ti14 0.00052 -0.00159 0.00006
Ti15 -0.03237 -0.11444 -0.00390
Ti16 -0.00062 -0.00166 -0.00196
Ti17 0.00154 0.00509 0.00728
Ti18 -0.00277 0.00470 0.00252
Ba1 -0.00234 -0.00007 0.00058
Ba2 -0.00008 0.00004 -0.00006
Ba3 0.00044 0.00337 0.00340
Ba4 0.00037 0.00122 -0.00186
Ba5 0.00117 0.00336 -0.00023
Ba6 0.00057 -0.00076 0.00009
Ba7 -0.00251 -0.00034 0.00090
Ba8 0.00018 -0.00009 0.00006
Ba9 0.00031 0.00026 0.00125
Ba10 -0.00078 -0.00298 -0.00079
Ba11 -0.00017 -0.00130 0.00045
Ba12 -0.00029 -0.00069 -0.00069
Ba13 -0.00174 0.00019 0.00067
Ba14 -0.00011 0.00012 0.00032
Ba15 0.00090 0.00026 0.00008
Ba16 0.00088 0.00106 -0.00071
Ba17 0.00023 -0.00115 -0.00119
Ba18 0.00035 -0.00020 0.00196
Ba19 0.00226 0.00127 -0.00111
Ba20 -0.00064 -0.00039 -0.00061
Ba21 -0.00076 0.00101 -0.00012
Ba22 0.00104 0.00126 -0.00156
Ba23 0.00084 -0.00084 0.00050
Ba24 -0.00088 -0.00032 0.00050

Ti15 moved by -0.00016 -0.01495 -0.00123
Si1 0.00161 0.00184 -0.00045
Si2 0.00023 0.00050 -0.00073
Si3 0.01594 -0.03575 -0.00080
Si4 0.00033 -0.00310 0.00046
Si5 0.00274 -0.00716 0.01336
Si6 -0.00947 -0.01063 -0.00444
Si7 0.00076 -0.00099 -0.00012
Si8 -0.00195 0.00016 0.00104
Si9 0.00010 0.00044 0.00003
Si10 0.00154 -0.00132 -0.00150
Si11 -0.00041 -0.00084 0.00165
Si12 -0.00050 -0.00110 -0.00011
Si13 -0.00100 0.00037 0.00116
Si14 0.00111 0.00021 0.00018
Si15 -0.00083 -0.00005 0.00110
Si16 -0.00078 0.00464 -0.00339
Si17 0.00038 -0.00117 0.00068
Si18 -0.02635 -0.01790 -0.00042
Ti1 0.00128 -0.00239 -0.00129
Ti2 0.00008 -0.00416 0.00207
Ti3 -0.00318 -0.00207 0.00276
Ti4 -0.00502 -0.00130 -0.00189
Ti5 0.00099 -0.00211 0.00391
Ti6 -0.00027 -0.00027 -0.00056
Ti7 0.00286 -0.00367 -0.00089
Ti8 0.00032 -0.00057 -0.00071
Ti9 0.00669 -0.00318 0.00191
Ti10 -0.00299 -0.00259 -0.00370
Ti11 -0.00239 0.00455 0.00062
Ti12 -0.00311 -0.01485 -0.00483
Ti13 -0.00001 0.00192 0.00073
Ti14 0.00106 0.00271 -0.00003
Ti15 0.03046 0.11531 0.00508
Ti16 -0.00204 0.00133 -0.00203
Ti17 -0.00261 -0.00615 -0.00570
Ti18 0.00074 -0.00572 0.00233
Ba1 -0.00255 -0.00062 0.00109
Ba2 -0.00013 0.00009 0.00016
Ba3 -0.00036 -0.00296 -0.00326
Ba4 -0.00028 0.00032 -0.00163
Ba5 0.00058 0.00323 -0.00046
Ba6 0.00075 -0.00102 0.00014
Ba7 -0.00115 0.00049 0.00109
Ba8 -0.00049 0.00137 -0.00069
Ba9 0.00007 0.00016 0.00147
Ba10 -0.00038 -0.00298 -0.00089
Ba11 0.00080 0.00024 -0.00032
Ba12 -0.00005 -0.00055 -0.00100
Ba13 -0.00172 0.00033 0.00078
Ba14 -0.00022 0.00006 0.00057
Ba15 -0.00026 -0.00036 -0.00023
Ba16 -0.00052 -0.00075 -0.00094
Ba17 0.00035 -0.00104 -0.00163
Ba18 0.00037 -0.00013 0.00189
Ba19 -0.00194 -0.00192 0.00234
Ba20 0.00034 -0.00062 -0.00121
Ba21 -0.00082 0.00111 0.00011
Ba22 0.00098 0.00139 -0.00193
Ba23 -0.00016 0.00000 0.00118
Ba24 0.00050 -0.00077 -0.00216

Ti15 moved by 0.00254 0.00424 0.01416
Si1 0.00140 0.00189 -0.00052
Si2 -0.00144 -0.00167 -0.00008
Si3 -0.00065 0.00696 -0.00016
Si4 -0.00237 -0.00144 0.00240
Si5 0.00382 -0.01326 0.02783
Si6 0.01563 0.00915 0.00615
Si7 -0.00062 0.00246 -0.00010
Si8 0.00194 -0.00030 -0.00133
Si9 -0.00034 -0.00087 -0.00103
Si10 0.00162 -0.00138 -0.00149
Si11 0.00004 0.00339 0.00137
Si12 -0.00022 0.00060 0.00017
Si13 -0.00042 0.00057 0.00080
Si14 0.00063 0.00010 0.00041
Si15 -0.00005 -0.00066 0.00117
Si16 0.00063 0.00122 -0.00001
Si17 -0.00135 0.00003 0.00032
Si18 0.01661 0.00803 0.00220
Ti1 0.00137 0.00098 0.00583
Ti2 0.00130 0.00036 0.00499
Ti3 0.00388 0.00329 -0.00029
Ti4 0.01037 -0.00075 0.00538
Ti5 -0.00346 0.00274 0.00481
Ti6 0.00115 0.00064 0.00068
Ti7 -0.00987 -0.00542 0.01230
Ti8 0.00024 -0.00110 0.00022
Ti9 -0.00009 -0.00250 0.00045
Ti10 0.00304 0.00662 0.00164
Ti11 0.00295 -0.00253 -0.00123
Ti12 -0.00006 0.00735 0.00213
Ti13 0.00124 0.00174 -0.00134
Ti14 0.00057 0.00060 -0.00060
Ti15 -0.04252 -0.03401 -0.09513
Ti16 -0.00102 -0.00039 -0.00097
Ti17 0.00709 0.00192 0.01561
Ti18 -0.00167 0.00344 0.00149
Ba1 -0.00222 0.00016 0.00067
Ba2 -0.00013 0.00012 0.00023
Ba3 -0.00031 0.00165 0.00534
Ba4 0.00070 0.00123 -0.00237
Ba5 0.00119 0.00334 -0.00045
Ba6 0.00056 -0.00088 0.00032
Ba7 -0.00298 -0.00023 0.00084
Ba8 -0.00034 -0.00027 -0.00034
Ba9 0.00032 0.00019 0.00136
Ba10 -0.00075 -0.00323 -0.00074
Ba11 -0.00156 0.00009 -0.00161
Ba12 -0.00011 -0.00112 -0.00112
Ba13 -0.00192 0.00009 0.00090
Ba14 -0.00012 0.00004 0.00044
Ba15 0.00009 -0.00025 0.00000
Ba16 0.00057 0.00111 -0.00055
Ba17 0.00028 -0.00088 -0.00154
Ba18 0.00039 -0.00024 0.00196
Ba19 -0.00303 0.00041 0.00410
Ba20 -0.00010 -0.00037 -0.00106
Ba21 -0.00082 0.00096 -0.00017
Ba22 0.00105 0.00135 -0.00162
Ba23 0.00114 -0.00100 0.00024
Ba24 -0.00129 -0.00002 0.00103

Ti15 moved by -0.00254 -0.00424 -0.01416
Si1 0.00156 0.00177 -0.00039
Si2 0.00070 0.00193 -0.00023
Si3 0.00136 -0.00769 -0.00075
Si4 0.00208 -0.00371 -0.00045
Si5 -0.00322 0.01316 -0.02700
Si6 -0.01588 -0.01036 -0.00533
Si7 0.00091 -0.00080 0.00094
Si8 -0.00246 -0.00018 0.00159
Si9 0.00024 0.00075 0.00021
Si10 0.00147 -0.00141 -0.00141
Si11 0.00005 -0.00230 0.00179
Si12 -0.00060 -0.00009 -0.00008
Si13 -0.00103 0.00000 0.00147
Si14 0.00047 0.00034 0.00023
Si15 -0.00010 -0.00037 0.00059
Si16 -0.00092 -0.00198 -0.00048
Si17 0.00069 -0.00087 0.00030
Si18 -0.01476 -0.00767 -0.00231
Ti1 -0.00089 0.00006 -0.00670
Ti2 -0.00172 0.00185 -0.00435
Ti3 -0.00293 -0.00234 0.00291
Ti4 -0.01205 0.00188 -0.00808
Ti5 0.00428 -0.00159 -0.00230
Ti6 -0.00007 -0.00129 0.00021
Ti7 0.00983 0.00246 -0.01410
Ti8 0.00098 0.00045 -0.00074
Ti9 -0.00043 0.00059 -0.00154
Ti10 -0.00323 -0.00519 -0.00392
Ti11 -0.00314 0.00287 -0.00046
Ti12 0.00147 -0.00586 -0.00305
Ti13 0.00123 0.00117 0.00082
Ti14 0.00098 0.00061 0.00064
Ti15 0.04256 0.03379 0.09462
Ti16 -0.00162 0.00003 -0.00307
Ti17 -0.00775 -0.00263 -0.01312
Ti18 -0.00038 -0.00440 0.00336
Ba1 -0.00266 -0.00085 0.00100
Ba2 -0.00008 0.00001 -0.00013
Ba3 0.00039 -0.00133 -0.00529
Ba4 -0.00060 0.00030 -0.00113
Ba5 0.00056 0.00325 -0.00024
Ba6 0.00076 -0.00090 -0.00008
Ba7 -0.00068 0.00039 0.00116
Ba8 0.00006 0.00154 -0.00024
Ba9 0.00005 0.00023 0.00136
Ba10 -0.00040 -0.00271 -0.00094
Ba11 0.00220 -0.00114 0.00169
Ba12 -0.00023 -0.00011 -0.00055
Ba13 -0.00154 0.00043 0.00054
Ba14 -0.00022 0.00013 0.00044
Ba15 0.00050 0.00012 -0.00015
Ba16 -0.00022 -0.00079 -0.00112
Ba17 0.00030 -0.00131 -0.00128
Ba18 0.00033 -0.00009 0.00189
Ba19 0.00335 -0.00106 -0.00302
Ba20 -0.00020 -0.00066 -0.00076
Ba21 -0.00076 0.00116 0.00016
Ba22 0.00096 0.00131 -0.00187
Ba23 -0.00047 0.00015 0.00145
Ba24 0.00092 -0.00107 -0.00272

Ti16 moved by 0.01494 0.00002 0.00136
Si1 0.00142 0.00183 -0.00032
Si2 0.00162 0.00026 0.00117
Si3 0.00002 -0.00129 -0.00124
Si4 -0.00035 -0.00276 0.00076
Si5 -0.00002 0.00035 -0.00036
Si6 -0.00026 0.00001 0.00043
Si7 0.00048 0.00130 0.00106
Si8 0.00029 -0.00059 0.00159
Si9 0.00221 0.00226 0.00007
Si10 0.00148 -0.00150 -0.00129
Si11 0.00785 0.00973 -0.00348
Si12 0.00257 -0.00069 0.00007
Si13 -0.00105 -0.00020 0.00064
Si14 0.04615 -0.02326 0.00353
Si15 0.00230 -0.00041 0.01002
Si16 -0.00044 0.00056 -0.00031
Si17 0.03489 -0.02247 -0.00159
Si18 -0.00005 -0.00029 -0.00035
Ti1 0.00126 -0.00077 -0.00152
Ti2 -0.00384 -0.00107 0.00180
Ti3 0.00121 -0.00209 0.00211
Ti4 -0.00092 0.00032 -0.00119
Ti5 0.00125 0.00134 0.00058
Ti6 0.00936 -0.00219 -0.00982
Ti7 -0.00039 -0.00102 -0.00230
Ti8 0.00273 -0.00113 0.00105
Ti9 -0.00011 -0.00225 -0.00120
Ti10 -0.00137 0.00169 -0.00044
Ti11 0.00939 0.00403 -0.00094
Ti12 -0.00182 -0.00367 -0.00197
Ti13 0.00648 0.00252 0.00317
Ti14 0.00910 -0.00797 0.00344
Ti15 0.00022 0.00025 0.00095
Ti16 -0.13239 0.04781 -0.00653
Ti17 0.00155 0.00055 0.00119
Ti18 0.00150 -0.00123 0.00479
Ba1 -0.00234 -0.00030 0.00089
Ba2 -0.00015 0.00028 0.00012
Ba3 -0.00052 0.00041 0.00037
Ba4 0.00011 0.00032 -0.00211
Ba5 0.00083 0.00328 -0.00045
Ba6 0.00053 -0.00093 0.00011
Ba7 -0.00164 -0.00018 0.00194
Ba8 0.00063 0.00062 -0.00069
Ba9 0.00010 0.00036 0.00152
Ba10 -0.00052 -0.00308 -0.00086
Ba11 0.00018 -0.00057 0.00010
Ba12 -0.00110 -0.00071 -0.00008
Ba13 -0.00159 0.00040 0.00082
Ba14 -0.00019 0.00014 0.00009
Ba15 -0.00001 -0.00036 -0.00072
Ba16 0.00105 0.00134 -0.00194
Ba17 0.00031 -0.00105 -0.00138
Ba18 0.00033 -0.00026 0.00185
Ba19 0.00054 0.00027 0.00093
Ba20 0.00110 -0.00046 -0.00142
Ba21 -0.00054 0.00119 -0.00026
Ba22 0.00108 0.00137 -0.00172
Ba23 0.00016 -0.00058 0.00013
Ba24 -0.00066 0.00057 -0.00082

Ti16 moved by -0.01494 -0.00002 -0.00136
Si1 0.00153 0.00183 -0.00058
Si2 -0.00235 0.00002 -0.00147
Si3 0.00057 0.00058 0.00032
Si4 0.00003 -0.00242 0.00121
Si5 0.00032 0.00028 0.00012
Si6 0.00052 -0.00105 0.00027
Si7 -0.00021 0.00040 -0.00025
Si8 -0.00092 0.00021 -0.00130
Si9 -0.00231 -0.00231 -0.00089
Si10 0.00161 -0.00129 -0.00161
Si11 -0.00805 -0.00903 0.00672
Si12 -0.00339 0.00110 -0.00015
Si13 -0.00038 0.00076 0.00159
Si14 -0.04226 0.02225 -0.00246
Si15 -0.00247 -0.00049 -0.00830
Si16 0.00013 -0.00134 -0.00007
Si17 -0.03706 0.02281 0.00249
Si18 0.00191 0.00082 0.00044
Ti1 -0.00076 0.00183 0.00062
Ti2 0.00364 0.00362 -0.00127
Ti3 -0.00022 0.00307 0.00054
Ti4 -0.00082 0.00096 -0.00148
Ti5 -0.00054 -0.00029 0.00186
Ti6 -0.00790 0.00148 0.01031
Ti7 0.00074 -0.00176 0.00036
Ti8 -0.00174 0.00072 -0.00156
Ti9 -0.00054 0.00049 -0.00003
Ti10 0.00123 -0.00038 -0.00182
Ti11 -0.00945 -0.00386 -0.00071
Ti12 0.00343 0.00487 0.00102
Ti13 -0.00415 0.00037 -0.00363
Ti14 -0.00739 0.00912 -0.00390
Ti15 -0.00007 -0.00113 0.00058
Ti16 0.12797 -0.04797 0.00261
Ti17 -0.00258 -0.00168 0.00012
Ti18 -0.00348 0.00020 0.00007
Ba1 -0.00255 -0.00039 0.00078
Ba2 -0.00006 -0.00015 -0.00002
Ba3 0.00059 0.00008 -0.00014
Ba4 -0.00001 0.00125 -0.00138
Ba5 0.00093 0.00332 -0.00023
Ba6 0.00080 -0.00086 0.00011
Ba7 -0.00203 0.00033 0.00004
Ba8 -0.00095 0.00066 0.00008
Ba9 0.00027 0.00006 0.00120
Ba10 -0.00063 -0.00286 -0.00082
Ba11 0.00047 -0.00051 0.00005
Ba12 0.00079 -0.00055 -0.00151
Ba13 -0.00187 0.00011 0.00064
Ba14 -0.00013 0.00002 0.00077
Ba15 0.00064 0.00026 0.00055
Ba16 -0.00066 -0.00102 0.00028
Ba17 0.00025 -0.00112 -0.00145
Ba18 0.00039 -0.00008 0.00200
Ba19 -0.00019 -0.00101 0.00040
Ba20 -0.00133 -0.00058 -0.00037
Ba21 -0.00104 0.00093 0.00024
Ba22 0.00093 0.00129 -0.00177
Ba23 0.00053 -0.00029 0.00157
Ba24 0.00026 -0.00167 -0.00082

Ti16 moved by 0.00016 0.01495 0.00123
Si1 0.00136 0.00192 -0.00055
Si2 0.00120 0.00259 -0.00026
Si3 -0.00032 0.00171 -0.00127
Si4 -0.00020 -0.00327 0.00109
Si5 -0.00146 0.00089 0.00033
Si6 0.00023 -0.00068 0.00081
Si7 0.00094 0.00130 -0.00106
Si8 -0.00034 -0.00054 -0.00059
Si9 -0.00183 0.00023 0.00023
Si10 0.00156 -0.00126 -0.00123
Si11 0.00844 0.01541 -0.00386
Si12 -0.00299 0.00301 0.00232
Si13 -0.00106 -0.00023 0.00107
Si14 -0.01296 0.00686 -0.00249
Si15 0.00036 -0.00114 0.01395
Si16 0.00025 -0.00079 -0.00094
Si17 -0.03099 0.01836 0.00045
Si18 0.00183 0.00218 0.00072
Ti1 -0.00517 0.00224 -0.00069
Ti2 0.00054 0.01530 -0.00037
Ti3 -0.00052 -0.00290 0.00023
Ti4 -0.00010 0.00143 -0.00157
Ti5 0.00046 -0.00056 0.00090
Ti6 0.00217 0.00194 -0.00399
Ti7 0.00051 0.00292 -0.00006
Ti8 0.00009 -0.00062 0.00466
Ti9 0.00117 -0.00058 -0.00272
Ti10 -0.01038 0.01046 0.00431
Ti11 -0.00301 0.00474 0.00417
Ti12 -0.00176 -0.00229 -0.00612
Ti13 -0.00044 0.00097 0.00055
Ti14 0.00879 0.00201 0.00569
Ti15 -0.00024 -0.00194 0.00115
Ti16 0.04690 -0.09120 -0.01617
Ti17 0.00147 0.00527 0.00325
Ti18 0.00031 0.00449 -0.00066
Ba1 -0.00248 -0.00009 0.00095
Ba2 -0.00025 0.00015 0.00000
Ba3 -0.00028 0.00063 0.00014
Ba4 -0.00193 0.00100 -0.00236
Ba5 0.00081 0.00306 -0.00041
Ba6 0.00064 -0.00091 0.00008
Ba7 -0.00172 0.00011 0.00191
Ba8 0.00062 0.00062 0.00007
Ba9 0.00019 0.00021 0.00111
Ba10 -0.00058 -0.00286 -0.00095
Ba11 0.00093 -0.00084 0.00005
Ba12 0.00133 -0.00108 -0.00013
Ba13 -0.00178 0.00027 0.00071
Ba14 -0.00034 0.00002 0.00047
Ba15 0.00040 0.00009 0.00220
Ba16 0.00005 0.00178 -0.00282
Ba17 0.00040 -0.00104 -0.00135
Ba18 0.00050 -0.00012 0.00195
Ba19 0.00017 -0.00036 0.00043
Ba20 -0.00105 -0.00103 -0.00158
Ba21 -0.00081 0.00086 0.00022
Ba22 0.00107 0.00140 -0.00172
Ba23 -0.00084 -0.00005 0.00081
Ba24 0.00014 -0.00010 -0.00107

Ti16 moved by -0.00016 -0.01495 -0.00123
Si1 0.00158 0.00174 -0.00035
Si2 -0.00185 -0.00230 -0.00004
Si3 0.00087 -0.00238 0.00031
Si4 -0.00012 -0.00193 0.00089
Si5 0.00171 -0.00020 -0.00054
Si6 0.00001 -0.00038 -0.00009
Si7 -0.00064 0.00040 0.00187
Si8 -0.00026 0.00010 0.00093
Si9 0.00166 -0.00043 -0.00106
Si10 0.00153 -0.00152 -0.00167
Si11 -0.00919 -0.01554 0.00710
Si12 0.00219 -0.00251 -0.00231
Si13 -0.00036 0.00079 0.00119
Si14 0.01428 -0.00639 0.00314
Si15 -0.00052 0.00020 -0.01226
Si16 -0.00056 -0.00001 0.00054
Si17 0.02896 -0.01888 0.00035
Si18 0.00003 -0.00173 -0.00064
Ti1 0.00567 -0.00114 -0.00022
Ti2 -0.00107 -0.01194 0.00085
Ti3 0.00156 0.00392 0.00241
Ti4 -0.00164 -0.00012 -0.00108
Ti5 0.00022 0.00167 0.00158
Ti6 -0.00093 -0.00270 0.00496
Ti7 -0.00015 -0.00575 -0.00191
Ti8 0.00118 0.00018 -0.00517
Ti9 -0.00182 -0.00120 0.00149
Ti10 0.01035 -0.00993 -0.00699
Ti11 0.00294 -0.00464 -0.00586
Ti12 0.00336 0.00364 0.00535
Ti13 0.00288 0.00192 -0.00099
Ti14 -0.00707 -0.00061 -0.00565
Ti15 0.00040 0.00108 0.00040
Ti16 -0.04822 0.09075 0.01220
Ti17 -0.00249 -0.00659 -0.00208
Ti18 -0.00225 -0.00523 0.00542
Ba1 -0.00241 -0.00060 0.00071
Ba2 0.00004 -0.00003 0.00010
Ba3 0.00036 -0.00015 0.00009
Ba4 0.00202 0.00057 -0.00114
Ba5 0.00095 0.00353 -0.00027
Ba6 0.00069 -0.00087 0.00013
Ba7 -0.00195 0.00006 0.00009
Ba8 -0.00094 0.00068 -0.00066
Ba9 0.00019 0.00021 0.00160
Ba10 -0.00057 -0.00308 -0.00072
Ba11 -0.00029 -0.00023 0.00008
Ba12 -0.00166 -0.00011 -0.00137
Ba13 -0.00169 0.00024 0.00074
Ba14 0.00001 0.00016 0.00041
Ba15 0.00025 -0.00019 -0.00239
Ba16 0.00032 -0.00151 0.00117
Ba17 0.00018 -0.00114 -0.00149
Ba18 0.00022 -0.00021 0.00189
Ba19 0.00016 -0.00038 0.00090
Ba20 0.00074 0.00001 -0.00023
Ba21 -0.00077 0.00128 -0.00024
Ba22 0.00094 0.00126 -0.00176
Ba23 0.00148 -0.00081 0.00086
Ba24 -0.00055 -0.00102 -0.00056

Ti16 moved by 0.00254 0.00424 0.01416
Si1 0.00136 0.00182 -0.00018
Si2 -0.00001 0.00208 -0.00061
Si3 0.00011 -0.00176 -0.00071
Si4 -0.00016 -0.00301 0.00077
Si5 -0.00076 0.00045 0.00059
Si6 0.00006 -0.00003 0.00055
Si7 -0.00021 0.00066 0.00148
Si8 0.00044 0.00047 0.00051
Si9 0.00087 -0.00048 0.00026
Si10 0.00133 -0.00132 -0.00140
Si11 0.00592 0.01064 0.00118
Si12 -0.00329 0.00125 0.00058
Si13 -0.00075 -0.00006 0.00073
Si14 0.00829 -0.00376 -0.00026
Si15 0.00738 0.00387 0.03871
Si16 -0.00006 0.00043 -0.00077
Si17 -0.00926 0.00487 -0.00121
Si18 0.00078 0.00067 -0.00026
Ti1 0.00191 -0.00341 -0.00116
Ti2 0.00263 0.00631 0.00212
Ti3 0.00312 -0.00072 0.00122
Ti4 -0.00071 0.00052 -0.00153
Ti5 0.00082 -0.00015 0.00042
Ti6 -0.00676 -0.00067 0.01338
Ti7 -0.00054 0.00059 -0.00114
Ti8 -0.00424 0.00302 0.00447
Ti9 0.00071 -0.00168 -0.00111
Ti10 -0.00895 0.00829 0.00700
Ti11 0.00278 0.00008 -0.00111
Ti12 -0.00299 -0.00384 -0.00421
Ti13 -0.00068 0.00319 0.00216
Ti14 0.00558 -0.00481 0.00855
Ti15 -0.00024 -0.00081 0.00197
Ti16 -0.00648 -0.02404 -0.08538
Ti17 0.00088 0.00199 0.00006
Ti18 0.00388 -0.00065 0.00791
Ba1 -0.00237 -0.00039 0.00115
Ba2 -0.00013 0.00015 0.00030
Ba3 -0.00024 0.00079 0.00004
Ba4 -0.00142 0.00112 -0.00249
Ba5 0.00098 0.00336 -0.00019
Ba6 0.00071 -0.00110 0.00054
Ba7 -0.00122 -0.00023 0.00131
Ba8 0.00071 0.00061 -0.00057
Ba9 0.00011 0.00026 0.00142
Ba10 -0.00032 -0.00285 -0.00107
Ba11 0.00040 -0.00083 -0.00014
Ba12 0.00117 0.00009 0.00436
Ba13 -0.00180 0.00061 0.00054
Ba14 -0.00020 0.00005 -0.00173
Ba15 0.00088 0.00066 0.00216
Ba16 -0.00008 -0.00052 0.00236
Ba17 0.00049 -0.00128 -0.00136
Ba18 0.00031 -0.00029 0.00208
Ba19 0.00011 -0.00029 0.00089
Ba20 0.00037 -0.00153 -0.00039
Ba21 -0.00073 0.00100 0.00001
Ba22 0.00109 0.00135 -0.00173
Ba23 -0.00006 -0.00026 0.00052
Ba24 -0.00152 -0.00044 -0.00161

Ti16 moved by -0.00254 -0.00424 -0.01416
Si1 0.00159 0.00184 -0.00071
Si2 -0.00071 -0.00180 0.00025
Si3 0.00055 0.00107 -0.00023
Si4 -0.00016 -0.00217 0.00119
Si5 0.00106 0.00025 -0.00079
Si6 0.00018 -0.00100 0.00017
Si7 0.00047 0.00105 -0.00065
Si8 -0.00103 -0.00088 -0.00018
Si9 -0.00102 0.00033 -0.00114
Si10 0.00176 -0.00146 -0.00151
Si11 -0.00601 -0.00971 0.00178
Si12 0.00246 -0.00074 -0.00056
Si13 -0.00069 0.00061 0.00152
Si14 -0.00736 0.00429 0.00088
Si15 -0.00819 -0.00542 -0.03969
Si16 -0.00025 -0.00123 0.00038
Si17 0.00871 -0.00600 0.00195
Si18 0.00110 -0.00016 0.00029
Ti1 -0.00140 0.00445 0.00025
Ti2 -0.00303 -0.00376 -0.00168
Ti3 -0.00213 0.00182 0.00145
Ti4 -0.00104 0.00073 -0.00113
Ti5 -0.00014 0.00128 0.00204
Ti6 0.00820 0.00011 -0.01261
Ti7 0.00092 -0.00340 -0.00079
Ti8 0.00555 -0.00360 -0.00508
Ti9 -0.00135 -0.00015 -0.00012
Ti10 0.00878 -0.00719 -0.00933
Ti11 -0.00298 0.00009 -0.00061
Ti12 0.00455 0.00529 0.00352
Ti13 0.00315 -0.00036 -0.00284
Ti14 -0.00378 0.00597 -0.00863
Ti15 0.00039 -0.00007 -0.00044
Ti16 0.00378 0.02411 0.08481
Ti17 -0.00192 -0.00327 0.00123
Ti18 -0.00593 -0.00026 -0.00320
Ba1 -0.00250 -0.00029 0.00051
Ba2 -0.00008 -0.00004 -0.00020
Ba3 0.00033 -0.00031 0.00018
Ba4 0.00158 0.00036 -0.00104
Ba5 0.00077 0.00324 -0.00048
Ba6 0.00062 -0.00069 -0.00031
Ba7 -0.00247 0.00040 0.00067
Ba8 -0.00102 0.00064 -0.00002
Ba9 0.00027 0.00015 0.00130
Ba10 -0.00083 -0.00308 -0.00060
Ba11 0.00023 -0.00023 0.00028
Ba12 -0.00147 -0.00129 -0.00573
Ba13 -0.00165 -0.00009 0.00092
Ba14 -0.00016 0.00011 0.00257
Ba15 -0.00027 -0.00079 -0.00240
Ba16 0.00046 0.00090 -0.00401
Ba17 0.00008 -0.00090 -0.00147
Ba18 0.00042 -0.00004 0.00176
Ba19 0.00026 -0.00044 0.00043
Ba20 -0.00063 0.00059 -0.00149
Ba21 -0.00084 0.00112 -0.00002
Ba22 0.00093 0.00131 -0.00175
Ba23 0.00073 -0.00062 0.00116
Ba24 0.00114 -0.00066 -0.00004

Ti17 moved by 0.01494 0.00002 0.00136
Si1 0.00161 0.00169 -0.00043
Si2 -0.00030 0.00141 0.00039
Si3 0.00011 0.00069 -0.00127
Si4 0.00016 -0.00228 0.00152
Si5 0.00493 0.01526 0.00350
Si6 0.00279 -0.00075 0.00168
Si7 0.00006 0.00049 0.00037
Si8 0.03196 0.00130 0.01497
Si9 0.00015 0.00001 0.00001
Si10 0.00175 -0.00145 -0.00159
Si11 0.00542 -0.01341 0.00047
Si12 -0.00003 -0.00062 0.00048
Si13 -0.00057 0.00063 0.00054
Si14 0.00061 -0.00119 0.00059
Si15 -0.00087 -0.00039 -0.00017
Si16 0.00115 -0.00039 0.00126
Si17 0.00034 -0.00040 0.00056
Si18 0.00067 0.00095 -0.01397
Ti1 0.00019 0.00359 -0.00080
Ti2 0.00019 -0.00085 0.00053
Ti3 -0.00087 0.00078 0.00162
Ti4 -0.00047 -0.00100 -0.00405
Ti5 0.00929 -0.01459 -0.00893
Ti6 -0.00113 -0.00020 0.00031
Ti7 0.00440 0.00055 -0.00463
Ti8 0.00032 0.00028 -0.00012
Ti9 -0.00449 -0.00253 0.00696
Ti10 0.00743 0.01325 -0.00580
Ti11 0.00345 -0.00216 -0.00336
Ti12 0.00487 -0.00743 0.00735
Ti13 0.00167 0.00115 -0.00014
Ti14 -0.00025 -0.00323 0.00042
Ti15 0.00313 0.00145 0.00878
Ti16 0.00078 0.00201 -0.00159
Ti17 -0.07556 0.01015 -0.00657
Ti18 -0.00085 -0.00190 0.00191
Ba1 -0.00248 -0.00043 0.00077
Ba2 -0.00006 0.00014 0.00031
Ba3 0.00037 0.00096 0.00047
Ba4 -0.00057 0.00076 -0.00140
Ba5 0.00070 0.00330 -0.00018
Ba6 0.00049 -0.00078 0.00009
Ba7 -0.00211 0.00001 0.00046
Ba8 0.00068 -0.00098 0.00126
Ba9 0.00021 0.00020 0.00143
Ba10 -0.00052 -0.00287 -0.00084
Ba11 0.00022 -0.00071 -0.00012
Ba12 0.00008 -0.00070 -0.00059
Ba13 -0.00179 0.00020 0.00080
Ba14 -0.00015 -0.00004 0.00030
Ba15 0.00027 0.00058 -0.00009
Ba16 0.00158 0.00080 -0.00063
Ba17 0.00020 -0.00111 -0.00115
Ba18 0.00031 -0.00012 0.00191
Ba19 -0.00015 0.00034 0.00176
Ba20 -0.00092 -0.00189 -0.00083
Ba21 -0.00060 0.00103 -0.00002
Ba22 0.00129 0.00151 -0.00171
Ba23 0.00028 -0.00057 0.00075
Ba24 0.00066 -0.00045 -0.00359

Ti17 moved by -0.01494 -0.00002 -0.00136
Si1 0.00135 0.00196 -0.00048
Si2 -0.00041 -0.00111 -0.00069
Si3 0.00042 -0.00136 0.00033
Si4 -0.00048 -0.00290 0.00045
Si5 -0.00437 -0.01456 -0.00362
Si6 -0.00255 -0.00023 -0.00088
Si7 0.00022 0.00120 0.00044
Si8 -0.03004 -0.00163 -0.01405
Si9 -0.00025 -0.00013 -0.00083
Si10 0.00133 -0.00133 -0.00130
Si11 -0.00501 0.01421 0.00283
Si12 -0.00073 0.00111 -0.00036
Si13 -0.00084 -0.00010 0.00176
Si14 0.00050 0.00160 0.00010
Si15 0.00072 -0.00061 0.00190
Si16 -0.00146 -0.00044 -0.00171
Si17 -0.00099 -0.00048 0.00008
Si18 0.00128 -0.00041 0.01416
Ti1 0.00037 -0.00267 -0.00010
Ti2 -0.00059 0.00297 0.00010
Ti3 0.00180 0.00015 0.00105
Ti4 -0.00123 0.00222 0.00136
Ti5 -0.00811 0.01554 0.01106
Ti6 0.00223 -0.00046 0.00056
Ti7 -0.00425 -0.00373 0.00260
Ti8 0.00092 -0.00087 -0.00040
Ti9 0.00376 0.00063 -0.00809
Ti10 -0.00738 -0.01167 0.00336
Ti11 -0.00385 0.00289 0.00134
Ti12 -0.00329 0.00880 -0.00829
Ti13 0.00078 0.00187 -0.00040
Ti14 0.00178 0.00442 -0.00046
Ti15 -0.00291 -0.00250 -0.00735
Ti16 -0.00337 -0.00233 -0.00239
Ti17 0.07081 -0.01119 0.00772
Ti18 -0.00122 0.00094 0.00294
Ba1 -0.00239 -0.00025 0.00090
Ba2 -0.00015 -0.00001 -0.00021
Ba3 -0.00027 -0.00052 -0.00022
Ba4 0.00067 0.00081 -0.00212
Ba5 0.00105 0.00329 -0.00051
Ba6 0.00084 -0.00100 0.00013
Ba7 -0.00156 0.00015 0.00155
Ba8 -0.00107 0.00231 -0.00193
Ba9 0.00016 0.00022 0.00130
Ba10 -0.00063 -0.00307 -0.00083
Ba11 0.00041 -0.00036 0.00028
Ba12 -0.00041 -0.00053 -0.00109
Ba13 -0.00167 0.00032 0.00063
Ba14 -0.00019 0.00021 0.00058
Ba15 0.00035 -0.00066 -0.00007
Ba16 -0.00123 -0.00048 -0.00107
Ba17 0.00037 -0.00106 -0.00170
Ba18 0.00041 -0.00021 0.00194
Ba19 0.00049 -0.00108 -0.00042
Ba20 0.00064 0.00083 -0.00099
Ba21 -0.00099 0.00111 0.00002
Ba22 0.00072 0.00115 -0.00178
Ba23 0.00041 -0.00029 0.00092
Ba24 -0.00090 -0.00067 0.00194

Ti17 moved by 0.00016 0.01495 0.00123
Si1 0.00153 0.00182 -0.00030
Si2 -0.00106 0.00152 -0.00102
Si3 -0.00020 0.00317 0.00110
Si4 -0.00004 -0.00283 0.00069
Si5 0.00830 0.05322 0.00532
Si6 0.00138 -0.00048 0.00067
Si7 0.00075 0.00103 -0.00028
Si8 0.00008 0.00363 0.00130
Si9 0.00023 -0.00021 -0.00008
Si10 0.00148 -0.00140 -0.00153
Si11 -0.01008 0.05827 0.01114
Si12 0.00090 -0.00006 -0.00053
Si13 -0.00041 -0.00007 0.00169
Si14 -0.00044 0.00167 0.00149
Si15 -0.00048 0.00149 0.00160
Si16 -0.00178 -0.00037 -0.00152
Si17 -0.00030 0.00214 0.00104
Si18 0.00013 0.00290 -0.00142
Ti1 -0.00272 0.00263 -0.00217
Ti2 -0.00029 0.00676 0.00212
Ti3 -0.00159 0.00040 0.00132
Ti4 -0.00390 0.00162 0.00139
Ti5 -0.00477 0.00928 0.00609
Ti6 0.00153 0.00014 -0.00029
Ti7 -0.00181 -0.00117 0.00257
Ti8 0.00113 -0.00143 -0.00001
Ti9 0.00138 0.00118 -0.00127
Ti10 0.00196 0.00886 -0.00451
Ti11 -0.00115 0.00244 -0.00399
Ti12 0.00310 0.00831 -0.00464
Ti13 -0.00055 0.00259 -0.00190
Ti14 0.00101 0.00235 0.00181
Ti15 -0.00145 0.00543 0.00295
Ti16 -0.00017 0.00607 -0.00128
Ti17 0.01135 -0.17985 -0.01731
Ti18 -0.00087 -0.00019 0.00188
Ba1 -0.00246 -0.00045 0.00087
Ba2 -0.00015 0.00020 0.00029
Ba3 0.00023 0.00091 0.00069
Ba4 -0.00018 0.00062 -0.00157
Ba5 0.00094 0.00328 -0.00030
Ba6 0.00067 -0.00096 -0.00009
Ba7 -0.00128 -0.00006 0.00066
Ba8 -0.00005 0.00150 -0.00050
Ba9 0.00021 0.00018 0.00152
Ba10 -0.00050 -0.00291 -0.00086
Ba11 0.00047 -0.00083 -0.00041
Ba12 -0.00017 -0.00165 -0.00126
Ba13 -0.00156 0.00032 0.00089
Ba14 -0.00018 -0.00002 0.00013
Ba15 0.00089 -0.00007 -0.00060
Ba16 0.00107 0.00010 0.00052
Ba17 0.00017 -0.00117 -0.00142
Ba18 0.00032 -0.00012 0.00183
Ba19 -0.00034 -0.00035 0.00082
Ba20 -0.00118 0.00070 0.00010
Ba21 -0.00077 0.00106 -0.00035
Ba22 0.00113 0.00140 -0.00168
Ba23 -0.00003 -0.00036 0.00036
Ba24 0.00054 -0.00217 -0.00179

Ti17 moved by -0.00016 -0.01495 -0.00123
Si1 0.00142 0.00183 -0.00060
Si2 0.00040 -0.00129 0.00076
Si3 0.00073 -0.00388 -0.00210
Si4 -0.00028 -0.00235 0.00127
Si5 -0.00885 -0.05626 -0.00574
Si6 -0.00118 -0.00049 0.00013
Si7 -0.00049 0.00063 0.00111
Si8 -0.00079 -0.00407 -0.00098
Si9 -0.00034 0.00007 -0.00075
Si10 0.00160 -0.00139 -0.00137
Si11 0.00940 -0.05372 -0.00706
Si12 -0.00175 0.00056 0.00061
Si13 -0.00101 0.00064 0.00059
Si14 0.00161 -0.00121 -0.00085
Si15 0.00037 -0.00248 0.00016
Si16 0.00145 -0.00043 0.00111
Si17 -0.00033 -0.00300 -0.00038
Si18 0.00160 -0.00243 0.00159
Ti1 0.00323 -0.00182 0.00121
Ti2 -0.00017 -0.00477 -0.00151
Ti3 0.00255 0.00055 0.00132
Ti4 0.00216 -0.00040 -0.00402
Ti5 0.00585 -0.00852 -0.00403
Ti6 -0.00048 -0.00078 0.00115
Ti7 0.00195 -0.00166 -0.00459
Ti8 0.00018 0.00082 -0.00053
Ti9 -0.00193 -0.00304 0.00001
Ti10 -0.00193 -0.00701 0.00206
Ti11 0.00071 -0.00219 0.00213
Ti12 -0.00158 -0.00691 0.00346
Ti13 0.00300 0.00033 0.00143
Ti14 0.00043 -0.00089 -0.00188
Ti15 0.00176 -0.00660 -0.00148
Ti16 -0.00240 -0.00613 -0.00272
Ti17 -0.01097 0.17901 0.01890
Ti18 -0.00115 -0.00083 0.00296
Ba1 -0.00241 -0.00023 0.00079
Ba2 -0.00005 -0.00007 -0.00018
Ba3 -0.00015 -0.00045 -0.00045
Ba4 0.00026 0.00091 -0.00192
Ba5 0.00082 0.00332 -0.00038
Ba6 0.00066 -0.00081 0.00030
Ba7 -0.00239 0.00021 0.00134
Ba8 -0.00031 -0.00023 -0.00015
Ba9 0.00016 0.00024 0.00120
Ba10 -0.00065 -0.00302 -0.00081
Ba11 0.00019 -0.00024 0.00056
Ba12 -0.00016 0.00042 -0.00043
Ba13 -0.00189 0.00020 0.00055
Ba14 -0.00015 0.00019 0.00075
Ba15 -0.00026 -0.00002 0.00043
Ba16 -0.00073 0.00016 -0.00216
Ba17 0.00040 -0.00102 -0.00140
Ba18 0.00041 -0.00021 0.00201
Ba19 0.00066 -0.00040 0.00049
Ba20 0.00087 -0.00170 -0.00190
Ba21 -0.00081 0.00107 0.00034
Ba22 0.00088 0.00126 -0.00180
Ba23 0.00070 -0.00050 0.00131
Ba24 -0.00080 0.00104 0.00011

Ti17 moved by 0.00254 0.00424 0.01416
Si1 0.00153 0.00159 -0.00044
Si2 0.00006 0.00128 -0.00019
Si3 0.00022 0.00379 0.00129
Si4 -0.00005 -0.00267 0.00083
Si5 0.00422 0.01835 0.00247
Si6 0.00170 0.00076 0.00058
Si7 0.00027 0.00056 0.00026
Si8 0.00550 0.00135 0.00612
Si9 -0.00091 0.00034 0.00012
Si10 0.00169 -0.00122 -0.00172
Si11 -0.00313 0.02729 0.00556
Si12 0.00171 -0.00055 0.00008
Si13 -0.00091 0.00046 0.00102
Si14 -0.00026 0.00019 0.00036
Si15 -0.00160 -0.00139 0.00115
Si16 0.00042 -0.00014 0.00067
Si17 -0.00049 0.00062 0.00103
Si18 -0.01035 0.00338 0.02962
Ti1 0.00048 0.00539 -0.00157
Ti2 -0.00046 0.00180 -0.00081
Ti3 -0.00091 -0.00169 0.00005
Ti4 -0.00345 -0.00038 0.00097
Ti5 -0.00069 0.00597 0.00656
Ti6 0.00073 0.00019 0.00017
Ti7 0.00064 0.00292 0.00073
Ti8 0.00095 0.00012 0.00023
Ti9 0.00418 -0.00119 -0.00263
Ti10 0.00002 -0.00117 0.00212
Ti11 -0.00074 -0.00207 -0.00448
Ti12 0.00380 -0.00784 0.00700
Ti13 0.00259 0.00190 -0.00165
Ti14 0.00268 -0.00577 -0.00017
Ti15 0.00270 0.00606 0.01400
Ti16 0.00000 0.00446 -0.00323
Ti17 -0.00929 -0.05948 -0.08287
Ti18 -0.00129 -0.00084 0.00379
Ba1 -0.00246 -0.00057 0.00062
Ba2 -0.00032 0.00017 0.00005
Ba3 0.00051 0.00109 0.00080
Ba4 -0.00088 0.00038 -0.00262
Ba5 0.00080 0.00324 -0.00031
Ba6 0.00076 -0.00095 -0.00126
Ba7 -0.00157 -0.00010 0.00108
Ba8 0.00208 0.00061 0.00457
Ba9 -0.00015 -0.00026 0.00163
Ba10 -0.00053 -0.00287 -0.00068
Ba11 0.00074 -0.00053 -0.00036
Ba12 0.00021 -0.00024 -0.00134
Ba13 -0.00177 0.00040 0.00067
Ba14 -0.00020 0.00042 0.00071
Ba15 -0.00010 -0.00051 0.00076
Ba16 0.00142 -0.00260 0.00255
Ba17 0.00035 -0.00106 -0.00157
Ba18 0.00041 -0.00009 0.00195
Ba19 0.00003 -0.00062 0.00231
Ba20 -0.00120 0.00079 -0.00061
Ba21 -0.00056 0.00120 0.00022
Ba22 0.00119 0.00138 -0.00162
Ba23 -0.00031 -0.00039 0.00117
Ba24 -0.00001 -0.00121 0.00423

Ti17 moved by -0.00254 -0.00424 -0.01416
Si1 0.00143 0.00206 -0.00047
Si2 -0.00076 -0.00104 -0.00010
Si3 0.00034 -0.00448 -0.00220
Si4 -0.00027 -0.00252 0.00116
Si5 -0.00391 -0.01784 -0.00259
Si6 -0.00150 -0.00172 0.00018
Si7 0.00001 0.00108 0.00056
Si8 -0.00571 -0.00182 -0.00584
Si9 0.00081 -0.00045 -0.00096
Si10 0.00140 -0.00156 -0.00119
Si11 0.00307 -0.02571 -0.00241
Si12 -0.00252 0.00106 0.00000
Si13 -0.00053 0.00013 0.00128
Si14 0.00141 0.00025 0.00032
Si15 0.00150 0.00036 0.00060
Si16 -0.00074 -0.00064 -0.00111
Si17 -0.00017 -0.00149 -0.00037
Si18 0.01302 -0.00272 -0.03097
Ti1 0.00000 -0.00446 0.00064
Ti2 0.00003 0.00036 0.00145
Ti3 0.00192 0.00257 0.00259
Ti4 0.00177 0.00162 -0.00369
Ti5 0.00149 -0.00473 -0.00389
Ti6 0.00033 -0.00082 0.00073
Ti7 -0.00034 -0.00593 -0.00287
Ti8 0.00029 -0.00074 -0.00084
Ti9 -0.00467 -0.00064 0.00128
Ti10 -0.00035 0.00238 -0.00434
Ti11 0.00042 0.00258 0.00263
Ti12 -0.00243 0.00929 -0.00788
Ti13 -0.00012 0.00109 0.00112
Ti14 -0.00115 0.00697 0.00014
Ti15 -0.00287 -0.00782 -0.01360
Ti16 -0.00255 -0.00479 -0.00091
Ti17 0.00750 0.05857 0.08704
Ti18 -0.00077 -0.00013 0.00105
Ba1 -0.00242 -0.00011 0.00103
Ba2 0.00011 -0.00004 0.00006
Ba3 -0.00040 -0.00063 -0.00054
Ba4 0.00100 0.00120 -0.00092
Ba5 0.00095 0.00335 -0.00037
Ba6 0.00057 -0.00083 0.00144
Ba7 -0.00211 0.00025 0.00092
Ba8 -0.00249 0.00073 -0.00526
Ba9 0.00051 0.00066 0.00110
Ba10 -0.00062 -0.00308 -0.00099
Ba11 -0.00009 -0.00054 0.00051
Ba12 -0.00053 -0.00096 -0.00033
Ba13 -0.00169 0.00012 0.00078
Ba14 -0.00014 -0.00025 0.00020
Ba15 0.00075 0.00044 -0.00092
Ba16 -0.00108 0.00288 -0.00415
Ba17 0.00023 -0.00113 -0.00125
Ba18 0.00032 -0.00024 0.00190
Ba19 0.00029 -0.00012 -0.00104
Ba20 0.00093 -0.00187 -0.00126
Ba21 -0.00101 0.00093 -0.00022
Ba22 0.00082 0.00128 -0.00185
Ba23 0.00101 -0.00047 0.00050
Ba24 -0.00029 0.00011 -0.00590

Ti18 moved by 0.01494 0.00002 0.00136
Si1 0.00166 0.00181 -0.00067
Si2 0.00101 -0.00042 -0.00017
Si3 0.00270 0.00922 0.00262
Si4 0.00046 -0.00287 0.00199
Si5 0.00070 0.00055 -0.00101
Si6 0.00057 0.00011 -0.00008
Si7 0.00805 0.01473 -0.00791
Si8 -0.00045 0.00032 0.00046
Si9 0.04828 0.00211 0.01078
Si10 0.00129 -0.00147 -0.00164
Si11 -0.00089 -0.00119 0.00115
Si12 0.00051 0.00007 -0.00018
Si13 -0.00077 0.00011 0.00177
Si14 0.00205 -0.00074 0.00058
Si15 0.00173 -0.01592 -0.00075
Si16 -0.00012 -0.00097 0.00000
Si17 -0.00023 -0.00048 -0.01164
Si18 0.00094 0.00021 0.00037
Ti1 0.00684 -0.00953 -0.00312
Ti2 0.00183 0.00038 0.00698
Ti3 0.00875 0.00261 -0.00142
Ti4 0.00198 0.00112 -0.00103
Ti5 0.00105 0.00286 0.00031
Ti6 0.00515 -0.00747 0.00141
Ti7 0.00085 -0.00006 0.00024
Ti8 -0.00234 0.00084 0.00509
Ti9 0.00021 -0.00136 -0.00073
Ti10 -0.00127 -0.00248 -0.00089
Ti11 -0.00074 -0.00186 0.00006
Ti12 0.00052 0.00350 -0.00041
Ti13 0.00263 0.00095 -0.00241
Ti14 0.00762 0.01046 -0.00166
Ti15 -0.00034 -0.00215 0.00060
Ti16 0.00085 0.00024 0.00314
Ti17 -0.00035 -0.00048 0.00046
Ti18 -0.09789 0.00176 -0.00646
Ba1 -0.00250 -0.00032 0.00068
Ba2 -0.00011 0.00008 0.00009
Ba3 0.00128 -0.00459 0.00383
Ba4 -0.00030 0.00059 -0.00174
Ba5 0.00118 0.00324 -0.00032
Ba6 0.00066 -0.00082 0.00013
Ba7 -0.00226 0.00000 0.00130
Ba8 -0.00021 0.00145 0.00033
Ba9 0.00023 0.00016 0.00125
Ba10 -0.00072 -0.00275 -0.00097
Ba11 0.00079 -0.00038 0.00006
Ba12 0.00032 -0.00009 -0.00142
Ba13 -0.00176 0.00034 0.00064
Ba14 -0.00015 0.00017 0.00059
Ba15 0.00046 0.00070 0.00162
Ba16 0.00035 -0.00044 -0.00090
Ba17 0.00045 -0.00112 -0.00130
Ba18 0.00034 -0.00009 0.00179
Ba19 0.00027 -0.00087 0.00051
Ba20 0.00003 -0.00055 -0.00054
Ba21 -0.00079 0.00093 -0.00005
Ba22 0.00114 0.00132 -0.00183
Ba23 -0.00133 -0.00074 0.00130
Ba24 -0.00026 -0.00071 -0.00090

Ti18 moved by -0.01494 -0.00002 -0.00136
Si1 0.00130 0.00184 -0.00024
Si2 -0.00177 0.00067 -0.00013
Si3 -0.00228 -0.00999 -0.00345
Si4 -0.00075 -0.00232 0.00000
Si5 -0.00041 0.00013 0.00076
Si6 -0.00033 -0.00116 0.00082
Si7 -0.00735 -0.01258 0.00818
Si8 -0.00013 -0.00073 -0.00014
Si9 -0.05155 -0.00243 -0.01228
Si10 0.00180 -0.00130 -0.00126
Si11 0.00099 0.00222 0.00204
Si12 -0.00133 0.00039 0.00021
Si13 -0.00065 0.00048 0.00052
Si14 -0.00095 0.00122 0.00009
Si15 -0.00199 0.01515 0.00244
Si16 -0.00018 0.00014 -0.00039
Si17 -0.00053 -0.00030 0.01224
Si18 0.00091 0.00023 -0.00035
Ti1 -0.00654 0.01076 0.00244
Ti2 -0.00229 0.00222 -0.00595
Ti3 -0.00766 -0.00159 0.00401
Ti4 -0.00369 0.00005 -0.00160
Ti5 -0.00032 -0.00166 0.00211
Ti6 -0.00368 0.00643 -0.00050
Ti7 -0.00044 -0.00273 -0.00220
Ti8 0.00363 -0.00143 -0.00575
Ti9 -0.00083 -0.00049 -0.00053
Ti10 0.00098 0.00377 -0.00127
Ti11 0.00056 0.00214 -0.00178
Ti12 0.00101 -0.00225 -0.00066
Ti13 -0.00027 0.00189 0.00179
Ti14 -0.00609 -0.00923 0.00176
Ti15 0.00050 0.00129 0.00094
Ti16 -0.00363 -0.00088 -0.00714
Ti17 -0.00065 -0.00069 0.00086
Ti18 0.09884 -0.00311 0.01220
Ba1 -0.00238 -0.00038 0.00098
Ba2 -0.00010 0.00005 0.00002
Ba3 -0.00123 0.00512 -0.00363
Ba4 0.00041 0.00097 -0.00176
Ba5 0.00058 0.00336 -0.00034
Ba6 0.00066 -0.00096 0.00009
Ba7 -0.00142 0.00016 0.00067
Ba8 -0.00014 -0.00019 -0.00094
Ba9 0.00014 0.00025 0.00147
Ba10 -0.00043 -0.00321 -0.00069
Ba11 -0.00019 -0.00066 0.00007
Ba12 -0.00065 -0.00113 -0.00030
Ba13 -0.00169 0.00017 0.00080
Ba14 -0.00019 0.00001 0.00029
Ba15 0.00015 -0.00078 -0.00184
Ba16 -0.00003 0.00073 -0.00074
Ba17 0.00012 -0.00106 -0.00153
Ba18 0.00038 -0.00024 0.00205
Ba19 0.00006 0.00016 0.00081
Ba20 -0.00032 -0.00046 -0.00127
Ba21 -0.00078 0.00119 0.00003
Ba22 0.00086 0.00134 -0.00165
Ba23 0.00206 -0.00017 0.00035
Ba24 -0.00011 -0.00038 -0.00076

Ti18 moved by 0.00016 0.01495 0.00123
Si1 0.00143 0.00186 -0.00041
Si2 -0.00140 -0.00051 0.00100
Si3 0.00925 0.05502 0.00970
Si4 -0.00088 -0.00358 0.00360
Si5 0.00206 0.00299 -0.00040
Si6 0.00031 0.00001 -0.00014
Si7 0.00859 0.01541 -0.00831
Si8 -0.00005 -0.00019 0.00009
Si9 0.00134 0.00228 0.00072
Si10 0.00159 -0.00153 -0.00161
Si11 -0.00054 0.00210 0.00297
Si12 -0.00022 0.00092 0.00033
Si13 -0.00075 0.00073 0.00137
Si14 0.00082 0.00046 -0.00117
Si15 -0.00792 0.07038 0.00577
Si16 -0.00015 -0.00064 0.00045
Si17 0.00019 0.00023 -0.00237
Si18 0.00072 0.00127 0.00063
Ti1 0.00188 0.00908 0.00258
Ti2 -0.00199 0.00727 0.00055
Ti3 -0.00576 0.00255 0.00047
Ti4 0.00349 0.00856 -0.00291
Ti5 -0.00025 0.00272 0.00011
Ti6 -0.00116 0.00158 -0.00160
Ti7 -0.00119 -0.00137 -0.00168
Ti8 0.00010 0.00138 -0.00111
Ti9 -0.00063 -0.00130 -0.00070
Ti10 -0.00142 0.00455 -0.00037
Ti11 0.00224 -0.00014 -0.00107
Ti12 -0.00171 0.00408 0.00055
Ti13 0.00127 0.00267 -0.00327
Ti14 0.00107 0.00594 0.00027
Ti15 -0.00033 0.00461 0.00342
Ti16 -0.00176 0.00444 -0.00293
Ti17 -0.00195 -0.00029 0.00053
Ti18 -0.00069 -0.20728 -0.00331
Ba1 -0.00265 -0.00060 0.00088
Ba2 -0.00014 0.00013 0.00012
Ba3 -0.00082 0.00477 -0.00255
Ba4 -0.00074 0.00074 -0.00065
Ba5 0.00068 0.00330 -0.00037
Ba6 0.00066 -0.00089 0.00025
Ba7 -0.00289 -0.00013 0.00045
Ba8 0.00017 0.00108 0.00042
Ba9 0.00017 0.00010 0.00127
Ba10 -0.00064 -0.00298 -0.00064
Ba11 -0.00014 -0.00043 0.00050
Ba12 0.00035 -0.00059 -0.00138
Ba13 -0.00179 0.00042 0.00096
Ba14 -0.00016 0.00019 0.00013
Ba15 -0.00014 -0.00013 -0.00036
Ba16 -0.00002 0.00043 -0.00090
Ba17 0.00033 -0.00096 -0.00128
Ba18 0.00035 -0.00021 0.00196
Ba19 0.00006 -0.00110 0.00102
Ba20 0.00061 -0.00029 -0.00181
Ba21 -0.00078 0.00107 -0.00012
Ba22 0.00104 0.00118 -0.00184
Ba23 0.00107 -0.00076 0.00289
Ba24 -0.00018 -0.00061 -0.00074

Ti18 moved by -0.00016 -0.01495 -0.00123
Si1 0.00153 0.00180 -0.00050
Si2 0.00061 0.00071 -0.00134
Si3 -0.00797 -0.05233 -0.01003
Si4 0.00058 -0.00156 -0.00161
Si5 -0.00174 -0.00226 0.00021
Si6 -0.00007 -0.00097 0.00085
Si7 -0.00792 -0.01344 0.00857
Si8 -0.00055 -0.00025 0.00021
Si9 -0.00126 -0.00241 -0.00144
Si10 0.00149 -0.00125 -0.00129
Si11 0.00066 -0.00109 0.00019
Si12 -0.00061 -0.00039 -0.00027
Si13 -0.00066 -0.00016 0.00090
Si14 0.00026 -0.00001 0.00181
Si15 0.00871 -0.07553 -0.00468
Si16 -0.00016 -0.00018 -0.00087
Si17 -0.00080 -0.00116 0.00285
Si18 0.00116 -0.00079 -0.00058
Ti1 -0.00163 -0.00761 -0.00320
Ti2 0.00160 -0.00472 0.00030
Ti3 0.00680 -0.00159 0.00217
Ti4 -0.00509 -0.00708 0.00017
Ti5 0.00093 -0.00148 0.00232
Ti6 0.00231 -0.00233 0.00247
Ti7 0.00161 -0.00143 -0.00025
Ti8 0.00112 -0.00198 0.00065
Ti9 -0.00002 -0.00055 -0.00053
Ti10 0.00117 -0.00338 -0.00183
Ti11 -0.00239 0.00040 -0.00063
Ti12 0.00317 -0.00296 -0.00150
Ti13 0.00110 -0.00001 0.00274
Ti14 0.00042 -0.00494 -0.00013
Ti15 0.00050 -0.00537 -0.00184
Ti16 -0.00095 -0.00497 -0.00092
Ti17 0.00096 -0.00089 0.00071
Ti18 -0.00345 0.20657 0.00810
Ba1 -0.00225 -0.00008 0.00079
Ba2 -0.00007 -0.00001 -0.00003
Ba3 0.00094 -0.00430 0.00273
Ba4 0.00082 0.00082 -0.00284
Ba5 0.00108 0.00329 -0.00031
Ba6 0.00067 -0.00089 -0.00003
Ba7 -0.00076 0.00030 0.00152
Ba8 -0.00050 0.00017 -0.00102
Ba9 0.00021 0.00032 0.00146
Ba10 -0.00050 -0.00297 -0.00104
Ba11 0.00079 -0.00064 -0.00036
Ba12 -0.00068 -0.00064 -0.00032
Ba13 -0.00166 0.00010 0.00047
Ba14 -0.00018 -0.00002 0.00075
Ba15 0.00075 0.00001 0.00018
Ba16 0.00035 -0.00011 -0.00076
Ba17 0.00025 -0.00122 -0.00154
Ba18 0.00037 -0.00012 0.00188
Ba19 0.00029 0.00034 0.00030
Ba20 -0.00091 -0.00073 0.00002
Ba21 -0.00080 0.00106 0.00010
Ba22 0.00098 0.00147 -0.00164
Ba23 -0.00040 -0.00004 -0.00121
Ba24 -0.00022 -0.00049 -0.00091

Ti18 moved by 0.00254 0.00424 0.01416
Si1 0.00149 0.00197 -0.00068
Si2 0.00029 -0.00047 -0.00027
Si3 0.00530 0.02217 0.00081
Si4 -0.00066 -0.00160 0.00138
Si5 0.00104 0.00443 0.00074
Si6 0.00037 0.00055 -0.00018
Si7 -0.00352 -0.00474 0.00955
Si8 -0.00066 0.00008 0.00007
Si9 0.01649 0.00175 -0.00190
Si10 0.00146 -0.00170 -0.00168
Si11 -0.00126 -0.00112 0.00200
Si12 -0.00020 0.00025 -0.00023
Si13 -0.00037 0.00097 0.00218
Si14 0.00211 0.00004 0.00031
Si15 -0.00222 0.02483 0.00264
Si16 -0.00052 -0.00112 -0.00013
Si17 -0.01002 -0.00235 0.03114
Si18 0.00070 0.00149 0.00021
Ti1 -0.00070 0.00787 0.00910
Ti2 0.00104 0.00282 0.00886
Ti3 0.00301 0.00388 0.00321
Ti4 -0.00069 0.00194 -0.00069
Ti5 -0.00015 0.00532 0.00088
Ti6 0.00202 -0.00418 0.00155
Ti7 -0.00050 -0.00298 -0.00070
Ti8 0.00715 0.00004 -0.00338
Ti9 -0.00008 -0.00108 -0.00141
Ti10 -0.00072 -0.00098 -0.00065
Ti11 0.00017 0.00004 -0.00036
Ti12 -0.00090 0.00230 -0.00042
Ti13 0.00273 0.00039 -0.00131
Ti14 0.00260 0.00092 0.00257
Ti15 -0.00005 0.00091 0.00052
Ti16 0.00062 -0.00216 0.00464
Ti17 -0.00149 -0.00113 0.00219
Ti18 -0.01799 -0.05731 -0.08496
Ba1 -0.00226 -0.00027 0.00099
Ba2 -0.00016 0.00002 0.00006
Ba3 0.00219 -0.00421 0.00474
Ba4 -0.00074 -0.00032 -0.00111
Ba5 0.00013 0.00325 0.00023
Ba6 0.00071 -0.00078 0.00019
Ba7 -0.00463 0.00072 -0.00050
Ba8 0.00036 0.00179 0.00067
Ba9 0.00026 0.00023 0.00107
Ba10 -0.00070 -0.00282 -0.00060
Ba11 0.00055 -0.00081 0.00019
Ba12 0.00005 0.00011 0.00001
Ba13 -0.00189 0.00026 0.00125
Ba14 -0.00017 0.00026 0.00083
Ba15 -0.00041 -0.00043 -0.00018
Ba16 0.00044 -0.00022 -0.00086
Ba17 0.00044 -0.00076 -0.00137
Ba18 0.00043 -0.00011 0.00192
Ba19 0.00038 -0.00070 0.00038
Ba20 -0.00013 0.00069 -0.00147
Ba21 -0.00087 0.00096 -0.00008
Ba22 0.00121 0.00093 -0.00166
Ba23 -0.00092 0.00065 0.01111
Ba24 -0.00019 -0.00045 -0.00144

Ti18 moved by -0.00254 -0.00424 -0.01416
Si1 0.00147 0.00169 -0.00022
Si2 -0.00103 0.00071 -0.00005
Si3 -0.00475 -0.02242 -0.00178
Si4 0.00041 -0.00355 0.00056
Si5 -0.00079 -0.00367 -0.00094
Si6 -0.00012 -0.00156 0.00086
Si7 0.00411 0.00656 -0.00899
Si8 0.00006 -0.00050 0.00024
Si9 -0.01704 -0.00186 0.00127
Si10 0.00163 -0.00108 -0.00122
Si11 0.00132 0.00216 0.00118
Si12 -0.00059 0.00028 0.00029
Si13 -0.00107 -0.00043 0.00005
Si14 -0.00100 0.00046 0.00033
Si15 0.00232 -0.02630 -0.00085
Si16 0.00019 0.00028 -0.00027
Si17 0.00861 0.00132 -0.02921
Si18 0.00117 -0.00104 -0.00017
Ti1 0.00128 -0.00684 -0.00991
Ti2 -0.00121 0.00000 -0.00742
Ti3 -0.00187 -0.00283 -0.00046
Ti4 -0.00111 -0.00080 -0.00192
Ti5 0.00085 -0.00407 0.00164
Ti6 -0.00092 0.00331 -0.00071
Ti7 0.00091 0.00020 -0.00123
Ti8 -0.00607 -0.00077 0.00282
Ti9 -0.00056 -0.00075 0.00020
Ti10 0.00039 0.00231 -0.00162
Ti11 -0.00031 0.00013 -0.00136
Ti12 0.00236 -0.00099 -0.00045
Ti13 -0.00018 0.00256 0.00079
Ti14 -0.00098 0.00050 -0.00252
Ti15 0.00021 -0.00168 0.00100
Ti16 -0.00311 0.00153 -0.00855
Ti17 0.00052 -0.00010 -0.00091
Ti18 0.01597 0.05577 0.08760
Ba1 -0.00264 -0.00042 0.00067
Ba2 -0.00005 0.00009 0.00005
Ba3 -0.00206 0.00472 -0.00446
Ba4 0.00082 0.00187 -0.00236
Ba5 0.00162 0.00334 -0.00092
Ba6 0.00061 -0.00099 0.00003
Ba7 0.00101 -0.00059 0.00256
Ba8 -0.00070 -0.00051 -0.00127
Ba9 0.00012 0.00019 0.00166
Ba10 -0.00044 -0.00313 -0.00107
Ba11 0.00006 -0.00025 -0.00008
Ba12 -0.00039 -0.00130 -0.00164
Ba13 -0.00156 0.00025 0.00018
Ba14 -0.00017 -0.00009 0.00006
Ba15 0.00102 0.00036 0.00002
Ba16 -0.00010 0.00053 -0.00080
Ba17 0.00012 -0.00142 -0.00146
Ba18 0.00030 -0.00021 0.00193
Ba19 -0.00004 -0.00005 0.00094
Ba20 -0.00015 -0.00169 -0.00035
Ba21 -0.00071 0.00117 0.00007
Ba22 0.00080 0.00173 -0.00181
Ba23 0.00169 -0.00150 -0.00978
Ba24 -0.00021 -0.00065 -0.00022

Ba1 moved by 0.01494 0.00002 0.00136
Si1 0.01054 -0.00145 -0.00806
Si2 -0.00029 0.00008 -0.00029
Si3 0.00038 -0.00031 -0.00070
Si4 0.00488 -0.00113 0.00495
Si5 -0.00003 0.00042 -0.00006
Si6 0.00004 -0.00030 0.00057
Si7 -0.00013 -0.00034 0.00193
Si8 -0.00036 -0.00020 0.00023
Si9 -0.00009 0.00001 -0.00058
Si10 0.00144 -0.00125 -0.00121
Si11 -0.00001 0.00048 0.00162
Si12 -0.00038 0.00017 0.00011
Si13 -0.00045 0.00058 0.00065
Si14 0.00054 0.00017 0.00030
Si15 -0.00003 -0.00046 0.00100
Si16 -0.00024 -0.00068 0.00006
Si17 -0.00037 -0.00046 0.00036
Si18 0.00095 0.00031 -0.00035
Ti1 0.00010 0.00058 -0.00045
Ti2 -0.00024 0.00084 0.00044
Ti3 0.00078 0.00034 0.00148
Ti4 -0.00082 -0.00025 -0.00161
Ti5 0.00031 0.00073 0.00112
Ti6 0.00036 -0.00033 0.00019
Ti7 0.00020 -0.00149 -0.00118
Ti8 0.00065 -0.00014 -0.00026
Ti9 -0.00026 -0.00104 -0.00086
Ti10 -0.00029 0.00078 -0.00121
Ti11 -0.00010 0.00032 -0.00067
Ti12 0.00089 0.00058 -0.00065
Ti13 0.00143 0.00162 -0.00057
Ti14 0.00087 0.00059 0.00002
Ti15 0.00006 -0.00037 0.00097
Ti16 -0.00122 -0.00019 -0.00191
Ti17 -0.00053 -0.00062 0.00062
Ti18 -0.00112 -0.00071 0.00271
Ba1 -0.03962 -0.00083 0.00657
Ba2 0.00008 0.00012 0.00029
Ba3 -0.00006 0.00017 -0.00215
Ba4 0.00002 0.00069 -0.00179
Ba5 0.00736 0.00533 0.00077
Ba6 0.00087 -0.00111 -0.00061
Ba7 -0.00181 0.00088 0.00095
Ba8 -0.00010 0.00063 -0.00027
Ba9 -0.00028 0.00019 0.00140
Ba10 -0.00163 -0.00403 -0.00126
Ba11 0.00176 -0.00135 -0.00172
Ba12 -0.00023 -0.00065 -0.00084
Ba13 -0.00200 0.00021 0.00071
Ba14 -0.00047 0.00048 -0.00073
Ba15 0.00025 0.00016 -0.00011
Ba16 0.00025 0.00024 -0.00076
Ba17 0.00024 -0.00063 -0.00154
Ba18 -0.00093 -0.00027 0.00236
Ba19 -0.00007 0.00037 0.00165
Ba20 -0.00022 -0.00054 -0.00087
Ba21 -0.00024 0.00084 0.00003
Ba22 0.01926 0.00449 -0.00181
Ba23 0.00028 -0.00171 0.00166
Ba24 -0.00018 -0.00055 -0.00067

Ba1 moved by -0.01494 -0.00002 -0.00136
Si1 -0.00745 0.00502 0.00688
Si2 -0.00046 0.00016 -0.00002
Si3 0.00020 -0.00039 -0.00025
Si4 -0.00499 -0.00405 -0.00273
Si5 0.00029 0.00026 -0.00019
Si6 0.00022 -0.00071 0.00015
Si7 0.00039 0.00201 -0.00109
Si8 -0.00024 -0.00023 0.00007
Si9 -0.00001 -0.00013 -0.00024
Si10 0.00165 -0.00152 -0.00169
Si11 0.00010 0.00055 0.00156
Si12 -0.00044 0.00035 -0.00007
Si13 -0.00097 -0.00002 0.00162
Si14 0.00055 0.00027 0.00034
Si15 -0.00011 -0.00055 0.00075
Si16 -0.00007 -0.00012 -0.00048
Si17 -0.00028 -0.00041 0.00027
Si18 0.00093 0.00017 0.00040
Ti1 0.00043 0.00044 -0.00041
Ti2 -0.00014 0.00140 0.00018
Ti3 0.00018 0.00063 0.00117
Ti4 -0.00087 0.00151 -0.00108
Ti5 0.00038 0.00045 0.00133
Ti6 0.00070 -0.00036 0.00069
Ti7 0.00018 -0.00129 -0.00073
Ti8 0.00061 -0.00047 -0.00024
Ti9 -0.00038 -0.00080 -0.00037
Ti10 0.00001 0.00056 -0.00104
Ti11 -0.00005 -0.00004 -0.00102
Ti12 0.00056 0.00072 -0.00036
Ti13 0.00107 0.00122 0.00006
Ti14 0.00069 0.00062 0.00004
Ti15 0.00008 -0.00051 0.00057
Ti16 -0.00143 -0.00013 -0.00209
Ti17 -0.00043 -0.00058 0.00067
Ti18 -0.00092 -0.00027 0.00211
Ba1 0.03427 0.00017 -0.00484
Ba2 -0.00029 0.00001 -0.00019
Ba3 0.00021 0.00030 0.00234
Ba4 0.00006 0.00086 -0.00171
Ba5 -0.00560 0.00121 -0.00151
Ba6 0.00046 -0.00067 0.00083
Ba7 -0.00188 -0.00075 0.00107
Ba8 -0.00023 0.00064 -0.00032
Ba9 0.00064 0.00022 0.00133
Ba10 0.00047 -0.00190 -0.00040
Ba11 -0.00114 0.00029 0.00187
Ba12 -0.00011 -0.00058 -0.00084
Ba13 -0.00146 0.00029 0.00073
Ba14 0.00013 -0.00031 0.00165
Ba15 0.00037 -0.00027 -0.00006
Ba16 0.00011 0.00007 -0.00090
Ba17 0.00032 -0.00156 -0.00129
Ba18 0.00165 -0.00008 0.00154
Ba19 0.00039 -0.00113 -0.00036
Ba20 -0.00008 -0.00047 -0.00094
Ba21 -0.00134 0.00129 -0.00002
Ba22 -0.01709 -0.00169 -0.00178
Ba23 0.00039 0.00087 0.00001
Ba24 -0.00021 -0.00055 -0.00100

Ba1 moved by 0.00016 0.01495 0.00123
Si1 -0.00350 0.00705 0.00516
Si2 -0.00037 0.00004 -0.00013
Si3 0.00028 -0.00042 -0.00035
Si4 -0.00075 -0.00113 0.00133
Si5 0.00012 0.00034 -0.00005
Si6 0.00018 -0.00048 0.00094
Si7 0.00040 0.00066 -0.00006
Si8 -0.00028 -0.00028 0.00012
Si9 -0.00016 0.00000 -0.00042
Si10 0.00134 -0.00113 -0.00138
Si11 0.00005 0.00059 0.00163
Si12 -0.00045 0.00036 -0.00005
Si13 -0.00073 0.00110 0.00117
Si14 0.00054 0.00020 0.00037
Si15 -0.00006 -0.00048 0.00055
Si16 -0.00001 -0.00026 0.00003
Si17 -0.00032 -0.00042 0.00035
Si18 0.00082 0.00032 0.00056
Ti1 0.00026 0.00044 -0.00057
Ti2 -0.00023 0.00108 0.00033
Ti3 0.00049 0.00047 0.00138
Ti4 -0.00074 0.00030 -0.00210
Ti5 0.00044 0.00082 0.00126
Ti6 0.00069 -0.00036 0.00054
Ti7 0.00029 -0.00126 -0.00096
Ti8 0.00060 -0.00040 -0.00036
Ti9 -0.00013 -0.00085 -0.00044
Ti10 -0.00002 0.00069 -0.00112
Ti11 -0.00020 -0.00001 -0.00079
Ti12 0.00081 0.00076 -0.00069
Ti13 0.00112 0.00167 -0.00009
Ti14 0.00065 0.00058 -0.00014
Ti15 -0.00026 -0.00023 0.00128
Ti16 -0.00126 0.00011 -0.00212
Ti17 -0.00055 -0.00068 0.00043
Ti18 -0.00102 -0.00076 0.00259
Ba1 -0.00193 -0.02516 -0.00899
Ba2 -0.00025 -0.00032 0.00021
Ba3 -0.00045 -0.00137 -0.00014
Ba4 0.00003 0.00080 -0.00177
Ba5 0.00317 0.00673 0.00108
Ba6 0.00003 -0.00045 0.00038
Ba7 -0.00186 0.00156 0.00166
Ba8 -0.00014 0.00064 -0.00034
Ba9 0.00031 -0.00051 0.00171
Ba10 -0.00148 0.00353 0.00215
Ba11 -0.00227 -0.00011 0.00050
Ba12 -0.00013 -0.00064 -0.00080
Ba13 -0.00118 -0.00109 0.00065
Ba14 -0.00020 0.00040 0.00100
Ba15 0.00041 0.00003 -0.00001
Ba16 0.00023 0.00001 -0.00084
Ba17 0.00055 0.00120 -0.00160
Ba18 0.00051 -0.00005 -0.00170
Ba19 0.00040 0.00216 0.00277
Ba20 -0.00018 -0.00041 -0.00090
Ba21 -0.00097 0.00146 0.00015
Ba22 0.00712 0.00124 -0.00262
Ba23 0.00042 0.00249 0.00019
Ba24 -0.00018 -0.00054 -0.00099

Ba1 moved by -0.00016 -0.01495 -0.00123
Si1 0.00653 -0.00336 -0.00618
Si2 -0.00038 0.00020 -0.00018
Si3 0.00030 -0.00028 -0.00058
Si4 0.00040 -0.00401 0.00062
Si5 0.00014 0.00034 -0.00020
Si6 0.00008 -0.00053 -0.00022
Si7 -0.00015 0.00102 0.00087
Si8 -0.00032 -0.00015 0.00018
Si9 0.00006 -0.00012 -0.00040
Si10 0.00176 -0.00164 -0.00152
Si11 0.00003 0.00044 0.00155
Si12 -0.00037 0.00016 0.00009
Si13 -0.00069 -0.00053 0.00111
Si14 0.00055 0.00024 0.00027
Si15 -0.00006 -0.00054 0.00120
Si16 -0.00029 -0.00054 -0.00044
Si17 -0.00033 -0.00045 0.00028
Si18 0.00106 0.00016 -0.00051
Ti1 0.00026 0.00058 -0.00029
Ti2 -0.00016 0.00115 0.00028
Ti3 0.00046 0.00051 0.00125
Ti4 -0.00096 0.00095 -0.00060
Ti5 0.00026 0.00036 0.00119
Ti6 0.00036 -0.00033 0.00034
Ti7 0.00008 -0.00152 -0.00096
Ti8 0.00066 -0.00020 -0.00015
Ti9 -0.00050 -0.00098 -0.00079
Ti10 -0.00026 0.00065 -0.00113
Ti11 0.00005 0.00029 -0.00090
Ti12 0.00063 0.00055 -0.00031
Ti13 0.00137 0.00116 -0.00043
Ti14 0.00090 0.00063 0.00019
Ti15 0.00040 -0.00066 0.00025
Ti16 -0.00139 -0.00043 -0.00189
Ti17 -0.00040 -0.00051 0.00087
Ti18 -0.00102 -0.00021 0.00223
Ba1 -0.00295 0.02454 0.01077
Ba2 0.00004 0.00044 -0.00009
Ba3 0.00054 0.00185 0.00035
Ba4 0.00005 0.00075 -0.00172
Ba5 -0.00146 -0.00011 -0.00177
Ba6 0.00130 -0.00133 -0.00015
Ba7 -0.00183 -0.00142 0.00035
Ba8 -0.00018 0.00064 -0.00026
Ba9 0.00006 0.00092 0.00102
Ba10 0.00034 -0.00959 -0.00391
Ba11 0.00289 -0.00097 -0.00036
Ba12 -0.00021 -0.00059 -0.00088
Ba13 -0.00227 0.00160 0.00079
Ba14 -0.00013 -0.00022 -0.00012
Ba15 0.00022 -0.00014 -0.00016
Ba16 0.00012 0.00029 -0.00082
Ba17 0.00001 -0.00329 -0.00123
Ba18 0.00023 -0.00032 0.00555
Ba19 -0.00007 -0.00288 -0.00139
Ba20 -0.00012 -0.00060 -0.00090
Ba21 -0.00060 0.00065 -0.00016
Ba22 -0.00508 0.00136 -0.00086
Ba23 0.00025 -0.00339 0.00151
Ba24 -0.00022 -0.00056 -0.00067

Ba1 moved by 0.00254 0.00424 0.01416
Si1 -0.00622 0.00866 0.01219
Si2 -0.00024 0.00018 0.00001
Si3 0.00037 -0.00014 -0.00050
Si4 0.00332 -0.00099 0.00600
Si5 0.00012 0.00041 -0.00002
Si6 0.00008 -0.00056 0.00012
Si7 -0.00009 0.00039 0.00198
Si8 -0.00033 -0.00022 0.00019
Si9 -0.00003 -0.00003 -0.00056
Si10 0.00116 -0.00115 -0.00147
Si11 0.00003 0.00053 0.00162
Si12 -0.00045 0.00025 -0.00007
Si13 -0.00068 0.00042 0.00111
Si14 0.00055 0.00018 0.00030
Si15 0.00006 -0.00052 0.00074
Si16 0.00004 -0.00016 -0.00013
Si17 -0.00039 -0.00043 0.00032
Si18 0.00094 0.00024 0.00012
Ti1 0.00027 0.00046 -0.00035
Ti2 -0.00037 0.00091 0.00036
Ti3 0.00034 0.00037 0.00109
Ti4 -0.00052 0.00001 -0.00065
Ti5 0.00042 0.00030 0.00079
Ti6 0.00043 -0.00033 0.00065
Ti7 0.00039 -0.00153 -0.00126
Ti8 0.00078 -0.00022 -0.00056
Ti9 -0.00025 -0.00080 -0.00035
Ti10 -0.00015 0.00079 -0.00114
Ti11 -0.00027 0.00021 -0.00074
Ti12 0.00073 0.00071 -0.00058
Ti13 0.00160 0.00129 -0.00036
Ti14 0.00106 0.00081 0.00005
Ti15 0.00016 -0.00060 0.00082
Ti16 -0.00126 0.00000 -0.00174
Ti17 -0.00055 -0.00057 0.00037
Ti18 -0.00119 -0.00057 0.00268
Ba1 -0.00052 -0.01362 -0.03501
Ba2 -0.00013 0.00022 0.00012
Ba3 -0.00287 -0.00197 0.00675
Ba4 0.00011 0.00081 -0.00180
Ba5 0.00449 0.00572 0.00088
Ba6 -0.00011 -0.00065 0.00068
Ba7 -0.00186 0.00051 0.00101
Ba8 -0.00006 0.00065 -0.00032
Ba9 0.00016 0.00033 0.00133
Ba10 -0.00143 0.00053 0.00055
Ba11 -0.00177 0.00027 0.00074
Ba12 -0.00025 -0.00063 -0.00098
Ba13 -0.00157 -0.00034 0.00080
Ba14 -0.00152 0.00014 0.00000
Ba15 0.00008 0.00024 -0.00016
Ba16 0.00024 0.00015 -0.00067
Ba17 0.00037 -0.00058 -0.00117
Ba18 0.00055 -0.00270 0.00684
Ba19 0.00055 0.00285 0.00289
Ba20 -0.00011 -0.00062 -0.00108
Ba21 -0.00079 0.00087 0.00036
Ba22 0.00648 0.00188 -0.00372
Ba23 0.00037 -0.00175 0.00184
Ba24 -0.00028 -0.00061 -0.00094

Ba1 moved by -0.00254 -0.00424 -0.01416
Si1 0.00961 -0.00520 -0.01354
Si2 -0.00051 0.00007 -0.00032
Si3 0.00021 -0.00055 -0.00044
Si4 -0.00334 -0.00419 -0.00374
Si5 0.00014 0.00028 -0.00023
Si6 0.00018 -0.00045 0.00060
Si7 0.00034 0.00127 -0.00113
Si8 -0.00027 -0.00021 0.00010
Si9 -0.00007 -0.00009 -0.00026
Si10 0.00193 -0.00162 -0.00143
Si11 0.00006 0.00051 0.00156
Si12 -0.00037 0.00027 0.00011
Si13 -0.00074 0.00015 0.00116
Si14 0.00054 0.00025 0.00034
Si15 -0.00019 -0.00050 0.00100
Si16 -0.00034 -0.00064 -0.00029
Si17 -0.00026 -0.00045 0.00031
Si18 0.00094 0.00024 -0.00008
Ti1 0.00025 0.00056 -0.00050
Ti2 -0.00002 0.00132 0.00027
Ti3 0.00062 0.00060 0.00154
Ti4 -0.00118 0.00124 -0.00204
Ti5 0.00028 0.00088 0.00166
Ti6 0.00064 -0.00037 0.00024
Ti7 -0.00001 -0.00125 -0.00065
Ti8 0.00047 -0.00038 0.00005
Ti9 -0.00039 -0.00104 -0.00088
Ti10 -0.00012 0.00055 -0.00111
Ti11 0.00011 0.00006 -0.00094
Ti12 0.00072 0.00060 -0.00043
Ti13 0.00089 0.00155 -0.00016
Ti14 0.00050 0.00040 0.00000
Ti15 -0.00003 -0.00029 0.00071
Ti16 -0.00138 -0.00031 -0.00227
Ti17 -0.00041 -0.00063 0.00092
Ti18 -0.00086 -0.00040 0.00214
Ba1 -0.00503 0.01315 0.03679
Ba2 -0.00008 -0.00009 -0.00002
Ba3 0.00292 0.00237 -0.00644
Ba4 -0.00002 0.00074 -0.00169
Ba5 -0.00281 0.00085 -0.00156
Ba6 0.00144 -0.00114 -0.00047
Ba7 -0.00180 -0.00035 0.00100
Ba8 -0.00027 0.00062 -0.00028
Ba9 0.00021 0.00008 0.00139
Ba10 0.00030 -0.00650 -0.00221
Ba11 0.00239 -0.00133 -0.00059
Ba12 -0.00008 -0.00060 -0.00069
Ba13 -0.00189 0.00086 0.00064
Ba14 0.00120 0.00004 0.00090
Ba15 0.00054 -0.00035 -0.00002
Ba16 0.00011 0.00015 -0.00099
Ba17 0.00020 -0.00159 -0.00165
Ba18 0.00018 0.00241 -0.00305
Ba19 -0.00021 -0.00352 -0.00154
Ba20 -0.00020 -0.00040 -0.00072
Ba21 -0.00078 0.00123 -0.00041
Ba22 -0.00446 0.00076 0.00020
Ba23 0.00030 0.00089 -0.00019
Ba24 -0.00011 -0.00049 -0.00072

Ba2 moved by 0.01494 0.00002 0.00136
Si1 0.00150 0.00298 -0.00034
Si2 -0.00051 0.00040 -0.00043
Si3 0.00030 -0.00036 -0.00043
Si4 -0.00012 -0.00256 0.00098
Si5 0.00007 0.00040 -0.00030
Si6 0.00016 -0.00047 0.00042
Si7 0.00017 0.00087 0.00041
Si8 -0.00052 -0.00019 0.00025
Si9 -0.00008 -0.00008 -0.00039
Si10 0.01224 -0.00619 -0.00903
Si11 0.00012 0.00061 0.00150
Si12 -0.00038 0.00025 0.00006
Si13 -0.00068 0.00011 0.00146
Si14 0.00044 0.00026 0.00035
Si15 -0.00013 -0.00046 0.00085
Si16 -0.00004 -0.00026 -0.00035
Si17 -0.00035 -0.00042 0.00029
Si18 0.00092 0.00034 -0.00003
Ti1 0.00024 0.00053 -0.00043
Ti2 -0.00023 0.00101 0.00070
Ti3 0.00053 0.00044 0.00120
Ti4 -0.00091 0.00053 -0.00124
Ti5 0.00039 0.00052 0.00107
Ti6 0.00056 -0.00039 0.00048
Ti7 0.00019 -0.00153 -0.00114
Ti8 0.00068 -0.00026 -0.00007
Ti9 -0.00035 -0.00094 -0.00067
Ti10 -0.00011 0.00063 -0.00121
Ti11 -0.00025 0.00015 -0.00073
Ti12 0.00081 0.00074 -0.00048
Ti13 0.00136 0.00146 -0.00018
Ti14 0.00061 0.00069 0.00018
Ti15 0.00002 -0.00043 0.00077
Ti16 -0.00136 -0.00031 -0.00195
Ti17 -0.00039 -0.00060 0.00041
Ti18 -0.00102 -0.00051 0.00235
Ba1 -0.00223 -0.00047 0.00081
Ba2 -0.03091 0.00265 0.00607
Ba3 -0.00005 0.00020 0.00015
Ba4 0.00018 0.00027 -0.00356
Ba5 0.00123 0.00259 -0.00136
Ba6 0.00539 0.00057 0.00058
Ba7 -0.00184 0.00005 0.00112
Ba8 -0.00008 0.00010 0.00356
Ba9 0.01825 0.00147 0.00282
Ba10 -0.00053 -0.00333 -0.00060
Ba11 0.00046 -0.00059 0.00007
Ba12 -0.00018 -0.00031 -0.00086
Ba13 -0.00231 0.00063 -0.00090
Ba14 -0.00047 -0.00020 0.00064
Ba15 0.00032 -0.00007 0.00008
Ba16 0.00031 0.00049 -0.00119
Ba17 -0.00066 -0.00077 -0.00199
Ba18 0.00009 -0.00011 0.00225
Ba19 0.00015 -0.00056 0.00080
Ba20 -0.00006 -0.00036 -0.00082
Ba21 -0.00196 0.00018 0.00030
Ba22 0.00034 0.00143 -0.00195
Ba23 0.00032 -0.00026 0.00090
Ba24 0.00038 -0.00051 -0.00126

Ba2 moved by -0.01494 -0.00002 -0.00136
Si1 0.00146 0.00067 -0.00056
Si2 -0.00024 -0.00016 0.00012
Si3 0.00027 -0.00034 -0.00051
Si4 -0.00019 -0.00261 0.00098
Si5 0.00020 0.00028 0.00006
Si6 0.00010 -0.00054 0.00030
Si7 0.00009 0.00080 0.00041
Si8 -0.00008 -0.00024 0.00005
Si9 -0.00001 -0.00004 -0.00043
Si10 -0.00930 0.00357 0.00642
Si11 -0.00004 0.00043 0.00167
Si12 -0.00044 0.00027 -0.00002
Si13 -0.00074 0.00045 0.00081
Si14 0.00065 0.00017 0.00029
Si15 0.00000 -0.00056 0.00090
Si16 -0.00026 -0.00054 -0.00007
Si17 -0.00030 -0.00046 0.00034
Si18 0.00096 0.00012 0.00008
Ti1 0.00028 0.00049 -0.00042
Ti2 -0.00016 0.00122 -0.00008
Ti3 0.00042 0.00053 0.00144
Ti4 -0.00079 0.00072 -0.00144
Ti5 0.00030 0.00066 0.00139
Ti6 0.00050 -0.00031 0.00040
Ti7 0.00019 -0.00124 -0.00079
Ti8 0.00057 -0.00034 -0.00043
Ti9 -0.00029 -0.00090 -0.00057
Ti10 -0.00016 0.00071 -0.00105
Ti11 0.00010 0.00013 -0.00096
Ti12 0.00064 0.00057 -0.00052
Ti13 0.00113 0.00139 -0.00033
Ti14 0.00095 0.00051 -0.00013
Ti15 0.00011 -0.00045 0.00077
Ti16 -0.00128 0.00000 -0.00205
Ti17 -0.00057 -0.00059 0.00090
Ti18 -0.00103 -0.00046 0.00247
Ba1 -0.00265 -0.00021 0.00086
Ba2 0.03088 -0.00268 -0.00636
Ba3 0.00016 0.00026 0.00009
Ba4 -0.00010 0.00129 0.00009
Ba5 0.00052 0.00401 0.00068
Ba6 -0.00405 -0.00228 -0.00035
Ba7 -0.00182 0.00011 0.00089
Ba8 -0.00022 0.00117 -0.00415
Ba9 -0.01794 -0.00114 0.00002
Ba10 -0.00063 -0.00261 -0.00108
Ba11 0.00018 -0.00049 0.00007
Ba12 -0.00017 -0.00093 -0.00083
Ba13 -0.00115 -0.00012 0.00233
Ba14 0.00013 0.00038 0.00025
Ba15 0.00031 -0.00004 -0.00025
Ba16 0.00004 -0.00018 -0.00047
Ba17 0.00123 -0.00140 -0.00089
Ba18 0.00064 -0.00018 0.00159
Ba19 0.00019 -0.00017 0.00052
Ba20 -0.00024 -0.00066 -0.00099
Ba21 0.00039 0.00194 -0.00030
Ba22 0.00167 0.00123 -0.00155
Ba23 0.00035 -0.00059 0.00077
Ba24 -0.00077 -0.00061 -0.00039

Ba2 moved by 0.00016 0.01495 0.00123
Si1 0.00192 0.00309 -0.00036
Si2 -0.00016 0.00030 -0.00007
Si3 0.00028 -0.00046 -0.00045
Si4 -0.00017 -0.00254 0.00099
Si5 0.00011 0.00025 -0.00015
Si6 0.00012 -0.00051 0.00034
Si7 0.00001 0.00084 0.00050
Si8 -0.00041 -0.00027 0.00001
Si9 -0.00011 -0.00008 -0.00044
Si10 -0.00508 0.00371 0.00588
Si11 0.00005 0.00076 0.00139
Si12 -0.00035 0.00028 -0.00004
Si13 -0.00058 0.00039 0.00103
Si14 0.00061 0.00013 0.00010
Si15 -0.00003 -0.00043 0.00089
Si16 -0.00021 -0.00042 -0.00020
Si17 -0.00028 -0.00046 0.00029
Si18 0.00098 0.00023 -0.00003
Ti1 0.00030 0.00066 -0.00041
Ti2 -0.00001 0.00102 0.00031
Ti3 0.00034 0.00029 0.00129
Ti4 -0.00088 0.00059 -0.00128
Ti5 0.00036 0.00064 0.00118
Ti6 0.00053 -0.00045 0.00023
Ti7 0.00015 -0.00156 -0.00044
Ti8 0.00040 -0.00037 0.00031
Ti9 -0.00047 -0.00085 -0.00064
Ti10 -0.00015 0.00063 -0.00103
Ti11 -0.00038 0.00015 -0.00054
Ti12 0.00075 0.00050 -0.00065
Ti13 0.00128 0.00148 -0.00023
Ti14 0.00068 0.00063 0.00001
Ti15 0.00009 -0.00048 0.00085
Ti16 -0.00111 -0.00008 -0.00194
Ti17 -0.00039 -0.00045 0.00070
Ti18 -0.00100 -0.00041 0.00235
Ba1 -0.00239 -0.00074 0.00111
Ba2 0.00365 -0.02041 -0.00895
Ba3 0.00010 0.00017 0.00020
Ba4 -0.00123 0.00058 0.00016
Ba5 -0.00010 0.00435 0.00026
Ba6 0.00241 0.00280 0.00038
Ba7 -0.00184 -0.00003 0.00103
Ba8 -0.00030 0.00041 -0.00103
Ba9 0.00178 -0.00025 0.00050
Ba10 -0.00060 -0.00231 0.00027
Ba11 0.00034 -0.00048 -0.00027
Ba12 -0.00005 -0.00093 -0.00151
Ba13 -0.00210 0.00060 0.00097
Ba14 0.00052 -0.00180 0.00067
Ba15 0.00030 0.00007 -0.00002
Ba16 0.00071 -0.00062 0.00019
Ba17 0.00090 -0.00120 -0.00256
Ba18 0.00028 0.00457 0.00148
Ba19 0.00017 -0.00041 0.00046
Ba20 -0.00011 -0.00086 -0.00124
Ba21 -0.00163 0.00856 0.00085
Ba22 0.00088 0.00045 -0.00136
Ba23 0.00027 -0.00038 0.00072
Ba24 0.00085 0.00112 -0.00209

Ba2 moved by -0.00016 -0.01495 -0.00123
Si1 0.00102 0.00058 -0.00055
Si2 -0.00059 -0.00006 -0.00024
Si3 0.00030 -0.00024 -0.00049
Si4 -0.00014 -0.00263 0.00098
Si5 0.00016 0.00042 -0.00010
Si6 0.00014 -0.00050 0.00037
Si7 0.00024 0.00083 0.00032
Si8 -0.00019 -0.00016 0.00028
Si9 0.00001 -0.00004 -0.00038
Si10 0.00802 -0.00648 -0.00862
Si11 0.00004 0.00028 0.00178
Si12 -0.00047 0.00024 0.00008
Si13 -0.00084 0.00018 0.00125
Si14 0.00048 0.00031 0.00054
Si15 -0.00010 -0.00058 0.00086
Si16 -0.00009 -0.00037 -0.00022
Si17 -0.00037 -0.00042 0.00033
Si18 0.00090 0.00024 0.00008
Ti1 0.00022 0.00036 -0.00044
Ti2 -0.00038 0.00121 0.00031
Ti3 0.00062 0.00068 0.00135
Ti4 -0.00082 0.00066 -0.00141
Ti5 0.00033 0.00054 0.00127
Ti6 0.00053 -0.00025 0.00066
Ti7 0.00023 -0.00121 -0.00148
Ti8 0.00085 -0.00024 -0.00081
Ti9 -0.00017 -0.00099 -0.00060
Ti10 -0.00013 0.00070 -0.00122
Ti11 0.00022 0.00012 -0.00115
Ti12 0.00070 0.00081 -0.00035
Ti13 0.00121 0.00136 -0.00028
Ti14 0.00087 0.00058 0.00004
Ti15 0.00004 -0.00040 0.00069
Ti16 -0.00154 -0.00024 -0.00205
Ti17 -0.00058 -0.00074 0.00060
Ti18 -0.00104 -0.00056 0.00247
Ba1 -0.00249 0.00005 0.00055
Ba2 -0.00372 0.02038 0.00884
Ba3 0.00000 0.00029 0.00003
Ba4 0.00132 0.00098 -0.00365
Ba5 0.00185 0.00224 -0.00096
Ba6 -0.00106 -0.00454 -0.00016
Ba7 -0.00183 0.00018 0.00098
Ba8 -0.00001 0.00086 0.00046
Ba9 -0.00142 0.00068 0.00219
Ba10 -0.00055 -0.00363 -0.00193
Ba11 0.00030 -0.00059 0.00041
Ba12 -0.00030 -0.00031 -0.00018
Ba13 -0.00135 -0.00009 0.00047
Ba14 -0.00086 0.00198 0.00021
Ba15 0.00033 -0.00019 -0.00015
Ba16 -0.00035 0.00093 -0.00184
Ba17 -0.00033 -0.00096 -0.00030
Ba18 0.00045 -0.00500 0.00240
Ba19 0.00017 -0.00033 0.00086
Ba20 -0.00019 -0.00016 -0.00056
Ba21 0.00004 -0.00627 -0.00081
Ba22 0.00113 0.00221 -0.00213
Ba23 0.00040 -0.00048 0.00096
Ba24 -0.00124 -0.00224 0.00042

Ba2 moved by 0.00254 0.00424 0.01416
Si1 0.00163 0.00239 -0.00056
Si2 0.00006 0.00026 -0.00012
Si3 0.00027 -0.00035 -0.00045
Si4 -0.00023 -0.00247 0.00113
Si5 0.00011 0.00035 0.00024
Si6 0.00016 -0.00044 0.00033
Si7 0.00006 0.00077 0.00041
Si8 -0.00044 -0.00039 0.00050
Si9 -0.00001 -0.00003 -0.00041
Si10 -0.00614 0.00562 0.00897
Si11 -0.00011 0.00046 0.00173
Si12 -0.00039 0.00019 0.00006
Si13 -0.00064 0.00038 0.00133
Si14 0.00051 0.00014 0.00018
Si15 -0.00006 -0.00046 0.00099
Si16 -0.00027 -0.00037 -0.00015
Si17 -0.00037 -0.00056 0.00016
Si18 0.00097 0.00024 0.00007
Ti1 0.00040 0.00052 -0.00053
Ti2 -0.00022 0.00096 0.00068
Ti3 0.00048 0.00046 0.00156
Ti4 -0.00071 0.00037 -0.00130
Ti5 0.00030 0.00102 0.00106
Ti6 0.00050 -0.00047 0.00036
Ti7 0.00010 -0.00115 -0.00209
Ti8 0.00041 -0.00067 0.00041
Ti9 -0.00051 -0.00098 -0.00029
Ti10 -0.00003 0.00075 -0.00129
Ti11 0.00016 0.00044 -0.00102
Ti12 0.00061 0.00057 -0.00049
Ti13 0.00125 0.00142 -0.00038
Ti14 0.00064 0.00060 0.00004
Ti15 -0.00005 -0.00057 0.00102
Ti16 -0.00123 -0.00023 -0.00172
Ti17 -0.00019 -0.00034 0.00051
Ti18 -0.00098 -0.00040 0.00236
Ba1 -0.00217 -0.00034 0.00090
Ba2 0.00384 -0.01152 -0.02612
Ba3 -0.00010 0.00020 0.00018
Ba4 -0.00329 0.00186 0.00206
Ba5 -0.00008 0.00441 0.00032
Ba6 0.00265 0.00099 0.00122
Ba7 -0.00180 0.00008 0.00104
Ba8 0.00302 -0.00006 0.00308
Ba9 0.00485 -0.00047 0.00005
Ba10 -0.00063 -0.00174 0.00197
Ba11 0.00041 -0.00059 -0.00005
Ba12 -0.00001 -0.00114 -0.00189
Ba13 -0.00298 -0.00008 -0.00006
Ba14 0.00017 -0.00087 0.00068
Ba15 0.00036 0.00005 0.00008
Ba16 0.00011 0.00060 -0.00081
Ba17 0.00027 -0.00313 0.00411
Ba18 0.00038 0.00088 0.00178
Ba19 0.00010 -0.00040 0.00046
Ba20 -0.00026 -0.00081 -0.00110
Ba21 -0.00109 0.00409 -0.00025
Ba22 0.00084 0.00164 -0.00204
Ba23 0.00029 -0.00033 0.00063
Ba24 -0.00089 -0.00133 0.00043

Ba2 moved by -0.00254 -0.00424 -0.01416
Si1 0.00133 0.00127 -0.00035
Si2 -0.00081 -0.00002 -0.00017
Si3 0.00031 -0.00035 -0.00048
Si4 -0.00008 -0.00270 0.00084
Si5 0.00015 0.00033 -0.00049
Si6 0.00010 -0.00057 0.00039
Si7 0.00020 0.00091 0.00041
Si8 -0.00016 -0.00003 -0.00021
Si9 -0.00009 -0.00009 -0.00041
Si10 0.00889 -0.00822 -0.01164
Si11 0.00020 0.00058 0.00144
Si12 -0.00043 0.00033 -0.00002
Si13 -0.00078 0.00018 0.00094
Si14 0.00058 0.00030 0.00046
Si15 -0.00007 -0.00056 0.00075
Si16 -0.00003 -0.00042 -0.00027
Si17 -0.00028 -0.00031 0.00047
Si18 0.00091 0.00022 -0.00002
Ti1 0.00012 0.00050 -0.00032
Ti2 -0.00017 0.00128 -0.00006
Ti3 0.00047 0.00051 0.00107
Ti4 -0.00100 0.00089 -0.00139
Ti5 0.00040 0.00015 0.00139
Ti6 0.00057 -0.00023 0.00053
Ti7 0.00027 -0.00163 0.00020
Ti8 0.00085 0.00007 -0.00092
Ti9 -0.00013 -0.00086 -0.00095
Ti10 -0.00025 0.00059 -0.00096
Ti11 -0.00030 -0.00017 -0.00067
Ti12 0.00084 0.00074 -0.00052
Ti13 0.00124 0.00142 -0.00013
Ti14 0.00092 0.00061 0.00001
Ti15 0.00019 -0.00031 0.00051
Ti16 -0.00141 -0.00009 -0.00228
Ti17 -0.00077 -0.00086 0.00079
Ti18 -0.00106 -0.00057 0.00246
Ba1 -0.00271 -0.00035 0.00077
Ba2 -0.00370 0.01144 0.02594
Ba3 0.00020 0.00026 0.00005
Ba4 0.00346 -0.00032 -0.00561
Ba5 0.00182 0.00219 -0.00100
Ba6 -0.00129 -0.00276 -0.00100
Ba7 -0.00186 0.00008 0.00096
Ba8 -0.00339 0.00135 -0.00375
Ba9 -0.00449 0.00089 0.00268
Ba10 -0.00051 -0.00417 -0.00357
Ba11 0.00023 -0.00049 0.00020
Ba12 -0.00034 -0.00010 0.00019
Ba13 -0.00049 0.00060 0.00149
Ba14 -0.00050 0.00104 0.00021
Ba15 0.00026 -0.00016 -0.00025
Ba16 0.00024 -0.00029 -0.00085
Ba17 0.00028 0.00091 -0.00686
Ba18 0.00034 -0.00120 0.00207
Ba19 0.00024 -0.00034 0.00085
Ba20 -0.00004 -0.00021 -0.00070
Ba21 -0.00050 -0.00195 0.00022
Ba22 0.00117 0.00101 -0.00144
Ba23 0.00038 -0.00053 0.00104
Ba24 0.00050 0.00022 -0.00209

Ba3 moved by 0.01494 0.00002 0.00136
Si1 0.00159 0.00199 -0.00035
Si2 -0.00069 0.00022 0.00071
Si3 0.00769 0.00056 0.01011
Si4 0.00347 -0.00101 -0.00053
Si5 0.00048 0.00008 -0.00034
Si6 0.00937 -0.00656 -0.00870
Si7 0.02599 -0.00659 0.01361
Si8 -0.00033 -0.00033 0.00022
Si9 0.00202 0.00175 -0.00119
Si10 0.00132 -0.00126 -0.00160
Si11 0.00000 0.00053 0.00152
Si12 -0.00059 0.00035 -0.00008
Si13 -0.00072 0.00040 0.00106
Si14 0.00045 0.00016 0.00036
Si15 0.00028 -0.00039 0.00104
Si16 -0.00002 -0.00053 0.00003
Si17 -0.00023 -0.00054 -0.00005
Si18 0.00085 0.00024 -0.00035
Ti1 0.00122 0.00007 -0.00363
Ti2 0.00035 0.00105 0.00030
Ti3 0.00370 -0.00032 0.00040
Ti4 -0.00049 0.00003 -0.00114
Ti5 0.00102 -0.00098 0.00050
Ti6 0.00107 0.00007 -0.00024
Ti7 -0.00042 -0.00133 -0.00011
Ti8 0.00077 0.00021 -0.00084
Ti9 0.00001 -0.00125 -0.00144
Ti10 -0.00012 0.00082 -0.00109
Ti11 0.00020 -0.00011 -0.00081
Ti12 0.00091 0.00053 -0.00063
Ti13 0.00161 0.00130 -0.00005
Ti14 0.00133 0.00074 0.00033
Ti15 0.00012 0.00029 0.00072
Ti16 -0.00184 -0.00047 -0.00213
Ti17 -0.00017 -0.00041 0.00107
Ti18 0.00030 -0.00188 0.00528
Ba1 -0.00260 -0.00068 -0.00142
Ba2 -0.00019 0.00014 -0.00011
Ba3 -0.06662 0.01153 -0.01251
Ba4 -0.00011 0.00070 -0.00163
Ba5 0.00077 0.00281 -0.00096
Ba6 0.00074 -0.00089 0.00010
Ba7 0.00572 0.00964 0.00535
Ba8 -0.00011 0.00069 -0.00052
Ba9 0.00020 0.00010 0.00138
Ba10 -0.00035 -0.00267 -0.00053
Ba11 0.00208 -0.00620 0.00188
Ba12 -0.00013 -0.00053 -0.00065
Ba13 -0.00175 0.00029 0.00063
Ba14 -0.00017 0.00015 0.00048
Ba15 0.00003 0.00009 -0.00013
Ba16 0.00011 0.00019 -0.00087
Ba17 0.00049 -0.00146 -0.00114
Ba18 0.00029 -0.00014 0.00202
Ba19 0.00073 0.00156 0.00105
Ba20 -0.00018 -0.00044 -0.00077
Ba21 -0.00083 0.00103 0.00000
Ba22 0.00089 0.00176 -0.00245
Ba23 0.00073 -0.00456 -0.00025
Ba24 -0.00022 -0.00052 -0.00092

Ba3 moved by -0.01494 -0.00002 -0.00136
Si1 0.00137 0.00167 -0.00056
Si2 -0.00006 0.00003 -0.00101
Si3 -0.00696 -0.00128 -0.01070
Si4 -0.00334 -0.00410 0.00238
Si5 -0.00021 0.00060 0.00009
Si6 -0.00918 0.00568 0.00962
Si7 -0.02452 0.00790 -0.01233
Si8 -0.00026 -0.00009 0.00008
Si9 -0.00207 -0.00189 0.00038
Si10 0.00177 -0.00152 -0.00131
Si11 0.00008 0.00051 0.00165
Si12 -0.00022 0.00017 0.00012
Si13 -0.00071 0.00018 0.00121
Si14 0.00064 0.00028 0.00028
Si15 -0.00042 -0.00062 0.00070
Si16 -0.00028 -0.00027 -0.00044
Si17 -0.00042 -0.00034 0.00068
Si18 0.00101 0.00023 0.00039
Ti1 -0.00069 0.00096 0.00264
Ti2 -0.00073 0.00119 0.00033
Ti3 -0.00277 0.00127 0.00235
Ti4 -0.00116 0.00121 -0.00150
Ti5 -0.00033 0.00215 0.00200
Ti6 0.00002 -0.00076 0.00112
Ti7 0.00080 -0.00144 -0.00183
Ti8 0.00052 -0.00082 0.00033
Ti9 -0.00065 -0.00060 0.00020
Ti10 -0.00016 0.00053 -0.00116
Ti11 -0.00034 0.00037 -0.00087
Ti12 0.00055 0.00078 -0.00038
Ti13 0.00087 0.00154 -0.00046
Ti14 0.00024 0.00046 -0.00027
Ti15 0.00002 -0.00114 0.00088
Ti16 -0.00080 0.00014 -0.00188
Ti17 -0.00080 -0.00081 0.00021
Ti18 -0.00237 0.00085 -0.00041
Ba1 -0.00234 -0.00003 0.00318
Ba2 -0.00002 -0.00001 0.00021
Ba3 0.06501 -0.01061 0.01170
Ba4 0.00020 0.00086 -0.00186
Ba5 0.00098 0.00378 0.00027
Ba6 0.00058 -0.00089 0.00013
Ba7 -0.00947 -0.00966 -0.00342
Ba8 -0.00023 0.00059 -0.00008
Ba9 0.00018 0.00031 0.00134
Ba10 -0.00080 -0.00327 -0.00114
Ba11 -0.00138 0.00513 -0.00174
Ba12 -0.00021 -0.00070 -0.00103
Ba13 -0.00171 0.00023 0.00081
Ba14 -0.00017 0.00003 0.00041
Ba15 0.00059 -0.00020 -0.00004
Ba16 0.00024 0.00012 -0.00079
Ba17 0.00009 -0.00072 -0.00169
Ba18 0.00044 -0.00019 0.00182
Ba19 -0.00042 -0.00228 0.00027
Ba20 -0.00013 -0.00057 -0.00104
Ba21 -0.00075 0.00109 -0.00001
Ba22 0.00112 0.00091 -0.00105
Ba23 -0.00007 0.00368 0.00191
Ba24 -0.00017 -0.00057 -0.00074

Ba3 moved by 0.00016 0.01495 0.00123
Si1 0.00159 0.00161 -0.00037
Si2 -0.00053 0.00048 -0.00060
Si3 0.00205 -0.00053 0.00082
Si4 0.00305 -0.00178 0.00199
Si5 0.00068 -0.00004 -0.00005
Si6 -0.01073 0.00503 0.01249
Si7 -0.00815 0.00485 -0.00336
Si8 -0.00051 -0.00012 0.00031
Si9 0.00363 0.00925 -0.00760
Si10 0.00158 -0.00129 -0.00154
Si11 0.00026 0.00048 0.00147
Si12 -0.00052 0.00025 -0.00012
Si13 -0.00075 0.00037 0.00133
Si14 0.00056 0.00021 0.00067
Si15 0.00036 -0.00073 0.00024
Si16 0.00020 0.00075 -0.00003
Si17 -0.00002 -0.00030 0.00085
Si18 0.00104 0.00056 0.00081
Ti1 -0.00077 0.00168 -0.00063
Ti2 -0.00044 0.00075 -0.00039
Ti3 0.00085 0.00221 0.00182
Ti4 0.00079 0.00222 -0.00061
Ti5 0.00138 0.00015 0.00254
Ti6 0.00094 0.00015 -0.00011
Ti7 -0.00043 -0.00121 -0.00026
Ti8 0.00099 -0.00047 -0.00048
Ti9 0.00058 -0.00085 -0.00109
Ti10 -0.00060 0.00031 -0.00116
Ti11 -0.00022 0.00036 -0.00109
Ti12 0.00047 0.00139 -0.00035
Ti13 0.00069 -0.00220 0.00112
Ti14 0.00150 0.00041 -0.00016
Ti15 -0.00055 0.00295 0.00196
Ti16 -0.00118 0.00019 -0.00156
Ti17 0.00023 0.00007 0.00129
Ti18 -0.00508 0.00424 -0.00253
Ba1 -0.00260 -0.00189 -0.00038
Ba2 -0.00013 0.00001 0.00004
Ba3 0.01036 -0.05322 -0.00695
Ba4 -0.00018 0.00059 -0.00160
Ba5 0.00064 0.00348 -0.00110
Ba6 0.00066 -0.00094 0.00013
Ba7 0.00450 0.00782 0.00594
Ba8 -0.00006 0.00064 -0.00022
Ba9 0.00018 0.00029 0.00143
Ba10 -0.00033 -0.00277 -0.00138
Ba11 -0.00371 0.00749 -0.00207
Ba12 -0.00015 -0.00072 -0.00076
Ba13 -0.00191 0.00046 0.00083
Ba14 -0.00015 0.00016 0.00035
Ba15 0.00030 -0.00033 -0.00004
Ba16 0.00014 -0.00015 -0.00083
Ba17 0.00015 -0.00181 -0.00089
Ba18 0.00037 -0.00014 0.00185
Ba19 0.00236 0.00349 -0.00021
Ba20 -0.00016 -0.00037 -0.00097
Ba21 -0.00076 0.00098 -0.00007
Ba22 0.00106 0.00152 -0.00151
Ba23 -0.00331 0.00458 0.00354
Ba24 -0.00024 -0.00058 -0.00076

Ba3 moved by -0.00016 -0.01495 -0.00123
Si1 0.00138 0.00204 -0.00055
Si2 -0.00023 -0.00023 0.00030
Si3 -0.00149 -0.00020 -0.00179
Si4 -0.00338 -0.00341 -0.00002
Si5 -0.00040 0.00071 -0.00018
Si6 0.01079 -0.00605 -0.01155
Si7 0.00841 -0.00314 0.00415
Si8 -0.00008 -0.00031 -0.00001
Si9 -0.00392 -0.00970 0.00710
Si10 0.00149 -0.00149 -0.00137
Si11 -0.00017 0.00056 0.00171
Si12 -0.00030 0.00026 0.00018
Si13 -0.00067 0.00022 0.00095
Si14 0.00053 0.00023 -0.00002
Si15 -0.00050 -0.00027 0.00152
Si16 -0.00052 -0.00156 -0.00038
Si17 -0.00064 -0.00059 -0.00022
Si18 0.00085 -0.00007 -0.00076
Ti1 0.00129 -0.00063 -0.00040
Ti2 0.00005 0.00150 0.00100
Ti3 0.00013 -0.00125 0.00081
Ti4 -0.00242 -0.00096 -0.00204
Ti5 -0.00067 0.00104 -0.00010
Ti6 0.00013 -0.00087 0.00100
Ti7 0.00079 -0.00155 -0.00164
Ti8 0.00026 -0.00014 -0.00003
Ti9 -0.00120 -0.00101 -0.00018
Ti10 0.00031 0.00102 -0.00110
Ti11 0.00007 -0.00008 -0.00059
Ti12 0.00099 -0.00009 -0.00066
Ti13 0.00183 0.00506 -0.00165
Ti14 0.00004 0.00077 0.00025
Ti15 0.00066 -0.00376 -0.00031
Ti16 -0.00147 -0.00051 -0.00244
Ti17 -0.00119 -0.00127 0.00000
Ti18 0.00310 -0.00529 0.00743
Ba1 -0.00233 0.00116 0.00215
Ba2 -0.00008 0.00011 0.00006
Ba3 -0.00976 0.05400 0.00668
Ba4 0.00027 0.00095 -0.00190
Ba5 0.00111 0.00311 0.00042
Ba6 0.00067 -0.00084 0.00009
Ba7 -0.00829 -0.00772 -0.00400
Ba8 -0.00026 0.00063 -0.00039
Ba9 0.00019 0.00013 0.00129
Ba10 -0.00081 -0.00317 -0.00030
Ba11 0.00422 -0.00843 0.00216
Ba12 -0.00019 -0.00052 -0.00092
Ba13 -0.00155 0.00005 0.00060
Ba14 -0.00019 0.00001 0.00054
Ba15 0.00032 0.00021 -0.00013
Ba16 0.00021 0.00045 -0.00083
Ba17 0.00042 -0.00039 -0.00192
Ba18 0.00036 -0.00019 0.00199
Ba19 -0.00198 -0.00417 0.00149
Ba20 -0.00014 -0.00065 -0.00085
Ba21 -0.00082 0.00114 0.00006
Ba22 0.00094 0.00114 -0.00198
Ba23 0.00400 -0.00549 -0.00187
Ba24 -0.00016 -0.00053 -0.00091

Ba3 moved by 0.00254 0.00424 0.01416
Si1 0.00189 0.00133 -0.00044
Si2 -0.00048 0.00021 -0.00098
Si3 0.01160 -0.00086 0.01395
Si4 0.00132 -0.00236 0.00228
Si5 0.00049 -0.00032 -0.00027
Si6 -0.01340 0.00821 0.01792
Si7 0.00893 0.00003 0.00430
Si8 -0.00053 -0.00018 0.00033
Si9 -0.00204 -0.00372 0.00342
Si10 0.00139 -0.00133 -0.00155
Si11 0.00005 0.00032 0.00152
Si12 -0.00048 0.00037 0.00015
Si13 -0.00072 0.00066 0.00128
Si14 0.00036 0.00006 0.00028
Si15 -0.00017 -0.00079 0.00075
Si16 0.00001 -0.00035 -0.00009
Si17 -0.00029 -0.00065 0.00009
Si18 0.00133 0.00069 0.00007
Ti1 -0.00102 -0.00029 0.00727
Ti2 0.00011 0.00131 0.00010
Ti3 0.00215 0.00100 0.00498
Ti4 -0.00115 -0.00118 -0.00114
Ti5 0.00146 0.00030 0.00284
Ti6 0.00080 -0.00012 0.00042
Ti7 -0.00091 0.00044 0.00130
Ti8 0.00072 -0.00088 0.00042
Ti9 0.00152 -0.00124 -0.00127
Ti10 -0.00032 0.00055 -0.00110
Ti11 -0.00014 0.00007 -0.00081
Ti12 0.00092 0.00082 -0.00055
Ti13 0.00188 0.00100 0.00076
Ti14 0.00071 0.00014 0.00033
Ti15 -0.00144 0.00337 0.00572
Ti16 -0.00113 -0.00009 -0.00202
Ti17 0.00005 0.00010 0.00135
Ti18 0.00101 -0.00218 0.00621
Ba1 -0.00516 -0.00160 0.00711
Ba2 -0.00010 0.00014 0.00006
Ba3 -0.01272 -0.01349 -0.07508
Ba4 -0.00018 0.00063 -0.00165
Ba5 0.00025 0.00319 -0.00152
Ba6 0.00067 -0.00101 -0.00004
Ba7 0.00570 0.00897 0.00419
Ba8 -0.00021 0.00063 -0.00024
Ba9 0.00018 0.00025 0.00143
Ba10 0.00011 -0.00319 -0.00161
Ba11 0.00119 -0.00248 -0.00065
Ba12 -0.00009 -0.00069 -0.00052
Ba13 -0.00179 0.00008 0.00068
Ba14 0.00000 0.00006 0.00053
Ba15 0.00029 0.00000 -0.00006
Ba16 0.00008 -0.00001 -0.00098
Ba17 0.00029 -0.00103 -0.00131
Ba18 0.00028 -0.00029 0.00206
Ba19 0.00056 0.00014 0.00059
Ba20 -0.00025 -0.00054 -0.00071
Ba21 -0.00065 0.00109 0.00002
Ba22 0.00026 0.00141 -0.00184
Ba23 -0.00297 0.00384 0.00239
Ba24 -0.00021 -0.00051 -0.00069

Ba3 moved by -0.00254 -0.00424 -0.01416
Si1 0.00106 0.00234 -0.00047
Si2 -0.00028 0.00005 0.00068
Si3 -0.01045 0.00009 -0.01413
Si4 -0.00169 -0.00284 -0.00033
Si5 -0.00019 0.00099 0.00008
Si6 0.01312 -0.00895 -0.01677
Si7 -0.00871 0.00167 -0.00353
Si8 -0.00007 -0.00025 -0.00002
Si9 0.00190 0.00357 -0.00426
Si10 0.00170 -0.00146 -0.00136
Si11 0.00004 0.00072 0.00166
Si12 -0.00034 0.00015 -0.00011
Si13 -0.00070 -0.00010 0.00098
Si14 0.00074 0.00038 0.00037
Si15 0.00003 -0.00023 0.00100
Si16 -0.00031 -0.00044 -0.00033
Si17 -0.00036 -0.00024 0.00056
Si18 0.00056 -0.00021 -0.00003
Ti1 0.00152 0.00125 -0.00803
Ti2 -0.00047 0.00094 0.00054
Ti3 -0.00111 0.00001 -0.00230
Ti4 -0.00053 0.00241 -0.00151
Ti5 -0.00073 0.00090 -0.00034
Ti6 0.00029 -0.00057 0.00046
Ti7 0.00126 -0.00317 -0.00318
Ti8 0.00054 0.00026 -0.00092
Ti9 -0.00213 -0.00064 0.00002
Ti10 0.00004 0.00078 -0.00116
Ti11 -0.00002 0.00021 -0.00087
Ti12 0.00054 0.00048 -0.00047
Ti13 0.00060 0.00185 -0.00128
Ti14 0.00085 0.00109 -0.00027
Ti15 0.00155 -0.00410 -0.00398
Ti16 -0.00152 -0.00024 -0.00199
Ti17 -0.00100 -0.00130 -0.00007
Ti18 -0.00305 0.00120 -0.00137
Ba1 0.00032 0.00093 -0.00548
Ba2 -0.00011 -0.00001 0.00004
Ba3 0.01279 0.01388 0.07367
Ba4 0.00026 0.00092 -0.00183
Ba5 0.00150 0.00339 0.00085
Ba6 0.00065 -0.00077 0.00026
Ba7 -0.00948 -0.00893 -0.00217
Ba8 -0.00012 0.00064 -0.00037
Ba9 0.00020 0.00016 0.00129
Ba10 -0.00127 -0.00275 -0.00005
Ba11 -0.00052 0.00133 0.00080
Ba12 -0.00025 -0.00054 -0.00115
Ba13 -0.00166 0.00044 0.00077
Ba14 -0.00034 0.00012 0.00036
Ba15 0.00033 -0.00012 -0.00012
Ba16 0.00027 0.00031 -0.00068
Ba17 0.00028 -0.00115 -0.00152
Ba18 0.00044 -0.00003 0.00178
Ba19 -0.00024 -0.00089 0.00071
Ba20 -0.00006 -0.00047 -0.00110
Ba21 -0.00093 0.00104 -0.00003
Ba22 0.00176 0.00125 -0.00165
Ba23 0.00367 -0.00472 -0.00071
Ba24 -0.00018 -0.00060 -0.00098

Ba4 moved by 0.01494 0.00002 0.00136
Si1 0.00124 0.00198 -0.00038
Si2 0.00754 -0.00276 0.01049
Si3 0.00117 0.00017 -0.00047
Si4 -0.00030 -0.00258 0.00101
Si5 0.00401 0.00372 -0.00551
Si6 0.00010 -0.00036 0.00010
Si7 0.00004 0.00070 0.00054
Si8 -0.00070 -0.00061 0.00057
Si9 0.00023 -0.00056 -0.00015
Si10 0.00156 -0.00120 -0.00102
Si11 0.00001 0.00070 0.00196
Si12 -0.00029 0.00014 0.00005
Si13 -0.00068 0.00031 0.00116
Si14 0.00073 0.00035 0.00048
Si15 0.00019 -0.00064 0.00097
Si16 -0.00021 -0.00035 -0.00020
Si17 0.00130 -0.00269 -0.00448
Si18 0.00048 0.00044 0.00013
Ti1 0.00033 0.00060 0.00060
Ti2 0.00300 0.00174 0.00296
Ti3 0.00110 0.00020 -0.00012
Ti4 -0.00062 0.00053 -0.00153
Ti5 0.00135 0.00034 0.00164
Ti6 0.00030 0.00048 0.00072
Ti7 0.00094 -0.00236 -0.00123
Ti8 0.00209 0.00081 -0.00023
Ti9 -0.00015 -0.00124 -0.00027
Ti10 -0.00028 0.00080 -0.00067
Ti11 -0.00028 0.00009 -0.00082
Ti12 0.00115 0.00079 -0.00058
Ti13 0.00110 0.00167 -0.00016
Ti14 0.00059 0.00111 0.00016
Ti15 0.00012 -0.00018 0.00131
Ti16 -0.00120 -0.00208 -0.00308
Ti17 -0.00098 -0.00072 -0.00028
Ti18 -0.00133 -0.00112 0.00190
Ba1 -0.00247 -0.00036 0.00091
Ba2 0.00015 -0.00080 -0.00294
Ba3 -0.00008 0.00003 -0.00002
Ba4 -0.03737 0.00363 -0.00421
Ba5 0.00093 0.00329 -0.00032
Ba6 0.00075 -0.00122 -0.00008
Ba7 -0.00190 0.00013 0.00078
Ba8 0.00821 0.00016 -0.00022
Ba9 -0.00001 0.00027 0.00243
Ba10 -0.00058 -0.00300 -0.00074
Ba11 0.00030 -0.00065 0.00028
Ba12 0.01003 0.00049 -0.00052
Ba13 -0.00172 0.00030 0.00057
Ba14 0.00005 0.00009 0.00027
Ba15 0.00026 -0.00009 -0.00010
Ba16 0.00040 0.00026 -0.00077
Ba17 0.00019 -0.00104 -0.00135
Ba18 0.00074 -0.00030 0.00186
Ba19 0.00037 -0.00029 0.00073
Ba20 -0.00127 -0.00084 -0.00103
Ba21 -0.00073 0.00117 0.00015
Ba22 0.00105 0.00129 -0.00177
Ba23 0.00030 -0.00034 0.00091
Ba24 -0.00123 -0.00035 -0.00041

Ba4 moved by -0.01494 -0.00002 -0.00136
Si1 0.00172 0.00168 -0.00052
Si2 -0.00853 0.00307 -0.01130
Si3 -0.00060 -0.00086 -0.00048
Si4 -0.00001 -0.00258 0.00096
Si5 -0.00373 -0.00296 0.00513
Si6 0.00016 -0.00066 0.00062
Si7 0.00022 0.00097 0.00028
Si8 0.00010 0.00018 -0.00025
Si9 -0.00034 0.00044 -0.00067
Si10 0.00152 -0.00158 -0.00188
Si11 0.00007 0.00033 0.00122
Si12 -0.00053 0.00038 -0.00001
Si13 -0.00074 0.00026 0.00111
Si14 0.00037 0.00009 0.00016
Si15 -0.00032 -0.00037 0.00077
Si16 -0.00009 -0.00044 -0.00022
Si17 -0.00198 0.00184 0.00514
Si18 0.00140 0.00004 -0.00009
Ti1 0.00018 0.00040 -0.00134
Ti2 -0.00329 0.00048 -0.00243
Ti3 -0.00015 0.00079 0.00277
Ti4 -0.00107 0.00072 -0.00116
Ti5 -0.00064 0.00086 0.00081
Ti6 0.00077 -0.00119 0.00018
Ti7 -0.00059 -0.00041 -0.00070
Ti8 -0.00086 -0.00145 -0.00029
Ti9 -0.00048 -0.00059 -0.00096
Ti10 0.00001 0.00054 -0.00159
Ti11 0.00013 0.00019 -0.00088
Ti12 0.00030 0.00052 -0.00043
Ti13 0.00139 0.00117 -0.00035
Ti14 0.00096 0.00010 -0.00010
Ti15 0.00001 -0.00072 0.00024
Ti16 -0.00146 0.00180 -0.00090
Ti17 0.00002 -0.00048 0.00161
Ti18 -0.00071 0.00015 0.00293
Ba1 -0.00241 -0.00032 0.00076
Ba2 -0.00034 0.00092 0.00302
Ba3 0.00018 0.00043 0.00026
Ba4 0.03760 -0.00220 0.00130
Ba5 0.00083 0.00330 -0.00037
Ba6 0.00059 -0.00056 0.00030
Ba7 -0.00176 0.00003 0.00123
Ba8 -0.00856 0.00122 -0.00041
Ba9 0.00039 0.00015 0.00029
Ba10 -0.00057 -0.00294 -0.00094
Ba11 0.00035 -0.00042 -0.00014
Ba12 -0.01035 -0.00186 -0.00116
Ba13 -0.00174 0.00022 0.00087
Ba14 -0.00038 0.00008 0.00060
Ba15 0.00037 -0.00003 -0.00007
Ba16 -0.00005 0.00005 -0.00089
Ba17 0.00038 -0.00114 -0.00147
Ba18 -0.00002 -0.00003 0.00199
Ba19 -0.00003 -0.00045 0.00059
Ba20 0.00097 -0.00012 -0.00077
Ba21 -0.00085 0.00095 -0.00016
Ba22 0.00097 0.00136 -0.00172
Ba23 0.00037 -0.00052 0.00076
Ba24 0.00085 -0.00080 -0.00126

Ba4 moved by 0.00016 0.01495 0.00123
Si1 0.00161 0.00189 -0.00058
Si2 -0.00144 0.00042 -0.00179
Si3 0.00013 -0.00042 -0.00027
Si4 -0.00007 -0.00255 0.00081
Si5 0.00301 0.00455 -0.00706
Si6 -0.00002 -0.00033 0.00009
Si7 0.00020 0.00083 0.00022
Si8 -0.00018 -0.00003 -0.00036
Si9 -0.00003 -0.00046 -0.00062
Si10 0.00170 -0.00131 -0.00149
Si11 0.00022 0.00029 0.00151
Si12 -0.00019 -0.00009 -0.00009
Si13 -0.00063 0.00044 0.00113
Si14 0.00064 0.00016 0.00096
Si15 -0.00053 -0.00048 0.00076
Si16 -0.00030 -0.00036 0.00003
Si17 -0.00305 0.00701 0.01280
Si18 0.00091 0.00036 0.00020
Ti1 -0.00046 0.00092 0.00063
Ti2 0.00043 0.00217 0.00166
Ti3 0.00026 0.00002 0.00277
Ti4 -0.00083 0.00085 -0.00140
Ti5 -0.00018 0.00092 0.00024
Ti6 0.00109 0.00035 0.00102
Ti7 0.00123 0.00013 -0.00183
Ti8 0.00113 0.00042 -0.00338
Ti9 -0.00078 -0.00069 -0.00108
Ti10 -0.00026 0.00076 -0.00111
Ti11 -0.00032 0.00016 0.00002
Ti12 0.00125 0.00077 -0.00040
Ti13 0.00112 0.00168 -0.00033
Ti14 0.00042 0.00161 0.00186
Ti15 0.00051 -0.00002 0.00100
Ti16 -0.00186 -0.00004 -0.00161
Ti17 -0.00044 -0.00071 0.00016
Ti18 -0.00111 -0.00035 0.00128
Ba1 -0.00253 -0.00033 0.00088
Ba2 -0.00091 -0.00014 0.00169
Ba3 -0.00001 0.00006 0.00003
Ba4 0.00295 -0.03394 -0.00913
Ba5 0.00083 0.00324 -0.00032
Ba6 0.00052 -0.00124 -0.00082
Ba7 -0.00176 0.00018 0.00101
Ba8 0.00148 0.00224 0.00015
Ba9 0.00022 0.00044 0.00148
Ba10 -0.00058 -0.00293 -0.00067
Ba11 0.00028 -0.00069 0.00021
Ba12 -0.00310 0.00103 0.00006
Ba13 -0.00175 0.00027 0.00073
Ba14 -0.00082 -0.00015 0.00093
Ba15 0.00035 -0.00027 -0.00024
Ba16 0.00037 -0.00096 -0.00106
Ba17 0.00021 -0.00101 -0.00157
Ba18 0.00043 -0.00009 0.00188
Ba19 0.00025 -0.00044 0.00077
Ba20 0.00062 0.00660 -0.00023
Ba21 -0.00054 0.00107 -0.00002
Ba22 0.00105 0.00135 -0.00181
Ba23 0.00036 -0.00038 0.00083
Ba24 -0.00108 0.00720 -0.00057

Ba4 moved by -0.00016 -0.01495 -0.00123
Si1 0.00135 0.00177 -0.00032
Si2 0.00072 -0.00022 0.00152
Si3 0.00045 -0.00029 -0.00066
Si4 -0.00024 -0.00262 0.00115
Si5 -0.00264 -0.00380 0.00664
Si6 0.00027 -0.00068 0.00063
Si7 0.00006 0.00085 0.00059
Si8 -0.00041 -0.00040 0.00067
Si9 -0.00007 0.00033 -0.00021
Si10 0.00138 -0.00147 -0.00141
Si11 -0.00014 0.00075 0.00167
Si12 -0.00064 0.00061 0.00013
Si13 -0.00080 0.00013 0.00114
Si14 0.00045 0.00028 -0.00032
Si15 0.00041 -0.00053 0.00098
Si16 0.00000 -0.00043 -0.00044
Si17 0.00257 -0.00805 -0.01262
Si18 0.00096 0.00010 -0.00016
Ti1 0.00098 0.00011 -0.00136
Ti2 -0.00081 0.00009 -0.00103
Ti3 0.00070 0.00095 -0.00011
Ti4 -0.00088 0.00041 -0.00129
Ti5 0.00088 0.00025 0.00220
Ti6 -0.00002 -0.00104 -0.00013
Ti7 -0.00084 -0.00286 -0.00019
Ti8 0.00009 -0.00104 0.00285
Ti9 0.00013 -0.00116 -0.00015
Ti10 -0.00001 0.00058 -0.00114
Ti11 0.00016 0.00012 -0.00168
Ti12 0.00019 0.00054 -0.00060
Ti13 0.00137 0.00117 -0.00018
Ti14 0.00112 -0.00042 -0.00183
Ti15 -0.00037 -0.00086 0.00052
Ti16 -0.00080 -0.00028 -0.00237
Ti17 -0.00053 -0.00053 0.00116
Ti18 -0.00093 -0.00063 0.00355
Ba1 -0.00235 -0.00036 0.00079
Ba2 0.00071 0.00023 -0.00161
Ba3 0.00011 0.00039 0.00020
Ba4 -0.00311 0.03561 0.00619
Ba5 0.00092 0.00335 -0.00037
Ba6 0.00081 -0.00054 0.00103
Ba7 -0.00191 -0.00002 0.00099
Ba8 -0.00180 -0.00100 -0.00076
Ba9 0.00015 -0.00002 0.00123
Ba10 -0.00057 -0.00302 -0.00100
Ba11 0.00037 -0.00039 -0.00007
Ba12 0.00275 -0.00223 -0.00174
Ba13 -0.00171 0.00025 0.00071
Ba14 0.00049 0.00031 -0.00005
Ba15 0.00028 0.00015 0.00007
Ba16 -0.00002 0.00127 -0.00058
Ba17 0.00037 -0.00118 -0.00125
Ba18 0.00029 -0.00025 0.00197
Ba19 0.00009 -0.00030 0.00054
Ba20 -0.00093 -0.00774 -0.00160
Ba21 -0.00103 0.00106 0.00000
Ba22 0.00096 0.00130 -0.00168
Ba23 0.00031 -0.00048 0.00084
Ba24 0.00069 -0.00816 -0.00108

Ba4 moved by 0.00254 0.00424 0.01416
Si1 0.00145 0.00169 -0.00053
Si2 0.00679 -0.00232 0.01073
Si3 0.00028 -0.00089 -0.00071
Si4 -0.00014 -0.00259 0.00081
Si5 -0.00241 -0.00292 0.00485
Si6 0.00046 -0.00028 0.00019
Si7 0.00003 0.00114 0.00035
Si8 -0.00003 -0.00023 0.00025
Si9 0.00022 -0.00027 -0.00074
Si10 0.00177 -0.00105 -0.00170
Si11 0.00023 0.00016 0.00161
Si12 -0.00032 -0.00001 -0.00010
Si13 -0.00067 0.00051 0.00110
Si14 0.00059 0.00054 0.00079
Si15 -0.00047 -0.00016 0.00103
Si16 -0.00012 -0.00033 0.00009
Si17 -0.00435 0.00860 0.01465
Si18 0.00072 0.00025 0.00019
Ti1 0.00011 -0.00050 0.00783
Ti2 -0.00142 0.00234 0.00410
Ti3 0.00149 0.00003 0.00126
Ti4 -0.00118 0.00029 -0.00137
Ti5 0.00076 0.00091 0.00200
Ti6 0.00118 0.00017 0.00107
Ti7 -0.00050 -0.00295 0.00133
Ti8 0.00113 0.00101 0.00081
Ti9 -0.00035 -0.00091 -0.00056
Ti10 -0.00027 0.00085 -0.00101
Ti11 0.00002 -0.00014 -0.00059
Ti12 0.00130 0.00047 -0.00073
Ti13 0.00117 0.00162 -0.00030
Ti14 0.00024 0.00178 0.00179
Ti15 -0.00008 -0.00033 0.00039
Ti16 -0.00175 -0.00095 -0.00257
Ti17 -0.00014 -0.00041 -0.00062
Ti18 -0.00111 0.00040 0.00232
Ba1 -0.00251 -0.00036 0.00082
Ba2 -0.00231 0.00133 0.00365
Ba3 0.00011 0.00029 0.00010
Ba4 -0.00346 -0.01148 -0.05171
Ba5 0.00086 0.00321 -0.00026
Ba6 0.00045 -0.00170 -0.00059
Ba7 -0.00183 0.00019 0.00091
Ba8 0.00273 0.00137 0.00018
Ba9 0.00045 0.00017 0.00174
Ba10 -0.00061 -0.00291 -0.00082
Ba11 0.00018 -0.00057 0.00015
Ba12 0.00197 -0.00045 0.00024
Ba13 -0.00167 0.00026 0.00068
Ba14 -0.00060 0.00056 0.00012
Ba15 0.00025 -0.00024 -0.00024
Ba16 0.00021 -0.00009 -0.00123
Ba17 0.00019 -0.00102 -0.00147
Ba18 0.00070 0.00031 0.00148
Ba19 0.00035 -0.00030 0.00078
Ba20 -0.00008 0.00180 -0.00112
Ba21 -0.00063 0.00097 0.00022
Ba22 0.00105 0.00132 -0.00158
Ba23 0.00041 -0.00045 0.00076
Ba24 -0.00086 0.00228 -0.00083

Ba4 moved by -0.00254 -0.00424 -0.01416
Si1 0.00150 0.00197 -0.00037
Si2 -0.00791 0.00267 -0.01148
Si3 0.00032 0.00020 -0.00024
Si4 -0.00017 -0.00258 0.00116
Si5 0.00274 0.00368 -0.00513
Si6 -0.00021 -0.00074 0.00053
Si7 0.00023 0.00054 0.00047
Si8 -0.00057 -0.00021 0.00006
Si9 -0.00033 0.00014 -0.00009
Si10 0.00134 -0.00174 -0.00120
Si11 -0.00015 0.00089 0.00157
Si12 -0.00050 0.00054 0.00014
Si13 -0.00076 0.00005 0.00117
Si14 0.00049 -0.00011 -0.00015
Si15 0.00035 -0.00085 0.00070
Si16 -0.00018 -0.00046 -0.00051
Si17 0.00400 -0.00988 -0.01463
Si18 0.00116 0.00021 -0.00015
Ti1 0.00039 0.00152 -0.00877
Ti2 0.00108 -0.00015 -0.00357
Ti3 -0.00056 0.00095 0.00135
Ti4 -0.00052 0.00097 -0.00131
Ti5 -0.00007 0.00026 0.00045
Ti6 -0.00014 -0.00088 -0.00018
Ti7 0.00089 0.00021 -0.00333
Ti8 0.00008 -0.00165 -0.00149
Ti9 -0.00029 -0.00092 -0.00067
Ti10 0.00000 0.00049 -0.00125
Ti11 -0.00017 0.00041 -0.00110
Ti12 0.00015 0.00084 -0.00026
Ti13 0.00131 0.00121 -0.00021
Ti14 0.00131 -0.00061 -0.00176
Ti15 0.00021 -0.00054 0.00114
Ti16 -0.00091 0.00065 -0.00143
Ti17 -0.00082 -0.00079 0.00191
Ti18 -0.00091 -0.00140 0.00250
Ba1 -0.00238 -0.00032 0.00085
Ba2 0.00204 -0.00118 -0.00349
Ba3 -0.00001 0.00018 0.00013
Ba4 0.00363 0.01329 0.04969
Ba5 0.00089 0.00338 -0.00042
Ba6 0.00088 -0.00008 0.00080
Ba7 -0.00184 -0.00003 0.00110
Ba8 -0.00304 -0.00011 -0.00079
Ba9 -0.00005 0.00026 0.00103
Ba10 -0.00054 -0.00303 -0.00085
Ba11 0.00046 -0.00051 -0.00001
Ba12 -0.00233 -0.00077 -0.00192
Ba13 -0.00179 0.00026 0.00076
Ba14 0.00026 -0.00039 0.00078
Ba15 0.00037 0.00013 0.00008
Ba16 0.00014 0.00038 -0.00042
Ba17 0.00038 -0.00116 -0.00136
Ba18 0.00002 -0.00064 0.00237
Ba19 -0.00001 -0.00044 0.00053
Ba20 -0.00022 -0.00279 -0.00067
Ba21 -0.00094 0.00115 -0.00024
Ba22 0.00096 0.00134 -0.00191
Ba23 0.00026 -0.00041 0.00091
Ba24 0.00048 -0.00338 -0.00083

Ba5 moved by 0.01494 0.00002 0.00136
Si1 0.01055 -0.00436 0.00634
Si2 -0.00037 0.00019 -0.00008
Si3 0.00025 -0.00035 -0.00029
Si4 -0.00020 -0.00187 0.00274
Si5 0.00021 0.00020 -0.00016
Si6 0.00015 -0.00044 0.00042
Si7 0.00045 0.00093 -0.00004
Si8 -0.00030 -0.00022 0.00013
Si9 0.00007 -0.00014 -0.00019
Si10 0.00269 -0.00306 -0.00150
Si11 0.00002 0.00058 0.00149
Si12 -0.00034 0.00016 0.00003
Si13 -0.00049 0.00104 0.00042
Si14 0.00056 0.00026 0.00033
Si15 -0.00015 -0.00033 0.00073
Si16 -0.00024 -0.00078 0.00038
Si17 -0.00031 -0.00042 0.00038
Si18 0.00088 0.00023 -0.00003
Ti1 0.00006 0.00053 -0.00057
Ti2 -0.00028 0.00126 0.00041
Ti3 0.00024 0.00032 0.00125
Ti4 -0.00090 0.00070 -0.00105
Ti5 0.00047 0.00067 0.00124
Ti6 0.00045 -0.00033 0.00043
Ti7 0.00015 -0.00126 -0.00073
Ti8 0.00066 -0.00032 -0.00021
Ti9 -0.00006 -0.00099 -0.00059
Ti10 -0.00015 0.00069 -0.00105
Ti11 -0.00013 0.00010 -0.00070
Ti12 0.00063 0.00052 -0.00061
Ti13 0.00072 0.00133 0.00032
Ti14 0.00080 0.00033 -0.00009
Ti15 0.00002 -0.00016 0.00102
Ti16 -0.00140 -0.00025 -0.00184
Ti17 -0.00063 -0.00053 0.00058
Ti18 -0.00065 -0.00064 0.00166
Ba1 0.00394 0.00187 0.00302
Ba2 0.00022 -0.00080 -0.00069
Ba3 -0.00004 -0.00001 -0.00056
Ba4 0.00010 0.00074 -0.00175
Ba5 -0.02952 0.00886 -0.01182
Ba6 -0.00155 0.00029 0.00276
Ba7 -0.00252 0.00056 0.00238
Ba8 -0.00018 0.00059 -0.00038
Ba9 0.00038 0.00025 0.00116
Ba10 0.01360 -0.00331 0.00091
Ba11 0.00019 -0.00046 0.00021
Ba12 -0.00024 -0.00062 -0.00083
Ba13 -0.00233 0.00073 0.00011
Ba14 0.00009 0.00003 0.00047
Ba15 0.00033 -0.00015 0.00023
Ba16 0.00015 0.00013 -0.00066
Ba17 0.00027 -0.00098 -0.00110
Ba18 0.00071 -0.00115 0.00276
Ba19 0.00010 -0.00066 0.00042
Ba20 -0.00005 -0.00048 -0.00097
Ba21 0.00154 0.00193 -0.00243
Ba22 -0.00056 -0.00053 -0.00209
Ba23 0.00208 0.00030 -0.00103
Ba24 -0.00018 -0.00068 -0.00073

Ba5 moved by -0.01494 -0.00002 -0.00136
Si1 -0.00805 0.00831 -0.00763
Si2 -0.00038 0.00005 -0.00022
Si3 0.00033 -0.00035 -0.00065
Si4 -0.00011 -0.00329 -0.00077
Si5 0.00006 0.00048 -0.00009
Si6 0.00011 -0.00057 0.00030
Si7 -0.00020 0.00075 0.00087
Si8 -0.00030 -0.00021 0.00017
Si9 -0.00017 0.00002 -0.00063
Si10 0.00043 0.00026 -0.00141
Si11 0.00006 0.00046 0.00169
Si12 -0.00048 0.00036 0.00001
Si13 -0.00094 -0.00047 0.00186
Si14 0.00053 0.00018 0.00031
Si15 0.00001 -0.00068 0.00102
Si16 -0.00006 -0.00002 -0.00079
Si17 -0.00033 -0.00046 0.00025
Si18 0.00099 0.00024 0.00008
Ti1 0.00046 0.00050 -0.00028
Ti2 -0.00011 0.00098 0.00020
Ti3 0.00071 0.00066 0.00139
Ti4 -0.00081 0.00056 -0.00164
Ti5 0.00023 0.00051 0.00121
Ti6 0.00061 -0.00037 0.00046
Ti7 0.00023 -0.00152 -0.00119
Ti8 0.00059 -0.00029 -0.00030
Ti9 -0.00058 -0.00085 -0.00065
Ti10 -0.00012 0.00064 -0.00121
Ti11 -0.00002 0.00017 -0.00099
Ti12 0.00082 0.00079 -0.00039
Ti13 0.00178 0.00151 -0.00084
Ti14 0.00076 0.00088 0.00015
Ti15 0.00011 -0.00073 0.00052
Ti16 -0.00125 -0.00007 -0.00217
Ti17 -0.00033 -0.00067 0.00072
Ti18 -0.00139 -0.00034 0.00316
Ba1 -0.00884 -0.00253 -0.00131
Ba2 -0.00043 0.00093 0.00079
Ba3 0.00015 0.00047 0.00081
Ba4 -0.00001 0.00081 -0.00174
Ba5 0.03174 -0.00255 0.01148
Ba6 0.00289 -0.00206 -0.00248
Ba7 -0.00115 -0.00040 -0.00046
Ba8 -0.00015 0.00069 -0.00022
Ba9 -0.00002 0.00017 0.00156
Ba10 -0.01478 -0.00274 -0.00259
Ba11 0.00045 -0.00061 -0.00007
Ba12 -0.00010 -0.00061 -0.00085
Ba13 -0.00111 -0.00016 0.00132
Ba14 -0.00044 0.00012 0.00044
Ba15 0.00029 0.00004 -0.00040
Ba16 0.00020 0.00017 -0.00100
Ba17 0.00031 -0.00119 -0.00172
Ba18 0.00001 0.00085 0.00108
Ba19 0.00024 -0.00008 0.00089
Ba20 -0.00025 -0.00053 -0.00084
Ba21 -0.00311 0.00020 0.00242
Ba22 0.00259 0.00317 -0.00141
Ba23 -0.00143 -0.00117 0.00271
Ba24 -0.00022 -0.00042 -0.00094

Ba5 moved by 0.00016 0.01495 0.00123
Si1 -0.00244 0.00513 -0.00218
Si2 -0.00028 0.00015 -0.00021
Si3 0.00033 -0.00040 -0.00041
Si4 0.00117 -0.00336 -0.00076
Si5 0.00019 0.00036 -0.00016
Si6 -0.00005 -0.00042 0.00041
Si7 0.00017 0.00033 0.00015
Si8 -0.00030 -0.00018 0.00020
Si9 -0.00016 -0.00009 -0.00007
Si10 -0.00229 0.00779 0.00236
Si11 0.00009 0.00052 0.00159
Si12 -0.00037 0.00032 0.00010
Si13 -0.00095 -0.00107 0.00191
Si14 0.00059 0.00026 0.00027
Si15 -0.00002 -0.00044 0.00083
Si16 0.00004 -0.00003 -0.00073
Si17 -0.00027 -0.00039 0.00029
Si18 0.00099 0.00028 -0.00001
Ti1 0.00018 0.00041 -0.00055
Ti2 -0.00022 0.00110 0.00027
Ti3 0.00052 0.00041 0.00130
Ti4 -0.00077 0.00093 -0.00137
Ti5 0.00040 0.00062 0.00105
Ti6 0.00038 -0.00039 0.00045
Ti7 0.00024 -0.00130 -0.00115
Ti8 0.00070 -0.00034 -0.00009
Ti9 -0.00050 -0.00108 -0.00049
Ti10 -0.00011 0.00065 -0.00102
Ti11 0.00003 0.00022 -0.00111
Ti12 0.00076 0.00079 -0.00029
Ti13 0.00115 0.00151 -0.00054
Ti14 0.00090 0.00075 0.00018
Ti15 0.00007 -0.00036 0.00078
Ti16 -0.00137 -0.00042 -0.00184
Ti17 -0.00046 -0.00061 0.00059
Ti18 -0.00108 -0.00048 0.00241
Ba1 -0.00034 0.00307 0.00215
Ba2 -0.00099 0.00107 0.00112
Ba3 -0.00047 0.00037 -0.00004
Ba4 0.00005 0.00073 -0.00181
Ba5 0.00560 -0.02626 -0.00364
Ba6 0.00175 -0.00190 0.00301
Ba7 -0.00106 -0.00032 -0.00095
Ba8 -0.00023 0.00066 -0.00037
Ba9 0.00034 -0.00002 0.00133
Ba10 0.00115 -0.00448 -0.00070
Ba11 0.00056 -0.00129 -0.00093
Ba12 -0.00016 -0.00049 -0.00103
Ba13 -0.00066 0.00762 -0.00016
Ba14 0.00034 0.00081 -0.00054
Ba15 0.00008 -0.00010 0.00056
Ba16 0.00009 0.00023 -0.00079
Ba17 0.00074 -0.00192 -0.00140
Ba18 -0.00134 0.00018 0.00237
Ba19 0.00045 -0.00021 0.00066
Ba20 -0.00013 -0.00052 -0.00091
Ba21 -0.00097 0.00084 -0.00003
Ba22 -0.00249 0.01166 -0.00075
Ba23 0.00068 -0.00028 0.00137
Ba24 -0.00025 -0.00058 -0.00068

Ba5 moved by -0.00016 -0.01495 -0.00123
Si1 0.00536 -0.00145 0.00120
Si2 -0.00048 0.00009 -0.00009
Si3 0.00025 -0.00030 -0.00053
Si4 -0.00147 -0.00179 0.00272
Si5 0.00008 0.00033 -0.00009
Si6 0.00031 -0.00059 0.00031
Si7 0.00008 0.00134 0.00067
Si8 -0.00030 -0.00025 0.00010
Si9 0.00005 -0.00003 -0.00074
Si10 0.00565 -0.01093 -0.00556
Si11 0.00000 0.00052 0.00159
Si12 -0.00045 0.00021 -0.00006
Si13 -0.00048 0.00165 0.00035
Si14 0.00050 0.00018 0.00038
Si15 -0.00011 -0.00057 0.00092
Si16 -0.00034 -0.00076 0.00032
Si17 -0.00038 -0.00049 0.00034
Si18 0.00089 0.00018 0.00006
Ti1 0.00033 0.00061 -0.00030
Ti2 -0.00016 0.00114 0.00035
Ti3 0.00044 0.00056 0.00134
Ti4 -0.00093 0.00032 -0.00132
Ti5 0.00030 0.00056 0.00140
Ti6 0.00069 -0.00030 0.00044
Ti7 0.00014 -0.00148 -0.00077
Ti8 0.00055 -0.00027 -0.00040
Ti9 -0.00013 -0.00076 -0.00075
Ti10 -0.00016 0.00068 -0.00123
Ti11 -0.00018 0.00006 -0.00058
Ti12 0.00069 0.00052 -0.00071
Ti13 0.00133 0.00133 0.00003
Ti14 0.00065 0.00046 -0.00013
Ti15 0.00006 -0.00052 0.00075
Ti16 -0.00128 0.00010 -0.00216
Ti17 -0.00050 -0.00059 0.00071
Ti18 -0.00097 -0.00049 0.00240
Ba1 -0.00454 -0.00379 -0.00047
Ba2 0.00080 -0.00095 -0.00104
Ba3 0.00057 0.00009 0.00029
Ba4 0.00004 0.00082 -0.00168
Ba5 -0.00395 0.03301 0.00330
Ba6 -0.00042 0.00015 -0.00273
Ba7 -0.00260 0.00050 0.00289
Ba8 -0.00010 0.00061 -0.00022
Ba9 0.00003 0.00044 0.00140
Ba10 -0.00234 -0.00145 -0.00097
Ba11 0.00008 0.00022 0.00106
Ba12 -0.00017 -0.00074 -0.00066
Ba13 -0.00282 -0.00722 0.00161
Ba14 -0.00068 -0.00062 0.00140
Ba15 0.00054 -0.00002 -0.00074
Ba16 0.00026 0.00008 -0.00087
Ba17 -0.00016 -0.00026 -0.00142
Ba18 0.00207 -0.00049 0.00148
Ba19 -0.00011 -0.00052 0.00066
Ba20 -0.00018 -0.00050 -0.00089
Ba21 -0.00064 0.00126 0.00006
Ba22 0.00442 -0.00877 -0.00272
Ba23 -0.00001 -0.00059 0.00030
Ba24 -0.00015 -0.00053 -0.00099

Ba5 moved by 0.00254 0.00424 0.01416
Si1 0.01033 -0.00194 0.00669
Si2 -0.00031 0.00019 -0.00010
Si3 0.00038 -0.00030 -0.00044
Si4 0.00182 -0.00423 -0.00117
Si5 0.00020 0.00022 -0.00011
Si6 -0.00011 -0.00052 0.00050
Si7 0.00027 0.00038 0.00070
Si8 -0.00037 -0.00022 0.00020
Si9 -0.00005 -0.00015 -0.00084
Si10 -0.00144 0.00615 0.00450
Si11 0.00007 0.00053 0.00172
Si12 -0.00016 -0.00001 0.00002
Si13 -0.00049 0.00078 0.00041
Si14 0.00056 0.00015 0.00045
Si15 0.00015 -0.00045 0.00095
Si16 -0.00035 -0.00053 0.00032
Si17 -0.00031 -0.00043 0.00033
Si18 0.00099 0.00024 0.00000
Ti1 0.00015 0.00042 -0.00062
Ti2 -0.00016 0.00114 0.00026
Ti3 0.00053 0.00047 0.00118
Ti4 -0.00061 0.00105 -0.00110
Ti5 0.00031 0.00059 0.00094
Ti6 0.00030 -0.00015 0.00004
Ti7 0.00025 -0.00146 -0.00090
Ti8 0.00078 -0.00022 -0.00040
Ti9 -0.00030 -0.00103 -0.00065
Ti10 -0.00027 0.00076 -0.00109
Ti11 -0.00006 0.00031 -0.00066
Ti12 0.00064 0.00054 -0.00052
Ti13 0.00097 0.00165 -0.00028
Ti14 0.00075 0.00056 -0.00015
Ti15 0.00002 -0.00026 0.00068
Ti16 -0.00147 -0.00033 -0.00175
Ti17 -0.00035 -0.00056 0.00061
Ti18 -0.00102 -0.00059 0.00287
Ba1 0.00022 0.00223 0.00218
Ba2 -0.00129 0.00072 0.00089
Ba3 -0.00060 -0.00039 -0.00091
Ba4 0.00007 0.00077 -0.00170
Ba5 -0.01101 -0.00491 -0.03046
Ba6 0.00159 0.00075 0.00903
Ba7 -0.00162 -0.00165 0.00983
Ba8 -0.00013 0.00061 -0.00035
Ba9 0.00071 -0.00016 0.00140
Ba10 0.00463 -0.00304 -0.00234
Ba11 0.00072 -0.00105 -0.00060
Ba12 -0.00014 -0.00061 -0.00091
Ba13 -0.00175 0.00104 -0.00041
Ba14 0.00005 -0.00037 0.00160
Ba15 0.00035 0.00053 -0.00006
Ba16 0.00025 0.00034 -0.00085
Ba17 0.00025 -0.00128 -0.00101
Ba18 0.00063 -0.00012 0.00244
Ba19 0.00008 -0.00020 0.00074
Ba20 -0.00018 -0.00062 -0.00093
Ba21 -0.00289 0.00058 0.00259
Ba22 -0.00112 0.00539 -0.00252
Ba23 -0.00014 -0.00061 0.00084
Ba24 -0.00032 -0.00071 -0.00111

Ba5 moved by -0.00254 -0.00424 -0.01416
Si1 -0.00762 0.00578 -0.00776
Si2 -0.00044 0.00005 -0.00020
Si3 0.00020 -0.00040 -0.00050
Si4 -0.00210 -0.00094 0.00314
Si5 0.00007 0.00046 -0.00014
Si6 0.00037 -0.00049 0.00022
Si7 -0.00001 0.00130 0.00012
Si8 -0.00023 -0.00020 0.00010
Si9 -0.00005 0.00002 0.00001
Si10 0.00473 -0.00927 -0.00759
Si11 0.00002 0.00051 0.00146
Si12 -0.00065 0.00053 0.00002
Si13 -0.00094 -0.00022 0.00186
Si14 0.00053 0.00029 0.00020
Si15 -0.00028 -0.00057 0.00079
Si16 0.00005 -0.00026 -0.00073
Si17 -0.00033 -0.00045 0.00030
Si18 0.00089 0.00023 0.00005
Ti1 0.00036 0.00059 -0.00023
Ti2 -0.00023 0.00110 0.00036
Ti3 0.00043 0.00051 0.00145
Ti4 -0.00110 0.00021 -0.00158
Ti5 0.00039 0.00059 0.00151
Ti6 0.00077 -0.00054 0.00083
Ti7 0.00013 -0.00132 -0.00102
Ti8 0.00047 -0.00039 -0.00010
Ti9 -0.00034 -0.00081 -0.00058
Ti10 -0.00001 0.00058 -0.00116
Ti11 -0.00009 -0.00004 -0.00102
Ti12 0.00080 0.00077 -0.00048
Ti13 0.00151 0.00119 -0.00022
Ti14 0.00081 0.00065 0.00021
Ti15 0.00011 -0.00063 0.00085
Ti16 -0.00118 0.00001 -0.00226
Ti17 -0.00061 -0.00064 0.00068
Ti18 -0.00103 -0.00039 0.00195
Ba1 -0.00507 -0.00293 -0.00053
Ba2 0.00109 -0.00059 -0.00079
Ba3 0.00069 0.00084 0.00115
Ba4 0.00002 0.00078 -0.00179
Ba5 0.01273 0.01160 0.03009
Ba6 -0.00027 -0.00252 -0.00888
Ba7 -0.00204 0.00179 -0.00772
Ba8 -0.00021 0.00066 -0.00025
Ba9 -0.00034 0.00059 0.00133
Ba10 -0.00578 -0.00288 0.00069
Ba11 -0.00008 -0.00003 0.00074
Ba12 -0.00020 -0.00063 -0.00077
Ba13 -0.00170 -0.00045 0.00183
Ba14 -0.00040 0.00055 -0.00073
Ba15 0.00027 -0.00064 -0.00011
Ba16 0.00010 -0.00004 -0.00081
Ba17 0.00033 -0.00091 -0.00182
Ba18 0.00010 -0.00020 0.00140
Ba19 0.00025 -0.00053 0.00058
Ba20 -0.00012 -0.00039 -0.00088
Ba21 0.00134 0.00155 -0.00258
Ba22 0.00313 -0.00275 -0.00098
Ba23 0.00082 -0.00025 0.00083
Ba24 -0.00007 -0.00039 -0.00055

Ba6 moved by 0.01494 0.00002 0.00136
Si1 0.00223 0.00178 -0.00005
Si2 -0.00030 0.00011 -0.00022
Si3 0.00025 -0.00035 -0.00044
Si4 -0.00014 -0.00257 0.00104
Si5 -0.00001 0.00040 -0.00021
Si6 0.00010 -0.00050 0.00035
Si7 0.00010 0.00091 0.00039
Si8 0.00000 -0.00024 -0.00003
Si9 -0.00007 -0.00010 -0.00041
Si10 0.01028 -0.00739 0.00510
Si11 -0.00019 0.00040 0.00147
Si12 -0.00039 0.00029 0.00003
Si13 -0.00073 0.00040 0.00110
Si14 0.00060 0.00024 0.00027
Si15 0.00000 -0.00054 0.00088
Si16 -0.00022 -0.00040 -0.00012
Si17 -0.00033 -0.00047 0.00052
Si18 0.00093 0.00022 -0.00001
Ti1 0.00028 0.00048 -0.00045
Ti2 -0.00025 0.00123 -0.00010
Ti3 0.00040 0.00033 0.00149
Ti4 -0.00087 0.00068 -0.00142
Ti5 0.00024 0.00059 0.00123
Ti6 0.00059 -0.00039 0.00025
Ti7 0.00032 -0.00138 -0.00131
Ti8 0.00067 -0.00033 0.00012
Ti9 -0.00026 -0.00093 -0.00057
Ti10 -0.00022 0.00072 -0.00105
Ti11 -0.00048 0.00004 -0.00105
Ti12 0.00086 0.00076 -0.00066
Ti13 0.00117 0.00140 -0.00028
Ti14 0.00077 0.00063 -0.00001
Ti15 0.00014 -0.00053 0.00069
Ti16 -0.00148 -0.00019 -0.00188
Ti17 -0.00066 -0.00061 0.00066
Ti18 -0.00102 -0.00048 0.00247
Ba1 -0.00225 -0.00090 0.00021
Ba2 0.00457 0.00168 0.00089
Ba3 0.00013 0.00022 0.00010
Ba4 0.00013 0.00057 -0.00199
Ba5 -0.00129 0.00449 0.00150
Ba6 -0.03287 0.00277 -0.00839
Ba7 -0.00180 0.00001 0.00090
Ba8 -0.00005 0.00022 -0.00074
Ba9 -0.00129 -0.00075 0.00066
Ba10 0.00227 -0.00209 -0.00331
Ba11 0.00046 -0.00049 0.00002
Ba12 0.00007 -0.00069 -0.00057
Ba13 -0.00119 0.00047 0.00088
Ba14 -0.00135 0.00091 0.00059
Ba15 0.00027 -0.00013 0.00001
Ba16 0.00082 0.00075 -0.00200
Ba17 0.00046 -0.00162 -0.00072
Ba18 0.00033 -0.00080 0.00226
Ba19 0.00016 -0.00033 0.00068
Ba20 -0.00006 0.00019 -0.00150
Ba21 0.01879 0.00118 0.00138
Ba22 0.00120 0.00144 -0.00182
Ba23 0.00011 -0.00055 0.00097
Ba24 0.00007 -0.00074 0.00219

Ba6 moved by -0.01494 -0.00002 -0.00136
Si1 0.00069 0.00189 -0.00086
Si2 -0.00046 0.00013 -0.00008
Si3 0.00033 -0.00035 -0.00049
Si4 -0.00017 -0.00260 0.00092
Si5 0.00028 0.00028 -0.00003
Si6 0.00016 -0.00051 0.00036
Si7 0.00015 0.00076 0.00044
Si8 -0.00060 -0.00019 0.00033
Si9 -0.00003 -0.00002 -0.00042
Si10 -0.00694 0.00439 -0.00771
Si11 0.00028 0.00063 0.00171
Si12 -0.00043 0.00023 0.00002
Si13 -0.00070 0.00016 0.00116
Si14 0.00049 0.00020 0.00037
Si15 -0.00013 -0.00047 0.00087
Si16 -0.00009 -0.00040 -0.00030
Si17 -0.00032 -0.00041 0.00011
Si18 0.00095 0.00024 0.00005
Ti1 0.00024 0.00054 -0.00040
Ti2 -0.00014 0.00101 0.00072
Ti3 0.00055 0.00064 0.00115
Ti4 -0.00083 0.00058 -0.00126
Ti5 0.00046 0.00058 0.00122
Ti6 0.00048 -0.00031 0.00064
Ti7 0.00006 -0.00139 -0.00061
Ti8 0.00058 -0.00027 -0.00062
Ti9 -0.00038 -0.00091 -0.00067
Ti10 -0.00005 0.00061 -0.00120
Ti11 0.00033 0.00024 -0.00063
Ti12 0.00060 0.00055 -0.00035
Ti13 0.00132 0.00144 -0.00023
Ti14 0.00078 0.00059 0.00007
Ti15 0.00000 -0.00036 0.00084
Ti16 -0.00118 -0.00012 -0.00212
Ti17 -0.00030 -0.00059 0.00064
Ti18 -0.00102 -0.00049 0.00235
Ba1 -0.00264 0.00022 0.00146
Ba2 -0.00480 -0.00160 -0.00081
Ba3 -0.00003 0.00023 0.00014
Ba4 -0.00005 0.00099 -0.00150
Ba5 0.00302 0.00207 -0.00223
Ba6 0.03407 -0.00432 0.00828
Ba7 -0.00186 0.00015 0.00111
Ba8 -0.00027 0.00106 0.00015
Ba9 0.00166 0.00118 0.00206
Ba10 -0.00344 -0.00386 0.00166
Ba11 0.00019 -0.00058 0.00012
Ba12 -0.00040 -0.00055 -0.00111
Ba13 -0.00227 0.00006 0.00056
Ba14 0.00100 -0.00078 0.00029
Ba15 0.00035 0.00002 -0.00018
Ba16 -0.00047 -0.00045 0.00034
Ba17 0.00012 -0.00058 -0.00209
Ba18 0.00039 0.00047 0.00158
Ba19 0.00018 -0.00041 0.00064
Ba20 -0.00025 -0.00120 -0.00030
Ba21 -0.02038 0.00106 -0.00132
Ba22 0.00082 0.00121 -0.00167
Ba23 0.00056 -0.00031 0.00070
Ba24 -0.00046 -0.00037 -0.00386

Ba6 moved by 0.00016 0.01495 0.00123
Si1 0.00090 0.00492 0.00076
Si2 -0.00049 0.00002 -0.00013
Si3 0.00030 -0.00040 -0.00044
Si4 -0.00009 -0.00254 0.00100
Si5 0.00016 0.00038 0.00005
Si6 0.00014 -0.00048 0.00041
Si7 0.00018 0.00083 0.00041
Si8 -0.00030 -0.00030 0.00006
Si9 -0.00004 -0.00002 -0.00033
Si10 -0.00124 0.00317 -0.00505
Si11 -0.00010 0.00032 0.00136
Si12 -0.00040 0.00031 0.00002
Si13 -0.00082 0.00012 0.00116
Si14 0.00048 0.00017 0.00032
Si15 -0.00008 -0.00056 0.00088
Si16 -0.00009 -0.00038 -0.00027
Si17 -0.00027 -0.00041 0.00022
Si18 0.00088 0.00026 0.00005
Ti1 0.00020 0.00051 -0.00040
Ti2 -0.00016 0.00129 0.00006
Ti3 0.00041 0.00047 0.00127
Ti4 -0.00083 0.00055 -0.00152
Ti5 0.00051 0.00066 0.00127
Ti6 0.00059 -0.00027 0.00041
Ti7 -0.00009 -0.00138 -0.00099
Ti8 0.00065 -0.00032 -0.00018
Ti9 -0.00031 -0.00099 -0.00056
Ti10 -0.00013 0.00058 -0.00124
Ti11 0.00000 -0.00005 -0.00122
Ti12 0.00079 0.00071 -0.00057
Ti13 0.00124 0.00141 -0.00028
Ti14 0.00077 0.00063 0.00014
Ti15 0.00004 -0.00032 0.00075
Ti16 -0.00134 -0.00017 -0.00218
Ti17 -0.00036 -0.00067 0.00047
Ti18 -0.00095 -0.00049 0.00252
Ba1 -0.00274 0.00010 0.00106
Ba2 0.00133 0.00368 0.00080
Ba3 0.00006 0.00019 -0.00001
Ba4 -0.00024 0.00041 -0.00250
Ba5 0.00200 0.00227 0.00225
Ba6 0.00316 -0.02509 0.00030
Ba7 -0.00195 0.00006 0.00104
Ba8 -0.00055 0.00125 0.00053
Ba9 -0.00091 0.00738 0.00009
Ba10 -0.00099 -0.00343 -0.00089
Ba11 0.00035 -0.00057 0.00020
Ba12 -0.00023 -0.00080 -0.00055
Ba13 -0.00140 0.00041 0.00118
Ba14 0.00054 0.00785 0.00083
Ba15 0.00026 -0.00010 -0.00010
Ba16 0.00069 0.00067 -0.00126
Ba17 -0.00092 -0.00117 -0.00122
Ba18 0.00019 -0.00053 0.00136
Ba19 0.00020 -0.00030 0.00063
Ba20 0.00001 -0.00056 -0.00017
Ba21 -0.00021 -0.00027 -0.00036
Ba22 0.00077 0.00115 -0.00219
Ba23 0.00046 -0.00047 0.00090
Ba24 -0.00001 0.00033 -0.00014

Ba6 moved by -0.00016 -0.01495 -0.00123
Si1 0.00198 -0.00113 -0.00155
Si2 -0.00027 0.00022 -0.00017
Si3 0.00028 -0.00030 -0.00049
Si4 -0.00022 -0.00262 0.00097
Si5 0.00010 0.00030 -0.00029
Si6 0.00012 -0.00053 0.00031
Si7 0.00008 0.00084 0.00041
Si8 -0.00029 -0.00013 0.00025
Si9 -0.00006 -0.00010 -0.00049
Si10 0.00441 -0.00598 0.00223
Si11 0.00019 0.00072 0.00183
Si12 -0.00042 0.00022 0.00003
Si13 -0.00060 0.00045 0.00111
Si14 0.00061 0.00027 0.00032
Si15 -0.00005 -0.00046 0.00087
Si16 -0.00022 -0.00041 -0.00014
Si17 -0.00038 -0.00047 0.00040
Si18 0.00100 0.00021 0.00000
Ti1 0.00032 0.00051 -0.00046
Ti2 -0.00022 0.00094 0.00055
Ti3 0.00054 0.00050 0.00137
Ti4 -0.00087 0.00070 -0.00117
Ti5 0.00019 0.00051 0.00118
Ti6 0.00047 -0.00042 0.00047
Ti7 0.00046 -0.00140 -0.00094
Ti8 0.00060 -0.00028 -0.00033
Ti9 -0.00032 -0.00085 -0.00068
Ti10 -0.00014 0.00076 -0.00102
Ti11 -0.00015 0.00033 -0.00047
Ti12 0.00066 0.00060 -0.00043
Ti13 0.00125 0.00143 -0.00022
Ti14 0.00079 0.00057 -0.00008
Ti15 0.00009 -0.00057 0.00078
Ti16 -0.00130 -0.00015 -0.00183
Ti17 -0.00060 -0.00052 0.00083
Ti18 -0.00109 -0.00049 0.00230
Ba1 -0.00215 -0.00078 0.00062
Ba2 -0.00155 -0.00359 -0.00070
Ba3 0.00004 0.00026 0.00025
Ba4 0.00032 0.00114 -0.00098
Ba5 -0.00026 0.00428 -0.00298
Ba6 -0.00186 0.02329 -0.00027
Ba7 -0.00172 0.00010 0.00097
Ba8 0.00023 0.00002 -0.00114
Ba9 0.00131 -0.00712 0.00268
Ba10 -0.00014 -0.00252 -0.00081
Ba11 0.00029 -0.00051 -0.00005
Ba12 -0.00011 -0.00043 -0.00112
Ba13 -0.00206 0.00011 0.00026
Ba14 -0.00087 -0.00753 0.00007
Ba15 0.00037 -0.00001 -0.00007
Ba16 -0.00033 -0.00037 -0.00041
Ba17 0.00150 -0.00101 -0.00160
Ba18 0.00051 0.00022 0.00248
Ba19 0.00014 -0.00044 0.00068
Ba20 -0.00031 -0.00046 -0.00164
Ba21 -0.00138 0.00239 0.00034
Ba22 0.00125 0.00151 -0.00132
Ba23 0.00021 -0.00039 0.00078
Ba24 -0.00036 -0.00145 -0.00151

Ba6 moved by 0.00254 0.00424 0.01416
Si1 0.00057 0.00434 0.00277
Si2 -0.00050 0.00014 -0.00018
Si3 0.00033 -0.00046 -0.00048
Si4 -0.00025 -0.00248 0.00117
Si5 0.00014 0.00051 0.00027
Si6 0.00016 -0.00049 0.00038
Si7 0.00007 0.00085 0.00045
Si8 -0.00009 -0.00031 0.00099
Si9 -0.00003 0.00000 -0.00037
Si10 0.00868 -0.00665 0.00616
Si11 -0.00004 0.00041 0.00194
Si12 -0.00047 0.00034 0.00007
Si13 -0.00066 0.00024 0.00125
Si14 0.00054 0.00018 0.00042
Si15 0.00001 -0.00055 0.00088
Si16 -0.00019 -0.00046 -0.00029
Si17 -0.00037 -0.00045 0.00038
Si18 0.00092 0.00014 0.00000
Ti1 0.00022 0.00044 -0.00050
Ti2 -0.00017 0.00135 0.00020
Ti3 0.00046 0.00055 0.00137
Ti4 -0.00087 0.00068 -0.00148
Ti5 0.00019 0.00047 0.00113
Ti6 0.00058 -0.00044 0.00039
Ti7 -0.00002 -0.00138 -0.00153
Ti8 0.00054 -0.00025 -0.00008
Ti9 -0.00036 -0.00085 -0.00048
Ti10 -0.00009 0.00078 -0.00118
Ti11 -0.00023 0.00020 -0.00097
Ti12 0.00076 0.00066 -0.00046
Ti13 0.00129 0.00147 -0.00040
Ti14 0.00074 0.00072 0.00004
Ti15 0.00004 -0.00046 0.00096
Ti16 -0.00139 -0.00022 -0.00160
Ti17 -0.00037 -0.00070 -0.00067
Ti18 -0.00099 -0.00036 0.00249
Ba1 -0.00321 -0.00012 0.00142
Ba2 0.00142 0.00153 0.00137
Ba3 0.00007 0.00025 -0.00008
Ba4 -0.00016 -0.00017 -0.00240
Ba5 0.00252 0.00516 0.00846
Ba6 -0.00946 -0.00464 -0.02739
Ba7 -0.00194 0.00004 0.00082
Ba8 -0.00103 0.00185 0.00074
Ba9 -0.00065 0.00170 0.00043
Ba10 -0.00375 -0.00366 0.00200
Ba11 0.00037 -0.00056 0.00015
Ba12 -0.00008 -0.00082 -0.00050
Ba13 -0.00155 0.00030 0.00114
Ba14 0.00033 0.00272 -0.00018
Ba15 0.00026 -0.00005 -0.00001
Ba16 -0.00109 -0.00101 -0.00011
Ba17 0.00073 -0.00097 -0.00115
Ba18 0.00010 -0.00068 0.00200
Ba19 0.00023 -0.00037 0.00069
Ba20 -0.00014 0.00027 -0.00142
Ba21 0.00398 0.00126 -0.00173
Ba22 0.00121 0.00098 -0.00197
Ba23 0.00035 -0.00044 0.00096
Ba24 0.00234 -0.00052 0.00371

Ba6 moved by -0.00254 -0.00424 -0.01416
Si1 0.00230 -0.00052 -0.00353
Si2 -0.00026 0.00010 -0.00013
Si3 0.00025 -0.00024 -0.00045
Si4 -0.00006 -0.00268 0.00080
Si5 0.00013 0.00017 -0.00053
Si6 0.00010 -0.00053 0.00033
Si7 0.00019 0.00082 0.00037
Si8 -0.00051 -0.00011 -0.00070
Si9 -0.00008 -0.00011 -0.00045
Si10 -0.00538 0.00368 -0.00887
Si11 0.00013 0.00064 0.00124
Si12 -0.00035 0.00018 -0.00002
Si13 -0.00076 0.00032 0.00103
Si14 0.00055 0.00026 0.00022
Si15 -0.00014 -0.00046 0.00086
Si16 -0.00011 -0.00033 -0.00013
Si17 -0.00027 -0.00043 0.00025
Si18 0.00096 0.00033 0.00005
Ti1 0.00030 0.00058 -0.00036
Ti2 -0.00022 0.00088 0.00041
Ti3 0.00050 0.00042 0.00126
Ti4 -0.00084 0.00057 -0.00120
Ti5 0.00051 0.00071 0.00132
Ti6 0.00049 -0.00026 0.00050
Ti7 0.00040 -0.00139 -0.00039
Ti8 0.00072 -0.00035 -0.00042
Ti9 -0.00028 -0.00099 -0.00075
Ti10 -0.00018 0.00056 -0.00108
Ti11 0.00007 0.00008 -0.00072
Ti12 0.00069 0.00065 -0.00054
Ti13 0.00120 0.00137 -0.00011
Ti14 0.00082 0.00048 0.00002
Ti15 0.00009 -0.00042 0.00057
Ti16 -0.00126 -0.00010 -0.00241
Ti17 -0.00059 -0.00050 0.00202
Ti18 -0.00105 -0.00061 0.00233
Ba1 -0.00168 -0.00057 0.00026
Ba2 -0.00165 -0.00140 -0.00125
Ba3 0.00003 0.00021 0.00031
Ba4 0.00024 0.00172 -0.00108
Ba5 -0.00076 0.00142 -0.00906
Ba6 0.01073 0.00296 0.02732
Ba7 -0.00172 0.00012 0.00119
Ba8 0.00073 -0.00060 -0.00136
Ba9 0.00102 -0.00125 0.00230
Ba10 0.00256 -0.00230 -0.00369
Ba11 0.00027 -0.00052 -0.00001
Ba12 -0.00025 -0.00041 -0.00118
Ba13 -0.00190 0.00022 0.00031
Ba14 -0.00067 -0.00260 0.00105
Ba15 0.00036 -0.00006 -0.00016
Ba16 0.00147 0.00132 -0.00156
Ba17 -0.00016 -0.00121 -0.00166
Ba18 0.00061 0.00035 0.00185
Ba19 0.00011 -0.00036 0.00062
Ba20 -0.00017 -0.00129 -0.00039
Ba21 -0.00558 0.00085 0.00170
Ba22 0.00081 0.00167 -0.00152
Ba23 0.00032 -0.00041 0.00071
Ba24 -0.00278 -0.00059 -0.00548

Ba7 moved by 0.01494 0.00002 0.00136
Si1 0.00168 0.00185 -0.00042
Si2 -0.00049 0.00013 -0.00042
Si3 0.00080 0.00102 0.00031
Si4 0.00322 -0.00696 0.00158
Si5 -0.00014 0.00046 -0.00026
Si6 -0.00064 -0.00053 -0.00006
Si7 0.01394 -0.00768 -0.01011
Si8 -0.00036 -0.00024 0.00010
Si9 0.00161 0.00093 0.00642
Si10 0.00180 -0.00125 -0.00163
Si11 0.00004 0.00036 0.00159
Si12 -0.00084 -0.00029 0.00030
Si13 0.00018 -0.00068 0.00045
Si14 0.00032 0.00024 0.00047
Si15 -0.00070 -0.00019 0.00166
Si16 -0.00054 -0.00009 0.00009
Si17 -0.00051 -0.00065 0.00081
Si18 0.00111 0.00027 0.00017
Ti1 0.00032 0.00049 0.00008
Ti2 0.00014 0.00142 0.00105
Ti3 0.00055 0.00021 0.00036
Ti4 -0.00135 0.00081 0.00049
Ti5 0.00038 0.00074 0.00180
Ti6 0.00291 0.00179 -0.00355
Ti7 0.00073 -0.00120 -0.00102
Ti8 0.00052 -0.00074 0.00025
Ti9 -0.00009 -0.00088 -0.00062
Ti10 -0.00037 0.00079 -0.00136
Ti11 -0.00011 0.00036 -0.00115
Ti12 0.00098 -0.00002 -0.00034
Ti13 0.00390 -0.00200 0.00560
Ti14 0.00017 0.00024 0.00065
Ti15 0.00070 -0.00104 -0.00040
Ti16 -0.00110 -0.00002 -0.00140
Ti17 -0.00083 -0.00008 0.00085
Ti18 -0.00115 -0.00137 -0.00047
Ba1 -0.00239 -0.00029 0.00078
Ba2 -0.00011 0.00005 0.00009
Ba3 0.00764 0.00667 0.00524
Ba4 -0.00005 0.00085 -0.00175
Ba5 0.00023 0.00380 0.00072
Ba6 0.00069 -0.00099 0.00000
Ba7 -0.05389 0.00080 -0.00441
Ba8 -0.00019 0.00051 -0.00038
Ba9 0.00026 0.00021 0.00136
Ba10 -0.00048 -0.00302 -0.00193
Ba11 0.00051 -0.00071 0.00052
Ba12 -0.00022 -0.00066 -0.00116
Ba13 -0.00183 0.00052 0.00135
Ba14 -0.00014 0.00006 0.00043
Ba15 0.00090 0.00218 -0.00066
Ba16 0.00033 0.00031 -0.00077
Ba17 -0.00001 -0.00079 -0.00131
Ba18 0.00036 -0.00023 0.00197
Ba19 0.00005 0.00001 0.00058
Ba20 -0.00023 -0.00050 -0.00083
Ba21 -0.00082 0.00096 0.00010
Ba22 0.00091 0.00163 -0.00169
Ba23 0.02186 0.00307 0.00069
Ba24 -0.00019 -0.00063 -0.00081

Ba7 moved by -0.01494 -0.00002 -0.00136
Si1 0.00128 0.00182 -0.00050
Si2 -0.00026 0.00011 0.00011
Si3 -0.00023 -0.00172 -0.00126
Si4 -0.00358 0.00195 0.00038
Si5 0.00040 0.00023 0.00001
Si6 0.00089 -0.00049 0.00076
Si7 -0.01402 0.00961 0.01126
Si8 -0.00024 -0.00018 0.00020
Si9 -0.00170 -0.00103 -0.00709
Si10 0.00129 -0.00154 -0.00127
Si11 0.00004 0.00068 0.00159
Si12 0.00003 0.00083 -0.00028
Si13 -0.00160 0.00124 0.00179
Si14 0.00075 0.00020 0.00016
Si15 0.00059 -0.00080 0.00010
Si16 0.00023 -0.00069 -0.00048
Si17 -0.00014 -0.00023 -0.00019
Si18 0.00076 0.00020 -0.00012
Ti1 0.00018 0.00054 -0.00093
Ti2 -0.00053 0.00083 -0.00042
Ti3 0.00039 0.00073 0.00222
Ti4 -0.00035 0.00043 -0.00320
Ti5 0.00032 0.00045 0.00067
Ti6 -0.00181 -0.00252 0.00447
Ti7 -0.00036 -0.00156 -0.00091
Ti8 0.00072 0.00014 -0.00077
Ti9 -0.00054 -0.00097 -0.00062
Ti10 0.00009 0.00055 -0.00090
Ti11 -0.00004 -0.00009 -0.00053
Ti12 0.00046 0.00132 -0.00067
Ti13 -0.00143 0.00478 -0.00600
Ti14 0.00141 0.00095 -0.00061
Ti15 -0.00055 0.00016 0.00193
Ti16 -0.00154 -0.00031 -0.00261
Ti17 -0.00014 -0.00111 0.00045
Ti18 -0.00089 0.00040 0.00520
Ba1 -0.00246 -0.00039 0.00088
Ba2 -0.00010 0.00007 0.00001
Ba3 -0.00744 -0.00604 -0.00488
Ba4 0.00014 0.00070 -0.00174
Ba5 0.00152 0.00277 -0.00132
Ba6 0.00063 -0.00079 0.00022
Ba7 0.05049 -0.00107 0.00592
Ba8 -0.00014 0.00076 -0.00022
Ba9 0.00011 0.00021 0.00136
Ba10 -0.00066 -0.00292 0.00028
Ba11 0.00013 -0.00036 -0.00038
Ba12 -0.00011 -0.00057 -0.00052
Ba13 -0.00162 0.00002 0.00011
Ba14 -0.00019 0.00011 0.00046
Ba15 -0.00024 -0.00227 0.00050
Ba16 0.00002 -0.00001 -0.00090
Ba17 0.00059 -0.00139 -0.00151
Ba18 0.00036 -0.00010 0.00188
Ba19 0.00031 -0.00076 0.00073
Ba20 -0.00007 -0.00051 -0.00098
Ba21 -0.00076 0.00117 -0.00011
Ba22 0.00108 0.00102 -0.00180
Ba23 -0.02128 -0.00407 0.00086
Ba24 -0.00021 -0.00047 -0.00086

Ba7 moved by 0.00016 0.01495 0.00123
Si1 0.00149 0.00141 -0.00097
Si2 -0.00054 0.00005 -0.00024
Si3 0.00015 -0.00084 -0.00051
Si4 -0.00336 0.00387 0.00047
Si5 0.00009 0.00033 0.00005
Si6 0.00035 -0.00078 -0.00010
Si7 -0.01046 0.00435 0.00757
Si8 -0.00039 -0.00028 0.00014
Si9 -0.00077 0.00101 -0.00147
Si10 0.00157 -0.00154 -0.00119
Si11 0.00019 0.00036 0.00155
Si12 0.00059 0.00063 -0.00028
Si13 -0.00028 0.00239 0.00226
Si14 0.00042 0.00033 0.00010
Si15 0.00051 -0.00013 0.00116
Si16 -0.00079 0.00063 -0.00049
Si17 -0.00025 -0.00037 0.00015
Si18 0.00082 0.00051 0.00006
Ti1 0.00049 0.00077 0.00026
Ti2 -0.00020 0.00122 -0.00007
Ti3 -0.00015 0.00079 0.00212
Ti4 0.00087 0.00068 -0.00265
Ti5 0.00033 0.00078 0.00096
Ti6 -0.00038 0.00047 0.00121
Ti7 0.00093 -0.00127 -0.00106
Ti8 0.00148 -0.00021 -0.00033
Ti9 -0.00069 -0.00173 -0.00054
Ti10 -0.00039 0.00080 -0.00113
Ti11 -0.00032 0.00050 -0.00083
Ti12 0.00064 0.00028 -0.00045
Ti13 -0.00230 0.00352 -0.00657
Ti14 0.00096 0.00044 -0.00032
Ti15 0.00019 -0.00085 0.00052
Ti16 -0.00147 -0.00002 -0.00231
Ti17 -0.00059 -0.00074 0.00054
Ti18 -0.00113 -0.00081 0.00305
Ba1 -0.00160 0.00122 0.00067
Ba2 -0.00013 -0.00004 0.00009
Ba3 0.00972 0.00794 0.00597
Ba4 0.00007 0.00087 -0.00167
Ba5 0.00157 0.00281 -0.00135
Ba6 0.00059 -0.00090 0.00007
Ba7 -0.00127 -0.02969 -0.00492
Ba8 -0.00026 0.00051 -0.00029
Ba9 0.00023 0.00001 0.00095
Ba10 -0.00068 -0.00227 -0.00107
Ba11 0.00014 -0.00157 -0.00017
Ba12 -0.00013 -0.00058 -0.00066
Ba13 -0.00141 0.00320 0.00303
Ba14 -0.00028 0.00009 0.00037
Ba15 0.00239 0.00434 -0.00111
Ba16 0.00020 0.00016 -0.00077
Ba17 0.00054 -0.00109 -0.00164
Ba18 0.00053 -0.00004 0.00186
Ba19 0.00052 -0.00083 0.00084
Ba20 -0.00016 -0.00043 -0.00091
Ba21 -0.00078 0.00100 -0.00004
Ba22 0.00107 0.00067 -0.00132
Ba23 0.00174 -0.00141 0.00223
Ba24 -0.00023 -0.00049 -0.00082

Ba7 moved by -0.00016 -0.01495 -0.00123
Si1 0.00146 0.00225 0.00005
Si2 -0.00022 0.00018 -0.00007
Si3 0.00042 0.00015 -0.00044
Si4 0.00286 -0.00876 0.00147
Si5 0.00017 0.00036 -0.00030
Si6 -0.00010 -0.00025 0.00081
Si7 0.01054 -0.00269 -0.00663
Si8 -0.00020 -0.00015 0.00015
Si9 0.00067 -0.00111 0.00061
Si10 0.00151 -0.00125 -0.00172
Si11 -0.00011 0.00068 0.00163
Si12 -0.00143 -0.00009 0.00031
Si13 -0.00108 -0.00203 -0.00002
Si14 0.00068 0.00012 0.00054
Si15 -0.00063 -0.00088 0.00057
Si16 0.00050 -0.00142 0.00007
Si17 -0.00040 -0.00050 0.00048
Si18 0.00106 -0.00005 -0.00002
Ti1 0.00003 0.00026 -0.00111
Ti2 -0.00019 0.00101 0.00069
Ti3 0.00109 0.00019 0.00052
Ti4 -0.00256 0.00058 -0.00006
Ti5 0.00037 0.00039 0.00149
Ti6 0.00146 -0.00118 -0.00026
Ti7 -0.00054 -0.00151 -0.00086
Ti8 -0.00022 -0.00041 -0.00016
Ti9 0.00004 -0.00009 -0.00070
Ti10 0.00013 0.00054 -0.00113
Ti11 0.00017 -0.00023 -0.00085
Ti12 0.00078 0.00103 -0.00058
Ti13 0.00483 -0.00066 0.00615
Ti14 0.00059 0.00076 0.00036
Ti15 -0.00006 -0.00003 0.00102
Ti16 -0.00117 -0.00028 -0.00169
Ti17 -0.00037 -0.00045 0.00076
Ti18 -0.00090 -0.00016 0.00177
Ba1 -0.00325 -0.00188 0.00098
Ba2 -0.00008 0.00017 0.00002
Ba3 -0.00941 -0.00739 -0.00562
Ba4 0.00002 0.00068 -0.00182
Ba5 0.00020 0.00377 0.00071
Ba6 0.00074 -0.00088 0.00015
Ba7 -0.00232 0.02965 0.00671
Ba8 -0.00007 0.00076 -0.00031
Ba9 0.00014 0.00040 0.00177
Ba10 -0.00048 -0.00367 -0.00060
Ba11 0.00049 0.00049 0.00031
Ba12 -0.00021 -0.00066 -0.00102
Ba13 -0.00205 -0.00271 -0.00164
Ba14 -0.00006 0.00008 0.00051
Ba15 -0.00177 -0.00453 0.00101
Ba16 0.00016 0.00014 -0.00088
Ba17 0.00004 -0.00109 -0.00118
Ba18 0.00020 -0.00029 0.00198
Ba19 -0.00018 0.00009 0.00048
Ba20 -0.00015 -0.00058 -0.00090
Ba21 -0.00080 0.00113 0.00003
Ba22 0.00094 0.00199 -0.00217
Ba23 -0.00110 0.00062 -0.00056
Ba24 -0.00017 -0.00061 -0.00084

Ba7 moved by 0.00254 0.00424 0.01416
Si1 0.00103 0.00157 -0.00040
Si2 -0.00066 0.00022 -0.00012
Si3 0.00020 -0.00130 -0.00085
Si4 0.00023 -0.00211 0.00171
Si5 -0.00008 0.00066 0.00008
Si6 0.00036 -0.00033 -0.00022
Si7 -0.01030 0.00759 0.00643
Si8 -0.00019 -0.00036 0.00016
Si9 0.00019 0.00096 0.01470
Si10 0.00207 -0.00165 -0.00089
Si11 0.00006 0.00047 0.00144
Si12 -0.00116 0.00030 0.00017
Si13 -0.00043 -0.00031 0.00265
Si14 0.00037 0.00004 0.00014
Si15 -0.00025 -0.00003 0.00051
Si16 -0.00061 -0.00038 -0.00100
Si17 -0.00016 -0.00046 0.00085
Si18 0.00083 0.00013 0.00000
Ti1 0.00030 0.00011 0.00081
Ti2 -0.00030 0.00161 0.00053
Ti3 0.00019 0.00010 0.00298
Ti4 -0.00060 -0.00050 -0.00197
Ti5 0.00037 0.00108 0.00154
Ti6 0.00095 -0.00178 0.00466
Ti7 0.00088 -0.00140 -0.00080
Ti8 0.00166 -0.00047 0.00170
Ti9 -0.00049 -0.00082 -0.00080
Ti10 0.00010 0.00017 -0.00151
Ti11 -0.00009 0.00018 -0.00046
Ti12 0.00107 0.00091 -0.00122
Ti13 0.00410 -0.00226 0.00256
Ti14 0.00072 0.00029 0.00122
Ti15 0.00011 -0.00074 0.00039
Ti16 -0.00046 0.00073 -0.00209
Ti17 -0.00110 -0.00088 0.00092
Ti18 -0.00065 -0.00109 0.00066
Ba1 -0.00224 0.00071 0.00061
Ba2 -0.00001 0.00005 0.00008
Ba3 0.00798 0.00791 0.00364
Ba4 -0.00016 0.00083 -0.00179
Ba5 0.00142 0.00077 0.00857
Ba6 0.00057 -0.00087 -0.00010
Ba7 -0.01141 -0.01010 -0.04323
Ba8 -0.00025 0.00064 -0.00043
Ba9 0.00003 0.00009 0.00109
Ba10 -0.00190 -0.00287 -0.00214
Ba11 0.00034 -0.00101 0.00039
Ba12 -0.00012 -0.00072 -0.00104
Ba13 -0.00102 0.00248 0.00282
Ba14 -0.00024 0.00021 0.00037
Ba15 0.00127 0.00060 -0.00044
Ba16 0.00026 0.00018 -0.00075
Ba17 0.00058 -0.00115 -0.00145
Ba18 0.00034 -0.00020 0.00211
Ba19 0.00011 -0.00045 0.00054
Ba20 -0.00036 -0.00054 -0.00072
Ba21 -0.00061 0.00110 0.00011
Ba22 0.00071 0.00170 -0.00176
Ba23 0.00656 0.00090 -0.00003
Ba24 -0.00011 -0.00050 -0.00096

Ba7 moved by -0.00254 -0.00424 -0.01416
Si1 0.00195 0.00210 -0.00051
Si2 -0.00011 0.00003 -0.00020
Si3 0.00036 0.00063 -0.00008
Si4 -0.00053 -0.00307 0.00028
Si5 0.00034 0.00003 -0.00033
Si6 -0.00010 -0.00068 0.00093
Si7 0.01042 -0.00588 -0.00564
Si8 -0.00040 -0.00007 0.00014
Si9 -0.00011 -0.00115 -0.01469
Si10 0.00100 -0.00112 -0.00201
Si11 0.00003 0.00057 0.00174
Si12 0.00034 0.00022 -0.00013
Si13 -0.00101 0.00089 -0.00039
Si14 0.00072 0.00040 0.00050
Si15 0.00011 -0.00098 0.00123
Si16 0.00031 -0.00042 0.00060
Si17 -0.00047 -0.00042 -0.00022
Si18 0.00105 0.00034 0.00004
Ti1 0.00022 0.00091 -0.00164
Ti2 -0.00009 0.00063 0.00010
Ti3 0.00072 0.00090 -0.00023
Ti4 -0.00111 0.00172 -0.00071
Ti5 0.00035 0.00009 0.00093
Ti6 0.00013 0.00109 -0.00368
Ti7 -0.00049 -0.00138 -0.00112
Ti8 -0.00040 -0.00015 -0.00214
Ti9 -0.00015 -0.00102 -0.00044
Ti10 -0.00038 0.00118 -0.00074
Ti11 -0.00007 0.00010 -0.00121
Ti12 0.00037 0.00040 0.00020
Ti13 -0.00162 0.00506 -0.00305
Ti14 0.00084 0.00089 -0.00114
Ti15 0.00002 -0.00015 0.00115
Ti16 -0.00219 -0.00105 -0.00192
Ti17 0.00012 -0.00032 0.00038
Ti18 -0.00138 0.00013 0.00410
Ba1 -0.00264 -0.00141 0.00106
Ba2 -0.00020 0.00007 0.00002
Ba3 -0.00774 -0.00734 -0.00341
Ba4 0.00025 0.00072 -0.00171
Ba5 0.00032 0.00587 -0.00935
Ba6 0.00076 -0.00091 0.00032
Ba7 0.00765 0.01015 0.04425
Ba8 -0.00008 0.00063 -0.00017
Ba9 0.00034 0.00033 0.00163
Ba10 0.00076 -0.00307 0.00045
Ba11 0.00031 -0.00007 -0.00026
Ba12 -0.00022 -0.00051 -0.00064
Ba13 -0.00245 -0.00202 -0.00144
Ba14 -0.00009 -0.00004 0.00052
Ba15 -0.00065 -0.00070 0.00029
Ba16 0.00010 0.00012 -0.00092
Ba17 0.00000 -0.00102 -0.00137
Ba18 0.00038 -0.00013 0.00174
Ba19 0.00025 -0.00028 0.00078
Ba20 0.00006 -0.00047 -0.00109
Ba21 -0.00097 0.00103 -0.00012
Ba22 0.00130 0.00094 -0.00173
Ba23 -0.00593 -0.00173 0.00171
Ba24 -0.00029 -0.00059 -0.00070

Ba8 moved by 0.01494 0.00002 0.00136
Si1 0.00158 0.00171 -0.00048
Si2 0.00512 -0.00341 -0.00714
Si3 0.00025 -0.00044 -0.00049
Si4 -0.00005 -0.00262 0.00102
Si5 0.00433 0.00131 0.00698
Si6 -0.00010 -0.00053 0.00051
Si7 0.00006 0.00106 0.00047
Si8 0.00147 0.00339 -0.00451
Si9 0.00014 -0.00015 -0.00028
Si10 0.00128 -0.00136 -0.00149
Si11 -0.00007 0.00020 0.00164
Si12 -0.00030 0.00043 0.00010
Si13 -0.00071 0.00022 0.00107
Si14 0.00064 0.00000 0.00052
Si15 -0.00002 -0.00054 0.00087
Si16 -0.00006 -0.00040 -0.00036
Si17 -0.00086 0.00028 0.00071
Si18 0.00109 -0.00044 0.00025
Ti1 0.00171 -0.00021 -0.00099
Ti2 0.00044 0.00084 -0.00106
Ti3 0.00062 0.00103 0.00286
Ti4 -0.00169 0.00127 -0.00152
Ti5 0.00160 -0.00003 -0.00007
Ti6 0.00056 -0.00065 0.00073
Ti7 0.00122 -0.00248 -0.00034
Ti8 -0.00025 -0.00122 -0.00127
Ti9 0.00004 -0.00023 -0.00073
Ti10 -0.00017 0.00021 -0.00090
Ti11 0.00083 0.00164 -0.00154
Ti12 0.00018 -0.00001 -0.00024
Ti13 0.00101 0.00148 -0.00015
Ti14 0.00083 0.00035 0.00014
Ti15 0.00130 -0.00005 0.00021
Ti16 -0.00062 0.00060 -0.00147
Ti17 0.00031 -0.00070 0.00341
Ti18 -0.00105 -0.00013 0.00297
Ba1 -0.00238 -0.00034 0.00093
Ba2 -0.00005 -0.00047 0.00393
Ba3 0.00010 0.00034 0.00003
Ba4 0.00834 0.00223 -0.00062
Ba5 0.00085 0.00322 -0.00027
Ba6 0.00080 -0.00115 -0.00067
Ba7 -0.00186 -0.00001 0.00093
Ba8 -0.03412 0.00219 -0.00153
Ba9 0.00067 0.00010 0.00113
Ba10 -0.00048 -0.00301 -0.00097
Ba11 0.00036 -0.00049 -0.00002
Ba12 -0.00128 -0.00228 -0.00049
Ba13 -0.00172 0.00030 0.00079
Ba14 0.00007 0.00012 0.00038
Ba15 0.00039 -0.00007 -0.00024
Ba16 -0.00123 0.00062 -0.00072
Ba17 0.00027 -0.00113 -0.00162
Ba18 0.00019 0.00022 0.00170
Ba19 0.00003 -0.00041 0.00058
Ba20 0.00010 -0.00038 -0.00083
Ba21 -0.00076 0.00076 -0.00026
Ba22 0.00097 0.00138 -0.00177
Ba23 0.00032 -0.00045 0.00074
Ba24 0.00976 -0.00171 -0.00058

Ba8 moved by -0.01494 -0.00002 -0.00136
Si1 0.00138 0.00194 -0.00043
Si2 -0.00582 0.00355 0.00665
Si3 0.00032 -0.00026 -0.00045
Si4 -0.00026 -0.00255 0.00095
Si5 -0.00423 -0.00064 -0.00759
Si6 0.00036 -0.00049 0.00019
Si7 0.00019 0.00062 0.00034
Si8 -0.00210 -0.00379 0.00478
Si9 -0.00024 0.00003 -0.00054
Si10 0.00181 -0.00142 -0.00142
Si11 0.00017 0.00083 0.00154
Si12 -0.00052 0.00009 -0.00005
Si13 -0.00071 0.00035 0.00120
Si14 0.00044 0.00045 0.00012
Si15 -0.00011 -0.00048 0.00087
Si16 -0.00025 -0.00039 -0.00006
Si17 0.00022 -0.00115 -0.00007
Si18 0.00078 0.00090 -0.00020
Ti1 -0.00118 0.00123 0.00009
Ti2 -0.00083 0.00141 0.00167
Ti3 0.00034 -0.00006 -0.00020
Ti4 -0.00001 -0.00002 -0.00118
Ti5 -0.00092 0.00120 0.00265
Ti6 0.00051 -0.00005 0.00015
Ti7 -0.00078 -0.00030 -0.00158
Ti8 0.00148 0.00062 0.00080
Ti9 -0.00068 -0.00160 -0.00052
Ti10 -0.00010 0.00113 -0.00135
Ti11 -0.00098 -0.00138 -0.00012
Ti12 0.00127 0.00131 -0.00075
Ti13 0.00148 0.00137 -0.00036
Ti14 0.00073 0.00087 -0.00008
Ti15 -0.00117 -0.00085 0.00132
Ti16 -0.00203 -0.00091 -0.00253
Ti17 -0.00122 -0.00045 -0.00215
Ti18 -0.00099 -0.00084 0.00186
Ba1 -0.00250 -0.00035 0.00074
Ba2 -0.00019 0.00060 -0.00379
Ba3 0.00000 0.00011 0.00020
Ba4 -0.00823 -0.00077 -0.00292
Ba5 0.00090 0.00337 -0.00040
Ba6 0.00053 -0.00064 0.00087
Ba7 -0.00181 0.00017 0.00107
Ba8 0.03385 -0.00082 0.00143
Ba9 -0.00029 0.00032 0.00158
Ba10 -0.00067 -0.00293 -0.00070
Ba11 0.00028 -0.00059 0.00016
Ba12 0.00093 0.00105 -0.00118
Ba13 -0.00174 0.00022 0.00065
Ba14 -0.00041 0.00006 0.00051
Ba15 0.00023 -0.00004 0.00008
Ba16 0.00157 -0.00036 -0.00094
Ba17 0.00031 -0.00106 -0.00121
Ba18 0.00053 -0.00055 0.00214
Ba19 0.00031 -0.00033 0.00074
Ba20 -0.00040 -0.00064 -0.00097
Ba21 -0.00080 0.00136 0.00026
Ba22 0.00104 0.00127 -0.00172
Ba23 0.00036 -0.00041 0.00094
Ba24 -0.01016 0.00071 -0.00109

Ba8 moved by 0.00016 0.01495 0.00123
Si1 0.00165 0.00208 -0.00038
Si2 -0.00524 0.00408 0.00711
Si3 0.00088 -0.00029 -0.00033
Si4 -0.00011 -0.00254 0.00099
Si5 0.00158 0.00157 0.00168
Si6 0.00025 -0.00019 0.00014
Si7 0.00002 0.00074 0.00044
Si8 0.00260 0.00787 -0.01038
Si9 -0.00018 0.00020 -0.00071
Si10 0.00168 -0.00152 -0.00152
Si11 -0.00032 0.00060 0.00121
Si12 -0.00032 0.00066 -0.00008
Si13 -0.00082 0.00030 0.00115
Si14 0.00057 0.00010 0.00021
Si15 -0.00013 -0.00054 0.00084
Si16 -0.00014 -0.00062 -0.00021
Si17 0.00019 0.00033 0.00079
Si18 0.00149 0.00041 0.00024
Ti1 0.00031 0.00080 0.00087
Ti2 -0.00040 0.00046 -0.00095
Ti3 0.00055 0.00127 0.00086
Ti4 -0.00117 -0.00008 -0.00093
Ti5 0.00063 0.00173 0.00172
Ti6 0.00062 -0.00030 0.00042
Ti7 0.00051 -0.00117 -0.00166
Ti8 -0.00072 0.00091 0.00147
Ti9 -0.00059 -0.00097 0.00092
Ti10 0.00010 0.00200 -0.00259
Ti11 0.00045 0.00098 -0.00051
Ti12 0.00030 0.00125 -0.00086
Ti13 0.00120 0.00122 -0.00054
Ti14 0.00089 0.00010 0.00014
Ti15 0.00009 -0.00107 0.00000
Ti16 -0.00136 -0.00015 -0.00201
Ti17 -0.00204 0.00024 0.00103
Ti18 -0.00026 -0.00006 0.00344
Ba1 -0.00244 -0.00035 0.00085
Ba2 -0.00031 -0.00019 -0.00027
Ba3 0.00008 0.00024 0.00011
Ba4 -0.00043 0.00244 -0.00130
Ba5 0.00082 0.00332 -0.00037
Ba6 0.00008 -0.00031 0.00143
Ba7 -0.00197 -0.00005 0.00106
Ba8 0.00103 -0.03760 -0.00263
Ba9 0.00027 0.00066 0.00057
Ba10 -0.00055 -0.00304 -0.00079
Ba11 0.00022 -0.00060 -0.00005
Ba12 0.00011 0.00766 0.00056
Ba13 -0.00171 0.00030 0.00082
Ba14 -0.00018 -0.00043 0.00052
Ba15 0.00031 0.00011 -0.00019
Ba16 0.00012 0.00763 -0.00058
Ba17 0.00037 -0.00110 -0.00153
Ba18 0.00056 -0.00048 0.00224
Ba19 0.00008 -0.00035 0.00043
Ba20 -0.00010 -0.00147 -0.00081
Ba21 -0.00105 0.00104 -0.00038
Ba22 0.00102 0.00128 -0.00178
Ba23 0.00039 -0.00038 0.00088
Ba24 0.00052 0.00127 -0.00080

Ba8 moved by -0.00016 -0.01495 -0.00123
Si1 0.00130 0.00158 -0.00052
Si2 0.00462 -0.00390 -0.00762
Si3 -0.00031 -0.00042 -0.00062
Si4 -0.00020 -0.00264 0.00097
Si5 -0.00131 -0.00086 -0.00189
Si6 0.00000 -0.00082 0.00058
Si7 0.00023 0.00094 0.00038
Si8 -0.00301 -0.00813 0.01033
Si9 0.00009 -0.00032 -0.00011
Si10 0.00141 -0.00126 -0.00138
Si11 0.00040 0.00043 0.00198
Si12 -0.00051 -0.00013 0.00012
Si13 -0.00060 0.00026 0.00112
Si14 0.00052 0.00034 0.00044
Si15 0.00000 -0.00048 0.00091
Si16 -0.00017 -0.00018 -0.00021
Si17 -0.00085 -0.00121 -0.00017
Si18 0.00040 0.00004 -0.00020
Ti1 0.00020 0.00022 -0.00172
Ti2 0.00004 0.00172 0.00146
Ti3 0.00041 -0.00030 0.00180
Ti4 -0.00054 0.00136 -0.00176
Ti5 0.00008 -0.00057 0.00089
Ti6 0.00045 -0.00040 0.00046
Ti7 -0.00011 -0.00162 -0.00028
Ti8 0.00196 -0.00152 -0.00194
Ti9 -0.00004 -0.00085 -0.00214
Ti10 -0.00038 -0.00066 0.00032
Ti11 -0.00062 -0.00070 -0.00116
Ti12 0.00114 0.00006 -0.00012
Ti13 0.00129 0.00163 0.00004
Ti14 0.00066 0.00109 -0.00009
Ti15 0.00006 0.00020 0.00154
Ti16 -0.00128 -0.00018 -0.00196
Ti17 0.00105 -0.00142 0.00019
Ti18 -0.00180 -0.00091 0.00137
Ba1 -0.00244 -0.00034 0.00082
Ba2 0.00006 0.00033 0.00032
Ba3 0.00001 0.00021 0.00013
Ba4 0.00053 -0.00084 -0.00220
Ba5 0.00093 0.00328 -0.00032
Ba6 0.00123 -0.00147 -0.00118
Ba7 -0.00170 0.00021 0.00095
Ba8 -0.00159 0.03879 0.00259
Ba9 0.00011 -0.00023 0.00215
Ba10 -0.00060 -0.00290 -0.00088
Ba11 0.00042 -0.00048 0.00019
Ba12 -0.00044 -0.00905 -0.00225
Ba13 -0.00175 0.00022 0.00062
Ba14 -0.00015 0.00060 0.00035
Ba15 0.00031 -0.00022 0.00003
Ba16 0.00023 -0.00720 -0.00111
Ba17 0.00020 -0.00108 -0.00129
Ba18 0.00016 0.00016 0.00160
Ba19 0.00025 -0.00039 0.00089
Ba20 -0.00020 0.00045 -0.00099
Ba21 -0.00052 0.00109 0.00038
Ba22 0.00099 0.00137 -0.00171
Ba23 0.00029 -0.00048 0.00079
Ba24 -0.00092 -0.00240 -0.00086

Ba8 moved by 0.00254 0.00424 0.01416
Si1 0.00170 0.00224 -0.00022
Si2 -0.00595 0.00481 0.00893
Si3 0.00070 -0.00044 -0.00036
Si4 -0.00020 -0.00255 0.00092
Si5 0.00588 0.00194 0.01044
Si6 0.00029 -0.00017 -0.00023
Si7 0.00010 0.00104 0.00044
Si8 -0.00342 -0.00453 0.00512
Si9 -0.00034 -0.00008 -0.00036
Si10 0.00137 -0.00129 -0.00151
Si11 0.00002 0.00011 0.00148
Si12 -0.00046 0.00022 -0.00014
Si13 -0.00071 0.00028 0.00096
Si14 0.00061 0.00033 0.00049
Si15 -0.00026 -0.00054 0.00095
Si16 -0.00035 -0.00039 -0.00011
Si17 0.00024 0.00003 0.00063
Si18 0.00090 -0.00034 -0.00064
Ti1 0.00010 0.00051 0.00137
Ti2 -0.00085 0.00170 0.00050
Ti3 0.00006 0.00113 0.00201
Ti4 -0.00163 0.00059 -0.00062
Ti5 0.00009 0.00125 0.01093
Ti6 0.00067 -0.00008 0.00016
Ti7 -0.00027 -0.00223 -0.00017
Ti8 0.00039 0.00081 0.00013
Ti9 0.00016 -0.00165 -0.00052
Ti10 -0.00027 0.00045 -0.00077
Ti11 0.00016 0.00028 -0.00076
Ti12 0.00084 0.00030 -0.00043
Ti13 0.00124 0.00134 -0.00062
Ti14 0.00095 0.00053 0.00006
Ti15 0.00026 -0.00021 0.00030
Ti16 -0.00153 0.00034 -0.00223
Ti17 0.00023 -0.00092 0.00588
Ti18 -0.00030 0.00028 0.00346
Ba1 -0.00241 -0.00038 0.00085
Ba2 0.00311 -0.00108 0.00364
Ba3 -0.00014 0.00032 0.00018
Ba4 0.00136 0.00189 -0.00109
Ba5 0.00078 0.00322 -0.00035
Ba6 0.00001 -0.00007 0.00126
Ba7 -0.00193 0.00005 0.00089
Ba8 -0.00236 -0.00817 -0.04970
Ba9 -0.00025 -0.00028 0.00193
Ba10 -0.00059 -0.00289 -0.00084
Ba11 0.00032 -0.00049 0.00005
Ba12 0.00015 0.00027 0.00009
Ba13 -0.00164 0.00030 0.00065
Ba14 -0.00007 -0.00011 0.00053
Ba15 0.00049 -0.00012 0.00007
Ba16 -0.00022 0.00311 -0.00097
Ba17 0.00033 -0.00099 -0.00159
Ba18 0.00017 0.00007 0.00179
Ba19 0.00017 -0.00046 0.00082
Ba20 0.00000 -0.00067 -0.00113
Ba21 -0.00144 0.00038 -0.00096
Ba22 0.00100 0.00136 -0.00177
Ba23 0.00016 -0.00056 0.00098
Ba24 0.00253 0.00019 -0.00078

Ba8 moved by -0.00254 -0.00424 -0.01416
Si1 0.00126 0.00141 -0.00069
Si2 0.00549 -0.00476 -0.00954
Si3 -0.00016 -0.00026 -0.00063
Si4 -0.00011 -0.00261 0.00105
Si5 -0.00601 -0.00129 -0.01128
Si6 -0.00003 -0.00085 0.00094
Si7 0.00016 0.00064 0.00039
Si8 0.00288 0.00415 -0.00481
Si9 0.00024 -0.00004 -0.00047
Si10 0.00171 -0.00150 -0.00143
Si11 0.00007 0.00094 0.00171
Si12 -0.00037 0.00030 0.00019
Si13 -0.00071 0.00029 0.00130
Si14 0.00047 0.00011 0.00016
Si15 0.00012 -0.00048 0.00079
Si16 0.00005 -0.00041 -0.00031
Si17 -0.00091 -0.00090 0.00000
Si18 0.00097 0.00082 0.00068
Ti1 0.00041 0.00051 -0.00228
Ti2 0.00050 0.00042 -0.00004
Ti3 0.00090 -0.00018 0.00060
Ti4 -0.00005 0.00066 -0.00210
Ti5 0.00062 -0.00008 -0.00856
Ti6 0.00040 -0.00061 0.00072
Ti7 0.00066 -0.00055 -0.00177
Ti8 0.00086 -0.00144 -0.00062
Ti9 -0.00078 -0.00016 -0.00075
Ti10 -0.00001 0.00088 -0.00147
Ti11 -0.00032 -0.00001 -0.00094
Ti12 0.00061 0.00101 -0.00057
Ti13 0.00125 0.00151 0.00012
Ti14 0.00060 0.00067 -0.00001
Ti15 -0.00015 -0.00069 0.00122
Ti16 -0.00110 -0.00065 -0.00176
Ti17 -0.00121 -0.00024 -0.00467
Ti18 -0.00176 -0.00127 0.00136
Ba1 -0.00247 -0.00031 0.00082
Ba2 -0.00327 0.00117 -0.00345
Ba3 0.00024 0.00013 0.00006
Ba4 -0.00126 -0.00031 -0.00240
Ba5 0.00097 0.00337 -0.00033
Ba6 0.00127 -0.00169 -0.00100
Ba7 -0.00173 0.00011 0.00112
Ba8 0.00204 0.00969 0.05045
Ba9 0.00061 0.00068 0.00082
Ba10 -0.00055 -0.00306 -0.00084
Ba11 0.00032 -0.00058 0.00009
Ba12 -0.00048 -0.00146 -0.00175
Ba13 -0.00182 0.00021 0.00079
Ba14 -0.00026 0.00028 0.00036
Ba15 0.00013 0.00001 -0.00024
Ba16 0.00056 -0.00282 -0.00072
Ba17 0.00025 -0.00120 -0.00124
Ba18 0.00055 -0.00039 0.00205
Ba19 0.00017 -0.00028 0.00050
Ba20 -0.00030 -0.00035 -0.00068
Ba21 -0.00013 0.00175 0.00096
Ba22 0.00102 0.00130 -0.00172
Ba23 0.00051 -0.00030 0.00069
Ba24 -0.00288 -0.00130 -0.00090

Ba9 moved by 0.01494 0.00002 0.00136
Si1 0.00162 0.00132 -0.00041
Si2 -0.00035 0.00002 -0.00020
Si3 0.00029 -0.00038 -0.00050
Si4 -0.00020 -0.00244 0.00086
Si5 0.00010 0.00024 -0.00007
Si6 0.00014 -0.00053 0.00033
Si7 0.00010 0.00073 0.00043
Si8 -0.00016 -0.00022 -0.00002
Si9 0.00001 -0.00005 -0.00046
Si10 0.00592 0.00192 0.00005
Si11 0.00003 0.00050 0.00163
Si12 -0.00036 0.00026 0.00000
Si13 -0.00073 0.00038 0.00066
Si14 0.00062 0.00018 0.00035
Si15 -0.00002 -0.00051 0.00088
Si16 -0.00022 -0.00063 -0.00005
Si17 -0.00037 -0.00046 0.00047
Si18 0.00097 0.00016 0.00006
Ti1 0.00024 0.00053 -0.00048
Ti2 -0.00016 0.00116 0.00020
Ti3 0.00051 0.00049 0.00131
Ti4 -0.00083 0.00064 -0.00144
Ti5 0.00035 0.00066 0.00136
Ti6 0.00050 -0.00028 0.00049
Ti7 0.00012 -0.00140 -0.00064
Ti8 0.00074 -0.00031 -0.00021
Ti9 -0.00024 -0.00091 -0.00051
Ti10 -0.00016 0.00065 -0.00104
Ti11 -0.00010 0.00011 -0.00078
Ti12 0.00072 0.00066 -0.00052
Ti13 0.00122 0.00140 -0.00037
Ti14 0.00084 0.00061 -0.00008
Ti15 0.00004 -0.00034 0.00088
Ti16 -0.00139 -0.00017 -0.00206
Ti17 -0.00041 -0.00053 0.00029
Ti18 -0.00099 -0.00052 0.00246
Ba1 -0.00290 -0.00018 0.00084
Ba2 0.01803 0.00137 0.00121
Ba3 0.00006 0.00023 0.00011
Ba4 -0.00010 0.00080 -0.00143
Ba5 0.00101 0.00341 0.00016
Ba6 -0.00083 -0.00209 -0.00023
Ba7 -0.00173 0.00010 0.00079
Ba8 0.00034 0.00068 -0.00080
Ba9 -0.02665 -0.00347 -0.00345
Ba10 0.00011 -0.00154 0.00009
Ba11 0.00037 -0.00053 -0.00005
Ba12 0.00020 -0.00069 -0.00088
Ba13 -0.00283 0.00018 0.00191
Ba14 -0.00051 0.00016 0.00063
Ba15 0.00019 -0.00007 -0.00025
Ba16 0.00019 0.00014 -0.00076
Ba17 0.00327 -0.00178 0.00025
Ba18 0.00302 -0.00096 0.00173
Ba19 0.00010 -0.00029 0.00070
Ba20 -0.00037 -0.00060 -0.00114
Ba21 -0.00086 0.00150 -0.00017
Ba22 0.00178 0.00141 -0.00165
Ba23 0.00031 -0.00059 0.00070
Ba24 -0.00059 -0.00008 -0.00122

Ba9 moved by -0.01494 -0.00002 -0.00136
Si1 0.00134 0.00235 -0.00050
Si2 -0.00040 0.00022 -0.00011
Si3 0.00029 -0.00032 -0.00043
Si4 -0.00011 -0.00272 0.00110
Si5 0.00017 0.00044 -0.00018
Si6 0.00012 -0.00048 0.00039
Si7 0.00015 0.00094 0.00040
Si8 -0.00044 -0.00021 0.00032
Si9 -0.00011 -0.00007 -0.00036
Si10 -0.00275 -0.00454 -0.00287
Si11 0.00006 0.00054 0.00155
Si12 -0.00046 0.00027 0.00005
Si13 -0.00070 0.00020 0.00161
Si14 0.00047 0.00026 0.00029
Si15 -0.00011 -0.00051 0.00086
Si16 -0.00008 -0.00017 -0.00037
Si17 -0.00027 -0.00041 0.00016
Si18 0.00090 0.00030 -0.00001
Ti1 0.00028 0.00049 -0.00037
Ti2 -0.00022 0.00107 0.00042
Ti3 0.00045 0.00048 0.00133
Ti4 -0.00088 0.00061 -0.00125
Ti5 0.00035 0.00051 0.00109
Ti6 0.00057 -0.00041 0.00039
Ti7 0.00026 -0.00138 -0.00128
Ti8 0.00052 -0.00029 -0.00029
Ti9 -0.00039 -0.00093 -0.00073
Ti10 -0.00011 0.00069 -0.00121
Ti11 -0.00006 0.00016 -0.00090
Ti12 0.00073 0.00065 -0.00049
Ti13 0.00127 0.00144 -0.00014
Ti14 0.00071 0.00060 0.00013
Ti15 0.00009 -0.00054 0.00065
Ti16 -0.00126 -0.00014 -0.00194
Ti17 -0.00054 -0.00067 0.00101
Ti18 -0.00105 -0.00046 0.00236
Ba1 -0.00198 -0.00050 0.00083
Ba2 -0.01820 -0.00111 -0.00115
Ba3 0.00004 0.00023 0.00012
Ba4 0.00017 0.00075 -0.00206
Ba5 0.00074 0.00318 -0.00084
Ba6 0.00218 0.00025 0.00046
Ba7 -0.00193 0.00006 0.00122
Ba8 -0.00067 0.00059 0.00021
Ba9 0.02692 0.00368 0.00610
Ba10 -0.00126 -0.00440 -0.00176
Ba11 0.00027 -0.00055 0.00019
Ba12 -0.00053 -0.00054 -0.00081
Ba13 -0.00063 0.00033 -0.00049
Ba14 0.00017 0.00003 0.00025
Ba15 0.00043 -0.00004 0.00008
Ba16 0.00016 0.00016 -0.00090
Ba17 -0.00271 -0.00041 -0.00303
Ba18 -0.00229 0.00058 0.00210
Ba19 0.00024 -0.00044 0.00061
Ba20 0.00006 -0.00041 -0.00067
Ba21 -0.00073 0.00063 0.00015
Ba22 0.00023 0.00125 -0.00184
Ba23 0.00036 -0.00026 0.00097
Ba24 0.00019 -0.00103 -0.00044

Ba9 moved by 0.00016 0.01495 0.00123
Si1 0.00160 0.00391 -0.00091
Si2 -0.00026 0.00020 -0.00017
Si3 0.00025 -0.00027 -0.00043
Si4 -0.00015 -0.00254 0.00088
Si5 0.00011 0.00031 -0.00020
Si6 0.00009 -0.00053 0.00041
Si7 0.00017 0.00082 0.00026
Si8 -0.00025 -0.00018 0.00021
Si9 -0.00007 -0.00006 -0.00043
Si10 0.00362 0.00490 0.00155
Si11 0.00004 0.00045 0.00157
Si12 -0.00036 0.00019 0.00002
Si13 -0.00071 0.00037 0.00077
Si14 0.00052 0.00031 0.00031
Si15 -0.00008 -0.00045 0.00091
Si16 -0.00026 -0.00054 0.00005
Si17 -0.00033 -0.00040 0.00030
Si18 0.00091 0.00023 -0.00001
Ti1 0.00028 0.00058 -0.00045
Ti2 -0.00022 0.00101 0.00035
Ti3 0.00053 0.00058 0.00142
Ti4 -0.00088 0.00068 -0.00119
Ti5 0.00043 0.00047 0.00109
Ti6 0.00045 -0.00036 0.00037
Ti7 0.00024 -0.00157 -0.00099
Ti8 0.00062 -0.00041 -0.00014
Ti9 -0.00026 -0.00091 -0.00062
Ti10 -0.00015 0.00068 -0.00097
Ti11 -0.00014 0.00013 -0.00085
Ti12 0.00076 0.00064 -0.00056
Ti13 0.00123 0.00139 -0.00025
Ti14 0.00084 0.00067 0.00005
Ti15 0.00007 -0.00040 0.00073
Ti16 -0.00116 -0.00018 -0.00196
Ti17 -0.00044 -0.00057 0.00016
Ti18 -0.00108 -0.00061 0.00245
Ba1 -0.00248 -0.00105 0.00118
Ba2 0.00160 -0.00041 -0.00090
Ba3 -0.00006 0.00031 0.00017
Ba4 0.00020 0.00102 -0.00186
Ba5 0.00093 0.00309 -0.00068
Ba6 -0.00034 0.00636 -0.00039
Ba7 -0.00182 -0.00014 0.00092
Ba8 -0.00023 0.00106 -0.00088
Ba9 -0.00382 -0.02215 -0.00264
Ba10 0.00041 -0.00249 -0.00070
Ba11 0.00041 -0.00045 0.00029
Ba12 -0.00012 -0.00049 -0.00072
Ba13 -0.00163 -0.00003 0.00282
Ba14 0.00006 0.00427 0.00149
Ba15 0.00040 -0.00006 -0.00007
Ba16 0.00008 0.00002 -0.00061
Ba17 0.00033 -0.00053 -0.00086
Ba18 -0.00061 0.00057 0.00248
Ba19 0.00014 -0.00028 0.00063
Ba20 -0.00046 -0.00057 -0.00109
Ba21 -0.00020 0.00082 0.00016
Ba22 0.00114 0.00404 -0.00335
Ba23 0.00017 -0.00047 0.00083
Ba24 -0.00005 -0.00099 0.00001

Ba9 moved by -0.00016 -0.01495 -0.00123
Si1 0.00135 -0.00026 0.00000
Si2 -0.00050 0.00005 -0.00014
Si3 0.00033 -0.00043 -0.00051
Si4 -0.00015 -0.00262 0.00108
Si5 0.00015 0.00037 -0.00005
Si6 0.00017 -0.00049 0.00031
Si7 0.00009 0.00085 0.00056
Si8 -0.00035 -0.00025 0.00009
Si9 -0.00003 -0.00006 -0.00040
Si10 -0.00031 -0.00737 -0.00421
Si11 0.00004 0.00059 0.00161
Si12 -0.00046 0.00033 0.00003
Si13 -0.00071 0.00019 0.00150
Si14 0.00057 0.00013 0.00033
Si15 -0.00005 -0.00056 0.00084
Si16 -0.00004 -0.00026 -0.00046
Si17 -0.00031 -0.00048 0.00033
Si18 0.00097 0.00024 0.00005
Ti1 0.00024 0.00044 -0.00040
Ti2 -0.00017 0.00123 0.00027
Ti3 0.00043 0.00039 0.00123
Ti4 -0.00082 0.00057 -0.00150
Ti5 0.00027 0.00070 0.00136
Ti6 0.00062 -0.00034 0.00052
Ti7 0.00014 -0.00121 -0.00093
Ti8 0.00063 -0.00020 -0.00037
Ti9 -0.00038 -0.00093 -0.00062
Ti10 -0.00013 0.00065 -0.00128
Ti11 -0.00001 0.00015 -0.00083
Ti12 0.00069 0.00067 -0.00045
Ti13 0.00126 0.00145 -0.00027
Ti14 0.00071 0.00054 0.00001
Ti15 0.00007 -0.00049 0.00080
Ti16 -0.00149 -0.00014 -0.00204
Ti17 -0.00052 -0.00062 0.00113
Ti18 -0.00096 -0.00036 0.00237
Ba1 -0.00239 0.00037 0.00048
Ba2 -0.00179 0.00050 0.00100
Ba3 0.00016 0.00015 0.00007
Ba4 -0.00011 0.00053 -0.00163
Ba5 0.00082 0.00350 -0.00001
Ba6 0.00166 -0.00801 0.00061
Ba7 -0.00184 0.00030 0.00109
Ba8 -0.00009 0.00021 0.00027
Ba9 0.00394 0.02234 0.00516
Ba10 -0.00155 -0.00343 -0.00095
Ba11 0.00024 -0.00063 -0.00016
Ba12 -0.00021 -0.00075 -0.00097
Ba13 -0.00182 0.00054 -0.00141
Ba14 -0.00040 -0.00421 -0.00064
Ba15 0.00022 -0.00006 -0.00010
Ba16 0.00027 0.00028 -0.00104
Ba17 0.00022 -0.00164 -0.00199
Ba18 0.00134 -0.00094 0.00136
Ba19 0.00020 -0.00046 0.00068
Ba20 0.00016 -0.00045 -0.00071
Ba21 -0.00137 0.00131 -0.00018
Ba22 0.00086 -0.00143 -0.00009
Ba23 0.00050 -0.00039 0.00084
Ba24 -0.00034 -0.00010 -0.00167

Ba9 moved by 0.00254 0.00424 0.01416
Si1 0.00167 0.00255 -0.00098
Si2 -0.00038 0.00002 0.00024
Si3 0.00029 -0.00035 -0.00043
Si4 -0.00024 -0.00248 0.00082
Si5 0.00010 0.00023 0.00022
Si6 0.00011 -0.00044 0.00030
Si7 0.00007 0.00078 0.00042
Si8 -0.00035 -0.00021 0.00021
Si9 0.00001 -0.00011 -0.00041
Si10 0.00369 0.00382 0.00302
Si11 0.00006 0.00059 0.00143
Si12 -0.00035 0.00022 0.00000
Si13 -0.00090 0.00021 0.00077
Si14 0.00049 0.00034 0.00044
Si15 -0.00011 -0.00042 0.00084
Si16 -0.00010 -0.00062 -0.00007
Si17 -0.00044 -0.00045 0.00039
Si18 0.00090 0.00022 0.00011
Ti1 0.00029 0.00055 -0.00051
Ti2 -0.00035 0.00116 0.00105
Ti3 0.00055 0.00057 0.00129
Ti4 -0.00091 0.00080 -0.00141
Ti5 0.00028 0.00045 0.00115
Ti6 0.00054 -0.00024 0.00039
Ti7 -0.00006 -0.00146 -0.00048
Ti8 0.00067 -0.00030 -0.00011
Ti9 -0.00020 -0.00096 -0.00064
Ti10 -0.00017 0.00061 -0.00101
Ti11 -0.00014 0.00033 -0.00088
Ti12 0.00077 0.00050 -0.00054
Ti13 0.00118 0.00159 -0.00012
Ti14 0.00083 0.00066 0.00003
Ti15 0.00011 -0.00051 0.00079
Ti16 -0.00116 -0.00040 -0.00189
Ti17 -0.00042 -0.00045 0.00066
Ti18 -0.00111 -0.00059 0.00218
Ba1 -0.00249 -0.00019 0.00080
Ba2 0.00479 -0.00054 -0.00133
Ba3 0.00004 0.00031 0.00018
Ba4 0.00101 0.00095 -0.00161
Ba5 0.00073 0.00322 -0.00027
Ba6 -0.00047 -0.00021 -0.00054
Ba7 -0.00180 -0.00035 0.00079
Ba8 -0.00037 -0.00001 0.00026
Ba9 -0.00845 -0.00910 -0.01602
Ba10 0.00082 -0.00289 -0.00023
Ba11 0.00038 -0.00026 -0.00022
Ba12 -0.00043 -0.00033 -0.00061
Ba13 -0.00172 0.00304 0.00881
Ba14 0.00018 0.00235 0.00101
Ba15 0.00038 0.00000 -0.00009
Ba16 0.00024 0.00022 -0.00082
Ba17 0.00098 -0.00143 0.00108
Ba18 0.00038 -0.00077 0.00245
Ba19 0.00028 -0.00027 0.00077
Ba20 -0.00045 -0.00091 -0.00116
Ba21 -0.00030 0.00156 0.00026
Ba22 0.00101 -0.00011 -0.00045
Ba23 0.00035 -0.00040 0.00097
Ba24 -0.00030 -0.00005 -0.00135

Ba9 moved by -0.00254 -0.00424 -0.01416
Si1 0.00129 0.00112 0.00007
Si2 -0.00037 0.00022 -0.00056
Si3 0.00029 -0.00035 -0.00050
Si4 -0.00007 -0.00268 0.00113
Si5 0.00017 0.00046 -0.00047
Si6 0.00015 -0.00057 0.00042
Si7 0.00018 0.00089 0.00040
Si8 -0.00025 -0.00021 0.00008
Si9 -0.00010 -0.00001 -0.00041
Si10 -0.00039 -0.00629 -0.00575
Si11 0.00002 0.00046 0.00175
Si12 -0.00047 0.00030 0.00004
Si13 -0.00053 0.00036 0.00150
Si14 0.00060 0.00010 0.00020
Si15 -0.00002 -0.00060 0.00090
Si16 -0.00021 -0.00018 -0.00035
Si17 -0.00021 -0.00043 0.00023
Si18 0.00098 0.00025 -0.00006
Ti1 0.00022 0.00047 -0.00035
Ti2 -0.00004 0.00107 -0.00042
Ti3 0.00041 0.00040 0.00135
Ti4 -0.00080 0.00046 -0.00128
Ti5 0.00042 0.00072 0.00130
Ti6 0.00052 -0.00046 0.00050
Ti7 0.00044 -0.00132 -0.00144
Ti8 0.00058 -0.00031 -0.00039
Ti9 -0.00043 -0.00088 -0.00060
Ti10 -0.00010 0.00072 -0.00124
Ti11 -0.00001 -0.00005 -0.00081
Ti12 0.00068 0.00081 -0.00046
Ti13 0.00131 0.00126 -0.00039
Ti14 0.00073 0.00054 0.00003
Ti15 0.00002 -0.00037 0.00074
Ti16 -0.00149 0.00008 -0.00211
Ti17 -0.00054 -0.00075 0.00064
Ti18 -0.00093 -0.00038 0.00264
Ba1 -0.00239 -0.00049 0.00086
Ba2 -0.00501 0.00066 0.00143
Ba3 0.00006 0.00015 0.00006
Ba4 -0.00095 0.00060 -0.00193
Ba5 0.00102 0.00338 -0.00041
Ba6 0.00180 -0.00162 0.00076
Ba7 -0.00187 0.00050 0.00121
Ba8 0.00005 0.00130 -0.00088
Ba9 0.00860 0.00920 0.01847
Ba10 -0.00196 -0.00304 -0.00143
Ba11 0.00027 -0.00081 0.00035
Ba12 0.00012 -0.00092 -0.00110
Ba13 -0.00173 -0.00246 -0.00722
Ba14 -0.00051 -0.00220 -0.00013
Ba15 0.00024 -0.00012 -0.00008
Ba16 0.00011 0.00008 -0.00084
Ba17 -0.00039 -0.00076 -0.00386
Ba18 0.00033 0.00043 0.00139
Ba19 0.00006 -0.00047 0.00055
Ba20 0.00015 -0.00010 -0.00064
Ba21 -0.00127 0.00058 -0.00026
Ba22 0.00100 0.00278 -0.00305
Ba23 0.00032 -0.00046 0.00071
Ba24 -0.00009 -0.00105 -0.00032

Ba10 moved by 0.01494 0.00002 0.00136
Si1 0.00283 0.00313 -0.00015
Si2 -0.00038 0.00006 -0.00014
Si3 0.00026 -0.00035 -0.00055
Si4 0.00015 -0.00255 0.00068
Si5 0.00009 0.00035 -0.00014
Si6 0.00008 -0.00059 0.00031
Si7 0.00006 0.00101 0.00044
Si8 -0.00026 -0.00018 0.00009
Si9 -0.00005 -0.00016 -0.00042
Si10 0.01155 0.00453 0.00765
Si11 0.00006 0.00053 0.00155
Si12 -0.00033 0.00018 -0.00001
Si13 -0.00074 -0.00161 0.00261
Si14 0.00062 0.00020 0.00019
Si15 0.00003 -0.00050 0.00088
Si16 -0.00006 0.00008 -0.00073
Si17 -0.00030 -0.00049 0.00021
Si18 0.00095 0.00020 0.00007
Ti1 0.00038 0.00042 -0.00036
Ti2 -0.00013 0.00104 0.00035
Ti3 0.00056 0.00055 0.00127
Ti4 -0.00084 0.00087 -0.00110
Ti5 0.00033 0.00045 0.00107
Ti6 0.00039 -0.00024 0.00066
Ti7 0.00020 -0.00130 -0.00103
Ti8 0.00046 -0.00031 -0.00037
Ti9 -0.00037 -0.00086 -0.00065
Ti10 -0.00012 0.00073 -0.00105
Ti11 0.00009 0.00023 -0.00081
Ti12 0.00068 0.00080 -0.00021
Ti13 0.00141 0.00121 -0.00029
Ti14 0.00072 0.00067 0.00045
Ti15 0.00020 -0.00063 0.00062
Ti16 -0.00130 -0.00020 -0.00174
Ti17 -0.00043 -0.00053 0.00068
Ti18 -0.00118 -0.00053 0.00233
Ba1 -0.00348 -0.00095 0.00041
Ba2 -0.00006 0.00014 0.00025
Ba3 0.00025 0.00037 0.00070
Ba4 0.00005 0.00078 -0.00178
Ba5 0.01499 0.00476 0.00207
Ba6 0.00361 -0.00107 -0.00343
Ba7 -0.00171 0.00009 -0.00055
Ba8 -0.00008 0.00067 -0.00034
Ba9 0.00085 0.00108 0.00249
Ba10 -0.03034 -0.00943 -0.01538
Ba11 0.00022 -0.00046 -0.00008
Ba12 -0.00015 -0.00059 -0.00089
Ba13 0.00392 -0.00183 0.00267
Ba14 0.00014 0.00093 -0.00015
Ba15 0.00020 0.00029 -0.00037
Ba16 0.00007 0.00017 -0.00073
Ba17 -0.00100 0.00084 -0.00165
Ba18 0.00064 -0.00003 0.00169
Ba19 0.00017 -0.00017 0.00071
Ba20 -0.00020 -0.00049 -0.00084
Ba21 -0.00321 -0.00090 0.00265
Ba22 0.00107 0.00139 -0.00138
Ba23 -0.00129 -0.00131 0.00216
Ba24 -0.00028 -0.00050 -0.00061

Ba10 moved by -0.01494 -0.00002 -0.00136
Si1 0.00017 0.00055 -0.00077
Si2 -0.00037 0.00018 -0.00017
Si3 0.00032 -0.00036 -0.00039
Si4 -0.00047 -0.00263 0.00129
Si5 0.00018 0.00033 -0.00011
Si6 0.00018 -0.00042 0.00040
Si7 0.00019 0.00067 0.00038
Si8 -0.00034 -0.00024 0.00021
Si9 -0.00005 0.00003 -0.00040
Si10 -0.00905 -0.00761 -0.01105
Si11 0.00003 0.00050 0.00162
Si12 -0.00049 0.00035 0.00006
Si13 -0.00069 0.00216 -0.00035
Si14 0.00047 0.00024 0.00045
Si15 -0.00016 -0.00052 0.00086
Si16 -0.00025 -0.00087 0.00032
Si17 -0.00034 -0.00038 0.00042
Si18 0.00093 0.00027 -0.00003
Ti1 0.00014 0.00060 -0.00050
Ti2 -0.00026 0.00119 0.00027
Ti3 0.00040 0.00042 0.00137
Ti4 -0.00087 0.00039 -0.00159
Ti5 0.00037 0.00072 0.00138
Ti6 0.00067 -0.00046 0.00023
Ti7 0.00018 -0.00148 -0.00088
Ti8 0.00079 -0.00030 -0.00013
Ti9 -0.00027 -0.00098 -0.00059
Ti10 -0.00015 0.00061 -0.00120
Ti11 -0.00024 0.00004 -0.00087
Ti12 0.00077 0.00051 -0.00079
Ti13 0.00108 0.00163 -0.00022
Ti14 0.00083 0.00054 -0.00039
Ti15 -0.00007 -0.00026 0.00091
Ti16 -0.00135 -0.00012 -0.00225
Ti17 -0.00053 -0.00067 0.00062
Ti18 -0.00087 -0.00044 0.00249
Ba1 -0.00138 0.00022 0.00124
Ba2 -0.00017 0.00002 -0.00010
Ba3 -0.00015 0.00009 -0.00045
Ba4 0.00003 0.00077 -0.00171
Ba5 -0.01327 0.00194 -0.00271
Ba6 -0.00229 -0.00073 0.00364
Ba7 -0.00196 0.00008 0.00254
Ba8 -0.00025 0.00061 -0.00025
Ba9 -0.00048 -0.00070 0.00021
Ba10 0.02977 0.00375 0.01416
Ba11 0.00043 -0.00062 0.00022
Ba12 -0.00019 -0.00065 -0.00079
Ba13 -0.00740 0.00233 -0.00120
Ba14 -0.00047 -0.00077 0.00104
Ba15 0.00042 -0.00041 0.00022
Ba16 0.00028 0.00013 -0.00093
Ba17 0.00160 -0.00299 -0.00118
Ba18 0.00008 -0.00030 0.00216
Ba19 0.00017 -0.00057 0.00061
Ba20 -0.00010 -0.00052 -0.00097
Ba21 0.00165 0.00300 -0.00260
Ba22 0.00095 0.00126 -0.00210
Ba23 0.00195 0.00046 -0.00059
Ba24 -0.00012 -0.00060 -0.00105

Ba10 moved by 0.00016 0.01495 0.00123
Si1 0.00562 0.01282 -0.00214
Si2 -0.00042 0.00015 -0.00022
Si3 0.00025 -0.00034 -0.00042
Si4 -0.00028 -0.00303 0.00053
Si5 0.00003 0.00032 -0.00007
Si6 0.00017 -0.00042 0.00049
Si7 0.00033 0.00049 0.00040
Si8 -0.00035 -0.00029 0.00019
Si9 -0.00016 -0.00002 -0.00053
Si10 0.00610 0.00186 0.00103
Si11 -0.00006 0.00045 0.00161
Si12 -0.00056 0.00046 0.00006
Si13 -0.00194 -0.00189 0.00315
Si14 0.00057 0.00014 0.00032
Si15 -0.00012 -0.00073 0.00088
Si16 -0.00023 0.00005 -0.00071
Si17 -0.00034 -0.00045 0.00037
Si18 0.00091 0.00027 -0.00009
Ti1 0.00020 0.00052 -0.00045
Ti2 -0.00013 0.00115 0.00025
Ti3 0.00043 0.00047 0.00141
Ti4 -0.00095 0.00067 -0.00108
Ti5 0.00029 0.00034 0.00101
Ti6 0.00059 -0.00031 0.00034
Ti7 0.00018 -0.00135 -0.00102
Ti8 0.00067 -0.00027 -0.00021
Ti9 -0.00030 -0.00084 -0.00071
Ti10 -0.00007 0.00075 -0.00127
Ti11 -0.00018 0.00011 -0.00099
Ti12 0.00086 0.00088 -0.00031
Ti13 0.00153 0.00124 -0.00068
Ti14 0.00093 0.00073 0.00011
Ti15 0.00007 -0.00042 0.00049
Ti16 -0.00144 -0.00006 -0.00190
Ti17 -0.00039 -0.00055 0.00074
Ti18 -0.00082 -0.00049 0.00255
Ba1 -0.00376 0.00635 0.00292
Ba2 -0.00058 0.00069 0.00146
Ba3 0.00041 0.00043 -0.00030
Ba4 0.00002 0.00083 -0.00169
Ba5 0.00084 0.00177 -0.00004
Ba6 0.00140 -0.00130 -0.00038
Ba7 -0.00195 0.00078 0.00080
Ba8 -0.00023 0.00056 -0.00017
Ba9 0.00173 0.00070 0.00108
Ba10 -0.00852 -0.03236 -0.00287
Ba11 -0.00001 -0.00055 0.00020
Ba12 0.00001 -0.00062 -0.00078
Ba13 -0.00380 0.00358 -0.00038
Ba14 0.00061 0.00125 -0.00057
Ba15 0.00049 -0.00028 0.00061
Ba16 0.00017 0.00016 -0.00103
Ba17 0.00423 0.00891 -0.00107
Ba18 0.00005 -0.00019 0.00189
Ba19 0.00032 -0.00131 0.00123
Ba20 -0.00003 -0.00052 -0.00090
Ba21 -0.00244 -0.00016 -0.00315
Ba22 0.00082 0.00067 -0.00212
Ba23 -0.00072 -0.00134 0.00304
Ba24 -0.00001 -0.00045 -0.00091

Ba10 moved by -0.00016 -0.01495 -0.00123
Si1 -0.00237 -0.00868 0.00101
Si2 -0.00033 0.00009 -0.00009
Si3 0.00033 -0.00036 -0.00052
Si4 -0.00003 -0.00214 0.00143
Si5 0.00023 0.00036 -0.00018
Si6 0.00009 -0.00059 0.00022
Si7 -0.00008 0.00118 0.00042
Si8 -0.00025 -0.00014 0.00011
Si9 0.00006 -0.00010 -0.00029
Si10 -0.00307 -0.00467 -0.00401
Si11 0.00015 0.00060 0.00157
Si12 -0.00025 0.00006 -0.00001
Si13 0.00052 0.00244 -0.00089
Si14 0.00052 0.00030 0.00032
Si15 -0.00001 -0.00029 0.00086
Si16 -0.00007 -0.00084 0.00029
Si17 -0.00030 -0.00042 0.00026
Si18 0.00097 0.00019 0.00014
Ti1 0.00032 0.00050 -0.00040
Ti2 -0.00025 0.00109 0.00037
Ti3 0.00053 0.00050 0.00123
Ti4 -0.00075 0.00059 -0.00161
Ti5 0.00040 0.00084 0.00144
Ti6 0.00047 -0.00038 0.00055
Ti7 0.00019 -0.00143 -0.00090
Ti8 0.00059 -0.00034 -0.00029
Ti9 -0.00034 -0.00100 -0.00053
Ti10 -0.00020 0.00059 -0.00099
Ti11 0.00003 0.00017 -0.00069
Ti12 0.00059 0.00043 -0.00070
Ti13 0.00095 0.00161 0.00017
Ti14 0.00062 0.00047 -0.00005
Ti15 0.00006 -0.00047 0.00104
Ti16 -0.00120 -0.00026 -0.00209
Ti17 -0.00057 -0.00064 0.00055
Ti18 -0.00123 -0.00049 0.00226
Ba1 -0.00114 -0.00694 -0.00121
Ba2 0.00036 -0.00058 -0.00138
Ba3 -0.00032 0.00004 0.00053
Ba4 0.00007 0.00072 -0.00180
Ba5 0.00089 0.00480 -0.00064
Ba6 -0.00012 -0.00046 0.00064
Ba7 -0.00171 -0.00061 0.00122
Ba8 -0.00010 0.00071 -0.00042
Ba9 -0.00134 -0.00030 0.00164
Ba10 0.00728 0.02614 0.00151
Ba11 0.00066 -0.00052 -0.00007
Ba12 -0.00034 -0.00061 -0.00090
Ba13 0.00033 -0.00303 0.00184
Ba14 -0.00092 -0.00106 0.00144
Ba15 0.00013 0.00016 -0.00077
Ba16 0.00018 0.00014 -0.00063
Ba17 -0.00375 -0.01134 -0.00176
Ba18 0.00067 -0.00015 0.00196
Ba19 0.00002 0.00059 0.00008
Ba20 -0.00027 -0.00050 -0.00091
Ba21 0.00086 0.00226 0.00320
Ba22 0.00120 0.00199 -0.00136
Ba23 0.00139 0.00045 -0.00146
Ba24 -0.00038 -0.00065 -0.00075

Ba10 moved by 0.00254 0.00424 0.01416
Si1 0.00139 -0.00017 0.00288
Si2 -0.00040 0.00005 -0.00017
Si3 0.00015 -0.00045 -0.00075
Si4 0.00006 -0.00258 0.00029
Si5 0.00003 0.00033 0.00001
Si6 0.00008 -0.00050 0.00057
Si7 -0.00001 0.00017 0.00052
Si8 -0.00032 -0.00021 0.00028
Si9 -0.00011 -0.00034 -0.00011
Si10 0.01425 0.00375 0.00794
Si11 0.00008 0.00054 0.00164
Si12 -0.00033 0.00041 0.00010
Si13 0.00045 0.00136 0.00040
Si14 0.00059 0.00011 0.00031
Si15 -0.00040 -0.00050 0.00064
Si16 0.00015 -0.00040 -0.00016
Si17 -0.00038 -0.00042 0.00040
Si18 0.00095 0.00015 -0.00011
Ti1 0.00028 0.00037 -0.00051
Ti2 -0.00017 0.00131 0.00047
Ti3 0.00030 0.00038 0.00126
Ti4 -0.00067 0.00090 -0.00103
Ti5 0.00035 0.00050 0.00095
Ti6 0.00064 -0.00015 0.00058
Ti7 0.00018 -0.00141 -0.00093
Ti8 0.00079 -0.00006 -0.00033
Ti9 -0.00019 -0.00104 -0.00067
Ti10 -0.00029 0.00077 -0.00140
Ti11 -0.00008 0.00019 -0.00080
Ti12 0.00063 0.00080 -0.00039
Ti13 0.00130 0.00155 0.00001
Ti14 0.00098 0.00053 0.00006
Ti15 0.00021 -0.00043 0.00072
Ti16 -0.00135 -0.00023 -0.00213
Ti17 -0.00046 -0.00061 0.00084
Ti18 -0.00114 -0.00033 0.00264
Ba1 -0.00344 0.00418 0.00194
Ba2 -0.00024 0.00104 0.00286
Ba3 0.00053 -0.00014 -0.00058
Ba4 0.00013 0.00094 -0.00178
Ba5 0.00501 0.00335 -0.00171
Ba6 -0.00119 -0.00131 0.00265
Ba7 -0.00275 0.00016 -0.00035
Ba8 -0.00029 0.00066 -0.00026
Ba9 0.00154 0.00056 0.00187
Ba10 -0.01830 -0.01171 -0.03315
Ba11 -0.00022 -0.00049 0.00025
Ba12 -0.00016 -0.00065 -0.00078
Ba13 -0.00049 -0.00006 0.00138
Ba14 -0.00077 0.00023 0.00038
Ba15 0.00004 0.00041 -0.00072
Ba16 0.00010 0.00026 -0.00114
Ba17 0.00080 0.00278 -0.00233
Ba18 0.00067 0.00020 0.00188
Ba19 0.00021 -0.00040 0.00058
Ba20 -0.00001 -0.00048 -0.00100
Ba21 -0.00046 -0.00313 0.00694
Ba22 0.00085 0.00096 -0.00160
Ba23 0.00092 -0.00109 0.01155
Ba24 -0.00003 -0.00063 -0.00092

Ba10 moved by -0.00254 -0.00424 -0.01416
Si1 0.00156 0.00382 -0.00375
Si2 -0.00036 0.00019 -0.00014
Si3 0.00043 -0.00026 -0.00019
Si4 -0.00038 -0.00260 0.00165
Si5 0.00024 0.00035 -0.00025
Si6 0.00018 -0.00051 0.00015
Si7 0.00026 0.00149 0.00031
Si8 -0.00028 -0.00021 0.00002
Si9 0.00001 0.00021 -0.00071
Si10 -0.01173 -0.00676 -0.01115
Si11 0.00000 0.00050 0.00153
Si12 -0.00048 0.00010 -0.00005
Si13 -0.00186 -0.00080 0.00187
Si14 0.00050 0.00033 0.00033
Si15 0.00026 -0.00051 0.00109
Si16 -0.00045 -0.00039 -0.00025
Si17 -0.00026 -0.00045 0.00023
Si18 0.00093 0.00031 0.00016
Ti1 0.00023 0.00065 -0.00035
Ti2 -0.00021 0.00093 0.00016
Ti3 0.00065 0.00059 0.00138
Ti4 -0.00103 0.00036 -0.00166
Ti5 0.00035 0.00066 0.00150
Ti6 0.00042 -0.00054 0.00031
Ti7 0.00021 -0.00137 -0.00100
Ti8 0.00046 -0.00055 -0.00018
Ti9 -0.00045 -0.00079 -0.00057
Ti10 0.00001 0.00056 -0.00085
Ti11 -0.00008 0.00008 -0.00088
Ti12 0.00081 0.00050 -0.00061
Ti13 0.00118 0.00129 -0.00051
Ti14 0.00057 0.00068 0.00001
Ti15 -0.00008 -0.00045 0.00081
Ti16 -0.00130 -0.00009 -0.00187
Ti17 -0.00050 -0.00059 0.00045
Ti18 -0.00091 -0.00065 0.00218
Ba1 -0.00145 -0.00482 -0.00029
Ba2 0.00002 -0.00094 -0.00284
Ba3 -0.00042 0.00059 0.00081
Ba4 -0.00005 0.00061 -0.00171
Ba5 -0.00322 0.00322 0.00101
Ba6 0.00251 -0.00046 -0.00242
Ba7 -0.00091 -0.00001 0.00236
Ba8 -0.00004 0.00061 -0.00034
Ba9 -0.00116 -0.00017 0.00083
Ba10 0.01776 0.00599 0.03169
Ba11 0.00087 -0.00059 -0.00012
Ba12 -0.00017 -0.00058 -0.00090
Ba13 -0.00300 0.00061 0.00005
Ba14 0.00044 -0.00006 0.00051
Ba15 0.00058 -0.00052 0.00055
Ba16 0.00025 0.00005 -0.00052
Ba17 -0.00024 -0.00496 -0.00045
Ba18 0.00005 -0.00052 0.00196
Ba19 0.00012 -0.00033 0.00074
Ba20 -0.00029 -0.00053 -0.00080
Ba21 -0.00113 0.00531 -0.00699
Ba22 0.00116 0.00170 -0.00189
Ba23 -0.00022 0.00022 -0.00970
Ba24 -0.00036 -0.00047 -0.00073

Ba11 moved by 0.01494 0.00002 0.00136
Si1 0.00148 0.00169 -0.00035
Si2 -0.00046 0.00034 -0.00012
Si3 0.00123 0.00017 -0.00008
Si4 0.00384 0.00292 0.00114
Si5 0.00001 0.00032 -0.00017
Si6 0.00012 -0.00050 0.00086
Si7 0.00146 0.00071 -0.00020
Si8 -0.00026 0.00016 -0.00019
Si9 0.00013 0.00019 -0.00045
Si10 0.00149 -0.00153 -0.00123
Si11 0.00003 0.00057 0.00150
Si12 -0.00072 0.00020 0.00041
Si13 -0.00059 -0.00194 0.00042
Si14 0.00053 -0.00001 0.00011
Si15 0.00001 -0.00067 0.00109
Si16 0.00320 0.00515 0.00333
Si17 -0.00026 -0.00042 0.00044
Si18 0.00029 -0.00027 0.00188
Ti1 -0.00007 0.00070 0.00033
Ti2 -0.00039 0.00082 0.00035
Ti3 0.00001 -0.00012 0.00158
Ti4 0.00217 0.00628 -0.00868
Ti5 0.00150 0.00126 0.00056
Ti6 0.00045 0.00016 0.00132
Ti7 0.00021 -0.00244 -0.00060
Ti8 0.00050 -0.00053 -0.00066
Ti9 -0.00220 -0.00057 -0.00252
Ti10 0.00043 0.00071 -0.00094
Ti11 -0.00003 0.00008 -0.00093
Ti12 0.00131 0.00148 0.00034
Ti13 0.00120 0.00129 0.00002
Ti14 0.00100 0.00032 -0.00030
Ti15 0.00060 -0.00074 -0.00139
Ti16 -0.00146 0.00047 -0.00210
Ti17 -0.00063 -0.00053 0.00103
Ti18 -0.00056 -0.00095 0.00274
Ba1 -0.00098 -0.00277 -0.00085
Ba2 0.00003 0.00005 0.00011
Ba3 0.00174 -0.00408 0.00193
Ba4 0.00005 0.00075 -0.00188
Ba5 0.00073 0.00341 0.00000
Ba6 0.00079 -0.00085 0.00014
Ba7 -0.00162 -0.00013 0.00107
Ba8 -0.00013 0.00052 -0.00028
Ba9 0.00023 0.00031 0.00135
Ba10 -0.00065 -0.00326 -0.00129
Ba11 -0.03731 -0.01116 -0.00149
Ba12 -0.00015 -0.00051 -0.00082
Ba13 -0.00218 0.00059 0.00087
Ba14 -0.00015 0.00016 0.00026
Ba15 0.00060 -0.00342 -0.00243
Ba16 0.00020 0.00032 -0.00073
Ba17 0.00151 0.00048 -0.00299
Ba18 0.00025 -0.00017 0.00264
Ba19 0.02255 0.00256 0.00399
Ba20 -0.00024 -0.00052 -0.00110
Ba21 -0.00083 0.00106 -0.00017
Ba22 -0.00065 0.00245 0.00326
Ba23 0.00087 0.00007 0.00065
Ba24 -0.00021 -0.00062 -0.00084

Ba11 moved by -0.01494 -0.00002 -0.00136
Si1 0.00147 0.00196 -0.00056
Si2 -0.00029 -0.00009 -0.00018
Si3 -0.00062 -0.00087 -0.00087
Si4 -0.00430 -0.00827 0.00080
Si5 0.00025 0.00037 -0.00007
Si6 0.00020 -0.00049 -0.00012
Si7 -0.00122 0.00097 0.00105
Si8 -0.00034 -0.00061 0.00048
Si9 -0.00024 -0.00031 -0.00036
Si10 0.00160 -0.00125 -0.00167
Si11 0.00006 0.00047 0.00167
Si12 -0.00010 0.00033 -0.00036
Si13 -0.00081 0.00253 0.00187
Si14 0.00056 0.00044 0.00052
Si15 -0.00013 -0.00035 0.00066
Si16 -0.00353 -0.00594 -0.00381
Si17 -0.00039 -0.00046 0.00019
Si18 0.00161 0.00075 -0.00184
Ti1 0.00058 0.00033 -0.00119
Ti2 0.00001 0.00141 0.00029
Ti3 0.00095 0.00109 0.00105
Ti4 -0.00385 -0.00513 0.00597
Ti5 -0.00081 -0.00009 0.00189
Ti6 0.00063 -0.00085 -0.00045
Ti7 0.00017 -0.00034 -0.00131
Ti8 0.00075 -0.00006 0.00014
Ti9 0.00159 -0.00129 0.00123
Ti10 -0.00071 0.00064 -0.00132
Ti11 -0.00011 0.00018 -0.00075
Ti12 0.00014 -0.00016 -0.00135
Ti13 0.00129 0.00153 -0.00054
Ti14 0.00055 0.00089 0.00036
Ti15 -0.00051 -0.00017 0.00293
Ti16 -0.00118 -0.00077 -0.00190
Ti17 -0.00034 -0.00066 0.00023
Ti18 -0.00149 -0.00003 0.00208
Ba1 -0.00387 0.00206 0.00248
Ba2 -0.00024 0.00008 -0.00001
Ba3 -0.00172 0.00454 -0.00169
Ba4 0.00004 0.00080 -0.00161
Ba5 0.00103 0.00317 -0.00069
Ba6 0.00053 -0.00093 0.00008
Ba7 -0.00206 0.00029 0.00093
Ba8 -0.00020 0.00075 -0.00033
Ba9 0.00015 0.00010 0.00137
Ba10 -0.00050 -0.00268 -0.00037
Ba11 0.03787 0.01017 0.00165
Ba12 -0.00019 -0.00073 -0.00086
Ba13 -0.00128 -0.00009 0.00058
Ba14 -0.00019 0.00001 0.00063
Ba15 0.00004 0.00333 0.00226
Ba16 0.00015 -0.00002 -0.00093
Ba17 -0.00093 -0.00267 0.00019
Ba18 0.00047 -0.00015 0.00120
Ba19 -0.02207 -0.00307 -0.00257
Ba20 -0.00006 -0.00050 -0.00070
Ba21 -0.00075 0.00106 0.00016
Ba22 0.00269 0.00021 -0.00674
Ba23 -0.00019 -0.00094 0.00102
Ba24 -0.00019 -0.00048 -0.00082

Ba11 moved by 0.00016 0.01495 0.00123
Si1 0.00159 0.00182 -0.00044
Si2 -0.00038 0.00005 -0.00036
Si3 0.00064 0.00009 -0.00093
Si4 0.00495 0.00430 0.00162
Si5 0.00009 0.00047 -0.00014
Si6 -0.00032 0.00036 0.00097
Si7 0.00242 0.00106 0.00131
Si8 -0.00015 -0.00017 0.00012
Si9 0.00030 -0.00048 -0.00042
Si10 0.00131 -0.00138 -0.00163
Si11 0.00004 0.00069 0.00161
Si12 0.00000 0.00144 0.00245
Si13 -0.00227 -0.00335 0.00026
Si14 0.00068 0.00012 -0.00007
Si15 -0.00038 -0.00074 0.00067
Si16 0.00713 0.00994 0.00984
Si17 -0.00046 -0.00058 0.00049
Si18 0.00182 -0.00002 -0.00188
Ti1 0.00013 0.00089 -0.00130
Ti2 0.00020 0.00111 0.00084
Ti3 -0.00084 0.00065 0.00156
Ti4 0.00176 -0.00027 -0.00302
Ti5 0.00014 0.00139 0.00088
Ti6 0.00081 -0.00089 -0.00038
Ti7 0.00014 -0.00087 -0.00085
Ti8 0.00071 -0.00017 0.00005
Ti9 -0.00090 -0.00101 0.00257
Ti10 0.00004 0.00100 -0.00075
Ti11 -0.00010 0.00002 -0.00040
Ti12 0.00056 0.00072 -0.00029
Ti13 0.00048 0.00333 0.00141
Ti14 0.00099 0.00015 -0.00028
Ti15 -0.00015 -0.00126 0.00154
Ti16 -0.00133 -0.00044 -0.00225
Ti17 -0.00068 -0.00094 0.00077
Ti18 -0.00085 -0.00033 0.00205
Ba1 -0.00348 0.00002 0.00178
Ba2 -0.00015 0.00010 -0.00002
Ba3 -0.00509 0.00826 -0.00341
Ba4 -0.00006 0.00063 -0.00171
Ba5 0.00100 0.00249 -0.00071
Ba6 0.00070 -0.00091 0.00009
Ba7 -0.00196 -0.00095 0.00087
Ba8 -0.00013 0.00056 -0.00023
Ba9 0.00016 0.00030 0.00161
Ba10 -0.00051 -0.00298 -0.00078
Ba11 -0.00945 -0.03332 -0.01556
Ba12 -0.00026 -0.00058 -0.00076
Ba13 -0.00232 0.00351 -0.00178
Ba14 -0.00004 -0.00001 0.00052
Ba15 -0.00419 0.00585 0.00414
Ba16 0.00026 0.00024 -0.00084
Ba17 0.00167 -0.00019 -0.00227
Ba18 0.00021 -0.00010 0.00174
Ba19 0.00410 -0.00070 0.00145
Ba20 -0.00017 -0.00052 -0.00093
Ba21 -0.00085 0.00114 0.00002
Ba22 0.00153 0.00157 0.00184
Ba23 0.00094 -0.00054 0.00027
Ba24 -0.00007 -0.00055 -0.00098

Ba11 moved by -0.00016 -0.01495 -0.00123
Si1 0.00136 0.00183 -0.00048
Si2 -0.00038 0.00019 0.00005
Si3 -0.00006 -0.00080 -0.00001
Si4 -0.00559 -0.00974 0.00029
Si5 0.00017 0.00021 -0.00011
Si6 0.00061 -0.00138 -0.00019
Si7 -0.00220 0.00059 -0.00051
Si8 -0.00044 -0.00026 0.00017
Si9 -0.00040 0.00036 -0.00041
Si10 0.00177 -0.00140 -0.00127
Si11 0.00004 0.00035 0.00156
Si12 -0.00080 -0.00087 -0.00237
Si13 0.00083 0.00392 0.00205
Si14 0.00041 0.00031 0.00070
Si15 0.00026 -0.00027 0.00107
Si16 -0.00717 -0.01042 -0.00988
Si17 -0.00019 -0.00030 0.00014
Si18 0.00006 0.00050 0.00191
Ti1 0.00039 0.00012 0.00045
Ti2 -0.00059 0.00113 -0.00022
Ti3 0.00181 0.00032 0.00106
Ti4 -0.00342 0.00153 0.00023
Ti5 0.00054 -0.00022 0.00155
Ti6 0.00027 0.00016 0.00123
Ti7 0.00023 -0.00189 -0.00107
Ti8 0.00054 -0.00042 -0.00055
Ti9 0.00026 -0.00085 -0.00384
Ti10 -0.00032 0.00035 -0.00150
Ti11 -0.00004 0.00025 -0.00129
Ti12 0.00087 0.00060 -0.00072
Ti13 0.00199 -0.00044 -0.00188
Ti14 0.00057 0.00107 0.00033
Ti15 0.00030 0.00035 0.00000
Ti16 -0.00131 0.00011 -0.00175
Ti17 -0.00028 -0.00025 0.00054
Ti18 -0.00120 -0.00065 0.00277
Ba1 -0.00140 -0.00072 -0.00012
Ba2 -0.00006 0.00003 0.00012
Ba3 0.00529 -0.00793 0.00370
Ba4 0.00015 0.00092 -0.00178
Ba5 0.00076 0.00410 0.00003
Ba6 0.00062 -0.00087 0.00013
Ba7 -0.00172 0.00112 0.00115
Ba8 -0.00020 0.00071 -0.00036
Ba9 0.00021 0.00012 0.00112
Ba10 -0.00063 -0.00295 -0.00089
Ba11 0.01007 0.03222 0.01526
Ba12 -0.00007 -0.00065 -0.00091
Ba13 -0.00113 -0.00295 0.00318
Ba14 -0.00030 0.00018 0.00037
Ba15 0.00474 -0.00588 -0.00421
Ba16 0.00009 0.00007 -0.00082
Ba17 -0.00109 -0.00200 -0.00057
Ba18 0.00051 -0.00023 0.00210
Ba19 -0.00379 -0.00010 -0.00013
Ba20 -0.00013 -0.00050 -0.00088
Ba21 -0.00072 0.00098 -0.00003
Ba22 0.00053 0.00111 -0.00528
Ba23 -0.00024 -0.00031 0.00139
Ba24 -0.00032 -0.00055 -0.00069

Ba11 moved by 0.00254 0.00424 0.01416
Si1 0.00130 0.00145 -0.00024
Si2 -0.00052 0.00006 0.00007
Si3 -0.00002 -0.00066 -0.00034
Si4 0.00145 -0.00065 0.00235
Si5 0.00032 0.00047 -0.00018
Si6 0.00069 0.00037 0.00324
Si7 0.00018 0.00027 0.00002
Si8 -0.00020 -0.00023 -0.00001
Si9 0.00029 0.00032 -0.00047
Si10 0.00121 -0.00123 -0.00124
Si11 0.00026 0.00064 0.00172
Si12 0.00060 0.00172 0.00234
Si13 -0.00117 -0.00201 0.00190
Si14 0.00072 0.00021 0.00004
Si15 -0.00031 -0.00059 0.00056
Si16 0.00602 0.01555 0.01247
Si17 -0.00037 -0.00052 0.00006
Si18 0.00139 0.00109 -0.00090
Ti1 0.00064 0.00018 0.00033
Ti2 -0.00058 0.00111 0.00080
Ti3 0.00080 0.00055 0.00047
Ti4 -0.00560 -0.00155 0.00114
Ti5 0.00050 0.00123 0.00150
Ti6 0.00038 -0.00090 -0.00029
Ti7 -0.00039 -0.00178 -0.00094
Ti8 0.00055 -0.00061 0.00010
Ti9 -0.00169 0.00006 0.00981
Ti10 0.00027 0.00088 -0.00096
Ti11 -0.00048 -0.00020 -0.00112
Ti12 0.00150 0.00115 0.00033
Ti13 0.00064 0.00197 0.00135
Ti14 0.00088 0.00064 0.00019
Ti15 -0.00020 -0.00025 -0.00106
Ti16 -0.00130 -0.00013 -0.00230
Ti17 -0.00072 -0.00110 0.00048
Ti18 -0.00090 -0.00013 0.00238
Ba1 -0.00419 -0.00032 0.00166
Ba2 -0.00009 -0.00023 0.00001
Ba3 0.00054 -0.00008 -0.00103
Ba4 0.00021 0.00086 -0.00175
Ba5 0.00105 0.00222 -0.00080
Ba6 0.00065 -0.00078 0.00017
Ba7 -0.00146 -0.00050 0.00130
Ba8 -0.00023 0.00049 -0.00025
Ba9 0.00010 0.00048 0.00110
Ba10 -0.00072 -0.00291 -0.00072
Ba11 -0.00681 -0.02279 -0.04281
Ba12 -0.00019 -0.00051 -0.00085
Ba13 -0.00112 -0.00077 0.00101
Ba14 0.00002 0.00010 0.00046
Ba15 -0.00182 0.00304 0.00174
Ba16 0.00026 0.00025 -0.00085
Ba17 -0.00089 -0.00143 -0.00089
Ba18 0.00047 -0.00013 0.00149
Ba19 0.00485 0.00110 0.00075
Ba20 -0.00027 -0.00046 -0.00082
Ba21 -0.00077 0.00118 0.00006
Ba22 0.00394 0.00501 0.00808
Ba23 0.00061 -0.00075 0.00039
Ba24 -0.00029 -0.00045 -0.00104

Ba11 moved by -0.00254 -0.00424 -0.01416
Si1 0.00166 0.00221 -0.00067
Si2 -0.00023 0.00018 -0.00037
Si3 0.00061 -0.00004 -0.00061
Si4 -0.00183 -0.00460 -0.00038
Si5 -0.00005 0.00021 -0.00006
Si6 -0.00038 -0.00145 -0.00231
Si7 0.00008 0.00139 0.00082
Si8 -0.00040 -0.00019 0.00030
Si9 -0.00038 -0.00044 -0.00035
Si10 0.00187 -0.00156 -0.00164
Si11 -0.00017 0.00041 0.00146
Si12 -0.00139 -0.00112 -0.00224
Si13 -0.00027 0.00251 0.00039
Si14 0.00037 0.00022 0.00059
Si15 0.00018 -0.00043 0.00119
Si16 -0.00602 -0.01558 -0.01236
Si17 -0.00028 -0.00036 0.00057
Si18 0.00050 -0.00060 0.00091
Ti1 -0.00013 0.00083 -0.00118
Ti2 0.00019 0.00112 -0.00016
Ti3 0.00015 0.00041 0.00216
Ti4 0.00390 0.00276 -0.00390
Ti5 0.00019 -0.00004 0.00093
Ti6 0.00069 0.00019 0.00117
Ti7 0.00075 -0.00100 -0.00095
Ti8 0.00070 0.00001 -0.00060
Ti9 0.00101 -0.00187 -0.01078
Ti10 -0.00056 0.00046 -0.00129
Ti11 0.00033 0.00048 -0.00057
Ti12 -0.00006 0.00016 -0.00135
Ti13 0.00184 0.00087 -0.00181
Ti14 0.00068 0.00058 -0.00011
Ti15 0.00032 -0.00068 0.00258
Ti16 -0.00134 -0.00019 -0.00170
Ti17 -0.00024 -0.00010 0.00082
Ti18 -0.00114 -0.00084 0.00244
Ba1 -0.00066 -0.00039 -0.00001
Ba2 -0.00012 0.00036 0.00009
Ba3 -0.00047 0.00058 0.00123
Ba4 -0.00012 0.00069 -0.00174
Ba5 0.00070 0.00439 0.00012
Ba6 0.00068 -0.00100 0.00005
Ba7 -0.00222 0.00065 0.00071
Ba8 -0.00010 0.00079 -0.00035
Ba9 0.00027 -0.00007 0.00163
Ba10 -0.00042 -0.00303 -0.00095
Ba11 0.00725 0.02116 0.04221
Ba12 -0.00015 -0.00072 -0.00083
Ba13 -0.00234 0.00129 0.00041
Ba14 -0.00035 0.00007 0.00042
Ba15 0.00243 -0.00313 -0.00192
Ba16 0.00009 0.00006 -0.00081
Ba17 0.00148 -0.00074 -0.00196
Ba18 0.00025 -0.00019 0.00236
Ba19 -0.00445 -0.00186 0.00055
Ba20 -0.00004 -0.00056 -0.00098
Ba21 -0.00080 0.00094 -0.00006
Ba22 -0.00200 -0.00242 -0.01174
Ba23 0.00007 -0.00011 0.00129
Ba24 -0.00011 -0.00065 -0.00062

Ba12 moved by 0.01494 0.00002 0.00136
Si1 0.00159 0.00150 -0.00011
Si2 0.00006 0.00099 0.00115
Si3 0.00054 -0.00054 -0.00049
Si4 -0.00029 -0.00278 0.00105
Si5 0.00014 0.00058 -0.00046
Si6 0.00010 -0.00020 0.00016
Si7 0.00021 0.00094 0.00010
Si8 -0.00014 -0.00030 0.00020
Si9 0.00069 0.00024 -0.00082
Si10 0.00123 -0.00156 -0.00151
Si11 -0.00033 0.00057 0.00127
Si12 -0.00029 0.00009 -0.00037
Si13 -0.00076 0.00044 0.00103
Si14 0.00081 0.00030 0.00180
Si15 -0.00003 -0.00054 0.00123
Si16 -0.00015 -0.00056 -0.00007
Si17 -0.00062 -0.00034 -0.00272
Si18 0.00103 0.00031 0.00000
Ti1 0.00196 0.00006 -0.00036
Ti2 -0.00155 -0.00085 -0.00005
Ti3 0.00118 0.00122 0.00025
Ti4 -0.00079 0.00051 -0.00119
Ti5 0.00029 0.00026 0.00103
Ti6 0.00019 -0.00082 -0.00016
Ti7 -0.00030 -0.00095 -0.00203
Ti8 0.00184 -0.00027 0.00053
Ti9 -0.00049 -0.00096 -0.00060
Ti10 -0.00015 0.00111 -0.00098
Ti11 -0.00018 -0.00025 -0.00080
Ti12 0.00029 0.00065 -0.00069
Ti13 0.00113 0.00101 -0.00022
Ti14 0.00215 0.00052 0.00037
Ti15 -0.00018 -0.00056 0.00088
Ti16 -0.00236 0.00125 -0.00039
Ti17 -0.00023 -0.00067 0.00096
Ti18 -0.00059 -0.00004 0.00252
Ba1 -0.00249 -0.00029 0.00072
Ba2 -0.00012 0.00012 0.00010
Ba3 0.00010 0.00025 0.00022
Ba4 0.01014 -0.00223 -0.00029
Ba5 0.00081 0.00328 -0.00030
Ba6 0.00091 -0.00093 0.00020
Ba7 -0.00192 0.00013 0.00104
Ba8 -0.00127 0.00101 0.00022
Ba9 0.00058 0.00029 0.00100
Ba10 -0.00055 -0.00279 -0.00088
Ba11 0.00034 -0.00063 0.00007
Ba12 -0.02132 0.00097 0.00022
Ba13 -0.00169 0.00028 0.00076
Ba14 0.00039 0.00137 -0.00211
Ba15 0.00028 -0.00012 -0.00004
Ba16 -0.00063 -0.00030 -0.00137
Ba17 0.00035 -0.00107 -0.00144
Ba18 0.00022 -0.00063 0.00321
Ba19 0.00009 -0.00034 0.00071
Ba20 0.00869 -0.00118 -0.00081
Ba21 -0.00045 0.00144 0.00003
Ba22 0.00099 0.00138 -0.00165
Ba23 0.00049 -0.00030 0.00075
Ba24 0.00007 -0.00007 -0.00087

Ba12 moved by -0.01494 -0.00002 -0.00136
Si1 0.00138 0.00216 -0.00079
Si2 -0.00081 -0.00069 -0.00147
Si3 0.00004 -0.00017 -0.00045
Si4 -0.00002 -0.00239 0.00091
Si5 0.00012 0.00010 0.00022
Si6 0.00016 -0.00081 0.00056
Si7 0.00004 0.00074 0.00071
Si8 -0.00047 -0.00012 0.00010
Si9 -0.00080 -0.00036 -0.00001
Si10 0.00185 -0.00123 -0.00139
Si11 0.00041 0.00046 0.00192
Si12 -0.00052 0.00043 0.00042
Si13 -0.00066 0.00013 0.00124
Si14 0.00029 0.00013 -0.00117
Si15 -0.00011 -0.00047 0.00052
Si16 -0.00015 -0.00023 -0.00034
Si17 -0.00007 -0.00053 0.00334
Si18 0.00084 0.00016 0.00005
Ti1 -0.00143 0.00097 -0.00049
Ti2 0.00114 0.00310 0.00064
Ti3 -0.00023 -0.00027 0.00243
Ti4 -0.00092 0.00074 -0.00149
Ti5 0.00041 0.00089 0.00143
Ti6 0.00087 0.00013 0.00108
Ti7 0.00069 -0.00182 0.00012
Ti8 -0.00059 -0.00035 -0.00107
Ti9 -0.00014 -0.00087 -0.00063
Ti10 -0.00012 0.00024 -0.00127
Ti11 0.00003 0.00053 -0.00087
Ti12 0.00116 0.00067 -0.00032
Ti13 0.00136 0.00182 -0.00029
Ti14 -0.00059 0.00070 -0.00031
Ti15 0.00032 -0.00033 0.00066
Ti16 -0.00030 -0.00160 -0.00365
Ti17 -0.00071 -0.00052 0.00032
Ti18 -0.00145 -0.00094 0.00231
Ba1 -0.00239 -0.00040 0.00094
Ba2 -0.00009 0.00000 -0.00001
Ba3 0.00000 0.00021 0.00002
Ba4 -0.01004 0.00391 -0.00326
Ba5 0.00095 0.00331 -0.00039
Ba6 0.00041 -0.00085 0.00002
Ba7 -0.00175 0.00003 0.00097
Ba8 0.00097 0.00024 -0.00080
Ba9 -0.00021 0.00012 0.00172
Ba10 -0.00059 -0.00315 -0.00079
Ba11 0.00030 -0.00045 0.00007
Ba12 0.02095 -0.00221 -0.00183
Ba13 -0.00177 0.00024 0.00068
Ba14 -0.00074 -0.00120 0.00300
Ba15 0.00033 0.00001 -0.00012
Ba16 0.00098 0.00061 -0.00028
Ba17 0.00022 -0.00111 -0.00139
Ba18 0.00051 0.00030 0.00065
Ba19 0.00025 -0.00040 0.00061
Ba20 -0.00895 0.00003 -0.00107
Ba21 -0.00112 0.00067 -0.00004
Ba22 0.00102 0.00128 -0.00184
Ba23 0.00019 -0.00056 0.00092
Ba24 -0.00048 -0.00104 -0.00078

Ba12 moved by 0.00016 0.01495 0.00123
Si1 0.00134 0.00181 -0.00037
Si2 0.00039 0.00113 0.00187
Si3 0.00000 -0.00011 -0.00054
Si4 -0.00013 -0.00254 0.00106
Si5 -0.00004 -0.00024 0.00044
Si6 0.00046 -0.00065 0.00001
Si7 0.00011 0.00073 0.00043
Si8 -0.00031 -0.00073 0.00026
Si9 -0.00021 -0.00057 -0.00041
Si10 0.00157 -0.00111 -0.00110
Si11 0.00024 0.00028 0.00148
Si12 -0.00074 0.00085 0.00053
Si13 -0.00075 0.00008 0.00119
Si14 0.00156 0.00019 -0.00208
Si15 0.00002 -0.00036 0.00130
Si16 0.00002 -0.00036 -0.00052
Si17 -0.00044 -0.00038 -0.00006
Si18 0.00086 0.00011 0.00002
Ti1 -0.00007 0.00067 -0.00102
Ti2 -0.00351 0.00499 -0.00300
Ti3 0.00038 0.00082 0.00125
Ti4 -0.00089 0.00032 -0.00122
Ti5 0.00019 0.00115 0.00082
Ti6 0.00047 -0.00002 0.00120
Ti7 0.00109 -0.00099 -0.00174
Ti8 0.00152 -0.00176 -0.00098
Ti9 -0.00044 -0.00103 -0.00030
Ti10 0.00016 0.00124 -0.00076
Ti11 -0.00054 0.00016 -0.00090
Ti12 0.00078 0.00086 -0.00030
Ti13 0.00163 0.00132 -0.00023
Ti14 0.00091 0.00089 0.00072
Ti15 -0.00025 -0.00046 0.00026
Ti16 -0.00148 -0.00070 -0.00065
Ti17 -0.00061 -0.00171 0.00137
Ti18 -0.00061 -0.00057 0.00320
Ba1 -0.00247 -0.00036 0.00082
Ba2 0.00025 -0.00026 -0.00056
Ba3 0.00016 0.00014 0.00008
Ba4 0.00136 0.00244 -0.00221
Ba5 0.00087 0.00341 -0.00037
Ba6 0.00063 -0.00104 -0.00004
Ba7 -0.00189 0.00015 0.00087
Ba8 -0.00171 0.00930 -0.00162
Ba9 0.00008 0.00033 0.00168
Ba10 -0.00055 -0.00297 -0.00087
Ba11 0.00043 -0.00051 0.00015
Ba12 0.00111 -0.02197 0.00181
Ba13 -0.00168 0.00020 0.00068
Ba14 0.00073 0.00112 -0.00108
Ba15 0.00030 -0.00003 -0.00002
Ba16 0.00037 0.00736 -0.00027
Ba17 0.00023 -0.00116 -0.00136
Ba18 0.00062 0.00022 0.00215
Ba19 0.00018 -0.00035 0.00065
Ba20 -0.00235 0.00156 -0.00092
Ba21 -0.00091 0.00047 0.00056
Ba22 0.00100 0.00125 -0.00170
Ba23 0.00027 -0.00040 0.00091
Ba24 0.00027 -0.00220 -0.00060

Ba12 moved by -0.00016 -0.01495 -0.00123
Si1 0.00162 0.00184 -0.00053
Si2 -0.00108 -0.00082 -0.00221
Si3 0.00059 -0.00060 -0.00039
Si4 -0.00018 -0.00262 0.00090
Si5 0.00030 0.00092 -0.00067
Si6 -0.00020 -0.00036 0.00071
Si7 0.00015 0.00095 0.00039
Si8 -0.00030 0.00030 0.00006
Si9 0.00010 0.00044 -0.00041
Si10 0.00152 -0.00167 -0.00180
Si11 -0.00016 0.00076 0.00171
Si12 -0.00007 -0.00033 -0.00048
Si13 -0.00068 0.00048 0.00108
Si14 -0.00047 0.00024 0.00271
Si15 -0.00015 -0.00066 0.00046
Si16 -0.00032 -0.00043 0.00010
Si17 -0.00025 -0.00048 0.00066
Si18 0.00103 0.00036 0.00003
Ti1 0.00058 0.00035 0.00017
Ti2 0.00313 -0.00279 0.00354
Ti3 0.00056 0.00015 0.00143
Ti4 -0.00082 0.00094 -0.00146
Ti5 0.00051 0.00001 0.00164
Ti6 0.00059 -0.00067 -0.00029
Ti7 -0.00070 -0.00177 -0.00020
Ti8 -0.00024 0.00116 0.00047
Ti9 -0.00021 -0.00080 -0.00094
Ti10 -0.00044 0.00009 -0.00151
Ti11 0.00041 0.00011 -0.00079
Ti12 0.00067 0.00046 -0.00071
Ti13 0.00086 0.00152 -0.00027
Ti14 0.00063 0.00032 -0.00066
Ti15 0.00038 -0.00043 0.00126
Ti16 -0.00117 0.00036 -0.00339
Ti17 -0.00035 0.00053 -0.00003
Ti18 -0.00143 -0.00040 0.00166
Ba1 -0.00241 -0.00032 0.00085
Ba2 -0.00047 0.00038 0.00066
Ba3 -0.00006 0.00032 0.00016
Ba4 -0.00134 -0.00095 -0.00129
Ba5 0.00088 0.00319 -0.00031
Ba6 0.00070 -0.00074 0.00024
Ba7 -0.00178 0.00001 0.00114
Ba8 0.00137 -0.00789 0.00098
Ba9 0.00029 0.00009 0.00105
Ba10 -0.00060 -0.00298 -0.00080
Ba11 0.00022 -0.00057 -0.00001
Ba12 -0.00137 0.02073 -0.00343
Ba13 -0.00178 0.00031 0.00076
Ba14 -0.00107 -0.00094 0.00199
Ba15 0.00032 -0.00008 -0.00015
Ba16 -0.00004 -0.00719 -0.00144
Ba17 0.00035 -0.00102 -0.00146
Ba18 0.00010 -0.00055 0.00169
Ba19 0.00016 -0.00038 0.00067
Ba20 0.00205 -0.00254 -0.00089
Ba21 -0.00066 0.00164 -0.00057
Ba22 0.00101 0.00140 -0.00179
Ba23 0.00041 -0.00046 0.00076
Ba24 -0.00065 0.00109 -0.00104

Ba12 moved by 0.00254 0.00424 0.01416
Si1 0.00182 0.00150 -0.00069
Si2 -0.00131 -0.00024 0.00122
Si3 0.00105 -0.00081 0.00021
Si4 -0.00014 -0.00269 0.00110
Si5 0.00053 -0.00052 0.00000
Si6 0.00009 -0.00037 0.00050
Si7 0.00029 0.00075 -0.00020
Si8 -0.00018 -0.00066 0.00018
Si9 -0.00034 -0.00066 -0.00008
Si10 0.00125 -0.00117 -0.00131
Si11 0.00009 0.00074 0.00149
Si12 -0.00087 0.00073 0.00075
Si13 -0.00065 0.00023 0.00113
Si14 0.00162 -0.00043 -0.00221
Si15 0.00037 -0.00009 0.00142
Si16 0.00013 -0.00051 -0.00050
Si17 -0.00130 0.00019 -0.00131
Si18 0.00083 0.00018 0.00002
Ti1 -0.00041 0.00035 0.00019
Ti2 -0.00081 0.00028 0.00522
Ti3 0.00015 -0.00016 0.00332
Ti4 -0.00122 0.00098 -0.00129
Ti5 0.00025 -0.00013 0.00158
Ti6 0.00014 0.00072 0.00222
Ti7 0.00059 -0.00165 -0.00179
Ti8 0.00094 -0.00186 0.00477
Ti9 -0.00041 -0.00086 -0.00094
Ti10 -0.00025 0.00148 -0.00058
Ti11 -0.00045 0.00009 -0.00091
Ti12 0.00098 0.00090 -0.00090
Ti13 0.00157 0.00099 -0.00053
Ti14 0.00053 0.00093 0.00166
Ti15 -0.00015 -0.00030 0.00033
Ti16 -0.00138 0.00001 0.00321
Ti17 -0.00021 -0.00126 0.00048
Ti18 -0.00145 -0.00100 0.00372
Ba1 -0.00244 -0.00029 0.00065
Ba2 0.00006 -0.00055 -0.00096
Ba3 0.00024 0.00025 0.00038
Ba4 0.00237 0.00147 -0.00087
Ba5 0.00087 0.00316 -0.00036
Ba6 0.00092 -0.00070 0.00030
Ba7 -0.00213 0.00029 0.00077
Ba8 -0.00052 0.00435 -0.00013
Ba9 0.00017 0.00036 0.00161
Ba10 -0.00062 -0.00289 -0.00080
Ba11 0.00038 -0.00047 0.00006
Ba12 -0.00017 -0.00197 -0.02466
Ba13 -0.00161 0.00012 0.00063
Ba14 -0.00224 -0.00197 0.00295
Ba15 0.00018 0.00001 0.00009
Ba16 0.00028 0.00300 -0.00096
Ba17 0.00013 -0.00107 -0.00113
Ba18 0.00110 -0.00015 0.00322
Ba19 0.00017 -0.00036 0.00069
Ba20 0.00083 0.00035 -0.00060
Ba21 -0.00089 0.00171 -0.00002
Ba22 0.00098 0.00127 -0.00189
Ba23 0.00034 -0.00044 0.00076
Ba24 -0.00010 -0.00111 -0.00126

Ba12 moved by -0.00254 -0.00424 -0.01416
Si1 0.00114 0.00215 -0.00022
Si2 0.00058 0.00051 -0.00156
Si3 -0.00048 0.00012 -0.00116
Si4 -0.00017 -0.00246 0.00086
Si5 -0.00027 0.00121 -0.00025
Si6 0.00016 -0.00064 0.00021
Si7 -0.00003 0.00092 0.00104
Si8 -0.00042 0.00023 0.00012
Si9 0.00024 0.00055 -0.00075
Si10 0.00184 -0.00161 -0.00158
Si11 -0.00001 0.00029 0.00171
Si12 0.00004 -0.00021 -0.00072
Si13 -0.00077 0.00033 0.00114
Si14 -0.00052 0.00086 0.00280
Si15 -0.00050 -0.00093 0.00031
Si16 -0.00043 -0.00028 0.00008
Si17 0.00059 -0.00108 0.00185
Si18 0.00105 0.00029 0.00003
Ti1 0.00093 0.00065 -0.00103
Ti2 0.00037 0.00210 -0.00476
Ti3 0.00080 0.00111 -0.00065
Ti4 -0.00048 0.00028 -0.00140
Ti5 0.00043 0.00126 0.00088
Ti6 0.00089 -0.00141 -0.00131
Ti7 -0.00020 -0.00113 -0.00013
Ti8 0.00063 0.00131 -0.00548
Ti9 -0.00023 -0.00097 -0.00029
Ti10 -0.00002 -0.00012 -0.00167
Ti11 0.00031 0.00020 -0.00076
Ti12 0.00047 0.00042 -0.00010
Ti13 0.00093 0.00186 0.00004
Ti14 0.00101 0.00029 -0.00160
Ti15 0.00029 -0.00059 0.00120
Ti16 -0.00139 -0.00051 -0.00760
Ti17 -0.00075 0.00008 0.00083
Ti18 -0.00061 0.00002 0.00111
Ba1 -0.00244 -0.00040 0.00101
Ba2 -0.00027 0.00069 0.00106
Ba3 -0.00014 0.00020 -0.00015
Ba4 -0.00221 0.00003 -0.00265
Ba5 0.00088 0.00343 -0.00032
Ba6 0.00040 -0.00107 -0.00008
Ba7 -0.00153 -0.00013 0.00123
Ba8 0.00019 -0.00312 -0.00049
Ba9 0.00019 0.00007 0.00113
Ba10 -0.00053 -0.00306 -0.00087
Ba11 0.00027 -0.00060 0.00008
Ba12 -0.00022 0.00076 0.02373
Ba13 -0.00184 0.00040 0.00082
Ba14 0.00187 0.00212 -0.00205
Ba15 0.00044 -0.00012 -0.00026
Ba16 0.00005 -0.00265 -0.00071
Ba17 0.00044 -0.00112 -0.00169
Ba18 -0.00036 -0.00019 0.00066
Ba19 0.00016 -0.00037 0.00063
Ba20 -0.00114 -0.00132 -0.00123
Ba21 -0.00069 0.00041 0.00001
Ba22 0.00103 0.00139 -0.00161
Ba23 0.00033 -0.00042 0.00091
Ba24 -0.00029 0.00000 -0.00038

Ba13 moved by 0.01494 0.00002 0.00136
Si1 0.00159 0.00154 -0.00008
Si2 -0.00036 0.00009 -0.00015
Si3 0.00030 -0.00033 -0.00029
Si4 -0.00032 -0.00251 0.00047
Si5 0.00010 0.00026 -0.00012
Si6 0.00012 -0.00054 0.00041
Si7 0.00003 0.00059 0.00035
Si8 -0.00026 -0.00026 0.00017
Si9 -0.00008 -0.00001 -0.00053
Si10 0.00924 0.00360 -0.00834
Si11 0.00003 0.00048 0.00156
Si12 -0.00034 0.00021 -0.00010
Si13 0.00489 0.00189 0.00547
Si14 0.00034 0.00024 0.00037
Si15 -0.00012 -0.00041 0.00099
Si16 -0.00054 -0.00152 0.00132
Si17 -0.00033 -0.00041 0.00031
Si18 0.00080 0.00026 -0.00007
Ti1 0.00012 0.00055 -0.00050
Ti2 -0.00018 0.00120 0.00023
Ti3 0.00060 0.00033 0.00117
Ti4 -0.00056 0.00090 -0.00186
Ti5 0.00046 0.00075 0.00106
Ti6 0.00046 -0.00029 0.00048
Ti7 0.00024 -0.00140 -0.00082
Ti8 0.00071 -0.00024 -0.00027
Ti9 -0.00027 -0.00095 -0.00008
Ti10 -0.00029 0.00079 -0.00108
Ti11 -0.00014 -0.00017 -0.00081
Ti12 0.00105 0.00042 -0.00025
Ti13 0.00126 0.00072 -0.00069
Ti14 0.00070 0.00066 -0.00001
Ti15 0.00014 -0.00044 0.00057
Ti16 -0.00116 -0.00020 -0.00212
Ti17 -0.00053 -0.00041 0.00056
Ti18 -0.00105 -0.00053 0.00231
Ba1 -0.00272 0.00020 0.00090
Ba2 -0.00072 -0.00019 -0.00114
Ba3 0.00002 0.00006 0.00010
Ba4 0.00003 0.00075 -0.00167
Ba5 0.00024 0.00433 -0.00067
Ba6 0.00121 -0.00052 0.00013
Ba7 -0.00196 0.00054 0.00184
Ba8 -0.00016 0.00066 -0.00022
Ba9 -0.00089 0.00044 0.00230
Ba10 0.00516 -0.00525 0.00019
Ba11 -0.00021 -0.00141 0.00109
Ba12 -0.00013 -0.00058 -0.00075
Ba13 -0.03911 -0.00177 0.00480
Ba14 -0.00001 0.00000 0.00057
Ba15 0.00057 0.00013 -0.00270
Ba16 0.00018 0.00004 -0.00080
Ba17 0.01952 -0.00359 -0.00142
Ba18 -0.00022 0.00007 0.00211
Ba19 0.00037 0.00079 -0.00006
Ba20 -0.00012 -0.00057 -0.00088
Ba21 -0.00049 0.00128 -0.00065
Ba22 0.00089 0.00148 -0.00191
Ba23 0.00212 -0.00107 -0.00004
Ba24 -0.00021 -0.00062 -0.00080

Ba13 moved by -0.01494 -0.00002 -0.00136
Si1 0.00136 0.00211 -0.00082
Si2 -0.00039 0.00016 -0.00016
Si3 0.00028 -0.00037 -0.00064
Si4 0.00001 -0.00265 0.00150
Si5 0.00017 0.00043 -0.00013
Si6 0.00014 -0.00047 0.00030
Si7 0.00023 0.00109 0.00047
Si8 -0.00034 -0.00016 0.00013
Si9 -0.00002 -0.00010 -0.00029
Si10 -0.00606 -0.00625 0.00522
Si11 0.00005 0.00057 0.00162
Si12 -0.00048 0.00031 0.00015
Si13 -0.00611 -0.00129 -0.00294
Si14 0.00076 0.00020 0.00027
Si15 -0.00001 -0.00060 0.00075
Si16 0.00024 0.00073 -0.00172
Si17 -0.00031 -0.00047 0.00031
Si18 0.00107 0.00021 0.00012
Ti1 0.00039 0.00047 -0.00036
Ti2 -0.00021 0.00103 0.00038
Ti3 0.00036 0.00065 0.00147
Ti4 -0.00114 0.00036 -0.00083
Ti5 0.00025 0.00043 0.00139
Ti6 0.00060 -0.00040 0.00041
Ti7 0.00013 -0.00137 -0.00110
Ti8 0.00054 -0.00036 -0.00024
Ti9 -0.00037 -0.00088 -0.00116
Ti10 0.00002 0.00054 -0.00118
Ti11 -0.00001 0.00045 -0.00088
Ti12 0.00040 0.00089 -0.00075
Ti13 0.00125 0.00213 0.00017
Ti14 0.00085 0.00055 0.00007
Ti15 0.00001 -0.00044 0.00096
Ti16 -0.00148 -0.00012 -0.00189
Ti17 -0.00044 -0.00079 0.00075
Ti18 -0.00099 -0.00045 0.00252
Ba1 -0.00216 -0.00087 0.00077
Ba2 0.00050 0.00031 0.00127
Ba3 0.00008 0.00039 0.00014
Ba4 0.00006 0.00080 -0.00182
Ba5 0.00150 0.00224 0.00000
Ba6 0.00011 -0.00126 0.00010
Ba7 -0.00171 -0.00040 0.00015
Ba8 -0.00017 0.00062 -0.00038
Ba9 0.00126 -0.00001 0.00049
Ba10 -0.00631 -0.00063 -0.00190
Ba11 0.00085 0.00037 -0.00097
Ba12 -0.00020 -0.00066 -0.00093
Ba13 0.03517 0.00218 -0.00334
Ba14 -0.00033 0.00017 0.00031
Ba15 0.00011 -0.00023 0.00249
Ba16 0.00017 0.00026 -0.00087
Ba17 -0.01874 0.00128 -0.00151
Ba18 0.00093 -0.00040 0.00174
Ba19 -0.00006 -0.00156 0.00138
Ba20 -0.00018 -0.00045 -0.00093
Ba21 -0.00108 0.00086 0.00064
Ba22 0.00112 0.00119 -0.00158
Ba23 -0.00148 0.00022 0.00174
Ba24 -0.00018 -0.00048 -0.00087

Ba13 moved by 0.00016 0.01495 0.00123
Si1 0.00153 0.00217 -0.00041
Si2 -0.00035 0.00018 -0.00015
Si3 0.00029 -0.00037 -0.00042
Si4 0.00017 -0.00154 0.00068
Si5 0.00010 0.00036 -0.00019
Si6 -0.00012 -0.00032 0.00011
Si7 0.00006 0.00100 0.00085
Si8 -0.00039 -0.00010 0.00005
Si9 -0.00011 -0.00005 -0.00014
Si10 0.00654 0.00540 -0.00682
Si11 0.00000 0.00062 0.00158
Si12 -0.00043 0.00035 -0.00013
Si13 0.00154 0.00166 0.00135
Si14 0.00049 0.00012 0.00042
Si15 0.00013 -0.00060 0.00104
Si16 -0.00004 -0.00075 0.00006
Si17 -0.00028 -0.00045 0.00036
Si18 0.00103 0.00033 -0.00017
Ti1 0.00026 0.00053 -0.00044
Ti2 -0.00025 0.00101 0.00034
Ti3 0.00052 0.00048 0.00101
Ti4 -0.00104 0.00083 -0.00109
Ti5 0.00020 0.00070 0.00118
Ti6 0.00057 -0.00020 0.00032
Ti7 0.00023 -0.00130 -0.00096
Ti8 0.00067 -0.00020 -0.00027
Ti9 -0.00034 -0.00142 -0.00093
Ti10 -0.00023 0.00065 -0.00105
Ti11 -0.00010 0.00010 -0.00052
Ti12 0.00062 0.00053 -0.00075
Ti13 0.00140 0.00146 0.00004
Ti14 0.00069 0.00022 -0.00042
Ti15 0.00018 -0.00050 0.00060
Ti16 -0.00120 -0.00017 -0.00167
Ti17 -0.00055 -0.00054 0.00078
Ti18 -0.00094 -0.00031 0.00239
Ba1 -0.00246 -0.00167 0.00061
Ba2 0.00018 0.00047 -0.00056
Ba3 0.00010 0.00046 -0.00015
Ba4 0.00007 0.00078 -0.00175
Ba5 0.00141 0.01086 -0.00202
Ba6 0.00089 -0.00070 0.00009
Ba7 -0.00168 0.00312 0.00266
Ba8 -0.00012 0.00068 -0.00028
Ba9 -0.00014 -0.00019 0.00515
Ba10 -0.00237 0.00031 -0.00179
Ba11 0.00085 0.00263 -0.00201
Ba12 -0.00013 -0.00066 -0.00099
Ba13 -0.00424 -0.02625 0.00636
Ba14 -0.00003 -0.00024 0.00014
Ba15 0.00067 -0.00153 -0.00097
Ba16 0.00017 0.00017 -0.00079
Ba17 -0.00414 -0.00175 -0.00077
Ba18 0.00050 -0.00096 0.00128
Ba19 0.00080 0.00077 0.00143
Ba20 -0.00021 -0.00055 -0.00104
Ba21 -0.00014 0.00150 -0.00043
Ba22 0.00067 0.00322 -0.00125
Ba23 -0.00123 0.00030 0.00126
Ba24 -0.00027 -0.00060 -0.00082

Ba13 moved by -0.00016 -0.01495 -0.00123
Si1 0.00144 0.00148 -0.00049
Si2 -0.00040 0.00006 -0.00016
Si3 0.00029 -0.00033 -0.00052
Si4 -0.00048 -0.00362 0.00129
Si5 0.00016 0.00032 -0.00006
Si6 0.00038 -0.00069 0.00060
Si7 0.00020 0.00067 -0.00003
Si8 -0.00021 -0.00033 0.00025
Si9 0.00000 -0.00007 -0.00067
Si10 -0.00335 -0.00816 0.00377
Si11 0.00008 0.00042 0.00160
Si12 -0.00039 0.00017 0.00018
Si13 -0.00300 -0.00114 0.00090
Si14 0.00060 0.00032 0.00022
Si15 -0.00026 -0.00041 0.00072
Si16 -0.00026 -0.00004 -0.00048
Si17 -0.00037 -0.00043 0.00027
Si18 0.00085 0.00015 0.00022
Ti1 0.00026 0.00049 -0.00042
Ti2 -0.00013 0.00122 0.00028
Ti3 0.00043 0.00049 0.00163
Ti4 -0.00066 0.00042 -0.00160
Ti5 0.00050 0.00048 0.00127
Ti6 0.00049 -0.00049 0.00057
Ti7 0.00015 -0.00147 -0.00096
Ti8 0.00058 -0.00040 -0.00024
Ti9 -0.00029 -0.00041 -0.00031
Ti10 -0.00005 0.00068 -0.00121
Ti11 -0.00006 0.00018 -0.00116
Ti12 0.00082 0.00078 -0.00025
Ti13 0.00110 0.00139 -0.00058
Ti14 0.00087 0.00100 0.00047
Ti15 -0.00005 -0.00039 0.00094
Ti16 -0.00145 -0.00014 -0.00234
Ti17 -0.00041 -0.00066 0.00052
Ti18 -0.00110 -0.00067 0.00243
Ba1 -0.00241 0.00099 0.00106
Ba2 -0.00040 -0.00035 0.00066
Ba3 0.00001 -0.00001 0.00039
Ba4 0.00001 0.00077 -0.00174
Ba5 0.00035 -0.00411 0.00127
Ba6 0.00044 -0.00107 0.00012
Ba7 -0.00198 -0.00291 -0.00061
Ba8 -0.00021 0.00059 -0.00032
Ba9 0.00052 0.00064 -0.00242
Ba10 0.00119 -0.00627 0.00010
Ba11 -0.00022 -0.00374 0.00220
Ba12 -0.00021 -0.00057 -0.00069
Ba13 0.00076 0.02663 -0.00478
Ba14 -0.00029 0.00041 0.00076
Ba15 -0.00004 0.00141 0.00078
Ba16 0.00018 0.00014 -0.00087
Ba17 0.00469 -0.00039 -0.00204
Ba18 0.00021 0.00063 0.00258
Ba19 -0.00048 -0.00150 -0.00012
Ba20 -0.00009 -0.00047 -0.00077
Ba21 -0.00143 0.00062 0.00043
Ba22 0.00133 -0.00065 -0.00226
Ba23 0.00188 -0.00116 0.00043
Ba24 -0.00012 -0.00051 -0.00084

Ba13 moved by 0.00254 0.00424 0.01416
Si1 0.00124 0.00179 -0.00045
Si2 -0.00042 0.00011 -0.00015
Si3 0.00032 -0.00042 -0.00058
Si4 -0.00001 -0.00238 0.00071
Si5 0.00010 0.00030 -0.00015
Si6 0.00023 -0.00049 0.00028
Si7 0.00008 0.00107 0.00057
Si8 -0.00028 -0.00020 0.00009
Si9 -0.00014 -0.00004 -0.00034
Si10 -0.00219 -0.00513 0.00529
Si11 0.00002 0.00056 0.00179
Si12 -0.00032 0.00029 -0.00020
Si13 0.00374 0.00160 0.00661
Si14 0.00048 0.00026 0.00044
Si15 0.00002 -0.00082 0.00045
Si16 -0.00037 -0.00074 0.00171
Si17 -0.00022 -0.00043 0.00040
Si18 0.00115 0.00028 -0.00026
Ti1 0.00020 0.00059 -0.00046
Ti2 -0.00016 0.00105 0.00017
Ti3 0.00041 0.00047 0.00120
Ti4 -0.00051 0.00060 -0.00146
Ti5 0.00061 0.00089 0.00128
Ti6 0.00077 -0.00051 0.00035
Ti7 0.00016 -0.00119 -0.00072
Ti8 0.00067 -0.00039 -0.00042
Ti9 -0.00058 -0.00103 -0.00012
Ti10 -0.00018 0.00055 -0.00096
Ti11 -0.00004 -0.00011 -0.00070
Ti12 0.00058 0.00065 -0.00048
Ti13 0.00157 0.00110 0.00040
Ti14 0.00063 0.00022 -0.00061
Ti15 -0.00008 -0.00053 0.00092
Ti16 -0.00116 -0.00017 -0.00213
Ti17 -0.00042 -0.00038 0.00055
Ti18 -0.00112 -0.00026 0.00287
Ba1 -0.00252 -0.00070 0.00088
Ba2 -0.00153 0.00042 -0.00089
Ba3 -0.00002 0.00038 -0.00003
Ba4 -0.00009 0.00078 -0.00175
Ba5 0.00045 0.00484 -0.00163
Ba6 0.00094 -0.00038 0.00036
Ba7 -0.00138 0.00305 0.00300
Ba8 -0.00008 0.00075 -0.00039
Ba9 0.00036 0.00144 0.00972
Ba10 0.00157 -0.00352 -0.00028
Ba11 0.00043 -0.00212 0.00062
Ba12 -0.00011 -0.00065 -0.00096
Ba13 -0.00230 -0.00005 -0.02813
Ba14 -0.00010 -0.00024 0.00027
Ba15 -0.00246 -0.00099 0.00626
Ba16 0.00018 0.00009 -0.00088
Ba17 0.00191 -0.00163 -0.00278
Ba18 0.00035 -0.00080 0.00147
Ba19 0.00040 -0.00024 0.00045
Ba20 -0.00005 -0.00049 -0.00104
Ba21 -0.00105 0.00084 0.00027
Ba22 0.00092 0.00255 -0.00110
Ba23 -0.00048 0.00011 0.00137
Ba24 -0.00008 -0.00062 -0.00070

Ba13 moved by -0.00254 -0.00424 -0.01416
Si1 0.00172 0.00185 -0.00045
Si2 -0.00034 0.00013 -0.00016
Si3 0.00026 -0.00028 -0.00035
Si4 -0.00030 -0.00279 0.00126
Si5 0.00017 0.00038 -0.00009
Si6 0.00003 -0.00052 0.00043
Si7 0.00018 0.00060 0.00025
Si8 -0.00032 -0.00023 0.00021
Si9 0.00004 -0.00008 -0.00048
Si10 0.00539 0.00244 -0.00828
Si11 0.00006 0.00048 0.00139
Si12 -0.00050 0.00024 0.00025
Si13 -0.00485 -0.00107 -0.00397
Si14 0.00062 0.00018 0.00020
Si15 -0.00015 -0.00020 0.00129
Si16 0.00006 -0.00006 -0.00211
Si17 -0.00042 -0.00045 0.00023
Si18 0.00073 0.00019 0.00030
Ti1 0.00032 0.00042 -0.00040
Ti2 -0.00023 0.00118 0.00045
Ti3 0.00055 0.00050 0.00144
Ti4 -0.00119 0.00065 -0.00124
Ti5 0.00009 0.00029 0.00118
Ti6 0.00029 -0.00018 0.00054
Ti7 0.00022 -0.00158 -0.00119
Ti8 0.00059 -0.00021 -0.00009
Ti9 -0.00006 -0.00081 -0.00112
Ti10 -0.00010 0.00079 -0.00128
Ti11 -0.00011 0.00038 -0.00098
Ti12 0.00087 0.00066 -0.00053
Ti13 0.00093 0.00174 -0.00093
Ti14 0.00092 0.00099 0.00066
Ti15 0.00022 -0.00036 0.00062
Ti16 -0.00148 -0.00015 -0.00187
Ti17 -0.00054 -0.00082 0.00074
Ti18 -0.00092 -0.00071 0.00196
Ba1 -0.00236 0.00001 0.00079
Ba2 0.00133 -0.00030 0.00101
Ba3 0.00012 0.00008 0.00026
Ba4 0.00018 0.00077 -0.00174
Ba5 0.00132 0.00173 0.00095
Ba6 0.00039 -0.00140 -0.00015
Ba7 -0.00229 -0.00283 -0.00094
Ba8 -0.00026 0.00052 -0.00020
Ba9 0.00003 -0.00104 -0.00716
Ba10 -0.00275 -0.00245 -0.00140
Ba11 0.00022 0.00105 -0.00050
Ba12 -0.00023 -0.00058 -0.00072
Ba13 -0.00148 0.00049 0.02930
Ba14 -0.00023 0.00042 0.00062
Ba15 0.00304 0.00084 -0.00635
Ba16 0.00017 0.00021 -0.00078
Ba17 -0.00140 -0.00054 -0.00001
Ba18 0.00037 0.00049 0.00239
Ba19 -0.00005 -0.00049 0.00087
Ba20 -0.00025 -0.00052 -0.00077
Ba21 -0.00052 0.00129 -0.00028
Ba22 0.00109 0.00009 -0.00240
Ba23 0.00113 -0.00096 0.00032
Ba24 -0.00031 -0.00048 -0.00097

Ba14 moved by 0.01494 0.00002 0.00136
Si1 0.01175 0.00805 -0.00753
Si2 -0.00032 0.00019 -0.00015
Si3 0.00040 -0.00042 -0.00050
Si4 0.00002 -0.00277 0.00119
Si5 0.00014 0.00030 -0.00014
Si6 0.00006 -0.00047 0.00034
Si7 0.00013 0.00092 0.00049
Si8 -0.00031 -0.00022 0.00005
Si9 -0.00014 0.00005 -0.00049
Si10 0.00162 -0.00242 -0.00148
Si11 -0.00018 0.00071 0.00137
Si12 -0.00044 0.00030 0.00001
Si13 -0.00073 0.00016 0.00112
Si14 0.00046 0.00029 0.00000
Si15 -0.00007 -0.00053 0.00093
Si16 -0.00009 -0.00039 -0.00028
Si17 -0.00058 -0.00046 0.00051
Si18 0.00089 0.00025 0.00004
Ti1 0.00032 0.00047 -0.00042
Ti2 -0.00066 0.00098 0.00072
Ti3 0.00064 0.00051 0.00123
Ti4 -0.00081 0.00063 -0.00143
Ti5 0.00031 0.00063 0.00138
Ti6 0.00045 -0.00048 0.00039
Ti7 0.00002 -0.00135 -0.00108
Ti8 0.00074 -0.00012 0.00016
Ti9 -0.00033 -0.00090 -0.00054
Ti10 -0.00006 0.00059 -0.00106
Ti11 -0.00006 -0.00003 -0.00088
Ti12 0.00070 0.00055 -0.00068
Ti13 0.00130 0.00134 -0.00029
Ti14 0.00079 0.00065 -0.00030
Ti15 0.00004 -0.00041 0.00081
Ti16 -0.00137 -0.00032 -0.00218
Ti17 -0.00047 -0.00064 0.00066
Ti18 -0.00099 -0.00051 0.00245
Ba1 -0.00272 -0.00020 -0.00064
Ba2 -0.00041 0.00075 0.00027
Ba3 0.00004 0.00022 0.00031
Ba4 0.00027 0.00020 -0.00210
Ba5 0.00112 0.00371 -0.00017
Ba6 -0.00054 -0.00017 0.00059
Ba7 -0.00181 -0.00003 0.00095
Ba8 0.00006 0.00062 -0.00023
Ba9 -0.00018 0.00050 0.00175
Ba10 -0.00024 -0.00223 -0.00176
Ba11 0.00031 -0.00041 0.00023
Ba12 0.00037 0.00032 -0.00313
Ba13 -0.00156 0.00036 0.00071
Ba14 -0.03081 -0.00441 0.00720
Ba15 0.00029 -0.00002 -0.00004
Ba16 0.00044 -0.00021 -0.00132
Ba17 -0.00034 -0.00100 -0.00137
Ba18 0.01793 -0.00155 0.00264
Ba19 0.00019 -0.00038 0.00066
Ba20 0.00013 -0.00013 0.00308
Ba21 0.00427 -0.00101 0.00045
Ba22 -0.00016 0.00107 -0.00233
Ba23 0.00032 -0.00035 0.00103
Ba24 -0.00016 -0.00074 -0.00121

Ba14 moved by -0.01494 -0.00002 -0.00136
Si1 -0.00893 -0.00460 0.00688
Si2 -0.00043 0.00006 -0.00016
Si3 0.00018 -0.00028 -0.00043
Si4 -0.00033 -0.00240 0.00077
Si5 0.00012 0.00038 -0.00011
Si6 0.00020 -0.00054 0.00038
Si7 0.00012 0.00075 0.00033
Si8 -0.00028 -0.00021 0.00025
Si9 0.00004 -0.00017 -0.00033
Si10 0.00147 -0.00035 -0.00142
Si11 0.00027 0.00033 0.00181
Si12 -0.00038 0.00022 0.00004
Si13 -0.00069 0.00041 0.00115
Si14 0.00064 0.00015 0.00064
Si15 -0.00007 -0.00048 0.00082
Si16 -0.00021 -0.00040 -0.00013
Si17 -0.00006 -0.00041 0.00012
Si18 0.00098 0.00022 0.00001
Ti1 0.00020 0.00055 -0.00043
Ti2 0.00027 0.00125 -0.00011
Ti3 0.00031 0.00046 0.00141
Ti4 -0.00089 0.00062 -0.00126
Ti5 0.00038 0.00054 0.00107
Ti6 0.00061 -0.00021 0.00050
Ti7 0.00036 -0.00143 -0.00084
Ti8 0.00051 -0.00048 -0.00067
Ti9 -0.00031 -0.00093 -0.00069
Ti10 -0.00022 0.00074 -0.00119
Ti11 -0.00010 0.00030 -0.00081
Ti12 0.00074 0.00076 -0.00032
Ti13 0.00119 0.00150 -0.00021
Ti14 0.00077 0.00055 0.00036
Ti15 0.00010 -0.00048 0.00072
Ti16 -0.00127 0.00000 -0.00184
Ti17 -0.00048 -0.00055 0.00064
Ti18 -0.00105 -0.00047 0.00237
Ba1 -0.00217 -0.00048 0.00230
Ba2 0.00020 -0.00064 -0.00016
Ba3 0.00007 0.00023 -0.00007
Ba4 -0.00019 0.00136 -0.00140
Ba5 0.00062 0.00289 -0.00053
Ba6 0.00187 -0.00160 -0.00035
Ba7 -0.00186 0.00019 0.00106
Ba8 -0.00040 0.00066 -0.00037
Ba9 0.00055 -0.00011 0.00096
Ba10 -0.00091 -0.00372 0.00009
Ba11 0.00034 -0.00066 -0.00009
Ba12 -0.00071 -0.00158 0.00149
Ba13 -0.00190 0.00016 0.00073
Ba14 0.03066 0.00481 -0.00669
Ba15 0.00033 -0.00009 -0.00013
Ba16 -0.00009 0.00052 -0.00034
Ba17 0.00091 -0.00119 -0.00147
Ba18 -0.01728 0.00129 0.00133
Ba19 0.00015 -0.00036 0.00066
Ba20 -0.00041 -0.00089 -0.00488
Ba21 -0.00583 0.00306 -0.00045
Ba22 0.00218 0.00158 -0.00122
Ba23 0.00035 -0.00050 0.00065
Ba24 -0.00024 -0.00035 -0.00045

Ba14 moved by 0.00016 0.01495 0.00123
Si1 0.00835 0.00898 -0.00684
Si2 -0.00031 0.00024 -0.00018
Si3 0.00038 -0.00035 -0.00042
Si4 -0.00018 -0.00264 0.00130
Si5 0.00021 0.00029 -0.00011
Si6 0.00015 -0.00050 0.00035
Si7 0.00009 0.00088 0.00035
Si8 -0.00034 -0.00021 0.00003
Si9 -0.00002 -0.00011 -0.00045
Si10 0.00121 -0.00046 -0.00147
Si11 0.00014 0.00057 0.00153
Si12 -0.00050 0.00029 0.00005
Si13 -0.00081 0.00023 0.00116
Si14 0.00068 0.00010 0.00029
Si15 -0.00001 -0.00061 0.00092
Si16 -0.00010 -0.00044 -0.00028
Si17 -0.00039 -0.00043 0.00040
Si18 0.00098 0.00022 0.00003
Ti1 0.00032 0.00034 -0.00039
Ti2 -0.00009 0.00099 -0.00008
Ti3 0.00037 0.00050 0.00146
Ti4 -0.00088 0.00057 -0.00126
Ti5 0.00035 0.00066 0.00118
Ti6 0.00036 -0.00043 0.00049
Ti7 0.00011 -0.00144 -0.00085
Ti8 0.00066 -0.00031 -0.00005
Ti9 -0.00029 -0.00084 -0.00061
Ti10 -0.00008 0.00062 -0.00118
Ti11 -0.00019 0.00005 -0.00074
Ti12 0.00074 0.00056 -0.00047
Ti13 0.00129 0.00136 -0.00039
Ti14 0.00070 0.00080 0.00005
Ti15 0.00002 -0.00042 0.00072
Ti16 -0.00128 -0.00021 -0.00222
Ti17 -0.00066 -0.00077 0.00111
Ti18 -0.00095 -0.00043 0.00260
Ba1 -0.00213 0.00003 0.00067
Ba2 -0.00035 -0.00177 -0.00034
Ba3 0.00012 0.00030 0.00006
Ba4 -0.00001 0.00054 -0.00120
Ba5 0.00089 0.00398 -0.00092
Ba6 0.00147 0.00672 0.00043
Ba7 -0.00187 0.00006 0.00114
Ba8 -0.00014 0.00013 -0.00034
Ba9 0.00015 0.00449 0.00258
Ba10 0.00026 -0.00187 -0.00118
Ba11 0.00038 -0.00063 0.00011
Ba12 0.00114 0.00049 -0.00337
Ba13 -0.00177 -0.00007 0.00046
Ba14 -0.00488 -0.02254 0.00539
Ba15 0.00033 0.00000 -0.00013
Ba16 -0.00063 0.00144 0.00039
Ba17 0.00035 -0.00183 -0.00198
Ba18 -0.00105 -0.00072 0.00273
Ba19 0.00015 -0.00036 0.00086
Ba20 -0.00008 -0.00054 0.00016
Ba21 -0.00268 0.00480 0.00022
Ba22 0.00039 0.00099 -0.00038
Ba23 0.00042 -0.00041 0.00072
Ba24 -0.00048 -0.00088 -0.00214

Ba14 moved by -0.00016 -0.01495 -0.00123
Si1 -0.00557 -0.00541 0.00612
Si2 -0.00044 0.00000 -0.00013
Si3 0.00020 -0.00035 -0.00052
Si4 -0.00012 -0.00252 0.00066
Si5 0.00006 0.00040 -0.00014
Si6 0.00011 -0.00051 0.00036
Si7 0.00017 0.00079 0.00047
Si8 -0.00026 -0.00021 0.00027
Si9 -0.00008 -0.00001 -0.00038
Si10 0.00187 -0.00233 -0.00144
Si11 -0.00005 0.00047 0.00165
Si12 -0.00032 0.00023 -0.00001
Si13 -0.00062 0.00034 0.00110
Si14 0.00042 0.00035 0.00035
Si15 -0.00012 -0.00040 0.00083
Si16 -0.00021 -0.00036 -0.00014
Si17 -0.00026 -0.00044 0.00023
Si18 0.00090 0.00024 0.00002
Ti1 0.00020 0.00068 -0.00046
Ti2 -0.00029 0.00124 0.00069
Ti3 0.00058 0.00047 0.00118
Ti4 -0.00083 0.00068 -0.00143
Ti5 0.00036 0.00052 0.00127
Ti6 0.00070 -0.00027 0.00040
Ti7 0.00027 -0.00135 -0.00106
Ti8 0.00060 -0.00029 -0.00045
Ti9 -0.00035 -0.00100 -0.00063
Ti10 -0.00020 0.00071 -0.00107
Ti11 0.00003 0.00022 -0.00095
Ti12 0.00071 0.00075 -0.00054
Ti13 0.00120 0.00148 -0.00012
Ti14 0.00086 0.00041 0.00000
Ti15 0.00012 -0.00047 0.00081
Ti16 -0.00137 -0.00011 -0.00179
Ti17 -0.00030 -0.00043 0.00019
Ti18 -0.00110 -0.00055 0.00222
Ba1 -0.00274 -0.00071 0.00100
Ba2 0.00013 0.00189 0.00045
Ba3 -0.00002 0.00016 0.00017
Ba4 0.00010 0.00102 -0.00230
Ba5 0.00087 0.00260 0.00025
Ba6 -0.00016 -0.00867 -0.00019
Ba7 -0.00180 0.00010 0.00087
Ba8 -0.00020 0.00114 -0.00024
Ba9 0.00023 -0.00398 0.00019
Ba10 -0.00141 -0.00407 -0.00050
Ba11 0.00027 -0.00045 0.00004
Ba12 -0.00148 -0.00173 0.00168
Ba13 -0.00168 0.00059 0.00098
Ba14 0.00470 0.02294 -0.00469
Ba15 0.00029 -0.00011 -0.00004
Ba16 0.00098 -0.00112 -0.00207
Ba17 0.00022 -0.00036 -0.00085
Ba18 0.00177 0.00037 0.00108
Ba19 0.00019 -0.00038 0.00046
Ba20 -0.00020 -0.00047 -0.00195
Ba21 0.00112 -0.00271 -0.00022
Ba22 0.00162 0.00165 -0.00315
Ba23 0.00026 -0.00045 0.00095
Ba24 0.00010 -0.00022 0.00049

Ba14 moved by 0.00254 0.00424 0.01416
Si1 -0.00131 -0.00191 0.00388
Si2 -0.00048 -0.00002 0.00035
Si3 0.00028 -0.00028 -0.00043
Si4 -0.00032 -0.00255 0.00110
Si5 0.00019 0.00016 -0.00019
Si6 0.00019 -0.00055 0.00034
Si7 0.00012 0.00082 0.00045
Si8 -0.00045 -0.00025 0.00010
Si9 -0.00013 -0.00002 -0.00041
Si10 0.00141 -0.00114 -0.00147
Si11 0.00022 0.00060 0.00199
Si12 -0.00041 0.00038 0.00005
Si13 -0.00069 0.00032 0.00124
Si14 0.00058 0.00026 0.00070
Si15 0.00000 -0.00051 0.00083
Si16 -0.00011 -0.00043 -0.00023
Si17 -0.00056 -0.00061 0.00075
Si18 0.00095 0.00026 0.00017
Ti1 0.00037 0.00071 -0.00052
Ti2 -0.00036 0.00102 0.00023
Ti3 0.00051 0.00042 0.00140
Ti4 -0.00080 0.00047 -0.00135
Ti5 0.00035 0.00082 0.00123
Ti6 0.00028 -0.00045 0.00077
Ti7 0.00020 -0.00117 -0.00113
Ti8 0.00078 -0.00019 -0.00041
Ti9 -0.00032 -0.00080 -0.00051
Ti10 0.00009 0.00050 -0.00126
Ti11 -0.00026 -0.00019 -0.00045
Ti12 0.00073 0.00073 -0.00041
Ti13 0.00153 0.00116 -0.00036
Ti14 0.00058 0.00091 -0.00010
Ti15 0.00003 -0.00054 0.00080
Ti16 -0.00144 0.00000 -0.00417
Ti17 -0.00069 -0.00096 0.00114
Ti18 -0.00090 -0.00079 0.00291
Ba1 -0.00344 0.00035 0.00012
Ba2 -0.00006 -0.00014 0.00012
Ba3 0.00009 0.00016 0.00024
Ba4 -0.00004 0.00110 -0.00209
Ba5 0.00081 0.00255 0.00097
Ba6 0.00090 0.00181 -0.00046
Ba7 -0.00185 0.00000 0.00098
Ba8 -0.00018 0.00056 -0.00023
Ba9 0.00027 0.00241 0.00200
Ba10 -0.00085 -0.00347 -0.00077
Ba11 0.00016 -0.00047 0.00014
Ba12 -0.00233 -0.00179 0.00142
Ba13 -0.00158 -0.00010 0.00054
Ba14 0.00167 -0.00078 -0.01944
Ba15 0.00022 -0.00016 -0.00005
Ba16 -0.00157 0.00157 0.00078
Ba17 0.00017 -0.00192 -0.00218
Ba18 0.00355 0.00028 0.00124
Ba19 0.00029 -0.00036 0.00076
Ba20 0.00319 -0.00029 0.00347
Ba21 -0.00012 0.00145 0.00073
Ba22 0.00057 0.00266 0.00568
Ba23 0.00031 -0.00042 0.00087
Ba24 -0.00030 -0.00118 -0.00188

Ba14 moved by -0.00254 -0.00424 -0.01416
Si1 0.00427 0.00556 -0.00482
Si2 -0.00028 0.00027 -0.00066
Si3 0.00030 -0.00042 -0.00050
Si4 0.00001 -0.00262 0.00087
Si5 0.00007 0.00052 -0.00006
Si6 0.00006 -0.00046 0.00038
Si7 0.00013 0.00085 0.00037
Si8 -0.00014 -0.00017 0.00020
Si9 0.00004 -0.00010 -0.00041
Si10 0.00167 -0.00164 -0.00144
Si11 -0.00014 0.00044 0.00120
Si12 -0.00041 0.00014 0.00000
Si13 -0.00074 0.00024 0.00103
Si14 0.00052 0.00018 -0.00006
Si15 -0.00014 -0.00050 0.00091
Si16 -0.00019 -0.00036 -0.00019
Si17 -0.00008 -0.00027 -0.00013
Si18 0.00093 0.00020 -0.00012
Ti1 0.00015 0.00031 -0.00033
Ti2 -0.00002 0.00122 0.00038
Ti3 0.00044 0.00055 0.00124
Ti4 -0.00091 0.00078 -0.00134
Ti5 0.00035 0.00035 0.00122
Ti6 0.00079 -0.00025 0.00010
Ti7 0.00018 -0.00161 -0.00079
Ti8 0.00048 -0.00043 -0.00009
Ti9 -0.00032 -0.00104 -0.00072
Ti10 -0.00037 0.00084 -0.00099
Ti11 0.00010 0.00047 -0.00124
Ti12 0.00072 0.00057 -0.00060
Ti13 0.00095 0.00168 -0.00014
Ti14 0.00098 0.00028 0.00016
Ti15 0.00010 -0.00034 0.00073
Ti16 -0.00121 -0.00032 0.00022
Ti17 -0.00027 -0.00023 0.00015
Ti18 -0.00115 -0.00018 0.00190
Ba1 -0.00143 -0.00102 0.00153
Ba2 -0.00015 0.00027 -0.00001
Ba3 0.00001 0.00030 0.00000
Ba4 0.00013 0.00046 -0.00140
Ba5 0.00095 0.00403 -0.00163
Ba6 0.00043 -0.00360 0.00070
Ba7 -0.00182 0.00016 0.00103
Ba8 -0.00014 0.00072 -0.00037
Ba9 0.00011 -0.00199 0.00072
Ba10 -0.00030 -0.00247 -0.00090
Ba11 0.00048 -0.00060 0.00001
Ba12 0.00200 0.00056 -0.00309
Ba13 -0.00187 0.00061 0.00090
Ba14 -0.00203 0.00096 0.02028
Ba15 0.00041 0.00005 -0.00012
Ba16 0.00197 -0.00127 -0.00248
Ba17 0.00041 -0.00028 -0.00065
Ba18 -0.00279 -0.00062 0.00257
Ba19 0.00006 -0.00037 0.00056
Ba20 -0.00353 -0.00072 -0.00536
Ba21 -0.00146 0.00069 -0.00074
Ba22 0.00139 0.00000 -0.00903
Ba23 0.00036 -0.00044 0.00080
Ba24 -0.00010 0.00007 0.00023

Ba15 moved by 0.01494 0.00002 0.00136
Si1 0.00144 0.00179 -0.00041
Si2 -0.00030 0.00006 -0.00011
Si3 0.00016 -0.00018 -0.00053
Si4 -0.00019 -0.00255 0.00078
Si5 0.00000 0.00036 -0.00008
Si6 0.00033 -0.00021 0.00047
Si7 0.00029 0.00078 0.00067
Si8 -0.00040 -0.00035 -0.00018
Si9 -0.00004 0.00019 -0.00077
Si10 0.00153 -0.00167 -0.00119
Si11 -0.00029 0.00060 0.00248
Si12 0.00694 0.00072 0.01060
Si13 0.00341 0.00194 -0.00096
Si14 0.00087 -0.00002 0.00013
Si15 0.00944 -0.00642 -0.00804
Si16 0.02442 -0.00769 0.01266
Si17 -0.00030 -0.00057 0.00033
Si18 0.00291 0.00192 -0.00052
Ti1 0.00005 0.00049 -0.00047
Ti2 -0.00015 0.00076 0.00028
Ti3 0.00064 0.00029 0.00120
Ti4 -0.00033 0.00044 -0.00111
Ti5 0.00103 0.00087 0.00122
Ti6 0.00053 -0.00023 0.00018
Ti7 -0.00028 -0.00143 -0.00116
Ti8 0.00092 -0.00002 0.00010
Ti9 0.00053 -0.00261 0.00227
Ti10 0.00083 0.00025 -0.00437
Ti11 0.00062 0.00017 -0.00050
Ti12 0.00388 -0.00027 -0.00134
Ti13 0.00205 0.00064 0.00016
Ti14 0.00111 -0.00092 -0.00101
Ti15 0.00100 0.00020 0.00020
Ti16 -0.00178 0.00006 -0.00116
Ti17 -0.00046 -0.00003 0.00011
Ti18 -0.00065 -0.00092 0.00170
Ba1 -0.00247 -0.00022 0.00056
Ba2 -0.00009 0.00005 0.00012
Ba3 -0.00024 0.00022 0.00015
Ba4 -0.00001 0.00080 -0.00182
Ba5 0.00092 0.00312 -0.00025
Ba6 0.00064 -0.00094 0.00009
Ba7 -0.00136 0.00205 0.00130
Ba8 -0.00012 0.00061 -0.00009
Ba9 0.00005 0.00029 0.00144
Ba10 -0.00068 -0.00269 -0.00126
Ba11 0.00047 -0.00455 -0.00083
Ba12 -0.00018 -0.00061 -0.00096
Ba13 -0.00154 0.00073 -0.00171
Ba14 -0.00018 0.00011 0.00034
Ba15 -0.06537 0.01129 -0.01236
Ba16 0.00004 0.00011 -0.00068
Ba17 0.00010 -0.00125 -0.00219
Ba18 0.00035 -0.00017 0.00190
Ba19 0.00765 0.00921 0.00502
Ba20 -0.00015 -0.00049 -0.00110
Ba21 -0.00075 0.00110 -0.00006
Ba22 0.00131 0.00161 -0.00155
Ba23 0.00202 -0.00636 0.00299
Ba24 -0.00014 -0.00049 -0.00069

Ba15 moved by -0.01494 -0.00002 -0.00136
Si1 0.00151 0.00187 -0.00050
Si2 -0.00045 0.00019 -0.00020
Si3 0.00043 -0.00052 -0.00041
Si4 -0.00012 -0.00261 0.00119
Si5 0.00026 0.00033 -0.00016
Si6 -0.00008 -0.00079 0.00024
Si7 -0.00004 0.00089 0.00015
Si8 -0.00020 -0.00008 0.00047
Si9 -0.00007 -0.00031 -0.00005
Si10 0.00156 -0.00112 -0.00172
Si11 0.00038 0.00044 0.00071
Si12 -0.00762 -0.00022 -0.01021
Si13 -0.00440 -0.00132 0.00311
Si14 0.00023 0.00045 0.00052
Si15 -0.00964 0.00555 0.00999
Si16 -0.02358 0.00655 -0.01264
Si17 -0.00033 -0.00030 0.00029
Si18 -0.00099 -0.00148 0.00059
Ti1 0.00047 0.00054 -0.00038
Ti2 -0.00023 0.00147 0.00033
Ti3 0.00033 0.00069 0.00144
Ti4 -0.00137 0.00082 -0.00157
Ti5 -0.00031 0.00029 0.00124
Ti6 0.00054 -0.00041 0.00080
Ti7 0.00067 -0.00137 -0.00076
Ti8 0.00031 -0.00062 -0.00063
Ti9 -0.00120 0.00072 -0.00345
Ti10 -0.00109 0.00109 0.00197
Ti11 -0.00078 0.00010 -0.00117
Ti12 -0.00246 0.00155 0.00045
Ti13 0.00051 0.00217 -0.00064
Ti14 0.00043 0.00212 0.00112
Ti15 -0.00084 -0.00107 0.00132
Ti16 -0.00086 -0.00038 -0.00285
Ti17 -0.00047 -0.00117 0.00118
Ti18 -0.00140 -0.00008 0.00311
Ba1 -0.00239 -0.00047 0.00111
Ba2 -0.00012 0.00008 -0.00002
Ba3 0.00034 0.00023 0.00009
Ba4 0.00009 0.00075 -0.00167
Ba5 0.00083 0.00348 -0.00044
Ba6 0.00069 -0.00084 0.00013
Ba7 -0.00234 -0.00187 0.00070
Ba8 -0.00021 0.00067 -0.00051
Ba9 0.00033 0.00012 0.00128
Ba10 -0.00048 -0.00325 -0.00043
Ba11 0.00017 0.00345 0.00096
Ba12 -0.00016 -0.00062 -0.00071
Ba13 -0.00198 -0.00022 0.00325
Ba14 -0.00016 0.00006 0.00055
Ba15 0.06434 -0.01095 0.01115
Ba16 0.00032 0.00019 -0.00098
Ba17 0.00047 -0.00093 -0.00064
Ba18 0.00038 -0.00016 0.00194
Ba19 -0.00737 -0.01012 -0.00378
Ba20 -0.00016 -0.00053 -0.00072
Ba21 -0.00082 0.00102 0.00005
Ba22 0.00070 0.00105 -0.00194
Ba23 -0.00131 0.00549 -0.00131
Ba24 -0.00026 -0.00061 -0.00097

Ba15 moved by 0.00016 0.01495 0.00123
Si1 0.00164 0.00181 -0.00023
Si2 -0.00017 0.00014 -0.00017
Si3 -0.00006 -0.00042 -0.00042
Si4 -0.00006 -0.00225 0.00098
Si5 0.00008 0.00028 0.00013
Si6 0.00050 -0.00085 -0.00017
Si7 0.00052 0.00178 0.00051
Si8 0.00002 -0.00013 0.00077
Si9 0.00035 0.00039 0.00032
Si10 0.00141 -0.00162 -0.00148
Si11 -0.00007 0.00077 0.00126
Si12 0.00117 -0.00027 0.00151
Si13 0.00286 0.00129 0.00156
Si14 0.00106 -0.00018 0.00041
Si15 -0.01101 0.00484 0.01305
Si16 -0.00840 0.00383 -0.00394
Si17 -0.00057 -0.00030 0.00060
Si18 0.00430 0.00860 -0.00605
Ti1 -0.00007 0.00014 -0.00053
Ti2 -0.00035 0.00126 0.00006
Ti3 0.00035 0.00113 0.00140
Ti4 -0.00156 -0.00307 0.00013
Ti5 0.00112 0.00047 0.00103
Ti6 -0.00029 0.00262 0.00185
Ti7 0.00050 -0.00105 -0.00033
Ti8 0.00105 0.00035 0.00028
Ti9 -0.00436 0.00368 -0.00528
Ti10 -0.00126 0.00212 -0.00197
Ti11 -0.00038 -0.00047 -0.00138
Ti12 0.00149 0.00232 0.00012
Ti13 0.00287 0.00271 0.00060
Ti14 0.00182 0.00036 0.00113
Ti15 0.00050 -0.00009 0.00039
Ti16 -0.00178 0.00010 -0.00102
Ti17 0.00018 -0.00062 0.00010
Ti18 -0.00008 -0.00056 0.00180
Ba1 -0.00225 -0.00028 0.00108
Ba2 -0.00011 0.00019 0.00014
Ba3 0.00018 -0.00005 0.00024
Ba4 0.00003 0.00057 -0.00189
Ba5 0.00075 0.00326 0.00032
Ba6 0.00059 -0.00094 0.00015
Ba7 0.00046 0.00454 -0.00009
Ba8 -0.00018 0.00080 -0.00041
Ba9 0.00015 0.00021 0.00143
Ba10 -0.00029 -0.00317 -0.00040
Ba11 -0.00345 0.00544 0.00234
Ba12 -0.00024 -0.00059 -0.00076
Ba13 -0.00178 -0.00128 0.00079
Ba14 -0.00012 0.00015 0.00031
Ba15 0.01089 -0.05286 -0.00929
Ba16 -0.00002 -0.00008 -0.00065
Ba17 0.00027 -0.00074 -0.00195
Ba18 0.00035 -0.00012 0.00197
Ba19 0.00600 0.00735 0.00564
Ba20 -0.00008 -0.00051 -0.00092
Ba21 -0.00073 0.00111 -0.00009
Ba22 0.00100 0.00089 -0.00265
Ba23 -0.00450 0.00763 -0.00163
Ba24 -0.00021 -0.00064 -0.00075

Ba15 moved by -0.00016 -0.01495 -0.00123
Si1 0.00132 0.00184 -0.00068
Si2 -0.00057 0.00010 -0.00014
Si3 0.00064 -0.00028 -0.00051
Si4 -0.00025 -0.00291 0.00098
Si5 0.00019 0.00039 -0.00038
Si6 -0.00024 -0.00016 0.00090
Si7 -0.00028 -0.00012 0.00031
Si8 -0.00062 -0.00031 -0.00047
Si9 -0.00044 -0.00049 -0.00114
Si10 0.00168 -0.00116 -0.00143
Si11 0.00016 0.00027 0.00194
Si12 -0.00202 0.00076 -0.00151
Si13 -0.00431 -0.00075 0.00071
Si14 0.00004 0.00061 0.00025
Si15 0.01069 -0.00586 -0.01109
Si16 0.00811 -0.00459 0.00350
Si17 -0.00007 -0.00058 0.00003
Si18 -0.00260 -0.00844 0.00637
Ti1 0.00058 0.00088 -0.00033
Ti2 -0.00003 0.00098 0.00057
Ti3 0.00062 -0.00016 0.00124
Ti4 -0.00009 0.00435 -0.00284
Ti5 -0.00044 0.00068 0.00145
Ti6 0.00132 -0.00324 -0.00082
Ti7 -0.00012 -0.00173 -0.00159
Ti8 0.00019 -0.00096 -0.00080
Ti9 0.00378 -0.00558 0.00412
Ti10 0.00100 -0.00076 -0.00046
Ti11 0.00022 0.00076 -0.00032
Ti12 -0.00002 -0.00103 -0.00114
Ti13 -0.00032 0.00014 -0.00108
Ti14 -0.00024 0.00087 -0.00108
Ti15 -0.00035 -0.00081 0.00115
Ti16 -0.00087 -0.00041 -0.00298
Ti17 -0.00115 -0.00057 0.00119
Ti18 -0.00196 -0.00045 0.00298
Ba1 -0.00263 -0.00041 0.00058
Ba2 -0.00010 -0.00006 -0.00004
Ba3 -0.00008 0.00050 -0.00001
Ba4 0.00006 0.00099 -0.00160
Ba5 0.00100 0.00334 -0.00099
Ba6 0.00073 -0.00084 0.00008
Ba7 -0.00409 -0.00432 0.00205
Ba8 -0.00015 0.00047 -0.00020
Ba9 0.00023 0.00021 0.00129
Ba10 -0.00087 -0.00277 -0.00128
Ba11 0.00410 -0.00659 -0.00219
Ba12 -0.00010 -0.00064 -0.00093
Ba13 -0.00172 0.00180 0.00074
Ba14 -0.00022 0.00002 0.00058
Ba15 -0.00981 0.05303 0.00864
Ba16 0.00038 0.00037 -0.00101
Ba17 0.00030 -0.00145 -0.00086
Ba18 0.00038 -0.00021 0.00187
Ba19 -0.00577 -0.00814 -0.00440
Ba20 -0.00022 -0.00051 -0.00089
Ba21 -0.00085 0.00101 0.00008
Ba22 0.00102 0.00176 -0.00083
Ba23 0.00503 -0.00836 0.00327
Ba24 -0.00019 -0.00047 -0.00091

Ba15 moved by 0.00254 0.00424 0.01416
Si1 0.00137 0.00177 -0.00044
Si2 -0.00020 -0.00006 -0.00023
Si3 0.00017 -0.00024 -0.00027
Si4 -0.00009 -0.00208 0.00113
Si5 -0.00013 0.00021 -0.00017
Si6 -0.00005 -0.00077 0.00018
Si7 0.00047 0.00075 0.00042
Si8 -0.00035 -0.00049 0.00000
Si9 0.00045 0.00048 -0.00016
Si10 0.00173 -0.00141 -0.00138
Si11 0.00007 0.00055 0.00098
Si12 0.01076 -0.00022 0.01500
Si13 0.00093 -0.00014 0.00228
Si14 0.00100 -0.00049 0.00009
Si15 -0.01370 0.00799 0.01874
Si16 0.00829 -0.00128 0.00329
Si17 -0.00065 -0.00041 0.00052
Si18 -0.00082 -0.00265 0.00360
Ti1 -0.00001 0.00026 -0.00051
Ti2 -0.00046 0.00100 0.00030
Ti3 0.00061 0.00058 0.00118
Ti4 -0.00051 -0.00006 -0.00020
Ti5 0.00048 0.00026 0.00126
Ti6 -0.00103 0.00310 0.00591
Ti7 0.00053 -0.00114 -0.00077
Ti8 0.00096 0.00029 0.00026
Ti9 0.00186 -0.00261 0.00292
Ti10 -0.00158 0.00007 0.00614
Ti11 0.00008 0.00024 -0.00094
Ti12 0.00253 0.00099 0.00305
Ti13 0.00091 -0.00059 -0.00007
Ti14 0.00188 0.00047 0.00159
Ti15 0.00039 -0.00008 0.00059
Ti16 -0.00229 0.00192 0.00017
Ti17 -0.00039 -0.00107 0.00140
Ti18 0.00092 -0.00083 0.00181
Ba1 -0.00241 -0.00023 0.00077
Ba2 0.00003 0.00015 0.00021
Ba3 -0.00001 0.00019 0.00018
Ba4 0.00003 0.00059 -0.00192
Ba5 0.00115 0.00386 -0.00036
Ba6 0.00072 -0.00093 0.00018
Ba7 -0.00164 0.00069 0.00078
Ba8 -0.00033 0.00056 -0.00008
Ba9 0.00000 0.00024 0.00141
Ba10 -0.00071 -0.00229 -0.00156
Ba11 -0.00294 0.00421 0.00161
Ba12 -0.00017 -0.00056 -0.00069
Ba13 -0.00467 -0.00141 0.00728
Ba14 -0.00012 0.00006 0.00043
Ba15 -0.01195 -0.01557 -0.07532
Ba16 -0.00003 0.00001 -0.00070
Ba17 0.00001 -0.00092 -0.00187
Ba18 0.00040 -0.00011 0.00201
Ba19 0.00764 0.00893 0.00405
Ba20 -0.00027 -0.00046 -0.00088
Ba21 -0.00078 0.00120 -0.00014
Ba22 0.00115 0.00049 -0.00268
Ba23 0.00088 -0.00232 0.00021
Ba24 -0.00011 -0.00067 -0.00059

Ba15 moved by -0.00254 -0.00424 -0.01416
Si1 0.00159 0.00189 -0.00047
Si2 -0.00056 0.00030 -0.00008
Si3 0.00040 -0.00046 -0.00066
Si4 -0.00023 -0.00310 0.00083
Si5 0.00040 0.00047 -0.00007
Si6 0.00031 -0.00024 0.00054
Si7 -0.00022 0.00093 0.00040
Si8 -0.00025 0.00005 0.00032
Si9 -0.00053 -0.00058 -0.00067
Si10 0.00135 -0.00138 -0.00152
Si11 0.00001 0.00051 0.00221
Si12 -0.01102 0.00067 -0.01419
Si13 -0.00244 0.00067 -0.00002
Si14 0.00013 0.00092 0.00061
Si15 0.01303 -0.00875 -0.01657
Si16 -0.00863 0.00050 -0.00375
Si17 0.00000 -0.00047 0.00011
Si18 0.00268 0.00310 -0.00357
Ti1 0.00052 0.00075 -0.00035
Ti2 0.00007 0.00123 0.00032
Ti3 0.00037 0.00039 0.00146
Ti4 -0.00119 0.00132 -0.00250
Ti5 0.00023 0.00093 0.00119
Ti6 0.00208 -0.00365 -0.00480
Ti7 -0.00015 -0.00164 -0.00116
Ti8 0.00030 -0.00091 -0.00077
Ti9 -0.00249 0.00077 -0.00414
Ti10 0.00128 0.00120 -0.00830
Ti11 -0.00021 0.00005 -0.00073
Ti12 -0.00101 0.00035 -0.00401
Ti13 0.00161 0.00340 -0.00040
Ti14 -0.00030 0.00076 -0.00148
Ti15 -0.00023 -0.00077 0.00093
Ti16 -0.00040 -0.00220 -0.00413
Ti17 -0.00057 -0.00015 -0.00009
Ti18 -0.00294 -0.00018 0.00299
Ba1 -0.00247 -0.00046 0.00090
Ba2 -0.00024 -0.00002 -0.00011
Ba3 0.00011 0.00027 0.00005
Ba4 0.00006 0.00096 -0.00157
Ba5 0.00060 0.00273 -0.00033
Ba6 0.00060 -0.00085 0.00005
Ba7 -0.00204 -0.00055 0.00122
Ba8 0.00000 0.00071 -0.00051
Ba9 0.00037 0.00018 0.00131
Ba10 -0.00045 -0.00366 -0.00011
Ba11 0.00361 -0.00532 -0.00145
Ba12 -0.00017 -0.00068 -0.00100
Ba13 0.00127 0.00199 -0.00588
Ba14 -0.00022 0.00011 0.00046
Ba15 0.01254 0.01540 0.07345
Ba16 0.00039 0.00029 -0.00095
Ba17 0.00056 -0.00128 -0.00095
Ba18 0.00033 -0.00022 0.00183
Ba19 -0.00743 -0.00979 -0.00273
Ba20 -0.00003 -0.00055 -0.00094
Ba21 -0.00080 0.00092 0.00013
Ba22 0.00087 0.00218 -0.00080
Ba23 -0.00017 0.00139 0.00149
Ba24 -0.00028 -0.00043 -0.00106

Ba16 moved by 0.01494 0.00002 0.00136
Si1 0.00190 0.00181 -0.00045
Si2 -0.00028 0.00022 0.00022
Si3 0.00039 -0.00033 -0.00041
Si4 -0.00018 -0.00263 0.00097
Si5 0.00039 0.00053 -0.00001
Si6 0.00033 -0.00064 0.00044
Si7 0.00006 0.00077 0.00041
Si8 0.00149 -0.00268 -0.00408
Si9 -0.00050 -0.00002 -0.00022
Si10 0.00122 -0.00160 -0.00144
Si11 0.00946 -0.00256 0.01535
Si12 0.00046 0.00085 0.00001
Si13 -0.00083 0.00032 0.00117
Si14 0.00524 0.00438 -0.00629
Si15 -0.00006 -0.00038 0.00059
Si16 -0.00021 -0.00059 -0.00007
Si17 -0.00063 -0.00105 0.00081
Si18 0.00133 -0.00001 0.00029
Ti1 0.00018 0.00072 0.00004
Ti2 -0.00046 0.00102 0.00055
Ti3 0.00084 0.00058 0.00126
Ti4 -0.00086 0.00086 -0.00129
Ti5 0.00018 0.00102 0.00142
Ti6 0.00068 -0.00024 0.00118
Ti7 0.00040 -0.00338 -0.00237
Ti8 0.00007 -0.00020 -0.00112
Ti9 -0.00050 -0.00151 -0.00104
Ti10 -0.00033 0.00079 -0.00085
Ti11 0.00326 0.00087 0.00188
Ti12 0.00149 0.00039 -0.00205
Ti13 0.00141 0.00123 -0.00032
Ti14 0.00172 0.00026 0.00033
Ti15 -0.00029 0.00025 0.00107
Ti16 -0.00058 -0.00048 -0.00203
Ti17 0.00083 0.00030 0.00176
Ti18 -0.00086 -0.00071 0.00273
Ba1 -0.00237 -0.00030 0.00089
Ba2 0.00002 0.00071 -0.00023
Ba3 -0.00001 0.00020 0.00002
Ba4 0.00028 0.00096 -0.00184
Ba5 0.00086 0.00321 -0.00023
Ba6 0.00135 -0.00029 -0.00148
Ba7 -0.00168 0.00010 0.00106
Ba8 -0.00153 0.00066 -0.00047
Ba9 0.00020 0.00013 0.00145
Ba10 -0.00066 -0.00298 -0.00092
Ba11 0.00035 -0.00046 0.00013
Ba12 -0.00103 -0.00038 -0.00065
Ba13 -0.00172 0.00025 0.00072
Ba14 0.00020 -0.00048 -0.00117
Ba15 0.00019 -0.00023 -0.00022
Ba16 -0.03987 0.00238 -0.00604
Ba17 0.00026 -0.00101 -0.00133
Ba18 0.00028 -0.00047 0.00151
Ba19 0.00005 -0.00037 0.00041
Ba20 0.00945 -0.00119 -0.00070
Ba21 -0.00098 0.00079 0.00288
Ba22 0.00108 0.00142 -0.00161
Ba23 0.00036 -0.00043 0.00097
Ba24 0.00819 -0.00037 -0.00162

Ba16 moved by -0.01494 -0.00002 -0.00136
Si1 0.00106 0.00184 -0.00044
Si2 -0.00047 0.00002 -0.00054
Si3 0.00019 -0.00038 -0.00052
Si4 -0.00013 -0.00254 0.00100
Si5 -0.00012 0.00015 -0.00024
Si6 -0.00008 -0.00037 0.00027
Si7 0.00020 0.00091 0.00041
Si8 -0.00211 0.00228 0.00440
Si9 0.00040 -0.00010 -0.00061
Si10 0.00186 -0.00119 -0.00147
Si11 -0.00965 0.00366 -0.01273
Si12 -0.00128 -0.00031 0.00002
Si13 -0.00060 0.00025 0.00110
Si14 -0.00415 -0.00386 0.00679
Si15 -0.00007 -0.00064 0.00115
Si16 -0.00009 -0.00020 -0.00034
Si17 -0.00001 0.00017 -0.00017
Si18 0.00054 0.00048 -0.00024
Ti1 0.00033 0.00030 -0.00089
Ti2 0.00008 0.00122 0.00005
Ti3 0.00012 0.00038 0.00137
Ti4 -0.00084 0.00039 -0.00140
Ti5 0.00053 0.00016 0.00103
Ti6 0.00038 -0.00046 -0.00027
Ti7 -0.00002 0.00061 0.00047
Ti8 0.00119 -0.00041 0.00064
Ti9 -0.00013 -0.00033 -0.00019
Ti10 0.00004 0.00053 -0.00129
Ti11 -0.00333 -0.00062 -0.00364
Ti12 -0.00004 0.00094 0.00104
Ti13 0.00108 0.00160 -0.00019
Ti14 -0.00014 0.00097 -0.00028
Ti15 0.00043 -0.00114 0.00047
Ti16 -0.00210 0.00017 -0.00199
Ti17 -0.00181 -0.00152 -0.00049
Ti18 -0.00117 -0.00027 0.00209
Ba1 -0.00251 -0.00039 0.00078
Ba2 -0.00023 -0.00058 0.00033
Ba3 0.00011 0.00026 0.00021
Ba4 -0.00020 0.00060 -0.00165
Ba5 0.00089 0.00339 -0.00045
Ba6 -0.00002 -0.00148 0.00169
Ba7 -0.00199 0.00006 0.00095
Ba8 0.00121 0.00066 -0.00012
Ba9 0.00017 0.00029 0.00127
Ba10 -0.00048 -0.00296 -0.00075
Ba11 0.00030 -0.00062 0.00001
Ba12 0.00071 -0.00089 -0.00104
Ba13 -0.00173 0.00026 0.00072
Ba14 -0.00054 0.00065 0.00204
Ba15 0.00042 0.00012 0.00005
Ba16 0.04044 -0.00224 0.00506
Ba17 0.00032 -0.00118 -0.00149
Ba18 0.00045 0.00014 0.00233
Ba19 0.00029 -0.00037 0.00091
Ba20 -0.00977 0.00028 -0.00114
Ba21 -0.00059 0.00134 -0.00289
Ba22 0.00093 0.00123 -0.00188
Ba23 0.00032 -0.00042 0.00071
Ba24 -0.00858 -0.00082 -0.00006

Ba16 moved by 0.00016 0.01495 0.00123
Si1 0.00126 0.00163 -0.00031
Si2 -0.00026 -0.00015 -0.00038
Si3 0.00051 -0.00077 -0.00063
Si4 -0.00016 -0.00250 0.00094
Si5 0.00019 0.00037 0.00038
Si6 -0.00037 -0.00050 0.00018
Si7 0.00000 0.00091 0.00064
Si8 -0.00263 0.00722 0.01106
Si9 0.00004 0.00002 -0.00035
Si10 0.00136 -0.00129 -0.00181
Si11 -0.00110 0.00041 -0.00001
Si12 -0.00066 0.00006 0.00020
Si13 -0.00071 0.00028 0.00103
Si14 0.00451 0.00470 -0.00792
Si15 -0.00033 -0.00032 0.00076
Si16 -0.00007 -0.00036 -0.00041
Si17 -0.00050 0.00013 -0.00037
Si18 0.00087 -0.00023 -0.00019
Ti1 0.00004 0.00085 -0.00043
Ti2 -0.00028 0.00135 0.00060
Ti3 0.00098 0.00056 0.00146
Ti4 -0.00101 0.00087 -0.00136
Ti5 0.00026 0.00189 0.00309
Ti6 0.00109 0.00039 0.00065
Ti7 -0.00035 -0.00133 -0.00028
Ti8 0.00085 -0.00070 -0.00032
Ti9 -0.00041 -0.00058 -0.00184
Ti10 -0.00072 0.00113 0.00067
Ti11 0.00041 0.00082 0.00019
Ti12 0.00049 0.00039 0.00105
Ti13 0.00115 0.00169 -0.00033
Ti14 0.00025 0.00118 -0.00120
Ti15 0.00059 0.00041 0.00144
Ti16 -0.00011 0.00144 -0.00323
Ti17 0.00044 -0.00028 -0.00219
Ti18 -0.00158 -0.00020 0.00203
Ba1 -0.00235 -0.00049 0.00088
Ba2 0.00014 -0.00068 0.00070
Ba3 0.00009 -0.00006 0.00001
Ba4 0.00015 -0.00036 -0.00170
Ba5 0.00085 0.00335 -0.00016
Ba6 0.00131 -0.00029 -0.00136
Ba7 -0.00167 0.00009 0.00101
Ba8 0.00023 0.00795 0.00052
Ba9 0.00017 0.00009 0.00147
Ba10 -0.00056 -0.00299 -0.00075
Ba11 0.00050 -0.00046 0.00012
Ba12 -0.00076 0.00671 0.00008
Ba13 -0.00183 0.00028 0.00066
Ba14 -0.00070 0.00135 0.00179
Ba15 0.00029 -0.00026 -0.00015
Ba16 0.00188 -0.03677 -0.00457
Ba17 0.00043 -0.00102 -0.00143
Ba18 0.00001 -0.00046 0.00139
Ba19 0.00021 -0.00032 0.00066
Ba20 0.00080 0.00108 -0.00059
Ba21 -0.00089 0.00142 -0.00086
Ba22 0.00091 0.00132 -0.00182
Ba23 0.00027 -0.00051 0.00094
Ba24 -0.00354 0.00157 0.00037

Ba16 moved by -0.00016 -0.01495 -0.00123
Si1 0.00170 0.00203 -0.00060
Si2 -0.00051 0.00039 0.00007
Si3 0.00006 0.00007 -0.00030
Si4 -0.00015 -0.00267 0.00103
Si5 0.00006 0.00032 -0.00064
Si6 0.00064 -0.00051 0.00053
Si7 0.00025 0.00076 0.00019
Si8 0.00220 -0.00781 -0.01119
Si9 -0.00015 -0.00014 -0.00048
Si10 0.00173 -0.00149 -0.00108
Si11 0.00122 0.00059 0.00325
Si12 -0.00015 0.00045 -0.00016
Si13 -0.00072 0.00028 0.00124
Si14 -0.00331 -0.00418 0.00841
Si15 0.00019 -0.00069 0.00098
Si16 -0.00023 -0.00042 0.00000
Si17 -0.00014 -0.00101 0.00100
Si18 0.00102 0.00069 0.00024
Ti1 0.00047 0.00018 -0.00042
Ti2 -0.00010 0.00089 0.00005
Ti3 -0.00003 0.00042 0.00118
Ti4 -0.00069 0.00039 -0.00132
Ti5 0.00042 -0.00073 -0.00067
Ti6 -0.00003 -0.00108 0.00022
Ti7 0.00072 -0.00144 -0.00163
Ti8 0.00040 0.00006 -0.00016
Ti9 -0.00023 -0.00126 0.00062
Ti10 0.00044 0.00019 -0.00281
Ti11 -0.00058 -0.00053 -0.00187
Ti12 0.00096 0.00092 -0.00204
Ti13 0.00135 0.00116 -0.00018
Ti14 0.00130 0.00004 0.00124
Ti15 -0.00046 -0.00131 0.00008
Ti16 -0.00251 -0.00169 -0.00091
Ti17 -0.00143 -0.00091 0.00351
Ti18 -0.00048 -0.00079 0.00280
Ba1 -0.00253 -0.00020 0.00079
Ba2 -0.00036 0.00081 -0.00060
Ba3 0.00001 0.00052 0.00022
Ba4 -0.00007 0.00191 -0.00178
Ba5 0.00090 0.00323 -0.00053
Ba6 0.00001 -0.00150 0.00160
Ba7 -0.00200 0.00007 0.00099
Ba8 -0.00057 -0.00678 -0.00115
Ba9 0.00020 0.00034 0.00124
Ba10 -0.00059 -0.00296 -0.00092
Ba11 0.00014 -0.00062 0.00003
Ba12 0.00043 -0.00780 -0.00173
Ba13 -0.00162 0.00024 0.00077
Ba14 0.00036 -0.00119 -0.00089
Ba15 0.00033 0.00015 -0.00001
Ba16 -0.00179 0.03711 0.00342
Ba17 0.00015 -0.00116 -0.00139
Ba18 0.00071 0.00014 0.00245
Ba19 0.00013 -0.00041 0.00066
Ba20 -0.00110 -0.00212 -0.00122
Ba21 -0.00069 0.00072 0.00081
Ba22 0.00110 0.00134 -0.00167
Ba23 0.00040 -0.00035 0.00073
Ba24 0.00317 -0.00262 -0.00204

Ba16 moved by 0.00254 0.00424 0.01416
Si1 0.00118 0.00194 0.00021
Si2 -0.00023 -0.00021 -0.00019
Si3 0.00033 -0.00060 -0.00052
Si4 -0.00017 -0.00249 0.00093
Si5 0.00028 0.00051 0.00018
Si6 -0.00020 -0.00020 0.00043
Si7 0.00020 0.00091 0.00065
Si8 -0.00416 0.00797 0.01214
Si9 -0.00036 -0.00006 -0.00009
Si10 0.00147 -0.00193 -0.00089
Si11 0.00973 -0.00239 0.01639
Si12 -0.00027 -0.00046 -0.00008
Si13 -0.00071 0.00025 0.00117
Si14 -0.00242 -0.00358 0.00614
Si15 0.00026 -0.00021 0.00072
Si16 -0.00024 -0.00010 -0.00040
Si17 -0.00007 -0.00056 0.00042
Si18 0.00128 0.00017 -0.00021
Ti1 0.00016 0.00072 -0.00034
Ti2 -0.00008 0.00105 0.00028
Ti3 0.00098 0.00020 0.00111
Ti4 -0.00087 0.00076 -0.00135
Ti5 -0.00012 0.00172 0.00273
Ti6 0.00047 -0.00037 0.00016
Ti7 -0.00007 -0.00172 -0.00103
Ti8 0.00097 0.00027 -0.00170
Ti9 -0.00033 0.00008 -0.00065
Ti10 -0.00019 -0.00050 0.00741
Ti11 -0.00173 0.00143 0.00204
Ti12 0.00194 0.00023 -0.00070
Ti13 0.00081 0.00120 -0.00023
Ti14 0.00129 0.00116 0.00073
Ti15 0.00059 0.00000 0.00118
Ti16 -0.00222 -0.00187 0.00157
Ti17 -0.00008 0.00060 0.00288
Ti18 -0.00122 -0.00050 0.00236
Ba1 -0.00235 -0.00040 0.00100
Ba2 -0.00032 0.00091 -0.00002
Ba3 0.00003 0.00015 -0.00006
Ba4 0.00020 0.00029 -0.00210
Ba5 0.00103 0.00334 -0.00033
Ba6 -0.00021 -0.00108 0.00048
Ba7 -0.00171 0.00013 0.00107
Ba8 -0.00015 0.00300 -0.00030
Ba9 0.00026 0.00036 0.00134
Ba10 -0.00047 -0.00314 -0.00110
Ba11 0.00047 -0.00051 0.00006
Ba12 -0.00096 0.00204 -0.00076
Ba13 -0.00172 0.00031 0.00064
Ba14 -0.00085 0.00137 0.00194
Ba15 0.00042 0.00002 -0.00008
Ba16 -0.00598 -0.00893 -0.05713
Ba17 0.00024 -0.00103 -0.00135
Ba18 -0.00013 -0.00090 0.00072
Ba19 0.00010 -0.00035 0.00063
Ba20 0.00280 0.00065 -0.00092
Ba21 0.00054 0.00022 0.00347
Ba22 0.00081 0.00141 -0.00184
Ba23 0.00034 -0.00048 0.00087
Ba24 0.00140 -0.00078 0.00035

Ba16 moved by -0.00254 -0.00424 -0.01416
Si1 0.00177 0.00172 -0.00111
Si2 -0.00053 0.00045 -0.00011
Si3 0.00025 -0.00010 -0.00041
Si4 -0.00014 -0.00268 0.00104
Si5 -0.00002 0.00016 -0.00044
Si6 0.00047 -0.00081 0.00027
Si7 0.00005 0.00077 0.00018
Si8 0.00384 -0.00876 -0.01237
Si9 0.00026 -0.00006 -0.00074
Si10 0.00162 -0.00086 -0.00200
Si11 -0.01011 0.00356 -0.01376
Si12 -0.00053 0.00100 0.00010
Si13 -0.00071 0.00032 0.00110
Si14 0.00358 0.00411 -0.00553
Si15 -0.00041 -0.00081 0.00103
Si16 -0.00006 -0.00069 -0.00001
Si17 -0.00057 -0.00033 0.00022
Si18 0.00059 0.00028 0.00025
Ti1 0.00036 0.00031 -0.00051
Ti2 -0.00031 0.00118 0.00034
Ti3 -0.00002 0.00077 0.00154
Ti4 -0.00084 0.00049 -0.00134
Ti5 0.00081 -0.00057 -0.00030
Ti6 0.00059 -0.00031 0.00073
Ti7 0.00045 -0.00104 -0.00089
Ti8 0.00028 -0.00088 0.00119
Ti9 -0.00028 -0.00194 -0.00058
Ti10 -0.00010 0.00183 -0.00978
Ti11 0.00162 -0.00121 -0.00381
Ti12 -0.00052 0.00109 -0.00035
Ti13 0.00168 0.00165 -0.00028
Ti14 0.00026 0.00003 -0.00068
Ti15 -0.00047 -0.00090 0.00036
Ti16 -0.00042 0.00160 -0.00564
Ti17 -0.00092 -0.00184 -0.00175
Ti18 -0.00082 -0.00047 0.00247
Ba1 -0.00253 -0.00029 0.00067
Ba2 0.00011 -0.00078 0.00012
Ba3 0.00007 0.00031 0.00030
Ba4 -0.00012 0.00126 -0.00139
Ba5 0.00073 0.00326 -0.00035
Ba6 0.00151 -0.00070 -0.00024
Ba7 -0.00196 0.00003 0.00093
Ba8 -0.00016 -0.00169 -0.00028
Ba9 0.00012 0.00006 0.00137
Ba10 -0.00068 -0.00280 -0.00058
Ba11 0.00017 -0.00056 0.00008
Ba12 0.00063 -0.00327 -0.00094
Ba13 -0.00174 0.00021 0.00080
Ba14 0.00047 -0.00118 -0.00101
Ba15 0.00021 -0.00012 -0.00009
Ba16 0.00651 0.00943 0.05698
Ba17 0.00033 -0.00116 -0.00147
Ba18 0.00085 0.00055 0.00311
Ba19 0.00024 -0.00038 0.00070
Ba20 -0.00308 -0.00167 -0.00090
Ba21 -0.00209 0.00188 -0.00340
Ba22 0.00120 0.00124 -0.00164
Ba23 0.00033 -0.00039 0.00081
Ba24 -0.00184 -0.00030 -0.00201

Ba17 moved by 0.01494 0.00002 0.00136
Si1 0.00141 0.00144 -0.00045
Si2 -0.00035 0.00017 -0.00018
Si3 0.00030 -0.00047 -0.00048
Si4 -0.00015 -0.00268 0.00139
Si5 0.00012 0.00037 -0.00014
Si6 0.00009 -0.00037 0.00016
Si7 0.00024 0.00076 0.00049
Si8 -0.00039 -0.00018 0.00020
Si9 -0.00006 0.00006 -0.00045
Si10 0.00471 -0.00085 -0.00213
Si11 0.00000 0.00056 0.00168
Si12 -0.00054 0.00044 0.00014
Si13 0.00071 0.00007 0.00223
Si14 0.00057 0.00010 0.00033
Si15 -0.00013 -0.00054 0.00099
Si16 -0.00001 0.00001 -0.00101
Si17 -0.00033 -0.00048 0.00028
Si18 0.00103 0.00013 0.00009
Ti1 0.00016 0.00058 -0.00037
Ti2 -0.00014 0.00097 0.00051
Ti3 0.00046 0.00048 0.00149
Ti4 -0.00136 0.00031 -0.00092
Ti5 0.00023 0.00066 0.00115
Ti6 0.00048 -0.00020 0.00042
Ti7 0.00026 -0.00142 -0.00087
Ti8 0.00057 -0.00016 -0.00035
Ti9 -0.00052 -0.00105 -0.00118
Ti10 -0.00027 0.00057 -0.00153
Ti11 0.00008 0.00015 -0.00079
Ti12 0.00083 0.00065 -0.00059
Ti13 0.00132 0.00140 0.00012
Ti14 0.00088 0.00064 0.00001
Ti15 0.00010 -0.00048 0.00075
Ti16 -0.00131 -0.00005 -0.00181
Ti17 -0.00055 -0.00072 0.00074
Ti18 -0.00086 -0.00045 0.00254
Ba1 -0.00249 -0.00009 0.00088
Ba2 -0.00115 0.00054 0.00062
Ba3 0.00027 0.00014 0.00012
Ba4 -0.00004 0.00069 -0.00181
Ba5 0.00090 0.00376 -0.00048
Ba6 0.00081 -0.00215 0.00095
Ba7 -0.00215 0.00029 0.00130
Ba8 -0.00020 0.00071 -0.00028
Ba9 0.00330 0.00025 0.00173
Ba10 -0.00187 0.00110 -0.00137
Ba11 0.00156 0.00090 -0.00178
Ba12 -0.00009 -0.00066 -0.00098
Ba13 0.01733 -0.00415 0.00027
Ba14 -0.00077 0.00012 0.00034
Ba15 0.00008 -0.00009 -0.00037
Ba16 0.00016 0.00030 -0.00091
Ba17 -0.02608 -0.00038 -0.00309
Ba18 0.00088 0.00034 0.00244
Ba19 0.00045 -0.00162 0.00263
Ba20 -0.00018 -0.00053 -0.00092
Ba21 -0.00069 0.00122 0.00026
Ba22 0.00241 -0.00030 -0.00182
Ba23 0.00013 -0.00034 0.00084
Ba24 -0.00014 -0.00046 -0.00106

Ba17 moved by -0.01494 -0.00002 -0.00136
Si1 0.00155 0.00222 -0.00046
Si2 -0.00040 0.00007 -0.00013
Si3 0.00027 -0.00023 -0.00046
Si4 -0.00016 -0.00250 0.00058
Si5 0.00014 0.00032 -0.00011
Si6 0.00017 -0.00064 0.00056
Si7 0.00002 0.00091 0.00034
Si8 -0.00021 -0.00025 0.00010
Si9 -0.00003 -0.00018 -0.00037
Si10 -0.00168 -0.00189 -0.00080
Si11 0.00009 0.00048 0.00150
Si12 -0.00029 0.00009 -0.00009
Si13 -0.00217 0.00049 0.00004
Si14 0.00052 0.00033 0.00031
Si15 0.00000 -0.00048 0.00075
Si16 -0.00028 -0.00080 0.00057
Si17 -0.00031 -0.00040 0.00035
Si18 0.00085 0.00033 -0.00004
Ti1 0.00036 0.00044 -0.00048
Ti2 -0.00024 0.00126 0.00011
Ti3 0.00049 0.00049 0.00114
Ti4 -0.00035 0.00095 -0.00176
Ti5 0.00047 0.00051 0.00130
Ti6 0.00059 -0.00050 0.00047
Ti7 0.00012 -0.00136 -0.00104
Ti8 0.00068 -0.00044 -0.00015
Ti9 -0.00012 -0.00079 -0.00007
Ti10 -0.00001 0.00077 -0.00073
Ti11 -0.00023 0.00012 -0.00090
Ti12 0.00062 0.00065 -0.00042
Ti13 0.00117 0.00145 -0.00063
Ti14 0.00067 0.00056 0.00005
Ti15 0.00004 -0.00041 0.00078
Ti16 -0.00134 -0.00026 -0.00219
Ti17 -0.00041 -0.00048 0.00055
Ti18 -0.00118 -0.00053 0.00228
Ba1 -0.00238 -0.00059 0.00078
Ba2 0.00094 -0.00042 -0.00050
Ba3 -0.00017 0.00032 0.00011
Ba4 0.00013 0.00086 -0.00168
Ba5 0.00085 0.00284 -0.00020
Ba6 0.00051 0.00038 -0.00074
Ba7 -0.00151 -0.00013 0.00070
Ba8 -0.00013 0.00056 -0.00031
Ba9 -0.00291 0.00017 0.00095
Ba10 0.00068 -0.00707 -0.00030
Ba11 -0.00093 -0.00198 0.00193
Ba12 -0.00025 -0.00057 -0.00070
Ba13 -0.02103 0.00489 0.00122
Ba14 0.00044 0.00006 0.00054
Ba15 0.00054 -0.00001 0.00020
Ba16 0.00019 0.00001 -0.00075
Ba17 0.02702 -0.00200 0.00025
Ba18 -0.00015 -0.00065 0.00143
Ba19 -0.00012 0.00089 -0.00134
Ba20 -0.00013 -0.00049 -0.00088
Ba21 -0.00089 0.00090 -0.00027
Ba22 -0.00040 0.00289 -0.00167
Ba23 0.00054 -0.00052 0.00084
Ba24 -0.00026 -0.00064 -0.00060

Ba17 moved by 0.00016 0.01495 0.00123
Si1 0.00089 0.00245 0.00041
Si2 -0.00031 0.00015 -0.00015
Si3 0.00015 -0.00026 -0.00059
Si4 -0.00018 -0.00222 0.00033
Si5 0.00016 0.00044 -0.00013
Si6 -0.00016 -0.00041 0.00025
Si7 0.00014 0.00097 0.00057
Si8 -0.00034 -0.00018 0.00024
Si9 -0.00001 0.00003 -0.00050
Si10 0.00331 0.00021 -0.00054
Si11 0.00008 0.00058 0.00164
Si12 -0.00035 -0.00015 -0.00018
Si13 -0.00044 0.00351 0.00179
Si14 0.00045 0.00028 0.00059
Si15 -0.00013 -0.00037 0.00100
Si16 -0.00028 -0.00107 0.00038
Si17 -0.00029 -0.00047 0.00042
Si18 0.00087 0.00037 0.00017
Ti1 0.00042 0.00040 -0.00042
Ti2 -0.00028 0.00109 0.00029
Ti3 0.00046 0.00045 0.00139
Ti4 -0.00098 0.00066 -0.00092
Ti5 0.00039 0.00052 0.00121
Ti6 0.00055 -0.00043 0.00064
Ti7 0.00025 -0.00168 -0.00089
Ti8 0.00065 -0.00025 -0.00055
Ti9 -0.00031 -0.00103 -0.00115
Ti10 -0.00024 0.00051 -0.00107
Ti11 -0.00012 0.00033 -0.00014
Ti12 0.00069 0.00031 -0.00086
Ti13 0.00100 0.00157 0.00013
Ti14 0.00092 0.00050 -0.00033
Ti15 0.00014 -0.00049 0.00098
Ti16 -0.00127 -0.00008 -0.00223
Ti17 -0.00049 -0.00067 0.00069
Ti18 -0.00107 -0.00037 0.00274
Ba1 -0.00197 0.00185 0.00064
Ba2 0.00030 -0.00002 -0.00162
Ba3 -0.00032 -0.00046 0.00046
Ba4 0.00009 0.00084 -0.00171
Ba5 0.00100 0.00247 -0.00028
Ba6 0.00017 -0.00098 0.00037
Ba7 -0.00152 0.00007 0.00088
Ba8 -0.00023 0.00061 -0.00018
Ba9 -0.00031 0.00083 0.00114
Ba10 0.00124 0.00726 -0.00018
Ba11 0.00186 0.00036 -0.00080
Ba12 -0.00016 -0.00069 -0.00077
Ba13 -0.00393 -0.00040 0.00064
Ba14 0.00000 -0.00063 -0.00030
Ba15 0.00007 0.00025 0.00002
Ba16 0.00026 0.00022 -0.00079
Ba17 0.00067 -0.02174 -0.00083
Ba18 0.00028 0.00243 0.00487
Ba19 -0.00038 0.00129 -0.00288
Ba20 -0.00025 -0.00053 -0.00107
Ba21 -0.00081 0.00086 0.00016
Ba22 0.00036 0.00223 -0.00175
Ba23 -0.00035 -0.00076 -0.00026
Ba24 -0.00036 -0.00054 -0.00099

Ba17 moved by -0.00016 -0.01495 -0.00123
Si1 0.00207 0.00120 -0.00134
Si2 -0.00045 0.00009 -0.00016
Si3 0.00043 -0.00044 -0.00035
Si4 -0.00013 -0.00294 0.00164
Si5 0.00011 0.00024 -0.00011
Si6 0.00042 -0.00060 0.00046
Si7 0.00011 0.00070 0.00025
Si8 -0.00026 -0.00025 0.00006
Si9 -0.00009 -0.00015 -0.00032
Si10 -0.00027 -0.00284 -0.00246
Si11 0.00000 0.00045 0.00154
Si12 -0.00047 0.00067 0.00022
Si13 -0.00100 -0.00291 0.00054
Si14 0.00065 0.00016 0.00006
Si15 0.00000 -0.00065 0.00075
Si16 -0.00002 0.00027 -0.00080
Si17 -0.00035 -0.00041 0.00020
Si18 0.00100 0.00010 -0.00012
Ti1 0.00009 0.00062 -0.00043
Ti2 -0.00011 0.00115 0.00033
Ti3 0.00049 0.00052 0.00124
Ti4 -0.00072 0.00060 -0.00177
Ti5 0.00031 0.00065 0.00124
Ti6 0.00052 -0.00027 0.00025
Ti7 0.00013 -0.00109 -0.00103
Ti8 0.00061 -0.00035 0.00005
Ti9 -0.00032 -0.00081 -0.00009
Ti10 -0.00004 0.00082 -0.00118
Ti11 -0.00004 -0.00006 -0.00154
Ti12 0.00076 0.00100 -0.00014
Ti13 0.00149 0.00127 -0.00063
Ti14 0.00064 0.00071 0.00039
Ti15 0.00000 -0.00039 0.00055
Ti16 -0.00138 -0.00023 -0.00178
Ti17 -0.00047 -0.00052 0.00060
Ti18 -0.00097 -0.00060 0.00209
Ba1 -0.00291 -0.00264 0.00103
Ba2 -0.00053 0.00012 0.00179
Ba3 0.00043 0.00093 -0.00023
Ba4 -0.00001 0.00071 -0.00178
Ba5 0.00075 0.00413 -0.00041
Ba6 0.00114 -0.00079 -0.00016
Ba7 -0.00214 0.00009 0.00113
Ba8 -0.00010 0.00067 -0.00041
Ba9 0.00070 -0.00043 0.00159
Ba10 -0.00238 -0.01298 -0.00149
Ba11 -0.00122 -0.00144 0.00096
Ba12 -0.00018 -0.00055 -0.00091
Ba13 0.00051 0.00088 0.00082
Ba14 -0.00033 0.00081 0.00119
Ba15 0.00055 -0.00036 -0.00018
Ba16 0.00009 0.00009 -0.00087
Ba17 -0.00006 0.01937 -0.00198
Ba18 0.00046 -0.00280 -0.00108
Ba19 0.00071 -0.00201 0.00419
Ba20 -0.00006 -0.00048 -0.00073
Ba21 -0.00076 0.00126 -0.00016
Ba22 0.00164 0.00038 -0.00175
Ba23 0.00101 -0.00009 0.00192
Ba24 -0.00003 -0.00056 -0.00068

Ba17 moved by 0.00254 0.00424 0.01416
Si1 0.00118 0.00227 -0.00064
Si2 -0.00039 0.00011 -0.00008
Si3 0.00042 -0.00057 -0.00046
Si4 -0.00026 -0.00272 0.00068
Si5 0.00018 0.00042 -0.00005
Si6 0.00033 -0.00045 0.00042
Si7 0.00018 0.00089 0.00057
Si8 -0.00035 -0.00019 0.00023
Si9 0.00001 -0.00006 -0.00043
Si10 0.00193 -0.00176 -0.00052
Si11 0.00014 0.00067 0.00165
Si12 -0.00002 0.00012 -0.00021
Si13 0.00063 0.00163 0.00279
Si14 0.00047 0.00017 0.00061
Si15 -0.00011 -0.00035 0.00099
Si16 -0.00054 -0.00062 0.00184
Si17 -0.00035 -0.00047 0.00042
Si18 0.00090 0.00004 -0.00019
Ti1 0.00021 0.00053 -0.00041
Ti2 -0.00022 0.00111 0.00029
Ti3 0.00057 0.00038 0.00140
Ti4 -0.00115 0.00096 -0.00188
Ti5 0.00035 0.00088 0.00105
Ti6 0.00062 -0.00036 0.00037
Ti7 -0.00001 -0.00148 -0.00101
Ti8 0.00069 -0.00016 -0.00050
Ti9 0.00012 -0.00098 -0.00040
Ti10 -0.00030 0.00050 -0.00116
Ti11 -0.00009 0.00002 -0.00035
Ti12 0.00033 0.00033 -0.00133
Ti13 0.00032 0.00211 0.00106
Ti14 0.00092 0.00025 -0.00052
Ti15 -0.00017 -0.00025 0.00068
Ti16 -0.00128 -0.00006 -0.00201
Ti17 -0.00023 -0.00063 0.00047
Ti18 -0.00090 -0.00033 0.00251
Ba1 -0.00245 0.00014 0.00110
Ba2 -0.00119 -0.00136 0.00552
Ba3 0.00024 0.00049 0.00013
Ba4 0.00010 0.00063 -0.00176
Ba5 0.00117 0.00311 0.00000
Ba6 0.00116 -0.00097 0.00041
Ba7 -0.00171 -0.00010 0.00102
Ba8 -0.00036 0.00055 -0.00037
Ba9 0.00186 0.00072 0.00337
Ba10 -0.00040 0.00098 -0.00175
Ba11 -0.00057 -0.00088 0.00055
Ba12 -0.00019 -0.00062 -0.00057
Ba13 0.00108 0.00002 -0.00096
Ba14 -0.00012 -0.00057 -0.00039
Ba15 -0.00048 -0.00045 -0.00027
Ba16 0.00027 0.00017 -0.00078
Ba17 -0.00383 -0.00477 -0.02036
Ba18 0.00049 0.00277 0.00542
Ba19 0.00118 -0.00280 0.00621
Ba20 -0.00024 -0.00041 -0.00091
Ba21 -0.00081 0.00132 0.00006
Ba22 0.00118 0.00124 -0.00114
Ba23 -0.00033 -0.00072 0.00053
Ba24 -0.00017 -0.00044 -0.00097

Ba17 moved by -0.00254 -0.00424 -0.01416
Si1 0.00177 0.00139 -0.00026
Si2 -0.00037 0.00013 -0.00023
Si3 0.00016 -0.00013 -0.00047
Si4 -0.00005 -0.00245 0.00129
Si5 0.00009 0.00027 -0.00020
Si6 -0.00007 -0.00056 0.00029
Si7 0.00008 0.00079 0.00025
Si8 -0.00025 -0.00024 0.00007
Si9 -0.00010 -0.00006 -0.00040
Si10 0.00114 -0.00099 -0.00240
Si11 -0.00006 0.00037 0.00153
Si12 -0.00079 0.00041 0.00026
Si13 -0.00215 -0.00098 -0.00027
Si14 0.00062 0.00027 0.00004
Si15 -0.00003 -0.00067 0.00076
Si16 0.00024 -0.00017 -0.00223
Si17 -0.00029 -0.00040 0.00021
Si18 0.00098 0.00042 0.00023
Ti1 0.00031 0.00049 -0.00045
Ti2 -0.00016 0.00112 0.00033
Ti3 0.00039 0.00059 0.00124
Ti4 -0.00056 0.00029 -0.00081
Ti5 0.00034 0.00030 0.00140
Ti6 0.00045 -0.00033 0.00052
Ti7 0.00038 -0.00129 -0.00091
Ti8 0.00056 -0.00045 0.00000
Ti9 -0.00075 -0.00086 -0.00084
Ti10 0.00002 0.00083 -0.00109
Ti11 -0.00006 0.00025 -0.00132
Ti12 0.00111 0.00097 0.00031
Ti13 0.00215 0.00074 -0.00153
Ti14 0.00064 0.00095 0.00057
Ti15 0.00030 -0.00064 0.00085
Ti16 -0.00137 -0.00026 -0.00199
Ti17 -0.00073 -0.00057 0.00082
Ti18 -0.00114 -0.00064 0.00231
Ba1 -0.00242 -0.00083 0.00057
Ba2 0.00100 0.00152 -0.00549
Ba3 -0.00014 -0.00003 0.00011
Ba4 -0.00002 0.00092 -0.00172
Ba5 0.00059 0.00347 -0.00068
Ba6 0.00016 -0.00081 -0.00020
Ba7 -0.00196 0.00026 0.00098
Ba8 0.00004 0.00073 -0.00022
Ba9 -0.00151 -0.00031 -0.00070
Ba10 -0.00076 -0.00692 0.00006
Ba11 0.00122 -0.00019 -0.00042
Ba12 -0.00014 -0.00061 -0.00111
Ba13 -0.00445 0.00049 0.00240
Ba14 -0.00021 0.00076 0.00129
Ba15 0.00111 0.00034 0.00012
Ba16 0.00008 0.00013 -0.00088
Ba17 0.00448 0.00248 0.01737
Ba18 0.00024 -0.00316 -0.00165
Ba19 -0.00084 0.00204 -0.00484
Ba20 -0.00006 -0.00061 -0.00090
Ba21 -0.00076 0.00081 -0.00008
Ba22 0.00081 0.00141 -0.00235
Ba23 0.00099 -0.00011 0.00116
Ba24 -0.00023 -0.00066 -0.00069

Ba18 moved by 0.01494 0.00002 0.00136
Si1 0.00630 -0.00124 0.00068
Si2 -0.00056 0.00003 -0.00017
Si3 0.00019 -0.00034 -0.00051
Si4 -0.00002 -0.00209 0.00066
Si5 0.00015 0.00034 -0.00016
Si6 0.00013 -0.00052 0.00042
Si7 0.00005 0.00085 0.00037
Si8 -0.00034 -0.00019 0.00024
Si9 -0.00006 -0.00011 -0.00046
Si10 0.00171 -0.00091 -0.00132
Si11 0.00012 0.00042 0.00157
Si12 -0.00044 0.00020 -0.00001
Si13 -0.00060 0.00040 0.00095
Si14 0.00055 0.00018 0.00030
Si15 -0.00003 -0.00048 0.00086
Si16 -0.00020 -0.00042 -0.00011
Si17 -0.00010 -0.00035 0.00019
Si18 0.00088 0.00030 0.00004
Ti1 0.00022 0.00052 -0.00034
Ti2 -0.00011 0.00100 0.00006
Ti3 0.00046 0.00051 0.00132
Ti4 -0.00071 0.00054 -0.00136
Ti5 0.00041 0.00068 0.00101
Ti6 0.00061 -0.00035 0.00048
Ti7 0.00031 -0.00142 -0.00100
Ti8 0.00052 -0.00045 -0.00031
Ti9 -0.00023 -0.00091 -0.00060
Ti10 -0.00011 0.00065 -0.00126
Ti11 0.00008 0.00016 -0.00095
Ti12 0.00073 0.00068 -0.00047
Ti13 0.00120 0.00146 -0.00024
Ti14 0.00073 0.00056 0.00015
Ti15 0.00008 -0.00045 0.00080
Ti16 -0.00135 -0.00001 -0.00209
Ti17 -0.00054 -0.00066 0.00073
Ti18 -0.00106 -0.00050 0.00249
Ba1 -0.00378 -0.00059 0.00180
Ba2 -0.00036 -0.00007 0.00014
Ba3 -0.00001 0.00023 0.00005
Ba4 0.00040 0.00082 -0.00151
Ba5 0.00123 0.00156 0.00045
Ba6 0.00068 -0.00108 -0.00010
Ba7 -0.00182 0.00024 0.00095
Ba8 -0.00033 0.00089 -0.00056
Ba9 0.00283 -0.00070 0.00124
Ba10 -0.00035 -0.00332 -0.00045
Ba11 0.00027 -0.00072 0.00021
Ba12 -0.00028 -0.00040 0.00001
Ba13 -0.00229 0.00035 0.00074
Ba14 0.01748 -0.00154 0.00099
Ba15 0.00029 -0.00007 -0.00003
Ba16 0.00010 -0.00020 -0.00134
Ba17 0.00082 -0.00095 -0.00108
Ba18 -0.02633 0.00491 -0.00286
Ba19 0.00023 -0.00029 0.00064
Ba20 0.00048 -0.00050 -0.00118
Ba21 -0.00236 0.00257 -0.00019
Ba22 0.00411 0.00177 0.00031
Ba23 0.00033 -0.00046 0.00060
Ba24 -0.00033 -0.00051 -0.00085

Ba18 moved by -0.01494 -0.00002 -0.00136
Si1 -0.00325 0.00474 -0.00153
Si2 -0.00020 0.00021 -0.00014
Si3 0.00039 -0.00037 -0.00042
Si4 -0.00028 -0.00308 0.00130
Si5 0.00011 0.00034 -0.00009
Si6 0.00013 -0.00049 0.00030
Si7 0.00020 0.00082 0.00046
Si8 -0.00025 -0.00024 0.00006
Si9 -0.00004 -0.00001 -0.00036
Si10 0.00138 -0.00189 -0.00159
Si11 -0.00003 0.00062 0.00161
Si12 -0.00038 0.00032 0.00005
Si13 -0.00082 0.00017 0.00132
Si14 0.00054 0.00026 0.00034
Si15 -0.00011 -0.00053 0.00088
Si16 -0.00011 -0.00037 -0.00031
Si17 -0.00055 -0.00053 0.00043
Si18 0.00100 0.00017 0.00001
Ti1 0.00029 0.00050 -0.00051
Ti2 -0.00028 0.00124 0.00056
Ti3 0.00049 0.00046 0.00132
Ti4 -0.00099 0.00071 -0.00133
Ti5 0.00029 0.00050 0.00144
Ti6 0.00045 -0.00035 0.00040
Ti7 0.00006 -0.00136 -0.00092
Ti8 0.00074 -0.00016 -0.00018
Ti9 -0.00040 -0.00092 -0.00063
Ti10 -0.00016 0.00068 -0.00100
Ti11 -0.00024 0.00011 -0.00074
Ti12 0.00072 0.00063 -0.00053
Ti13 0.00129 0.00138 -0.00027
Ti14 0.00082 0.00064 -0.00009
Ti15 0.00005 -0.00043 0.00073
Ti16 -0.00130 -0.00031 -0.00192
Ti17 -0.00042 -0.00054 0.00057
Ti18 -0.00098 -0.00048 0.00233
Ba1 -0.00110 -0.00008 -0.00016
Ba2 0.00014 0.00018 -0.00004
Ba3 0.00011 0.00022 0.00018
Ba4 -0.00031 0.00074 -0.00199
Ba5 0.00052 0.00503 -0.00113
Ba6 0.00064 -0.00069 0.00032
Ba7 -0.00184 -0.00008 0.00106
Ba8 0.00000 0.00038 -0.00004
Ba9 -0.00246 0.00118 0.00147
Ba10 -0.00079 -0.00263 -0.00123
Ba11 0.00037 -0.00036 -0.00007
Ba12 -0.00007 -0.00084 -0.00168
Ba13 -0.00117 0.00017 0.00070
Ba14 -0.01775 0.00159 -0.00018
Ba15 0.00033 -0.00004 -0.00014
Ba16 0.00024 0.00051 -0.00031
Ba17 -0.00024 -0.00124 -0.00175
Ba18 0.02692 -0.00502 0.00668
Ba19 0.00012 -0.00044 0.00068
Ba20 -0.00078 -0.00051 -0.00062
Ba21 0.00080 -0.00039 0.00019
Ba22 -0.00212 0.00088 -0.00375
Ba23 0.00034 -0.00040 0.00107
Ba24 -0.00006 -0.00059 -0.00082

Ba18 moved by 0.00016 0.01495 0.00123
Si1 -0.00067 0.00816 -0.00207
Si2 -0.00038 0.00004 -0.00024
Si3 0.00027 -0.00036 -0.00047
Si4 -0.00013 -0.00268 0.00125
Si5 0.00013 0.00036 -0.00035
Si6 0.00018 -0.00055 0.00033
Si7 0.00002 0.00086 0.00037
Si8 -0.00025 -0.00027 0.00013
Si9 -0.00005 -0.00010 -0.00036
Si10 0.00150 0.00042 -0.00076
Si11 0.00011 0.00048 0.00164
Si12 -0.00039 0.00029 0.00005
Si13 -0.00099 0.00023 0.00150
Si14 0.00051 0.00026 0.00047
Si15 -0.00004 -0.00051 0.00088
Si16 -0.00018 -0.00034 -0.00034
Si17 -0.00032 -0.00055 0.00034
Si18 0.00098 0.00017 -0.00006
Ti1 0.00027 0.00058 -0.00032
Ti2 -0.00011 0.00107 0.00013
Ti3 0.00052 0.00056 0.00129
Ti4 -0.00087 0.00055 -0.00143
Ti5 0.00032 0.00058 0.00126
Ti6 0.00054 -0.00036 0.00050
Ti7 0.00015 -0.00130 -0.00100
Ti8 0.00075 -0.00027 -0.00062
Ti9 -0.00039 -0.00087 -0.00050
Ti10 -0.00017 0.00075 -0.00114
Ti11 -0.00010 0.00006 -0.00096
Ti12 0.00073 0.00073 -0.00039
Ti13 0.00117 0.00130 -0.00032
Ti14 0.00084 0.00057 0.00006
Ti15 0.00009 -0.00047 0.00069
Ti16 -0.00141 -0.00010 -0.00212
Ti17 -0.00045 -0.00057 0.00072
Ti18 -0.00096 -0.00053 0.00246
Ba1 -0.00230 -0.00031 -0.00148
Ba2 -0.00002 0.00489 -0.00031
Ba3 0.00010 0.00026 -0.00002
Ba4 -0.00014 0.00082 -0.00126
Ba5 -0.00006 0.00364 -0.00018
Ba6 0.00008 -0.00128 -0.00021
Ba7 -0.00189 0.00020 0.00095
Ba8 0.00018 0.00032 -0.00003
Ba9 -0.00051 0.00109 0.00064
Ba10 -0.00050 -0.00303 -0.00046
Ba11 0.00037 -0.00049 0.00004
Ba12 -0.00053 -0.00022 -0.00075
Ba13 -0.00143 -0.00055 0.00018
Ba14 -0.00143 -0.00044 0.00129
Ba15 0.00030 -0.00001 -0.00003
Ba16 -0.00010 -0.00014 -0.00157
Ba17 0.00059 0.00156 0.00122
Ba18 0.00455 -0.02283 0.00202
Ba19 0.00007 -0.00024 0.00038
Ba20 -0.00007 -0.00021 -0.00043
Ba21 0.00031 0.00811 0.00176
Ba22 0.00087 0.00198 -0.00214
Ba23 0.00047 -0.00053 0.00082
Ba24 -0.00014 -0.00078 -0.00103

Ba18 moved by -0.00016 -0.01495 -0.00123
Si1 0.00386 -0.00483 0.00135
Si2 -0.00038 0.00020 -0.00007
Si3 0.00031 -0.00034 -0.00047
Si4 -0.00018 -0.00249 0.00071
Si5 0.00013 0.00032 0.00010
Si6 0.00008 -0.00046 0.00039
Si7 0.00023 0.00081 0.00046
Si8 -0.00035 -0.00016 0.00017
Si9 -0.00005 -0.00002 -0.00046
Si10 0.00158 -0.00320 -0.00214
Si11 -0.00002 0.00056 0.00154
Si12 -0.00043 0.00024 0.00000
Si13 -0.00044 0.00034 0.00077
Si14 0.00059 0.00017 0.00017
Si15 -0.00009 -0.00050 0.00086
Si16 -0.00012 -0.00046 -0.00008
Si17 -0.00033 -0.00033 0.00028
Si18 0.00090 0.00030 0.00011
Ti1 0.00025 0.00044 -0.00053
Ti2 -0.00028 0.00117 0.00048
Ti3 0.00044 0.00041 0.00134
Ti4 -0.00083 0.00070 -0.00126
Ti5 0.00038 0.00060 0.00119
Ti6 0.00053 -0.00033 0.00038
Ti7 0.00023 -0.00148 -0.00092
Ti8 0.00051 -0.00033 0.00011
Ti9 -0.00025 -0.00097 -0.00073
Ti10 -0.00011 0.00058 -0.00111
Ti11 -0.00005 0.00021 -0.00073
Ti12 0.00072 0.00057 -0.00062
Ti13 0.00131 0.00154 -0.00019
Ti14 0.00072 0.00063 0.00000
Ti15 0.00005 -0.00042 0.00084
Ti16 -0.00124 -0.00021 -0.00188
Ti17 -0.00051 -0.00063 0.00058
Ti18 -0.00108 -0.00044 0.00235
Ba1 -0.00257 -0.00036 0.00312
Ba2 -0.00019 -0.00465 0.00041
Ba3 0.00000 0.00020 0.00026
Ba4 0.00023 0.00074 -0.00223
Ba5 0.00183 0.00293 -0.00048
Ba6 0.00125 -0.00050 0.00042
Ba7 -0.00178 -0.00004 0.00105
Ba8 -0.00050 0.00095 -0.00055
Ba9 0.00088 -0.00063 0.00208
Ba10 -0.00066 -0.00291 -0.00123
Ba11 0.00027 -0.00059 0.00010
Ba12 0.00020 -0.00102 -0.00093
Ba13 -0.00202 0.00106 0.00125
Ba14 0.00110 0.00065 -0.00039
Ba15 0.00032 -0.00010 -0.00013
Ba16 0.00044 0.00043 -0.00009
Ba17 -0.00002 -0.00372 -0.00398
Ba18 -0.00406 0.02275 0.00166
Ba19 0.00027 -0.00049 0.00094
Ba20 -0.00023 -0.00080 -0.00138
Ba21 -0.00189 -0.00611 -0.00180
Ba22 0.00111 0.00066 -0.00137
Ba23 0.00020 -0.00033 0.00085
Ba24 -0.00026 -0.00031 -0.00062

Ba18 moved by 0.00254 0.00424 0.01416
Si1 0.00238 0.00070 0.00147
Si2 -0.00057 0.00007 -0.00001
Si3 0.00023 -0.00037 -0.00050
Si4 0.00002 -0.00279 0.00111
Si5 0.00011 0.00041 -0.00018
Si6 0.00002 -0.00052 0.00043
Si7 0.00016 0.00096 0.00033
Si8 -0.00032 -0.00018 0.00011
Si9 -0.00007 -0.00008 -0.00034
Si10 0.00174 -0.00080 -0.00158
Si11 0.00001 0.00044 0.00178
Si12 -0.00038 0.00022 0.00006
Si13 -0.00092 0.00028 0.00122
Si14 0.00061 0.00014 0.00048
Si15 -0.00001 -0.00046 0.00089
Si16 -0.00026 -0.00037 -0.00021
Si17 -0.00026 -0.00053 0.00082
Si18 0.00098 0.00025 -0.00015
Ti1 0.00030 0.00054 -0.00053
Ti2 -0.00018 0.00112 -0.00008
Ti3 0.00046 0.00052 0.00143
Ti4 -0.00102 0.00071 -0.00131
Ti5 0.00043 0.00055 0.00114
Ti6 0.00049 -0.00048 0.00049
Ti7 0.00030 -0.00150 -0.00067
Ti8 0.00076 -0.00042 0.00014
Ti9 -0.00031 -0.00087 -0.00056
Ti10 -0.00007 0.00080 -0.00109
Ti11 -0.00018 0.00031 -0.00082
Ti12 0.00073 0.00066 -0.00045
Ti13 0.00114 0.00142 -0.00036
Ti14 0.00068 0.00052 -0.00009
Ti15 0.00002 -0.00042 0.00078
Ti16 -0.00144 -0.00010 -0.00188
Ti17 -0.00050 -0.00068 0.00073
Ti18 -0.00113 -0.00047 0.00244
Ba1 -0.00279 -0.00419 0.00628
Ba2 0.00018 0.00097 -0.00012
Ba3 0.00013 0.00016 0.00021
Ba4 0.00003 0.00079 -0.00199
Ba5 0.00141 0.00348 0.00009
Ba6 0.00079 -0.00155 0.00016
Ba7 -0.00183 0.00007 0.00118
Ba8 -0.00028 0.00090 -0.00046
Ba9 0.00024 0.00077 0.00154
Ba10 -0.00073 -0.00309 -0.00066
Ba11 0.00104 -0.00068 -0.00042
Ba12 0.00077 -0.00034 0.00030
Ba13 -0.00154 -0.00053 0.00026
Ba14 0.00308 0.00050 -0.00022
Ba15 0.00027 0.00000 0.00002
Ba16 -0.00020 -0.00039 -0.00210
Ba17 0.00068 0.00220 0.00203
Ba18 -0.00595 -0.00445 -0.01253
Ba19 0.00003 -0.00037 0.00022
Ba20 -0.00027 0.00010 0.00010
Ba21 -0.00118 0.00557 0.00052
Ba22 0.00184 0.00195 0.00090
Ba23 0.00041 -0.00036 0.00070
Ba24 -0.00009 -0.00108 -0.00105

Ba18 moved by -0.00254 -0.00424 -0.01416
Si1 0.00056 0.00298 -0.00240
Si2 -0.00018 0.00017 -0.00030
Si3 0.00035 -0.00033 -0.00044
Si4 -0.00034 -0.00239 0.00085
Si5 0.00015 0.00027 -0.00007
Si6 0.00024 -0.00049 0.00029
Si7 0.00009 0.00072 0.00050
Si8 -0.00028 -0.00024 0.00018
Si9 -0.00002 -0.00004 -0.00048
Si10 0.00134 -0.00199 -0.00132
Si11 0.00008 0.00060 0.00140
Si12 -0.00044 0.00030 -0.00002
Si13 -0.00050 0.00029 0.00105
Si14 0.00048 0.00030 0.00016
Si15 -0.00012 -0.00056 0.00085
Si16 -0.00004 -0.00043 -0.00020
Si17 -0.00039 -0.00034 -0.00020
Si18 0.00090 0.00021 0.00020
Ti1 0.00022 0.00047 -0.00032
Ti2 -0.00021 0.00111 0.00071
Ti3 0.00050 0.00045 0.00121
Ti4 -0.00068 0.00054 -0.00138
Ti5 0.00027 0.00063 0.00131
Ti6 0.00058 -0.00022 0.00039
Ti7 0.00008 -0.00128 -0.00125
Ti8 0.00050 -0.00018 -0.00063
Ti9 -0.00032 -0.00097 -0.00068
Ti10 -0.00020 0.00054 -0.00117
Ti11 0.00003 -0.00005 -0.00087
Ti12 0.00072 0.00065 -0.00056
Ti13 0.00135 0.00143 -0.00014
Ti14 0.00087 0.00069 0.00014
Ti15 0.00011 -0.00046 0.00074
Ti16 -0.00121 -0.00021 -0.00212
Ti17 -0.00046 -0.00051 0.00057
Ti18 -0.00092 -0.00051 0.00237
Ba1 -0.00210 0.00344 -0.00455
Ba2 -0.00040 -0.00086 0.00020
Ba3 -0.00003 0.00029 0.00003
Ba4 0.00006 0.00076 -0.00151
Ba5 0.00034 0.00311 -0.00077
Ba6 0.00053 -0.00021 0.00005
Ba7 -0.00184 0.00009 0.00083
Ba8 -0.00005 0.00037 -0.00014
Ba9 0.00016 -0.00036 0.00118
Ba10 -0.00042 -0.00288 -0.00102
Ba11 -0.00038 -0.00039 0.00056
Ba12 -0.00113 -0.00088 -0.00203
Ba13 -0.00192 0.00104 0.00117
Ba14 -0.00347 -0.00032 0.00113
Ba15 0.00035 -0.00010 -0.00018
Ba16 0.00054 0.00069 0.00045
Ba17 -0.00011 -0.00432 -0.00478
Ba18 0.00671 0.00416 0.01634
Ba19 0.00031 -0.00036 0.00108
Ba20 -0.00001 -0.00113 -0.00196
Ba21 -0.00038 -0.00347 -0.00050
Ba22 0.00019 0.00069 -0.00435
Ba23 0.00026 -0.00050 0.00096
Ba24 -0.00031 -0.00002 -0.00060

Ba19 moved by 0.01494 0.00002 0.00136
Si1 0.00138 0.00181 -0.00038
Si2 -0.00041 0.00013 -0.00021
Si3 -0.00001 -0.00093 -0.00022
Si4 0.00092 -0.00350 -0.00003
Si5 -0.00006 0.00031 0.00008
Si6 -0.00008 0.00014 0.00097
Si7 -0.00013 0.00100 0.00092
Si8 -0.00030 -0.00043 0.00058
Si9 0.00010 0.00001 -0.00036
Si10 0.00169 -0.00147 -0.00137
Si11 -0.00018 0.00055 0.00136
Si12 0.00015 0.00172 0.00126
Si13 0.00228 -0.00412 0.00269
Si14 0.00034 0.00042 0.00003
Si15 -0.00095 -0.00060 0.00066
Si16 0.01302 -0.00752 -0.00993
Si17 -0.00032 -0.00044 0.00024
Si18 0.00286 0.00076 0.00723
Ti1 0.00003 0.00063 -0.00078
Ti2 -0.00008 0.00152 0.00018
Ti3 0.00051 -0.00027 0.00145
Ti4 0.00128 -0.00293 0.00470
Ti5 0.00031 0.00015 0.00190
Ti6 0.00131 -0.00085 -0.00082
Ti7 0.00026 -0.00160 -0.00034
Ti8 0.00038 0.00009 -0.00003
Ti9 -0.00066 -0.00177 -0.00314
Ti10 0.00012 0.00094 -0.00056
Ti11 0.00041 0.00053 -0.00044
Ti12 0.00033 0.00024 -0.00186
Ti13 0.00058 0.00148 0.00128
Ti14 0.00074 0.00102 0.00101
Ti15 0.00221 0.00182 -0.00329
Ti16 -0.00093 -0.00017 -0.00213
Ti17 -0.00073 -0.00109 0.00085
Ti18 -0.00095 -0.00059 0.00262
Ba1 -0.00261 0.00006 0.00138
Ba2 -0.00011 0.00005 -0.00003
Ba3 0.00070 0.00235 -0.00021
Ba4 0.00024 0.00086 -0.00160
Ba5 0.00080 0.00359 -0.00050
Ba6 0.00065 -0.00087 0.00017
Ba7 -0.00195 0.00046 0.00083
Ba8 -0.00032 0.00052 -0.00022
Ba9 0.00011 0.00016 0.00152
Ba10 -0.00056 -0.00277 -0.00086
Ba11 0.02289 0.00319 -0.00026
Ba12 -0.00025 -0.00061 -0.00082
Ba13 -0.00157 0.00098 0.00070
Ba14 -0.00016 0.00007 0.00058
Ba15 0.00779 0.00586 0.00517
Ba16 0.00003 0.00020 -0.00089
Ba17 0.00058 -0.00212 0.00045
Ba18 0.00043 -0.00028 0.00176
Ba19 -0.05304 0.00154 -0.00631
Ba20 -0.00008 -0.00058 -0.00084
Ba21 -0.00074 0.00110 -0.00003
Ba22 0.00130 0.00017 -0.00394
Ba23 0.00066 -0.00037 0.00084
Ba24 -0.00021 -0.00055 -0.00105

Ba19 moved by -0.01494 -0.00002 -0.00136
Si1 0.00157 0.00185 -0.00053
Si2 -0.00035 0.00012 -0.00010
Si3 0.00060 0.00023 -0.00072
Si4 -0.00123 -0.00166 0.00197
Si5 0.00031 0.00037 -0.00033
Si6 0.00036 -0.00113 -0.00025
Si7 0.00039 0.00068 -0.00007
Si8 -0.00031 0.00000 -0.00030
Si9 -0.00021 -0.00013 -0.00047
Si10 0.00139 -0.00132 -0.00153
Si11 0.00027 0.00049 0.00182
Si12 -0.00099 -0.00119 -0.00122
Si13 -0.00376 0.00488 -0.00042
Si14 0.00075 0.00002 0.00062
Si15 0.00082 -0.00042 0.00107
Si16 -0.01363 0.00692 0.00981
Si17 -0.00032 -0.00044 0.00038
Si18 -0.00100 -0.00028 -0.00703
Ti1 0.00048 0.00039 -0.00008
Ti2 -0.00031 0.00072 0.00044
Ti3 0.00045 0.00124 0.00118
Ti4 -0.00301 0.00412 -0.00727
Ti5 0.00043 0.00101 0.00053
Ti6 -0.00023 0.00017 0.00171
Ti7 0.00012 -0.00120 -0.00158
Ti8 0.00087 -0.00070 -0.00047
Ti9 0.00003 -0.00007 0.00181
Ti10 -0.00041 0.00039 -0.00171
Ti11 -0.00056 -0.00025 -0.00123
Ti12 0.00110 0.00104 0.00080
Ti13 0.00192 0.00135 -0.00181
Ti14 0.00081 0.00020 -0.00094
Ti15 -0.00204 -0.00271 0.00487
Ti16 -0.00172 -0.00014 -0.00188
Ti17 -0.00025 -0.00009 0.00043
Ti18 -0.00109 -0.00039 0.00220
Ba1 -0.00225 -0.00071 0.00031
Ba2 -0.00010 0.00007 0.00014
Ba3 -0.00058 -0.00188 0.00046
Ba4 -0.00015 0.00070 -0.00189
Ba5 0.00095 0.00300 -0.00018
Ba6 0.00068 -0.00091 0.00005
Ba7 -0.00171 -0.00030 0.00118
Ba8 -0.00001 0.00075 -0.00038
Ba9 0.00027 0.00025 0.00121
Ba10 -0.00059 -0.00317 -0.00082
Ba11 -0.02238 -0.00442 0.00031
Ba12 -0.00009 -0.00063 -0.00086
Ba13 -0.00186 -0.00043 0.00073
Ba14 -0.00017 0.00010 0.00031
Ba15 -0.00710 -0.00581 -0.00522
Ba16 0.00031 0.00011 -0.00077
Ba17 -0.00002 -0.00008 -0.00324
Ba18 0.00029 -0.00005 0.00208
Ba19 0.05371 -0.00265 0.00716
Ba20 -0.00022 -0.00044 -0.00097
Ba21 -0.00083 0.00102 0.00002
Ba22 0.00074 0.00247 0.00044
Ba23 0.00001 -0.00050 0.00083
Ba24 -0.00018 -0.00055 -0.00061

Ba19 moved by 0.00016 0.01495 0.00123
Si1 0.00157 0.00197 -0.00055
Si2 -0.00041 -0.00016 -0.00014
Si3 0.00135 -0.00051 -0.00050
Si4 0.00001 0.00050 0.00237
Si5 0.00010 0.00037 -0.00025
Si6 0.00100 -0.00015 0.00042
Si7 -0.00076 0.00196 0.00036
Si8 -0.00022 -0.00015 -0.00007
Si9 -0.00011 0.00011 -0.00029
Si10 0.00164 -0.00151 -0.00184
Si11 -0.00012 0.00043 0.00139
Si12 -0.00052 -0.00014 -0.00025
Si13 -0.00462 0.00717 -0.00036
Si14 0.00041 0.00026 0.00055
Si15 0.00008 -0.00073 0.00048
Si16 -0.00936 0.00206 0.00641
Si17 -0.00044 -0.00050 0.00029
Si18 0.00015 0.00116 -0.00158
Ti1 0.00008 0.00079 -0.00046
Ti2 -0.00030 0.00163 0.00045
Ti3 0.00045 0.00032 0.00147
Ti4 -0.00503 0.00302 -0.00818
Ti5 0.00035 0.00038 0.00095
Ti6 0.00095 -0.00114 -0.00031
Ti7 0.00001 -0.00121 -0.00108
Ti8 0.00069 -0.00028 -0.00031
Ti9 -0.00063 -0.00128 0.00031
Ti10 0.00022 0.00102 -0.00032
Ti11 0.00008 0.00017 -0.00137
Ti12 0.00005 0.00105 0.00069
Ti13 0.00267 0.00145 -0.00137
Ti14 0.00075 0.00072 -0.00032
Ti15 -0.00103 0.00097 0.00162
Ti16 -0.00065 -0.00017 -0.00202
Ti17 0.00035 -0.00056 0.00038
Ti18 -0.00154 -0.00115 0.00233
Ba1 -0.00185 0.00211 0.00352
Ba2 -0.00029 0.00001 0.00005
Ba3 0.00209 0.00402 -0.00082
Ba4 0.00012 0.00071 -0.00165
Ba5 0.00055 0.00344 -0.00014
Ba6 0.00071 -0.00082 0.00008
Ba7 -0.00145 -0.00037 0.00096
Ba8 -0.00021 0.00064 -0.00037
Ba9 0.00026 0.00029 0.00144
Ba10 -0.00039 -0.00390 -0.00064
Ba11 0.00351 -0.00083 0.00122
Ba12 -0.00013 -0.00060 -0.00084
Ba13 -0.00055 0.00149 0.00025
Ba14 -0.00018 0.00011 0.00046
Ba15 0.00996 0.00760 0.00625
Ba16 0.00015 0.00020 -0.00083
Ba17 -0.00058 0.00047 -0.00379
Ba18 0.00044 -0.00006 0.00183
Ba19 0.00161 -0.03235 -0.00391
Ba20 -0.00021 -0.00057 -0.00081
Ba21 -0.00078 0.00112 -0.00001
Ba22 -0.00016 0.00138 -0.00102
Ba23 0.00030 -0.00142 0.00059
Ba24 -0.00016 -0.00053 -0.00079

Ba19 moved by -0.00016 -0.01495 -0.00123
Si1 0.00138 0.00169 -0.00035
Si2 -0.00035 0.00040 -0.00018
Si3 -0.00078 -0.00017 -0.00046
Si4 -0.00025 -0.00588 -0.00045
Si5 0.00017 0.00032 0.00000
Si6 -0.00072 -0.00086 0.00027
Si7 0.00103 -0.00030 0.00046
Si8 -0.00039 -0.00028 0.00037
Si9 0.00001 -0.00023 -0.00054
Si10 0.00143 -0.00128 -0.00106
Si11 0.00020 0.00061 0.00179
Si12 -0.00031 0.00068 0.00029
Si13 0.00297 -0.00629 0.00260
Si14 0.00068 0.00018 0.00009
Si15 -0.00021 -0.00029 0.00125
Si16 0.00892 -0.00288 -0.00673
Si17 -0.00020 -0.00038 0.00033
Si18 0.00173 -0.00067 0.00159
Ti1 0.00044 0.00022 -0.00040
Ti2 -0.00008 0.00060 0.00017
Ti3 0.00048 0.00065 0.00116
Ti4 0.00338 -0.00174 0.00559
Ti5 0.00033 0.00078 0.00148
Ti6 0.00010 0.00044 0.00120
Ti7 0.00038 -0.00156 -0.00085
Ti8 0.00056 -0.00032 -0.00018
Ti9 0.00000 -0.00055 -0.00154
Ti10 -0.00049 0.00032 -0.00194
Ti11 -0.00024 0.00010 -0.00033
Ti12 0.00137 0.00027 -0.00169
Ti13 -0.00017 0.00140 0.00082
Ti14 0.00081 0.00047 0.00038
Ti15 0.00118 -0.00186 -0.00003
Ti16 -0.00198 -0.00014 -0.00198
Ti17 -0.00130 -0.00065 0.00094
Ti18 -0.00051 0.00020 0.00247
Ba1 -0.00301 -0.00281 -0.00191
Ba2 0.00008 0.00012 0.00005
Ba3 -0.00200 -0.00366 0.00113
Ba4 -0.00004 0.00084 -0.00184
Ba5 0.00121 0.00316 -0.00055
Ba6 0.00062 -0.00096 0.00014
Ba7 -0.00221 0.00052 0.00105
Ba8 -0.00012 0.00063 -0.00022
Ba9 0.00012 0.00013 0.00128
Ba10 -0.00076 -0.00206 -0.00104
Ba11 -0.00292 -0.00019 -0.00107
Ba12 -0.00020 -0.00063 -0.00084
Ba13 -0.00288 -0.00097 0.00118
Ba14 -0.00016 0.00006 0.00043
Ba15 -0.00912 -0.00761 -0.00629
Ba16 0.00020 0.00010 -0.00083
Ba17 0.00116 -0.00264 0.00097
Ba18 0.00028 -0.00028 0.00201
Ba19 -0.00124 0.03144 0.00506
Ba20 -0.00009 -0.00044 -0.00100
Ba21 -0.00080 0.00100 0.00001
Ba22 0.00218 0.00128 -0.00249
Ba23 0.00035 0.00055 0.00108
Ba24 -0.00023 -0.00057 -0.00088

Ba19 moved by 0.00254 0.00424 0.01416
Si1 0.00141 0.00173 -0.00015
Si2 -0.00052 -0.00005 -0.00021
Si3 -0.00045 -0.00049 -0.00015
Si4 0.00041 -0.00284 0.00261
Si5 -0.00010 0.00011 -0.00015
Si6 0.00001 -0.00001 -0.00001
Si7 -0.00046 0.00071 -0.00013
Si8 -0.00001 -0.00023 0.00057
Si9 -0.00012 -0.00028 -0.00052
Si10 0.00156 -0.00146 -0.00092
Si11 -0.00016 0.00059 0.00147
Si12 -0.00047 -0.00054 -0.00040
Si13 -0.00123 0.00072 0.00186
Si14 0.00031 0.00052 0.00050
Si15 0.00008 -0.00035 0.00029
Si16 -0.00947 0.00565 0.00521
Si17 -0.00019 -0.00063 0.00022
Si18 0.00131 0.00147 0.01565
Ti1 0.00065 0.00004 -0.00082
Ti2 -0.00009 0.00133 0.00068
Ti3 0.00080 0.00076 0.00088
Ti4 0.00118 -0.00285 0.00098
Ti5 0.00058 -0.00006 0.00258
Ti6 0.00088 -0.00095 -0.00043
Ti7 0.00078 -0.00062 -0.00093
Ti8 0.00003 -0.00033 -0.00009
Ti9 -0.00051 -0.00169 -0.00225
Ti10 -0.00006 0.00056 0.00023
Ti11 0.00015 0.00061 -0.00082
Ti12 0.00065 0.00032 0.00126
Ti13 0.00154 0.00042 -0.00045
Ti14 0.00078 0.00116 0.00036
Ti15 0.00031 -0.00156 0.00432
Ti16 -0.00084 -0.00040 -0.00177
Ti17 0.00058 -0.00065 0.00208
Ti18 -0.00126 -0.00034 0.00207
Ba1 -0.00152 0.00216 0.00313
Ba2 -0.00001 -0.00012 -0.00013
Ba3 0.00108 0.00088 -0.00008
Ba4 0.00016 0.00087 -0.00161
Ba5 0.00055 0.00338 -0.00019
Ba6 0.00069 -0.00089 0.00015
Ba7 -0.00179 0.00020 0.00081
Ba8 -0.00030 0.00039 -0.00007
Ba9 0.00022 0.00019 0.00152
Ba10 -0.00045 -0.00266 -0.00104
Ba11 0.00803 0.00077 -0.00032
Ba12 -0.00013 -0.00062 -0.00081
Ba13 -0.00200 0.00146 0.00028
Ba14 -0.00018 0.00027 0.00051
Ba15 0.00822 0.00756 0.00380
Ba16 -0.00008 0.00017 -0.00083
Ba17 0.00133 -0.00452 0.00438
Ba18 0.00041 -0.00038 0.00153
Ba19 -0.01091 -0.00987 -0.04226
Ba20 -0.00017 -0.00051 -0.00086
Ba21 -0.00077 0.00101 -0.00002
Ba22 -0.00069 0.00116 -0.00170
Ba23 0.00051 -0.00060 0.00108
Ba24 -0.00022 -0.00064 -0.00092

Ba19 moved by -0.00254 -0.00424 -0.01416
Si1 0.00154 0.00192 -0.00076
Si2 -0.00022 0.00029 -0.00011
Si3 0.00103 -0.00022 -0.00078
Si4 -0.00074 -0.00229 -0.00066
Si5 0.00037 0.00057 -0.00010
Si6 0.00025 -0.00100 0.00071
Si7 0.00071 0.00095 0.00097
Si8 -0.00058 -0.00020 -0.00027
Si9 0.00002 0.00016 -0.00030
Si10 0.00152 -0.00133 -0.00197
Si11 0.00023 0.00046 0.00170
Si12 -0.00036 0.00109 0.00045
Si13 -0.00017 -0.00017 0.00044
Si14 0.00078 -0.00008 0.00014
Si15 -0.00022 -0.00067 0.00143
Si16 0.00905 -0.00640 -0.00564
Si17 -0.00045 -0.00025 0.00041
Si18 0.00074 -0.00106 -0.01474
Ti1 -0.00014 0.00098 -0.00004
Ti2 -0.00030 0.00091 -0.00005
Ti3 0.00015 0.00021 0.00174
Ti4 -0.00288 0.00408 -0.00365
Ti5 0.00012 0.00122 -0.00010
Ti6 0.00018 0.00025 0.00132
Ti7 -0.00039 -0.00215 -0.00099
Ti8 0.00121 -0.00028 -0.00041
Ti9 -0.00012 -0.00015 0.00096
Ti10 -0.00022 0.00078 -0.00245
Ti11 -0.00031 -0.00033 -0.00085
Ti12 0.00075 0.00102 -0.00216
Ti13 0.00094 0.00240 -0.00005
Ti14 0.00078 0.00003 -0.00029
Ti15 -0.00016 0.00068 -0.00268
Ti16 -0.00179 0.00009 -0.00224
Ti17 -0.00153 -0.00056 -0.00073
Ti18 -0.00078 -0.00064 0.00275
Ba1 -0.00334 -0.00289 -0.00151
Ba2 -0.00019 0.00025 0.00023
Ba3 -0.00098 -0.00043 0.00035
Ba4 -0.00007 0.00068 -0.00188
Ba5 0.00121 0.00322 -0.00050
Ba6 0.00064 -0.00089 0.00007
Ba7 -0.00186 -0.00003 0.00121
Ba8 -0.00003 0.00088 -0.00053
Ba9 0.00015 0.00023 0.00120
Ba10 -0.00070 -0.00329 -0.00063
Ba11 -0.00745 -0.00181 0.00047
Ba12 -0.00021 -0.00061 -0.00087
Ba13 -0.00145 -0.00095 0.00116
Ba14 -0.00016 -0.00010 0.00037
Ba15 -0.00745 -0.00754 -0.00395
Ba16 0.00043 0.00013 -0.00083
Ba17 -0.00077 0.00241 -0.00727
Ba18 0.00031 0.00005 0.00233
Ba19 0.01112 0.00901 0.04249
Ba20 -0.00013 -0.00051 -0.00095
Ba21 -0.00081 0.00111 0.00001
Ba22 0.00273 0.00149 -0.00181
Ba23 0.00015 -0.00027 0.00059
Ba24 -0.00017 -0.00046 -0.00075

Ba20 moved by 0.01494 0.00002 0.00136
Si1 0.00111 0.00184 -0.00065
Si2 -0.00057 -0.00028 -0.00018
Si3 0.00042 -0.00018 -0.00035
Si4 -0.00010 -0.00266 0.00102
Si5 0.00005 0.00018 0.00000
Si6 0.00024 -0.00056 0.00029
Si7 0.00020 0.00080 0.00032
Si8 -0.00073 0.00054 0.00061
Si9 0.00019 -0.00061 -0.00033
Si10 0.00180 -0.00120 -0.00141
Si11 0.00564 -0.00270 -0.00525
Si12 -0.00037 0.00014 -0.00001
Si13 -0.00061 0.00019 0.00114
Si14 0.00472 0.00153 0.00743
Si15 -0.00023 -0.00049 0.00101
Si16 -0.00023 -0.00025 -0.00018
Si17 0.00107 0.00333 -0.00420
Si18 0.00108 0.00011 0.00023
Ti1 0.00025 0.00009 -0.00024
Ti2 0.00068 0.00179 -0.00041
Ti3 -0.00009 -0.00014 0.00158
Ti4 -0.00111 0.00077 -0.00123
Ti5 0.00034 0.00039 0.00141
Ti6 0.00171 0.00027 0.00011
Ti7 0.00093 -0.00081 -0.00014
Ti8 0.00115 -0.00033 0.00105
Ti9 -0.00029 -0.00038 0.00002
Ti10 0.00150 0.00000 -0.00162
Ti11 0.00073 -0.00015 -0.00256
Ti12 0.00082 0.00120 0.00127
Ti13 0.00021 0.00218 -0.00030
Ti14 0.00157 0.00007 -0.00123
Ti15 0.00008 -0.00092 0.00094
Ti16 -0.00019 -0.00118 -0.00133
Ti17 -0.00120 -0.00146 -0.00005
Ti18 -0.00079 0.00021 0.00211
Ba1 -0.00251 -0.00038 0.00089
Ba2 0.00000 0.00008 -0.00011
Ba3 0.00005 0.00022 0.00004
Ba4 -0.00110 0.00162 -0.00175
Ba5 0.00098 0.00332 -0.00040
Ba6 0.00071 -0.00065 0.00000
Ba7 -0.00189 0.00009 0.00081
Ba8 0.00009 0.00069 -0.00022
Ba9 -0.00003 -0.00010 0.00114
Ba10 -0.00063 -0.00286 -0.00072
Ba11 0.00022 -0.00055 -0.00002
Ba12 0.00865 -0.00287 -0.00064
Ba13 -0.00171 0.00018 0.00084
Ba14 0.00009 -0.00009 0.00443
Ba15 0.00031 0.00003 -0.00023
Ba16 0.00971 0.00088 0.00030
Ba17 0.00027 -0.00120 -0.00147
Ba18 0.00099 -0.00003 0.00173
Ba19 0.00024 -0.00042 0.00064
Ba20 -0.03354 0.00052 -0.00184
Ba21 -0.00086 0.00134 -0.00053
Ba22 0.00105 0.00134 -0.00211
Ba23 0.00040 -0.00044 0.00078
Ba24 -0.00149 -0.00209 -0.00047

Ba20 moved by -0.01494 -0.00002 -0.00136
Si1 0.00185 0.00181 -0.00026
Si2 -0.00017 0.00051 -0.00013
Si3 0.00016 -0.00053 -0.00058
Si4 -0.00021 -0.00251 0.00095
Si5 0.00021 0.00050 -0.00025
Si6 0.00002 -0.00046 0.00043
Si7 0.00005 0.00088 0.00050
Si8 0.00014 -0.00096 -0.00031
Si9 -0.00029 0.00048 -0.00049
Si10 0.00129 -0.00158 -0.00150
Si11 -0.00552 0.00364 0.00826
Si12 -0.00045 0.00039 0.00005
Si13 -0.00081 0.00037 0.00113
Si14 -0.00379 -0.00110 -0.00715
Si15 0.00010 -0.00054 0.00073
Si16 -0.00007 -0.00053 -0.00025
Si17 -0.00175 -0.00419 0.00481
Si18 0.00080 0.00036 -0.00018
Ti1 0.00026 0.00093 -0.00060
Ti2 -0.00108 0.00044 0.00105
Ti3 0.00105 0.00110 0.00108
Ti4 -0.00059 0.00048 -0.00147
Ti5 0.00036 0.00079 0.00105
Ti6 -0.00065 -0.00099 0.00078
Ti7 -0.00054 -0.00196 -0.00178
Ti8 0.00012 -0.00023 -0.00160
Ti9 -0.00035 -0.00145 -0.00125
Ti10 -0.00176 0.00133 -0.00068
Ti11 -0.00089 0.00043 0.00087
Ti12 0.00064 0.00011 -0.00226
Ti13 0.00227 0.00065 -0.00022
Ti14 -0.00003 0.00112 0.00142
Ti15 0.00006 0.00003 0.00058
Ti16 -0.00241 0.00087 -0.00269
Ti17 0.00022 0.00026 0.00136
Ti18 -0.00125 -0.00119 0.00269
Ba1 -0.00237 -0.00031 0.00078
Ba2 -0.00022 0.00004 0.00022
Ba3 0.00006 0.00024 0.00020
Ba4 0.00117 -0.00009 -0.00175
Ba5 0.00077 0.00327 -0.00028
Ba6 0.00061 -0.00113 0.00022
Ba7 -0.00178 0.00007 0.00120
Ba8 -0.00041 0.00059 -0.00038
Ba9 0.00041 0.00051 0.00157
Ba10 -0.00052 -0.00309 -0.00095
Ba11 0.00042 -0.00052 0.00016
Ba12 -0.00898 0.00174 -0.00101
Ba13 -0.00175 0.00034 0.00060
Ba14 -0.00045 0.00026 -0.00351
Ba15 0.00031 -0.00014 0.00007
Ba16 -0.00934 -0.00069 -0.00201
Ba17 0.00031 -0.00099 -0.00135
Ba18 -0.00026 -0.00029 0.00210
Ba19 0.00009 -0.00032 0.00067
Ba20 0.03336 -0.00146 0.00050
Ba21 -0.00072 0.00079 0.00050
Ba22 0.00097 0.00132 -0.00138
Ba23 0.00027 -0.00042 0.00089
Ba24 0.00109 0.00102 -0.00117

Ba20 moved by 0.00016 0.01495 0.00123
Si1 0.00114 0.00161 -0.00072
Si2 -0.00075 0.00041 -0.00074
Si3 0.00045 -0.00013 -0.00061
Si4 -0.00021 -0.00262 0.00096
Si5 -0.00003 0.00031 -0.00008
Si6 0.00013 -0.00049 0.00039
Si7 0.00011 0.00073 0.00047
Si8 0.00033 0.00015 0.00054
Si9 0.00028 0.00042 -0.00009
Si10 0.00146 -0.00119 -0.00151
Si11 -0.00471 0.00435 0.00941
Si12 0.00027 0.00036 0.00035
Si13 -0.00073 0.00031 0.00120
Si14 0.00210 0.00133 0.00169
Si15 -0.00002 -0.00025 0.00049
Si16 -0.00029 -0.00050 -0.00030
Si17 0.00229 0.00759 -0.00998
Si18 0.00081 0.00042 -0.00015
Ti1 0.00044 0.00167 -0.00165
Ti2 0.00010 0.00158 0.00080
Ti3 0.00022 0.00113 0.00072
Ti4 -0.00087 0.00036 -0.00162
Ti5 0.00036 0.00020 0.00120
Ti6 0.00027 -0.00099 -0.00009
Ti7 0.00052 -0.00128 -0.00159
Ti8 -0.00039 0.00054 0.00108
Ti9 0.00029 -0.00069 0.00010
Ti10 -0.00008 0.00128 0.00029
Ti11 -0.00046 0.00008 -0.00182
Ti12 0.00074 0.00154 -0.00132
Ti13 0.00131 0.00043 -0.00014
Ti14 0.00131 0.00158 0.00060
Ti15 0.00019 -0.00032 0.00084
Ti16 -0.00120 -0.00068 -0.00294
Ti17 -0.00196 0.00058 0.00200
Ti18 -0.00114 -0.00043 0.00363
Ba1 -0.00246 -0.00023 0.00067
Ba2 0.00008 -0.00030 -0.00021
Ba3 0.00014 0.00036 0.00004
Ba4 -0.00037 0.00805 -0.00143
Ba5 0.00091 0.00329 -0.00047
Ba6 0.00125 -0.00095 0.00080
Ba7 -0.00182 0.00015 0.00096
Ba8 -0.00003 -0.00033 -0.00022
Ba9 0.00011 0.00016 0.00093
Ba10 -0.00056 -0.00298 -0.00082
Ba11 0.00029 -0.00055 0.00014
Ba12 -0.00073 0.00137 -0.00042
Ba13 -0.00179 0.00021 0.00075
Ba14 0.00048 0.00008 0.00095
Ba15 0.00031 -0.00006 -0.00004
Ba16 -0.00053 0.00174 0.00007
Ba17 0.00025 -0.00114 -0.00128
Ba18 0.00029 0.00011 0.00259
Ba19 0.00010 -0.00043 0.00069
Ba20 0.00071 -0.03811 -0.00455
Ba21 -0.00033 0.00173 -0.00113
Ba22 0.00094 0.00129 -0.00166
Ba23 0.00032 -0.00055 0.00073
Ba24 0.00015 0.00770 0.00148

Ba20 moved by -0.00016 -0.01495 -0.00123
Si1 0.00181 0.00206 -0.00019
Si2 -0.00001 -0.00018 0.00043
Si3 0.00013 -0.00057 -0.00033
Si4 -0.00010 -0.00254 0.00100
Si5 0.00029 0.00037 -0.00016
Si6 0.00013 -0.00053 0.00033
Si7 0.00014 0.00094 0.00035
Si8 -0.00094 -0.00057 -0.00024
Si9 -0.00037 -0.00055 -0.00074
Si10 0.00162 -0.00159 -0.00139
Si11 0.00491 -0.00336 -0.00642
Si12 -0.00109 0.00015 -0.00032
Si13 -0.00069 0.00026 0.00107
Si14 -0.00101 -0.00086 -0.00102
Si15 -0.00012 -0.00076 0.00126
Si16 -0.00002 -0.00029 -0.00011
Si17 -0.00276 -0.00828 0.01026
Si18 0.00106 0.00005 0.00019
Ti1 0.00008 -0.00064 0.00079
Ti2 -0.00050 0.00066 -0.00016
Ti3 0.00074 -0.00016 0.00194
Ti4 -0.00083 0.00090 -0.00107
Ti5 0.00034 0.00095 0.00126
Ti6 0.00080 0.00031 0.00099
Ti7 -0.00013 -0.00151 -0.00029
Ti8 0.00160 -0.00112 -0.00167
Ti9 -0.00094 -0.00114 -0.00134
Ti10 -0.00021 0.00006 -0.00255
Ti11 0.00033 0.00012 0.00003
Ti12 0.00073 -0.00023 0.00033
Ti13 0.00117 0.00244 -0.00038
Ti14 0.00025 -0.00039 -0.00038
Ti15 -0.00006 -0.00057 0.00068
Ti16 -0.00143 0.00033 -0.00107
Ti17 0.00100 -0.00177 -0.00067
Ti18 -0.00090 -0.00053 0.00121
Ba1 -0.00242 -0.00045 0.00099
Ba2 -0.00029 0.00042 0.00030
Ba3 -0.00003 0.00009 0.00019
Ba4 0.00046 -0.00637 -0.00207
Ba5 0.00084 0.00330 -0.00021
Ba6 0.00008 -0.00084 -0.00058
Ba7 -0.00185 0.00000 0.00105
Ba8 -0.00030 0.00160 -0.00037
Ba9 0.00027 0.00025 0.00179
Ba10 -0.00059 -0.00297 -0.00085
Ba11 0.00036 -0.00052 0.00000
Ba12 0.00036 -0.00263 -0.00125
Ba13 -0.00167 0.00031 0.00069
Ba14 -0.00084 0.00008 -0.00011
Ba15 0.00031 -0.00005 -0.00013
Ba16 0.00088 -0.00139 -0.00175
Ba17 0.00032 -0.00104 -0.00154
Ba18 0.00044 -0.00045 0.00125
Ba19 0.00024 -0.00031 0.00063
Ba20 -0.00118 0.03702 0.00328
Ba21 -0.00125 0.00039 0.00114
Ba22 0.00107 0.00136 -0.00183
Ba23 0.00035 -0.00031 0.00095
Ba24 -0.00055 -0.00895 -0.00319

Ba20 moved by 0.00254 0.00424 0.01416
Si1 0.00111 0.00157 -0.00036
Si2 -0.00040 -0.00021 -0.00054
Si3 0.00025 -0.00036 -0.00056
Si4 -0.00013 -0.00259 0.00094
Si5 0.00003 0.00047 0.00005
Si6 -0.00001 -0.00061 0.00043
Si7 -0.00003 0.00090 0.00045
Si8 0.00043 0.00030 0.00042
Si9 -0.00008 -0.00056 -0.00095
Si10 0.00151 -0.00167 -0.00126
Si11 -0.00594 0.00562 0.01172
Si12 -0.00004 0.00011 0.00020
Si13 -0.00073 0.00035 0.00118
Si14 0.00604 0.00172 0.01065
Si15 0.00006 -0.00020 0.00015
Si16 -0.00015 -0.00025 -0.00030
Si17 -0.00307 -0.00429 0.00462
Si18 0.00068 0.00019 0.00016
Ti1 0.00017 0.00032 0.00006
Ti2 0.00016 0.00104 0.00032
Ti3 0.00062 0.00023 0.00147
Ti4 -0.00089 0.00061 -0.00170
Ti5 0.00040 0.00046 0.00131
Ti6 0.00066 -0.00002 0.00008
Ti7 0.00017 -0.00090 -0.00107
Ti8 0.00143 -0.00098 0.00443
Ti9 0.00038 -0.00030 0.00016
Ti10 -0.00026 0.00083 0.00076
Ti11 -0.00067 0.00123 0.00005
Ti12 0.00040 0.00134 0.00014
Ti13 0.00042 0.00118 0.00039
Ti14 0.00041 0.00142 0.00999
Ti15 0.00020 -0.00019 0.00057
Ti16 -0.00165 -0.00115 -0.00134
Ti17 -0.00095 0.00049 0.00094
Ti18 -0.00065 -0.00115 0.00233
Ba1 -0.00241 -0.00030 0.00061
Ba2 0.00005 -0.00034 -0.00017
Ba3 0.00018 0.00020 0.00027
Ba4 -0.00035 0.00362 -0.00207
Ba5 0.00084 0.00329 -0.00040
Ba6 0.00035 -0.00014 -0.00033
Ba7 -0.00179 0.00008 0.00114
Ba8 0.00000 0.00047 -0.00052
Ba9 -0.00007 -0.00002 0.00104
Ba10 -0.00051 -0.00294 -0.00093
Ba11 0.00010 -0.00058 0.00020
Ba12 0.00127 -0.00048 -0.00040
Ba13 -0.00171 0.00012 0.00065
Ba14 0.00340 0.00069 0.00476
Ba15 0.00013 -0.00006 -0.00003
Ba16 0.00179 0.00103 -0.00051
Ba17 0.00025 -0.00128 -0.00133
Ba18 0.00010 0.00030 0.00305
Ba19 0.00022 -0.00031 0.00068
Ba20 -0.00207 -0.01039 -0.05099
Ba21 -0.00089 0.00105 -0.00011
Ba22 0.00096 0.00114 -0.00195
Ba23 0.00047 -0.00033 0.00078
Ba24 -0.00018 0.00027 0.00066

Ba20 moved by -0.00254 -0.00424 -0.01416
Si1 0.00184 0.00209 -0.00056
Si2 -0.00035 0.00046 0.00024
Si3 0.00033 -0.00034 -0.00037
Si4 -0.00018 -0.00258 0.00102
Si5 0.00023 0.00021 -0.00029
Si6 0.00027 -0.00040 0.00029
Si7 0.00029 0.00077 0.00037
Si8 -0.00105 -0.00072 -0.00012
Si9 -0.00003 0.00045 0.00011
Si10 0.00158 -0.00111 -0.00164
Si11 0.00632 -0.00478 -0.00886
Si12 -0.00081 0.00042 -0.00020
Si13 -0.00070 0.00021 0.00108
Si14 -0.00532 -0.00129 -0.01059
Si15 -0.00019 -0.00082 0.00158
Si16 -0.00015 -0.00054 -0.00011
Si17 0.00247 0.00347 -0.00398
Si18 0.00120 0.00028 -0.00012
Ti1 0.00035 0.00070 -0.00091
Ti2 -0.00055 0.00119 0.00028
Ti3 0.00034 0.00075 0.00118
Ti4 -0.00081 0.00065 -0.00099
Ti5 0.00030 0.00071 0.00113
Ti6 0.00038 -0.00068 0.00079
Ti7 0.00022 -0.00188 -0.00084
Ti8 -0.00021 0.00041 -0.00503
Ti9 -0.00103 -0.00154 -0.00139
Ti10 -0.00001 0.00051 -0.00307
Ti11 0.00055 -0.00108 -0.00191
Ti12 0.00106 -0.00005 -0.00117
Ti13 0.00208 0.00167 -0.00093
Ti14 0.00116 -0.00022 -0.01002
Ti15 -0.00007 -0.00069 0.00096
Ti16 -0.00098 0.00083 -0.00269
Ti17 -0.00002 -0.00170 0.00037
Ti18 -0.00139 0.00019 0.00246
Ba1 -0.00247 -0.00039 0.00105
Ba2 -0.00026 0.00046 0.00026
Ba3 -0.00008 0.00026 -0.00003
Ba4 0.00043 -0.00207 -0.00145
Ba5 0.00091 0.00330 -0.00029
Ba6 0.00098 -0.00164 0.00056
Ba7 -0.00188 0.00008 0.00088
Ba8 -0.00033 0.00080 -0.00007
Ba9 0.00044 0.00042 0.00168
Ba10 -0.00064 -0.00300 -0.00075
Ba11 0.00054 -0.00050 -0.00006
Ba12 -0.00155 -0.00077 -0.00129
Ba13 -0.00174 0.00040 0.00079
Ba14 -0.00368 -0.00053 -0.00377
Ba15 0.00049 -0.00005 -0.00014
Ba16 -0.00143 -0.00070 -0.00114
Ba17 0.00032 -0.00090 -0.00149
Ba18 0.00061 -0.00061 0.00085
Ba19 0.00012 -0.00042 0.00064
Ba20 0.00173 0.00961 0.05049
Ba21 -0.00070 0.00107 0.00011
Ba22 0.00106 0.00151 -0.00154
Ba23 0.00019 -0.00053 0.00090
Ba24 -0.00021 -0.00132 -0.00231

Ba21 moved by 0.01494 0.00002 0.00136
Si1 0.00988 0.00645 0.00725
Si2 -0.00048 0.00015 -0.00017
Si3 0.00030 -0.00034 -0.00047
Si4 -0.00029 -0.00258 0.00088
Si5 0.00017 0.00024 -0.00007
Si6 0.00014 -0.00053 0.00037
Si7 0.00011 0.00081 0.00039
Si8 -0.00067 -0.00009 0.00034
Si9 -0.00002 -0.00005 -0.00048
Si10 0.00240 -0.00219 -0.00052
Si11 0.00009 0.00071 0.00128
Si12 -0.00041 0.00022 0.00009
Si13 -0.00079 0.00017 0.00126
Si14 0.00044 0.00011 0.00042
Si15 -0.00005 -0.00051 0.00084
Si16 -0.00011 -0.00039 -0.00027
Si17 -0.00035 -0.00034 0.00011
Si18 0.00092 0.00027 0.00006
Ti1 0.00014 0.00053 -0.00033
Ti2 -0.00021 0.00117 0.00056
Ti3 0.00051 0.00060 0.00126
Ti4 -0.00085 0.00058 -0.00125
Ti5 0.00047 0.00056 0.00121
Ti6 0.00051 -0.00037 0.00053
Ti7 0.00013 -0.00145 -0.00063
Ti8 0.00054 -0.00032 -0.00052
Ti9 -0.00040 -0.00093 -0.00068
Ti10 -0.00021 0.00071 -0.00109
Ti11 -0.00004 0.00001 -0.00061
Ti12 0.00063 0.00054 -0.00042
Ti13 0.00126 0.00149 -0.00024
Ti14 0.00082 0.00062 0.00016
Ti15 0.00006 -0.00042 0.00071
Ti16 -0.00110 -0.00016 -0.00198
Ti17 -0.00031 -0.00063 0.00089
Ti18 -0.00102 -0.00048 0.00232
Ba1 -0.00189 -0.00052 0.00082
Ba2 -0.00127 -0.00066 0.00016
Ba3 -0.00001 0.00024 0.00027
Ba4 0.00011 0.00101 -0.00164
Ba5 0.00320 0.00330 -0.00273
Ba6 0.02023 -0.00072 0.00142
Ba7 -0.00187 0.00007 0.00122
Ba8 -0.00011 0.00040 -0.00103
Ba9 0.00007 0.00078 0.00174
Ba10 -0.00296 -0.00504 0.00121
Ba11 0.00026 -0.00060 0.00012
Ba12 0.00018 -0.00068 -0.00099
Ba13 -0.00145 0.00090 0.00022
Ba14 0.00487 -0.00185 0.00089
Ba15 0.00034 -0.00001 -0.00011
Ba16 0.00008 -0.00017 0.00100
Ba17 0.00041 -0.00110 -0.00145
Ba18 -0.00120 0.00115 0.00144
Ba19 0.00021 -0.00036 0.00067
Ba20 -0.00025 -0.00013 -0.00111
Ba21 -0.03319 -0.00107 -0.01064
Ba22 0.00126 0.00188 -0.00062
Ba23 0.00032 -0.00036 0.00075
Ba24 0.00045 -0.00058 -0.00285

Ba21 moved by -0.01494 -0.00002 -0.00136
Si1 -0.00665 -0.00263 -0.00782
Si2 -0.00027 0.00010 -0.00015
Si3 0.00028 -0.00036 -0.00047
Si4 -0.00002 -0.00258 0.00108
Si5 0.00009 0.00045 -0.00018
Si6 0.00012 -0.00049 0.00035
Si7 0.00015 0.00086 0.00043
Si8 0.00008 -0.00033 -0.00004
Si9 -0.00008 -0.00007 -0.00034
Si10 0.00065 -0.00060 -0.00239
Si11 0.00000 0.00033 0.00190
Si12 -0.00041 0.00031 -0.00005
Si13 -0.00064 0.00040 0.00101
Si14 0.00065 0.00032 0.00022
Si15 -0.00008 -0.00050 0.00090
Si16 -0.00019 -0.00041 -0.00014
Si17 -0.00030 -0.00053 0.00052
Si18 0.00096 0.00019 -0.00002
Ti1 0.00038 0.00049 -0.00052
Ti2 -0.00018 0.00106 0.00006
Ti3 0.00045 0.00037 0.00138
Ti4 -0.00085 0.00067 -0.00144
Ti5 0.00023 0.00062 0.00124
Ti6 0.00056 -0.00033 0.00035
Ti7 0.00025 -0.00133 -0.00128
Ti8 0.00071 -0.00028 0.00002
Ti9 -0.00024 -0.00091 -0.00055
Ti10 -0.00006 0.00063 -0.00117
Ti11 -0.00011 0.00025 -0.00106
Ti12 0.00082 0.00077 -0.00059
Ti13 0.00123 0.00135 -0.00027
Ti14 0.00074 0.00059 -0.00011
Ti15 0.00007 -0.00046 0.00082
Ti16 -0.00155 -0.00016 -0.00202
Ti17 -0.00065 -0.00056 0.00041
Ti18 -0.00102 -0.00049 0.00250
Ba1 -0.00299 -0.00017 0.00084
Ba2 0.00105 0.00083 -0.00005
Ba3 0.00011 0.00022 -0.00004
Ba4 -0.00002 0.00054 -0.00185
Ba5 -0.00146 0.00329 0.00207
Ba6 -0.01894 -0.00119 -0.00117
Ba7 -0.00179 0.00009 0.00079
Ba8 -0.00023 0.00087 0.00043
Ba9 0.00030 -0.00036 0.00097
Ba10 0.00179 -0.00087 -0.00292
Ba11 0.00038 -0.00047 0.00002
Ba12 -0.00052 -0.00055 -0.00069
Ba13 -0.00201 -0.00038 0.00122
Ba14 -0.00523 0.00207 -0.00002
Ba15 0.00028 -0.00011 -0.00006
Ba16 0.00027 0.00048 -0.00266
Ba17 0.00016 -0.00108 -0.00137
Ba18 0.00191 -0.00149 0.00241
Ba19 0.00013 -0.00037 0.00065
Ba20 -0.00005 -0.00088 -0.00070
Ba21 0.03149 0.00303 0.01026
Ba22 0.00076 0.00080 -0.00285
Ba23 0.00035 -0.00050 0.00091
Ba24 -0.00085 -0.00051 0.00120

Ba21 moved by 0.00016 0.01495 0.00123
Si1 0.00412 0.00542 0.00363
Si2 -0.00043 -0.00002 -0.00022
Si3 0.00030 -0.00046 -0.00048
Si4 -0.00007 -0.00270 0.00098
Si5 -0.00004 0.00041 0.00001
Si6 0.00014 -0.00046 0.00031
Si7 0.00019 0.00083 0.00039
Si8 -0.00022 -0.00026 0.00031
Si9 -0.00006 -0.00001 -0.00041
Si10 0.00165 0.00089 -0.00194
Si11 0.00008 0.00042 0.00166
Si12 -0.00040 0.00028 0.00004
Si13 -0.00076 0.00022 0.00113
Si14 0.00041 0.00026 0.00020
Si15 -0.00005 -0.00046 0.00086
Si16 -0.00013 -0.00026 -0.00024
Si17 -0.00029 -0.00040 0.00025
Si18 0.00093 0.00025 0.00007
Ti1 0.00021 0.00052 -0.00048
Ti2 -0.00012 0.00123 0.00037
Ti3 0.00043 0.00051 0.00136
Ti4 -0.00081 0.00060 -0.00132
Ti5 0.00043 0.00050 0.00112
Ti6 0.00054 -0.00039 0.00048
Ti7 0.00026 -0.00137 -0.00068
Ti8 0.00074 -0.00005 -0.00049
Ti9 -0.00034 -0.00092 -0.00063
Ti10 -0.00016 0.00062 -0.00124
Ti11 -0.00033 0.00021 -0.00108
Ti12 0.00072 0.00074 -0.00052
Ti13 0.00126 0.00143 -0.00025
Ti14 0.00075 0.00051 0.00011
Ti15 0.00010 -0.00049 0.00065
Ti16 -0.00121 -0.00035 -0.00203
Ti17 -0.00054 -0.00065 0.00084
Ti18 -0.00115 -0.00048 0.00231
Ba1 -0.00263 0.00010 0.00058
Ba2 -0.00107 0.00739 0.00117
Ba3 0.00002 0.00014 0.00018
Ba4 0.00018 0.00079 -0.00185
Ba5 0.00161 0.00311 -0.00074
Ba6 0.00099 -0.00228 0.00058
Ba7 -0.00194 0.00001 0.00109
Ba8 -0.00042 0.00064 -0.00107
Ba9 0.00055 -0.00007 0.00192
Ba10 -0.00205 -0.00415 -0.00408
Ba11 0.00030 -0.00046 0.00018
Ba12 0.00015 -0.00122 -0.00003
Ba13 -0.00154 0.00070 0.00034
Ba14 -0.00209 0.00390 0.00012
Ba15 0.00034 -0.00002 0.00004
Ba16 0.00021 0.00049 -0.00150
Ba17 0.00045 -0.00130 -0.00111
Ba18 0.00159 0.00697 0.00444
Ba19 0.00021 -0.00030 0.00058
Ba20 0.00011 0.00010 -0.00117
Ba21 -0.00369 -0.02131 -0.00391
Ba22 0.00233 0.00150 -0.00189
Ba23 0.00051 -0.00049 0.00075
Ba24 -0.00024 -0.00032 0.00029

Ba21 moved by -0.00016 -0.01495 -0.00123
Si1 -0.00108 -0.00175 -0.00445
Si2 -0.00032 0.00026 -0.00008
Si3 0.00027 -0.00024 -0.00045
Si4 -0.00024 -0.00247 0.00099
Si5 0.00030 0.00027 -0.00026
Si6 0.00012 -0.00055 0.00041
Si7 0.00007 0.00085 0.00043
Si8 -0.00038 -0.00017 -0.00002
Si9 -0.00004 -0.00010 -0.00042
Si10 0.00136 -0.00382 -0.00087
Si11 0.00001 0.00062 0.00152
Si12 -0.00042 0.00024 0.00000
Si13 -0.00067 0.00035 0.00114
Si14 0.00068 0.00017 0.00044
Si15 -0.00008 -0.00056 0.00089
Si16 -0.00017 -0.00053 -0.00017
Si17 -0.00036 -0.00048 0.00038
Si18 0.00095 0.00021 -0.00002
Ti1 0.00031 0.00050 -0.00038
Ti2 -0.00026 0.00101 0.00025
Ti3 0.00053 0.00046 0.00128
Ti4 -0.00089 0.00065 -0.00138
Ti5 0.00027 0.00067 0.00133
Ti6 0.00052 -0.00030 0.00041
Ti7 0.00012 -0.00140 -0.00123
Ti8 0.00051 -0.00055 -0.00001
Ti9 -0.00030 -0.00092 -0.00060
Ti10 -0.00012 0.00072 -0.00101
Ti11 0.00017 0.00005 -0.00059
Ti12 0.00074 0.00057 -0.00049
Ti13 0.00123 0.00141 -0.00026
Ti14 0.00081 0.00070 -0.00006
Ti15 0.00004 -0.00039 0.00088
Ti16 -0.00144 0.00003 -0.00198
Ti17 -0.00043 -0.00055 0.00046
Ti18 -0.00090 -0.00049 0.00251
Ba1 -0.00224 -0.00078 0.00109
Ba2 0.00088 -0.00740 -0.00108
Ba3 0.00008 0.00032 0.00006
Ba4 -0.00010 0.00076 -0.00164
Ba5 0.00016 0.00349 0.00003
Ba6 0.00032 0.00051 -0.00037
Ba7 -0.00173 0.00015 0.00091
Ba8 0.00009 0.00063 0.00047
Ba9 -0.00019 0.00048 0.00080
Ba10 0.00088 -0.00174 0.00236
Ba11 0.00035 -0.00061 -0.00005
Ba12 -0.00049 0.00000 -0.00165
Ba13 -0.00193 -0.00019 0.00111
Ba14 0.00175 -0.00370 0.00076
Ba15 0.00029 -0.00009 -0.00021
Ba16 0.00016 -0.00019 -0.00015
Ba17 0.00013 -0.00088 -0.00173
Ba18 -0.00084 -0.00714 -0.00052
Ba19 0.00013 -0.00043 0.00074
Ba20 -0.00040 -0.00111 -0.00066
Ba21 0.00207 0.02345 0.00371
Ba22 -0.00030 0.00116 -0.00159
Ba23 0.00016 -0.00036 0.00093
Ba24 -0.00016 -0.00077 -0.00196

Ba21 moved by 0.00254 0.00424 0.01416
Si1 0.01020 0.00775 0.01084
Si2 -0.00042 0.00008 -0.00042
Si3 0.00040 -0.00037 -0.00056
Si4 -0.00006 -0.00270 0.00111
Si5 -0.00012 0.00046 0.00034
Si6 0.00018 -0.00044 0.00028
Si7 0.00019 0.00086 0.00042
Si8 -0.00036 -0.00034 0.00064
Si9 -0.00004 -0.00008 -0.00043
Si10 0.00152 -0.00173 0.00090
Si11 -0.00017 0.00033 0.00156
Si12 -0.00048 0.00024 -0.00001
Si13 -0.00075 0.00033 0.00122
Si14 0.00032 0.00019 0.00058
Si15 -0.00011 -0.00054 0.00093
Si16 -0.00020 -0.00032 -0.00026
Si17 -0.00032 -0.00033 0.00028
Si18 0.00099 0.00032 0.00001
Ti1 0.00008 0.00054 -0.00032
Ti2 -0.00018 0.00106 0.00049
Ti3 0.00038 0.00046 0.00130
Ti4 -0.00085 0.00053 -0.00113
Ti5 0.00050 0.00047 0.00098
Ti6 0.00051 -0.00045 0.00056
Ti7 0.00031 -0.00142 -0.00063
Ti8 0.00069 0.00002 -0.00007
Ti9 -0.00035 -0.00094 -0.00058
Ti10 -0.00030 0.00078 -0.00135
Ti11 -0.00003 0.00001 -0.00109
Ti12 0.00071 0.00090 -0.00038
Ti13 0.00121 0.00156 -0.00019
Ti14 0.00085 0.00063 -0.00005
Ti15 0.00008 -0.00054 0.00060
Ti16 -0.00148 0.00000 -0.00201
Ti17 -0.00051 -0.00096 0.00106
Ti18 -0.00109 -0.00058 0.00233
Ba1 -0.00240 -0.00013 0.00111
Ba2 -0.00026 0.00283 -0.00013
Ba3 0.00003 0.00014 0.00020
Ba4 0.00022 0.00079 -0.00155
Ba5 -0.00102 0.00298 0.00215
Ba6 0.00541 -0.00142 -0.00137
Ba7 -0.00179 0.00002 0.00118
Ba8 -0.00039 0.00032 -0.00145
Ba9 0.00011 0.00036 0.00182
Ba10 0.00032 -0.00720 0.00604
Ba11 0.00014 -0.00051 0.00019
Ba12 0.00003 -0.00027 -0.00082
Ba13 -0.00226 0.00007 0.00104
Ba14 0.00049 0.00097 0.00103
Ba15 0.00028 -0.00011 -0.00015
Ba16 0.00248 -0.00084 0.00244
Ba17 0.00060 -0.00101 -0.00135
Ba18 0.00027 0.00368 0.00257
Ba19 0.00017 -0.00036 0.00063
Ba20 -0.00059 -0.00132 -0.00072
Ba21 -0.01436 -0.00693 -0.03003
Ba22 0.00258 0.00135 -0.00158
Ba23 0.00031 -0.00044 0.00056
Ba24 -0.00171 0.00129 0.00122

Ba21 moved by -0.00254 -0.00424 -0.01416
Si1 -0.00670 -0.00380 -0.01122
Si2 -0.00033 0.00016 0.00011
Si3 0.00017 -0.00034 -0.00037
Si4 -0.00025 -0.00247 0.00086
Si5 0.00039 0.00023 -0.00059
Si6 0.00008 -0.00057 0.00043
Si7 0.00007 0.00082 0.00040
Si8 -0.00024 -0.00008 -0.00035
Si9 -0.00006 -0.00004 -0.00040
Si10 0.00160 -0.00106 -0.00379
Si11 0.00026 0.00072 0.00163
Si12 -0.00034 0.00028 0.00005
Si13 -0.00068 0.00024 0.00105
Si14 0.00077 0.00025 0.00006
Si15 -0.00003 -0.00048 0.00082
Si16 -0.00011 -0.00048 -0.00015
Si17 -0.00033 -0.00055 0.00035
Si18 0.00088 0.00015 0.00004
Ti1 0.00044 0.00048 -0.00053
Ti2 -0.00021 0.00118 0.00013
Ti3 0.00058 0.00051 0.00134
Ti4 -0.00085 0.00072 -0.00155
Ti5 0.00019 0.00071 0.00147
Ti6 0.00056 -0.00024 0.00033
Ti7 0.00007 -0.00137 -0.00130
Ti8 0.00057 -0.00062 -0.00044
Ti9 -0.00029 -0.00090 -0.00066
Ti10 0.00003 0.00055 -0.00091
Ti11 -0.00013 0.00026 -0.00057
Ti12 0.00074 0.00041 -0.00062
Ti13 0.00128 0.00128 -0.00033
Ti14 0.00071 0.00058 0.00011
Ti15 0.00005 -0.00034 0.00094
Ti16 -0.00117 -0.00032 -0.00199
Ti17 -0.00044 -0.00024 0.00023
Ti18 -0.00096 -0.00039 0.00249
Ba1 -0.00246 -0.00055 0.00059
Ba2 0.00004 -0.00271 0.00025
Ba3 0.00007 0.00031 0.00003
Ba4 -0.00013 0.00077 -0.00194
Ba5 0.00275 0.00361 -0.00283
Ba6 -0.00412 -0.00034 0.00161
Ba7 -0.00188 0.00014 0.00083
Ba8 0.00005 0.00094 0.00085
Ba9 0.00027 0.00005 0.00090
Ba10 -0.00148 0.00121 -0.00767
Ba11 0.00050 -0.00056 -0.00005
Ba12 -0.00037 -0.00096 -0.00087
Ba13 -0.00120 0.00046 0.00040
Ba14 -0.00081 -0.00082 -0.00014
Ba15 0.00034 0.00000 -0.00002
Ba16 -0.00217 0.00118 -0.00418
Ba17 -0.00002 -0.00117 -0.00147
Ba18 0.00046 -0.00400 0.00126
Ba19 0.00018 -0.00038 0.00069
Ba20 0.00030 0.00032 -0.00109
Ba21 0.01220 0.00878 0.02945
Ba22 -0.00054 0.00131 -0.00189
Ba23 0.00036 -0.00042 0.00111
Ba24 0.00136 -0.00241 -0.00292

Ba22 moved by 0.01494 0.00002 0.00136
Si1 0.00471 0.00166 -0.00116
Si2 -0.00038 0.00013 -0.00012
Si3 0.00047 -0.00038 -0.00032
Si4 0.00115 -0.00240 0.00145
Si5 0.00016 0.00033 -0.00018
Si6 0.00026 -0.00061 0.00048
Si7 0.00054 0.00052 0.00037
Si8 -0.00039 -0.00025 0.00016
Si9 0.00001 -0.00009 -0.00038
Si10 0.00162 -0.00111 -0.00151
Si11 0.00009 0.00053 0.00160
Si12 -0.00045 0.00027 -0.00003
Si13 -0.00039 0.00070 0.00104
Si14 0.00044 0.00028 0.00042
Si15 0.00002 -0.00054 0.00091
Si16 0.00001 -0.00058 -0.00031
Si17 -0.00034 -0.00049 0.00034
Si18 0.00076 0.00041 0.00008
Ti1 0.00024 0.00066 -0.00046
Ti2 -0.00005 0.00109 0.00034
Ti3 0.00042 0.00067 0.00159
Ti4 -0.00073 0.00055 -0.00132
Ti5 0.00015 0.00070 0.00115
Ti6 0.00049 -0.00047 0.00042
Ti7 0.00014 -0.00130 -0.00109
Ti8 0.00051 -0.00032 -0.00035
Ti9 -0.00025 -0.00091 -0.00042
Ti10 -0.00017 0.00063 -0.00111
Ti11 -0.00023 0.00008 -0.00085
Ti12 0.00069 0.00057 -0.00055
Ti13 0.00137 0.00133 -0.00038
Ti14 0.00077 0.00077 -0.00007
Ti15 -0.00006 -0.00040 0.00083
Ti16 -0.00125 -0.00010 -0.00195
Ti17 -0.00020 -0.00048 0.00077
Ti18 -0.00091 -0.00048 0.00261
Ba1 0.01557 0.00532 0.00145
Ba2 -0.00079 -0.00002 -0.00001
Ba3 -0.00006 0.00038 -0.00071
Ba4 0.00008 0.00081 -0.00170
Ba5 -0.00065 0.00007 -0.00140
Ba6 0.00082 -0.00119 0.00036
Ba7 -0.00188 0.00021 0.00066
Ba8 -0.00020 0.00065 -0.00031
Ba9 0.00097 0.00019 0.00136
Ba10 -0.00047 -0.00320 -0.00094
Ba11 -0.00128 -0.00006 0.00428
Ba12 -0.00017 -0.00061 -0.00088
Ba13 -0.00187 -0.00003 0.00080
Ba14 -0.00145 -0.00044 0.00112
Ba15 0.00063 -0.00015 -0.00005
Ba16 0.00028 0.00006 -0.00104
Ba17 0.00166 -0.00173 -0.00120
Ba18 0.00362 -0.00040 0.00251
Ba19 0.00039 -0.00134 -0.00088
Ba20 -0.00014 -0.00056 -0.00096
Ba21 -0.00055 0.00225 0.00125
Ba22 -0.02367 -0.00020 -0.00585
Ba23 0.00006 -0.00037 0.00117
Ba24 -0.00014 -0.00061 -0.00107

Ba22 moved by -0.01494 -0.00002 -0.00136
Si1 -0.00183 0.00194 0.00020
Si2 -0.00038 0.00012 -0.00019
Si3 0.00011 -0.00033 -0.00062
Si4 -0.00147 -0.00278 0.00051
Si5 0.00011 0.00035 -0.00007
Si6 0.00000 -0.00039 0.00023
Si7 -0.00030 0.00116 0.00046
Si8 -0.00021 -0.00018 0.00013
Si9 -0.00011 -0.00003 -0.00044
Si10 0.00146 -0.00168 -0.00139
Si11 0.00000 0.00051 0.00158
Si12 -0.00037 0.00026 0.00008
Si13 -0.00104 -0.00013 0.00124
Si14 0.00065 0.00016 0.00023
Si15 -0.00016 -0.00048 0.00083
Si16 -0.00032 -0.00020 -0.00010
Si17 -0.00031 -0.00039 0.00029
Si18 0.00112 0.00006 -0.00003
Ti1 0.00028 0.00036 -0.00040
Ti2 -0.00033 0.00114 0.00029
Ti3 0.00054 0.00031 0.00105
Ti4 -0.00098 0.00071 -0.00138
Ti5 0.00055 0.00047 0.00131
Ti6 0.00057 -0.00023 0.00047
Ti7 0.00024 -0.00148 -0.00082
Ti8 0.00074 -0.00029 -0.00015
Ti9 -0.00038 -0.00092 -0.00082
Ti10 -0.00011 0.00070 -0.00115
Ti11 0.00008 0.00019 -0.00084
Ti12 0.00076 0.00074 -0.00046
Ti13 0.00112 0.00150 -0.00013
Ti14 0.00078 0.00042 0.00013
Ti15 0.00019 -0.00048 0.00070
Ti16 -0.00139 -0.00022 -0.00205
Ti17 -0.00076 -0.00071 0.00052
Ti18 -0.00114 -0.00049 0.00221
Ba1 -0.02066 -0.00624 0.00025
Ba2 0.00057 0.00014 0.00011
Ba3 0.00016 0.00008 0.00095
Ba4 0.00001 0.00074 -0.00179
Ba5 0.00237 0.00656 0.00074
Ba6 0.00050 -0.00058 -0.00014
Ba7 -0.00178 -0.00005 0.00134
Ba8 -0.00013 0.00062 -0.00029
Ba9 -0.00060 0.00021 0.00137
Ba10 -0.00068 -0.00275 -0.00073
Ba11 0.00191 -0.00104 -0.00418
Ba12 -0.00016 -0.00062 -0.00080
Ba13 -0.00159 0.00055 0.00064
Ba14 0.00112 0.00062 -0.00021
Ba15 -0.00001 0.00005 -0.00012
Ba16 0.00007 0.00024 -0.00062
Ba17 -0.00109 -0.00039 -0.00162
Ba18 -0.00287 0.00008 0.00129
Ba19 -0.00005 0.00061 0.00221
Ba20 -0.00016 -0.00045 -0.00084
Ba21 -0.00103 -0.00014 -0.00127
Ba22 0.02601 0.00307 0.00241
Ba23 0.00061 -0.00048 0.00050
Ba24 -0.00025 -0.00049 -0.00059

Ba22 moved by 0.00016 0.01495 0.00123
Si1 0.00012 0.00374 -0.00125
Si2 -0.00042 0.00007 -0.00010
Si3 0.00024 -0.00022 -0.00043
Si4 0.00059 -0.00070 -0.00038
Si5 0.00011 0.00032 -0.00009
Si6 0.00000 -0.00072 0.00052
Si7 0.00027 0.00125 0.00064
Si8 -0.00026 -0.00018 0.00013
Si9 -0.00001 -0.00006 -0.00060
Si10 0.00209 -0.00043 -0.00238
Si11 -0.00003 0.00050 0.00162
Si12 -0.00040 0.00023 -0.00005
Si13 -0.00055 0.00069 0.00179
Si14 0.00054 0.00024 0.00037
Si15 -0.00007 -0.00042 0.00104
Si16 0.00004 -0.00041 -0.00019
Si17 -0.00035 -0.00045 0.00025
Si18 0.00094 0.00024 0.00002
Ti1 0.00018 0.00049 -0.00048
Ti2 -0.00026 0.00109 0.00042
Ti3 0.00055 0.00066 0.00120
Ti4 -0.00049 0.00058 -0.00178
Ti5 0.00038 0.00061 0.00152
Ti6 0.00038 -0.00024 0.00034
Ti7 0.00027 -0.00136 -0.00099
Ti8 0.00050 -0.00035 -0.00016
Ti9 -0.00053 -0.00075 -0.00062
Ti10 -0.00012 0.00064 -0.00134
Ti11 0.00004 0.00017 -0.00074
Ti12 0.00061 0.00062 -0.00044
Ti13 0.00111 0.00127 -0.00032
Ti14 0.00069 0.00070 0.00022
Ti15 0.00002 -0.00050 0.00082
Ti16 -0.00128 -0.00008 -0.00201
Ti17 -0.00030 -0.00053 0.00066
Ti18 -0.00100 -0.00060 0.00203
Ba1 0.00086 -0.00041 0.00076
Ba2 -0.00008 -0.00084 0.00063
Ba3 0.00042 0.00043 0.00006
Ba4 0.00000 0.00080 -0.00174
Ba5 -0.00116 0.01334 0.00118
Ba6 0.00081 -0.00108 -0.00024
Ba7 -0.00158 -0.00060 0.00155
Ba8 -0.00011 0.00059 -0.00026
Ba9 0.00050 0.00302 -0.00097
Ba10 -0.00046 -0.00366 -0.00103
Ba11 0.00141 -0.00042 0.00464
Ba12 -0.00010 -0.00069 -0.00091
Ba13 -0.00166 0.00221 0.00151
Ba14 -0.00070 -0.00030 0.00273
Ba15 0.00069 -0.00050 -0.00100
Ba16 0.00027 0.00013 -0.00077
Ba17 -0.00132 -0.00013 -0.00145
Ba18 0.00096 0.00040 0.00255
Ba19 -0.00116 -0.00026 0.00068
Ba20 -0.00015 -0.00052 -0.00111
Ba21 -0.00015 0.00123 -0.00013
Ba22 -0.00076 -0.01826 -0.00614
Ba23 0.00017 -0.00010 0.00110
Ba24 -0.00032 -0.00049 -0.00089

Ba22 moved by -0.00016 -0.01495 -0.00123
Si1 0.00277 -0.00025 0.00018
Si2 -0.00033 0.00017 -0.00020
Si3 0.00034 -0.00048 -0.00051
Si4 -0.00093 -0.00447 0.00242
Si5 0.00016 0.00036 -0.00016
Si6 0.00026 -0.00029 0.00020
Si7 -0.00003 0.00042 0.00020
Si8 -0.00034 -0.00024 0.00017
Si9 -0.00009 -0.00006 -0.00023
Si10 0.00099 -0.00233 -0.00052
Si11 0.00012 0.00054 0.00156
Si12 -0.00042 0.00029 0.00009
Si13 -0.00088 -0.00012 0.00048
Si14 0.00055 0.00020 0.00028
Si15 -0.00007 -0.00059 0.00071
Si16 -0.00034 -0.00039 -0.00022
Si17 -0.00030 -0.00043 0.00038
Si18 0.00094 0.00023 0.00003
Ti1 0.00033 0.00053 -0.00037
Ti2 -0.00012 0.00114 0.00020
Ti3 0.00040 0.00031 0.00144
Ti4 -0.00122 0.00066 -0.00092
Ti5 0.00032 0.00056 0.00093
Ti6 0.00068 -0.00046 0.00055
Ti7 0.00010 -0.00142 -0.00093
Ti8 0.00075 -0.00025 -0.00035
Ti9 -0.00011 -0.00109 -0.00061
Ti10 -0.00015 0.00070 -0.00092
Ti11 -0.00019 0.00010 -0.00094
Ti12 0.00084 0.00070 -0.00057
Ti13 0.00138 0.00157 -0.00019
Ti14 0.00086 0.00051 -0.00016
Ti15 0.00011 -0.00039 0.00071
Ti16 -0.00137 -0.00024 -0.00199
Ti17 -0.00066 -0.00067 0.00063
Ti18 -0.00104 -0.00037 0.00279
Ba1 -0.00572 -0.00022 0.00092
Ba2 -0.00013 0.00096 -0.00051
Ba3 -0.00032 0.00002 0.00018
Ba4 0.00008 0.00075 -0.00175
Ba5 0.00293 -0.00696 -0.00189
Ba6 0.00052 -0.00070 0.00046
Ba7 -0.00210 0.00075 0.00044
Ba8 -0.00022 0.00069 -0.00034
Ba9 -0.00010 -0.00255 0.00364
Ba10 -0.00069 -0.00230 -0.00064
Ba11 -0.00079 -0.00069 -0.00453
Ba12 -0.00023 -0.00055 -0.00077
Ba13 -0.00178 -0.00161 -0.00004
Ba14 0.00035 0.00050 -0.00178
Ba15 -0.00007 0.00038 0.00082
Ba16 0.00008 0.00017 -0.00090
Ba17 0.00186 -0.00201 -0.00138
Ba18 -0.00021 -0.00073 0.00130
Ba19 0.00150 -0.00048 0.00065
Ba20 -0.00015 -0.00050 -0.00069
Ba21 -0.00144 0.00088 0.00010
Ba22 0.00287 0.02112 0.00273
Ba23 0.00050 -0.00075 0.00056
Ba24 -0.00007 -0.00062 -0.00077

Ba22 moved by 0.00254 0.00424 0.01416
Si1 0.00092 0.00367 0.00069
Si2 -0.00033 0.00015 -0.00017
Si3 0.00046 -0.00023 -0.00036
Si4 0.00018 -0.00404 0.00243
Si5 0.00017 0.00032 0.00003
Si6 -0.00017 -0.00084 0.00037
Si7 0.00063 0.00163 0.00043
Si8 -0.00020 -0.00012 0.00008
Si9 0.00002 -0.00005 -0.00056
Si10 0.00177 -0.00103 -0.00218
Si11 0.00002 0.00051 0.00159
Si12 -0.00052 0.00015 -0.00011
Si13 -0.00046 0.00101 0.00119
Si14 0.00047 0.00024 0.00047
Si15 0.00010 -0.00039 0.00111
Si16 0.00008 -0.00071 -0.00031
Si17 -0.00031 -0.00048 0.00026
Si18 0.00098 -0.00004 -0.00002
Ti1 0.00010 0.00050 -0.00053
Ti2 -0.00023 0.00116 0.00050
Ti3 0.00027 0.00067 0.00065
Ti4 -0.00086 0.00133 0.00030
Ti5 0.00045 0.00062 0.00112
Ti6 0.00046 -0.00027 0.00078
Ti7 0.00027 -0.00140 -0.00112
Ti8 0.00074 -0.00047 -0.00004
Ti9 -0.00068 -0.00080 -0.00068
Ti10 -0.00012 0.00056 -0.00136
Ti11 -0.00015 0.00023 -0.00071
Ti12 0.00048 0.00053 -0.00055
Ti13 0.00136 0.00134 -0.00039
Ti14 0.00084 0.00063 0.00002
Ti15 0.00027 -0.00029 0.00082
Ti16 -0.00128 -0.00011 -0.00200
Ti17 -0.00036 -0.00051 0.00077
Ti18 -0.00109 -0.00061 0.00245
Ba1 0.00167 -0.00006 -0.00078
Ba2 -0.00036 0.00018 -0.00017
Ba3 -0.00050 0.00053 -0.00008
Ba4 0.00000 0.00072 -0.00155
Ba5 -0.00018 0.00663 -0.00106
Ba6 0.00067 -0.00138 -0.00004
Ba7 -0.00170 0.00030 0.00096
Ba8 -0.00018 0.00060 -0.00030
Ba9 0.00033 -0.00063 0.00245
Ba10 -0.00021 -0.00357 -0.00072
Ba11 0.00422 0.00214 0.01023
Ba12 -0.00005 -0.00058 -0.00103
Ba13 -0.00194 0.00118 0.00149
Ba14 -0.00167 0.00057 0.00819
Ba15 0.00072 -0.00097 -0.00106
Ba16 0.00036 0.00007 -0.00095
Ba17 -0.00006 -0.00098 -0.00076
Ba18 0.00269 -0.00060 0.00457
Ba19 -0.00219 0.00017 0.00063
Ba20 -0.00046 -0.00043 -0.00113
Ba21 0.00044 0.00115 0.00016
Ba22 -0.00547 -0.00673 -0.02419
Ba23 -0.00008 -0.00061 0.00096
Ba24 -0.00028 -0.00054 -0.00080

Ba22 moved by -0.00254 -0.00424 -0.01416
Si1 0.00193 -0.00023 -0.00177
Si2 -0.00042 0.00009 -0.00014
Si3 0.00012 -0.00047 -0.00057
Si4 -0.00055 -0.00123 -0.00035
Si5 0.00010 0.00036 -0.00028
Si6 0.00043 -0.00017 0.00034
Si7 -0.00037 0.00006 0.00040
Si8 -0.00040 -0.00031 0.00022
Si9 -0.00011 -0.00007 -0.00027
Si10 0.00132 -0.00177 -0.00072
Si11 0.00007 0.00053 0.00159
Si12 -0.00030 0.00038 0.00015
Si13 -0.00096 -0.00044 0.00108
Si14 0.00062 0.00020 0.00018
Si15 -0.00023 -0.00062 0.00063
Si16 -0.00038 -0.00009 -0.00011
Si17 -0.00034 -0.00039 0.00037
Si18 0.00090 0.00050 0.00007
Ti1 0.00042 0.00052 -0.00033
Ti2 -0.00016 0.00107 0.00011
Ti3 0.00069 0.00031 0.00199
Ti4 -0.00084 -0.00006 -0.00300
Ti5 0.00025 0.00056 0.00135
Ti6 0.00060 -0.00043 0.00011
Ti7 0.00010 -0.00138 -0.00080
Ti8 0.00051 -0.00013 -0.00046
Ti9 0.00003 -0.00105 -0.00056
Ti10 -0.00016 0.00077 -0.00090
Ti11 0.00000 0.00004 -0.00097
Ti12 0.00097 0.00077 -0.00045
Ti13 0.00113 0.00149 -0.00012
Ti14 0.00072 0.00057 0.00004
Ti15 -0.00013 -0.00060 0.00071
Ti16 -0.00137 -0.00021 -0.00201
Ti17 -0.00060 -0.00068 0.00053
Ti18 -0.00096 -0.00036 0.00237
Ba1 -0.00654 -0.00062 0.00247
Ba2 0.00015 -0.00005 0.00028
Ba3 0.00060 -0.00008 0.00032
Ba4 0.00009 0.00084 -0.00194
Ba5 0.00192 0.00000 0.00041
Ba6 0.00066 -0.00039 0.00025
Ba7 -0.00196 -0.00015 0.00105
Ba8 -0.00015 0.00068 -0.00029
Ba9 0.00004 0.00104 0.00027
Ba10 -0.00094 -0.00238 -0.00096
Ba11 -0.00349 -0.00316 -0.00992
Ba12 -0.00029 -0.00065 -0.00064
Ba13 -0.00152 -0.00064 -0.00004
Ba14 0.00135 -0.00041 -0.00742
Ba15 -0.00009 0.00085 0.00088
Ba16 -0.00001 0.00023 -0.00071
Ba17 0.00063 -0.00119 -0.00205
Ba18 -0.00199 0.00029 -0.00078
Ba19 0.00250 -0.00090 0.00071
Ba20 0.00016 -0.00059 -0.00067
Ba21 -0.00204 0.00095 -0.00021
Ba22 0.00764 0.00962 0.02071
Ba23 0.00075 -0.00025 0.00070
Ba24 -0.00012 -0.00056 -0.00087

Ba23 moved by 0.01494 0.00002 0.00136
Si1 0.00154 0.00137 0.00009
Si2 -0.00054 0.00020 -0.00029
Si3 0.00001 -0.00055 0.00011
Si4 -0.00006 -0.00461 0.00087
Si5 0.00033 0.00020 -0.00025
Si6 0.00012 -0.00064 0.00077
Si7 0.00354 0.00549 0.00356
Si8 -0.00009 -0.00012 0.00042
Si9 -0.00075 -0.00089 0.00093
Si10 0.00255 -0.00091 -0.00105
Si11 0.00011 0.00067 0.00144
Si12 0.00040 0.00080 0.00065
Si13 0.00377 0.00790 0.00166
Si14 0.00027 0.00019 0.00016
Si15 0.00012 -0.00062 0.00093
Si16 0.00151 -0.00061 -0.00103
Si17 -0.00046 -0.00017 0.00008
Si18 0.00117 0.00064 -0.00027
Ti1 0.00080 0.00057 -0.00037
Ti2 -0.00013 0.00135 0.00009
Ti3 0.00084 0.00112 0.00180
Ti4 -0.00085 0.00068 -0.00142
Ti5 0.00059 0.00061 0.00128
Ti6 0.00110 -0.00025 -0.00140
Ti7 -0.00016 -0.00114 -0.00102
Ti8 0.00084 -0.00024 0.00052
Ti9 0.00021 -0.00152 -0.00022
Ti10 -0.00093 0.00099 -0.00081
Ti11 -0.00006 -0.00001 -0.00132
Ti12 0.00003 0.00030 -0.00008
Ti13 0.00440 0.00651 -0.00637
Ti14 0.00229 0.00159 -0.00111
Ti15 -0.00025 -0.00003 0.00149
Ti16 -0.00157 -0.00133 -0.00205
Ti17 -0.00050 -0.00096 0.00009
Ti18 -0.00264 0.00047 0.00199
Ba1 -0.00243 -0.00033 0.00096
Ba2 -0.00011 -0.00001 0.00001
Ba3 0.00058 -0.00295 -0.00237
Ba4 0.00001 0.00080 -0.00167
Ba5 0.00255 0.00375 -0.00129
Ba6 0.00045 -0.00076 0.00014
Ba7 0.01956 0.00132 0.00339
Ba8 -0.00018 0.00070 -0.00049
Ba9 0.00014 0.00004 0.00145
Ba10 -0.00228 -0.00399 0.00141
Ba11 0.00084 0.00000 0.00005
Ba12 -0.00002 -0.00068 -0.00085
Ba13 0.00007 -0.00123 0.00003
Ba14 -0.00016 0.00016 0.00040
Ba15 0.00198 -0.00520 0.00164
Ba16 0.00020 0.00009 -0.00081
Ba17 0.00013 -0.00182 -0.00188
Ba18 0.00034 -0.00003 0.00195
Ba19 0.00047 -0.00043 0.00084
Ba20 -0.00011 -0.00054 -0.00076
Ba21 -0.00080 0.00124 -0.00011
Ba22 0.00080 0.00122 -0.00209
Ba23 -0.03944 -0.00785 0.00091
Ba24 -0.00015 -0.00049 -0.00074

Ba23 moved by -0.01494 -0.00002 -0.00136
Si1 0.00143 0.00229 -0.00098
Si2 -0.00020 0.00004 -0.00002
Si3 0.00057 -0.00016 -0.00104
Si4 -0.00024 -0.00054 0.00110
Si5 -0.00007 0.00048 -0.00001
Si6 0.00014 -0.00037 -0.00006
Si7 -0.00329 -0.00380 -0.00278
Si8 -0.00052 -0.00031 -0.00012
Si9 0.00066 0.00078 -0.00175
Si10 0.00054 -0.00188 -0.00185
Si11 -0.00003 0.00038 0.00175
Si12 -0.00117 -0.00025 -0.00062
Si13 -0.00536 -0.00759 0.00056
Si14 0.00081 0.00026 0.00049
Si15 -0.00018 -0.00040 0.00087
Si16 -0.00180 -0.00019 0.00064
Si17 -0.00017 -0.00072 0.00054
Si18 0.00071 -0.00017 0.00032
Ti1 -0.00028 0.00046 -0.00049
Ti2 -0.00025 0.00089 0.00053
Ti3 0.00013 -0.00014 0.00085
Ti4 -0.00086 0.00056 -0.00129
Ti5 0.00012 0.00057 0.00118
Ti6 -0.00008 -0.00048 0.00227
Ti7 0.00054 -0.00162 -0.00090
Ti8 0.00040 -0.00037 -0.00103
Ti9 -0.00085 -0.00033 -0.00101
Ti10 0.00065 0.00035 -0.00144
Ti11 -0.00008 0.00028 -0.00034
Ti12 0.00141 0.00100 -0.00093
Ti13 -0.00192 -0.00377 0.00582
Ti14 -0.00074 -0.00037 0.00115
Ti15 0.00039 -0.00086 0.00004
Ti16 -0.00108 0.00099 -0.00193
Ti17 -0.00045 -0.00024 0.00119
Ti18 0.00059 -0.00146 0.00273
Ba1 -0.00245 -0.00036 0.00071
Ba2 -0.00010 0.00013 0.00010
Ba3 -0.00047 0.00344 0.00261
Ba4 0.00008 0.00076 -0.00182
Ba5 -0.00079 0.00285 0.00059
Ba6 0.00088 -0.00102 0.00008
Ba7 -0.02314 -0.00095 -0.00129
Ba8 -0.00015 0.00057 -0.00011
Ba9 0.00023 0.00038 0.00127
Ba10 0.00112 -0.00196 -0.00304
Ba11 -0.00018 -0.00108 0.00008
Ba12 -0.00031 -0.00056 -0.00083
Ba13 -0.00349 0.00173 0.00138
Ba14 -0.00017 0.00001 0.00049
Ba15 -0.00142 0.00507 -0.00180
Ba16 0.00014 0.00021 -0.00085
Ba17 0.00044 -0.00035 -0.00093
Ba18 0.00039 -0.00029 0.00189
Ba19 -0.00014 -0.00030 0.00048
Ba20 -0.00019 -0.00048 -0.00105
Ba21 -0.00078 0.00089 0.00010
Ba22 0.00122 0.00144 -0.00139
Ba23 0.04007 0.00717 0.00080
Ba24 -0.00024 -0.00061 -0.00092

Ba23 moved by 0.00016 0.01495 0.00123
Si1 0.00157 0.00148 -0.00003
Si2 -0.00040 0.00036 0.00003
Si3 0.00038 0.00095 0.00196
Si4 -0.00226 -0.00626 0.00066
Si5 0.00026 0.00024 -0.00035
Si6 0.00000 -0.00056 0.00002
Si7 0.00682 0.00969 0.00866
Si8 -0.00043 -0.00036 0.00027
Si9 0.00105 -0.00061 -0.00193
Si10 0.00147 -0.00168 -0.00088
Si11 0.00018 0.00041 0.00141
Si12 0.00003 0.00114 -0.00025
Si13 0.00512 0.00950 0.00201
Si14 0.00050 0.00043 0.00024
Si15 -0.00059 0.00062 0.00188
Si16 0.00272 -0.00008 0.00000
Si17 -0.00039 -0.00027 0.00017
Si18 0.00137 -0.00032 0.00013
Ti1 0.00050 0.00057 -0.00049
Ti2 -0.00016 0.00113 0.00074
Ti3 0.00036 0.00016 0.00144
Ti4 -0.00174 0.00218 -0.00022
Ti5 0.00053 0.00006 0.00121
Ti6 0.00069 -0.00115 0.00123
Ti7 0.00030 -0.00149 -0.00099
Ti8 0.00012 -0.00058 0.00021
Ti9 -0.00005 -0.00096 -0.00094
Ti10 -0.00017 0.00111 -0.00204
Ti11 0.00026 0.00009 -0.00088
Ti12 -0.00062 0.00065 -0.00001
Ti13 0.00270 0.00071 -0.00104
Ti14 0.00069 0.00180 0.00000
Ti15 0.00047 -0.00085 0.00015
Ti16 -0.00154 0.00021 -0.00191
Ti17 -0.00063 -0.00058 0.00074
Ti18 -0.00150 -0.00086 0.00462
Ba1 -0.00348 0.00275 -0.00122
Ba2 0.00006 0.00010 0.00010
Ba3 -0.00456 0.00520 0.00412
Ba4 0.00015 0.00083 -0.00180
Ba5 0.00151 0.00352 -0.00072
Ba6 0.00055 -0.00092 0.00013
Ba7 0.00185 -0.00096 0.00201
Ba8 -0.00018 0.00070 -0.00044
Ba9 0.00000 0.00016 0.00146
Ba10 -0.00142 -0.00373 -0.00019
Ba11 0.00087 -0.00066 -0.00037
Ba12 -0.00004 -0.00058 -0.00089
Ba13 -0.00247 0.00097 0.00124
Ba14 -0.00007 0.00010 0.00044
Ba15 -0.00506 0.00797 -0.00351
Ba16 0.00018 0.00008 -0.00085
Ba17 0.00040 -0.00151 -0.00166
Ba18 0.00030 -0.00027 0.00203
Ba19 0.00022 -0.00138 0.00080
Ba20 -0.00018 -0.00065 -0.00076
Ba21 -0.00072 0.00099 -0.00004
Ba22 0.00112 0.00169 -0.00205
Ba23 -0.00628 -0.03075 -0.01289
Ba24 -0.00030 -0.00049 -0.00078

Ba23 moved by -0.00016 -0.01495 -0.00123
Si1 0.00139 0.00217 -0.00085
Si2 -0.00036 -0.00011 -0.00033
Si3 0.00022 -0.00161 -0.00286
Si4 0.00192 0.00108 0.00134
Si5 0.00000 0.00044 0.00009
Si6 0.00026 -0.00044 0.00069
Si7 -0.00634 -0.00773 -0.00751
Si8 -0.00017 -0.00008 0.00003
Si9 -0.00116 0.00051 0.00110
Si10 0.00160 -0.00111 -0.00202
Si11 -0.00009 0.00064 0.00177
Si12 -0.00085 -0.00062 0.00029
Si13 -0.00696 -0.00931 0.00017
Si14 0.00059 0.00001 0.00040
Si15 0.00049 -0.00165 -0.00006
Si16 -0.00305 -0.00074 -0.00043
Si17 -0.00025 -0.00061 0.00045
Si18 0.00051 0.00079 -0.00008
Ti1 0.00002 0.00046 -0.00037
Ti2 -0.00022 0.00110 -0.00012
Ti3 0.00060 0.00082 0.00119
Ti4 0.00003 -0.00089 -0.00244
Ti5 0.00017 0.00113 0.00125
Ti6 0.00039 0.00043 -0.00034
Ti7 0.00008 -0.00130 -0.00093
Ti8 0.00113 -0.00002 -0.00069
Ti9 -0.00058 -0.00088 -0.00029
Ti10 -0.00010 0.00022 -0.00020
Ti11 -0.00041 0.00019 -0.00079
Ti12 0.00207 0.00066 -0.00102
Ti13 -0.00012 0.00215 0.00038
Ti14 0.00085 -0.00059 0.00002
Ti15 -0.00032 -0.00005 0.00136
Ti16 -0.00111 -0.00051 -0.00209
Ti17 -0.00032 -0.00062 0.00057
Ti18 -0.00057 -0.00013 0.00017
Ba1 -0.00141 -0.00338 0.00285
Ba2 -0.00027 0.00003 0.00000
Ba3 0.00459 -0.00468 -0.00380
Ba4 -0.00006 0.00072 -0.00169
Ba5 0.00024 0.00306 0.00003
Ba6 0.00078 -0.00085 0.00009
Ba7 -0.00554 0.00106 -0.00002
Ba8 -0.00015 0.00057 -0.00016
Ba9 0.00038 0.00026 0.00127
Ba10 0.00027 -0.00221 -0.00144
Ba11 -0.00020 -0.00041 0.00050
Ba12 -0.00029 -0.00066 -0.00079
Ba13 -0.00098 -0.00045 0.00020
Ba14 -0.00026 0.00008 0.00045
Ba15 0.00579 -0.00821 0.00340
Ba16 0.00017 0.00023 -0.00081
Ba17 0.00018 -0.00069 -0.00116
Ba18 0.00042 -0.00006 0.00181
Ba19 0.00011 0.00065 0.00052
Ba20 -0.00013 -0.00037 -0.00105
Ba21 -0.00085 0.00113 0.00002
Ba22 0.00090 0.00096 -0.00144
Ba23 0.00704 0.03005 0.01423
Ba24 -0.00009 -0.00061 -0.00088

Ba23 moved by 0.00254 0.00424 0.01416
Si1 0.00196 0.00144 0.00022
Si2 -0.00005 0.00026 0.00002
Si3 0.00112 0.00101 0.00171
Si4 -0.00080 -0.00503 0.00140
Si5 0.00041 0.00040 -0.00036
Si6 0.00002 -0.00048 0.00004
Si7 0.00563 0.01452 0.01127
Si8 -0.00027 -0.00040 -0.00017
Si9 0.00026 0.00091 -0.00138
Si10 0.00105 -0.00161 -0.00032
Si11 -0.00002 0.00035 0.00179
Si12 -0.00067 0.00010 0.00053
Si13 0.00080 0.00335 0.00225
Si14 0.00081 0.00029 0.00018
Si15 0.00053 0.00021 0.00383
Si16 0.00052 -0.00092 -0.00133
Si17 -0.00017 -0.00053 0.00022
Si18 0.00122 0.00052 -0.00003
Ti1 0.00050 0.00071 -0.00036
Ti2 -0.00065 0.00065 -0.00021
Ti3 0.00140 0.00080 0.00213
Ti4 -0.00132 0.00089 -0.00002
Ti5 0.00037 0.00080 0.00128
Ti6 0.00017 0.00030 -0.00122
Ti7 0.00001 -0.00144 -0.00124
Ti8 0.00043 -0.00071 -0.00020
Ti9 -0.00008 -0.00067 -0.00056
Ti10 0.00022 0.00019 -0.00019
Ti11 -0.00054 0.00014 -0.00072
Ti12 0.00127 0.00085 -0.00157
Ti13 -0.00311 -0.00080 0.00259
Ti14 0.00095 0.00138 0.00024
Ti15 -0.00025 -0.00077 0.00028
Ti16 -0.00207 -0.00025 -0.00217
Ti17 -0.00065 -0.00113 0.00107
Ti18 -0.00190 0.00064 0.01289
Ba1 -0.00208 -0.00017 0.00134
Ba2 0.00001 -0.00004 -0.00012
Ba3 -0.00223 0.00350 0.00178
Ba4 0.00014 0.00080 -0.00183
Ba5 -0.00037 0.00392 -0.00045
Ba6 0.00072 -0.00083 0.00021
Ba7 0.00286 0.00134 0.00042
Ba8 -0.00028 0.00070 -0.00022
Ba9 -0.00001 0.00015 0.00156
Ba10 -0.00074 -0.00212 0.00936
Ba11 0.00042 -0.00097 -0.00031
Ba12 -0.00017 -0.00054 -0.00094
Ba13 -0.00249 0.00054 0.00130
Ba14 0.00003 -0.00001 0.00047
Ba15 0.00103 -0.00081 -0.00110
Ba16 0.00031 0.00022 -0.00086
Ba17 0.00029 -0.00231 -0.00157
Ba18 0.00013 -0.00018 0.00187
Ba19 0.00020 -0.00092 0.00104
Ba20 -0.00020 -0.00065 -0.00086
Ba21 -0.00083 0.00101 -0.00027
Ba22 0.00131 0.00166 -0.00189
Ba23 -0.00494 -0.01986 -0.03999
Ba24 -0.00020 -0.00041 -0.00084

Ba23 moved by -0.00254 -0.00424 -0.01416
Si1 0.00099 0.00221 -0.00112
Si2 -0.00070 -0.00002 -0.00033
Si3 -0.00051 -0.00164 -0.00259
Si4 0.00048 -0.00020 0.00058
Si5 -0.00014 0.00028 0.00011
Si6 0.00023 -0.00053 0.00068
Si7 -0.00510 -0.01219 -0.00999
Si8 -0.00033 -0.00003 0.00047
Si9 -0.00035 -0.00101 0.00052
Si10 0.00204 -0.00117 -0.00259
Si11 0.00011 0.00068 0.00140
Si12 -0.00014 0.00043 -0.00050
Si13 -0.00232 -0.00294 0.00003
Si14 0.00028 0.00015 0.00047
Si15 -0.00062 -0.00129 -0.00187
Si16 -0.00084 0.00011 0.00092
Si17 -0.00048 -0.00035 0.00040
Si18 0.00066 -0.00006 0.00008
Ti1 0.00001 0.00032 -0.00049
Ti2 0.00027 0.00158 0.00082
Ti3 -0.00044 0.00018 0.00051
Ti4 -0.00039 0.00037 -0.00263
Ti5 0.00033 0.00038 0.00120
Ti6 0.00089 -0.00104 0.00209
Ti7 0.00038 -0.00134 -0.00068
Ti8 0.00082 0.00010 -0.00029
Ti9 -0.00054 -0.00116 -0.00069
Ti10 -0.00050 0.00114 -0.00206
Ti11 0.00039 0.00013 -0.00094
Ti12 0.00016 0.00045 0.00055
Ti13 0.00563 0.00359 -0.00321
Ti14 0.00059 -0.00015 -0.00019
Ti15 0.00040 -0.00014 0.00124
Ti16 -0.00060 -0.00007 -0.00181
Ti17 -0.00031 -0.00007 0.00024
Ti18 -0.00018 -0.00159 -0.00782
Ba1 -0.00280 -0.00052 0.00032
Ba2 -0.00023 0.00016 0.00023
Ba3 0.00232 -0.00301 -0.00156
Ba4 -0.00005 0.00076 -0.00165
Ba5 0.00214 0.00266 -0.00026
Ba6 0.00062 -0.00095 0.00001
Ba7 -0.00645 -0.00122 0.00157
Ba8 -0.00006 0.00057 -0.00037
Ba9 0.00039 0.00027 0.00116
Ba10 -0.00041 -0.00382 -0.01125
Ba11 0.00024 -0.00011 0.00045
Ba12 -0.00016 -0.00070 -0.00074
Ba13 -0.00094 -0.00004 0.00012
Ba14 -0.00036 0.00018 0.00041
Ba15 -0.00044 0.00076 0.00089
Ba16 0.00005 0.00008 -0.00081
Ba17 0.00028 0.00015 -0.00125
Ba18 0.00059 -0.00015 0.00197
Ba19 0.00011 0.00017 0.00028
Ba20 -0.00011 -0.00036 -0.00095
Ba21 -0.00075 0.00111 0.00026
Ba22 0.00071 0.00100 -0.00160
Ba23 0.00534 0.01855 0.04107
Ba24 -0.00019 -0.00068 -0.00083

Ba24 moved by 0.01494 0.00002 0.00136
Si1 0.00141 0.00182 -0.00036
Si2 -0.00084 0.00028 -0.00065
Si3 0.00045 -0.00049 -0.00090
Si4 -0.00017 -0.00246 0.00099
Si5 0.00045 0.00008 0.00130
Si6 0.00022 -0.00058 0.00078
Si7 0.00011 0.00074 0.00049
Si8 0.00096 -0.00045 -0.00168
Si9 0.00002 -0.00001 -0.00034
Si10 0.00196 -0.00143 -0.00183
Si11 0.00035 0.00130 0.00255
Si12 -0.00024 0.00025 -0.00002
Si13 -0.00088 0.00021 0.00120
Si14 0.00047 0.00038 0.00006
Si15 -0.00002 -0.00025 0.00062
Si16 -0.00017 -0.00039 -0.00039
Si17 0.00001 -0.00065 0.00040
Si18 0.00181 0.00045 -0.00038
Ti1 0.00013 0.00082 -0.00026
Ti2 -0.00045 0.00086 0.00034
Ti3 0.00020 0.00046 0.00117
Ti4 -0.00109 0.00035 -0.00133
Ti5 0.00181 0.00036 0.00151
Ti6 0.00008 -0.00055 0.00043
Ti7 -0.00124 0.00063 0.00045
Ti8 0.00060 -0.00046 0.00028
Ti9 -0.00002 -0.00066 -0.00041
Ti10 0.00134 0.00038 -0.00092
Ti11 -0.00102 -0.00153 -0.00016
Ti12 0.00175 0.00138 -0.00194
Ti13 0.00138 0.00127 -0.00010
Ti14 0.00061 0.00087 -0.00025
Ti15 -0.00004 -0.00094 -0.00004
Ti16 -0.00164 0.00030 -0.00355
Ti17 -0.00003 -0.00006 0.00106
Ti18 -0.00110 -0.00046 0.00237
Ba1 -0.00240 -0.00033 0.00072
Ba2 0.00052 0.00108 -0.00098
Ba3 0.00002 0.00019 0.00013
Ba4 -0.00093 -0.00003 -0.00202
Ba5 0.00092 0.00327 -0.00050
Ba6 0.00091 -0.00091 0.00324
Ba7 -0.00183 0.00004 0.00110
Ba8 0.00976 0.00112 0.00060
Ba9 -0.00022 0.00044 0.00121
Ba10 -0.00065 -0.00281 -0.00071
Ba11 0.00032 -0.00041 -0.00008
Ba12 0.00011 -0.00013 -0.00097
Ba13 -0.00175 0.00017 0.00088
Ba14 -0.00015 -0.00032 0.00035
Ba15 0.00038 -0.00006 0.00002
Ba16 0.00838 -0.00324 0.00054
Ba17 0.00032 -0.00128 -0.00134
Ba18 0.00022 -0.00013 0.00203
Ba19 0.00014 -0.00032 0.00062
Ba20 -0.00142 0.00005 -0.00068
Ba21 -0.00019 0.00125 -0.00159
Ba22 0.00104 0.00120 -0.00179
Ba23 0.00039 -0.00053 0.00085
Ba24 -0.02103 -0.00011 -0.00212

Ba24 moved by -0.01494 -0.00002 -0.00136
Si1 0.00155 0.00184 -0.00056
Si2 0.00008 -0.00005 0.00033
Si3 0.00013 -0.00021 -0.00004
Si4 -0.00014 -0.00271 0.00097
Si5 -0.00018 0.00058 -0.00157
Si6 0.00005 -0.00041 -0.00006
Si7 0.00015 0.00094 0.00033
Si8 -0.00164 0.00004 0.00193
Si9 -0.00012 -0.00010 -0.00048
Si10 0.00112 -0.00135 -0.00106
Si11 -0.00026 -0.00019 0.00063
Si12 -0.00058 0.00026 0.00007
Si13 -0.00054 0.00035 0.00106
Si14 0.00062 0.00006 0.00059
Si15 -0.00011 -0.00076 0.00113
Si16 -0.00013 -0.00040 -0.00004
Si17 -0.00066 -0.00023 0.00022
Si18 0.00006 0.00002 0.00041
Ti1 0.00039 0.00021 -0.00058
Ti2 0.00007 0.00138 0.00029
Ti3 0.00076 0.00051 0.00148
Ti4 -0.00061 0.00090 -0.00136
Ti5 -0.00111 0.00083 0.00096
Ti6 0.00099 -0.00015 0.00046
Ti7 0.00163 -0.00344 -0.00237
Ti8 0.00067 -0.00014 -0.00079
Ti9 -0.00062 -0.00118 -0.00082
Ti10 -0.00160 0.00096 -0.00134
Ti11 0.00086 0.00182 -0.00157
Ti12 -0.00029 -0.00009 0.00096
Ti13 0.00110 0.00158 -0.00039
Ti14 0.00095 0.00033 0.00029
Ti15 0.00016 0.00006 0.00159
Ti16 -0.00101 -0.00061 -0.00044
Ti17 -0.00100 -0.00114 0.00028
Ti18 -0.00095 -0.00052 0.00245
Ba1 -0.00248 -0.00036 0.00094
Ba2 -0.00074 -0.00094 0.00108
Ba3 0.00008 0.00026 0.00010
Ba4 0.00101 0.00160 -0.00147
Ba5 0.00084 0.00332 -0.00018
Ba6 0.00039 -0.00087 -0.00297
Ba7 -0.00184 0.00012 0.00091
Ba8 -0.01003 0.00004 -0.00125
Ba9 0.00060 -0.00003 0.00153
Ba10 -0.00051 -0.00314 -0.00097
Ba11 0.00032 -0.00066 0.00022
Ba12 -0.00045 -0.00110 -0.00069
Ba13 -0.00170 0.00035 0.00055
Ba14 -0.00018 0.00049 0.00053
Ba15 0.00025 -0.00005 -0.00019
Ba16 -0.00800 0.00364 -0.00222
Ba17 0.00025 -0.00091 -0.00148
Ba18 0.00051 -0.00020 0.00182
Ba19 0.00020 -0.00041 0.00070
Ba20 0.00113 -0.00108 -0.00112
Ba21 -0.00141 0.00088 0.00157
Ba22 0.00097 0.00145 -0.00169
Ba23 0.00029 -0.00033 0.00082
Ba24 0.02069 -0.00102 0.00048

Ba24 moved by 0.00016 0.01495 0.00123
Si1 0.00150 0.00183 0.00000
Si2 0.00001 0.00016 -0.00038
Si3 -0.00012 0.00031 0.00006
Si4 -0.00011 -0.00275 0.00103
Si5 0.00074 0.00041 -0.00234
Si6 0.00028 -0.00020 0.00084
Si7 0.00028 0.00076 0.00016
Si8 -0.00042 -0.00003 -0.00014
Si9 -0.00009 -0.00015 -0.00040
Si10 0.00173 -0.00158 -0.00175
Si11 0.00100 0.00147 0.00359
Si12 -0.00080 0.00031 -0.00006
Si13 -0.00072 0.00040 0.00113
Si14 -0.00005 -0.00010 0.00094
Si15 0.00024 -0.00063 0.00039
Si16 -0.00026 -0.00059 -0.00011
Si17 -0.00023 -0.00115 0.00040
Si18 0.00079 -0.00002 0.00000
Ti1 0.00089 0.00106 -0.00001
Ti2 -0.00077 0.00086 0.00042
Ti3 0.00067 0.00073 0.00162
Ti4 -0.00062 0.00035 -0.00161
Ti5 0.00071 0.00102 0.00205
Ti6 0.00030 -0.00053 -0.00002
Ti7 0.00005 -0.00140 0.00251
Ti8 0.00022 -0.00173 0.00031
Ti9 0.00027 -0.00089 0.00023
Ti10 -0.00022 0.00096 -0.00196
Ti11 -0.00136 0.00397 -0.00399
Ti12 0.00059 0.00120 -0.00073
Ti13 0.00143 0.00085 0.00018
Ti14 0.00069 0.00137 -0.00026
Ti15 0.00012 -0.00017 0.00139
Ti16 -0.00017 0.00031 -0.00232
Ti17 -0.00061 -0.00230 0.00094
Ti18 -0.00120 -0.00054 0.00251
Ba1 -0.00242 -0.00034 0.00075
Ba2 0.00002 0.00176 -0.00117
Ba3 0.00006 0.00020 0.00019
Ba4 0.00022 0.00834 -0.00111
Ba5 0.00077 0.00329 -0.00052
Ba6 0.00071 0.00005 0.00030
Ba7 -0.00191 0.00014 0.00104
Ba8 -0.00131 0.00248 0.00018
Ba9 0.00058 -0.00022 0.00191
Ba10 -0.00050 -0.00287 -0.00097
Ba11 0.00024 -0.00055 0.00018
Ba12 0.00035 -0.00222 -0.00106
Ba13 -0.00179 0.00022 0.00068
Ba14 -0.00033 -0.00029 -0.00016
Ba15 0.00040 -0.00013 -0.00019
Ba16 0.00048 0.00236 -0.00170
Ba17 0.00035 -0.00111 -0.00132
Ba18 0.00044 -0.00037 0.00139
Ba19 0.00015 -0.00033 0.00055
Ba20 -0.00157 0.00822 -0.00229
Ba21 -0.00118 0.00120 0.00214
Ba22 0.00093 0.00139 -0.00174
Ba23 0.00039 -0.00038 0.00095
Ba24 0.00015 -0.02437 -0.00268

Ba24 moved by -0.00016 -0.01495 -0.00123
Si1 0.00147 0.00182 -0.00092
Si2 -0.00077 0.00009 0.00008
Si3 0.00071 -0.00101 -0.00099
Si4 -0.00020 -0.00242 0.00093
Si5 -0.00046 0.00026 0.00207
Si6 -0.00002 -0.00081 -0.00012
Si7 -0.00003 0.00091 0.00065
Si8 -0.00022 -0.00038 0.00043
Si9 0.00000 0.00003 -0.00042
Si10 0.00136 -0.00121 -0.00116
Si11 -0.00087 -0.00037 -0.00043
Si12 -0.00001 0.00020 0.00012
Si13 -0.00070 0.00017 0.00114
Si14 0.00114 0.00053 -0.00028
Si15 -0.00037 -0.00038 0.00135
Si16 -0.00005 -0.00020 -0.00032
Si17 -0.00043 0.00028 0.00026
Si18 0.00108 0.00048 0.00005
Ti1 -0.00039 -0.00003 -0.00086
Ti2 0.00039 0.00137 0.00020
Ti3 0.00028 0.00024 0.00101
Ti4 -0.00108 0.00091 -0.00106
Ti5 -0.00001 0.00015 0.00039
Ti6 0.00076 -0.00017 0.00090
Ti7 0.00033 -0.00136 -0.00448
Ti8 0.00104 0.00114 -0.00075
Ti9 -0.00090 -0.00096 -0.00142
Ti10 -0.00007 0.00037 -0.00029
Ti11 0.00119 -0.00364 0.00219
Ti12 0.00084 0.00010 -0.00023
Ti13 0.00105 0.00199 -0.00068
Ti14 0.00085 -0.00018 0.00033
Ti15 0.00001 -0.00071 0.00017
Ti16 -0.00246 -0.00061 -0.00170
Ti17 -0.00034 0.00110 0.00039
Ti18 -0.00084 -0.00043 0.00231
Ba1 -0.00246 -0.00035 0.00092
Ba2 -0.00024 -0.00162 0.00132
Ba3 0.00004 0.00025 0.00005
Ba4 -0.00015 -0.00693 -0.00244
Ba5 0.00098 0.00329 -0.00017
Ba6 0.00062 -0.00182 -0.00006
Ba7 -0.00175 0.00002 0.00097
Ba8 0.00095 -0.00116 -0.00078
Ba9 -0.00020 0.00063 0.00083
Ba10 -0.00065 -0.00308 -0.00071
Ba11 0.00041 -0.00052 -0.00004
Ba12 -0.00066 0.00099 -0.00060
Ba13 -0.00167 0.00030 0.00075
Ba14 0.00001 0.00049 0.00105
Ba15 0.00023 0.00002 0.00002
Ba16 -0.00017 -0.00210 0.00002
Ba17 0.00023 -0.00108 -0.00150
Ba18 0.00027 0.00005 0.00246
Ba19 0.00018 -0.00040 0.00077
Ba20 0.00127 -0.00908 0.00044
Ba21 -0.00040 0.00092 -0.00215
Ba22 0.00108 0.00127 -0.00175
Ba23 0.00028 -0.00048 0.00071
Ba24 -0.00049 0.02314 0.00102

Ba24 moved by 0.00254 0.00424 0.01416
Si1 0.00151 0.00229 0.00061
Si2 -0.00017 0.00056 -0.00059
Si3 -0.00016 0.00005 0.00047
Si4 -0.00004 -0.00261 0.00116
Si5 0.00078 -0.00016 -0.00220
Si6 0.00049 0.00010 0.00101
Si7 0.00032 0.00078 0.00015
Si8 0.00065 0.00015 0.00007
Si9 -0.00009 -0.00009 -0.00026
Si10 0.00125 -0.00165 -0.00080
Si11 -0.00067 0.00048 0.00240
Si12 0.00045 -0.00021 0.00069
Si13 -0.00064 0.00012 0.00129
Si14 0.00080 -0.00043 0.00054
Si15 -0.00008 -0.00043 0.00100
Si16 -0.00010 -0.00050 -0.00086
Si17 -0.00010 -0.00105 0.00038
Si18 0.00082 -0.00027 0.00045
Ti1 0.00041 0.00115 0.00000
Ti2 -0.00062 0.00088 -0.00008
Ti3 0.00077 0.00056 0.00101
Ti4 -0.00076 0.00029 -0.00194
Ti5 0.00045 0.00068 0.00296
Ti6 0.00024 -0.00025 0.00005
Ti7 0.00057 0.00012 0.00828
Ti8 0.00062 -0.00119 -0.00047
Ti9 -0.00041 -0.00143 0.00077
Ti10 -0.00080 0.00078 -0.00063
Ti11 0.00051 -0.00158 0.00578
Ti12 0.00068 0.00038 0.00103
Ti13 0.00073 0.00146 -0.00010
Ti14 0.00091 0.00067 0.00003
Ti15 0.00026 0.00064 0.00226
Ti16 -0.00098 -0.00013 -0.00306
Ti17 -0.00332 -0.00228 0.00650
Ti18 -0.00109 -0.00036 0.00181
Ba1 -0.00227 -0.00048 0.00070
Ba2 -0.00051 -0.00056 0.00122
Ba3 -0.00005 0.00027 0.00028
Ba4 0.00032 0.00306 -0.00175
Ba5 0.00098 0.00346 -0.00076
Ba6 0.00314 -0.00035 0.00462
Ba7 -0.00182 0.00011 0.00089
Ba8 0.00141 0.00129 0.00000
Ba9 -0.00006 0.00095 0.00080
Ba10 -0.00035 -0.00298 -0.00097
Ba11 0.00030 -0.00064 -0.00009
Ba12 0.00003 -0.00075 -0.00143
Ba13 -0.00173 0.00023 0.00087
Ba14 -0.00050 -0.00124 -0.00037
Ba15 0.00046 -0.00002 0.00009
Ba16 0.00087 0.00121 0.00013
Ba17 0.00011 -0.00127 -0.00143
Ba18 0.00036 -0.00039 0.00162
Ba19 -0.00003 -0.00030 0.00056
Ba20 -0.00052 0.00409 -0.00050
Ba21 -0.00285 0.00201 0.00245
Ba22 0.00076 0.00126 -0.00166
Ba23 0.00045 -0.00039 0.00083
Ba24 -0.00166 -0.00607 -0.03585

Ba24 moved by -0.00254 -0.00424 -0.01416
Si1 0.00144 0.00137 -0.00150
Si2 -0.00059 -0.00034 0.00028
Si3 0.00073 -0.00075 -0.00140
Si4 -0.00027 -0.00256 0.00081
Si5 -0.00046 0.00081 0.00185
Si6 -0.00022 -0.00112 -0.00029
Si7 -0.00006 0.00090 0.00067
Si8 -0.00139 -0.00055 0.00010
Si9 -0.00001 -0.00002 -0.00057
Si10 0.00182 -0.00112 -0.00211
Si11 0.00078 0.00057 0.00074
Si12 -0.00127 0.00074 -0.00064
Si13 -0.00078 0.00044 0.00097
Si14 0.00028 0.00086 0.00011
Si15 -0.00006 -0.00058 0.00074
Si16 -0.00020 -0.00030 0.00045
Si17 -0.00055 0.00017 0.00025
Si18 0.00105 0.00074 -0.00041
Ti1 0.00009 -0.00009 -0.00083
Ti2 0.00024 0.00137 0.00072
Ti3 0.00019 0.00042 0.00163
Ti4 -0.00094 0.00097 -0.00074
Ti5 0.00023 0.00050 -0.00049
Ti6 0.00082 -0.00045 0.00084
Ti7 -0.00027 -0.00307 -0.01058
Ti8 0.00064 0.00059 -0.00002
Ti9 -0.00024 -0.00042 -0.00200
Ti10 0.00053 0.00053 -0.00161
Ti11 -0.00068 0.00202 -0.00768
Ti12 0.00076 0.00090 -0.00200
Ti13 0.00176 0.00139 -0.00040
Ti14 0.00063 0.00049 0.00005
Ti15 -0.00017 -0.00152 -0.00069
Ti16 -0.00165 -0.00019 -0.00094
Ti17 0.00268 0.00113 -0.00539
Ti18 -0.00095 -0.00060 0.00301
Ba1 -0.00261 -0.00021 0.00097
Ba2 0.00030 0.00069 -0.00111
Ba3 0.00015 0.00019 -0.00004
Ba4 -0.00026 -0.00147 -0.00175
Ba5 0.00078 0.00313 0.00007
Ba6 -0.00177 -0.00143 -0.00430
Ba7 -0.00185 0.00005 0.00111
Ba8 -0.00172 0.00002 -0.00060
Ba9 0.00043 -0.00053 0.00192
Ba10 -0.00079 -0.00297 -0.00072
Ba11 0.00034 -0.00044 0.00023
Ba12 -0.00037 -0.00049 -0.00025
Ba13 -0.00173 0.00029 0.00058
Ba14 0.00016 0.00139 0.00125
Ba15 0.00016 -0.00009 -0.00026
Ba16 -0.00046 -0.00094 -0.00179
Ba17 0.00046 -0.00092 -0.00139
Ba18 0.00036 0.00006 0.00221
Ba19 0.00037 -0.00043 0.00076
Ba20 0.00022 -0.00512 -0.00132
Ba21 0.00123 0.00013 -0.00242
Ba22 0.00125 0.00139 -0.00183
Ba23 0.00023 -0.00047 0.00083
Ba24 0.00121 0.00494 0.03491
```

### The modes' shifts

Each relaxed mode's eigenvector was applied to the two cells' dynamical matrices, which gives its frequency in each to first order and keeps the modes paired. The bulk modulus from the two cells is 0.5492/0.02400 = 22.9 GPa. For the highest mode the slope is (411.16 − 406.44)/0.5492 = 8.59 cm⁻¹ per GPa, and its Grüneisen parameter, the modulus times the slope over the frequency, is 22.9 × 8.59/408.8 = 0.48. An error bar is half the difference between the slopes from squeezing and from stretching, so it holds both the noise and the curvature.

| cm⁻¹ | Symmetry | Squeezed | Stretched | Slope (cm⁻¹ per GPa) | Grüneisen parameter | Kinetic energy and motion |
| --- | --- | --- | --- | --- | --- | --- |
| 9.38 | A | 9.33 | 9.59 | -0.47 ± 0.30 | -1.15 | Ba 82% |
| 11.65 | A | 11.87 | 11.55 | 0.58 ± 0.20 | 1.14 | Ba 82% |
| 21.06 | A | 21.57 | 20.59 | 1.78 ± 0.05 | 1.94 | Ba 98% |
| 22.64 | A | 22.88 | 22.49 | 0.70 ± 0.15 | 0.71 | Ba 98% |
| 27.48 | A | 27.38 | 27.59 | -0.38 ± 0.02 | -0.31 | Ba 99% |
| 28.72 | A | 29.06 | 28.44 | 1.14 ± 0.10 | 0.91 | Ba 98% |
| 30.41 | A | 30.69 | 30.18 | 0.93 ± 0.08 | 0.70 | Ba 97% |
| 32.83 | A | 33.39 | 32.33 | 1.92 ± 0.09 | 1.34 | Ba 97% |
| 33.53 | A | 34.37 | 32.75 | 2.95 ± 0.06 | 2.01 | Ba 98% |
| 34.69 | A | 35.23 | 34.19 | 1.91 ± 0.05 | 1.26 | Ba 98% |
| 35.70 | A | 35.84 | 35.58 | 0.48 ± 0.05 | 0.31 | Ba 98% |
| 36.91 | A | 37.28 | 36.60 | 1.23 ± 0.10 | 0.76 | Ba 97% |
| 37.77 | A | 38.08 | 37.51 | 1.04 ± 0.08 | 0.63 | Ba 97% |
| 38.97 | A | 39.56 | 38.43 | 2.05 ± 0.05 | 1.21 | Ba 97% |
| 39.88 | A | 41.10 | 38.73 | 4.32 ± 0.05 | 2.48 | Ba 89% |
| 40.52 | A | 41.13 | 40.03 | 2.01 ± 0.17 | 1.13 | Ba 92% |
| 41.39 | A | 41.75 | 41.06 | 1.25 ± 0.03 | 0.69 | Ba 96% |
| 42.23 | A | 42.93 | 41.58 | 2.47 ± 0.02 | 1.34 | Ba 96% |
| 42.94 | A | 43.26 | 42.63 | 1.15 ± 0.01 | 0.61 | Ba 98% |
| 44.40 | A | 44.70 | 44.12 | 1.06 ± 0.04 | 0.55 | Ba 97% |
| 45.43 | A | 46.13 | 44.80 | 2.43 ± 0.09 | 1.22 | Ba 89% |
| 46.97 | A | 47.76 | 46.25 | 2.74 ± 0.06 | 1.34 | Ba 95% |
| 49.85 | A | 50.32 | 49.43 | 1.62 ± 0.06 | 0.74 | Ba 95% |
| 50.61 | A | 51.49 | 49.76 | 3.15 ± 0.02 | 1.42 | Ba 92% |
| 52.54 | A | 52.83 | 52.30 | 0.98 ± 0.09 | 0.43 | Ba 92% |
| 53.57 | A | 54.07 | 53.12 | 1.72 ± 0.06 | 0.74 | Ba 92% |
| 54.52 | A | 55.04 | 54.00 | 1.90 ± 0.03 | 0.80 | Ba 91% |
| 55.23 | A | 55.61 | 54.86 | 1.37 ± 0.02 | 0.57 | Ba 92% |
| 55.40 | A | 56.50 | 54.34 | 3.93 ± 0.02 | 1.62 | Ba 94% |
| 55.86 | A | 56.38 | 55.37 | 1.83 ± 0.01 | 0.75 | Ba 88% |
| 56.81 | A | 57.55 | 56.10 | 2.65 ± 0.01 | 1.07 | Ba 92% |
| 58.28 | A | 58.64 | 57.94 | 1.28 ± 0.02 | 0.50 | Ba 91% |
| 58.94 | A | 59.82 | 58.05 | 3.22 ± 0.07 | 1.25 | Ba 95% |
| 59.43 | A | 60.02 | 58.85 | 2.12 ± 0.02 | 0.82 | Ba 97% |
| 60.34 | A | 61.01 | 59.69 | 2.40 ± 0.01 | 0.91 | Ba 94% |
| 60.96 | A | 61.50 | 60.41 | 1.99 ± 0.06 | 0.75 | Ba 93% |
| 62.58 | A | 63.02 | 62.16 | 1.58 ± 0.02 | 0.58 | Ba 99% |
| 63.58 | A | 64.15 | 63.08 | 1.95 ± 0.07 | 0.70 | Ba 97% |
| 64.39 | A | 64.68 | 64.08 | 1.10 ± 0.04 | 0.39 | Ba 97% |
| 65.41 | A | 65.84 | 64.99 | 1.55 ± 0.02 | 0.54 | Ba 95% |
| 66.20 | A | 66.62 | 65.80 | 1.50 ± 0.01 | 0.52 | Ba 94% |
| 67.12 | A | 67.80 | 66.47 | 2.42 ± 0.01 | 0.83 | Ba 91% |
| 67.63 | A | 67.98 | 67.30 | 1.23 ± 0.01 | 0.42 | Ba 89% |
| 69.36 | A | 69.92 | 68.81 | 2.02 ± 0.05 | 0.67 | Ba 96% |
| 70.04 | A | 70.34 | 69.74 | 1.08 ± 0.02 | 0.35 | Ba 94% |
| 70.56 | A | 71.06 | 70.07 | 1.81 ± 0.02 | 0.59 | Ba 93% |
| 71.12 | A | 71.53 | 70.74 | 1.43 ± 0.02 | 0.46 | Ba 87% |
| 71.87 | A | 72.61 | 71.14 | 2.67 ± 0.04 | 0.85 | Ba 93% |
| 72.67 | A | 73.15 | 72.21 | 1.72 ± 0.02 | 0.54 | Ba 88% |
| 73.94 | A | 74.65 | 73.26 | 2.54 ± 0.02 | 0.79 | Ba 95% |
| 74.55 | A | 74.94 | 74.15 | 1.45 ± 0.05 | 0.45 | Ba 95% |
| 75.11 | A | 75.43 | 74.79 | 1.18 ± 0.04 | 0.36 | Ba 96% |
| 75.38 | A | 75.68 | 75.08 | 1.10 ± 0.03 | 0.33 | Ba 96% |
| 75.78 | A | 76.26 | 75.29 | 1.76 ± 0.07 | 0.53 | Ba 91% |
| 76.99 | A | 77.63 | 76.34 | 2.35 ± 0.07 | 0.70 | Ba 96% |
| 77.71 | A | 78.36 | 77.06 | 2.37 ± 0.06 | 0.70 | Ba 93% |
| 78.83 | A | 79.47 | 78.19 | 2.34 ± 0.04 | 0.68 | Ba 94% |
| 79.50 | A | 80.35 | 78.70 | 3.01 ± 0.03 | 0.87 | Ba 94% |
| 80.66 | A | 81.45 | 79.89 | 2.85 ± 0.04 | 0.81 | Ba 96% |
| 81.37 | A | 82.09 | 80.65 | 2.61 ± 0.05 | 0.73 | Ba 93% |
| 81.71 | A | 82.43 | 81.00 | 2.60 ± 0.05 | 0.73 | Ba 94% |
| 83.08 | A | 83.87 | 82.29 | 2.88 ± 0.06 | 0.79 | Ba 95% |
| 84.86 | A | 85.51 | 84.22 | 2.36 ± 0.04 | 0.64 | Ba 96% |
| 85.76 | A | 86.46 | 85.05 | 2.55 ± 0.08 | 0.68 | Ba 95% |
| 86.65 | A | 87.69 | 85.66 | 3.70 ± 0.01 | 0.98 | Ba 83% |
| 89.03 | A | 89.74 | 88.34 | 2.55 ± 0.02 | 0.65 | Ba 92% |
| 89.88 | A | 90.96 | 88.82 | 3.90 ± 0.04 | 0.99 | Ba 95% |
| 92.26 | A | 92.90 | 91.62 | 2.34 ± 0.04 | 0.58 | Ba 89% |
| 92.59 | A | 93.18 | 92.02 | 2.11 ± 0.04 | 0.52 | Ba 81% |
| 94.37 | A | 95.33 | 93.45 | 3.43 ± 0.01 | 0.83 | Ba 77%, Ti 15% |
| 97.28 | A | 98.25 | 96.34 | 3.47 ± 0.01 | 0.82 | Ba 49%, Ti 43% |
| 98.43 | A | 99.38 | 97.50 | 3.41 ± 0.03 | 0.79 | Ti 61%, Ba 25% |
| 102.84 | A | 103.78 | 101.97 | 3.30 ± 0.03 | 0.73 | Ba 55%, Ti 32% |
| 105.18 | A | 106.47 | 103.96 | 4.57 ± 0.02 | 1.00 | Ti 53%, Ba 37% |
| 108.03 | A | 109.43 | 106.74 | 4.91 ± 0.10 | 1.04 | Ti 58%, Ba 22%, Si 19% |
| 109.55 | A | 110.33 | 108.83 | 2.73 ± 0.06 | 0.57 | Ti 39%, Ba 32%, Si 30% |
| 116.74 | A | 117.68 | 115.85 | 3.35 ± 0.04 | 0.66 | Ba 46%, Ti 33%, Si 20% |
| 120.11 | A | 120.95 | 119.29 | 3.02 ± 0.05 | 0.57 | Ti 56%, Ba 26%, Si 18% |
| 123.53 | A | 124.52 | 122.62 | 3.45 ± 0.07 | 0.64 | Si 47%, Ti 36%, Ba 17% |
| 128.08 | A | 129.07 | 127.16 | 3.48 ± 0.05 | 0.62 | Si 49%, Ti 44% |
| 130.48 | A | 131.64 | 129.35 | 4.17 ± 0.02 | 0.73 | Ti 69%, Si 25% |
| 133.45 | A | 134.03 | 132.87 | 2.10 ± 0.03 | 0.36 | Ti 67%, Si 28% |
| 137.85 | A | 138.67 | 137.07 | 2.90 ± 0.01 | 0.48 | Ti 67%, Si 22% |
| 139.55 | A | 140.58 | 138.55 | 3.69 ± 0.04 | 0.61 | Ti 55%, Si 36% |
| 144.84 | A | 145.34 | 144.35 | 1.81 ± 0.04 | 0.29 | Ti 78%, Si 18% |
| 146.39 | A | 147.75 | 145.10 | 4.82 ± 0.01 | 0.75 | Ti 52%, Si 45% |
| 149.04 | A | 149.83 | 148.25 | 2.88 ± 0.07 | 0.44 | Ti 61%, Si 36% |
| 150.92 | A | 152.00 | 149.87 | 3.87 ± 0.03 | 0.59 | Ti 65%, Si 32% |
| 156.46 | A | 157.76 | 155.17 | 4.72 ± 0.10 | 0.69 | Ti 63%, Si 34% |
| 159.14 | A | 160.20 | 158.10 | 3.83 ± 0.05 | 0.55 | Ti 69%, Si 29% |
| 162.16 | A | 163.24 | 161.08 | 3.93 ± 0.09 | 0.55 | Ti 70%, Si 27% |
| 163.40 | A | 164.62 | 162.19 | 4.41 ± 0.09 | 0.62 | Ti 74%, Si 23% |
| 166.42 | A | 167.36 | 165.51 | 3.36 ± 0.01 | 0.46 | Ti 53%, Si 44% |
| 170.29 | A | 171.61 | 168.97 | 4.81 ± 0.10 | 0.65 | Ti 73%, Si 26% |
| 172.45 | A | 173.26 | 171.66 | 2.91 ± 0.02 | 0.39 | Ti 80%, Si 19% |
| 173.70 | A | 176.82 | 170.70 | 11.14 ± 0.05 | 1.47 | Si 86% |
| 174.64 | A | 176.00 | 173.30 | 4.93 ± 0.09 | 0.65 | Ti 77%, Si 22% |
| 176.63 | A | 178.00 | 175.27 | 4.96 ± 0.08 | 0.64 | Ti 74%, Si 24% |
| 177.32 | A | 178.46 | 176.23 | 4.05 ± 0.01 | 0.52 | Ti 63%, Si 36% |
| 179.14 | A | 181.60 | 176.74 | 8.85 ± 0.09 | 1.13 | Si 89% |
| 179.69 | A | 181.25 | 178.17 | 5.60 ± 0.06 | 0.71 | Ti 68%, Si 31% |
| 182.59 | A | 184.16 | 180.96 | 5.83 ± 0.26 | 0.73 | Si 85% |
| 183.54 | A | 184.57 | 182.53 | 3.73 ± 0.05 | 0.46 | Ti 57%, Si 42% |
| 184.42 | A | 185.40 | 183.46 | 3.53 ± 0.05 | 0.44 | Ti 74%, Si 25% |
| 185.53 | A | 188.67 | 182.42 | 11.39 ± 0.20 | 1.40 | Si 84% |
| 185.64 | A | 186.68 | 184.62 | 3.75 ± 0.06 | 0.46 | Ti 64%, Si 35% |
| 187.96 | A | 189.12 | 186.82 | 4.18 ± 0.04 | 0.51 | Ti 63%, Si 35% |
| 191.12 | A | 192.50 | 189.74 | 5.04 ± 0.11 | 0.60 | Ti 71%, Si 29% |
| 194.69 | A | 195.36 | 194.05 | 2.38 ± 0.01 | 0.28 | Ti 71%, Si 28% |
| 195.39 | A | 197.15 | 193.58 | 6.50 ± 0.21 | 0.76 | Si 86% |
| 196.86 | A | 197.82 | 195.92 | 3.47 ± 0.03 | 0.40 | Ti 57%, Si 41% |
| 198.31 | A | 199.39 | 197.29 | 3.83 ± 0.02 | 0.44 | Ti 56%, Si 43% |
| 199.57 | A | 200.84 | 198.21 | 4.79 ± 0.28 | 0.55 | Si 87% |
| 201.62 | A | 203.10 | 200.15 | 5.38 ± 0.11 | 0.61 | Ti 77%, Si 22% |
| 202.84 | A | 204.09 | 201.59 | 4.55 ± 0.09 | 0.51 | Ti 65%, Si 34% |
| 206.24 | A | 207.81 | 204.72 | 5.63 ± 0.04 | 0.62 | Ti 64%, Si 35% |
| 209.76 | A | 210.94 | 208.59 | 4.29 ± 0.08 | 0.47 | Ti 73%, Si 26% |
| 210.98 | A | 211.88 | 210.10 | 3.23 ± 0.04 | 0.35 | Ti 61%, Si 38% |
| 215.54 | A | 216.90 | 214.18 | 4.96 ± 0.09 | 0.53 | Ti 76%, Si 23% |
| 216.01 | A | 217.90 | 214.17 | 6.79 ± 0.07 | 0.72 | Ti 73%, Si 27% |
| 218.25 | A | 219.77 | 216.74 | 5.51 ± 0.09 | 0.58 | Ti 75%, Si 24% |
| 222.87 | A | 224.41 | 221.32 | 5.62 ± 0.14 | 0.58 | Ti 85%, Si 15% |
| 224.14 | A | 225.52 | 222.78 | 4.99 ± 0.07 | 0.51 | Ti 76%, Si 23% |
| 226.64 | A | 228.08 | 225.20 | 5.24 ± 0.13 | 0.53 | Ti 87% |
| 227.81 | A | 229.13 | 226.49 | 4.80 ± 0.10 | 0.48 | Ti 83%, Si 16% |
| 234.60 | A | 235.95 | 233.27 | 4.88 ± 0.07 | 0.48 | Ti 80%, Si 19% |
| 236.06 | A | 237.52 | 234.62 | 5.28 ± 0.10 | 0.51 | Ti 75%, Si 24% |
| 238.03 | A | 239.04 | 237.03 | 3.67 ± 0.07 | 0.35 | Ti 74%, Si 26%; stretches Ti–Si |
| 238.78 | A | 240.57 | 237.01 | 6.48 ± 0.13 | 0.62 | Ti 87%; stretches Ti–Si |
| 239.64 | A | 241.65 | 237.64 | 7.31 ± 0.14 | 0.70 | Ti 88%; stretches Ti–Si |
| 248.46 | A | 250.35 | 246.60 | 6.82 ± 0.11 | 0.63 | Ti 70%, Si 29%; stretches Ti–Si |
| 251.69 | A | 253.02 | 250.37 | 4.81 ± 0.07 | 0.44 | Ti 81%, Si 19%; stretches Ti–Si |
| 255.79 | A | 256.35 | 255.28 | 1.96 ± 0.05 | 0.18 | Ti 69%, Si 31%; stretches Ti–Si |
| 258.82 | A | 259.47 | 258.22 | 2.27 ± 0.06 | 0.20 | Ti 76%, Si 24%; stretches Ti–Si |
| 262.25 | A | 263.08 | 261.43 | 3.01 ± 0.08 | 0.26 | Ti 69%, Si 31%; stretches Ti–Si |
| 262.69 | A | 263.66 | 261.73 | 3.51 ± 0.06 | 0.31 | Si 63%, Ti 37%; stretches Ti–Si |
| 263.66 | A | 264.88 | 262.44 | 4.44 ± 0.11 | 0.39 | Si 61%, Ti 39%; stretches Ti–Si |
| 267.98 | A | 269.16 | 266.79 | 4.32 ± 0.09 | 0.37 | Si 73%, Ti 27%; stretches Ti–Si |
| 270.22 | A | 271.81 | 268.65 | 5.75 ± 0.09 | 0.49 | Si 75%, Ti 25%; stretches Ti–Si |
| 273.20 | A | 274.79 | 271.63 | 5.74 ± 0.10 | 0.48 | Si 67%, Ti 32%; stretches Ti–Si |
| 274.33 | A | 275.64 | 273.04 | 4.73 ± 0.08 | 0.39 | Si 69%, Ti 31%; stretches Ti–Si |
| 280.74 | A | 282.18 | 279.30 | 5.26 ± 0.11 | 0.43 | Si 64%, Ti 35%; stretches Ti–Si |
| 284.56 | A | 286.18 | 282.96 | 5.87 ± 0.10 | 0.47 | Si 67%, Ti 33%; stretches Ti–Si |
| 288.60 | A | 290.39 | 286.82 | 6.50 ± 0.12 | 0.52 | Si 73%, Ti 26%; stretches Ti–Si |
| 289.51 | A | 291.38 | 287.67 | 6.74 ± 0.10 | 0.53 | Si 77%, Ti 22%; stretches Ti–Si |
| 294.15 | A | 296.00 | 292.32 | 6.70 ± 0.09 | 0.52 | Si 69%, Ti 30%; stretches Ti–Si |
| 295.11 | A | 297.01 | 293.21 | 6.92 ± 0.15 | 0.54 | Si 69%, Ti 31%; stretches Ti–Si |
| 307.54 | A | 309.75 | 305.35 | 8.01 ± 0.17 | 0.60 | Si 77%, Ti 23%; stretches Ti–Si |
| 312.65 | A | 314.91 | 310.41 | 8.19 ± 0.16 | 0.60 | Si 78%, Ti 21%; stretches Ti–Si |
| 315.45 | A | 318.16 | 312.76 | 9.82 ± 0.19 | 0.71 | Si 78%, Ti 22%; stretches Ti–Si |
| 316.92 | A | 319.46 | 314.40 | 9.21 ± 0.18 | 0.66 | Si 85%, Ti 15%; stretches Ti–Si |
| 318.88 | A | 321.42 | 316.36 | 9.21 ± 0.19 | 0.66 | Si 78%, Ti 22%; stretches Ti–Si |
| 320.93 | A | 323.26 | 318.61 | 8.45 ± 0.17 | 0.60 | Si 78%, Ti 22%; stretches Ti–Si |
| 326.41 | A | 328.29 | 324.54 | 6.82 ± 0.13 | 0.48 | Si 69%, Ti 30%; stretches Ti–Si |
| 328.39 | A | 330.66 | 326.13 | 8.25 ± 0.17 | 0.57 | Si 71%, Ti 28%; stretches Ti–Si |
| 332.41 | A | 334.35 | 330.50 | 7.03 ± 0.11 | 0.48 | Si 69%, Ti 31%; stretches Ti–Si |
| 333.81 | A | 335.74 | 331.90 | 6.99 ± 0.14 | 0.48 | Si 71%, Ti 29%; stretches Ti–Si |
| 335.01 | A | 337.20 | 332.82 | 7.98 ± 0.17 | 0.54 | Si 78%, Ti 22%; stretches Ti–Si |
| 337.41 | A | 339.81 | 335.01 | 8.75 ± 0.19 | 0.59 | Si 73%, Ti 27%; stretches Ti–Si |
| 337.99 | A | 340.04 | 335.97 | 7.42 ± 0.13 | 0.50 | Si 75%, Ti 25%; stretches Ti–Si |
| 340.55 | A | 344.19 | 336.95 | 13.18 ± 0.24 | 0.89 | Si 84%, Ti 16%; stretches Ti–Si |
| 342.55 | A | 345.14 | 339.96 | 9.43 ± 0.19 | 0.63 | Si 72%, Ti 28%; stretches Ti–Si |
| 346.17 | A | 348.75 | 343.60 | 9.38 ± 0.20 | 0.62 | Si 75%, Ti 25%; stretches Ti–Si |
| 349.28 | A | 352.37 | 346.19 | 11.26 ± 0.24 | 0.74 | Si 74%, Ti 26%; stretches Ti–Si |
| 349.81 | A | 352.20 | 347.43 | 8.69 ± 0.18 | 0.57 | Si 73%, Ti 27%; stretches Ti–Si |
| 354.57 | A | 357.54 | 351.61 | 10.80 ± 0.22 | 0.70 | Si 72%, Ti 28%; stretches Ti–Si |
| 355.69 | A | 359.18 | 352.20 | 12.70 ± 0.28 | 0.82 | Si 71%, Ti 29%; stretches Ti–Si |
| 359.89 | A | 362.94 | 356.84 | 11.11 ± 0.25 | 0.71 | Si 67%, Ti 33%; stretches Ti–Si |
| 360.59 | A | 363.60 | 357.58 | 10.96 ± 0.24 | 0.70 | Si 66%, Ti 34%; stretches Ti–Si |
| 361.65 | A | 364.83 | 358.47 | 11.60 ± 0.25 | 0.73 | Si 67%, Ti 33%; stretches Ti–Si |
| 363.11 | A | 366.05 | 360.17 | 10.71 ± 0.24 | 0.67 | Si 64%, Ti 36%; stretches Ti–Si |
| 373.77 | A | 376.58 | 370.96 | 10.22 ± 0.22 | 0.63 | Si 79%, Ti 21%; stretches Ti–Si |
| 377.35 | A | 380.15 | 374.56 | 10.18 ± 0.21 | 0.62 | Si 74%, Ti 26%; stretches Ti–Si |
| 399.60 | A | 402.62 | 396.59 | 10.98 ± 0.23 | 0.63 | Si 85%, Ti 15%; stretches Ti–Si and Si–Si |
| 403.05 | A | 405.50 | 400.61 | 8.90 ± 0.19 | 0.50 | Si 83%, Ti 17%; stretches Ti–Si |
| 407.30 | A | 409.84 | 404.78 | 9.22 ± 0.18 | 0.52 | Si 75%, Ti 25%; stretches Ti–Si |
| 408.80 | A | 411.16 | 406.44 | 8.59 ± 0.19 | 0.48 | Si 78%, Ti 22%; stretches Ti–Si |

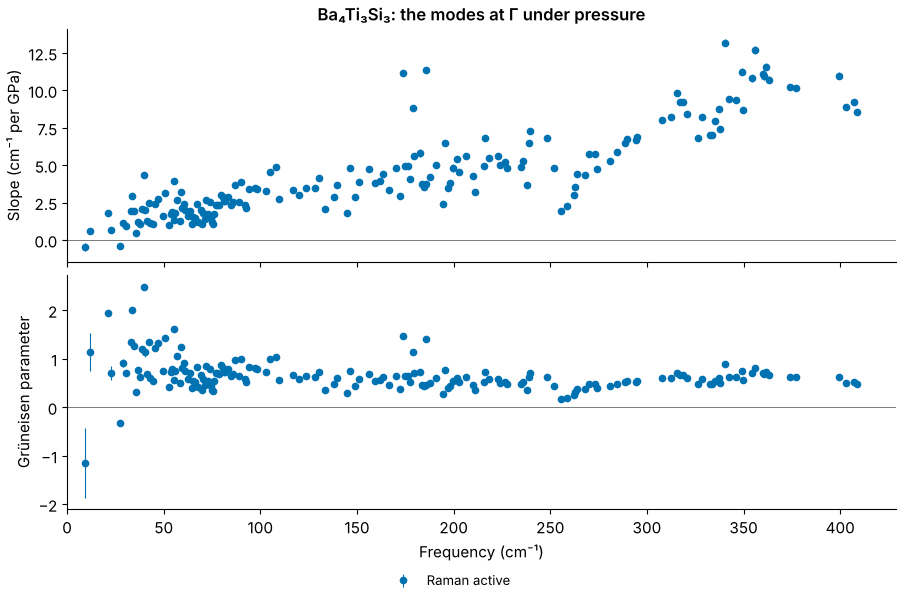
The slope with pressure (top) and the Grüneisen parameter (bottom) of each mode at Γ of polymorph S13 of Ba4Ti3Si3. An error bar is half the difference between the slopes from squeezing and from stretching.

The error bars are numerical, and rounded up. They leave out the functional's own error, which is usually the larger, and all effects of temperature.

```
Our DFT code, r²SCAN+rVV10, the stress and forces of a strained cell: 60 atoms (P1 at rest), 6×4×2 k-points, 500 eV, 36 s (median of 12 runs) on one NVIDIA H100 GPU
Our DFT code, r²SCAN+rVV10, the forces in the squeezed cell: 60 atoms (P1 at rest), 5×3×2 k-points, 500 eV, 7 s (median of 361 runs) on one NVIDIA H100 GPU
Our DFT code, r²SCAN+rVV10, the forces in the stretched cell: 60 atoms (P1 at rest), 5×3×2 k-points, 500 eV, 7 s (median of 361 runs) on one NVIDIA H100 GPU
```

